# Simulated properties of Sr2SnB12O21, polymorph F1 (part 1 of 2)

The nominal charges in Sr2SnB12O21 are Sr +2, Sn +2, B +3 and O -2. A structure search gave the polymorphs and their orderings their names. “The learned potential” is the interatomic potential of that search. PET-MAD and PET-OMat are open learned potentials, and are named wherever they're used. Our DFT code, like VASP, is a plane-wave DFT code. These logs supplement a report on the compound, whose other calculations supply the inputs that aren't derived here.

F1-1, one ordering of polymorph F1, as relaxed in r²SCAN+rVV10 with no U, in fractional coordinates:
P1; a 6.128, b 6.178, c 8.630, α 78.5, β 71.4, γ 89.1
Sr 0.359 0.808 0.389
Sr 0.693 0.474 0.721
Sn 0.998 0.155 0.041
B 0.846 0.627 0.326
B 0.494 0.000 0.702
B 0.865 0.000 0.437
B 0.233 0.610 0.081
B 0.509 0.959 0.993
B 0.160 0.334 0.368
B 0.527 0.334 0.105
B 0.894 0.941 0.747
B 0.181 0.296 0.658
B 0.831 0.670 0.034
B 0.195 0.668 0.774
B 0.564 0.276 0.413
O 0.666 0.465 0.440
O 0.065 0.502 0.251
O 0.774 0.738 0.188
O 0.092 0.681 0.960
O 0.894 0.773 0.422
O 0.422 0.779 0.705
O 0.040 0.773 0.689
O 0.338 0.797 0.107
O 0.731 0.833 0.917
O 0.447 0.076 0.853
O 0.756 0.011 0.627
O 0.570 0.108 0.085
O 0.116 0.414 0.519
O 0.704 0.104 0.357
O 0.995 0.136 0.773
O 0.089 0.114 0.379
O 0.395 0.168 0.585
O 0.425 0.346 0.291
O 0.223 0.438 0.760
O 0.760 0.446 0.036
O 0.378 0.443 0.021
Sr has 10 O at 2.49–2.88 Å; Sn has 5 O at 2.30–2.71 Å (uncounted ones from 2.80); B has 4 O at 1.41–1.58 Å.
By those neighbours, the Sr polyhedra share edges and faces with one another and form chains; no two Sn share an anion; the B polyhedra share corners with one another and form a three-dimensional network. All the bonds between cations and anions together form a three-dimensional network.

A calculation below may use another cell or other axes, or relax the structure again.

## Elastic constants of Sr2SnB12O21, polymorph F1

The elastic tensor says how hard the crystal is to deform in each way, and so whether it is mechanically stable, how stiff a polycrystal or a film of it would be, and how fast sound travels in it. It is found here by straining the cell a little, relaxing the atoms and reading the stress.

The values are for this polymorph's structure F1-1.

### The set-up

The calculations are in VASP, with the projector augmented-wave method, plane waves up to 600 eV and r²SCAN+rVV10. The cell has 36 atoms, and its k-mesh is 3×3×2, centred on Γ. There is no spin polarisation or spin–orbit coupling. Every distorted cell keeps that mesh and the same Fourier grids, of which the finer is 90×90×128, so that the errors of the grids cancel between cells. VASP calculates one fixed geometry at a time, which is called a point, and a quasi-Newton optimiser outside it moves the atoms between points, with a first guess at the curvatures that it corrects as it goes. The first point of a run starts from rough orbitals in PBE.

These settings move the minimum a little, so the cell was relaxed again, from where an earlier relaxation had ended, and then the atoms alone. The points' volumes were 303.04, 303.10, 303.10, 303.10, 303.10, 303.10, 303.10, 303.10 and 303.10 Å³. A soft crystal's stress depends strongly on where its atoms sit, so the limit on forces is 3 meV/Å, or 6 after eight points. VASP's input for the last of these points was:

```
ENCUT = 600
PREC = Normal
LASPH = True
GGA_COMPAT = False
LMAXMIX = 6
LREAL = False
ISIF = 2
ALGO = Normal
EDIFF = 1.8e-06
NELM = 100
NELMIN = 14
NBANDS = 131
ISMEAR = 0
SIGMA = 0.03
NGXF = 90
NGYF = 90
NGZF = 128
NGX = 40
NGY = 40
NGZ = 54
AMIX = 0.4
AMIX_MAG = 0.6
BMIX_MAG = 0.3
AMIN = 0.1
METAGGA = R2SCAN
LUSE_VDW = True
IVDW_NL = 2
BPARAM = 11.95
CPARAM = 0.0093
```

At the first point the electrons settled in these cycles, whose columns are the step, the energy in eV, its change, the change of the band energy, the number of evaluations, and the residuals of the orbitals and of the density:

```
DAV:   1    -0.369682431248E+03   -0.36968E+03   -0.95802E+00  4856   0.184E+01    0.173E+01
DAV:   2    -0.369576470105E+03    0.10596E+00   -0.43050E-01  4832   0.483E+00    0.101E+01
DAV:   3    -0.369580473164E+03   -0.40031E-02   -0.35433E-01  4848   0.559E+00    0.149E+00
DAV:   4    -0.369570019782E+03    0.10453E-01   -0.66439E-02  4976   0.204E+00    0.813E-01
DAV:   5    -0.369570591902E+03   -0.57212E-03   -0.82712E-03  5116   0.655E-01    0.455E-01
DAV:   6    -0.369570379039E+03    0.21286E-03   -0.11621E-03  5064   0.329E-01    0.110E-01
DAV:   7    -0.369570351929E+03    0.27110E-04   -0.27728E-04  4720   0.271E-01    0.904E-02
DAV:   8    -0.369570337709E+03    0.14220E-04   -0.91496E-05  4952   0.809E-02    0.350E-02
DAV:   9    -0.369570328877E+03    0.88317E-05   -0.36449E-05  4656   0.621E-02    0.142E-02
DAV:  10    -0.369570324439E+03    0.44383E-05   -0.31460E-06  2304   0.269E-02    0.474E-03
DAV:  11    -0.369570320265E+03    0.41737E-05   -0.74156E-06  3068   0.147E-02    0.480E-03
DAV:  12    -0.369570319009E+03    0.12557E-05   -0.10612E-06  2144   0.140E-02
```

For each point the next listing has VASP's last cycle, its energy in eV and its stress, and then the largest force. The stress is in kbar, in the order xx, yy, zz, xy, yz, zx, and is positive in compression. Below, stresses are multiplied by −0.1, to be in GPa and positive in tension, and are put in the order xx, yy, zz, yz, xz, xy.

```
point 1
DAV:  12    -0.369570319009E+03    0.12557E-05   -0.10612E-06  2144   0.140E-02
   1 F= -.36957032E+03 E0= -.36957032E+03  d E =-.340929E-18
  in kB      -2.42857    -2.10800    -1.89057    -0.15066    -0.00967    -0.05538
  largest force 12.8 meV/Å
point 2
DAV:   7    -0.369570504486E+03   -0.37039E-06   -0.38886E-06  2372   0.195E-02
   1 F= -.36957050E+03 E0= -.36957050E+03  d E =-.573324E-17
  in kB      -2.23171    -2.23676    -2.27284     0.00140     0.07788    -0.01115
  largest force 5.1 meV/Å
point 3
DAV:   5    -0.369570504830E+03   -0.22015E-07   -0.22211E-07  1652   0.675E-03
   1 F= -.36957050E+03 E0= -.36957050E+03  d E =-.114680E-27
  in kB      -2.20676    -2.20753    -2.23871    -0.00153     0.07765    -0.01287
  largest force 4.7 meV/Å
point 4
DAV:   5    -0.369570525280E+03   -0.37180E-06   -0.10062E-05  3300   0.195E-02
   1 F= -.36957053E+03 E0= -.36957053E+03  d E =-.332849E-12
  in kB      -2.26454    -2.17026    -2.22271     0.03337     0.04838     0.01400
  largest force 3.2 meV/Å
point 5
DAV:   6    -0.369570513156E+03    0.77959E-06   -0.17037E-05  4352   0.324E-02
   1 F= -.36957051E+03 E0= -.36957051E+03  d E =-.304182E-37
  in kB      -2.40281    -2.15850    -2.16434     0.07290    -0.01144     0.07518
  largest force 10.7 meV/Å
point 6
DAV:   6    -0.369570546018E+03    0.51819E-06   -0.21158E-06  1884   0.190E-02
   1 F= -.36957055E+03 E0= -.36957055E+03  d E =-.437443E-35
  in kB      -2.38680    -2.19391    -2.17641     0.04753     0.00733     0.04507
  largest force 3.7 meV/Å
point 7
DAV:  14    -0.369570550840E+03   -0.32000E-07   -0.20233E-07  1536   0.636E-03
   1 F= -.36957055E+03 E0= -.36957055E+03  d E =-.514724E-30
  in kB      -2.28613    -2.21616    -2.16492     0.02067     0.05671     0.00789
  largest force 5.3 meV/Å
point 8
DAV:  14    -0.369570555645E+03    0.52716E-07   -0.14878E-07  1440   0.719E-03
   1 F= -.36957056E+03 E0= -.36957056E+03  d E =-.864828E-30
  in kB      -2.32294    -2.19062    -2.13097     0.03925     0.02892     0.03443
  largest force 2.8 meV/Å
point 9
DAV:  14    -0.369570555801E+03   -0.58553E-08   -0.10600E-08  1440   0.128E-03
   1 F= -.36957056E+03 E0= -.36957056E+03  d E =-.124193E-29
  in kB      -2.35208    -2.22008    -2.15950     0.03942     0.02911     0.03412
  largest force 2.7 meV/Å
```

The last point's cell, and its atoms' positions in Å and forces in eV/Å, follow. The atoms are in the order 12 B, 21 O, 2 Sr and 1 Sn.

```
  volume of cell :      303.10
      direct lattice vectors                 reciprocal lattice vectors
     6.127824696 -0.000476055 -0.000295744     0.163187168 -0.002582112 -0.055493266
     0.097738913  6.177740908 -0.000033959     0.000010933  0.161871110 -0.034022419
     2.749259853  1.682608988  8.006363241     0.000006028  0.000000591  0.124898459

 POSITION                                       TOTAL-FORCE (eV/Angst)
 -----------------------------------------------------------------------------------
      6.14078      4.41991      2.60800        -0.000057      0.000162      0.000004
      5.05492      7.35501      5.61812         0.000012      0.000073     -0.000131
      6.49879      0.73515      3.49474         0.000020     -0.000096      0.000101
      1.70722      3.90656      0.64972        -0.000147     -0.000034      0.000083
      5.94182      7.59613      7.95134         0.000187     -0.000036      0.000147
      2.02753      2.68652      2.94682         0.000070     -0.000016      0.000010
      3.55101      2.23501      0.84459         0.000148      0.000071      0.000216
      7.61947      7.06606      5.97917        -0.000037     -0.000238      0.000008
      2.94510      2.93229      5.26747         0.000051      0.000095     -0.000199
      5.24838      4.19260      0.27114        -0.000091      0.000018      0.000304
      3.38729      5.42799      6.19633        -0.000178      0.000143     -0.000080
      4.62062      2.40031      3.30974        -0.000011      0.000183     -0.000018
      5.33759      3.61199      3.52487        -0.000193      0.001222      0.000087
      1.13645      3.52333      2.01343        -0.000026      0.000387      0.000451
      5.33021      4.87136      1.50359         0.000383      0.001155     -0.000080
      3.26558      5.82111      7.68572        -0.000268     -0.000377      0.000002
      6.71365      5.48673      3.38013         0.000097      0.000717     -0.000278
      4.60006      5.99942      5.64610        -0.000891     -0.000978     -0.000583
      2.21562      5.93534      5.52145        -0.000778     -0.002254      0.000424
      2.44502      5.10005      0.85759        -0.000615      0.000848     -0.000175
      7.08392      6.69043      7.34499        -0.000330     -0.000397      0.000042
      5.08935      1.90093      6.82840        -0.000034     -0.000517     -0.000872
      6.35423      1.12348      5.02028        -0.000082     -0.000752     -0.000450
      3.73056      0.81135      0.68248         0.000215      0.000474     -0.000676
      2.18434      3.43451      4.15845         0.000537      0.000260      0.000423
      5.30872      1.24649      2.86080         0.000821      0.001127     -0.000967
      8.23276      2.13710      6.18456         0.000700     -0.002400     -0.000993
      1.59666      1.34217      3.03941         0.000849      0.000390      0.000464
      4.04643      2.02524      4.68799         0.000394     -0.000158     -0.000773
      3.43936      2.62631      2.33188         0.000076      0.000491     -0.000015
      3.49377      3.98457      6.08936        -0.000337     -0.001260      0.001291
      4.79684      2.81303      0.28531        -0.000336      0.001061      0.001064
      2.41311      2.76823      0.16538        -0.000225      0.000436      0.000353
      3.34897      5.65174      3.10684         0.000041      0.000085     -0.000047
      6.27682      4.14262      5.77323        -0.000089     -0.000097      0.000004
      0.13712      1.03826      0.30896         0.000124      0.000212      0.000859
 -----------------------------------------------------------------------------------
    total drift:                                0.000562     -0.002127      0.001107
```

This is the unstrained structure of polymorph F1. Reduced by its symmetry, with the conventional cell in Å and degrees and one atom of each site, it is:

```
P1; a 6.128, b 6.179, c 8.631, α 78.5, β 71.4, γ 89.1
Sr 0.360 0.809 0.388
Sr 0.693 0.474 0.721
Sn 0.003 0.158 0.039
B 0.846 0.627 0.326
B 0.494 0.999 0.702
B 0.865 0.000 0.437
B 0.232 0.610 0.081
B 0.509 0.959 0.993
B 0.160 0.335 0.368
B 0.527 0.333 0.106
B 0.893 0.940 0.747
B 0.181 0.295 0.658
B 0.831 0.669 0.034
B 0.195 0.668 0.774
B 0.564 0.276 0.413
O 0.666 0.465 0.440
O 0.065 0.502 0.251
O 0.774 0.737 0.188
O 0.091 0.681 0.960
O 0.894 0.773 0.422
O 0.422 0.779 0.705
O 0.040 0.773 0.690
O 0.338 0.796 0.107
O 0.731 0.833 0.917
O 0.447 0.075 0.853
O 0.755 0.011 0.627
O 0.569 0.108 0.085
O 0.117 0.414 0.519
O 0.704 0.104 0.357
O 0.995 0.136 0.772
O 0.088 0.114 0.380
O 0.395 0.168 0.586
O 0.425 0.346 0.291
O 0.222 0.438 0.761
O 0.760 0.446 0.036
O 0.377 0.442 0.021
Sr has 10 O at 2.49–2.88 Å; Sn has 5 O at 2.30–2.73 Å; B has 4 O at 1.41–1.58 Å.
```

Tensors and directions refer to the frame that has x along a and y in the plane of a and b. In it the conventional cell's vectors, in Å, are:

```
a = 6.1278 -0.0005 -0.0003
b = 0.0977 6.1777 0.0000
c = 2.7493 1.6826 8.0064
```

### The strained cells

Hooke's law in Voigt's notation is σ = C ε, where the indices 1 to 6 stand for xx, yy, zz, yz, xz and xy, and a shear is the engineering strain, twice the tensor's entry. The symmetry of this cell leaves 21 independent constants. Each strain gives six stresses, and 6 strains fix them all. Each is taken with both signs, and half the difference of the two stresses is used, which cancels the stress at rest and the term of second order. In each run the first point has the atoms carried along by the strain, and the later ones relax them at a fixed cell. The last geometry is calculated again, from its own orbitals, since the stress settles later than the energy. The forces' change between such repeats is their noise, and can take them a little over the limit.

Strain 1 is ε₁ = 1%.

```
point 1
DAV:  12    -0.369533161527E+03    0.11358E-05   -0.98848E-07  2168   0.131E-02
   1 F= -.36953316E+03 E0= -.36953316E+03  d E =-.138889E-33
  in kB     -42.76176   -18.31981   -14.67007     2.02381     1.49362    -0.01804
  largest force 167.1 meV/Å
point 2
DAV:   8    -0.369541532676E+03    0.23225E-06   -0.17978E-06  2432   0.150E-02
   1 F= -.36954153E+03 E0= -.36954153E+03  d E =-.796976E-17
  in kB     -34.13590   -13.89698    -9.46847     0.61450     2.00478    -0.22033
  largest force 12.2 meV/Å
point 3
DAV:   7    -0.369541717128E+03   -0.70248E-07   -0.46410E-06  2652   0.182E-02
   1 F= -.36954172E+03 E0= -.36954172E+03  d E =-.244307E-33
  in kB     -33.82245   -13.56065    -9.09983     0.56839     2.05592    -0.21791
  largest force 6.9 meV/Å
point 4
DAV:   8    -0.369541716603E+03    0.43512E-06   -0.40325E-06  2428   0.305E-02
   1 F= -.36954172E+03 E0= -.36954172E+03  d E =-.748503E-29
  in kB     -33.54271   -13.38939    -8.94886     0.54976     2.13705    -0.31202
  largest force 15.9 meV/Å
point 5
DAV:  14    -0.369541824357E+03   -0.11591E-07   -0.85559E-08  1632   0.519E-03
   1 F= -.36954182E+03 E0= -.36954182E+03  d E =-.252671E-29
  in kB     -33.73578   -13.55746    -9.08907     0.60105     2.09547    -0.27198
  largest force 5.1 meV/Å
point 6
DAV:  14    -0.369541845037E+03   -0.12232E-06   -0.20832E-07  1436   0.653E-03
   1 F= -.36954185E+03 E0= -.36954185E+03  d E =-.129998E-28
  in kB     -33.69773   -13.54555    -9.13289     0.59254     2.09544    -0.28987
  largest force 2.4 meV/Å
point 7
DAV:  14    -0.369541845269E+03    0.70122E-08   -0.20846E-08  1432   0.204E-03
   1 F= -.36954185E+03 E0= -.36954185E+03  d E =-.397276E-28
  in kB     -33.69849   -13.54649    -9.13410     0.59225     2.09519    -0.28974
  largest force 2.2 meV/Å
```

The last point's cell, positions and forces are:

```
  volume of cell :      306.13
      direct lattice vectors                 reciprocal lattice vectors
     6.189102900 -0.000476100 -0.000295700     0.161571455 -0.002582113 -0.055493268
     0.098716300  6.177740900 -0.000034000     0.000010827  0.161871110 -0.034022420
     2.776752500  1.682609000  8.006363200     0.000005967  0.000000592  0.124898460

 POSITION                                       TOTAL-FORCE (eV/Angst)
 -----------------------------------------------------------------------------------
      6.20461      4.42047      2.60655         0.000343     -0.000404      0.000188
      5.10830      7.35369      5.62041        -0.000408     -0.000205     -0.000245
      6.56179      0.73593      3.49992         0.000356     -0.000419      0.000317
      1.72739      3.90495      0.64961         0.000008      0.000326     -0.000798
      6.00095      7.59731      7.94789         0.000693     -0.000702      0.000092
      2.04753      2.68416      2.94891         0.000085     -0.000183      0.000056
      3.58176      2.23989      0.84692         0.000642     -0.000189      0.000156
      7.69994      7.06540      5.97884         0.000035      0.000058     -0.000466
      2.97608      2.93493      5.26773         0.000536     -0.000028      0.000168
      5.30589      4.19086      0.27043        -0.000358     -0.000389     -0.000221
      3.41993      5.42845      6.19611         0.000127     -0.001356      0.000092
      4.66795      2.39886      3.31200         0.000052     -0.000149     -0.000098
      5.39159      3.61063      3.51602         0.000294     -0.000176     -0.000005
      1.15459      3.52616      2.01360        -0.000741     -0.000101     -0.000004
      5.39523      4.87536      1.50049        -0.000533      0.000506     -0.000281
      3.29692      5.81120      7.68835         0.000314     -0.000331      0.000930
      6.77764      5.48528      3.38003         0.000469      0.000763      0.000125
      4.63895      6.00250      5.64934        -0.000204      0.000105     -0.001048
      2.24386      5.93826      5.52148        -0.000354     -0.000369     -0.000093
      2.47085      5.10099      0.85018         0.000099      0.000167      0.001262
      7.16377      6.69076      7.34485        -0.001267      0.000204      0.000471
      5.15499      1.90287      6.82439        -0.000381     -0.000006     -0.000323
      6.41701      1.11216      5.02159        -0.000063      0.000511      0.000334
      3.77047      0.81211      0.67826         0.000582      0.000139      0.000733
      2.21391      3.43402      4.15612         0.000264      0.000676     -0.000674
      5.36547      1.24637      2.86250         0.000191      0.000275     -0.001150
      8.31437      2.13834      6.17816        -0.000213     -0.001295     -0.000554
      1.60256      1.34303      3.04125         0.000386      0.000067      0.000217
      4.09305      2.02732      4.68796        -0.000237     -0.000661     -0.000359
      3.47073      2.61520      2.33553         0.000617      0.002085     -0.000277
      3.52879      3.98630      6.08197        -0.000331      0.000101      0.001931
      4.83820      2.81544      0.29195        -0.000226     -0.000121     -0.000727
      2.44434      2.77158      0.16700         0.000059      0.000869     -0.000654
      3.37541      5.65733      3.10546         0.000288     -0.000047     -0.000532
      6.33287      4.14949      5.76936         0.000298      0.000403      0.000424
      6.28466      1.03127      0.32695        -0.001421     -0.000123      0.001012
 -----------------------------------------------------------------------------------
    total drift:                               -0.002257     -0.002040     -0.001887
```

Strain 1 reversed is ε₁ = −1%.

```
point 1
DAV:  12    -0.369529099028E+03    0.11520E-05   -0.11296E-06  2088   0.145E-02
   1 F= -.36952910E+03 E0= -.36952910E+03  d E =-.167634E-30
  in kB      40.25850    14.71764    10.92100    -2.21466    -1.62415     0.07425
  largest force 186.9 meV/Å
point 2
DAV:   9    -0.369537622335E+03    0.35095E-06   -0.35198E-06  2216   0.236E-02
   1 F= -.36953762E+03 E0= -.36953762E+03  d E =-.644908E-21
  in kB      31.20672    10.16763     5.52763    -0.97428    -1.98707     0.27186
  largest force 15.8 meV/Å
point 3
DAV:   6    -0.369537728012E+03    0.18404E-06   -0.94884E-06  3600   0.344E-02
   1 F= -.36953773E+03 E0= -.36953773E+03  d E =-.980602E-16
  in kB      31.33707    10.28955     5.66319    -1.02499    -1.88628     0.16737
  largest force 7.4 meV/Å
point 4
DAV:   6    -0.369537767356E+03    0.52904E-06   -0.25991E-06  2008   0.222E-02
   1 F= -.36953777E+03 E0= -.36953777E+03  d E =-.629258E-15
  in kB      31.09357    10.21013     5.46898    -0.99142    -1.95943     0.24676
  largest force 4.7 meV/Å
point 5
DAV:  14    -0.369537756322E+03   -0.83019E-08   -0.91192E-08  1528   0.454E-03
   1 F= -.36953776E+03 E0= -.36953776E+03  d E =-.511070E-14
  in kB      31.04451    10.15340     5.45194    -0.97239    -1.96441     0.23463
  largest force 4.3 meV/Å
point 6
DAV:  14    -0.369537764301E+03   -0.15103E-07   -0.12707E-07  1436   0.558E-03
   1 F= -.36953776E+03 E0= -.36953776E+03  d E =-.144476E-12
  in kB      31.04886    10.14644     5.46221    -0.97541    -1.96209     0.23593
  largest force 2.9 meV/Å
point 7
DAV:  14    -0.369537760439E+03   -0.41746E-08   -0.86533E-08  1496   0.397E-03
   1 F= -.36953776E+03 E0= -.36953776E+03  d E =-.123468E-11
  in kB      31.02896    10.13791     5.47224    -0.98368    -1.97704     0.24324
  largest force 5.8 meV/Å
point 8
DAV:  14    -0.369537778065E+03    0.10041E-07   -0.98968E-08  1432   0.507E-03
   1 F= -.36953778E+03 E0= -.36953778E+03  d E =-.413755E-40
  in kB      30.97834    10.13033     5.42706    -0.97112    -1.99061     0.26348
  largest force 1.9 meV/Å
point 9
DAV:  14    -0.369537778137E+03   -0.16771E-08   -0.17967E-08  1424   0.157E-03
   1 F= -.36953778E+03 E0= -.36953778E+03  d E =-.158101E-37
  in kB      30.96954    10.12167     5.41909    -0.97099    -1.99090     0.26354
  largest force 1.5 meV/Å
```

The last point's cell, positions and forces are:

```
  volume of cell :      300.06
      direct lattice vectors                 reciprocal lattice vectors
     6.066546500 -0.000476100 -0.000295700     0.164835522 -0.002582112 -0.055493267
     0.096761500  6.177740900 -0.000034000     0.000011045  0.161871110 -0.034022420
     2.721767300  1.682609000  8.006363200     0.000006088  0.000000592  0.124898460

 POSITION                                       TOTAL-FORCE (eV/Angst)
 -----------------------------------------------------------------------------------
      6.07755      4.42002      2.60915        -0.000114     -0.000330      0.000081
      5.00187      7.35656      5.61536        -0.000254     -0.000199      0.000347
      6.43673      0.73445      3.49106        -0.000088      0.000151      0.000077
      1.68723      3.90822      0.64928        -0.000016      0.000025     -0.000038
      5.88194      7.59526      7.95372        -0.000500     -0.000111     -0.000235
      2.00685      2.68855      2.94489        -0.000116      0.000163      0.000180
      3.51959      2.23243      0.84291        -0.000621      0.000286     -0.000228
      7.54076      7.06683      5.97898         0.000138     -0.000156      0.000171
      2.91413      2.93050      5.26816         0.000141      0.000559      0.000175
      5.19209      4.19437      0.27086         0.000200      0.000135     -0.000372
      3.35544      5.42636      6.19543         0.000227     -0.000004     -0.000255
      4.57327      2.40212      3.30766        -0.000259      0.000248      0.000288
      5.28273      3.61441      3.53218         0.000083      0.000663      0.000716
      1.11845      3.52077      2.01296         0.000030      0.000036      0.000199
      5.26748      4.87023      1.50519         0.000060     -0.000749      0.000172
      3.23475      5.83048      7.68214         0.000179      0.000444     -0.000390
      6.64985      5.48827      3.38012        -0.000078      0.000473      0.000334
      4.56216      5.99716      5.64270        -0.000587     -0.000425     -0.000107
      2.18781      5.93205      5.52075         0.000153      0.000112      0.000128
      2.41893      5.10052      0.86476         0.000023     -0.000530     -0.000347
      7.00517      6.68945      7.34458        -0.000012     -0.000328     -0.000473
      5.02623      1.89946      6.83091        -0.000342      0.000162     -0.000294
      6.29252      1.13482      5.01727        -0.000335     -0.000056      0.000346
      3.69359      0.81162      0.68453        -0.000201      0.000110     -0.000648
      2.15398      3.43409      4.16055        -0.000278      0.000027      0.000639
      5.25297      1.24719      2.85776         0.000077      0.000243      0.000470
      8.15167      2.13585      6.19124        -0.000092      0.000034      0.000002
      1.59128      1.34078      3.03677         0.000250      0.000776      0.000487
      4.00065      2.02277      4.68683        -0.000154      0.000346      0.000319
      3.40770      2.63729      2.32797         0.000292     -0.000590      0.000346
      3.46152      3.98390      6.09213         0.000629     -0.000408     -0.000179
      4.75614      2.81188      0.28167         0.000579     -0.000853     -0.000303
      2.38313      2.76611      0.16375        -0.000441     -0.000786     -0.000530
      3.32030      5.64402      3.11122         0.000159      0.000462     -0.000326
      6.21796      4.13414      5.77828         0.000087     -0.000187      0.000079
      0.16245      1.03639      0.30467         0.001181      0.000256     -0.000830
 -----------------------------------------------------------------------------------
    total drift:                                0.002494     -0.002386      0.002326
```

Strain 2 is ε₂ = 1%.

```
point 1
DAV:  12    -0.369524163849E+03    0.99296E-06   -0.91339E-07  2056   0.140E-02
   1 F= -.36952416E+03 E0= -.36952416E+03  d E =-.641410E-28
  in kB     -18.36088   -52.28755   -12.26927    -2.95934    -1.23908     0.52538
  largest force 214.3 meV/Å
point 2
DAV:   8    -0.369536361058E+03   -0.13041E-05   -0.49042E-06  2744   0.174E-02
   1 F= -.36953636E+03 E0= -.36953636E+03  d E =-.149818E-21
  in kB     -14.00086   -39.67248    -7.93402    -4.21976     0.53814     0.30459
  largest force 12.6 meV/Å
point 3
DAV:   6    -0.369536448847E+03   -0.62014E-06   -0.28667E-06  2180   0.224E-02
   1 F= -.36953645E+03 E0= -.36953645E+03  d E =-.115178E-13
  in kB     -13.63257   -39.38054    -7.51354    -4.30094     0.61683     0.30200
  largest force 6.7 meV/Å
point 4
DAV:   6    -0.369536452222E+03    0.23530E-06   -0.24891E-06  2048   0.205E-02
   1 F= -.36953645E+03 E0= -.36953645E+03  d E =-.406196E-37
  in kB     -13.65211   -39.48725    -7.55256    -4.28389     0.60862     0.29898
  largest force 7.0 meV/Å
point 5
DAV:  14    -0.369536449610E+03   -0.58917E-08   -0.97947E-08  1616   0.463E-03
   1 F= -.36953645E+03 E0= -.36953645E+03  d E =-.121990E-26
  in kB     -13.72438   -39.59405    -7.60986    -4.26810     0.59308     0.30116
  largest force 3.9 meV/Å
point 6
DAV:  14    -0.369536458544E+03   -0.43405E-07   -0.22480E-07  1432   0.570E-03
   1 F= -.36953646E+03 E0= -.36953646E+03  d E =-.262675E-23
  in kB     -13.67478   -39.55494    -7.58105    -4.28086     0.61249     0.28242
  largest force 1.6 meV/Å
point 7
DAV:  14    -0.369536458789E+03   -0.12860E-08   -0.18284E-08  1428   0.203E-03
   1 F= -.36953646E+03 E0= -.36953646E+03  d E =-.269749E-23
  in kB     -13.66860   -39.54733    -7.57389    -4.28142     0.61243     0.28261
  largest force 0.8 meV/Å
```

The last point's cell, positions and forces are:

```
  volume of cell :      306.13
      direct lattice vectors                 reciprocal lattice vectors
     6.127824700 -0.000480900 -0.000295700     0.163187168 -0.002556547 -0.055493267
     0.097738900  6.239518300 -0.000034000     0.000010936  0.160268426 -0.034022420
     2.749259900  1.699435100  8.006363200     0.000006027  0.000000586  0.124898460

 POSITION                                       TOTAL-FORCE (eV/Angst)
 -----------------------------------------------------------------------------------
      6.14278      4.46394      2.60896         0.000009      0.000039     -0.000108
      5.05540      7.42458      5.61902         0.000004     -0.000062      0.000165
      6.49760      0.74238      3.49516         0.000029      0.000053      0.000227
      1.71289      3.94671      0.65111         0.000013      0.000109     -0.000172
      5.94204      7.67201      7.95087        -0.000529     -0.000387     -0.000510
      2.02681      2.70847      2.94761        -0.000050     -0.000085      0.000248
      3.54845      2.26072      0.84475        -0.000410      0.000655      0.000116
      7.62474      7.13674      5.98045         0.000285      0.000181      0.000024
      2.94704      2.96262      5.26869        -0.000089     -0.000148      0.000203
      5.25011      4.23122      0.27151         0.000144      0.000021     -0.000175
      3.38618      5.48238      6.19537        -0.000176     -0.000170      0.000095
      4.62569      2.42436      3.31208        -0.000112     -0.000115      0.000104
      5.34392      3.64220      3.52176        -0.000111     -0.000020     -0.000153
      1.14402      3.56581      2.01655         0.000052     -0.000125     -0.000040
      5.33026      4.91135      1.50424         0.000252      0.000276     -0.000290
      3.26733      5.87171      7.68659        -0.000156     -0.000242      0.000058
      6.70706      5.54730      3.37591         0.000159     -0.000151      0.000144
      4.59749      6.06421      5.64376         0.000156      0.000248     -0.000069
      2.21545      5.99890      5.52351         0.000188      0.000243     -0.000102
      2.45058      5.14795      0.85478        -0.000240      0.000089     -0.000000
      7.09240      6.76412      7.34864        -0.000456     -0.000374      0.000009
      5.09051      1.91011      6.82789         0.000318      0.000140     -0.000092
      6.35612      1.12583      5.02068        -0.000078     -0.000038     -0.000059
      3.72928      0.82741      0.67411         0.000511      0.000025      0.000072
      2.18291      3.45817      4.15857        -0.000032      0.000303     -0.000289
      5.30831      1.26287      2.86327        -0.000005     -0.000122      0.000006
      8.23790      2.15437      6.18248        -0.000279      0.000127     -0.000101
      1.59360      1.35902      3.03657        -0.000119      0.000099      0.000322
      4.05369      2.05236      4.69101         0.000369      0.000081      0.000111
      3.44029      2.64433      2.33289        -0.000017     -0.000387     -0.000140
      3.48895      4.03168      6.08168         0.000474      0.000162     -0.000282
      4.79508      2.84560      0.28493        -0.000161     -0.000059      0.000279
      2.41483      2.80288      0.16764         0.000238      0.000029      0.000161
      3.34114      5.71041      3.10752        -0.000116      0.000191     -0.000234
      6.26924      4.18715      5.77259        -0.000125     -0.000117     -0.000068
      6.23778      1.04742      0.31494         0.000059     -0.000467      0.000539
 -----------------------------------------------------------------------------------
    total drift:                               -0.002288     -0.001475      0.000398
```

Strain 2 reversed is ε₂ = −1%.

```
point 1
DAV:  12    -0.369519362657E+03    0.11219E-05   -0.10249E-06  2000   0.151E-02
   1 F= -.36951936E+03 E0= -.36951936E+03  d E =-.162172E-22
  in kB      14.67874    50.75199     8.50432     3.35017     1.60861    -0.50201
  largest force 238.7 meV/Å
point 2
DAV:  10    -0.369532153285E+03   -0.93065E-07   -0.42278E-06  2464   0.179E-02
   1 F= -.36953215E+03 E0= -.36953215E+03  d E =-.352299E-21
  in kB      10.10469    36.97464     3.79724     4.49978    -0.54569    -0.20578
  largest force 13.1 meV/Å
point 3
DAV:   6    -0.369532230044E+03    0.26773E-06   -0.36482E-06  2320   0.261E-02
   1 F= -.36953223E+03 E0= -.36953223E+03  d E =-.103320E-19
  in kB      10.06115    36.81954     3.66413     4.49384    -0.62151    -0.24534
  largest force 3.0 meV/Å
point 4
DAV:   5    -0.369532235901E+03    0.11049E-06   -0.20576E-06  1980   0.153E-02
   1 F= -.36953224E+03 E0= -.36953224E+03  d E =-.441991E-19
  in kB      10.09506    36.91596     3.66310     4.49626    -0.61736    -0.24198
  largest force 6.2 meV/Å
point 5
DAV:  14    -0.369522882404E+03    0.11860E-08   -0.25444E-07  1728   0.109E-02
   1 F= -.36952288E+03 E0= -.36952288E+03  d E =-.228255E-21
  in kB      12.28239    41.92777     5.11395     4.26346    -0.68456    -0.35077
  largest force 125.2 meV/Å
point 6
DAV:  14    -0.369532212344E+03    0.90116E-07   -0.24034E-07  1700   0.123E-02
   1 F= -.36953221E+03 E0= -.36953221E+03  d E =-.295813E-17
  in kB      10.13797    37.14888     3.72896     4.49902    -0.61880    -0.23297
  largest force 6.5 meV/Å
point 7
DAV:  14    -0.369532233734E+03   -0.45637E-07   -0.22799E-07  1596   0.391E-03
   1 F= -.36953223E+03 E0= -.36953223E+03  d E =-.175110E-16
  in kB      10.09920    37.01491     3.71194     4.49844    -0.60992    -0.23263
  largest force 3.0 meV/Å
point 8
DAV:  14    -0.369532233867E+03   -0.76579E-09   -0.62379E-09  1428   0.128E-03
   1 F= -.36953223E+03 E0= -.36953223E+03  d E =-.378387E-16
  in kB      10.11053    37.02753     3.72458     4.49849    -0.60972    -0.23250
  largest force 3.3 meV/Å
```

The last point's cell, positions and forces are:

```
  volume of cell :      300.06
      direct lattice vectors                 reciprocal lattice vectors
     6.127824700 -0.000471300 -0.000295700     0.163187168 -0.002608194 -0.055493267
     0.097738900  6.115963500 -0.000034000     0.000010934  0.163506171 -0.034022419
     2.749259900  1.665782900  8.006363200     0.000006027  0.000000598  0.124898460

 POSITION                                       TOTAL-FORCE (eV/Angst)
 -----------------------------------------------------------------------------------
      6.13886      4.37610      2.60710         0.000535      0.000584     -0.000951
      4.95655      1.16855      5.61682         0.000580      0.000360     -0.000472
      6.50036      0.72862      3.49408        -0.000001     -0.000196      0.000437
      1.70135      3.86690      0.64870        -0.000185     -0.000056     -0.000264
      5.94132      7.51987      7.95161        -0.000824     -0.000878     -0.001185
      2.02872      2.66506      2.94627        -0.000327     -0.000617     -0.000563
      3.55373      2.21063      0.84443         0.000172      0.000123      0.000616
      7.61397      6.99438      5.97784        -0.000428     -0.000142     -0.000257
      2.94311      2.90123      5.26638         0.000041     -0.000696     -0.000178
      5.24683      4.15425      0.27097         0.000790     -0.000188      0.000113
      3.38795      5.37294      6.19736        -0.000648     -0.000229      0.001412
      4.61591      2.37691      3.30755        -0.000164     -0.000778     -0.000878
      5.33145      3.58244      3.52850        -0.001840      0.001103     -0.000304
      1.12910      3.48130      2.01049        -0.000950     -0.000811     -0.000385
      5.33009      4.83118      1.50319         0.000490      0.001897     -0.000704
      3.26387      5.77063      7.68491        -0.000784      0.001216     -0.001172
      6.72052      5.42668      3.38366         0.002488     -0.001879      0.000987
      4.60169      5.93382      5.64737         0.000627     -0.001000      0.000547
      2.21485      5.87015      5.51992        -0.000291     -0.001907     -0.000373
      2.43913      5.05285      0.86090        -0.000668      0.000730      0.000078
      7.07542      6.61684      7.34159        -0.001002     -0.001347     -0.001117
      5.08777      1.89008      6.82865        -0.000198      0.001841      0.000651
      6.35206      1.12010      5.01975         0.000302      0.001012     -0.000208
      3.73182      0.79596      0.69006         0.001611     -0.001216      0.000379
      2.18603      3.41055      4.15877         0.000956      0.002938      0.000353
      5.30994      1.23132      2.85774         0.000370      0.000043     -0.000563
      8.22804      2.11824      6.18605        -0.000109      0.001434      0.001131
      1.60037      1.32581      3.04273         0.000238     -0.000551      0.000914
      4.03956      1.99798      4.68440        -0.000007      0.000644      0.001203
      3.43865      2.60892      2.33084         0.000132      0.001033     -0.000143
      3.49814      3.93645      6.09802         0.001578      0.000344      0.000207
      4.79879      2.78079      0.28593         0.000652     -0.001065      0.000364
      2.41177      2.73480      0.16310        -0.000989     -0.001122     -0.000666
      3.35711      5.59424      3.10588        -0.000767     -0.001646      0.001842
      6.28438      4.09814      5.77390        -0.000851     -0.000040      0.000223
      0.16311      1.02830      0.30296        -0.000529      0.001064     -0.001074
 -----------------------------------------------------------------------------------
    total drift:                               -0.000350     -0.002095      0.001307
```

Strain 3 is ε₃ = 1%.

```
point 1
DAV:  12    -0.369527537381E+03    0.13498E-05   -0.10481E-06  2112   0.142E-02
   1 F= -.36952754E+03 E0= -.36952754E+03  d E =-.556917E-18
  in kB     -14.74314   -12.37191   -48.65655    -0.34649    -2.27013    -1.92609
  largest force 185.1 meV/Å
point 2
DAV:   8    -0.369540537492E+03   -0.10811E-05   -0.11844E-05  3552   0.493E-02
   1 F= -.36954054E+03 E0= -.36954054E+03  d E =-.185668E-12
  in kB      -9.51487    -7.99202   -35.01368    -1.42949     0.76448    -2.58208
  largest force 16.3 meV/Å
point 3
DAV:   7    -0.369540856394E+03   -0.39261E-06   -0.72809E-06  3024   0.193E-02
   1 F= -.36954086E+03 E0= -.36954086E+03  d E =-.691697E-35
  in kB      -9.21410    -7.71380   -34.51180    -1.49336     0.73002    -2.55960
  largest force 9.1 meV/Å
point 4
DAV:  11    -0.369540390292E+03    0.13120E-07   -0.82962E-06  2896   0.178E-02
   1 F= -.36954039E+03 E0= -.36954039E+03  d E =-.419199E-13
  in kB      -8.49650    -6.95747   -32.72030    -1.63246     0.53636    -2.69234
  largest force 39.8 meV/Å
point 5
DAV:  14    -0.369541068413E+03    0.20718E-08   -0.30727E-07  1672   0.113E-02
   1 F= -.36954107E+03 E0= -.36954107E+03  d E =-.151885E-32
  in kB      -9.20960    -7.59422   -34.29497    -1.46999     0.64396    -2.61489
  largest force 7.1 meV/Å
point 6
DAV:  14    -0.369541215456E+03    0.13360E-06   -0.84480E-07  1632   0.119E-02
   1 F= -.36954122E+03 E0= -.36954122E+03  d E =-.835655E-32
  in kB      -9.13672    -7.53455   -33.77643    -1.45150     0.59858    -2.70372
  largest force 9.7 meV/Å
point 7
DAV:  14    -0.369541137042E+03    0.26890E-07   -0.21693E-07  1648   0.891E-03
   1 F= -.36954114E+03 E0= -.36954114E+03  d E =-.369276E-30
  in kB      -9.18030    -7.52466   -33.41384    -1.37814     0.53880    -2.80239
  largest force 12.4 meV/Å
point 8
DAV:  14    -0.369541238097E+03    0.12460E-08   -0.64221E-08  1616   0.408E-03
   1 F= -.36954124E+03 E0= -.36954124E+03  d E =-.314757E-31
  in kB      -9.29119    -7.63264   -33.79484    -1.36892     0.56251    -2.74245
  largest force 2.8 meV/Å
point 9
DAV:  14    -0.369541238096E+03   -0.63665E-10   -0.72372E-09  1440   0.119E-03
   1 F= -.36954124E+03 E0= -.36954124E+03  d E =-.700901E-31
  in kB      -9.28975    -7.63164   -33.79468    -1.36925     0.56267    -2.74262
  largest force 3.4 meV/Å
```

The last point's cell, positions and forces are:

```
  volume of cell :      306.13
      direct lattice vectors                 reciprocal lattice vectors
     6.127824700 -0.000476100 -0.000298700     0.163187168 -0.002582112 -0.054943829
     0.097738900  6.177740900 -0.000034300     0.000010935  0.161871110 -0.033685564
     2.749259900  1.682609000  8.086426800     0.000006028  0.000000591  0.123661842

 POSITION                                       TOTAL-FORCE (eV/Angst)
 -----------------------------------------------------------------------------------
      6.13987      4.41993      2.62717         0.000148     -0.000165      0.001060
      5.05640      7.35311      5.67902        -0.000569     -0.000272     -0.001253
      6.49446      0.73329      3.52329         0.000713     -0.000338     -0.000061
      1.70716      3.90645      0.66181        -0.000632      0.000941      0.000625
      5.94634      7.59610      8.02997         0.000575     -0.000533      0.000187
      2.03343      2.69076      2.97890        -0.000761     -0.000614     -0.000233
      3.55291      2.22533      0.85506         0.001063      0.000132      0.000230
      7.61255      7.06213      6.04397         0.000423      0.001410     -0.000228
      2.94566      2.92813      5.30946        -0.000876     -0.000231      0.000287
      5.24581      4.19421      0.28123        -0.000903     -0.000977     -0.001482
      3.38024      5.42966      6.26891         0.000234     -0.000850      0.000276
      4.62401      2.40018      3.34406        -0.000452      0.001124      0.000676
      5.34041      3.61340      3.55465         0.000371     -0.001246     -0.001142
      1.14440      3.52995      2.03839        -0.001110     -0.001054     -0.000453
      5.32844      4.86094      1.51956         0.000315      0.000720     -0.000447
      3.26239      5.81452      7.76940         0.000798      0.000074     -0.000201
      6.71460      5.48786      3.40503        -0.000579     -0.000154      0.000416
      4.58985      5.99876      5.71530         0.000712      0.001640      0.000008
      2.20691      5.92677      5.59458        -0.000349      0.000016      0.000146
      2.44474      5.09795      0.85534        -0.000183      0.001022      0.000912
      7.08763      6.70035      7.42441         0.000739     -0.000159      0.000524
      5.08834      1.89928      6.89762         0.000152      0.000856      0.000302
      6.34923      1.11198      5.08265        -0.000321      0.000989     -0.000804
      3.71513      0.80801      0.69481        -0.000207     -0.000457      0.000122
      2.19763      3.44058      4.19671        -0.000711      0.000446      0.000118
      5.30246      1.24216      2.90787        -0.000666     -0.000189     -0.000464
      8.23073      2.13556      6.23083        -0.000255     -0.001032     -0.001362
      1.59231      1.35016      3.08639         0.000304     -0.000342      0.000179
      4.05309      2.03396      4.74247        -0.000979     -0.002446     -0.000917
      3.44102      2.62058      2.35870         0.000141      0.000819     -0.000705
      3.48119      3.97745      6.16636         0.000560      0.000626     -0.001593
      4.78851      2.81318      0.28630        -0.000201      0.002226      0.002567
      2.40401      2.75987      0.18081        -0.000369     -0.000359     -0.000370
      3.34583      5.65763      3.11634         0.000390     -0.000933      0.000893
      6.27576      4.14480      5.81732         0.002124      0.000325      0.000876
      0.19655      1.07435      0.23505         0.000358     -0.001014      0.001315
 -----------------------------------------------------------------------------------
    total drift:                               -0.000045     -0.001766      0.002561
```

Strain 3 reversed is ε₃ = −1%.

```
point 1
DAV:  12    -0.369522434316E+03    0.10544E-05   -0.11454E-06  2096   0.166E-02
   1 F= -.36952243E+03 E0= -.36952243E+03  d E =-.362762E-27
  in kB      10.89124     8.43277    47.19921     0.44491     2.40830     2.29844
  largest force 188.0 meV/Å
point 2
DAV:  10    -0.369534999641E+03   -0.10437E-06   -0.55817E-06  2608   0.206E-02
   1 F= -.36953500E+03 E0= -.36953500E+03  d E =-.147203E-22
  in kB       5.57809     3.71849    33.98913     1.56809    -0.43421     2.88245
  largest force 19.5 meV/Å
point 3
DAV:   6    -0.369535133351E+03   -0.16751E-06   -0.44981E-06  2472   0.272E-02
   1 F= -.36953513E+03 E0= -.36953513E+03  d E =-.643944E-12
  in kB       5.36486     3.56708    33.80993     1.56400    -0.39793     2.87853
  largest force 7.8 meV/Å
point 4
DAV:   5    -0.369535140723E+03    0.10252E-05   -0.34041E-06  2164   0.196E-02
   1 F= -.36953514E+03 E0= -.36953514E+03  d E =-.123567E-39
  in kB       5.30094     3.50629    33.71237     1.58536    -0.40711     2.88958
  largest force 5.7 meV/Å
point 5
DAV:  14    -0.369507325736E+03   -0.21833E-07   -0.75481E-07  1780   0.164E-02
   1 F= -.36950733E+03 E0= -.36950733E+03  d E =-.238825E-36
  in kB       2.59809     0.63044    29.65677     2.58102    -0.64591     3.51834
  largest force 259.2 meV/Å
point 6
DAV:  14    -0.369535106436E+03   -0.14108E-06   -0.37189E-07  1876   0.125E-02
   1 F= -.36953511E+03 E0= -.36953511E+03  d E =-.161581E-35
  in kB       5.25568     3.44098    33.54165     1.63251    -0.40888     2.92223
  largest force 12.3 meV/Å
point 7
DAV:  14    -0.369535137597E+03    0.46421E-08   -0.10839E-07  1576   0.590E-03
   1 F= -.36953514E+03 E0= -.36953514E+03  d E =-.493856E-35
  in kB       5.29703     3.48071    33.62679     1.60349    -0.40692     2.91236
  largest force 4.6 meV/Å
point 8
DAV:  14    -0.369535146235E+03   -0.13919E-07   -0.13928E-07  1436   0.571E-03
   1 F= -.36953515E+03 E0= -.36953515E+03  d E =-.734724E-35
  in kB       5.34001     3.52037    33.68649     1.57777    -0.39578     2.88251
  largest force 2.4 meV/Å
point 9
DAV:  14    -0.369534809019E+03   -0.32920E-07   -0.10051E-07  1624   0.483E-03
   1 F= -.36953481E+03 E0= -.36953481E+03  d E =-.141688E-33
  in kB       5.73869     3.85985    34.31853     1.33682    -0.29045     2.63017
  largest force 28.0 meV/Å
point 10
DAV:  14    -0.369535144909E+03   -0.63574E-08   -0.80778E-08  1608   0.596E-03
   1 F= -.36953514E+03 E0= -.36953514E+03  d E =-.960152E-35
  in kB       5.36691     3.54037    33.74786     1.55476    -0.38498     2.86382
  largest force 2.2 meV/Å
point 11
DAV:  14    -0.369535144888E+03   -0.14843E-08   -0.85893E-09  1440   0.162E-03
   1 F= -.36953514E+03 E0= -.36953514E+03  d E =-.965667E-35
  in kB       5.37147     3.54464    33.75280     1.55491    -0.38583     2.86364
  largest force 2.2 meV/Å
```

The last point's cell, positions and forces are:

```
  volume of cell :      300.06
      direct lattice vectors                 reciprocal lattice vectors
     6.127824700 -0.000476100 -0.000292700     0.163187169 -0.002582113 -0.056053805
     0.097738900  6.177740900 -0.000033700     0.000010935  0.161871109 -0.034366080
     2.749259900  1.682609000  7.926299600     0.000006026  0.000000593  0.126160060

 POSITION                                       TOTAL-FORCE (eV/Angst)
 -----------------------------------------------------------------------------------
      6.13904      4.41957      2.58872        -0.000197     -0.000006      0.000009
      5.05142      7.35376      5.55812        -0.000033     -0.000093     -0.000062
      6.50184      0.73727      3.45865        -0.000121     -0.000232     -0.000037
      1.70601      3.90673      0.64101        -0.000187     -0.000200     -0.000106
      5.93873      7.59614      7.87810         0.000083      0.000294     -0.000095
      2.02412      2.68492      2.91473         0.000207      0.000398      0.000221
      3.55168      2.23742      0.83300        -0.000137      0.000036     -0.000133
      7.62092      7.06659      5.91694         0.000165      0.000227     -0.000154
      2.94340      2.93130      5.22117        -0.000324      0.000100     -0.000368
      5.24492      4.19086      0.26494         0.000084     -0.000086      0.000235
      3.38956      5.42814      6.13012         0.000254     -0.000133     -0.000338
      4.61980      2.40155      3.27470         0.000173      0.000112      0.000009
      5.33748      3.61009      3.50078        -0.000347      0.000638      0.000067
      1.12802      3.51599      1.99011         0.000280     -0.000155     -0.000050
      5.32482      4.87319      1.49206        -0.000308     -0.001470      0.000020
      3.26593      5.82802      7.60524         0.000307      0.000656     -0.000203
      6.71321      5.48712      3.35167        -0.000269      0.000308     -0.000446
      4.60464      5.99610      5.57874         0.000052     -0.000655     -0.000130
      2.21912      5.93832      5.45366         0.000953      0.001025     -0.000357
      2.44447      5.09744      0.86057        -0.000287      0.000657     -0.000026
      7.07687      6.68333      7.26828        -0.000418     -0.001138     -0.000853
      5.08279      1.90057      6.76314        -0.000071      0.000019     -0.000210
      6.35520      1.13153      4.96443        -0.000125      0.000036      0.000107
      3.72969      0.81167      0.68043        -0.000749     -0.000250     -0.000993
      2.17681      3.43377      4.12043        -0.000212     -0.000702      0.000918
      5.31427      1.25213      2.81708        -0.000472      0.000276      0.001495
      8.23470      2.13367      6.13328        -0.000505      0.000716      0.000546
      1.60212      1.33790      2.99886         0.000038      0.000167      0.000084
      4.03941      2.01731      4.63616        -0.000954     -0.000600     -0.000205
      3.43985      2.63461      2.30557        -0.000102      0.000908      0.000053
      3.49604      3.98495      6.03008        -0.000051      0.000304     -0.000115
      4.80089      2.80993      0.27494         0.000764     -0.000695      0.000060
      2.41637      2.77248      0.15144         0.000348     -0.000183     -0.000595
      3.35844      5.65455      3.08611         0.000228      0.000061      0.000140
      6.28631      4.14543      5.72450         0.000469      0.000402      0.000045
      0.14118      1.03498      0.32923         0.001465     -0.000742      0.001466
 -----------------------------------------------------------------------------------
    total drift:                                0.000140     -0.002064      0.001499
```

Strain 4 is ε₄ = 1.5%.

```
point 1
DAV:  12    -0.369538371543E+03    0.10902E-05   -0.10572E-06  2032   0.172E-02
   1 F= -.36953837E+03 E0= -.36953837E+03  d E =-.165491E-31
  in kB       0.17809    -3.97555    -5.30761     0.16897   -22.52747     1.81820
  largest force 314.9 meV/Å
point 2
DAV:   9    -0.369547728374E+03   -0.29048E-06   -0.62065E-06  2820   0.208E-02
   1 F= -.36954773E+03 E0= -.36954773E+03  d E =-.218207E-19
  in kB       0.84757    -1.19524    -1.04070    -0.30132   -15.88798     0.44555
  largest force 14.8 meV/Å
point 3
DAV:   6    -0.369547820034E+03    0.54026E-06   -0.87325E-06  3248   0.347E-02
   1 F= -.36954782E+03 E0= -.36954782E+03  d E =-.310806E-13
  in kB       0.84782    -1.15817    -1.13617    -0.25638   -15.85726     0.52415
  largest force 4.3 meV/Å
point 4
DAV:   6    -0.369547814490E+03    0.54903E-06   -0.27684E-06  1908   0.189E-02
   1 F= -.36954781E+03 E0= -.36954781E+03  d E =-.173792E-11
  in kB       0.86807    -1.17929    -1.14158    -0.26942   -15.88440     0.48101
  largest force 5.7 meV/Å
point 5
DAV:  14    -0.369547823129E+03   -0.45995E-07   -0.14517E-07  1536   0.412E-03
   1 F= -.36954782E+03 E0= -.36954782E+03  d E =-.403154E-36
  in kB       0.83619    -1.19450    -1.19659    -0.25781   -15.89994     0.49585
  largest force 2.3 meV/Å
point 6
DAV:  14    -0.369547823038E+03   -0.62937E-09   -0.36663E-09  1432   0.116E-03
   1 F= -.36954782E+03 E0= -.36954782E+03  d E =-.278888E-34
  in kB       0.85520    -1.17562    -1.17797    -0.25800   -15.90005     0.49612
  largest force 2.0 meV/Å
```

The last point's cell, positions and forces are:

```
  volume of cell :      303.08
      direct lattice vectors                 reciprocal lattice vectors
     6.127824700 -0.000478300 -0.000299300     0.163187168 -0.002166034 -0.055477022
     0.097738900  6.177740600  0.046299100     0.000010934  0.162135399 -0.035238435
     2.749259900  1.742656700  8.018982800     0.000006028 -0.000936200  0.124905481

 POSITION                                       TOTAL-FORCE (eV/Angst)
 -----------------------------------------------------------------------------------
      6.14291      4.44165      2.63936        -0.000144     -0.000211      0.000226
      5.05577      7.39791      5.67370         0.000040     -0.000241      0.000121
      6.59605      6.93773      3.54979        -0.000010     -0.000035      0.000174
      1.70546      3.91143      0.67831        -0.000014     -0.000247      0.000129
      5.94337      7.65704      8.00531         0.000196      0.000060     -0.000018
      2.02893      2.70992      2.96839        -0.000039      0.000083      0.000232
      3.55048      2.24102      0.86353        -0.000064     -0.000126     -0.000254
      7.61781      7.11048      6.03154        -0.000066      0.000087      0.000178
      2.94634      2.97266      5.28854        -0.000371      0.000163     -0.000072
      5.25019      4.19549      0.30329        -0.000004      0.000026      0.000090
      3.38618      5.47224      6.23917         0.000231     -0.000046     -0.000273
      4.61843      2.42586      3.32772        -0.000065      0.000085      0.000184
      5.33544      3.63705      3.55059         0.000148      0.000805      0.000199
      1.13471      3.53906      2.04253        -0.000368      0.000455      0.000378
      5.33751      4.88774      1.53052        -0.000121      0.000236     -0.000776
      3.26581      5.87403      7.72787         0.000058      0.000729     -0.000160
      6.71121      5.51004      3.41877         0.000522      0.000218     -0.000206
      4.60095      6.04208      5.69876         0.000292     -0.000621     -0.000272
      2.21265      5.97900      5.57048         0.000051      0.000417     -0.000263
      2.44373      5.10429      0.89525         0.000441     -0.001298     -0.001221
      7.08313      6.74590      7.39803         0.000531      0.000095     -0.000170
      5.09651      1.95455      6.83249         0.000138     -0.000551     -0.000225
      6.35379      1.15484      5.02721         0.000051     -0.000283     -0.000522
      3.72972      0.81516      0.68394         0.000827     -0.000372     -0.000300
      2.19071      3.46860      4.17495        -0.000274      0.000363      0.000072
      5.30729      1.27249      2.87433        -0.000086      0.000281     -0.000037
      8.23123      2.18017      6.19872        -0.000668      0.000498      0.000577
      1.59867      1.36526      3.05855        -0.000160      0.001478      0.001327
      4.04540      2.06116      4.70579        -0.000136     -0.000077      0.000302
      3.43924      2.63843      2.35069         0.000108     -0.000347     -0.000008
      3.49034      4.02707      6.11750         0.000204      0.000058      0.000040
      4.79938      2.81648      0.31742        -0.000332     -0.000525     -0.000364
      2.41194      2.77436      0.18995         0.000382     -0.000439      0.000182
      3.34933      5.67765      3.14453         0.000014     -0.000062      0.000222
      6.27662      4.18734      5.80101        -0.000109     -0.000190      0.000098
      0.13055      1.03696      0.31892        -0.001202     -0.000465      0.000412
 -----------------------------------------------------------------------------------
    total drift:                               -0.001230     -0.001380      0.000146
```

Strain 4 reversed is ε₄ = −1.5%.

```
point 1
DAV:  12    -0.369537962270E+03    0.11739E-05   -0.10582E-06  2060   0.146E-02
   1 F= -.36953796E+03 E0= -.36953796E+03  d E =-.707000E-22
  in kB      -4.53768     0.25035     1.66583    -0.05429    22.75558    -1.77427
  largest force 320.4 meV/Å
point 2
DAV:   9    -0.369547425879E+03   -0.36097E-06   -0.67342E-06  2708   0.204E-02
   1 F= -.36954743E+03 E0= -.36954743E+03  d E =-.406218E-37
  in kB      -5.09396    -2.84735    -2.79501     0.32549    16.01935    -0.33543
  largest force 14.5 meV/Å
point 3
DAV:   5    -0.369547499680E+03    0.15245E-06   -0.14462E-05  3816   0.260E-02
   1 F= -.36954750E+03 E0= -.36954750E+03  d E =-.652189E-29
  in kB      -5.21282    -2.99961    -2.82576     0.29468    15.96571    -0.41290
  largest force 2.4 meV/Å
point 4
DAV:   5    -0.369547499710E+03   -0.32396E-08   -0.21780E-07  1656   0.785E-03
   1 F= -.36954750E+03 E0= -.36954750E+03  d E =-.153107E-15
  in kB      -5.16573    -2.95488    -2.78640     0.29488    15.96675    -0.41433
  largest force 2.8 meV/Å
```

The last point's cell, positions and forces are:

```
  volume of cell :      303.08
      direct lattice vectors                 reciprocal lattice vectors
     6.127824700 -0.000473900 -0.000292100     0.163187169 -0.002998481 -0.055515756
     0.097738900  6.177741200 -0.046367100     0.000010935  0.161625031 -0.032810232
     2.749259900  1.622561300  7.993743600     0.000006026  0.000937384  0.124905491

 POSITION                                       TOTAL-FORCE (eV/Angst)
 -----------------------------------------------------------------------------------
      6.13900      4.39861      2.57663         0.000024      0.000887     -0.000020
      5.05388      7.31116      5.56228         0.000270     -0.000290     -0.000511
      6.49971      0.71073      3.48574        -0.000366     -0.000975     -0.000809
      1.70897      3.90256      0.62141        -0.000254      0.000003      0.000265
      5.93995      7.53526      7.89705         0.000821      0.001003      0.000859
      2.02650      2.66309      2.92556         0.000126      0.000381     -0.000241
      3.55175      2.23013      0.82545         0.000886     -0.000606     -0.000008
      7.62089      7.02064      5.92686        -0.000350     -0.000022     -0.000146
      2.94402      2.89105      5.24651        -0.000259     -0.000556     -0.000670
      5.24678      4.19003      0.23933         0.000109     -0.000268      0.000884
      3.38794      5.38282      6.15355        -0.000038      0.000268     -0.000058
      4.62314      2.37529      3.29156         0.000381     -0.000395     -0.000394
      5.33966      3.58772      3.49903        -0.001021     -0.000211     -0.000040
      1.13798      3.50769      1.98442         0.000276      0.000127      0.000387
      5.32336      4.85596      1.47661        -0.001211     -0.000523     -0.000830
      3.26529      5.76868      7.64370         0.000603      0.001310     -0.000293
      6.71661      5.46402      3.34090        -0.000347     -0.000026     -0.001113
      4.59829      5.95591      5.59231         0.000805      0.000988      0.001570
      2.21739      5.88966      5.47322         0.000063      0.002570     -0.000196
      2.44578      5.09715      0.82060         0.000162     -0.001521     -0.000284
      7.08375      6.63444      7.29206         0.000748      0.000146     -0.000361
      5.08139      1.84618      6.82394         0.000769      0.000104     -0.001775
      6.35444      1.09184      5.01339         0.000345     -0.001346     -0.000140
      3.73190      0.80866      0.67910        -0.000114     -0.000941     -0.000683
      2.17797      3.40000      4.14232        -0.000030     -0.000080     -0.001521
      5.31104      1.22140      2.84663        -0.000516      0.001503      0.000944
      8.23520      2.09216      6.17006        -0.001083      0.000376      0.000876
      1.59527      1.31898      3.02028        -0.000110      0.000375     -0.000214
      4.04754      1.98887      4.66946        -0.000017      0.000206      0.000998
      3.43947      2.61474      2.31321        -0.000136      0.000674      0.000163
      3.49718      3.94123      6.06161         0.000228      0.000818      0.000124
      4.79476      2.81019      0.25416         0.000061     -0.000679     -0.000144
      2.41483      2.76354      0.14084        -0.000674      0.000585      0.001362
      3.34888      5.62635      3.06968        -0.000056     -0.001493      0.000679
      6.27664      4.09722      5.74598         0.000034      0.000086      0.000086
      0.14288      1.03935      0.30014        -0.000128     -0.002480      0.001251
 -----------------------------------------------------------------------------------
    total drift:                               -0.002634     -0.007165     -0.003462
```

Strain 5 is ε₅ = 1.5%.

```
point 1
DAV:  12    -0.369531401022E+03    0.13984E-05   -0.10655E-06  2104   0.138E-02
   1 F= -.36953140E+03 E0= -.36953140E+03  d E =-.179716E-28
  in kB      -2.01321    -1.33653    -4.64842     1.39606     1.83010   -27.39993
  largest force 214.7 meV/Å
point 2
DAV:   8    -0.369540919809E+03   -0.11146E-05   -0.11299E-05  3504   0.421E-02
   1 F= -.36954092E+03 E0= -.36954092E+03  d E =-.432212E-15
  in kB      -2.32675    -1.77112    -5.74672     2.37606     0.37797   -20.34006
  largest force 20.1 meV/Å
point 3
DAV:   6    -0.369541018643E+03   -0.36925E-06   -0.66060E-06  2992   0.285E-02
   1 F= -.36954102E+03 E0= -.36954102E+03  d E =-.677521E-12
  in kB      -2.29715    -1.66091    -5.68777     2.37344     0.47288   -20.54582
  largest force 2.4 meV/Å
point 4
DAV:   5    -0.369541018955E+03   -0.15967E-07   -0.15800E-07  1652   0.660E-03
   1 F= -.36954102E+03 E0= -.36954102E+03  d E =-.538330E-11
  in kB      -2.27785    -1.64155    -5.66979     2.37363     0.47174   -20.54575
  largest force 3.1 meV/Å
```

The last point's cell, positions and forces are:

```
  volume of cell :      303.08
      direct lattice vectors                 reciprocal lattice vectors
     6.127822500 -0.000476100  0.045663000     0.163612571 -0.002582112 -0.056720361
     0.097738600  6.177740900  0.000699000     0.000266118  0.161871109 -0.034024416
     2.809307600  1.682609000  8.026982600    -0.000930764  0.000000593  0.124905441

 POSITION                                       TOTAL-FORCE (eV/Angst)
 -----------------------------------------------------------------------------------
      6.15686      4.41981      2.65472         0.000358     -0.000612     -0.000181
      5.10122      7.35332      5.65932        -0.000841     -0.000535     -0.000629
      6.52869      0.73530      3.53942        -0.000276     -0.000665     -0.000684
      1.71250      3.90650      0.66613        -0.000733     -0.000339      0.000944
      5.99744      7.59661      7.99741         0.001234      0.001044      0.000912
      2.05391      2.68551      2.96420        -0.000021      0.000109     -0.001351
      3.55981      2.23589      0.86910         0.000509     -0.000632      0.000323
      7.66529      7.06589      6.03860        -0.000679      0.000298     -0.000099
      2.98055      2.93117      5.28914         0.000663     -0.000706     -0.000615
      5.25249      4.19153      0.31366        -0.000605     -0.000450      0.000310
      3.43648      5.42794      6.21984         0.000362      0.001260      0.000106
      4.64726      2.40094      3.34773        -0.000003      0.000323     -0.000210
      5.35212      3.61703      3.57069         0.000005      0.001817      0.001882
      1.14724      3.51861      2.02625         0.000063      0.000264     -0.000375
      5.33850      4.86857      1.54823         0.000295      0.000599     -0.000991
      3.32636      5.82183      7.70857         0.000479      0.000093     -0.000210
      6.73571      5.48684      3.42501         0.000696      0.001690      0.000459
      4.64885      5.99854      5.67651        -0.000591     -0.001722     -0.000715
      2.26578      5.93745      5.53720        -0.001070      0.000134     -0.000226
      2.43775      5.10460      0.88169         0.001263     -0.000818     -0.000212
      7.13468      6.68760      7.40268         0.001025      0.000377     -0.000024
      5.13719      1.89893      6.87116         0.000061     -0.000094     -0.000582
      6.39717      1.12524      5.06687         0.000370      0.000102      0.000769
      3.72912      0.81138      0.70791         0.000368     -0.000236      0.000713
      2.21166      3.43152      4.17930         0.000166      0.000841     -0.000082
      5.34027      1.25096      2.89907        -0.001023      0.000206     -0.001202
      8.26881      2.13983      6.25037         0.001085      0.000867      0.000785
      1.62661      1.34049      3.04453         0.000550     -0.000398      0.000186
      4.07804      2.02085      4.72154        -0.000758     -0.000135     -0.000218
      3.46139      2.63035      2.35620        -0.001049      0.000036      0.000278
      3.53600      3.98366      6.11048         0.000284     -0.000643      0.001540
      4.80338      2.81256      0.31617        -0.000398     -0.001386     -0.000663
      2.42276      2.77166      0.18281        -0.002521     -0.001392      0.001153
      3.37266      5.65053      3.12779         0.000169      0.000139     -0.000856
      6.31868      4.14109      5.81622         0.000383      0.000390     -0.000279
      0.14285      1.03884      0.30177         0.000182      0.000174      0.000044
 -----------------------------------------------------------------------------------
    total drift:                               -0.000538     -0.001415      0.001647
```

Strain 5 reversed is ε₅ = −1.5%.

```
point 1
DAV:  12    -0.369531449231E+03    0.11499E-05   -0.10174E-06  2076   0.153E-02
   1 F= -.36953145E+03 E0= -.36953145E+03  d E =-.261466E-34
  in kB      -1.85172    -2.86356     1.69942    -1.38436    -1.76955    27.37912
  largest force 218.5 meV/Å
point 2
DAV:   9    -0.369540737485E+03    0.81952E-06   -0.41345E-06  2152   0.214E-02
   1 F= -.36954074E+03 E0= -.36954074E+03  d E =-.219003E-11
  in kB      -1.60149    -2.57856     2.48536    -2.54341    -0.42938    20.63129
  largest force 15.0 meV/Å
point 3
DAV:   7    -0.369540828087E+03   -0.23563E-06   -0.28942E-06  2212   0.167E-02
   1 F= -.36954083E+03 E0= -.36954083E+03  d E =-.264046E-30
  in kB      -1.67718    -2.54460     2.31335    -2.43602    -0.50032    20.95089
  largest force 5.5 meV/Å
point 4
DAV:   5    -0.369540848411E+03   -0.56195E-06   -0.11555E-05  3424   0.213E-02
   1 F= -.36954085E+03 E0= -.36954085E+03  d E =-.350885E-21
  in kB      -1.63120    -2.50920     2.39823    -2.50382    -0.45873    20.85346
  largest force 2.9 meV/Å
point 5
DAV:  14    -0.369539353379E+03    0.65274E-07   -0.38789E-07  1688   0.120E-02
   1 F= -.36953935E+03 E0= -.36953935E+03  d E =-.180814E-35
  in kB      -0.52350    -1.68454     3.70181    -3.16315     0.03853    19.35687
  largest force 54.2 meV/Å
point 6
DAV:  14    -0.369540859082E+03   -0.42655E-07   -0.34787E-07  1676   0.124E-02
   1 F= -.36954086E+03 E0= -.36954086E+03  d E =-.239226E-35
  in kB      -1.49154    -2.41894     2.50962    -2.56477    -0.40131    20.67660
  largest force 3.5 meV/Å
point 7
DAV:  14    -0.369540858045E+03   -0.45260E-07   -0.78543E-08  1440   0.438E-03
   1 F= -.36954086E+03 E0= -.36954086E+03  d E =-.413478E-34
  in kB      -1.46411    -2.40651     2.53942    -2.56982    -0.39119    20.65677
  largest force 5.3 meV/Å
point 8
DAV:  14    -0.369540865091E+03   -0.91604E-08   -0.13105E-07  1436   0.494E-03
   1 F= -.36954087E+03 E0= -.36954087E+03  d E =-.606564E-34
  in kB      -1.48481    -2.42846     2.50030    -2.55915    -0.40416    20.69487
  largest force 4.1 meV/Å
point 9
DAV:  14    -0.369540849105E+03   -0.60772E-08   -0.10122E-07  1456   0.432E-03
   1 F= -.36954085E+03 E0= -.36954085E+03  d E =-.136372E-33
  in kB      -1.56782    -2.48857     2.36194    -2.49542    -0.46136    20.87834
  largest force 6.0 meV/Å
point 10
DAV:  14    -0.369540867349E+03    0.98935E-08   -0.12316E-07  1440   0.479E-03
   1 F= -.36954087E+03 E0= -.36954087E+03  d E =-.704617E-34
  in kB      -1.50065    -2.42925     2.45174    -2.53304    -0.42905    20.76149
  largest force 0.8 meV/Å
point 11
DAV:  14    -0.369540867460E+03   -0.75852E-09   -0.72599E-09  1436   0.130E-03
   1 F= -.36954087E+03 E0= -.36954087E+03  d E =-.716595E-34
  in kB      -1.52030    -2.44876     2.43193    -2.53352    -0.42870    20.76185
  largest force 1.0 meV/Å
```

The last point's cell, positions and forces are:

```
  volume of cell :      303.08
      direct lattice vectors                 reciprocal lattice vectors
     6.127826900 -0.000476100 -0.046254400     0.162780126 -0.002582113 -0.054272416
     0.097739200  6.177740900 -0.000767000    -0.000244247  0.161871110 -0.034024251
     2.689212200  1.682609000  7.985743800     0.000942819  0.000000591  0.124905530

 POSITION                                       TOTAL-FORCE (eV/Angst)
 -----------------------------------------------------------------------------------
      6.12514      4.42080      2.56130        -0.000073     -0.000055      0.000002
      5.00905      7.35602      5.57675        -0.000259     -0.000149     -0.000133
      6.46952      0.73534      3.45066        -0.000032      0.000050      0.000045
      1.70245      3.90693      0.63348         0.000030      0.000132     -0.000140
      5.88567      7.59574      7.90477         0.000020      0.000077     -0.000113
      2.00152      2.68748      2.92991        -0.000023      0.000019     -0.000078
      3.54200      2.23549      0.82011        -0.000140      0.000137     -0.000119
      7.57439      7.06552      5.91982         0.000046      0.000107     -0.000076
      2.90979      2.93344      5.24653         0.000141      0.000187     -0.000098
      5.24529      4.19360      0.22845        -0.000117     -0.000139     -0.000257
      3.33815      5.42686      6.17234         0.000012     -0.000009     -0.000253
      4.59452      2.40015      3.27207        -0.000075      0.000271      0.000092
      5.32233      3.60818      3.47823        -0.000193     -0.000102      0.000129
      1.12574      3.52833      2.00061         0.000031     -0.000051      0.000008
      5.32322      4.87586      1.45815         0.000149      0.000173      0.000079
      3.20500      5.82016      7.66231         0.000179     -0.000038      0.000072
      6.69204      5.48714      3.33478        -0.000017      0.000096      0.000220
      4.55110      6.00015      5.61471        -0.000074      0.000000      0.000161
      2.16507      5.93198      5.50584         0.000190     -0.000030      0.000010
      2.45160      5.09685      0.83362        -0.000046     -0.000116      0.000224
      7.03300      6.69274      7.28706        -0.000085      0.000107     -0.000013
      5.04205      1.90246      6.78482         0.000066      0.000422     -0.000020
      6.31158      1.12122      4.97290         0.000021      0.000214      0.000056
      3.73343      0.81226      0.65516         0.000081     -0.000131     -0.000188
      2.15707      3.43731      4.13777        -0.000130     -0.000143      0.000202
      5.27848      1.24321      2.82156        -0.000045     -0.000282      0.000058
      8.19699      2.13346      6.11858        -0.000121     -0.000304     -0.000205
      1.56731      1.34395      3.03426         0.000027      0.000087     -0.000039
      4.01534      2.02947      4.65353        -0.000109     -0.000068     -0.000145
      3.41723      2.62238      2.30724         0.000022      0.000119      0.000005
      3.45262      3.98534      6.06697         0.000354     -0.000385     -0.000106
      4.79092      2.81425      0.25585         0.000049      0.000171      0.000336
      2.40459      2.76632      0.14768         0.000035     -0.000149     -0.000260
      3.32354      5.65222      3.08728         0.000320      0.000134     -0.000423
      6.23276      4.14276      5.73089         0.000119     -0.000074      0.000108
      6.25135      1.03349      0.27619        -0.000354     -0.000278      0.000856
 -----------------------------------------------------------------------------------
    total drift:                               -0.000199     -0.001883      0.000331
```

Strain 6 is ε₆ = 1.5%.

```
point 1
DAV:  12    -0.369527521259E+03    0.98811E-06   -0.84869E-07  2112   0.133E-02
   1 F= -.36952752E+03 E0= -.36952752E+03  d E =-.638161E-16
  in kB       1.32043    -6.29122    -2.62085   -30.17532    -0.00513     1.40342
  largest force 240.0 meV/Å
point 2
DAV:   8    -0.369536087890E+03    0.45233E-06   -0.75738E-06  3048   0.283E-02
   1 F= -.36953609E+03 E0= -.36953609E+03  d E =-.105967E-12
  in kB      -0.64046    -8.18556    -4.26774   -23.93838    -0.39691     2.43411
  largest force 12.0 meV/Å
point 3
DAV:   6    -0.369536138562E+03    0.72960E-08   -0.23987E-06  2056   0.183E-02
   1 F= -.36953614E+03 E0= -.36953614E+03  d E =-.392844E-21
  in kB      -0.67229    -8.23966    -4.32126   -24.06475    -0.37719     2.42781
  largest force 1.9 meV/Å
point 4
DAV:   5    -0.369536138534E+03   -0.20584E-07   -0.14811E-07  1664   0.792E-03
   1 F= -.36953614E+03 E0= -.36953614E+03  d E =-.445082E-12
  in kB      -0.63276    -8.20187    -4.28163   -24.06615    -0.37835     2.42758
  largest force 2.4 meV/Å
```

The last point's cell, positions and forces are:

```
  volume of cell :      303.08
      direct lattice vectors                 reciprocal lattice vectors
     6.127821100  0.045482600 -0.000295700     0.163215716 -0.003806231 -0.055493268
     0.144072000  6.178473900 -0.000034000    -0.001203167  0.161880134 -0.034022419
     2.761879500  1.703228400  8.006363200     0.000006023  0.000000547  0.124898460

 POSITION                                       TOTAL-FORCE (eV/Angst)
 -----------------------------------------------------------------------------------
      6.17181      4.46646      2.60773         0.000708     -0.000119     -0.000217
      5.10749      7.39061      5.62031        -0.000045      0.000802     -0.000310
      6.50935      0.78342      3.49291        -0.001251      0.000440     -0.000253
      1.73681      3.92589      0.64807        -0.000919     -0.001245      0.000632
      5.99612      7.63999      7.95213         0.000873      0.000073     -0.000101
      2.04535      2.69911      2.94917         0.000247      0.000913     -0.000045
      3.57214      2.25985      0.84421        -0.001324      0.000314     -0.000074
      7.67224      7.12856      5.97773        -0.000441     -0.000348      0.000324
      2.96470      2.95400      5.26726         0.000319      0.000289      0.000005
      5.27756      4.22935      0.27329         0.000006      0.000716      0.000030
      3.43268      5.45199      6.19552        -0.000897      0.000754      0.000111
      4.63913      2.44203      3.30738        -0.000741     -0.000843      0.000269
      5.35747      3.65776      3.52507         0.000936      0.000583     -0.000036
      1.16201      3.53194      2.01152        -0.000379      0.000105      0.000126
      5.35843      4.91288      1.50428         0.001069     -0.000465      0.000571
      3.30566      5.84531      7.68712         0.000857      0.000664     -0.000167
      6.75427      5.53443      3.37762        -0.000337      0.000006      0.000604
      4.64980      6.03175      5.65337        -0.000887      0.000187     -0.000904
      2.26780      5.95760      5.51573        -0.001401     -0.001049      0.000836
      2.47854      5.12129      0.85833         0.000721      0.000513     -0.000758
      7.13293      6.74328      7.34289        -0.000646     -0.000022      0.000898
      5.09220      1.93907      6.83075         0.001279     -0.000610     -0.000379
      6.35928      1.17210      5.02238        -0.000233      0.000598      0.000679
      3.73614      0.83602      0.67941        -0.000088      0.000516      0.000517
      2.19953      3.45068      4.16040         0.001070     -0.000201     -0.000236
      5.32698      1.29433      2.85388        -0.001045     -0.001336      0.000310
      8.24449      2.20198      6.18574         0.000168      0.000098     -0.001751
      1.61125      1.35207      3.04656        -0.000229      0.000059      0.000939
      4.06186      2.05524      4.68545        -0.001183     -0.000403     -0.000272
      3.45536      2.65254      2.33376         0.000536     -0.000156      0.000817
      3.52391      4.00725      6.08632        -0.000064     -0.000035     -0.000329
      4.82280      2.84614      0.29268         0.001376     -0.000588      0.001014
      2.44086      2.79219      0.16028         0.000386      0.000902     -0.002195
      3.39798      5.66956      3.10768         0.000498     -0.000807      0.000565
      6.31303      4.18205      5.77385         0.000916     -0.000081      0.000104
      0.15489      1.03055      0.30758         0.000149     -0.000225     -0.001326
 -----------------------------------------------------------------------------------
    total drift:                                0.000178     -0.000517     -0.000015
```

Strain 6 reversed is ε₆ = −1.5%.

```
point 1
DAV:  12    -0.369527433018E+03    0.11910E-05   -0.97418E-07  2104   0.136E-02
   1 F= -.36952743E+03 E0= -.36952743E+03  d E =-.215760E-29
  in kB      -5.04301     3.15943    -1.43833    30.20645    -0.23204    -1.37700
  largest force 242.8 meV/Å
point 2
DAV:   9    -0.369536322138E+03    0.13258E-05   -0.62778E-06  2700   0.153E-02
   1 F= -.36953632E+03 E0= -.36953632E+03  d E =-.365210E-20
  in kB      -3.06097     4.84436     0.28538    23.74057     0.24368    -2.45486
  largest force 12.7 meV/Å
point 3
DAV:   6    -0.369536385282E+03   -0.48639E-06   -0.59935E-06  2808   0.245E-02
   1 F= -.36953639E+03 E0= -.36953639E+03  d E =-.186954E-15
  in kB      -3.01118     4.91741     0.32397    23.87635     0.18469    -2.46939
  largest force 4.5 meV/Å
point 4
DAV:   5    -0.369536381871E+03    0.11076E-06   -0.13680E-05  3520   0.224E-02
   1 F= -.36953638E+03 E0= -.36953638E+03  d E =-.960612E-14
  in kB      -3.03674     4.90199     0.29398    23.86125     0.17963    -2.46843
  largest force 2.4 meV/Å
point 5
DAV:  14    -0.369536381881E+03   -0.23138E-08   -0.24896E-08  1632   0.249E-03
   1 F= -.36953638E+03 E0= -.36953638E+03  d E =-.107945E-10
  in kB      -3.02554     4.91143     0.30484    23.86152     0.17931    -2.46859
  largest force 2.1 meV/Å
```

The last point's cell, positions and forces are:

```
  volume of cell :      303.08
      direct lattice vectors                 reciprocal lattice vectors
     6.127828300 -0.046434800 -0.000295700     0.163176980 -0.001358284 -0.055493267
     0.051405800  6.177007900 -0.000034000     0.001225037  0.161880296 -0.034022421
     2.736640300  1.661989600  8.006363200     0.000006032  0.000000637  0.124898460

 POSITION                                       TOTAL-FORCE (eV/Angst)
 -----------------------------------------------------------------------------------
      6.10976      4.37445      2.60814        -0.000039      0.000376      0.000261
      5.00254      7.31874      5.61540         0.000251     -0.000558     -0.000312
      6.48882      0.68765      3.49640        -0.000035      0.000242      0.000005
      1.67751      3.88739      0.65151         0.000182      0.000497      0.000051
      5.88730      7.55232      7.95027        -0.000155     -0.000156      0.000482
      2.01032      2.67453      2.94472         0.000143      0.000038      0.000546
      3.52976      2.21051      0.84528         0.000397     -0.000048     -0.000283
      7.56696      7.00230      5.98042        -0.000193      0.000202      0.000068
      2.92583      2.90998      5.26797        -0.000339      0.000062      0.000080
      5.21922      4.15599      0.26892         0.000000     -0.000223     -0.000093
      3.34150      5.40300      6.19745         0.000210      0.000129     -0.000189
      4.60280      2.35954      3.31184         0.000008     -0.000309      0.000135
      5.31784      3.56734      3.52493         0.000164     -0.001150     -0.001195
      1.11108      3.51511      2.01571         0.000133     -0.000425     -0.000666
      5.30214      4.83028      1.50264         0.000168     -0.000099      0.000151
      3.22546      5.79661      7.68427         0.000498      0.000877     -0.000105
      6.67325      5.44006      3.38201        -0.000171     -0.000877      0.000425
      4.54939      5.96676      5.63806         0.000029     -0.000125     -0.000508
      2.16289      5.91126      5.52728        -0.000136      0.000950      0.000120
      2.41130      5.07898      0.85677         0.000579      0.000079     -0.000097
      7.03468      6.63709      7.34698         0.000425      0.000084      0.000459
      5.08663      1.86202      6.82556        -0.000876     -0.000914      0.000607
      6.34943      1.07429      5.01781        -0.000712     -0.000606      0.000434
      3.72450      0.78695      0.68557         0.000468      0.000536     -0.000887
      2.16959      3.41823      4.15714         0.000142      0.001055     -0.001125
      5.29209      1.20069      2.86653        -0.000172     -0.001186      0.000226
      8.22266      2.06984      6.18313        -0.001336      0.001302     -0.000723
      1.58280      1.33302      3.03227        -0.000846     -0.000455      0.001776
      4.03187      1.99507      4.68992        -0.000243      0.000234      0.000311
      3.42384      2.60097      2.32994        -0.000094     -0.001437     -0.000034
      3.46338      3.96090      6.09381         0.000089      0.001101     -0.000646
      4.77036      2.78036      0.27784         0.001143      0.000120      0.001114
      2.38531      2.74458      0.17084         0.001459      0.000860     -0.001154
      3.29809      5.63422      3.10624        -0.000109     -0.000194      0.000301
      6.23818      4.10218      5.77343         0.000007      0.000042      0.000253
      0.11817      1.04622      0.31140        -0.001036     -0.000027      0.000207
 -----------------------------------------------------------------------------------
    total drift:                               -0.001745     -0.002001      0.001078
```

### From the stresses to their changes

With a finite basis, VASP's normal stresses carry an offset, which its energies don't, and which falls as one over the volume. It can be read from any strain that changes the volume, provided that both its cells settled and stayed in the same state. Between the two signs, Simpson's rule gives the work per volume as (σ₊ + 4σ₀ + σ₋)·ε/3, and the excess of that over the rise in energy per volume, divided by the change in relative volume, is the offset.

| strain | work (MPa) | rise in energy (MPa) | change in relative volume | offset (GPa) |
| --- | --- | --- | --- | --- |
| 1 | 4.05 | -2.15 | 0.020 | 0.310 |
| 2 | 3.80 | -2.23 | 0.020 | 0.302 |
| 3 | 2.89 | -3.22 | 0.020 | 0.306 |

Their median, 0.306 GPa, times the unstrained volume over the cell's own, is taken off every normal stress from here on. The values span 0.008 GPa. That leaves the unstrained cell with a stress of -0.071 -0.084 -0.090 -0.003 -0.003 -0.004 GPa.

Strain 1. Less the offset, the relaxed stress is 3.067 1.052 0.611 -0.210 0.029 -0.059 GPa, and the opposite strain's -3.406 -1.321 -0.851 0.199 -0.026 0.097. Half their difference is 3.236 1.186 0.731 -0.204 0.028 -0.078 GPa. From the first points, with the atoms clamped, it is 4.154 1.655 1.283 -0.156 0.005 -0.212 GPa. The atoms relaxed away from where the strain put them. Taking half the difference between the two signs, the root mean square and the largest shift of each element are, in mÅ: B 3.8 and 6.1; O 8.6 and 14.0; Sr 9.9 and 10.3; Sn 36.7 and 36.7.

Strain 2. Less the offset, the relaxed stress is 1.064 3.652 0.455 -0.061 -0.028 0.428 GPa, and the opposite strain's -1.320 -4.012 -0.681 0.061 0.023 -0.450. Half their difference is 1.192 3.832 0.568 -0.061 -0.026 0.439 GPa. From the first points, with the atoms clamped, it is 1.655 5.155 1.042 0.142 -0.051 0.315 GPa. The atoms relaxed away from where the strain put them. Taking half the difference between the two signs, the root mean square and the largest shift of each element are, in mÅ: B 3.9 and 6.0; O 8.6 and 12.2; Sr 8.2 and 8.2; Sn 27.3 and 27.3.

Strain 3. Less the offset, the relaxed stress is 0.626 0.460 3.077 -0.056 0.274 0.137 GPa, and the opposite strain's -0.846 -0.663 -3.684 0.039 -0.286 -0.155. Half their difference is 0.736 0.562 3.380 -0.047 0.280 0.146 GPa. From the first points, with the atoms clamped, it is 1.285 1.043 4.796 0.234 0.211 0.040 GPa. The atoms relaxed away from where the strain put them. Taking half the difference between the two signs, the root mean square and the largest shift of each element are, in mÅ: B 6.1 and 8.8; O 11.7 and 18.5; Sr 15.0 and 17.2; Sn 60.6 and 60.6.

Strain 4. Less the offset, the relaxed stress is -0.391 -0.188 -0.188 1.590 -0.050 0.026 GPa, and the opposite strain's 0.211 -0.010 -0.027 -1.597 0.041 -0.029. Half their difference is -0.301 -0.089 -0.080 1.593 -0.046 0.028 GPa. From the first points, with the atoms clamped, it is -0.236 0.211 0.349 2.264 -0.180 -0.011 GPa. The atoms relaxed away from where the strain put them. Taking half the difference between the two signs, the root mean square and the largest shift of each element are, in mÅ: B 2.6 and 3.8; O 7.1 and 12.9; Sr 4.8 and 5.5; Sn 7.3 and 7.3.

Strain 5. Less the offset, the relaxed stress is -0.078 -0.142 0.261 -0.047 2.055 -0.237 GPa, and the opposite strain's -0.154 -0.061 -0.549 0.043 -2.076 0.253. Half their difference is 0.038 -0.040 0.405 -0.045 2.065 -0.245 GPa. From the first points, with the atoms clamped, it is 0.008 -0.076 0.317 -0.180 2.739 -0.139 GPa. The atoms relaxed away from where the strain put them. Taking half the difference between the two signs, the root mean square and the largest shift of each element are, in mÅ: B 4.1 and 5.5; O 8.5 and 15.0; Sr 4.8 and 5.1; Sn 13.8 and 13.8.

Strain 6. Less the offset, the relaxed stress is -0.242 0.514 0.122 0.038 -0.243 2.407 GPa, and the opposite strain's -0.003 -0.797 -0.336 -0.018 0.247 -2.386. Half their difference is -0.120 0.656 0.229 0.028 -0.245 2.396 GPa. From the first points, with the atoms clamped, it is -0.318 0.473 0.059 -0.011 -0.139 3.019 GPa. The atoms relaxed away from where the strain put them. Taking half the difference between the two signs, the root mean square and the largest shift of each element are, in mÅ: B 4.8 and 7.0; O 7.8 and 12.4; Sr 10.1 and 10.6; Sn 13.9 and 13.9.

### Checks

The energies give a second estimate of each strain's stiffness, ε·Cε/|ε|², which owes nothing to the stresses. It can be much noisier, since the number of plane waves changes in steps with the cell, and so is only a check against gross errors. The sag is the work done on a cell, by the trapezoid rule, less its rise in energy, as a mean over the two signs. It is near zero if the response is linear, and large if the atoms or electrons fell into another state.

| strain | stiffness from the stresses (GPa) | from the energies (GPa) | mean sag (meV/atom) | largest shift of an atom (mÅ) | largest stress that the fit misses (GPa) |
| --- | --- | --- | --- | --- | --- |
| 1 | 323.6 | 325.0 | -0.004 | 47.1 | 0.003 |
| 2 | 383.2 | 382.8 | 0.001 | 27.9 | 0.003 |
| 3 | 338.0 | 342.2 | -0.011 | 103.7 | 0.007 |
| 4 | 106.2 | 107.6 | -0.008 | 13.1 | 0.003 |
| 5 | 137.7 | 139.1 | -0.009 | 18.9 | 0.005 |
| 6 | 159.8 | 161.1 | -0.008 | 14.5 | 0.003 |

To test the k-mesh, strain 1's relaxed cells were calculated again on a 4×4×3 mesh, without relaxing further. Less the offset, the stress came out, in GPa, as:

```
strain 1          3.0671 1.0519 0.6133 -0.2092 0.0295 -0.0589
strain 1 reversed -3.4066 -1.3215 -0.8488 0.1995 -0.0258 0.0971
```

Divided by the strain's smallest component, 1%, the change in half their difference moves a constant by at most 0.04 GPa.

To test the strain's size, strain 6 was repeated at half of it.

For ε₆ = 0.75%, the points were:

```
point 1
DAV:  12    -0.369559858504E+03    0.11363E-05   -0.86083E-07  2028   0.138E-02
   1 F= -.36955986E+03 E0= -.36955986E+03  d E =-.163341E-21
  in kB      -0.68115    -4.45105    -2.46469   -15.05690     0.05000     0.72553
  largest force 120.3 meV/Å
point 2
DAV:   8    -0.369561996207E+03    0.92095E-08   -0.10198E-06  2080   0.160E-02
   1 F= -.36956200E+03 E0= -.36956200E+03  d E =-.396618E-20
  in kB      -1.62037    -5.36050    -3.24479   -11.91697    -0.14578     1.24215
  largest force 6.2 meV/Å
point 3
DAV:   5    -0.369562007027E+03    0.38231E-06   -0.10159E-05  3140   0.202E-02
   1 F= -.36956201E+03 E0= -.36956201E+03  d E =-.592322E-16
  in kB      -1.65141    -5.38678    -3.29948   -11.93011    -0.14422     1.26002
  largest force 3.0 meV/Å
point 4
DAV:   6    -0.369561956097E+03   -0.38454E-06   -0.93271E-06  3232   0.262E-02
   1 F= -.36956196E+03 E0= -.36956196E+03  d E =-.118262E-12
  in kB      -1.68786    -5.45007    -3.36138   -12.07445    -0.12983     1.22650
  largest force 12.0 meV/Å
point 5
DAV:  14    -0.369562007679E+03   -0.14674E-07   -0.58018E-08  1604   0.384E-03
   1 F= -.36956201E+03 E0= -.36956201E+03  d E =-.356900E-33
  in kB      -1.64988    -5.40589    -3.29222   -11.99187    -0.13735     1.23846
  largest force 2.2 meV/Å
point 6
DAV:  14    -0.369562007715E+03   -0.78035E-09   -0.84362E-09  1440   0.129E-03
   1 F= -.36956201E+03 E0= -.36956201E+03  d E =-.428147E-28
  in kB      -1.64597    -5.40170    -3.28834   -11.99158    -0.13722     1.23870
  largest force 2.1 meV/Å
```

For ε₆ = −0.75%, the points were:

```
point 1
DAV:  12    -0.369559731351E+03    0.11530E-05   -0.88090E-07  2068   0.134E-02
   1 F= -.36955973E+03 E0= -.36955973E+03  d E =-.976255E-28
  in kB      -3.87298     0.26135    -1.88649    15.13025    -0.06388    -0.66371
  largest force 120.9 meV/Å
point 2
DAV:   8    -0.369561955570E+03   -0.61327E-07   -0.99512E-07  2092   0.159E-02
   1 F= -.36956196E+03 E0= -.36956196E+03  d E =-.141893E-18
  in kB      -2.84861     1.13977    -0.99894    11.92361     0.17350    -1.21590
  largest force 4.9 meV/Å
point 3
DAV:   5    -0.369561969136E+03   -0.99233E-07   -0.15759E-05  3780   0.238E-02
   1 F= -.36956197E+03 E0= -.36956197E+03  d E =-.185821E-14
  in kB      -2.78068     1.21326    -0.92192    11.90607     0.15579    -1.25430
  largest force 2.6 meV/Å
point 4
DAV:   5    -0.369561969734E+03    0.12988E-08   -0.15015E-07  1672   0.631E-03
   1 F= -.36956197E+03 E0= -.36956197E+03  d E =-.170969E-11
  in kB      -2.78225     1.21130    -0.92601    11.91244     0.15416    -1.25630
  largest force 2.7 meV/Å
```

Less the offset, the relaxed stress is -0.141 0.234 0.023 0.014 -0.124 1.199 GPa, and the opposite strain's -0.027 -0.427 -0.213 -0.015 0.126 -1.191. Half their difference is -0.057 0.331 0.118 0.015 -0.125 1.195 GPa. Doubled, that is -0.114 0.661 0.236 0.029 -0.249 2.390 GPa, against the whole strain's -0.120 0.656 0.229 0.028 -0.245 2.396. The difference has a part of 0.0062 GPa that is common to the three normal stresses, and at most 0.0060 GPa besides. The first is read as noise in the pressure, which any strain would have, and over a normal strain of 1% it is 0.62 GPa in a constant. The second holds noise as well as any curvature, and over the whole strain's smallest component, 1.5%, it is 0.40 GPa.

### The tensor

A least-squares fit of a tensor with the crystal's symmetry to all these stresses has 15 to spare. It leaves at most 0.71 GPa unexplained in a constant, and a standard deviation of 0.34 GPa. With the atoms relaxed it is, in GPa:

```
   323.6    118.9     73.3    -20.2      2.6     -7.9
   118.9    383.2     56.5     -6.0     -2.7     43.8
    73.3     56.5    338.0     -5.2     27.3     15.1
   -20.2     -6.0     -5.2    106.2     -3.0      1.9
     2.6     -2.7     27.3     -3.0    137.7    -16.3
    -7.9     43.8     15.1      1.9    -16.3    159.8
```

With the atoms clamped it is:

```
   415.4    165.5    128.4    -15.7      0.5    -21.2
   165.5    515.5    104.3     14.1     -5.1     31.5
   128.4    104.3    479.6     23.3     21.1      3.9
   -15.7     14.1     23.3    150.9    -12.0     -0.8
     0.5     -5.1     21.1    -12.0    182.6     -9.3
   -21.2     31.5      3.9     -0.8     -9.3    201.3
```

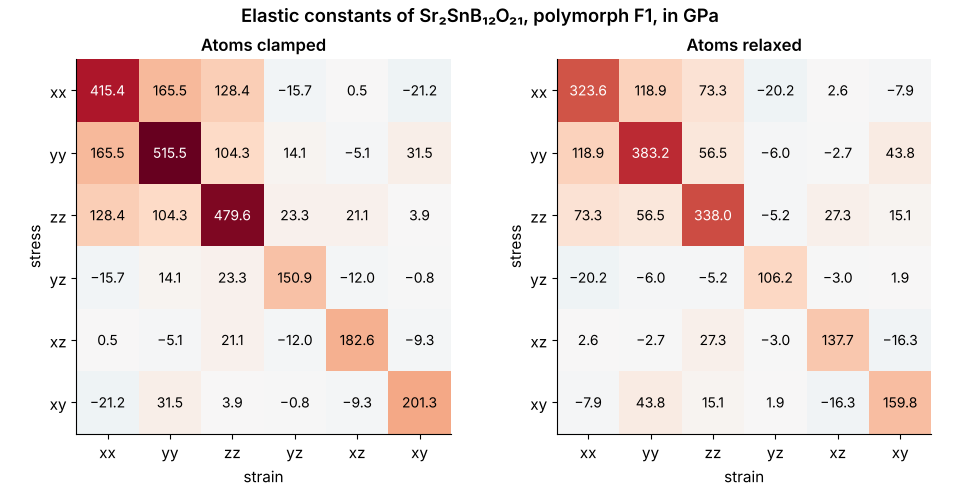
The elastic constants of polymorph F1 in GPa, with the atoms carried along by the strain (left) and after they relax (right). The atoms' own relaxation lowers the six diagonal constants by 21 to 30%.

The error bar of a constant is taken as the root of the summed squares of the fit's scatter, the change with the mesh and the change with the size of the strain, which is √(0.34² + 0.04² + 0.40²) = 0.53 GPa. A constant with an index of 1, 2 or 3 also has the noise in the pressure, which makes √(0.53² + 0.62²) = 0.81 GPa. It covers those alone, as far as the runs here test them. It leaves out the cutoff, the Fourier grids, the limit on forces, the stress left in the unstrained cell, the functional's error and the effect of temperature.

A crystal is mechanically stable if every strain costs energy, which needs all six eigenvalues to be positive in Kelvin's form, where each shear's row and column is multiplied by √2. They are 190.4, 217.0, 250.0, 303.9, 358.3 and 532.7 GPa. It is mechanically stable, since the tensor's least eigenvalue is 190.4 GPa, for a strain in the proportions ε₁ = 1, ε₂ = −0.62, ε₃ = −0.38, ε₄ = 1.33, ε₅ = 0.52, ε₆ = 0.73. This tests uniform strains only. The atoms relax within each strained cell's own size and symmetry, so an unstable vibration need not show.

### A polycrystal's moduli

The compliance is the tensor's inverse. In 1/TPa it is:

```
    3.69    -1.10    -0.64     0.60     0.11     0.55
   -1.10     3.09    -0.24    -0.03     0.02    -0.88
   -0.64    -0.24     3.21     0.01    -0.67    -0.34
    0.60    -0.03     0.01     9.53     0.19    -0.05
    0.11     0.02    -0.67     0.19     7.50     0.83
    0.55    -0.88    -0.34    -0.05     0.83     6.64
```

Voigt's bound gives every grain the same strain. With A = C₁₁ + C₂₂ + C₃₃ = 1044.9, B = C₁₂ + C₁₃ + C₂₃ = 248.8 and D = C₄₄ + C₅₅ + C₆₆ = 403.7 GPa, the bulk modulus is (A + 2B)/9 = 171.4 GPa and the shear modulus (A − B + 3D)/15 = 133.8 GPa. Reuss's bound gives every grain the same stress. The same sums of the compliance are A′ = 9.98, B′ = -1.98 and D′ = 23.67 per TPa, so the bulk modulus is 1/(A′ + 2B′) = 166.2 GPa and the shear modulus 15/(4A′ − 4B′ + 3D′) = 126.2 GPa.

Hill's means of the two bounds are K = 168.8 GPa and G = 130.0 GPa. Young's modulus is then 9KG/(3K + G) = 310.3 GPa, and Poisson's ratio (3K − 2G)/(6K + 2G) = 0.194. The universal index of anisotropy comes from the ratios of the bounds, as 5 × 133.809/126.163 + 171.376/166.233 − 6 = 0.33, where an isotropic solid has 0.

Pugh's ratio K/G is 1.30. The larger it is, the more easily the crystal shears for its resistance to compression.

### How it depends on direction

Written with four indices, C_ijkl is the entry of Voigt's matrix, and S_ijkl is that of the compliance above, halved for each of its two pairs of indices that is a shear. Along a unit vector n, Young's modulus is 1/(S_ijkl n_i n_j n_k n_l), and the linear compressibility, by which a pressure shortens that direction, is S_ijkk n_i n_j. The shear modulus and Poisson's ratio also depend on a second direction at right angles, so the table has their ranges. The squares of the three sound speeds are the eigenvalues of C_ijkl n_j n_l over the density. The directions are those of the conventional cell.

| direction | Young's modulus (GPa) | linear compressibility (1/TPa) | shear modulus (GPa) | Poisson's ratio | sound speeds (km/s) |
| --- | --- | --- | --- | --- | --- |
| [1 0 0] | 271.0 | 1.95 | 125.0 to 162.9 | 0.13 to 0.34 | 5.57, 6.35, 8.82 |
| [0 1 0] | 326.9 | 1.73 | 104.8 to 148.5 | 0.08 to 0.35 | 5.04, 6.00, 9.74 |
| [0 0 1] | 335.5 | 2.17 | 108.8 to 122.9 | 0.09 to 0.18 | 5.21, 5.52, 9.32 |
| [1 1 0] | 377.5 | 1.51 | 106.9 to 120.4 | 0.18 to 0.25 | 5.12, 5.40, 10.25 |
| [1 −1 0] | 336.0 | 2.17 | 109.6 to 122.9 | 0.09 to 0.18 | 5.23, 5.52, 9.33 |
| [1 0 1] | 306.5 | 1.84 | 123.0 to 141.9 | 0.15 to 0.29 | 5.57, 6.00, 9.27 |
| [1 0 −1] | 269.4 | 2.58 | 111.3 to 143.4 | 0.10 to 0.20 | 5.18, 5.90, 8.45 |
| [0 1 1] | 284.3 | 2.11 | 111.4 to 158.2 | 0.08 to 0.33 | 5.19, 6.23, 9.01 |
| [0 1 −1] | 300.0 | 1.90 | 123.9 to 141.8 | 0.18 to 0.25 | 5.62, 5.88, 9.21 |
| [1 1 1] | 293.1 | 1.77 | 110.2 to 175.1 | 0.08 to 0.40 | 5.20, 6.48, 9.27 |
| [1 1 −1] | 281.0 | 1.99 | 114.2 to 156.2 | 0.11 to 0.34 | 5.32, 6.21, 8.98 |
| [1 −1 1] | 363.2 | 1.87 | 95.2 to 152.0 | 0.07 to 0.25 | 4.78, 6.04, 9.63 |
| [1 −1 −1] | 247.4 | 2.53 | 130.5 to 149.6 | 0.17 to 0.21 | 5.66, 6.01, 8.23 |

Over all directions, given as Cartesian unit vectors, Young's modulus runs from 247.0 GPa along (-0.32, 0.64, 0.70) to 430.0 GPa along (0.51, 0.86, -0.08), and the linear compressibility runs from 1.49 per TPa along (0.54, 0.84, -0.12) to 2.65 per TPa along (-0.49, 0.42, 0.77). The shear modulus runs from 95.2 to 181.1 GPa, and Poisson's ratio from 0.05 to 0.40.

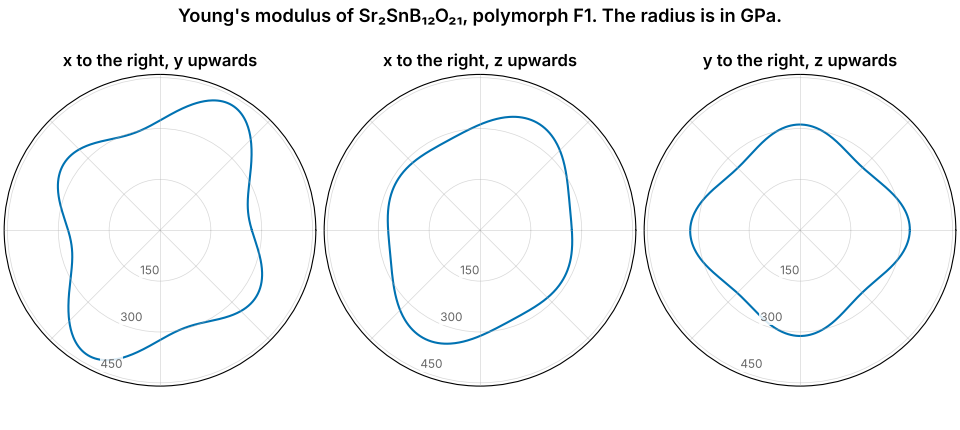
Young's modulus of polymorph F1 along each direction in the three Cartesian planes. An isotropic solid would give three equal circles. Over all directions, in these planes or not, it runs from 247.0 to 430.0 GPa.

### Sound and the Debye temperature

With the standard atomic masses, the cell's 759.65 u in 303.10 Å³ make a density ρ of 4.162 g/cm³. In a polycrystal the longitudinal speed is √((K + 4G/3)/ρ) = 9.067 km/s and the transverse √(G/ρ) = 5.589 km/s. With these as v_l and v_t, Debye's mean speed is v = [(2/v_t³ + 1/v_l³)/3]^(−1/3) = 6.166 km/s. Averaging the single crystal's own 1/v³ over directions gives 6.130 km/s instead. With 36 atoms in the cell, Debye's wave number is k_D = (6π² N/V)^(1/3) = 1.9160 per Å, and the Debye temperature is ħ k_D v/k_B = 902 K. It governs the lattice's heat capacity at low temperatures, and ignores the optical branches.

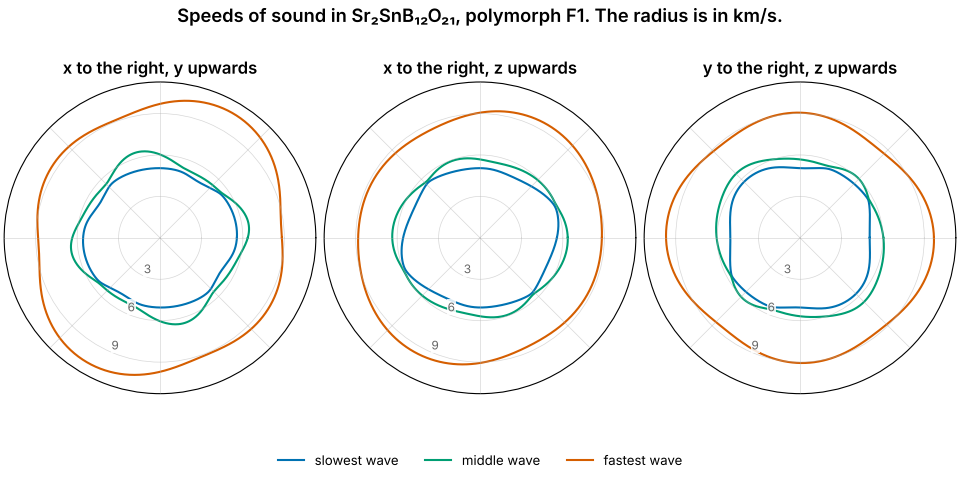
The phase speeds of the three sound waves of polymorph F1 along each direction in the three Cartesian planes. In these planes the slowest falls to 4.91 km/s, and the fastest reaches 10.45 km/s.

For error bars, the working above was repeated on 1,000 tensors. In each, every independent constant was shifted by a Gaussian draw with a standard deviation of 0.53 GPa. The noise in the pressure, 0.62 GPa, was drawn once for all the constants whose indices are both at most 3, and separately for each that has one such index. Half the range that holds the middle 68% of the results gives K = 168.8 ± 0.7 GPa, G = 130.0 ± 0.2 GPa, a Young's modulus of 310.3 ± 0.5 GPa, a Poisson's ratio of 0.194 ± 0.001, a longitudinal speed of 9.07 ± 0.01 km/s, a transverse speed of 5.589 ± 0.005 km/s and a Debye temperature of 902 ± 1 K. These leave out the uncertainty of Hill's mean itself, which the bounds put within ±2.6 GPa for K and ±3.8 GPa for G.

### Films

A film that is held to a substrate has an equal strain e in its plane and no stress on its faces. Its energy per volume is M e², where M is the plane's biaxial modulus, and its strain along the normal is proportional to e. The tensor gives these for the low-index planes:

| plane | biaxial modulus (GPa) | normal strain over e | energy at a misfit of 2% (meV/atom) |
| --- | --- | --- | --- |
| (1 0 0) | 381.7 | -0.52 | 8.0 |
| (0 1 0) | 340.1 | -0.52 | 7.1 |
| (0 0 1) | 444.2 | -0.39 | 9.3 |
| (1 1 0) | 382.5 | -0.36 | 8.0 |
| (1 0 1) | 344.6 | -0.59 | 7.2 |
| (1 0 −1) | 422.2 | -0.49 | 8.9 |
| (1 −1 0) | 439.2 | -0.37 | 9.2 |
| (0 1 1) | 375.7 | -0.54 | 7.9 |
| (0 1 −1) | 313.6 | -0.67 | 6.6 |
| (1 1 1) | 348.6 | -0.46 | 7.3 |
| (1 1 −1) | 370.2 | -0.48 | 7.8 |
| (1 −1 1) | 405.9 | -0.39 | 8.5 |
| (1 −1 −1) | 431.5 | -0.53 | 9.1 |

### How far to trust it

These are the constants of a perfect crystal at 0 K without vibrations. Warming usually softens a crystal, and pores soften a polycrystal much more. No error bar here covers the functional's own error. The cell has no centre of inversion, so a strain may polarise it. These constants are at zero electric field, and the sound speeds leave out the stiffening that such a polarisation would bring.

## Vibrations at the zone centre, in DFT: polymorph F1 of Sr2SnB12O21

The state of this polymorph that was run is F1-1.

### The relaxed cell

Frequencies are curvatures of the energy at its minimum, and a low one moves a lot with a small error in the structure. So the cell and the atoms were relaxed again with the settings that give the forces: r²SCAN+rVV10 in our DFT code, with projector-augmented waves up to 500 eV and a mesh of 4×4×3 k-points through Γ. All the runs here are without spin polarisation or spin–orbit coupling. Our DFT code's steps follow, between which the energy can also shift slightly as the basis follows the cell. The aim was forces under 0.004 eV/Å and stresses under 0.01 GPa.

| Step | Energy above the lowest (meV/atom) | Largest force component (eV/Å) | Pressure (GPa) |
| --- | --- | --- | --- |
| 1 | 0.032 | 0.0689 | -0.171 |
| 2 | 0.009 | 0.0368 | -0.022 |
| 3 | 0.004 | 0.0153 | 0.012 |
| 4 | 0.000 | 0.0040 | -0.005 |
| 5 | 0.000 | 0.0045 | 0.001 |
| 6 | 0.000 | 0.0008 | 0.000 |

The volume went from 8.418 to 8.414 Å³ per atom. The total energy at rest is -749.9290 eV per atom, which compares only with runs of the same build and settings. The space group is P1 and the point group 1. The gap on this mesh is 5.06 eV. The primitive cell that it returned, averaged over that symmetry, has these vectors, as rows in Å. They fix the Cartesian axes x, y and z of every tensor below:

```
 6.1254   0.0007  -0.0001
 0.0989   6.1789   0.0011
 2.7487   1.6849   8.0034
```

| Atom | Fractional coordinates in the primitive cell |
| --- | --- |
| B1 | 0.84627 0.62667 0.32579 |
| B2 | 0.49431 0.99973 0.70147 |
| B3 | 0.86466 0.00005 0.43688 |
| B4 | 0.23222 0.61036 0.08113 |
| B5 | 0.50911 0.95905 0.99296 |
| B6 | 0.16056 0.33480 0.36788 |
| B7 | 0.52685 0.33338 0.10563 |
| B8 | 0.89319 0.94044 0.74680 |
| B9 | 0.18085 0.29538 0.65807 |
| B10 | 0.83098 0.66977 0.03366 |
| B11 | 0.19497 0.66769 0.77404 |
| B12 | 0.56373 0.27591 0.41346 |
| O1 | 0.66611 0.46482 0.44003 |
| O2 | 0.06479 0.50207 0.25154 |
| O3 | 0.77413 0.73770 0.18775 |
| O4 | 0.09147 0.68060 0.95995 |
| O5 | 0.89385 0.77313 0.42231 |
| O6 | 0.42180 0.77929 0.70515 |
| O7 | 0.03975 0.77281 0.68974 |
| O8 | 0.33834 0.79657 0.10703 |
| O9 | 0.73129 0.83326 0.91748 |
| O10 | 0.44718 0.07550 0.85269 |
| O11 | 0.75557 0.01087 0.62691 |
| O12 | 0.56980 0.10849 0.08479 |
| O13 | 0.11692 0.41438 0.51938 |
| O14 | 0.70433 0.10443 0.35737 |
| O15 | 0.99476 0.13554 0.77246 |
| O16 | 0.08836 0.11394 0.37968 |
| O17 | 0.39513 0.16854 0.58557 |
| O18 | 0.42502 0.34549 0.29128 |
| O19 | 0.22212 0.43795 0.76042 |
| O20 | 0.75971 0.44585 0.03596 |
| O21 | 0.37771 0.44278 0.02069 |
| Sr1 | 0.35925 0.80888 0.38825 |
| Sr2 | 0.69294 0.47405 0.72110 |
| Sn1 | 0.99938 0.15680 0.03938 |

### Displaced cells and force constants

Each atom that symmetry doesn't relate to an earlier one was moved by 0.015 Å, in as many directions as its site's symmetry needs, and in both senses unless symmetry turns one into the other. That takes 216 cells, where there would be 216 without symmetry. Our DFT code returned these energies in eV (at zero smearing) and forces along x, y and z in eV/Å, with the shifts in Å:

```
at rest; energy -26997.445676
B1 -0.00029 -0.00037 -0.00011
B2 -0.00015 -0.00003 -0.00040
B3 -0.00027 -0.00017 -0.00023
B4 0.00018 -0.00030 0.00032
B5 -0.00079 -0.00012 0.00006
B6 -0.00023 -0.00043 -0.00064
B7 -0.00020 0.00003 -0.00018
B8 -0.00055 -0.00024 0.00019
B9 0.00008 -0.00055 -0.00046
B10 0.00015 -0.00028 0.00038
B11 -0.00023 0.00013 0.00079
B12 0.00051 -0.00018 -0.00012
O1 -0.00018 0.00006 0.00007
O2 0.00037 0.00018 0.00014
O3 0.00003 -0.00006 -0.00035
O4 0.00016 0.00043 -0.00007
O5 -0.00001 0.00024 -0.00012
O6 -0.00038 -0.00030 0.00002
O7 0.00050 0.00017 -0.00035
O8 0.00014 0.00010 -0.00019
O9 0.00008 0.00006 -0.00022
O10 0.00033 0.00028 0.00041
O11 0.00061 0.00029 0.00022
O12 0.00022 -0.00001 -0.00009
O13 0.00013 0.00019 0.00028
O14 0.00023 0.00028 -0.00026
O15 -0.00009 0.00014 0.00015
O16 -0.00046 0.00008 0.00022
O17 -0.00009 0.00010 0.00028
O18 0.00043 0.00020 -0.00024
O19 0.00011 0.00021 0.00007
O20 -0.00062 0.00000 0.00020
O21 0.00035 -0.00011 0.00001
Sr1 0.00013 0.00012 -0.00015
Sr2 -0.00016 -0.00022 0.00022
Sn1 0.00001 0.00009 0.00010

B1 moved by 0.01500 0.00000 0.00000; energy -26997.442524
B1 -0.41995 -0.04780 -0.06166
B2 -0.00635 0.00232 -0.00172
B3 -0.01131 0.03026 0.00244
B4 0.02173 0.01017 -0.06111
B5 0.00987 0.00320 -0.00461
B6 0.04600 -0.03626 0.02768
B7 0.01252 -0.00076 0.00164
B8 -0.00177 -0.00140 0.00758
B9 0.01199 -0.00444 0.00619
B10 0.00267 0.02264 0.04283
B11 0.00385 -0.00235 0.00056
B12 0.03994 0.04448 0.00523
O1 0.08668 0.03043 -0.03367
O2 0.04982 -0.00232 0.00666
O3 0.11278 -0.02662 0.05717
O4 0.01350 -0.00674 -0.00113
O5 0.09366 0.04597 0.03996
O6 0.00073 0.00130 0.00076
O7 -0.00085 0.00011 -0.00217
O8 -0.01465 -0.01255 0.01077
O9 -0.00841 0.00170 -0.01118
O10 0.00097 -0.00063 0.00176
O11 0.00434 -0.01050 -0.01055
O12 -0.00391 0.00125 -0.00115
O13 -0.01183 0.00295 -0.01639
O14 0.00999 -0.02108 -0.00104
O15 -0.00062 0.00129 -0.00062
O16 -0.00614 0.00891 -0.00589
O17 -0.01164 -0.00556 0.00632
O18 -0.02437 -0.00164 -0.00513
O19 -0.00300 0.00028 -0.00188
O20 -0.00562 -0.01094 -0.00490
O21 -0.01317 0.00912 0.01250
Sr1 0.04500 -0.00906 -0.00358
Sr2 -0.00936 -0.00476 -0.00130
Sn1 -0.01304 -0.01097 -0.00040

B1 moved by -0.01500 0.00000 0.00000; energy -26997.442537
B1 0.41865 0.05268 0.06586
B2 0.00605 -0.00235 0.00089
B3 0.01101 -0.03065 -0.00275
B4 -0.02119 -0.01118 0.06155
B5 -0.01138 -0.00338 0.00461
B6 -0.04622 0.03495 -0.02936
B7 -0.01300 0.00083 -0.00207
B8 0.00059 0.00092 -0.00719
B9 -0.01173 0.00326 -0.00701
B10 -0.00256 -0.02315 -0.04232
B11 -0.00432 0.00262 0.00100
B12 -0.03911 -0.04514 -0.00510
O1 -0.09050 -0.03478 0.03771
O2 -0.04168 -0.00240 -0.00947
O3 -0.11593 0.02864 -0.06450
O4 -0.01323 0.00766 0.00121
O5 -0.09364 -0.04315 -0.03872
O6 -0.00153 -0.00193 -0.00070
O7 0.00190 0.00021 0.00147
O8 0.01492 0.01272 -0.01100
O9 0.00847 -0.00156 0.01051
O10 -0.00031 0.00118 -0.00088
O11 -0.00317 0.01117 0.01107
O12 0.00433 -0.00131 0.00102
O13 0.01206 -0.00247 0.01682
O14 -0.00950 0.02165 0.00056
O15 0.00045 -0.00098 0.00088
O16 0.00529 -0.00868 0.00630
O17 0.01126 0.00557 -0.00560
O18 0.02546 0.00209 0.00473
O19 0.00320 0.00014 0.00200
O20 0.00438 0.01099 0.00535
O21 0.01400 -0.00936 -0.01267
Sr1 -0.04506 0.00975 0.00347
Sr2 0.00901 0.00433 0.00163
Sn1 0.01308 0.01114 0.00069

B1 moved by 0.00024 0.01500 0.00000; energy -26997.442239
B1 -0.06022 -0.45787 0.00444
B2 -0.00949 0.00738 -0.00088
B3 0.00366 0.09005 0.01213
B4 -0.00785 -0.02654 0.04262
B5 -0.00445 0.00315 0.00113
B6 -0.02490 0.03748 -0.02647
B7 -0.00737 0.00623 0.00735
B8 0.00411 0.00494 0.00362
B9 0.00358 0.00236 -0.00898
B10 0.01325 -0.02112 -0.00878
B11 0.00215 -0.00516 0.00394
B12 0.02393 0.06209 -0.00682
O1 0.03226 0.09453 -0.02859
O2 0.00594 0.05455 -0.01712
O3 -0.02836 0.09336 -0.02876
O4 -0.00842 0.00652 -0.00342
O5 0.04235 0.15125 0.06008
O6 0.00182 0.00000 -0.00236
O7 -0.00530 0.00047 -0.00758
O8 0.00781 0.01275 -0.00346
O9 0.00169 -0.00221 0.00507
O10 0.00249 -0.00101 -0.00050
O11 0.00382 -0.01458 -0.00963
O12 0.00153 -0.00399 -0.00086
O13 0.00276 0.00179 0.01079
O14 0.01488 -0.03909 0.00302
O15 -0.00296 -0.00348 0.00197
O16 -0.01126 -0.03241 0.00737
O17 -0.00246 -0.01230 0.00864
O18 0.00196 -0.01063 -0.00474
O19 -0.00204 0.00242 0.00518
O20 0.00258 0.00678 0.00058
O21 0.00738 -0.00597 -0.01232
Sr1 0.00008 -0.00576 0.00108
Sr2 -0.00698 -0.01313 -0.00142
Sn1 0.00209 0.01714 -0.00634

B1 moved by -0.00024 -0.01500 0.00000; energy -26997.442276
B1 0.05392 0.45193 -0.01901
B2 0.00913 -0.00738 0.00007
B3 -0.00343 -0.08956 -0.01164
B4 0.00809 0.02593 -0.04194
B5 0.00292 -0.00344 -0.00103
B6 0.02477 -0.03831 0.02487
B7 0.00687 -0.00615 -0.00771
B8 -0.00524 -0.00544 -0.00319
B9 -0.00335 -0.00349 0.00802
B10 -0.01283 0.02090 0.00971
B11 -0.00261 0.00542 -0.00232
B12 -0.02356 -0.06238 0.00730
O1 -0.03720 -0.09893 0.03362
O2 -0.00167 -0.05763 0.01628
O3 0.02812 -0.09395 0.02791
O4 0.00877 -0.00569 0.00324
O5 -0.03557 -0.13762 -0.05080
O6 -0.00255 -0.00062 0.00239
O7 0.00630 -0.00013 0.00686
O8 -0.00758 -0.01258 0.00315
O9 -0.00163 0.00235 -0.00573
O10 -0.00184 0.00159 0.00137
O11 -0.00268 0.01524 0.01010
O12 -0.00106 0.00397 0.00071
O13 -0.00256 -0.00138 -0.01024
O14 -0.01426 0.03943 -0.00361
O15 0.00279 0.00378 -0.00163
O16 0.01022 0.03250 -0.00697
O17 0.00210 0.01221 -0.00792
O18 -0.00094 0.01096 0.00428
O19 0.00224 -0.00202 -0.00501
O20 -0.00381 -0.00678 -0.00012
O21 -0.00659 0.00572 0.01221
Sr1 0.00019 0.00585 -0.00137
Sr2 0.00662 0.01266 0.00178
Sn1 -0.00204 -0.01695 0.00632

B1 moved by 0.00478 0.00293 0.01391; energy -26997.441521
B1 -0.19983 -0.10397 -0.50520
B2 -0.00353 0.00214 0.01257
B3 -0.00034 0.06546 0.01027
B4 -0.01998 0.00858 0.01126
B5 0.00746 -0.00587 0.01050
B6 0.00154 0.00986 -0.03801
B7 0.00887 0.00334 -0.01084
B8 0.00156 -0.00063 0.02055
B9 0.00059 0.00011 0.01364
B10 0.02083 0.01977 0.08475
B11 -0.00182 -0.00024 0.02253
B12 -0.01003 -0.01053 -0.01738
O1 0.00356 0.00138 0.09590
O2 0.02960 -0.01026 0.08013
O3 0.08224 -0.01357 0.14757
O4 0.01101 -0.00553 -0.02484
O5 0.07358 0.10479 0.12645
O6 0.00605 0.00017 -0.01058
O7 -0.00378 -0.00110 -0.01126
O8 -0.00079 0.00546 -0.00018
O9 -0.00783 0.00486 -0.02299
O10 -0.00039 0.00035 -0.01159
O11 -0.00007 -0.00712 -0.01670
O12 -0.00402 0.00468 0.00033
O13 -0.00597 0.00435 0.00099
O14 0.01356 -0.01090 0.01211
O15 -0.00026 0.00099 -0.00844
O16 -0.01467 -0.02980 0.01097
O17 0.00185 0.00357 -0.00767
O18 0.01296 -0.00308 0.01924
O19 0.00126 -0.00182 -0.01104
O20 -0.00965 -0.01667 -0.00922
O21 0.00044 -0.00037 -0.00010
Sr1 0.01609 -0.00276 -0.02266
Sr2 -0.00164 -0.00575 0.03940
Sn1 -0.00845 -0.00984 0.00949

B1 moved by -0.00478 -0.00293 -0.01391; energy -26997.441493
B1 0.20578 0.08145 0.51504
B2 0.00320 -0.00211 -0.01338
B3 0.00025 -0.06513 -0.01019
B4 0.02065 -0.00935 -0.01019
B5 -0.00904 0.00557 -0.01034
B6 -0.00227 -0.01069 0.03638
B7 -0.00946 -0.00332 0.01052
B8 -0.00275 0.00018 -0.02011
B9 -0.00032 -0.00128 -0.01454
B10 -0.02131 -0.01989 -0.08538
B11 0.00137 0.00047 -0.02100
B12 0.01129 0.01053 0.01742
O1 -0.00470 -0.00154 -0.09601
O2 -0.02894 0.01075 -0.08074
O3 -0.09438 0.02025 -0.16499
O4 -0.01079 0.00644 0.02477
O5 -0.06710 -0.08973 -0.11853
O6 -0.00680 -0.00083 0.01063
O7 0.00476 0.00139 0.01052
O8 0.00115 -0.00517 -0.00028
O9 0.00790 -0.00475 0.02214
O10 0.00104 0.00024 0.01241
O11 0.00123 0.00775 0.01721
O12 0.00447 -0.00467 -0.00051
O13 0.00617 -0.00390 -0.00039
O14 -0.01296 0.01106 -0.01268
O15 0.00007 -0.00068 0.00870
O16 0.01370 0.02982 -0.01053
O17 -0.00220 -0.00356 0.00839
O18 -0.01197 0.00349 -0.01972
O19 -0.00107 0.00227 0.01121
O20 0.00849 0.01685 0.00973
O21 0.00042 0.00008 -0.00010
Sr1 -0.01559 0.00291 0.02225
Sr2 0.00120 0.00516 -0.03850
Sn1 0.00855 0.00997 -0.00926

B2 moved by 0.01500 0.00000 0.00000; energy -26997.442752
B1 -0.00650 -0.00961 0.00031
B2 -0.39204 -0.06227 -0.00148
B3 -0.00105 -0.01698 -0.07774
B4 -0.00286 -0.00160 -0.00472
B5 0.00343 0.01071 0.01963
B6 0.01070 0.00864 0.00182
B7 -0.00247 0.00276 0.00417
B8 0.08414 -0.00611 0.03785
B9 0.04601 -0.02594 -0.01027
B10 0.01155 -0.00727 0.00397
B11 0.03490 0.02422 -0.00370
B12 -0.03568 0.00237 0.04045
O1 0.01477 0.00918 -0.00794
O2 0.00028 0.00121 0.00063
O3 -0.00086 0.00199 -0.00182
O4 -0.00726 0.00127 0.00698
O5 0.00253 0.01865 0.01157
O6 0.09008 0.04481 -0.01120
O7 -0.02822 0.01142 -0.00453
O8 0.00165 0.00347 -0.00403
O9 -0.00695 0.00437 -0.01260
O10 0.07169 -0.00239 0.01413
O11 0.09498 0.00142 -0.00172
O12 0.00290 -0.00186 0.00315
O13 -0.01251 0.00101 -0.00378
O14 0.01948 -0.00886 0.00546
O15 -0.02765 -0.01011 -0.00017
O16 -0.01704 -0.00706 0.01695
O17 0.06465 -0.00099 -0.02345
O18 -0.00330 -0.00013 -0.01243
O19 -0.00728 0.00334 0.00739
O20 -0.00077 0.00074 -0.00042
O21 0.00120 -0.00141 0.00024
Sr1 0.00718 0.00356 0.01066
Sr2 -0.00886 0.00568 0.00231
Sn1 -0.00079 0.00177 -0.00569

B2 moved by -0.01500 0.00000 0.00000; energy -26997.442827
B1 0.00590 0.00882 -0.00057
B2 0.37763 0.06306 0.01391
B3 0.00069 0.01646 0.07661
B4 0.00330 0.00102 0.00533
B5 -0.00549 -0.01084 -0.01941
B6 -0.01109 -0.00948 -0.00310
B7 0.00201 -0.00274 -0.00454
B8 -0.08404 0.00550 -0.03760
B9 -0.04589 0.02550 0.00893
B10 -0.01116 0.00661 -0.00312
B11 -0.03509 -0.02460 0.00534
B12 0.03665 -0.00279 -0.04074
O1 -0.01517 -0.00916 0.00814
O2 0.00042 -0.00084 -0.00033
O3 0.00091 -0.00210 0.00111
O4 0.00747 -0.00039 -0.00708
O5 -0.00252 -0.01800 -0.01167
O6 -0.09048 -0.04646 0.01083
O7 0.02913 -0.01097 0.00384
O8 -0.00136 -0.00334 0.00374
O9 0.00717 -0.00423 0.01205
O10 -0.07118 0.00149 -0.01627
O11 -0.07706 -0.00163 -0.00418
O12 -0.00228 0.00186 -0.00323
O13 0.01254 -0.00056 0.00435
O14 -0.01891 0.00944 -0.00585
O15 0.02743 0.01021 0.00045
O16 0.01608 0.00722 -0.01659
O17 -0.06835 0.00406 0.02111
O18 0.00415 0.00055 0.01187
O19 0.00728 -0.00321 -0.00717
O20 -0.00046 -0.00069 0.00081
O21 -0.00051 0.00122 -0.00019
Sr1 -0.00686 -0.00334 -0.01098
Sr2 0.00829 -0.00611 -0.00182
Sn1 0.00088 -0.00152 0.00599

B2 moved by 0.00024 0.01500 0.00000; energy -26997.441833
B1 0.00197 0.00683 -0.00017
B2 -0.06148 -0.50754 -0.08834
B3 -0.00585 -0.00753 0.01039
B4 -0.00808 -0.00205 -0.01319
B5 0.02266 -0.02543 0.02001
B6 -0.00728 0.00033 -0.00324
B7 -0.00189 0.00524 -0.00574
B8 -0.00271 -0.01949 -0.00659
B9 -0.03369 0.03761 0.01467
B10 0.00930 0.00121 -0.00341
B11 0.07053 0.05029 -0.03297
B12 0.01798 0.01104 -0.04334
O1 -0.00696 -0.01421 0.00430
O2 0.00239 -0.00120 0.00273
O3 -0.00149 0.00013 0.00354
O4 -0.01273 -0.00050 0.02030
O5 0.00238 0.00051 -0.00474
O6 0.04264 0.19619 0.00004
O7 -0.02945 0.00675 -0.00042
O8 0.00158 0.01290 -0.01191
O9 -0.00827 0.01168 0.00369
O10 0.00230 0.12971 0.09469
O11 0.00386 0.05426 -0.00021
O12 -0.00402 -0.00372 -0.00696
O13 0.00773 -0.00870 0.00080
O14 -0.00643 0.00939 0.00119
O15 0.00835 0.00313 -0.00119
O16 0.00281 0.00255 -0.00236
O17 -0.00133 0.05282 0.00813
O18 0.00398 -0.00267 0.01176
O19 -0.00639 -0.03892 -0.00222
O20 -0.00238 -0.00574 0.00314
O21 0.00436 -0.00586 0.00734
Sr1 0.00677 -0.00048 0.01694
Sr2 -0.00412 0.04583 -0.00007
Sn1 -0.00698 0.00564 0.00334

B2 moved by -0.00024 -0.01500 0.00000; energy -26997.441714
B1 -0.00250 -0.00756 -0.00008
B2 0.07650 0.53115 0.08236
B3 0.00528 0.00750 -0.01045
B4 0.00845 0.00143 0.01397
B5 -0.02424 0.02550 -0.02001
B6 0.00687 -0.00128 0.00205
B7 0.00154 -0.00524 0.00549
B8 0.00122 0.01936 0.00665
B9 0.03360 -0.03886 -0.01604
B10 -0.00915 -0.00174 0.00420
B11 -0.07171 -0.05114 0.03469
B12 -0.01719 -0.01154 0.04312
O1 0.00665 0.01443 -0.00409
O2 -0.00167 0.00159 -0.00251
O3 0.00157 -0.00027 -0.00425
O4 0.01330 0.00137 -0.02069
O5 -0.00244 -0.00014 0.00454
O6 -0.05469 -0.22469 0.00098
O7 0.03101 -0.00657 -0.00025
O8 -0.00132 -0.01271 0.01142
O9 0.00844 -0.01167 -0.00407
O10 -0.00130 -0.12723 -0.08700
O11 -0.00368 -0.05398 0.00115
O12 0.00457 0.00373 0.00685
O13 -0.00772 0.00927 -0.00027
O14 0.00686 -0.00883 -0.00181
O15 -0.00854 -0.00280 0.00156
O16 -0.00363 -0.00236 0.00262
O17 -0.00156 -0.04942 -0.00999
O18 -0.00313 0.00311 -0.01240
O19 0.00656 0.03909 0.00247
O20 0.00114 0.00579 -0.00278
O21 -0.00369 0.00571 -0.00744
Sr1 -0.00657 0.00078 -0.01735
Sr2 0.00421 -0.04624 0.00049
Sn1 0.00702 -0.00553 -0.00314

B2 moved by 0.00478 0.00293 0.01391; energy -26997.441490
B1 -0.00301 -0.00230 0.01355
B2 -0.14151 -0.21093 -0.51295
B3 -0.02625 0.00107 0.00338
B4 -0.01105 -0.01071 0.00614
B5 0.04447 -0.01121 0.08476
B6 0.00498 -0.00068 0.01120
B7 -0.00040 0.01172 0.01561
B8 0.02090 -0.00043 -0.03659
B9 0.03427 -0.02515 -0.04044
B10 0.00811 -0.00341 0.01114
B11 0.01806 0.00490 -0.00833
B12 -0.00666 -0.01893 0.05222
O1 0.00999 0.01253 -0.00942
O2 0.00314 0.00255 -0.00955
O3 -0.00274 0.00185 -0.01083
O4 -0.00417 0.00455 0.00842
O5 0.00316 -0.00042 -0.00307
O6 0.03154 0.06437 0.06539
O7 -0.00442 -0.00335 0.00788
O8 0.00341 0.01490 -0.02364
O9 -0.02062 0.01229 0.00121
O10 0.03868 0.10890 0.23719
O11 0.02975 0.01227 0.09230
O12 -0.00827 -0.01104 -0.01878
O13 -0.01432 0.00718 -0.00402
O14 0.01037 -0.00256 -0.01754
O15 -0.00678 -0.00049 0.01903
O16 -0.00368 -0.00129 -0.00077
O17 0.00211 0.01808 0.06373
O18 -0.00324 0.00014 -0.01661
O19 -0.00028 0.00016 0.01147
O20 0.00050 -0.00376 -0.00237
O21 0.00295 -0.00383 -0.00355
Sr1 0.00871 0.00841 0.01996
Sr2 0.00155 0.01389 -0.01923
Sn1 -0.01923 0.01073 0.01308

B2 moved by -0.00478 -0.00293 -0.01391; energy -26997.441633
B1 0.00245 0.00155 -0.01367
B2 0.14257 0.18965 0.48812
B3 0.02622 -0.00138 -0.00351
B4 0.01129 0.00993 -0.00546
B5 -0.04551 0.01151 -0.08272
B6 -0.00541 -0.00022 -0.01233
B7 -0.00003 -0.01159 -0.01588
B8 -0.02205 -0.00012 0.03629
B9 -0.03417 0.02396 0.03938
B10 -0.00774 0.00278 -0.01026
B11 -0.01844 -0.00458 0.00964
B12 0.00730 0.01923 -0.05246
O1 -0.01032 -0.01240 0.00946
O2 -0.00238 -0.00216 0.00975
O3 0.00276 -0.00195 0.01007
O4 0.00452 -0.00367 -0.00851
O5 -0.00322 0.00087 0.00273
O6 -0.03211 -0.06451 -0.06419
O7 0.00548 0.00360 -0.00848
O8 -0.00309 -0.01456 0.02299
O9 0.02055 -0.01201 -0.00157
O10 -0.03554 -0.09222 -0.20994
O11 -0.02903 -0.01140 -0.09136
O12 0.00888 0.01093 0.01864
O13 0.01443 -0.00668 0.00452
O14 -0.01004 0.00297 0.01703
O15 0.00657 0.00078 -0.01859
O16 0.00282 0.00146 0.00099
O17 -0.00607 -0.01420 -0.06792
O18 0.00411 0.00025 0.01588
O19 0.00047 -0.00010 -0.01126
O20 -0.00173 0.00378 0.00276
O21 -0.00223 0.00363 0.00356
Sr1 -0.00861 -0.00830 -0.02031
Sr2 -0.00189 -0.01428 0.01946
Sn1 0.01922 -0.01051 -0.01291

B3 moved by 0.01500 0.00000 0.00000; energy -26997.441534
B1 -0.01123 0.00343 0.00268
B2 -0.00079 -0.00554 -0.02705
B3 -0.55224 0.00186 -0.00931
B4 0.00198 -0.00075 -0.00676
B5 0.00201 0.00248 -0.00434
B6 0.03441 0.07053 -0.01118
B7 0.00889 -0.00145 -0.00097
B8 -0.01985 0.00967 0.01617
B9 0.01426 -0.00732 0.00919
B10 -0.00165 -0.00069 0.00230
B11 0.01052 -0.00016 0.00143
B12 0.05702 -0.06029 -0.01498
O1 0.00638 0.02742 0.00305
O2 0.00894 -0.02059 0.00754
O3 0.00366 -0.00208 -0.00089
O4 -0.00003 0.00011 0.00069
O5 0.06624 -0.01402 0.00593
O6 -0.00487 -0.00312 0.00462
O7 -0.00115 0.00163 -0.00742
O8 -0.00202 -0.00075 0.00418
O9 0.00235 -0.00182 0.00312
O10 0.00341 -0.00164 -0.00131
O11 0.08540 -0.00374 0.01203
O12 -0.00473 -0.00164 -0.00203
O13 -0.00975 -0.01662 -0.01246
O14 0.15681 -0.03155 0.04849
O15 0.00248 0.00215 -0.00048
O16 0.17834 0.04773 -0.04355
O17 -0.01734 0.00813 0.01279
O18 -0.03536 0.00144 0.00120
O19 -0.00308 0.00272 -0.00213
O20 -0.00144 -0.00023 -0.00264
O21 -0.00108 0.00135 0.00185
Sr1 0.04484 -0.00862 -0.00300
Sr2 -0.00511 0.00020 0.00007
Sn1 -0.01620 0.00177 0.01314

B3 moved by -0.01500 0.00000 0.00000; energy -26997.441545
B1 0.01109 -0.00403 -0.00280
B2 0.00096 0.00556 0.02659
B3 0.55105 -0.02480 0.02672
B4 -0.00161 0.00010 0.00739
B5 -0.00359 -0.00273 0.00434
B6 -0.03412 -0.07090 0.00952
B7 -0.00927 0.00155 0.00066
B8 0.01823 -0.01011 -0.01579
B9 -0.01416 0.00628 -0.01000
B10 0.00187 0.00016 -0.00154
B11 -0.01095 0.00042 0.00019
B12 -0.05672 0.06063 0.01432
O1 -0.00685 -0.02757 -0.00297
O2 -0.00813 0.02053 -0.00721
O3 -0.00368 0.00196 0.00016
O4 0.00036 0.00073 -0.00084
O5 -0.06709 0.01695 -0.00604
O6 0.00398 0.00248 -0.00462
O7 0.00228 -0.00131 0.00665
O8 0.00230 0.00095 -0.00449
O9 -0.00212 0.00190 -0.00345
O10 -0.00290 0.00226 0.00230
O11 -0.08439 0.00455 -0.01206
O12 0.00515 0.00159 0.00190
O13 0.00998 0.01681 0.01294
O14 -0.17311 0.04070 -0.05829
O15 -0.00256 -0.00184 0.00073
O16 -0.16135 -0.03670 0.03654
O17 0.01717 -0.00806 -0.01244
O18 0.03622 -0.00063 -0.00181
O19 0.00329 -0.00233 0.00224
O20 0.00020 0.00024 0.00303
O21 0.00177 -0.00155 -0.00184
Sr1 -0.04437 0.00846 0.00253
Sr2 0.00482 -0.00062 0.00027
Sn1 0.01629 -0.00164 -0.01285

B3 moved by 0.00024 0.01500 0.00000; energy -26997.441799
B1 0.03007 0.08810 0.04091
B2 -0.01674 -0.00736 0.00770
B3 0.00196 -0.51172 0.03735
B4 -0.00282 0.00219 0.00481
B5 -0.00251 -0.00611 0.00358
B6 0.02484 0.05449 -0.01511
B7 0.00000 0.00399 -0.00856
B8 0.01694 -0.01202 0.00755
B9 -0.00051 0.00685 0.00168
B10 0.00221 0.00442 0.01133
B11 -0.00137 0.00450 0.00103
B12 -0.02534 0.04355 -0.00301
O1 -0.01751 -0.03936 0.00244
O2 0.01115 -0.02851 -0.00542
O3 -0.01443 -0.00824 -0.02604
O4 0.00116 -0.00065 -0.00139
O5 -0.01303 0.19208 0.01209
O6 0.00232 0.00685 0.00203
O7 0.00164 0.00635 0.00348
O8 0.00291 0.00203 -0.00455
O9 -0.00423 0.00492 -0.01093
O10 0.00082 -0.00090 -0.00293
O11 -0.00272 0.05122 -0.01141
O12 0.00132 0.00243 0.00420
O13 0.00150 -0.01664 -0.00114
O14 -0.03743 0.09260 -0.01617
O15 -0.00025 -0.00059 -0.00036
O16 0.04719 0.09865 -0.01668
O17 0.00391 -0.00658 -0.00489
O18 -0.00481 -0.01119 0.00522
O19 -0.00087 -0.00405 -0.00064
O20 -0.00256 -0.00437 0.00094
O21 0.00259 -0.00260 0.00092
Sr1 -0.00868 -0.01336 0.00459
Sr2 0.00252 0.01502 -0.01580
Sn1 0.00078 -0.00599 -0.00686

B3 moved by -0.00024 -0.01500 0.00000; energy -26997.441649
B1 -0.03046 -0.09066 -0.04143
B2 0.01676 0.00732 -0.00864
B3 -0.00732 0.54259 -0.03122
B4 0.00323 -0.00285 -0.00428
B5 0.00093 0.00597 -0.00356
B6 -0.02443 -0.05561 0.01349
B7 -0.00040 -0.00397 0.00835
B8 -0.01834 0.01178 -0.00741
B9 0.00072 -0.00807 -0.00251
B10 -0.00195 -0.00508 -0.01077
B11 0.00090 -0.00427 0.00055
B12 0.02552 -0.04438 0.00256
O1 0.01736 0.03978 -0.00226
O2 -0.01052 0.02897 0.00566
O3 0.01470 0.00831 0.02584
O4 -0.00085 0.00152 0.00131
O5 0.01481 -0.22352 -0.01625
O6 -0.00310 -0.00755 -0.00200
O7 -0.00063 -0.00613 -0.00423
O8 -0.00266 -0.00188 0.00425
O9 0.00443 -0.00487 0.01065
O10 -0.00026 0.00153 0.00394
O11 0.00395 -0.05054 0.01210
O12 -0.00089 -0.00250 -0.00440
O13 -0.00137 0.01721 0.00169
O14 0.03650 -0.09193 0.01455
O15 0.00013 0.00094 0.00062
O16 -0.04423 -0.09686 0.01550
O17 -0.00416 0.00691 0.00551
O18 0.00576 0.01199 -0.00583
O19 0.00110 0.00449 0.00075
O20 0.00134 0.00447 -0.00055
O21 -0.00191 0.00243 -0.00092
Sr1 0.00899 0.01390 -0.00491
Sr2 -0.00288 -0.01559 0.01656
Sn1 -0.00073 0.00616 0.00727

B3 moved by 0.00478 0.00293 0.01391; energy -26997.443009
B1 0.00460 0.02905 0.01614
B2 -0.07541 0.00761 0.01863
B3 -0.18433 -0.06966 -0.30673
B4 0.00041 -0.00151 0.00832
B5 -0.00051 0.00197 0.01932
B6 0.01208 0.00656 -0.00393
B7 0.00316 0.00099 0.00812
B8 0.05501 -0.00289 0.05861
B9 0.00494 0.00396 -0.00650
B10 0.00396 -0.00498 0.01695
B11 0.00318 -0.00792 0.01218
B12 0.01869 -0.03397 -0.03153
O1 -0.00375 0.00357 0.00987
O2 0.00374 -0.00259 -0.00278
O3 -0.00406 -0.00457 -0.01467
O4 -0.00045 0.00068 -0.00979
O5 0.02424 0.04090 0.07032
O6 0.01482 0.01201 -0.00275
O7 -0.01439 0.01287 -0.00493
O8 0.00260 0.00200 -0.00814
O9 -0.00553 0.00549 -0.02274
O10 0.01382 -0.00878 -0.02702
O11 0.03345 0.00437 0.02689
O12 -0.00317 -0.00409 -0.00771
O13 0.00051 -0.00263 0.00968
O14 0.09688 -0.00624 0.10153
O15 -0.01853 -0.01301 -0.01460
O16 0.02323 0.01618 0.05019
O17 0.00244 -0.00217 0.02305
O18 -0.01487 0.00568 -0.00556
O19 -0.00062 0.00557 -0.00347
O20 -0.00169 0.00288 -0.00595
O21 0.00027 0.00091 -0.00432
Sr1 0.01083 0.00100 -0.01079
Sr2 -0.00151 0.00090 -0.00255
Sn1 -0.00402 -0.00016 0.04663

B3 moved by -0.00478 -0.00293 -0.01391; energy -26997.443068
B1 -0.00499 -0.03016 -0.01584
B2 0.07483 -0.00764 -0.01914
B3 0.19508 0.06322 0.29322
B4 -0.00006 0.00088 -0.00754
B5 -0.00109 -0.00224 -0.01921
B6 -0.01259 -0.00759 0.00255
B7 -0.00362 -0.00089 -0.00832
B8 -0.05622 0.00267 -0.05718
B9 -0.00480 -0.00495 0.00546
B10 -0.00369 0.00444 -0.01618
B11 -0.00354 0.00817 -0.01054
B12 -0.01778 0.03376 0.03098
O1 0.00322 -0.00376 -0.00972
O2 -0.00301 0.00291 0.00285
O3 0.00409 0.00449 0.01391
O4 0.00074 0.00018 0.00961
O5 -0.02436 -0.03993 -0.07034
O6 -0.01551 -0.01254 0.00279
O7 0.01525 -0.01245 0.00417
O8 -0.00231 -0.00177 0.00770
O9 0.00577 -0.00543 0.02239
O10 -0.01334 0.00943 0.02798
O11 -0.03228 -0.00094 -0.01350
O12 0.00369 0.00406 0.00753
O13 -0.00020 0.00300 -0.00897
O14 -0.10451 0.01070 -0.10421
O15 0.01838 0.01328 0.01488
O16 -0.02676 -0.01715 -0.04847
O17 -0.00238 0.00219 -0.02256
O18 0.01575 -0.00502 0.00490
O19 0.00081 -0.00516 0.00367
O20 0.00051 -0.00291 0.00633
O21 0.00041 -0.00116 0.00429
Sr1 -0.01074 -0.00074 0.01051
Sr2 0.00116 -0.00135 0.00290
Sn1 0.00412 0.00041 -0.04692

B4 moved by 0.01500 0.00000 0.00000; energy -26997.442354
B1 0.02135 -0.00881 -0.02736
B2 -0.00324 -0.00826 -0.00965
B3 0.00155 -0.00323 0.00005
B4 -0.44204 0.00358 0.03669
B5 0.03985 0.02543 -0.03179
B6 -0.03713 0.01691 0.00069
B7 0.05740 -0.02905 0.00777
B8 0.00896 -0.00645 -0.00447
B9 -0.00008 0.00460 0.00013
B10 0.08345 -0.00443 -0.00618
B11 -0.01896 0.01998 0.06046
B12 0.01057 0.00124 0.00483
O1 -0.00503 -0.00323 0.00231
O2 0.08185 -0.01736 -0.00665
O3 -0.01735 0.00780 0.00775
O4 0.05376 -0.00261 -0.02297
O5 0.00018 0.00725 0.00295
O6 0.01151 0.00294 -0.00646
O7 -0.01035 0.00380 -0.01613
O8 0.10931 0.08078 0.00541
O9 -0.02532 0.00632 0.00709
O10 0.00324 -0.00018 0.01978
O11 -0.00173 0.00325 0.00283
O12 -0.01742 0.00024 0.00001
O13 0.00767 -0.00194 0.00888
O14 -0.00368 0.00119 -0.00179
O15 -0.00273 0.00129 0.00391
O16 0.00425 -0.00888 0.00102
O17 0.00106 -0.00148 -0.00051
O18 -0.00155 0.00032 -0.01488
O19 0.00456 -0.01361 -0.00482
O20 -0.02775 -0.01492 0.00526
O21 0.10976 -0.07042 -0.02691
Sr1 0.00334 0.00238 0.01769
Sr2 0.00639 -0.00008 -0.01352
Sn1 -0.00557 0.00564 -0.00147

B4 moved by -0.01500 0.00000 0.00000; energy -26997.442321
B1 -0.02158 0.00782 0.02768
B2 0.00292 0.00817 0.00886
B3 -0.00204 0.00288 -0.00051
B4 0.44804 -0.00642 -0.02974
B5 -0.04126 -0.02500 0.03184
B6 0.03632 -0.01769 -0.00213
B7 -0.05752 0.02809 -0.00819
B8 -0.01000 0.00594 0.00478
B9 0.00022 -0.00571 -0.00109
B10 -0.08386 0.00407 0.00616
B11 0.01840 -0.01970 -0.05908
B12 -0.00945 -0.00155 -0.00500
O1 0.00445 0.00335 -0.00213
O2 -0.08244 0.01750 0.00883
O3 0.01736 -0.00792 -0.00855
O4 -0.06232 0.00478 0.01713
O5 -0.00024 -0.00669 -0.00319
O6 -0.01232 -0.00354 0.00656
O7 0.01131 -0.00342 0.01528
O8 -0.10636 -0.07410 -0.00520
O9 0.02523 -0.00617 -0.00740
O10 -0.00259 0.00071 -0.01888
O11 0.00293 -0.00266 -0.00236
O12 0.01815 -0.00019 -0.00012
O13 -0.00735 0.00232 -0.00830
O14 0.00412 -0.00064 0.00125
O15 0.00254 -0.00100 -0.00360
O16 -0.00512 0.00897 -0.00058
O17 -0.00124 0.00168 0.00106
O18 0.00248 0.00010 0.01437
O19 -0.00432 0.01409 0.00506
O20 0.02647 0.01506 -0.00481
O21 -0.10674 0.06488 0.02430
Sr1 -0.00315 -0.00209 -0.01790
Sr2 -0.00671 -0.00039 0.01390
Sn1 0.00572 -0.00553 0.00167

B4 moved by 0.00024 0.01500 0.00000; energy -26997.441330
B1 0.01079 -0.02708 0.01092
B2 -0.00153 -0.00196 -0.01092
B3 -0.00067 0.00231 -0.00189
B4 -0.01606 -0.57992 -0.05417
B5 0.04605 0.06450 -0.04100
B6 0.00167 0.01206 -0.02529
B7 -0.06137 0.04163 -0.02473
B8 0.00124 0.00563 -0.00655
B9 -0.00158 0.00336 -0.00226
B10 -0.00135 -0.01390 0.00778
B11 0.00975 -0.00977 -0.00473
B12 -0.00471 0.00486 -0.00556
O1 -0.00546 0.00182 0.00292
O2 -0.01669 0.07177 -0.01325
O3 -0.00691 0.00257 -0.00514
O4 -0.00346 0.05671 0.00239
O5 0.00249 0.00794 -0.00125
O6 -0.00227 0.00351 0.00032
O7 0.00024 0.00029 0.00369
O8 0.09438 0.20567 0.02298
O9 -0.01670 0.00163 0.01387
O10 0.00064 -0.01420 0.01950
O11 -0.00043 0.00015 0.00425
O12 -0.00554 -0.03506 -0.00041
O13 0.00308 -0.00021 0.00586
O14 0.00118 -0.00308 0.00080
O15 -0.00232 -0.00400 -0.00081
O16 -0.00257 -0.00600 0.00203
O17 0.00213 -0.00276 0.00543
O18 0.01079 -0.00013 0.01480
O19 -0.00406 0.00182 -0.00016
O20 0.02887 0.00111 -0.00158
O21 -0.06882 0.16647 0.05151
Sr1 0.00650 0.00387 0.01869
Sr2 -0.00476 -0.00001 0.01084
Sn1 0.00747 0.03844 0.00109

B4 moved by -0.00024 -0.01500 0.00000; energy -26997.441365
B1 -0.01123 0.02599 -0.01131
B2 0.00119 0.00175 0.00999
B3 0.00012 -0.00264 0.00145
B4 -0.01182 0.57453 0.05820
B5 -0.04679 -0.06380 0.04114
B6 -0.00247 -0.01244 0.02409
B7 0.06166 -0.04217 0.02417
B8 -0.00229 -0.00620 0.00688
B9 0.00172 -0.00440 0.00124
B10 0.00218 0.01329 -0.00717
B11 -0.01026 0.01031 0.00671
B12 0.00578 -0.00513 0.00533
O1 0.00494 -0.00171 -0.00271
O2 0.01785 -0.07193 0.01407
O3 0.00683 -0.00255 0.00447
O4 0.00416 -0.05589 -0.00233
O5 -0.00248 -0.00742 0.00098
O6 0.00157 -0.00406 -0.00035
O7 0.00064 0.00010 -0.00455
O8 -0.07968 -0.18511 -0.02041
O9 0.01644 -0.00143 -0.01409
O10 -0.00002 0.01470 -0.01844
O11 0.00164 0.00045 -0.00378
O12 0.00627 0.03514 0.00029
O13 -0.00270 0.00056 -0.00511
O14 -0.00070 0.00360 -0.00135
O15 0.00216 0.00431 0.00122
O16 0.00168 0.00603 -0.00164
O17 -0.00229 0.00294 -0.00484
O18 -0.00992 0.00050 -0.01541
O19 0.00431 -0.00147 0.00036
O20 -0.03041 -0.00114 0.00198
O21 0.08149 -0.18230 -0.05881
Sr1 -0.00618 -0.00367 -0.01888
Sr2 0.00447 -0.00041 -0.01047
Sn1 -0.00784 -0.03832 -0.00095

B4 moved by 0.00478 0.00293 0.01391; energy -26997.442698
B1 -0.04833 0.03192 0.01528
B2 -0.00601 -0.01545 0.00468
B3 -0.00633 0.00370 0.00881
B4 -0.10466 -0.16515 -0.35715
B5 0.02428 0.01252 -0.03463
B6 0.02566 -0.03445 0.04340
B7 -0.00694 -0.00474 -0.03218
B8 0.00675 -0.00704 0.00667
B9 0.00638 0.00393 0.01625
B10 0.06115 -0.01023 -0.04666
B11 0.00982 0.01257 0.06994
B12 -0.00053 -0.00596 0.00925
O1 0.01302 -0.00008 -0.01123
O2 0.01598 -0.00344 0.06914
O3 0.00266 -0.00115 0.02555
O4 -0.00794 0.01709 0.06203
O5 0.00532 -0.01072 -0.00992
O6 0.00780 0.00681 -0.01685
O7 -0.00936 0.00388 -0.01540
O8 0.05812 0.08631 0.08743
O9 -0.02512 0.00985 0.00865
O10 0.00184 -0.00152 0.01371
O11 0.00135 0.00169 -0.00740
O12 -0.00272 -0.01850 0.00441
O13 -0.00759 0.00044 -0.01953
O14 0.00036 0.00224 -0.00033
O15 -0.00107 0.00329 -0.00269
O16 -0.00097 0.01167 -0.00627
O17 0.00015 0.00315 -0.00753
O18 -0.00744 0.00639 0.00823
O19 -0.00297 -0.01777 -0.01375
O20 -0.00657 -0.01303 0.01238
O21 -0.00572 0.06398 0.10097
Sr1 0.01179 0.01097 0.01804
Sr2 -0.00484 0.00582 0.01494
Sn1 0.00272 0.01102 -0.01829

B4 moved by -0.00478 -0.00293 -0.01391; energy -26997.442676
B1 0.04761 -0.03273 -0.01534
B2 0.00578 0.01550 -0.00546
B3 0.00581 -0.00399 -0.00927
B4 0.11527 0.16163 0.35772
B5 -0.02573 -0.01264 0.03494
B6 -0.02648 0.03312 -0.04418
B7 0.00632 0.00479 0.03135
B8 -0.00781 0.00652 -0.00623
B9 -0.00625 -0.00510 -0.01716
B10 -0.06113 0.00968 0.04744
B11 -0.01120 -0.01218 -0.06908
B12 0.00165 0.00564 -0.00943
O1 -0.01353 0.00019 0.01141
O2 -0.01831 0.00194 -0.06114
O3 -0.00259 0.00097 -0.02627
O4 0.00014 -0.01518 -0.06973
O5 -0.00529 0.01118 0.00967
O6 -0.00858 -0.00747 0.01699
O7 0.01033 -0.00352 0.01440
O8 -0.05614 -0.08197 -0.08854
O9 0.02521 -0.00969 -0.00910
O10 -0.00123 0.00199 -0.01286
O11 -0.00018 -0.00112 0.00783
O12 0.00338 0.01850 -0.00452
O13 0.00792 -0.00002 0.02009
O14 0.00007 -0.00168 -0.00016
O15 0.00090 -0.00297 0.00290
O16 0.00009 -0.01154 0.00671
O17 -0.00033 -0.00297 0.00809
O18 0.00829 -0.00594 -0.00865
O19 0.00325 0.01831 0.01394
O20 0.00547 0.01313 -0.01198
O21 0.00677 -0.06464 -0.10036
Sr1 -0.01140 -0.01054 -0.01821
Sr2 0.00460 -0.00630 -0.01447
Sn1 -0.00262 -0.01088 0.01864

B5 moved by 0.01500 0.00000 0.00000; energy -26997.442618
B1 0.01038 -0.00426 0.00599
B2 0.00425 0.02338 0.04154
B3 0.00253 -0.00193 -0.00050
B4 0.04067 0.04528 0.00389
B5 -0.40738 -0.08004 -0.05518
B6 -0.00587 0.00215 -0.00218
B7 -0.01303 0.03081 0.00138
B8 0.01836 0.01300 -0.06036
B9 0.01052 0.00140 -0.00454
B10 0.04424 -0.03562 0.02984
B11 0.01389 -0.00075 0.00299
B12 0.00023 -0.00104 0.00687
O1 -0.00093 0.00148 -0.00269
O2 -0.00988 -0.00460 0.00538
O3 -0.01039 0.00187 -0.01624
O4 -0.02475 -0.00068 -0.00546
O5 -0.00299 -0.00016 -0.00050
O6 -0.00559 -0.01143 -0.00517
O7 -0.01535 0.00816 0.01328
O8 0.09735 0.04793 -0.04511
O9 0.03366 0.00762 0.01237
O10 0.10527 -0.02701 0.06517
O11 0.01455 -0.00832 -0.00116
O12 0.08915 0.03918 0.03762
O13 0.00036 -0.00028 0.00188
O14 -0.00152 0.00027 -0.00058
O15 -0.01380 -0.01281 0.00727
O16 0.00025 0.00114 0.00006
O17 -0.00821 0.00175 -0.00885
O18 0.00405 -0.01102 -0.01065
O19 -0.00564 0.00124 -0.00003
O20 -0.01124 0.01255 -0.00560
O21 0.00859 -0.02274 -0.00160
Sr1 -0.00835 -0.00441 -0.00243
Sr2 -0.01086 -0.00716 -0.00494
Sn1 0.05751 -0.00493 -0.00180

B5 moved by -0.01500 0.00000 0.00000; energy -26997.442656
B1 -0.01087 0.00346 -0.00612
B2 -0.00467 -0.02337 -0.04255
B3 -0.00307 0.00160 0.00005
B4 -0.04043 -0.04629 -0.00290
B5 0.40282 0.08465 0.05815
B6 0.00543 -0.00298 0.00088
B7 0.01293 -0.03089 -0.00162
B8 -0.01929 -0.01386 0.06065
B9 -0.01029 -0.00247 0.00351
B10 -0.04373 0.03471 -0.02955
B11 -0.01443 0.00106 -0.00147
B12 0.00072 0.00069 -0.00709
O1 0.00057 -0.00134 0.00279
O2 0.01040 0.00476 -0.00495
O3 0.01041 -0.00191 0.01547
O4 0.02531 0.00153 0.00543
O5 0.00297 0.00065 0.00023
O6 0.00481 0.01084 0.00525
O7 0.01649 -0.00787 -0.01419
O8 -0.09980 -0.05246 0.04885
O9 -0.02662 -0.01185 -0.01541
O10 -0.10685 0.02945 -0.07041
O11 -0.01339 0.00897 0.00180
O12 -0.08798 -0.03608 -0.03583
O13 -0.00011 0.00064 -0.00129
O14 0.00204 0.00026 0.00005
O15 0.01361 0.01309 -0.00692
O16 -0.00121 -0.00101 0.00037
O17 0.00792 -0.00153 0.00916
O18 -0.00323 0.01149 0.01020
O19 0.00585 -0.00087 0.00024
O20 0.01013 -0.01247 0.00596
O21 -0.00788 0.02253 0.00166
Sr1 0.00860 0.00467 0.00202
Sr2 0.01053 0.00672 0.00543
Sn1 -0.05765 0.00549 0.00211

B5 moved by 0.00024 0.01500 0.00000; energy -26997.442255
B1 0.00320 0.00281 -0.00800
B2 0.01076 -0.02511 -0.01018
B3 0.00237 -0.00628 0.00244
B4 0.02566 0.06413 -0.00778
B5 -0.09189 -0.45518 0.05975
B6 -0.00888 0.00674 -0.00163
B7 0.00108 0.08111 0.01128
B8 -0.00725 -0.02839 0.04221
B9 -0.00383 0.00364 -0.00055
B10 -0.02380 0.03597 -0.02604
B11 -0.00743 0.00812 0.00763
B12 0.00489 0.00517 0.00223
O1 -0.00325 -0.00431 0.00222
O2 -0.00207 -0.01224 0.00847
O3 0.00448 0.00251 0.00997
O4 0.00087 -0.00989 -0.00434
O5 -0.00215 0.00332 0.00350
O6 0.00153 0.00898 0.00032
O7 0.00882 -0.00535 -0.01307
O8 0.05150 0.11311 -0.05056
O9 0.01588 0.04548 -0.02038
O10 -0.02719 0.10149 -0.03958
O11 -0.00846 0.00806 -0.00154
O12 0.02634 0.13141 0.05215
O13 0.00231 -0.00165 0.00001
O14 -0.00522 0.00073 -0.00737
O15 0.00529 0.01267 -0.00182
O16 0.00071 0.00032 -0.00207
O17 0.00174 -0.00188 0.00685
O18 0.00407 -0.01423 -0.00958
O19 0.00187 -0.00517 0.00005
O20 -0.01086 -0.03060 0.00684
O21 0.01410 -0.03922 0.00180
Sr1 -0.00650 -0.01204 -0.00305
Sr2 0.00253 0.01752 -0.00756
Sn1 0.01879 -0.00172 -0.00264

B5 moved by -0.00024 -0.01500 0.00000; energy -26997.442280
B1 -0.00372 -0.00356 0.00776
B2 -0.01094 0.02540 0.00953
B3 -0.00292 0.00593 -0.00287
B4 -0.02604 -0.06481 0.00915
B5 0.08598 0.45083 -0.07356
B6 0.00837 -0.00755 0.00036
B7 -0.00057 -0.08030 -0.01078
B8 0.00600 0.02792 -0.04178
B9 0.00404 -0.00478 -0.00041
B10 0.02436 -0.03652 0.02648
B11 0.00685 -0.00782 -0.00606
B12 -0.00388 -0.00553 -0.00242
O1 0.00288 0.00444 -0.00208
O2 0.00264 0.01232 -0.00804
O3 -0.00446 -0.00260 -0.01066
O4 -0.00038 0.01068 0.00425
O5 0.00212 -0.00284 -0.00373
O6 -0.00227 -0.00961 -0.00022
O7 -0.00771 0.00566 0.01224
O8 -0.05658 -0.11782 0.05641
O9 -0.01274 -0.04855 0.01912
O10 0.02737 -0.10134 0.03978
O11 0.00971 -0.00751 0.00196
O12 -0.01919 -0.11923 -0.04417
O13 -0.00207 0.00204 0.00057
O14 0.00566 -0.00019 0.00686
O15 -0.00551 -0.01241 0.00216
O16 -0.00161 -0.00018 0.00248
O17 -0.00201 0.00209 -0.00650
O18 -0.00330 0.01470 0.00908
O19 -0.00163 0.00559 0.00012
O20 0.00949 0.03066 -0.00649
O21 -0.01324 0.03883 -0.00189
Sr1 0.00674 0.01227 0.00267
Sr2 -0.00279 -0.01792 0.00777
Sn1 -0.01863 0.00172 0.00285

B5 moved by 0.00478 0.00293 0.01391; energy -26997.441564
B1 -0.00049 0.00008 0.01192
B2 0.02112 0.02088 0.08387
B3 -0.00290 0.00143 0.02010
B4 -0.01138 -0.01075 -0.01686
B5 -0.19550 -0.06199 -0.50894
B6 -0.00333 0.00035 0.01089
B7 -0.00232 0.05632 0.01049
B8 -0.02318 0.00734 0.01197
B9 0.00936 -0.00669 0.00795
B10 0.00095 0.00937 -0.03459
B11 0.01014 0.00506 -0.00948
B12 0.00263 -0.00197 0.01904
O1 0.00009 0.00207 -0.00804
O2 0.00257 0.00386 -0.00747
O3 -0.00627 0.00277 0.00137
O4 0.01271 -0.00224 0.01844
O5 0.00100 -0.00337 -0.00840
O6 -0.01054 -0.01849 -0.00995
O7 -0.00028 -0.00096 -0.00039
O8 -0.00412 -0.01114 0.10952
O9 0.03318 -0.01224 0.07394
O10 0.08270 -0.02120 0.16250
O11 0.01251 -0.00638 -0.02386
O12 0.05813 0.08643 0.11234
O13 -0.00105 0.00088 -0.00955
O14 -0.00475 -0.00039 -0.00802
O15 0.00133 0.00659 0.00436
O16 0.00571 0.00097 -0.00893
O17 -0.00857 0.00554 -0.02083
O18 -0.00018 -0.00618 -0.01584
O19 -0.00586 0.00341 0.00415
O20 -0.01588 -0.02748 0.00934
O21 0.01040 -0.00795 0.01163
Sr1 -0.00039 -0.00398 0.03695
Sr2 -0.00806 -0.00603 0.00127
Sn1 0.04056 -0.00389 -0.03092

B5 moved by -0.00478 -0.00293 -0.01391; energy -26997.441523
B1 0.00001 -0.00086 -0.01215
B2 -0.02216 -0.02053 -0.08614
B3 0.00235 -0.00181 -0.02064
B4 0.01195 0.01043 0.01777
B5 0.20041 0.04121 0.52141
B6 0.00287 -0.00112 -0.01219
B7 0.00244 -0.05571 -0.01037
B8 0.02241 -0.00799 -0.01114
B9 -0.00921 0.00553 -0.00883
B10 -0.00093 -0.00991 0.03501
B11 -0.01084 -0.00484 0.01112
B12 -0.00168 0.00163 -0.01924
O1 -0.00046 -0.00194 0.00817
O2 -0.00199 -0.00369 0.00792
O3 0.00629 -0.00284 -0.00198
O4 -0.01226 0.00309 -0.01856
O5 -0.00102 0.00389 0.00819
O6 0.00989 0.01805 0.01009
O7 0.00147 0.00122 -0.00055
O8 0.00342 0.01084 -0.11032
O9 -0.03306 0.01241 -0.07537
O10 -0.09392 0.02953 -0.17905
O11 -0.01143 0.00703 0.02441
O12 -0.05136 -0.07378 -0.10555
O13 0.00130 -0.00048 0.01009
O14 0.00519 0.00090 0.00753
O15 -0.00148 -0.00622 -0.00419
O16 -0.00663 -0.00087 0.00936
O17 0.00830 -0.00537 0.02101
O18 0.00098 0.00662 0.01540
O19 0.00613 -0.00295 -0.00402
O20 0.01458 0.02744 -0.00895
O21 -0.00960 0.00741 -0.01167
Sr1 0.00055 0.00409 -0.03679
Sr2 0.00783 0.00561 -0.00080
Sn1 -0.04031 0.00399 0.03097

B6 moved by 0.01500 0.00000 0.00000; energy -26997.442850
B1 0.04580 -0.02557 -0.00871
B2 0.01079 -0.00734 0.00302
B3 0.03413 0.02360 -0.00374
B4 -0.03658 0.00232 0.04044
B5 -0.00645 -0.00868 0.00044
B6 -0.37871 -0.06312 -0.01207
B7 -0.00213 -0.01743 -0.07815
B8 -0.00308 -0.00078 -0.00503
B9 0.00463 0.00971 0.02093
B10 0.01018 0.00737 0.00257
B11 -0.00253 0.00311 0.00488
B12 0.08364 -0.00496 0.03852
O1 -0.02960 -0.01028 -0.00085
O2 0.07167 -0.00660 -0.01803
O3 -0.01183 0.00016 -0.00385
O4 -0.00335 0.00021 -0.01211
O5 -0.00674 0.00475 0.00588
O6 -0.00089 0.00125 -0.00075
O7 0.00119 -0.00188 0.00009
O8 0.01416 0.00929 -0.00769
O9 -0.00002 0.00128 0.00034
O10 -0.00038 0.00242 -0.00075
O11 -0.00674 0.00094 0.00682
O12 -0.00026 0.01756 0.01205
O13 0.07255 -0.00113 0.01356
O14 -0.02757 0.01178 -0.00539
O15 0.00061 0.00321 -0.00568
O16 0.09407 0.05082 -0.01391
O17 -0.00671 0.00452 -0.01148
O18 0.07300 0.00300 0.00631
O19 0.00129 -0.00196 0.00256
O20 -0.01568 -0.00418 0.01647
O21 0.01869 -0.00981 0.00676
Sr1 -0.00827 0.00609 0.00228
Sr2 0.00008 -0.00044 -0.00559
Sn1 0.01109 0.00081 0.00981

B6 moved by -0.01500 0.00000 0.00000; energy -26997.442920
B1 -0.04641 0.02557 0.00808
B2 -0.01100 0.00717 -0.00375
B3 -0.03440 -0.02459 0.00334
B4 0.03686 -0.00299 -0.03986
B5 0.00485 0.00839 -0.00035
B6 0.36557 0.06228 0.02301
B7 0.00191 0.01732 0.07722
B8 0.00205 0.00032 0.00538
B9 -0.00495 -0.01065 -0.02175
B10 -0.00984 -0.00793 -0.00182
B11 0.00199 -0.00288 -0.00330
B12 -0.08154 0.00444 -0.03890
O1 0.02926 0.01022 0.00103
O2 -0.07438 0.00999 0.01505
O3 0.01169 -0.00023 0.00320
O4 0.00366 0.00067 0.01190
O5 0.00650 -0.00456 -0.00608
O6 0.00014 -0.00182 0.00077
O7 -0.00019 0.00226 -0.00075
O8 -0.01392 -0.00918 0.00738
O9 0.00014 -0.00113 -0.00076
O10 0.00103 -0.00184 0.00156
O11 0.00785 -0.00034 -0.00634
O12 0.00070 -0.01745 -0.01210
O13 -0.07239 0.00025 -0.01546
O14 0.02793 -0.01114 0.00492
O15 -0.00079 -0.00298 0.00605
O16 -0.09432 -0.05134 0.01400
O17 0.00662 -0.00430 0.01192
O18 -0.05714 -0.00332 -0.01249
O19 -0.00091 0.00239 -0.00229
O20 0.01442 0.00422 -0.01614
O21 -0.01791 0.00962 -0.00661
Sr1 0.00830 -0.00584 -0.00254
Sr2 -0.00033 0.00004 0.00609
Sn1 -0.01101 -0.00064 -0.00966

B6 moved by 0.00024 0.01500 0.00000; energy -26997.441630
B1 -0.03528 0.03759 0.01474
B2 0.00900 0.00054 -0.00382
B3 0.07058 0.05350 -0.02817
B4 0.01677 0.01163 -0.04391
B5 0.00170 0.00686 -0.00153
B6 -0.06124 -0.53392 -0.05762
B7 -0.00576 -0.00665 0.01096
B8 -0.00755 -0.00038 -0.01410
B9 0.02335 -0.02917 0.02214
B10 -0.00716 0.00036 -0.00298
B11 -0.00124 0.00528 -0.00543
B12 -0.00184 -0.01932 -0.00614
O1 0.00893 0.00382 -0.00150
O2 -0.00523 0.05825 0.00203
O3 0.00818 -0.00808 0.00061
O4 0.00413 -0.00299 0.01271
O5 -0.00600 -0.03924 -0.00415
O6 -0.00334 -0.00438 0.00295
O7 0.00419 -0.00645 0.00698
O8 -0.00738 -0.01320 0.00497
O9 0.00191 -0.00096 0.00312
O10 -0.00065 0.00056 0.00487
O11 -0.01380 -0.00099 0.02077
O12 0.00129 0.00064 -0.00327
O13 0.00065 0.12541 0.07855
O14 -0.02746 0.00572 -0.00262
O15 0.00064 0.01179 -0.01495
O16 0.05166 0.22338 -0.01100
O17 -0.00800 0.01265 0.00296
O18 0.00292 0.05311 -0.00027
O19 -0.00451 -0.00270 -0.00990
O20 0.00103 0.00364 -0.00152
O21 -0.00705 0.00799 0.00277
Sr1 -0.00361 0.04661 0.00063
Sr2 -0.00536 0.00233 0.00449
Sn1 0.00554 -0.00326 0.01663

B6 moved by -0.00024 -0.01500 0.00000; energy -26997.441514
B1 0.03444 -0.03851 -0.01538
B2 -0.00947 -0.00055 0.00306
B3 -0.07191 -0.05511 0.02795
B4 -0.01665 -0.01240 0.04455
B5 -0.00324 -0.00708 0.00163
B6 0.07643 0.55864 0.04991
B7 0.00533 0.00701 -0.01090
B8 0.00647 -0.00010 0.01465
B9 -0.02323 0.02840 -0.02326
B10 0.00751 -0.00100 0.00383
B11 0.00082 -0.00509 0.00714
B12 0.00245 0.01932 0.00556
O1 -0.00929 -0.00365 0.00171
O2 0.00309 -0.05466 -0.00445
O3 -0.00836 0.00814 -0.00132
O4 -0.00384 0.00388 -0.01301
O5 0.00595 0.03952 0.00396
O6 0.00260 0.00381 -0.00295
O7 -0.00322 0.00687 -0.00780
O8 0.00771 0.01349 -0.00527
O9 -0.00178 0.00112 -0.00363
O10 0.00134 -0.00002 -0.00407
O11 0.01530 0.00159 -0.02064
O12 -0.00087 -0.00078 0.00312
O13 0.00008 -0.12268 -0.07127
O14 0.02846 -0.00534 0.00218
O15 -0.00086 -0.01151 0.01512
O16 -0.06452 -0.25340 0.01409
O17 0.00785 -0.01258 -0.00235
O18 -0.00275 -0.05298 0.00017
O19 0.00485 0.00315 0.01018
O20 -0.00215 -0.00363 0.00175
O21 0.00772 -0.00817 -0.00286
Sr1 0.00430 -0.04638 -0.00095
Sr2 0.00504 -0.00282 -0.00403
Sn1 -0.00554 0.00354 -0.01645

B6 moved by 0.00478 0.00293 0.01391; energy -26997.441725
B1 0.03386 -0.02527 -0.04104
B2 0.00741 -0.00475 0.01156
B3 0.01490 0.00494 -0.00407
B4 -0.00700 -0.01973 0.05248
B5 -0.00350 -0.00237 0.01213
B6 -0.14703 -0.18747 -0.48151
B7 -0.02821 0.00184 0.00536
B8 -0.00991 -0.00776 0.00595
B9 0.04545 -0.01503 0.08811
B10 0.00517 -0.00022 0.01119
B11 0.00138 0.01125 0.01575
B12 0.02027 0.00080 -0.03673
O1 -0.00615 -0.00084 0.01936
O2 0.00754 0.01189 0.07078
O3 -0.01366 0.00645 -0.00362
O4 -0.00373 0.00001 -0.01562
O5 0.00132 0.00356 0.01126
O6 -0.00138 -0.00046 -0.00365
O7 0.00217 -0.00550 -0.00451
O8 0.01021 0.01299 -0.00902
O9 0.00300 0.00255 -0.00918
O10 -0.00179 0.00145 -0.00969
O11 -0.00455 0.00448 0.00747
O12 0.00259 -0.00035 -0.00224
O13 0.03374 0.09786 0.20262
O14 -0.00226 -0.00367 0.00600
O15 0.00157 0.01286 -0.02860
O16 0.03327 0.06163 0.05633
O17 -0.02097 0.01352 0.00001
O18 0.03243 0.01212 0.08942
O19 -0.00909 -0.00951 -0.02266
O20 -0.00181 -0.00094 -0.00040
O21 0.00812 -0.00369 -0.01375
Sr1 0.00259 0.01407 -0.01918
Sr2 -0.01392 0.00683 0.01419
Sn1 0.00803 0.00645 0.02550

B6 moved by -0.00478 -0.00293 -0.01391; energy -26997.441866
B1 -0.03453 0.02446 0.04073
B2 -0.00764 0.00460 -0.01225
B3 -0.01535 -0.00523 0.00348
B4 0.00702 0.01977 -0.05191
B5 0.00194 0.00210 -0.01193
B6 0.14725 0.16476 0.45897
B7 0.02832 -0.00174 -0.00537
B8 0.00871 0.00712 -0.00553
B9 -0.04477 0.01452 -0.08723
B10 -0.00485 -0.00038 -0.01029
B11 -0.00187 -0.01094 -0.01408
B12 -0.01928 -0.00120 0.03587
O1 0.00579 0.00096 -0.01911
O2 -0.01086 -0.00744 -0.07550
O3 0.01360 -0.00644 0.00287
O4 0.00405 0.00084 0.01527
O5 -0.00135 -0.00345 -0.01148
O6 0.00062 -0.00012 0.00368
O7 -0.00116 0.00586 0.00380
O8 -0.00991 -0.01277 0.00857
O9 -0.00284 -0.00238 0.00867
O10 0.00243 -0.00086 0.01046
O11 0.00580 -0.00388 -0.00698
O12 -0.00215 0.00027 0.00196
O13 -0.03063 -0.08247 -0.17796
O14 0.00277 0.00412 -0.00644
O15 -0.00172 -0.01244 0.02862
O16 -0.03364 -0.05984 -0.05487
O17 0.02059 -0.01318 0.00061
O18 -0.03191 -0.01147 -0.08965
O19 0.00950 0.00986 0.02291
O20 0.00063 0.00095 0.00061
O21 -0.00751 0.00339 0.01374
Sr1 -0.00234 -0.01380 0.01870
Sr2 0.01354 -0.00723 -0.01370
Sn1 -0.00818 -0.00630 -0.02527

B7 moved by 0.01500 0.00000 0.00000; energy -26997.441805
B1 0.01244 -0.00766 0.00697
B2 -0.00242 -0.00169 0.00052
B3 0.00882 -0.00012 0.00031
B4 0.05726 -0.06231 -0.01362
B5 -0.01353 0.00099 0.00177
B6 -0.00205 -0.00590 -0.02908
B7 -0.51578 0.05743 -0.03043
B8 0.00017 -0.00010 -0.00532
B9 0.00302 0.00093 -0.00421
B10 0.02616 0.06377 -0.00369
B11 0.01005 -0.00079 0.00084
B12 -0.01773 0.01037 0.01376
O1 0.00346 0.00241 0.00056
O2 -0.01569 0.00790 0.01325
O3 -0.00719 -0.01393 -0.01126
O4 -0.03272 0.00045 0.00081
O5 -0.00269 0.00272 -0.00092
O6 -0.00266 0.00149 -0.00307
O7 -0.00190 0.00021 0.00160
O8 0.00638 0.02954 0.00280
O9 0.00740 -0.01555 0.00495
O10 0.00184 -0.00099 0.00308
O11 0.00052 0.00027 0.00131
O12 0.06908 -0.01543 0.00536
O13 0.00295 -0.00148 -0.00119
O14 -0.00160 0.00142 -0.00494
O15 -0.00221 -0.00015 0.00163
O16 -0.00466 -0.00287 0.00339
O17 0.00167 -0.00144 0.00409
O18 0.09124 -0.00522 0.01213
O19 -0.00769 -0.00172 0.00013
O20 0.11770 0.02868 -0.02802
O21 0.16392 -0.04488 0.06249
Sr1 -0.00399 0.00031 -0.00046
Sr2 -0.01486 0.00075 0.00231
Sn1 0.06533 -0.02738 -0.00790

B7 moved by -0.01500 0.00000 0.00000; energy -26997.441804
B1 -0.01309 0.00698 -0.00712
B2 0.00205 0.00166 -0.00133
B3 -0.00934 -0.00023 -0.00074
B4 -0.05767 0.06256 0.01386
B5 0.01243 -0.00109 -0.00159
B6 0.00199 0.00512 0.02815
B7 0.51677 -0.07696 0.04846
B8 -0.00127 -0.00043 0.00571
B9 -0.00284 -0.00202 0.00318
B10 -0.02532 -0.06416 0.00411
B11 -0.01053 0.00109 0.00085
B12 0.01830 -0.01069 -0.01396
O1 -0.00372 -0.00227 -0.00046
O2 0.01645 -0.00764 -0.01312
O3 0.00728 0.01370 0.01053
O4 0.03311 0.00085 -0.00102
O5 0.00267 -0.00225 0.00065
O6 0.00192 -0.00211 0.00310
O7 0.00290 0.00015 -0.00231
O8 -0.00619 -0.02960 -0.00324
O9 -0.00721 0.01528 -0.00541
O10 -0.00126 0.00156 -0.00227
O11 0.00071 0.00031 -0.00088
O12 -0.06955 0.01742 -0.00535
O13 -0.00284 0.00189 0.00189
O14 0.00216 -0.00088 0.00440
O15 0.00206 0.00044 -0.00125
O16 0.00362 0.00298 -0.00299
O17 -0.00178 0.00159 -0.00343
O18 -0.09045 0.00579 -0.01354
O19 0.00793 0.00211 0.00002
O20 -0.10427 -0.02072 0.02164
O21 -0.17901 0.05381 -0.07265
Sr1 0.00430 -0.00004 0.00006
Sr2 0.01458 -0.00126 -0.00173
Sn1 -0.06486 0.02705 0.00775

B7 moved by 0.00024 0.01500 0.00000; energy -26997.442095
B1 -0.00086 0.00566 0.00259
B2 0.00254 0.00508 0.01004
B3 -0.00163 0.00383 0.00047
B4 -0.02793 0.04084 -0.00424
B5 0.03003 0.07929 0.03282
B6 -0.01748 -0.00708 0.00811
B7 0.05677 -0.47369 0.02114
B8 -0.00369 0.00268 0.00428
B9 -0.00142 -0.00575 0.00306
B10 0.01819 0.03847 -0.01248
B11 -0.00021 0.00316 -0.00656
B12 0.01914 -0.01037 0.00775
O1 -0.00113 -0.00063 -0.00195
O2 0.00579 -0.00505 -0.00460
O3 0.00283 -0.01212 -0.00182
O4 -0.00190 -0.00805 0.00467
O5 -0.00085 -0.00354 -0.00138
O6 -0.00174 -0.00482 0.00074
O7 0.00223 -0.00240 0.00036
O8 -0.01595 -0.03487 0.00336
O9 0.00836 -0.02406 -0.00606
O10 -0.01419 -0.00863 -0.02205
O11 0.00166 -0.00119 -0.00142
O12 0.00094 0.17515 0.01059
O13 0.00065 -0.00097 -0.00298
O14 0.00109 0.00576 0.00310
O15 0.00427 0.00157 -0.00271
O16 0.00359 0.00710 0.00150
O17 -0.00407 0.00463 -0.01058
O18 -0.00474 0.05515 -0.00393
O19 0.00105 0.00408 0.00275
O20 0.01771 0.09325 -0.00514
O21 -0.04706 0.09890 -0.02327
Sr1 0.00269 0.01410 -0.01400
Sr2 0.00038 -0.00866 -0.00190
Sn1 -0.03501 -0.02682 0.00969

B7 moved by -0.00024 -0.01500 0.00000; energy -26997.441950
B1 0.00033 -0.00651 -0.00274
B2 -0.00289 -0.00525 -0.01104
B3 0.00108 -0.00419 -0.00092
B4 0.02736 -0.04187 0.00470
B5 -0.03124 -0.08118 -0.03305
B6 0.01736 0.00621 -0.00953
B7 -0.06132 0.50279 -0.01422
B8 0.00264 -0.00321 -0.00396
B9 0.00157 0.00473 -0.00406
B10 -0.01712 -0.03929 0.01286
B11 -0.00028 -0.00292 0.00830
B12 -0.01840 0.01024 -0.00821
O1 0.00085 0.00081 0.00208
O2 -0.00511 0.00553 0.00494
O3 -0.00290 0.01213 0.00118
O4 0.00231 0.00929 -0.00488
O5 0.00085 0.00405 0.00112
O6 0.00100 0.00429 -0.00072
O7 -0.00124 0.00279 -0.00109
O8 0.01645 0.03537 -0.00370
O9 -0.00832 0.02419 0.00553
O10 0.01508 0.00940 0.02334
O11 -0.00046 0.00179 0.00192
O12 0.00221 -0.20463 -0.01528
O13 -0.00050 0.00142 0.00369
O14 -0.00063 -0.00532 -0.00365
O15 -0.00450 -0.00133 0.00302
O16 -0.00453 -0.00705 -0.00109
O17 0.00396 -0.00451 0.01129
O18 0.00562 -0.05483 0.00365
O19 -0.00083 -0.00372 -0.00264
O20 -0.01645 -0.09188 0.00430
O21 0.04587 -0.09908 0.02189
Sr1 -0.00245 -0.01396 0.01402
Sr2 -0.00067 0.00824 0.00250
Sn1 0.03533 0.02745 -0.00957

B7 moved by 0.00478 0.00293 0.01391; energy -26997.442513
B1 0.00533 0.00553 -0.01014
B2 0.00370 -0.00482 0.01741
B3 0.00163 -0.00723 0.01023
B4 0.02022 -0.03458 -0.03453
B5 0.00258 0.02588 0.01506
B6 -0.07647 0.00784 0.01998
B7 -0.18219 -0.06099 -0.38113
B8 -0.00009 -0.00081 0.00988
B9 0.00017 0.00082 0.02067
B10 0.01068 0.00178 -0.00641
B11 0.00356 0.00104 0.01071
B12 0.05452 -0.00631 0.05931
O1 -0.01733 -0.01117 -0.00799
O2 0.00321 -0.00248 0.02475
O3 -0.00001 -0.00570 0.01268
O4 -0.01237 0.00743 -0.00584
O5 -0.00115 0.00384 -0.00042
O6 -0.00140 0.00264 -0.00801
O7 -0.00006 0.00037 -0.00544
O8 -0.00250 0.00508 0.01119
O9 0.00327 -0.00018 -0.00355
O10 -0.00528 -0.00586 -0.01344
O11 0.00033 0.00082 -0.01054
O12 0.02850 0.04221 0.06931
O13 0.01063 -0.00736 -0.02571
O14 -0.01584 0.01443 -0.00240
O15 0.00331 0.00182 -0.00924
O16 0.01676 0.01334 -0.00383
O17 -0.00507 0.00616 -0.02228
O18 0.03282 0.01363 0.06729
O19 -0.00413 -0.00419 -0.00799
O20 0.01199 0.01527 0.05961
O21 0.10853 -0.01777 0.12551
Sr1 -0.00108 0.00115 -0.00306
Sr2 -0.00522 -0.00183 0.03985
Sn1 0.00848 0.00021 -0.01150

B7 moved by -0.00478 -0.00293 -0.01391; energy -26997.442578
B1 -0.00594 -0.00615 0.00985
B2 -0.00404 0.00477 -0.01822
B3 -0.00206 0.00685 -0.01064
B4 -0.02005 0.03424 0.03489
B5 -0.00396 -0.02651 -0.01447
B6 0.07572 -0.00867 -0.02088
B7 0.19346 0.05289 0.36596
B8 -0.00100 0.00030 -0.00937
B9 -0.00004 -0.00194 -0.02162
B10 -0.01044 -0.00253 0.00696
B11 -0.00410 -0.00073 -0.00900
B12 -0.05357 0.00624 -0.05847
O1 0.01701 0.01126 0.00807
O2 -0.00220 0.00265 -0.02458
O3 0.00010 0.00553 -0.01322
O4 0.01273 -0.00633 0.00560
O5 0.00111 -0.00335 0.00020
O6 0.00069 -0.00326 0.00805
O7 0.00107 -0.00004 0.00470
O8 0.00265 -0.00521 -0.01155
O9 -0.00314 0.00025 0.00292
O10 0.00597 0.00650 0.01422
O11 0.00085 -0.00024 0.01093
O12 -0.02813 -0.04217 -0.06946
O13 -0.01055 0.00782 0.02638
O14 0.01613 -0.01378 0.00181
O15 -0.00349 -0.00151 0.00949
O16 -0.01758 -0.01309 0.00425
O17 0.00498 -0.00604 0.02294
O18 -0.03232 -0.00945 -0.05158
O19 0.00444 0.00461 0.00811
O20 -0.01501 -0.01596 -0.05795
O21 -0.11679 0.02239 -0.12872
Sr1 0.00132 -0.00091 0.00270
Sr2 0.00503 0.00149 -0.04008
Sn1 -0.00882 0.00010 0.01176

B8 moved by 0.01500 0.00000 0.00000; energy -26997.442267
B1 -0.00148 0.00432 0.00161
B2 0.08353 -0.00323 -0.00579
B3 -0.01934 0.01777 0.06235
B4 0.00971 0.00133 0.00461
B5 0.01820 -0.00716 -0.02925
B6 -0.00279 -0.00741 -0.00832
B7 0.00054 -0.00316 0.00073
B8 -0.45289 0.04833 0.03301
B9 0.03405 0.01705 -0.02569
B10 -0.03487 0.01755 0.00260
B11 0.05931 -0.02888 0.00845
B12 0.00984 -0.00472 -0.00267
O1 -0.00302 0.00112 0.00085
O2 0.00139 -0.00197 -0.00141
O3 0.00747 -0.00188 0.00858
O4 -0.00246 -0.00006 -0.01411
O5 0.00502 -0.01309 -0.00667
O6 -0.03093 -0.01460 0.00481
O7 0.12062 -0.07982 -0.02973
O8 -0.00417 -0.00301 0.00248
O9 0.08619 -0.01652 -0.01163
O10 -0.01547 0.00683 0.01056
O11 0.07270 -0.00460 -0.01202
O12 0.00141 0.00708 0.00269
O13 0.00175 0.00171 0.01712
O14 -0.00906 0.00334 -0.01866
O15 0.09134 0.04831 -0.00925
O16 0.01218 0.00340 -0.00759
O17 -0.02294 0.00579 0.00548
O18 -0.00173 0.00281 0.00142
O19 -0.01685 0.00314 -0.00099
O20 0.00441 -0.00912 -0.00026
O21 -0.00375 -0.00016 -0.00040
Sr1 0.00707 -0.00025 -0.01301
Sr2 -0.00914 0.00437 -0.00054
Sn1 0.00419 0.00541 0.03061

B8 moved by -0.01500 0.00000 0.00000; energy -26997.442253
B1 0.00088 -0.00507 -0.00188
B2 -0.08464 0.00340 0.00425
B3 0.01874 -0.01810 -0.06309
B4 -0.00925 -0.00190 -0.00390
B5 -0.01945 0.00670 0.02991
B6 0.00234 0.00653 0.00705
B7 -0.00090 0.00320 -0.00110
B8 0.45785 -0.04876 -0.02474
B9 -0.03384 -0.01758 0.02486
B10 0.03481 -0.01804 -0.00198
B11 -0.05950 0.02811 -0.00691
B12 -0.00878 0.00435 0.00236
O1 0.00265 -0.00101 -0.00069
O2 -0.00067 0.00233 0.00169
O3 -0.00735 0.00177 -0.00923
O4 0.00284 0.00093 0.01395
O5 -0.00501 0.01365 0.00654
O6 0.03021 0.01413 -0.00474
O7 -0.11683 0.07406 0.02623
O8 0.00425 0.00321 -0.00280
O9 -0.08713 0.01645 0.01288
O10 0.01614 -0.00627 -0.00987
O11 -0.08106 0.00677 0.00575
O12 -0.00101 -0.00704 -0.00287
O13 -0.00152 -0.00137 -0.01653
O14 0.00949 -0.00276 0.01799
O15 -0.08917 -0.04333 0.00981
O16 -0.01317 -0.00326 0.00809
O17 0.02258 -0.00558 -0.00482
O18 0.00259 -0.00240 -0.00188
O19 0.01736 -0.00258 0.00119
O20 -0.00560 0.00907 0.00068
O21 0.00442 -0.00004 0.00041
Sr1 -0.00681 0.00047 0.01266
Sr2 0.00892 -0.00486 0.00100
Sn1 -0.00431 -0.00516 -0.03033

B8 moved by 0.00024 0.01500 0.00000; energy -26997.441541
B1 -0.00149 0.00493 -0.00126
B2 -0.00435 -0.01944 0.00533
B3 0.00930 -0.01180 -0.00287
B4 -0.00585 0.00577 -0.00605
B5 0.01298 -0.02875 0.00913
B6 -0.00084 -0.00075 -0.00863
B7 -0.00003 0.00292 -0.00143
B8 0.02768 -0.55226 -0.04724
B9 0.03997 0.05237 -0.03689
B10 0.00191 0.01356 -0.02637
B11 -0.06133 0.04522 -0.02795
B12 0.00117 0.00542 -0.00494
O1 -0.00163 -0.00490 0.00119
O2 0.00210 -0.00375 0.00445
O3 0.00304 -0.00086 0.00643
O4 0.01091 -0.00124 0.01675
O5 -0.00411 0.00294 -0.00383
O6 0.02617 0.00731 -0.00080
O7 -0.07013 0.17211 0.05454
O8 -0.00600 0.00215 0.00321
O9 -0.01610 0.07408 -0.01466
O10 -0.00175 0.00758 -0.00435
O11 -0.00863 0.06060 -0.00112
O12 0.00266 0.00799 -0.00154
O13 -0.00114 -0.01311 0.01557
O14 0.00174 0.00013 0.00000
O15 0.05979 0.16326 0.00727
O16 -0.00283 0.00393 -0.00161
O17 -0.01407 0.00273 0.01076
O18 -0.00019 -0.00012 0.00291
O19 -0.00464 -0.03842 -0.00007
O20 -0.00170 -0.00786 0.00380
O21 0.00010 -0.00547 0.00224
Sr1 -0.00464 0.00016 0.01243
Sr2 0.00376 0.04098 -0.00037
Sn1 0.00821 0.01258 0.03594

B8 moved by -0.00024 -0.01500 0.00000; energy -26997.441565
B1 0.00087 -0.00564 0.00095
B2 0.00454 0.01933 -0.00628
B3 -0.00989 0.01173 0.00282
B4 0.00624 -0.00631 0.00669
B5 -0.01447 0.02820 -0.00918
B6 0.00035 -0.00026 0.00722
B7 -0.00038 -0.00287 0.00109
B8 -0.05485 0.54874 0.05121
B9 -0.03920 -0.05262 0.03612
B10 -0.00192 -0.01364 0.02722
B11 0.06160 -0.04561 0.02942
B12 -0.00010 -0.00584 0.00467
O1 0.00128 0.00502 -0.00100
O2 -0.00135 0.00409 -0.00413
O3 -0.00285 0.00072 -0.00692
O4 -0.01060 0.00205 -0.01701
O5 0.00414 -0.00251 0.00366
O6 -0.02722 -0.00791 0.00084
O7 0.08353 -0.18739 -0.06233
O8 0.00614 -0.00195 -0.00350
O9 0.01683 -0.07442 0.01452
O10 0.00236 -0.00688 0.00522
O11 0.01037 -0.06021 0.00185
O12 -0.00220 -0.00800 0.00133
O13 0.00131 0.01342 -0.01479
O14 -0.00138 0.00046 -0.00070
O15 -0.04823 -0.14431 -0.00459
O16 0.00198 -0.00372 0.00196
O17 0.01353 -0.00246 -0.01004
O18 0.00105 0.00055 -0.00338
O19 0.00510 0.03906 0.00027
O20 0.00047 0.00780 -0.00346
O21 0.00061 0.00522 -0.00223
Sr1 0.00496 0.00010 -0.01280
Sr2 -0.00451 -0.04155 0.00077
Sn1 -0.00807 -0.01238 -0.03550

B8 moved by 0.00478 0.00293 0.01391; energy -26997.442571
B1 0.00593 0.00515 0.01755
B2 0.06031 -0.01154 -0.04786
B3 0.01000 0.00993 0.06999
B4 -0.00225 -0.00476 0.00966
B5 -0.04837 0.03196 0.01504
B6 -0.00594 -0.01586 0.00559
B7 -0.00504 0.00351 0.01041
B8 -0.10318 -0.13952 -0.38095
B9 0.02491 0.00935 -0.03438
B10 0.02707 -0.03211 0.04519
B11 -0.00643 -0.00200 -0.03108
B12 0.00781 -0.00552 0.00731
O1 -0.00214 0.00276 -0.00540
O2 0.00099 0.00244 -0.00877
O3 -0.00796 -0.00076 -0.02023
O4 -0.00815 0.00552 0.00813
O5 -0.00269 -0.01688 -0.01644
O6 -0.00878 -0.01161 0.01371
O7 -0.00393 0.06420 0.10129
O8 0.01338 0.00041 -0.01224
O9 0.01230 -0.00662 0.08163
O10 0.00530 0.00095 0.02764
O11 0.00950 0.01661 0.07790
O12 0.00370 -0.01043 -0.00925
O13 0.00178 -0.00109 0.01236
O14 -0.00836 0.00359 -0.01668
O15 0.03822 0.06072 0.08030
O16 0.00818 0.00828 -0.01799
O17 -0.02309 0.00995 0.00764
O18 0.00114 0.00138 -0.00868
O19 -0.00291 -0.01987 0.00518
O20 -0.00225 0.01079 -0.00579
O21 0.00087 0.00089 -0.00165
Sr1 -0.00437 0.00604 0.01490
Sr2 -0.00141 0.00829 -0.01758
Sn1 0.01589 0.01583 0.02354

B8 moved by -0.00478 -0.00293 -0.01391; energy -26997.442561
B1 -0.00655 -0.00596 -0.01779
B2 -0.06097 0.01151 0.04712
B3 -0.01138 -0.01018 -0.07127
B4 0.00270 0.00419 -0.00898
B5 0.04664 -0.03225 -0.01476
B6 0.00557 0.01515 -0.00685
B7 0.00467 -0.00342 -0.01080
B8 0.11440 0.13630 0.38012
B9 -0.02467 -0.01039 0.03370
B10 -0.02713 0.03110 -0.04391
B11 0.00577 0.00222 0.03223
B12 -0.00678 0.00513 -0.00748
O1 0.00181 -0.00261 0.00549
O2 -0.00026 -0.00211 0.00907
O3 0.00810 0.00067 0.01960
O4 0.00847 -0.00464 -0.00821
O5 0.00274 0.01750 0.01630
O6 0.00823 0.01111 -0.01368
O7 0.00502 -0.06391 -0.10121
O8 -0.01324 -0.00023 0.01192
O9 -0.01547 0.00454 -0.07333
O10 -0.00459 -0.00046 -0.02687
O11 -0.01764 -0.01455 -0.08568
O12 -0.00324 0.01038 0.00907
O13 -0.00159 0.00137 -0.01181
O14 0.00881 -0.00304 0.01589
O15 -0.03712 -0.05698 -0.08022
O16 -0.00916 -0.00822 0.01853
O17 0.02288 -0.00972 -0.00713
O18 -0.00032 -0.00098 0.00820
O19 0.00335 0.02035 -0.00497
O20 0.00105 -0.01081 0.00622
O21 -0.00021 -0.00111 0.00169
Sr1 0.00472 -0.00583 -0.01518
Sr2 0.00115 -0.00876 0.01813
Sn1 -0.01573 -0.01535 -0.02321

B9 moved by 0.01500 0.00000 0.00000; energy -26997.442527
B1 0.01161 0.00293 -0.00445
B2 0.04591 -0.03463 0.02775
B3 0.01391 -0.00100 0.00029
B4 -0.00001 -0.00196 0.00753
B5 0.00966 -0.00426 0.00741
B6 0.00450 0.02281 0.04134
B7 0.00274 -0.00152 -0.00077
B8 0.03328 0.03869 0.00724
B9 -0.42003 -0.02148 -0.06647
B10 -0.00603 0.00088 -0.00125
B11 -0.01035 0.02626 0.00229
B12 0.02153 0.00975 -0.06168
O1 -0.01473 -0.01254 0.01121
O2 -0.00773 0.00231 -0.00851
O3 0.00051 0.00025 0.00107
O4 0.00314 -0.00927 -0.01036
O5 -0.00626 0.00120 -0.00072
O6 -0.00568 0.00986 -0.00706
O7 0.01013 -0.01767 -0.00046
O8 -0.00060 0.00157 -0.00315
O9 -0.01084 -0.00608 0.00550
O10 -0.01105 0.00282 -0.01728
O11 -0.02221 -0.00086 -0.00371
O12 -0.00197 -0.00076 -0.00035
O13 0.11269 -0.03333 0.06537
O14 -0.01549 0.00863 0.01391
O15 0.08637 0.03013 -0.01980
O16 -0.00495 -0.01129 -0.00367
O17 0.05949 -0.01029 0.00350
O18 0.01384 -0.00755 -0.00107
O19 0.09070 0.04186 0.03602
O20 0.00047 0.00163 0.00034
O21 0.00041 0.00075 -0.00144
Sr1 -0.01120 -0.00704 -0.00538
Sr2 0.04420 -0.00895 -0.00307
Sn1 -0.01593 -0.01185 -0.01011

B9 moved by -0.01500 0.00000 0.00000; energy -26997.442530
B1 -0.01210 -0.00362 0.00409
B2 -0.04599 0.03415 -0.02895
B3 -0.01451 0.00068 -0.00080
B4 0.00029 0.00134 -0.00689
B5 -0.01114 0.00395 -0.00720
B6 -0.00507 -0.02360 -0.04284
B7 -0.00313 0.00157 0.00037
B8 -0.03460 -0.03940 -0.00645
B9 0.41905 0.02688 0.06975
B10 0.00634 -0.00141 0.00198
B11 0.01011 -0.02604 -0.00053
B12 -0.02036 -0.01050 0.06122
O1 0.01435 0.01262 -0.01094
O2 0.00836 -0.00195 0.00859
O3 -0.00046 -0.00039 -0.00170
O4 -0.00287 0.01022 0.01030
O5 0.00623 -0.00075 0.00053
O6 0.00497 -0.01041 0.00709
O7 -0.00911 0.01804 -0.00020
O8 0.00089 -0.00134 0.00276
O9 0.01080 0.00598 -0.00579
O10 0.01169 -0.00216 0.01799
O11 0.02365 0.00147 0.00424
O12 0.00239 0.00075 0.00016
O13 -0.11497 0.03585 -0.07093
O14 0.01608 -0.00811 -0.01463
O15 -0.09044 -0.03426 0.02399
O16 0.00401 0.01146 0.00414
O17 -0.05200 0.00487 -0.00616
O18 -0.01302 0.00803 0.00079
O19 -0.09053 -0.03958 -0.03456
O20 -0.00175 -0.00164 0.00008
O21 0.00033 -0.00099 0.00146
Sr1 0.01146 0.00728 0.00512
Sr2 -0.04485 0.00894 0.00371
Sn1 0.01596 0.01207 0.01019

B9 moved by 0.00024 0.01500 0.00000; energy -26997.442328
B1 -0.00392 0.00265 0.00124
B2 -0.02497 0.03809 -0.02588
B3 -0.00690 0.00739 0.00533
B4 0.00532 0.00345 0.00275
B5 0.00134 0.00398 -0.00796
B6 0.01010 -0.02884 -0.01323
B7 0.00132 -0.00527 0.00190
B8 0.01698 0.05266 -0.00563
B9 -0.03369 -0.44608 0.00487
B10 -0.00860 0.00458 -0.00048
B11 0.00466 0.08041 0.01146
B12 -0.00827 -0.02716 0.04319
O1 0.00659 0.01395 -0.00365
O2 0.00281 -0.00077 0.00760
O3 0.00263 0.00056 -0.00212
O4 0.00277 -0.01211 -0.00861
O5 0.00182 -0.00464 -0.00064
O6 -0.01031 -0.03085 0.00707
O7 0.01397 -0.03626 0.00251
O8 -0.00293 -0.00391 0.00193
O9 -0.00066 -0.01076 0.00670
O10 0.00374 0.00122 0.01164
O11 0.00429 -0.00993 -0.00253
O12 -0.00026 0.00246 0.00409
O13 -0.02933 0.10455 -0.03628
O14 0.00815 -0.00579 -0.01238
O15 0.02979 0.09067 -0.01202
O16 0.00102 0.01018 0.00076
O17 -0.00104 0.06071 -0.01304
O18 -0.00825 0.00772 -0.00223
O19 0.03909 0.14627 0.05060
O20 0.00061 0.00239 -0.00267
O21 -0.00408 0.00151 -0.00711
Sr1 0.00295 0.01813 -0.00746
Sr2 -0.00239 -0.00591 0.00237
Sn1 -0.01432 -0.02524 -0.00213

B9 moved by -0.00024 -0.01500 0.00000; energy -26997.442366
B1 0.00339 -0.00342 -0.00151
B2 0.02500 -0.03811 0.02478
B3 0.00624 -0.00771 -0.00578
B4 -0.00499 -0.00408 -0.00208
B5 -0.00286 -0.00424 0.00806
B6 -0.01043 0.02830 0.01205
B7 -0.00171 0.00531 -0.00226
B8 -0.01871 -0.05302 0.00675
B9 0.02831 0.44062 -0.01816
B10 0.00885 -0.00509 0.00123
B11 -0.00442 -0.07939 -0.00886
B12 0.00919 0.02681 -0.04341
O1 -0.00702 -0.01387 0.00385
O2 -0.00215 0.00113 -0.00749
O3 -0.00257 -0.00067 0.00147
O4 -0.00252 0.01309 0.00850
O5 -0.00181 0.00514 0.00043
O6 0.00940 0.03013 -0.00708
O7 -0.01278 0.03639 -0.00332
O8 0.00321 0.00412 -0.00229
O9 0.00065 0.01058 -0.00699
O10 -0.00313 -0.00062 -0.01084
O11 -0.00291 0.01043 0.00299
O12 0.00068 -0.00249 -0.00425
O13 0.02890 -0.10444 0.03606
O14 -0.00759 0.00630 0.01173
O15 -0.03406 -0.09449 0.01649
O16 -0.00191 -0.01002 -0.00025
O17 0.00492 -0.06428 0.01222
O18 0.00913 -0.00734 0.00174
O19 -0.03294 -0.13379 -0.04126
O20 -0.00185 -0.00237 0.00307
O21 0.00479 -0.00172 0.00712
Sr1 -0.00262 -0.01784 0.00691
Sr2 0.00207 0.00530 -0.00191
Sn1 0.01429 0.02536 0.00225

B9 moved by 0.00478 0.00293 0.01391; energy -26997.441452
B1 0.00886 -0.00676 0.01250
B2 0.00043 0.01097 -0.03644
B3 0.01172 0.00282 -0.00835
B4 0.00166 -0.00172 0.01993
B5 -0.00078 -0.00065 0.01047
B6 0.02272 0.02225 0.08597
B7 -0.00240 0.00184 0.02161
B8 -0.00968 -0.01092 -0.01765
B9 -0.19870 -0.09436 -0.51752
B10 -0.00314 0.00157 0.01102
B11 -0.00035 0.06110 0.00714
B12 -0.02169 0.01188 0.01294
O1 0.00053 0.00526 -0.00122
O2 -0.00735 0.00486 -0.02199
O3 -0.00037 0.00279 -0.01238
O4 -0.00040 -0.00684 -0.01527
O5 -0.00604 0.00525 -0.00041
O6 -0.01361 -0.02896 0.01127
O7 0.01283 -0.01074 0.01217
O8 -0.00015 0.00272 -0.00837
O9 0.00201 0.00339 -0.00665
O10 -0.00344 0.00411 0.00229
O11 0.01223 -0.00301 0.01818
O12 0.00274 -0.00313 -0.00782
O13 0.08480 -0.02333 0.15890
O14 0.00034 -0.00182 -0.00371
O15 0.00643 0.00665 0.08752
O16 -0.01184 -0.01919 -0.01081
O17 0.02985 -0.00991 0.08101
O18 0.01152 -0.00703 -0.02590
O19 0.07174 0.10183 0.12308
O20 0.00529 0.00061 -0.00887
O21 -0.00307 -0.00110 -0.01001
Sr1 -0.00824 -0.00697 0.00307
Sr2 0.01575 -0.00325 -0.02261
Sn1 -0.01017 -0.01021 0.05686

B9 moved by -0.00478 -0.00293 -0.01391; energy -26997.441439
B1 -0.00944 0.00596 -0.01268
B2 -0.00099 -0.01101 0.03532
B3 -0.01248 -0.00321 0.00797
B4 -0.00139 0.00112 -0.01927
B5 -0.00069 0.00035 -0.01036
B6 -0.02389 -0.02269 -0.08866
B7 0.00201 -0.00183 -0.02207
B8 0.00881 0.01078 0.01833
B9 0.20497 0.07035 0.52551
B10 0.00342 -0.00205 -0.01031
B11 0.00032 -0.06027 -0.00495
B12 0.02302 -0.01236 -0.01274
O1 -0.00082 -0.00504 0.00125
O2 0.00800 -0.00453 0.02192
O3 0.00043 -0.00285 0.01168
O4 0.00066 0.00780 0.01523
O5 0.00607 -0.00473 0.00017
O6 0.01278 0.02816 -0.01122
O7 -0.01169 0.01068 -0.01293
O8 0.00042 -0.00250 0.00800
O9 -0.00202 -0.00347 0.00637
O10 0.00408 -0.00349 -0.00144
O11 -0.01089 0.00358 -0.01774
O12 -0.00231 0.00314 0.00769
O13 -0.09626 0.03153 -0.17520
O14 0.00029 0.00228 0.00294
O15 -0.00733 -0.00660 -0.08734
O16 0.01102 0.01950 0.01131
O17 -0.03012 0.01028 -0.08129
O18 -0.01076 0.00749 0.02549
O19 -0.06508 -0.08667 -0.11396
O20 -0.00653 -0.00063 0.00931
O21 0.00379 0.00086 0.01002
Sr1 0.00858 0.00721 -0.00334
Sr2 -0.01584 0.00269 0.02296
Sn1 0.00989 0.01017 -0.05599

B10 moved by 0.01500 0.00000 0.00000; energy -26997.442750
B1 0.00206 0.01269 0.01903
B2 0.01122 0.00902 0.00233
B3 -0.00206 0.00192 0.00406
B4 0.08442 -0.00351 0.03813
B5 0.04316 -0.02454 -0.00902
B6 0.00984 -0.00798 0.00295
B7 0.02567 0.01697 -0.00124
B8 -0.03543 0.00220 0.04083
B9 -0.00612 -0.00920 -0.00007
B10 -0.39271 -0.03034 0.00090
B11 -0.00210 -0.01822 -0.07756
B12 -0.00200 -0.00140 -0.00429
O1 0.00083 0.00298 -0.00312
O2 -0.00588 0.00409 -0.01190
O3 0.07109 -0.01166 0.00793
O4 0.10168 0.00030 -0.00320
O5 0.00231 -0.00164 0.00358
O6 -0.01527 -0.00646 0.01660
O7 0.02029 -0.00893 0.00553
O8 -0.02794 -0.01164 -0.00014
O9 0.07219 -0.00906 -0.01679
O10 -0.01016 0.00037 -0.00468
O11 -0.00333 0.00032 -0.01244
O12 -0.00480 0.00585 0.00571
O13 -0.00049 0.00233 -0.00115
O14 0.00065 -0.00076 -0.00065
O15 0.01358 0.01006 -0.00797
O16 -0.00057 0.00211 -0.00050
O17 -0.00027 0.00115 0.00067
O18 -0.00562 0.00114 0.00515
O19 0.00306 0.01913 0.01122
O20 0.09273 0.02825 -0.01164
O21 -0.02510 0.01049 -0.00400
Sr1 0.00023 0.00005 -0.00593
Sr2 0.00638 0.00294 0.00963
Sn1 -0.02149 0.01101 0.00201

B10 moved by -0.01500 0.00000 0.00000; energy -26997.442818
B1 -0.00316 -0.01330 -0.01913
B2 -0.01148 -0.00907 -0.00315
B3 0.00146 -0.00229 -0.00451
B4 -0.08290 0.00272 -0.03757
B5 -0.04480 0.02502 0.00873
B6 -0.01019 0.00701 -0.00414
B7 -0.02582 -0.01753 0.00094
B8 0.03424 -0.00274 -0.04049
B9 0.00626 0.00805 -0.00088
B10 0.37851 0.03024 0.01421
B11 0.00184 0.01830 0.07847
B12 0.00311 0.00108 0.00402
O1 -0.00118 -0.00294 0.00334
O2 0.00671 -0.00370 0.01205
O3 -0.07090 0.01006 -0.01191
O4 -0.08412 -0.00029 -0.00361
O5 -0.00216 0.00216 -0.00372
O6 0.01449 0.00587 -0.01662
O7 -0.01919 0.00931 -0.00608
O8 0.02824 0.01165 -0.00020
O9 -0.07574 0.01236 0.01288
O10 0.01064 0.00024 0.00554
O11 0.00454 0.00027 0.01281
O12 0.00503 -0.00618 -0.00584
O13 0.00073 -0.00194 0.00168
O14 -0.00019 0.00133 0.00015
O15 -0.01381 -0.00987 0.00832
O16 -0.00034 -0.00191 0.00090
O17 0.00007 -0.00093 -0.00010
O18 0.00638 -0.00071 -0.00561
O19 -0.00281 -0.01853 -0.01096
O20 -0.09375 -0.02904 0.01167
O21 0.02573 -0.01059 0.00404
Sr1 0.00011 0.00024 0.00569
Sr2 -0.00665 -0.00341 -0.00921
Sn1 0.02115 -0.01093 -0.00176

B10 moved by 0.00024 0.01500 0.00000; energy -26997.442157
B1 0.02266 -0.02140 0.01817
B2 -0.00689 0.00166 -0.00161
B3 -0.00071 0.00460 -0.00603
B4 -0.00294 -0.01373 -0.00566
B5 -0.03534 0.03621 0.01446
B6 0.00752 0.00003 -0.00323
B7 0.06389 0.03766 -0.02776
B8 0.01657 0.01304 -0.04212
B9 0.00114 0.00413 0.00008
B10 -0.02926 -0.46479 -0.08745
B11 -0.00663 -0.00573 0.01151
B12 -0.00692 -0.00276 -0.01156
O1 0.00104 0.01280 -0.01197
O2 -0.00742 0.00962 0.00268
O3 -0.00879 0.11404 0.09978
O4 0.00338 0.05060 0.00006
O5 -0.00424 -0.00364 -0.00624
O6 0.00236 0.00120 -0.00246
O7 -0.00639 0.00841 0.00196
O8 0.01200 0.00138 -0.00189
O9 -0.00553 0.05432 0.00398
O10 0.00942 -0.00812 -0.00082
O11 0.00398 -0.00345 0.01174
O12 -0.00810 -0.03785 -0.00217
O13 -0.00094 0.00079 0.00310
O14 0.00364 -0.00408 0.00562
O15 -0.00747 -0.01245 -0.00007
O16 -0.00318 -0.00325 0.00296
O17 0.00212 -0.00070 0.00194
O18 -0.01043 0.00012 0.01652
O19 0.00274 -0.00008 -0.00224
O20 0.03970 0.14971 0.00063
O21 -0.02651 0.00569 -0.00090
Sr1 -0.00482 0.00313 0.00314
Sr2 0.00592 -0.00149 0.01496
Sn1 -0.01548 0.07440 0.00083

B10 moved by -0.00024 -0.01500 0.00000; energy -26997.442051
B1 -0.02323 0.02096 -0.01849
B2 0.00662 -0.00181 0.00087
B3 0.00020 -0.00499 0.00569
B4 0.00288 0.01343 0.00598
B5 0.03356 -0.03660 -0.01467
B6 -0.00810 -0.00084 0.00197
B7 -0.06484 -0.03861 0.02749
B8 -0.01789 -0.01367 0.04252
B9 -0.00095 -0.00522 -0.00103
B10 0.04396 0.48677 0.08414
B11 0.00613 0.00631 -0.00952
B12 0.00795 0.00240 0.01144
O1 -0.00143 -0.01270 0.01198
O2 0.00819 -0.00936 -0.00233
O3 0.00877 -0.11314 -0.09432
O4 -0.00425 -0.05010 0.00034
O5 0.00432 0.00417 0.00606
O6 -0.00302 -0.00177 0.00234
O7 0.00736 -0.00805 -0.00277
O8 -0.01174 -0.00113 0.00157
O9 0.00292 -0.05129 -0.00689
O10 -0.00903 0.00889 0.00166
O11 -0.00279 0.00407 -0.01145
O12 0.00837 0.03748 0.00207
O13 0.00121 -0.00044 -0.00256
O14 -0.00320 0.00467 -0.00622
O15 0.00734 0.01282 0.00040
O16 0.00227 0.00342 -0.00259
O17 -0.00231 0.00093 -0.00144
O18 0.01151 0.00030 -0.01724
O19 -0.00256 0.00039 0.00241
O20 -0.05063 -0.17484 0.00042
O21 0.02774 -0.00611 0.00095
Sr1 0.00509 -0.00291 -0.00342
Sr2 -0.00628 0.00109 -0.01462
Sn1 0.01590 -0.07450 -0.00078

B10 moved by 0.00478 0.00293 0.01391; energy -26997.441383
B1 0.04482 -0.00937 0.08392
B2 0.00541 -0.00044 0.01062
B3 0.00085 0.01170 0.01382
B4 0.02026 0.00307 -0.03578
B5 0.03384 -0.02564 -0.03898
B6 0.00652 -0.00595 0.01075
B7 0.01694 0.00122 -0.00905
B8 -0.00626 -0.02141 0.05379
B9 -0.00316 -0.00314 0.01117
B10 -0.13312 -0.19274 -0.53598
B11 -0.03004 0.00377 0.00525
B12 -0.00990 -0.01173 0.00600
O1 0.00264 0.01510 -0.02306
O2 -0.02064 0.01220 0.00051
O3 0.02847 0.10398 0.25446
O4 0.03099 0.01140 0.09387
O5 -0.00985 -0.01171 -0.01908
O6 -0.00243 -0.00180 -0.00055
O7 0.01044 -0.00257 -0.01464
O8 -0.00370 -0.00270 0.01967
O9 0.00697 0.01237 0.07030
O10 -0.01442 0.00788 -0.00402
O11 -0.00342 0.00084 -0.01559
O12 -0.00022 0.00081 0.01058
O13 -0.00220 0.00163 -0.00932
O14 0.00067 -0.00314 -0.00200
O15 0.01090 0.01473 -0.00673
O16 -0.00071 0.00038 -0.00298
O17 0.00247 0.00328 -0.00868
O18 -0.00285 0.00549 0.00709
O19 0.00305 -0.00224 0.00077
O20 0.03181 0.04921 0.06168
O21 -0.00489 -0.00517 0.00783
Sr1 -0.01367 0.00798 0.01292
Sr2 0.00843 0.00806 0.01895
Sn1 -0.00396 0.02468 -0.02756

B10 moved by -0.00478 -0.00293 -0.01391; energy -26997.441502
B1 -0.04479 0.00915 -0.08215
B2 -0.00569 0.00035 -0.01127
B3 -0.00142 -0.01195 -0.01420
B4 -0.01993 -0.00373 0.03575
B5 -0.03554 0.02536 0.03901
B6 -0.00691 0.00499 -0.01190
B7 -0.01721 -0.00116 0.00838
B8 0.00475 0.02162 -0.05346
B9 0.00333 0.00202 -0.01199
B10 0.13683 0.17126 0.51202
B11 0.03010 -0.00347 -0.00331
B12 0.01080 0.01118 -0.00619
O1 -0.00297 -0.01482 0.02288
O2 0.02113 -0.01168 -0.00016
O3 -0.02721 -0.08842 -0.22740
O4 -0.03122 -0.01026 -0.09351
O5 0.00998 0.01209 0.01885
O6 0.00172 0.00121 0.00038
O7 -0.00956 0.00279 0.01391
O8 0.00402 0.00288 -0.01990
O9 -0.01110 -0.00818 -0.07595
O10 0.01495 -0.00719 0.00480
O11 0.00464 -0.00027 0.01578
O12 0.00058 -0.00124 -0.01069
O13 0.00242 -0.00122 0.00979
O14 -0.00021 0.00372 0.00151
O15 -0.01105 -0.01443 0.00695
O16 -0.00019 -0.00020 0.00340
O17 -0.00263 -0.00304 0.00915
O18 0.00375 -0.00503 -0.00754
O19 -0.00286 0.00261 -0.00075
O20 -0.03299 -0.04903 -0.06039
O21 0.00565 0.00487 -0.00772
Sr1 0.01387 -0.00766 -0.01316
Sr2 -0.00891 -0.00863 -0.01854
Sn1 0.00392 -0.02444 0.02758

B11 moved by 0.01500 0.00000 0.00000; energy -26997.441638
B1 0.00380 0.00195 -0.00378
B2 0.03516 0.07075 -0.00781
B3 0.01046 -0.00145 0.00002
B4 -0.01874 0.01001 0.01593
B5 0.01334 -0.00745 0.00811
B6 -0.00252 -0.00141 0.00210
B7 0.01012 -0.00012 0.00045
B8 0.05851 -0.06232 -0.01388
B9 -0.00995 0.00420 0.00176
B10 -0.00161 -0.00659 -0.02984
B11 -0.53821 0.00576 0.00197
B12 0.00130 -0.00056 -0.00631
O1 -0.00306 0.00029 0.00424
O2 0.00207 -0.00132 0.00337
O3 0.00300 -0.00131 -0.00161
O4 0.09189 -0.00429 0.01064
O5 -0.00783 -0.00149 -0.00137
O6 0.16650 0.03914 -0.04719
O7 0.15108 -0.02902 0.05221
O8 0.00331 0.00207 -0.00009
O9 -0.01697 0.00858 0.01391
O10 -0.00871 -0.01556 -0.01189
O11 -0.03445 0.00157 0.00067
O12 -0.00267 0.00199 -0.00099
O13 0.00364 -0.00324 -0.00049
O14 -0.00255 0.00049 0.00189
O15 0.00630 0.02749 0.00462
O16 -0.00263 0.00180 -0.00300
O17 0.00876 -0.02089 0.00630
O18 0.00066 0.00006 0.00009
O19 0.06384 -0.01123 0.00525
O20 -0.00385 -0.00349 0.00484
O21 -0.00122 0.00177 -0.00684
Sr1 -0.01572 0.00058 0.00125
Sr2 0.04366 -0.00824 -0.00228
Sn1 -0.00667 0.00149 -0.00225

B11 moved by -0.01500 0.00000 0.00000; energy -26997.441646
B1 -0.00437 -0.00269 0.00343
B2 -0.03482 -0.07040 0.00659
B3 -0.01101 0.00116 -0.00040
B4 0.01862 -0.01058 -0.01523
B5 -0.01499 0.00728 -0.00789
B6 0.00200 0.00058 -0.00338
B7 -0.01045 0.00014 -0.00078
B8 -0.06031 0.06252 0.01379
B9 0.01050 -0.00522 -0.00257
B10 0.00233 0.00611 0.03097
B11 0.53754 -0.02614 0.01869
B12 -0.00025 0.00016 0.00606
O1 0.00271 -0.00017 -0.00404
O2 -0.00127 0.00163 -0.00298
O3 -0.00308 0.00122 0.00107
O4 -0.09168 0.00531 -0.01160
O5 0.00782 0.00195 0.00118
O6 -0.15064 -0.03016 0.03899
O7 -0.16607 0.03763 -0.06234
O8 -0.00293 -0.00185 -0.00033
O9 0.01710 -0.00857 -0.01452
O10 0.00936 0.01597 0.01267
O11 0.03568 -0.00059 -0.00030
O12 0.00308 -0.00203 0.00078
O13 -0.00346 0.00363 0.00101
O14 0.00300 0.00007 -0.00240
O15 -0.00657 -0.02743 -0.00438
O16 0.00173 -0.00167 0.00344
O17 -0.00889 0.02070 -0.00572
O18 0.00021 0.00035 -0.00060
O19 -0.06434 0.01386 -0.00499
O20 0.00247 0.00348 -0.00447
O21 0.00201 -0.00198 0.00678
Sr1 0.01600 -0.00040 -0.00142
Sr2 -0.04380 0.00742 0.00255
Sn1 0.00681 -0.00127 0.00230

B11 moved by 0.00024 0.01500 0.00000; energy -26997.442081
B1 -0.00270 -0.00554 0.00137
B2 0.02521 0.05128 -0.01456
B3 -0.00039 0.00418 -0.00963
B4 0.01959 -0.01040 0.00917
B5 -0.00144 0.00768 0.00418
B6 0.00271 0.00464 0.00917
B7 -0.00098 0.00308 0.00046
B8 -0.02848 0.04440 -0.00228
B9 0.02615 0.07814 0.03921
B10 -0.01800 -0.00611 0.01120
B11 0.00544 -0.47474 0.03486
B12 -0.00196 0.00163 0.00295
O1 0.00285 0.00183 -0.00296
O2 -0.00379 0.00474 -0.01057
O3 0.00017 -0.00413 -0.00303
O4 -0.00352 0.05394 -0.00666
O5 0.00091 0.00281 0.00530
O6 0.03856 0.09280 -0.01376
O7 -0.03297 0.08984 -0.01714
O8 -0.00025 -0.00162 -0.00235
O9 0.00529 -0.00685 -0.00646
O10 0.00079 -0.01567 -0.00173
O11 -0.00307 -0.01088 0.00556
O12 -0.00266 -0.00362 -0.00138
O13 -0.01347 -0.00780 -0.02338
O14 0.00117 -0.00197 0.00300
O15 -0.01666 -0.03706 0.00179
O16 -0.00171 -0.00472 0.00230
O17 0.00919 -0.02693 -0.00537
O18 0.00118 -0.00110 -0.00128
O19 -0.01277 0.16416 0.01489
O20 0.00320 0.00591 0.00179
O21 -0.00002 0.00552 0.00334
Sr1 0.00029 -0.00782 -0.00507
Sr2 -0.00772 -0.01314 0.00561
Sn1 0.00991 0.02352 -0.02857

B11 moved by -0.00024 -0.01500 0.00000; energy -26997.441930
B1 0.00214 0.00489 -0.00167
B2 -0.02471 -0.05161 0.01340
B3 -0.00016 -0.00456 0.00936
B4 -0.01952 0.00999 -0.00877
B5 -0.00008 -0.00805 -0.00401
B6 -0.00320 -0.00560 -0.01063
B7 0.00058 -0.00303 -0.00084
B8 0.02660 -0.04534 0.00245
B9 -0.02580 -0.08097 -0.04027
B10 0.01861 0.00555 -0.01060
B11 -0.00949 0.50453 -0.02726
B12 0.00303 -0.00202 -0.00327
O1 -0.00325 -0.00176 0.00315
O2 0.00458 -0.00446 0.01100
O3 -0.00022 0.00409 0.00251
O4 0.00387 -0.05309 0.00673
O5 -0.00093 -0.00237 -0.00557
O6 -0.03628 -0.09220 0.01227
O7 0.03267 -0.08937 0.01539
O8 0.00061 0.00189 0.00198
O9 -0.00522 0.00710 0.00611
O10 -0.00021 0.01639 0.00257
O11 0.00435 0.01184 -0.00523
O12 0.00314 0.00362 0.00119
O13 0.01395 0.00838 0.02439
O14 -0.00071 0.00256 -0.00358
O15 0.01660 0.03757 -0.00153
O16 0.00081 0.00495 -0.00191
O17 -0.00947 0.02723 0.00587
O18 -0.00032 0.00152 0.00084
O19 0.01441 -0.19340 -0.01838
O20 -0.00447 -0.00598 -0.00138
O21 0.00074 -0.00584 -0.00334
Sr1 -0.00001 0.00809 0.00495
Sr2 0.00743 0.01298 -0.00518
Sn1 -0.01002 -0.02353 0.02924

B11 moved by 0.00478 0.00293 0.01391; energy -26997.442665
B1 0.00031 0.00224 0.02024
B2 0.01152 0.00089 -0.00646
B3 0.00363 0.00051 0.00917
B4 0.05354 -0.00512 0.05930
B5 0.00559 0.00547 -0.00899
B6 0.00342 -0.00564 0.01699
B7 0.00294 -0.00633 0.01147
B8 0.01986 -0.03778 -0.03326
B9 0.00333 0.02565 0.01184
B10 -0.07654 0.00751 0.01994
B11 -0.17021 -0.06497 -0.36345
B12 0.00097 -0.00147 0.00875
O1 0.00248 0.00162 -0.00828
O2 -0.00427 0.00630 -0.02236
O3 0.01062 -0.00872 -0.02540
O4 0.03440 0.01294 0.06226
O5 -0.00419 -0.00430 -0.00850
O6 0.01361 0.01461 0.06175
O7 0.09467 -0.00524 0.11367
O8 -0.01600 -0.01137 -0.00795
O9 0.00241 -0.00143 0.02489
O10 0.00092 -0.00223 0.01216
O11 -0.01263 0.00822 -0.00543
O12 -0.00128 0.00389 -0.00047
O13 -0.00446 -0.00643 -0.01314
O14 -0.00078 0.00091 -0.00462
O15 -0.00312 0.00574 0.01226
O16 -0.00136 0.00348 -0.00734
O17 0.00313 -0.00062 -0.00258
O18 -0.00013 0.00084 -0.01067
O19 0.02293 0.03367 0.07599
O20 0.01400 0.01226 -0.00231
O21 -0.01392 0.01286 -0.00416
Sr1 -0.00498 -0.00104 0.03850
Sr2 0.01082 0.00200 -0.01093
Sn1 -0.00117 0.00109 -0.01293

B11 moved by -0.00478 -0.00293 -0.01391; energy -26997.442702
B1 -0.00091 -0.00299 -0.02051
B2 -0.01192 -0.00110 0.00546
B3 -0.00424 -0.00079 -0.00950
B4 -0.05321 0.00477 -0.05757
B5 -0.00721 -0.00559 0.00904
B6 -0.00390 0.00478 -0.01830
B7 -0.00323 0.00635 -0.01178
B8 -0.02112 0.03751 0.03334
B9 -0.00298 -0.02717 -0.01227
B10 0.07656 -0.00803 -0.01881
B11 0.18156 0.05792 0.35022
B12 0.00006 0.00109 -0.00887
O1 -0.00283 -0.00148 0.00837
O2 0.00510 -0.00601 0.02276
O3 -0.01074 0.00866 0.02484
O4 -0.03452 -0.00836 -0.04666
O5 0.00425 0.00478 0.00827
O6 -0.01681 -0.01618 -0.06011
O7 -0.10211 0.00970 -0.11737
O8 0.01632 0.01154 0.00752
O9 -0.00200 0.00137 -0.02545
O10 -0.00020 0.00275 -0.01120
O11 0.01387 -0.00741 0.00576
O12 0.00170 -0.00391 0.00031
O13 0.00471 0.00689 0.01365
O14 0.00125 -0.00038 0.00407
O15 0.00277 -0.00576 -0.01197
O16 0.00049 -0.00334 0.00777
O17 -0.00332 0.00080 0.00294
O18 0.00096 -0.00042 0.01013
O19 -0.02285 -0.03286 -0.07580
O20 -0.01517 -0.01216 0.00270
O21 0.01448 -0.01298 0.00412
Sr1 0.00537 0.00139 -0.03947
Sr2 -0.01132 -0.00244 0.01140
Sn1 0.00119 -0.00092 0.01295

B12 moved by 0.01500 0.00000 0.00000; energy -26997.442361
B1 0.03928 0.02308 -0.03006
B2 -0.03649 0.01818 0.00060
B3 0.05672 -0.02702 0.00543
B4 0.01022 -0.00573 -0.00320
B5 -0.00105 0.00427 0.00152
B6 0.08202 -0.00379 -0.00732
B7 -0.01826 0.01908 0.06016
B8 0.00881 0.00026 0.00479
B9 0.02120 -0.00975 -0.02956
B10 -0.00241 -0.00769 -0.00834
B11 0.00056 -0.00238 0.00155
B12 -0.44138 0.01671 0.03003
O1 0.10923 0.07253 0.00267
O2 -0.02401 0.00645 0.00699
O3 0.00209 -0.00117 0.02007
O4 -0.00224 0.00330 0.00200
O5 -0.01754 0.00038 0.00020
O6 0.00421 -0.00992 -0.00066
O7 -0.00308 0.00103 -0.00116
O8 -0.00237 0.00150 0.00071
O9 0.00125 -0.00148 -0.00126
O10 0.00698 -0.00141 0.00966
O11 -0.00139 0.00046 -0.01257
O12 0.00577 -0.01270 -0.00608
O13 -0.01631 0.00687 0.00974
O14 0.11600 -0.07470 -0.02233
O15 -0.00366 -0.00217 0.00488
O16 -0.03078 -0.01448 0.00556
O17 0.07797 -0.01786 -0.00061
O18 0.05910 -0.00324 -0.02094
O19 0.00022 0.00621 0.00486
O20 0.01057 0.00281 -0.00637
O21 -0.01071 0.00314 -0.01683
Sr1 -0.00917 0.00598 -0.00087
Sr2 0.00367 0.00182 0.01761
Sn1 0.00503 0.00143 -0.02089

B12 moved by -0.01500 0.00000 0.00000; energy -26997.442316
B1 -0.03977 -0.02317 0.02982
B2 0.03584 -0.01815 -0.00155
B3 -0.05701 0.02566 -0.00592
B4 -0.00980 0.00508 0.00375
B5 -0.00056 -0.00451 -0.00144
B6 -0.08316 0.00314 0.00529
B7 0.01776 -0.01900 -0.06070
B8 -0.00982 -0.00071 -0.00433
B9 -0.02069 0.00838 0.02920
B10 0.00270 0.00710 0.00911
B11 -0.00099 0.00263 0.00004
B12 0.44845 -0.01859 -0.02395
O1 -0.10712 -0.06656 -0.00200
O2 0.02455 -0.00608 -0.00657
O3 -0.00206 0.00102 -0.02069
O4 0.00255 -0.00244 -0.00210
O5 0.01780 0.00020 -0.00037
O6 -0.00493 0.00926 0.00071
O7 0.00406 -0.00068 0.00045
O8 0.00265 -0.00131 -0.00105
O9 -0.00111 0.00161 0.00081
O10 -0.00625 0.00197 -0.00881
O11 0.00267 0.00013 0.01298
O12 -0.00531 0.01272 0.00599
O13 0.01653 -0.00649 -0.00932
O14 -0.11339 0.06989 0.01936
O15 0.00326 0.00247 -0.00452
O16 0.02987 0.01475 -0.00509
O17 -0.07956 0.01787 0.00302
O18 -0.06701 0.00491 0.01449
O19 -0.00005 -0.00573 -0.00472
O20 -0.01186 -0.00279 0.00682
O21 0.01136 -0.00332 0.01669
Sr1 0.00953 -0.00577 0.00058
Sr2 -0.00407 -0.00222 -0.01707
Sn1 -0.00503 -0.00127 0.02107

B12 moved by 0.00024 0.01500 0.00000; energy -26997.441184
B1 0.04553 0.06199 -0.04027
B2 0.00169 0.01176 -0.02415
B3 -0.05946 0.04402 -0.02541
B4 0.00176 0.00454 -0.00754
B5 -0.00168 0.00534 -0.00273
B6 -0.00334 -0.01976 0.00591
B7 0.01003 -0.01000 -0.00719
B8 -0.00491 0.00550 -0.00511
B9 0.01061 -0.02802 0.01428
B10 -0.00115 -0.00303 -0.01121
B11 -0.00060 0.00193 -0.00082
B12 -0.00300 -0.59943 -0.06069
O1 0.08608 0.20381 0.02388
O2 -0.01601 0.00230 0.01362
O3 -0.00029 -0.01434 0.02079
O4 -0.00067 0.00032 0.00453
O5 -0.00459 -0.03843 -0.00109
O6 -0.00225 -0.00709 0.00218
O7 0.00104 -0.00374 0.00094
O8 -0.00133 -0.00502 0.00219
O9 0.00228 -0.00286 0.00544
O10 0.00385 -0.00095 0.00546
O11 0.01026 -0.00047 0.01423
O12 -0.00351 0.00227 -0.00248
O13 -0.00303 0.00731 -0.00627
O14 -0.06915 0.18345 0.04955
O15 -0.00643 0.00163 -0.00070
O16 0.02316 0.00804 -0.00108
O17 -0.01603 0.07165 -0.01120
O18 -0.00297 0.05989 0.00331
O19 0.00258 0.00868 -0.00329
O20 -0.00263 0.00439 0.00081
O21 0.00032 0.00038 0.00413
Sr1 0.00284 0.04118 -0.00028
Sr2 0.00610 0.00310 0.01981
Sn1 -0.00507 -0.00035 0.02042

B12 moved by -0.00024 -0.01500 0.00000; energy -26997.441208
B1 -0.04533 -0.06181 0.04008
B2 -0.00233 -0.01131 0.02343
B3 0.05965 -0.04502 0.02482
B4 -0.00135 -0.00523 0.00813
B5 0.00006 -0.00553 0.00276
B6 0.00340 0.01884 -0.00736
B7 -0.01047 0.01032 0.00721
B8 0.00386 -0.00592 0.00550
B9 -0.01030 0.02655 -0.01539
B10 0.00141 0.00233 0.01183
B11 0.00010 -0.00166 0.00244
B12 -0.02408 0.59579 0.06381
O1 -0.07254 -0.18314 -0.02067
O2 0.01637 -0.00187 -0.01313
O3 0.00028 0.01415 -0.02120
O4 0.00098 0.00056 -0.00464
O5 0.00477 0.03906 0.00094
O6 0.00152 0.00636 -0.00222
O7 -0.00002 0.00406 -0.00165
O8 0.00162 0.00522 -0.00250
O9 -0.00212 0.00297 -0.00585
O10 -0.00306 0.00148 -0.00444
O11 -0.00906 0.00101 -0.01394
O12 0.00399 -0.00236 0.00238
O13 0.00320 -0.00679 0.00684
O14 0.08219 -0.20002 -0.05746
O15 0.00609 -0.00134 0.00108
O16 -0.02439 -0.00792 0.00151
O17 0.01628 -0.07206 0.01227
O18 0.00419 -0.05954 -0.00359
O19 -0.00232 -0.00824 0.00340
O20 0.00145 -0.00433 -0.00048
O21 0.00026 -0.00055 -0.00430
Sr1 -0.00301 -0.04103 -0.00007
Sr2 -0.00637 -0.00360 -0.01927
Sn1 0.00512 0.00057 -0.02029

B12 moved by 0.00478 0.00293 0.01391; energy -26997.442762
B1 0.02590 0.01245 -0.03495
B2 0.02631 -0.03299 0.04351
B3 -0.00764 -0.00216 -0.02965
B4 0.00821 -0.00621 0.00657
B5 0.00542 0.00434 0.01647
B6 0.06091 -0.01128 -0.04866
B7 0.00853 0.01131 0.07009
B8 -0.00075 -0.00338 0.00975
B9 -0.04833 0.03230 0.01701
B10 -0.00473 -0.01370 0.00504
B11 -0.00578 0.00269 0.01086
B12 -0.10745 -0.17078 -0.34543
O1 0.05457 0.08412 0.08731
O2 -0.02453 0.00966 0.00877
O3 0.00220 -0.00215 0.01400
O4 0.00043 0.00121 -0.00763
O5 -0.00273 -0.01978 0.00411
O6 -0.00134 0.01063 -0.00705
O7 0.00160 0.00139 -0.00235
O8 -0.00142 0.00314 -0.00521
O9 0.00063 0.00204 -0.00776
O10 -0.00681 0.00002 -0.02042
O11 -0.00800 0.00594 0.00750
O12 -0.00033 -0.01624 -0.01588
O13 0.00460 0.00060 0.02516
O14 -0.00100 0.06669 0.09651
O15 0.01167 -0.00129 -0.01524
O16 -0.00976 -0.01135 0.01381
O17 0.01855 -0.00130 0.05942
O18 -0.00539 0.01747 0.06352
O19 0.00580 -0.00897 -0.01165
O20 0.00900 0.00473 -0.01543
O21 -0.00946 0.00365 -0.01563
Sr1 -0.00146 0.00886 -0.01727
Sr2 0.01128 0.00995 0.01861
Sn1 -0.00867 0.00839 0.02216

B12 moved by -0.00478 -0.00293 -0.01391; energy -26997.442747
B1 -0.02636 -0.01307 0.03492
B2 -0.02698 0.03248 -0.04383
B3 0.00692 0.00179 0.02877
B4 -0.00783 0.00554 -0.00588
B5 -0.00704 -0.00465 -0.01635
B6 -0.06168 0.01044 0.04745
B7 -0.00982 -0.01111 -0.07116
B8 -0.00025 0.00293 -0.00931
B9 0.04837 -0.03348 -0.01778
B10 0.00508 0.01323 -0.00426
B11 0.00534 -0.00237 -0.00929
B12 0.11903 0.16702 0.34537
O1 -0.05335 -0.07993 -0.08785
O2 0.02523 -0.00927 -0.00850
O3 -0.00219 0.00194 -0.01465
O4 -0.00015 -0.00037 0.00749
O5 0.00293 0.02031 -0.00428
O6 0.00062 -0.01126 0.00711
O7 -0.00063 -0.00104 0.00167
O8 0.00173 -0.00290 0.00479
O9 -0.00048 -0.00193 0.00733
O10 0.00757 0.00059 0.02127
O11 0.00921 -0.00532 -0.00702
O12 0.00082 0.01632 0.01579
O13 -0.00434 -0.00029 -0.02466
O14 0.00153 -0.06621 -0.09625
O15 -0.01201 0.00156 0.01558
O16 0.00901 0.01159 -0.01338
O17 -0.02158 -0.00014 -0.05138
O18 -0.00202 -0.01604 -0.07190
O19 -0.00555 0.00937 0.01178
O20 -0.01029 -0.00476 0.01594
O21 0.01012 -0.00384 0.01534
Sr1 0.00178 -0.00864 0.01706
Sr2 -0.01148 -0.01022 -0.01805
Sn1 0.00880 -0.00827 -0.02195

O1 moved by 0.01500 0.00000 0.00000; energy -26997.443185
B1 0.09000 0.03565 -0.03571
B2 0.01476 -0.00706 0.00689
B3 0.00648 -0.01771 -0.00255
B4 -0.00453 -0.00549 0.01739
B5 -0.00156 -0.00316 0.00127
B6 -0.02964 0.00921 0.00102
B7 0.00332 -0.00102 -0.01963
B8 -0.00336 -0.00164 -0.00066
B9 -0.01448 0.00653 0.00370
B10 0.00114 0.00086 0.00272
B11 -0.00313 0.00322 0.00399
B12 0.10743 0.07362 0.00422
O1 -0.33196 -0.25035 0.06276
O2 0.05095 0.00076 -0.05194
O3 -0.01539 -0.00381 -0.00059
O4 -0.00036 0.00028 -0.00343
O5 0.02591 0.06606 -0.00084
O6 -0.00323 0.00336 -0.00259
O7 0.00333 0.00038 -0.00032
O8 0.00430 0.00457 -0.00252
O9 0.00000 0.00130 -0.00112
O10 -0.00224 0.00029 -0.00286
O11 -0.00206 0.00054 0.00344
O12 -0.00059 0.00379 0.00325
O13 0.01850 -0.00087 0.00323
O14 -0.01950 0.00316 0.00036
O15 0.00391 0.00020 -0.00229
O16 0.00998 0.00559 -0.00177
O17 0.02461 0.04383 -0.03424
O18 0.05416 0.02920 0.04057
O19 0.00318 -0.00209 -0.00443
O20 -0.00236 -0.00137 0.00281
O21 0.00608 -0.00455 0.00082
Sr1 -0.00518 0.00239 -0.00198
Sr2 0.01038 0.00427 0.00740
Sn1 0.00123 0.00009 0.00359

O1 moved by -0.01500 0.00000 0.00000; energy -26997.443196
B1 -0.08719 -0.03102 0.03037
B2 -0.01518 0.00703 -0.00769
B3 -0.00676 0.01737 0.00213
B4 0.00494 0.00477 -0.01664
B5 -0.00006 0.00294 -0.00112
B6 0.02921 -0.00996 -0.00228
B7 -0.00386 0.00108 0.01942
B8 0.00231 0.00118 0.00105
B9 0.01460 -0.00755 -0.00477
B10 -0.00087 -0.00159 -0.00211
B11 0.00264 -0.00298 -0.00241
B12 -0.10894 -0.08125 -0.00527
O1 0.33060 0.25267 -0.05602
O2 -0.04924 -0.00035 0.05086
O3 0.01539 0.00331 0.00074
O4 0.00063 0.00061 0.00331
O5 -0.02570 -0.06441 0.00042
O6 0.00251 -0.00404 0.00261
O7 -0.00234 -0.00002 -0.00036
O8 -0.00398 -0.00433 0.00212
O9 0.00019 -0.00118 0.00072
O10 0.00292 0.00028 0.00369
O11 0.00323 0.00006 -0.00302
O12 0.00108 -0.00387 -0.00345
O13 -0.01809 0.00120 -0.00255
O14 0.02008 -0.00185 -0.00070
O15 -0.00411 0.00006 0.00261
O16 -0.01096 -0.00550 0.00221
O17 -0.02490 -0.04468 0.03554
O18 -0.05426 -0.02974 -0.04221
O19 -0.00296 0.00252 0.00466
O20 0.00117 0.00142 -0.00241
O21 -0.00536 0.00432 -0.00091
Sr1 0.00515 -0.00198 0.00164
Sr2 -0.01070 -0.00466 -0.00671
Sn1 -0.00116 0.00015 -0.00348

O1 moved by 0.00024 0.01500 0.00000; energy -26997.441887
B1 0.03641 0.09867 -0.03353
B2 0.00918 -0.01455 0.01296
B3 0.02717 -0.04040 0.00261
B4 -0.00316 0.00149 0.00108
B5 0.00060 -0.00454 0.00266
B6 -0.01085 0.00350 0.00114
B7 0.00222 -0.00076 -0.01318
B8 0.00045 -0.00523 0.00373
B9 -0.01265 0.01353 0.00649
B10 0.00311 0.01242 0.01279
B11 -0.00004 0.00201 0.00203
B12 0.06488 0.18347 0.02226
O1 -0.25235 -0.49833 0.06173
O2 0.00324 -0.01172 0.00133
O3 -0.00062 0.01407 -0.06140
O4 0.00278 -0.00212 -0.00435
O5 0.05422 0.09100 -0.00477
O6 -0.00170 0.00960 0.00060
O7 0.00094 0.00229 0.00033
O8 0.00004 0.00034 -0.00220
O9 -0.00266 0.00209 -0.00587
O10 -0.00213 0.00164 -0.00427
O11 -0.00484 0.00941 -0.00318
O12 0.00029 0.00334 0.00204
O13 0.00377 -0.00435 0.00094
O14 -0.00255 0.08812 0.01811
O15 0.00444 -0.00005 -0.00333
O16 0.00100 0.01386 -0.00074
O17 0.04169 0.04179 -0.04202
O18 0.03252 0.00325 0.02173
O19 -0.00031 -0.00519 -0.00176
O20 -0.00286 -0.00390 0.00219
O21 0.00263 -0.00180 0.00311
Sr1 -0.00038 -0.00675 -0.00079
Sr2 0.00438 0.00772 0.00347
Sn1 0.00117 -0.00389 -0.00197

O1 moved by -0.00024 -0.01500 0.00000; energy -26997.441798
B1 -0.03159 -0.09482 0.02733
B2 -0.00963 0.01460 -0.01393
B3 -0.02802 0.04017 -0.00318
B4 0.00356 -0.00198 -0.00067
B5 -0.00219 0.00435 -0.00257
B6 0.01059 -0.00460 -0.00238
B7 -0.00257 0.00078 0.01290
B8 -0.00159 0.00478 -0.00340
B9 0.01296 -0.01493 -0.00744
B10 -0.00283 -0.01301 -0.01216
B11 -0.00041 -0.00167 -0.00049
B12 -0.07797 -0.20376 -0.02625
O1 0.26143 0.51588 -0.05169
O2 -0.00322 0.01204 -0.00033
O3 0.00074 -0.01458 0.06028
O4 -0.00245 0.00295 0.00427
O5 -0.05228 -0.08909 0.00421
O6 0.00093 -0.01028 -0.00046
O7 0.00007 -0.00199 -0.00099
O8 0.00019 -0.00023 0.00185
O9 0.00282 -0.00199 0.00547
O10 0.00284 -0.00106 0.00517
O11 0.00614 -0.00892 0.00374
O12 0.00014 -0.00337 -0.00224
O13 -0.00365 0.00481 -0.00044
O14 0.00294 -0.09019 -0.01954
O15 -0.00469 0.00038 0.00366
O16 -0.00184 -0.01356 0.00114
O17 -0.04319 -0.04255 0.04392
O18 -0.03194 -0.00253 -0.02243
O19 0.00059 0.00564 0.00184
O20 0.00161 0.00394 -0.00182
O21 -0.00199 0.00164 -0.00307
Sr1 0.00047 0.00737 0.00043
Sr2 -0.00473 -0.00827 -0.00300
Sn1 -0.00120 0.00405 0.00226

O1 moved by 0.00478 0.00293 0.01391; energy -26997.443294
B1 0.00203 0.00128 0.09723
B2 -0.00106 -0.00110 -0.00318
B3 0.01000 -0.01140 0.00803
B4 0.00011 0.00100 -0.00680
B5 -0.00329 0.00010 -0.00674
B6 -0.01239 0.00187 0.02007
B7 0.00189 -0.00232 -0.01669
B8 -0.00053 -0.00066 -0.00528
B9 0.00325 0.00081 -0.00173
B10 -0.00197 -0.00853 -0.01610
B11 0.00273 -0.00143 -0.00700
B12 0.04971 0.08027 0.08952
O1 -0.09963 -0.12532 -0.28260
O2 -0.01941 -0.00253 0.00714
O3 -0.00908 -0.04077 0.05482
O4 -0.00212 0.00219 0.00742
O5 0.01788 0.03935 -0.01676
O6 -0.00312 0.00400 0.00352
O7 0.00135 0.00191 0.00098
O8 -0.00008 -0.00231 0.00250
O9 0.00236 0.00031 0.00722
O10 0.00060 -0.00038 0.00617
O11 0.00164 -0.00271 -0.00018
O12 0.00065 0.00253 0.00452
O13 0.00639 -0.00175 -0.00663
O14 -0.00568 0.03920 -0.00729
O15 0.00055 -0.00095 0.00390
O16 0.00505 0.00769 -0.00551
O17 -0.01582 -0.01724 -0.00163
O18 0.05523 0.02524 0.02047
O19 -0.00429 -0.00032 0.00666
O20 0.00029 0.00190 0.00805
O21 -0.00012 -0.00061 0.00832
Sr1 -0.00179 -0.00046 0.00953
Sr2 0.01554 0.00853 0.02866
Sn1 0.00317 0.00261 -0.01061

O1 moved by -0.00478 -0.00293 -0.01391; energy -26997.443317
B1 -0.00101 -0.00091 -0.09662
B2 0.00074 0.00102 0.00242
B3 -0.01054 0.01113 -0.00839
B4 0.00030 -0.00161 0.00726
B5 0.00172 -0.00031 0.00680
B6 0.01210 -0.00280 -0.02135
B7 -0.00225 0.00239 0.01632
B8 -0.00056 0.00017 0.00567
B9 -0.00312 -0.00191 0.00086
B10 0.00223 0.00784 0.01673
B11 -0.00319 0.00169 0.00856
B12 -0.05067 -0.08521 -0.08791
O1 0.09954 0.12768 0.27715
O2 0.02002 0.00294 -0.00645
O3 0.00943 0.04180 -0.05606
O4 0.00244 -0.00132 -0.00748
O5 -0.01782 -0.03864 0.01626
O6 0.00231 -0.00453 -0.00347
O7 -0.00033 -0.00154 -0.00170
O8 0.00035 0.00248 -0.00281
O9 -0.00220 -0.00017 -0.00760
O10 0.00006 0.00092 -0.00532
O11 -0.00041 0.00323 0.00060
O12 -0.00021 -0.00258 -0.00467
O13 -0.00606 0.00214 0.00712
O14 0.00630 -0.03880 0.00706
O15 -0.00071 0.00121 -0.00360
O16 -0.00604 -0.00759 0.00595
O17 0.01541 0.01728 0.00230
O18 -0.05587 -0.02547 -0.02119
O19 0.00448 0.00072 -0.00650
O20 -0.00149 -0.00184 -0.00757
O21 0.00075 0.00045 -0.00820
Sr1 0.00198 0.00079 -0.00980
Sr2 -0.01446 -0.00822 -0.02512
Sn1 -0.00318 -0.00242 0.01072

O2 moved by 0.01500 0.00000 0.00000; energy -26997.442917
B1 0.04229 0.00537 0.01678
B2 -0.00024 0.00201 0.00216
B3 0.00821 0.01057 -0.00179
B4 0.08280 -0.01873 -0.00656
B5 -0.01092 -0.00224 0.00642
B6 0.07424 -0.00755 -0.01299
B7 -0.01619 0.00573 0.00717
B8 0.00047 0.00147 0.00015
B9 -0.00794 0.00206 -0.00653
B10 -0.00622 -0.00797 -0.01829
B11 0.00146 -0.00411 -0.00400
B12 -0.02378 -0.01593 -0.01536
O1 0.04946 0.00256 -0.03834
O2 -0.36765 0.11223 0.05755
O3 0.05331 -0.03819 0.01903
O4 -0.00548 -0.00148 0.02465
O5 -0.00955 -0.02396 -0.01266
O6 -0.00142 -0.00095 -0.00035
O7 0.00108 0.00008 0.00136
O8 0.02504 0.04283 -0.03457
O9 0.00429 -0.00172 0.00230
O10 -0.00035 0.00114 -0.00442
O11 -0.00024 -0.00169 -0.00060
O12 0.00547 -0.00327 -0.00097
O13 0.00879 -0.00373 0.03401
O14 0.00660 -0.00045 0.00154
O15 0.00007 -0.00197 0.00341
O16 -0.01371 -0.01955 0.01072
O17 0.00409 0.00192 -0.00033
O18 0.06004 -0.02182 0.01787
O19 0.00116 0.00195 0.00163
O20 0.00957 0.00616 0.00230
O21 0.02894 -0.01920 -0.04984
Sr1 -0.00895 -0.00156 -0.00327
Sr2 0.00098 -0.00083 0.00708
Sn1 0.00432 0.00081 -0.00530

O2 moved by -0.01500 0.00000 0.00000; energy -26997.442889
B1 -0.04923 -0.00073 -0.01352
B2 -0.00010 -0.00204 -0.00299
B3 -0.00885 -0.01081 0.00130
B4 -0.08147 0.01840 0.00496
B5 0.00936 0.00215 -0.00639
B6 -0.07181 0.00310 0.01511
B7 0.01594 -0.00568 -0.00730
B8 -0.00159 -0.00194 0.00023
B9 0.00814 -0.00317 0.00560
B10 0.00636 0.00744 0.01917
B11 -0.00188 0.00432 0.00547
B12 0.02477 0.01567 0.01495
O1 -0.05073 -0.00230 0.03961
O2 0.37178 -0.11443 -0.06122
O3 -0.05451 0.03942 -0.02028
O4 0.00590 0.00228 -0.02462
O5 0.00982 0.02403 0.01219
O6 0.00064 0.00034 0.00042
O7 -0.00007 0.00028 -0.00202
O8 -0.02498 -0.04221 0.03376
O9 -0.00417 0.00184 -0.00274
O10 0.00102 -0.00058 0.00525
O11 0.00148 0.00223 0.00103
O12 -0.00504 0.00319 0.00075
O13 -0.00873 0.00408 -0.03333
O14 -0.00602 0.00082 -0.00198
O15 -0.00025 0.00224 -0.00308
O16 0.01253 0.02003 -0.01054
O17 -0.00429 -0.00176 0.00095
O18 -0.05729 0.02130 -0.01801
O19 -0.00096 -0.00151 -0.00146
O20 -0.01094 -0.00617 -0.00204
O21 -0.02837 0.01878 0.04903
Sr1 0.00928 0.00170 0.00292
Sr2 -0.00131 0.00036 -0.00670
Sn1 -0.00443 -0.00068 0.00550

O2 moved by 0.00024 0.01500 0.00000; energy -26997.443245
B1 -0.00164 0.05717 -0.02217
B2 0.00089 -0.00141 0.00212
B3 -0.02063 -0.02842 0.00984
B4 -0.01599 0.07169 -0.01244
B5 -0.00557 -0.01235 0.00836
B6 -0.00582 0.05483 0.00222
B7 0.00736 -0.00533 -0.00432
B8 -0.00269 -0.00408 0.00418
B9 0.00209 -0.00152 0.00400
B10 0.00388 0.00906 0.00965
B11 -0.00168 0.00467 0.00683
B12 0.00641 0.00152 0.00727
O1 0.00128 -0.01180 -0.00129
O2 0.10816 -0.32618 0.07216
O3 -0.04254 0.01932 -0.01225
O4 -0.00222 -0.00265 -0.02121
O5 -0.01177 0.06051 0.03689
O6 0.00011 -0.00013 -0.00068
O7 0.00021 0.00110 -0.00346
O8 0.04408 0.04263 -0.04379
O9 0.00209 0.00095 -0.00635
O10 -0.00124 0.00317 -0.00350
O11 0.00326 0.00517 -0.00037
O12 0.00220 0.00812 0.00132
O13 -0.00317 -0.00932 -0.00620
O14 0.00079 0.00717 -0.00320
O15 0.00177 0.00212 0.00191
O16 -0.00968 0.06751 -0.03805
O17 -0.00214 0.00056 -0.00217
O18 -0.02576 0.00372 -0.00514
O19 -0.00051 -0.00224 -0.00208
O20 -0.00455 -0.00287 0.00150
O21 -0.02272 0.00098 0.03347
Sr1 -0.00042 -0.00704 -0.00637
Sr2 -0.00013 0.00184 -0.00198
Sn1 -0.00369 -0.00844 -0.00471

O2 moved by -0.00024 -0.01500 0.00000; energy -26997.443243
B1 -0.00325 -0.05509 0.02359
B2 -0.00115 0.00135 -0.00293
B3 0.02021 0.02806 -0.01026
B4 0.01626 -0.07196 0.01183
B5 0.00410 0.01213 -0.00833
B6 0.00844 -0.05818 -0.00012
B7 -0.00767 0.00532 0.00404
B8 0.00157 0.00363 -0.00383
B9 -0.00190 0.00037 -0.00488
B10 -0.00370 -0.00954 -0.00885
B11 0.00121 -0.00443 -0.00535
B12 -0.00534 -0.00195 -0.00751
O1 -0.00140 0.01191 0.00122
O2 -0.10663 0.32576 -0.07633
O3 0.04180 -0.01938 0.01136
O4 0.00262 0.00328 0.02126
O5 0.01115 -0.05917 -0.03606
O6 -0.00091 -0.00049 0.00076
O7 0.00082 -0.00077 0.00281
O8 -0.04283 -0.04204 0.04254
O9 -0.00190 -0.00083 0.00590
O10 0.00191 -0.00260 0.00435
O11 -0.00209 -0.00454 0.00090
O12 -0.00179 -0.00811 -0.00150
O13 0.00326 0.00988 0.00634
O14 -0.00042 -0.00663 0.00270
O15 -0.00196 -0.00182 -0.00170
O16 0.00923 -0.06895 0.03963
O17 0.00196 -0.00033 0.00271
O18 0.02676 -0.00316 0.00463
O19 0.00074 0.00267 0.00223
O20 0.00331 0.00290 -0.00109
O21 0.02343 -0.00088 -0.03354
Sr1 0.00064 0.00732 0.00606
Sr2 -0.00018 -0.00228 0.00238
Sn1 0.00374 0.00858 0.00502

O2 moved by 0.00478 0.00293 0.01391; energy -26997.442892
B1 0.02132 -0.00382 0.08164
B2 0.00045 0.00275 -0.00940
B3 0.00524 -0.00749 -0.00279
B4 0.01759 -0.00352 0.06258
B5 -0.00010 0.00443 -0.00728
B6 0.00799 0.00990 0.07505
B7 0.00843 -0.00381 0.02266
B8 -0.00204 0.00356 -0.00829
B9 -0.01003 0.00727 -0.02220
B10 -0.01216 0.00156 -0.00023
B11 0.00291 -0.01032 -0.02088
B12 0.00022 0.00745 0.00047
O1 -0.03179 0.00001 0.01018
O2 -0.04374 0.04105 -0.39395
O3 0.02988 -0.02191 -0.00818
O4 0.01131 -0.01064 0.05675
O5 -0.01484 0.04264 0.01526
O6 -0.00338 -0.00157 0.00672
O7 0.00368 0.00037 0.00894
O8 -0.01582 -0.01741 -0.00251
O9 0.00097 -0.00277 0.00558
O10 0.00061 0.00036 0.00707
O11 0.00015 0.00153 0.00800
O12 -0.00033 -0.00118 -0.00326
O13 0.04575 -0.01539 0.08407
O14 -0.00133 0.00102 -0.00387
O15 -0.00043 -0.00434 0.01143
O16 0.00344 -0.02697 0.00098
O17 0.00340 -0.00498 0.00591
O18 0.01498 -0.00821 -0.01315
O19 0.00365 0.00693 0.01202
O20 0.00117 0.00350 -0.00089
O21 -0.03996 0.02123 0.03217
Sr1 -0.00732 -0.00456 0.00564
Sr2 0.00294 -0.00222 -0.01311
Sn1 -0.00276 -0.00446 -0.00314

O2 moved by -0.00478 -0.00293 -0.01391; energy -26997.442882
B1 -0.02290 0.00358 -0.08127
B2 -0.00079 -0.00284 0.00862
B3 -0.00586 0.00728 0.00238
B4 -0.01349 0.00535 -0.06954
B5 -0.00140 -0.00457 0.00729
B6 -0.00464 -0.01523 -0.07199
B7 -0.00883 0.00392 -0.02314
B8 0.00103 -0.00402 0.00871
B9 0.01013 -0.00827 0.02134
B10 0.01254 -0.00222 0.00072
B11 -0.00347 0.01066 0.02263
B12 0.00067 -0.00788 -0.00062
O1 0.03141 0.00005 -0.01043
O2 0.03745 -0.03940 0.39677
O3 -0.02988 0.02193 0.00780
O4 -0.01143 0.01217 -0.05874
O5 0.01449 -0.04172 -0.01554
O6 0.00267 0.00097 -0.00672
O7 -0.00276 0.00000 -0.00974
O8 0.01562 0.01701 0.00283
O9 -0.00089 0.00290 -0.00594
O10 0.00008 0.00018 -0.00621
O11 0.00107 -0.00098 -0.00762
O12 0.00074 0.00108 0.00310
O13 -0.04403 0.01530 -0.08090
O14 0.00183 -0.00041 0.00333
O15 0.00022 0.00456 -0.01112
O16 -0.00449 0.02724 -0.00091
O17 -0.00350 0.00517 -0.00541
O18 -0.01422 0.00864 0.01251
O19 -0.00337 -0.00653 -0.01183
O20 -0.00252 -0.00352 0.00127
O21 0.04141 -0.02165 -0.03266
Sr1 0.00755 0.00474 -0.00590
Sr2 -0.00321 0.00177 0.01362
Sn1 0.00281 0.00473 0.00326

O3 moved by 0.01500 0.00000 0.00000; energy -26997.443634
B1 0.11540 -0.03168 0.06594
B2 -0.00103 -0.00154 -0.00276
B3 0.00343 -0.01483 -0.00281
B4 -0.01710 -0.00685 0.01065
B5 -0.01126 0.00451 -0.00407
B6 -0.01200 0.00803 -0.01316
B7 -0.00752 0.00298 0.00170
B8 0.00686 0.00260 -0.01166
B9 0.00055 0.00205 -0.00164
B10 0.07101 -0.00964 0.00908
B11 0.00279 0.00027 0.01114
B12 0.00254 -0.00052 0.00157
O1 -0.01562 -0.00030 -0.00477
O2 0.05498 -0.04361 0.02320
O3 -0.27283 0.07482 -0.14581
O4 0.01288 -0.01626 -0.05069
O5 0.01561 0.01584 0.04045
O6 0.00139 0.00117 -0.00240
O7 -0.00153 0.00217 -0.00010
O8 0.01770 0.00447 0.00128
O9 0.00740 -0.00282 0.04599
O10 0.00323 -0.00058 0.00324
O11 0.00069 0.00235 0.00705
O12 0.00644 -0.01245 0.00300
O13 0.00276 -0.00009 0.00317
O14 -0.00315 0.00117 -0.00146
O15 -0.00310 -0.00300 0.00115
O16 0.00287 -0.00288 0.00201
O17 -0.00010 -0.00109 0.00087
O18 0.00850 0.00200 -0.00308
O19 -0.00032 -0.00190 -0.00282
O20 -0.01117 0.02713 0.01592
O21 0.00746 -0.00200 -0.00131
Sr1 0.00076 -0.00025 0.00218
Sr2 -0.00069 0.00056 -0.00465
Sn1 0.01220 0.00017 0.00353

O3 moved by -0.01500 0.00000 0.00000; energy -26997.443650
B1 -0.11331 0.02853 -0.05834
B2 0.00074 0.00148 0.00192
B3 -0.00392 0.01442 0.00234
B4 0.01761 0.00634 -0.00971
B5 0.00954 -0.00477 0.00428
B6 0.01152 -0.00889 0.01171
B7 0.00694 -0.00298 -0.00189
B8 -0.00796 -0.00306 0.01193
B9 -0.00042 -0.00314 0.00064
B10 -0.07098 0.01016 -0.00640
B11 -0.00329 -0.00002 -0.00974
B12 -0.00161 0.00012 -0.00187
O1 0.01517 0.00056 0.00444
O2 -0.05284 0.04249 -0.02234
O3 0.26952 -0.07312 0.13510
O4 -0.01273 0.01700 0.05005
O5 -0.01543 -0.01517 -0.03997
O6 -0.00217 -0.00179 0.00250
O7 0.00254 -0.00182 -0.00053
O8 -0.01771 -0.00421 -0.00188
O9 -0.00709 0.00300 -0.04693
O10 -0.00256 0.00116 -0.00240
O11 0.00051 -0.00174 -0.00656
O12 -0.00603 0.01271 -0.00330
O13 -0.00249 0.00046 -0.00255
O14 0.00363 -0.00061 0.00092
O15 0.00291 0.00327 -0.00085
O16 -0.00383 0.00298 -0.00155
O17 -0.00005 0.00129 -0.00029
O18 -0.00758 -0.00174 0.00260
O19 0.00054 0.00232 0.00302
O20 0.01032 -0.02673 -0.01532
O21 -0.00676 0.00177 0.00126
Sr1 -0.00100 0.00071 -0.00201
Sr2 0.00037 -0.00099 0.00502
Sn1 -0.01208 0.00006 -0.00334

O3 moved by 0.00024 0.01500 0.00000; energy -26997.443526
B1 -0.02564 0.09391 -0.02687
B2 0.00188 0.00012 0.00089
B3 -0.00224 -0.00858 -0.00271
B4 0.00781 0.00196 -0.00390
B5 0.00092 0.00253 0.00182
B6 -0.00018 -0.00841 0.00776
B7 -0.01410 -0.01184 0.00096
B8 -0.00225 -0.00094 0.00002
B9 0.00040 0.00012 0.00236
B10 -0.00969 0.11310 0.08048
B11 -0.00145 -0.00398 -0.00717
B12 -0.00060 -0.01449 0.00106
O1 -0.00396 0.01465 -0.04607
O2 -0.03727 0.01949 -0.01393
O3 0.06939 -0.28784 -0.07975
O4 -0.01431 0.00153 0.02487
O5 0.01812 -0.00362 0.02728
O6 -0.00160 -0.00080 0.00256
O7 0.00170 0.00001 0.00238
O8 -0.00284 -0.00296 -0.00016
O9 -0.00199 -0.00831 -0.01153
O10 0.00130 -0.00124 -0.00184
O11 0.00006 0.00177 0.00045
O12 -0.00514 0.01911 -0.00712
O13 -0.00075 -0.00050 -0.00266
O14 -0.00168 0.01215 0.00308
O15 -0.00106 -0.00054 -0.00080
O16 0.00173 0.00515 -0.00063
O17 0.00101 0.00264 -0.00128
O18 0.00137 0.00546 -0.00229
O19 0.00066 0.00394 -0.00497
O20 0.01192 0.06401 0.04388
O21 0.00462 0.00532 0.00110
Sr1 -0.00090 0.00433 0.00056
Sr2 -0.00034 0.00103 -0.00039
Sn1 0.00512 -0.01824 0.01254

O3 moved by -0.00024 -0.01500 0.00000; energy -26997.443532
B1 0.02590 -0.09331 0.02788
B2 -0.00218 -0.00016 -0.00164
B3 0.00169 0.00837 0.00229
B4 -0.00735 -0.00269 0.00447
B5 -0.00252 -0.00267 -0.00174
B6 -0.00019 0.00754 -0.00901
B7 0.01376 0.01188 -0.00149
B8 0.00116 0.00049 0.00037
B9 -0.00025 -0.00118 -0.00320
B10 0.00975 -0.11414 -0.08628
B11 0.00098 0.00419 0.00866
B12 0.00152 0.01397 -0.00134
O1 0.00366 -0.01410 0.04666
O2 0.03859 -0.01908 0.01437
O3 -0.06975 0.28679 0.08484
O4 0.01459 -0.00034 -0.02480
O5 -0.01796 0.00401 -0.02739
O6 0.00083 0.00020 -0.00252
O7 -0.00070 0.00034 -0.00308
O8 0.00315 0.00314 -0.00017
O9 0.00203 0.00849 0.01104
O10 -0.00062 0.00178 0.00262
O11 0.00115 -0.00121 -0.00005
O12 0.00528 -0.01890 0.00681
O13 0.00098 0.00088 0.00318
O14 0.00216 -0.01133 -0.00342
O15 0.00086 0.00078 0.00107
O16 -0.00267 -0.00503 0.00106
O17 -0.00115 -0.00242 0.00180
O18 -0.00052 -0.00509 0.00190
O19 -0.00042 -0.00344 0.00501
O20 -0.01383 -0.06528 -0.04474
O21 -0.00393 -0.00542 -0.00106
Sr1 0.00105 -0.00407 -0.00076
Sr2 0.00003 -0.00148 0.00093
Sn1 -0.00505 0.01851 -0.01227

O3 moved by 0.00478 0.00293 0.01391; energy -26997.440352
B1 0.09367 -0.02291 0.16505
B2 -0.00136 0.00314 -0.01163
B3 0.00003 -0.03058 -0.01050
B4 0.00374 -0.00650 0.02687
B5 -0.01836 0.01154 0.00361
B6 -0.00719 0.00158 -0.00515
B7 -0.01527 -0.00257 0.01727
B8 0.00959 0.00654 -0.02747
B9 0.00157 -0.00132 -0.01238
B10 0.02930 0.10072 0.22420
B11 -0.00075 -0.00312 -0.02162
B12 0.01991 0.01609 0.00453
O1 -0.00649 -0.05425 0.05738
O2 0.02797 -0.02077 -0.00753
O3 -0.20856 -0.09425 -0.67143
O4 -0.04055 0.02255 0.04853
O5 0.05319 0.02918 0.07143
O6 -0.00430 -0.00172 0.01011
O7 0.00055 0.00247 0.01151
O8 0.00910 0.00144 -0.00832
O9 0.03066 -0.01101 0.08526
O10 0.00428 -0.00213 0.00706
O11 0.00191 0.00174 0.01795
O12 0.00548 -0.00564 -0.00586
O13 0.00320 -0.00168 0.00623
O14 -0.00353 0.00760 -0.00157
O15 -0.00445 -0.00492 0.00538
O16 0.00287 0.00550 -0.00122
O17 -0.00494 -0.00421 0.00914
O18 0.00081 -0.00168 -0.01166
O19 -0.00077 0.00574 0.00777
O20 0.01055 0.05855 0.02083
O21 0.00300 0.00018 -0.00544
Sr1 -0.00165 -0.00058 0.00930
Sr2 -0.00240 -0.00162 -0.01902
Sn1 0.00921 -0.00310 0.01138

O3 moved by -0.00478 -0.00293 -0.01391; energy -26997.440300
B1 -0.08151 0.01423 -0.14871
B2 0.00113 -0.00325 0.01084
B3 -0.00055 0.03006 0.01021
B4 -0.00339 0.00592 -0.02647
B5 0.01694 -0.01201 -0.00377
B6 0.00677 -0.00255 0.00407
B7 0.01494 0.00265 -0.01770
B8 -0.01093 -0.00711 0.02809
B9 -0.00143 0.00017 0.01149
B10 -0.03003 -0.11758 -0.25096
B11 0.00029 0.00348 0.02319
B12 -0.01879 -0.01650 -0.00461
O1 0.00594 0.05330 -0.05667
O2 -0.02768 0.02133 0.00740
O3 0.19611 0.11981 0.68295
O4 0.04186 -0.02202 -0.04898
O5 -0.05144 -0.02810 -0.06974
O6 0.00353 0.00111 -0.01010
O7 0.00056 -0.00218 -0.01226
O8 -0.00887 -0.00125 0.00807
O9 -0.03182 0.01149 -0.08878
O10 -0.00370 0.00277 -0.00616
O11 -0.00075 -0.00108 -0.01764
O12 -0.00498 0.00547 0.00587
O13 -0.00295 0.00207 -0.00576
O14 0.00393 -0.00693 0.00103
O15 0.00436 0.00533 -0.00509
O16 -0.00374 -0.00524 0.00157
O17 0.00472 0.00441 -0.00860
O18 0.00003 0.00217 0.01113
O19 0.00099 -0.00539 -0.00755
O20 -0.01172 -0.05967 -0.02052
O21 -0.00232 -0.00049 0.00552
Sr1 0.00169 0.00091 -0.00936
Sr2 0.00211 0.00125 0.01943
Sn1 -0.00923 0.00347 -0.01145

O4 moved by 0.01500 0.00000 0.00000; energy -26997.442011
B1 0.01307 -0.00919 0.00884
B2 -0.00746 -0.01283 0.00019
B3 -0.00047 0.00084 -0.00104
B4 0.06210 -0.00592 -0.01989
B5 -0.02576 0.00085 0.02186
B6 -0.00371 0.00359 -0.00452
B7 -0.03309 -0.00167 -0.00207
B8 -0.00332 0.01061 -0.01000
B9 0.00300 0.00195 -0.00266
B10 0.08481 0.00241 0.00518
B11 0.09138 -0.00533 0.00744
B12 -0.00189 -0.00096 0.00114
O1 -0.00069 0.00268 -0.00275
O2 -0.00542 -0.00214 0.01482
O3 0.01281 -0.01464 -0.04586
O4 -0.48710 0.02507 0.00672
O5 -0.00104 0.00060 -0.00119
O6 0.02016 0.00732 -0.05091
O7 0.00942 -0.00329 0.04479
O8 0.05639 0.03185 0.03291
O9 0.05825 -0.02553 0.00190
O10 0.00751 0.00099 -0.00088
O11 0.00690 -0.00001 0.00262
O12 0.00882 0.00250 -0.00107
O13 0.00025 -0.00021 0.00188
O14 0.00096 0.00019 -0.00084
O15 -0.00257 -0.00536 0.00167
O16 -0.00082 -0.00164 0.00158
O17 -0.00090 0.00252 -0.00045
O18 0.00621 -0.00031 0.00024
O19 -0.01086 -0.00801 -0.00415
O20 0.06996 0.05321 -0.02787
O21 0.06847 -0.04893 0.02475
Sr1 -0.00100 -0.00011 -0.00316
Sr2 -0.00709 -0.00001 0.00069
Sn1 0.01272 -0.00109 0.00008

O4 moved by -0.01500 0.00000 0.00000; energy -26997.441954
B1 -0.01367 0.00844 -0.00919
B2 0.00727 0.01296 -0.00093
B3 -0.00008 -0.00118 0.00054
B4 -0.05394 0.00358 0.02672
B5 0.02430 -0.00120 -0.02182
B6 0.00330 -0.00449 0.00316
B7 0.03274 0.00149 0.00172
B8 0.00197 -0.01099 0.01064
B9 -0.00301 -0.00324 0.00164
B10 -0.10097 -0.00226 0.00304
B11 -0.09216 0.00499 -0.00612
B12 0.00290 0.00062 -0.00147
O1 0.00031 -0.00257 0.00294
O2 0.00597 0.00253 -0.01459
O3 -0.01280 0.01467 0.04561
O4 0.49791 -0.02245 -0.02208
O5 0.00105 -0.00010 0.00101
O6 -0.02113 -0.00784 0.05044
O7 -0.00810 0.00371 -0.04591
O8 -0.05541 -0.03108 -0.03228
O9 -0.05997 0.02647 -0.00270
O10 -0.00695 -0.00037 0.00156
O11 -0.00570 0.00054 -0.00220
O12 -0.00836 -0.00260 0.00091
O13 0.00004 0.00062 -0.00123
O14 -0.00049 0.00036 0.00035
O15 0.00247 0.00568 -0.00144
O16 -0.00011 0.00180 -0.00112
O17 0.00070 -0.00228 0.00107
O18 -0.00536 0.00074 -0.00064
O19 0.01110 0.00918 0.00472
O20 -0.07246 -0.05435 0.02892
O21 -0.06659 0.04754 -0.02414
Sr1 0.00126 0.00036 0.00274
Sr2 0.00680 -0.00046 -0.00017
Sn1 -0.01281 0.00118 0.00027

O4 moved by 0.00024 0.01500 0.00000; energy -26997.444105
B1 -0.00729 0.00572 -0.00524
B2 0.00057 -0.00113 0.00396
B3 -0.00059 -0.00122 0.00034
B4 -0.00245 0.05623 0.00674
B5 -0.00229 -0.01033 0.00006
B6 -0.00048 -0.00383 -0.00033
B7 -0.00094 -0.00864 0.00910
B8 -0.00111 -0.00164 0.00602
B9 -0.00962 -0.01295 -0.00242
B10 0.00206 0.05028 0.00123
B11 -0.00345 0.05386 0.00208
B12 0.00334 -0.00036 -0.00020
O1 -0.00034 -0.00243 0.00250
O2 -0.00164 -0.00272 -0.01073
O3 -0.01646 0.00080 0.02848
O4 0.01563 -0.21021 -0.04061
O5 0.00061 -0.00026 0.00059
O6 0.00270 -0.00939 -0.00670
O7 -0.00159 -0.00907 -0.00696
O8 0.02733 0.00348 0.01536
O9 -0.02050 0.00398 -0.00300
O10 0.00044 0.00491 -0.00221
O11 0.00043 0.00067 -0.00117
O12 0.00085 0.00896 0.00032
O13 0.00219 0.00148 0.00158
O14 -0.00101 0.00148 0.00032
O15 0.00127 0.00761 -0.00175
O16 0.00040 0.00198 0.00035
O17 -0.00219 0.00466 0.00172
O18 0.00025 0.00033 -0.00375
O19 0.00165 0.04428 0.04087
O20 0.04447 0.02673 -0.01938
O21 -0.03663 0.01875 -0.01489
Sr1 0.00098 -0.00019 -0.00300
Sr2 0.00101 0.00056 -0.00225
Sn1 0.00243 -0.02237 0.00294

O4 moved by -0.00024 -0.01500 0.00000; energy -26997.444094
B1 0.00669 -0.00644 0.00505
B2 -0.00085 0.00117 -0.00475
B3 0.00004 0.00091 -0.00083
B4 0.00305 -0.05633 -0.00620
B5 0.00072 0.01018 0.00001
B6 0.00009 0.00290 -0.00091
B7 0.00052 0.00875 -0.00946
B8 -0.00002 0.00128 -0.00563
B9 0.00978 0.01186 0.00149
B10 -0.00151 -0.05050 -0.00078
B11 0.00322 -0.05316 -0.00171
B12 -0.00233 -0.00001 -0.00004
O1 0.00000 0.00255 -0.00238
O2 0.00230 0.00324 0.01083
O3 0.01640 -0.00113 -0.02903
O4 -0.01609 0.21058 0.04262
O5 -0.00063 0.00073 -0.00083
O6 -0.00359 0.00875 0.00692
O7 0.00270 0.00935 0.00646
O8 -0.02684 -0.00337 -0.01566
O9 0.02047 -0.00393 0.00252
O10 0.00031 -0.00432 0.00302
O11 0.00078 -0.00013 0.00162
O12 -0.00043 -0.00899 -0.00049
O13 -0.00198 -0.00109 -0.00110
O14 0.00146 -0.00093 -0.00079
O15 -0.00151 -0.00724 0.00194
O16 -0.00132 -0.00182 0.00010
O17 0.00204 -0.00452 -0.00118
O18 0.00060 0.00008 0.00327
O19 -0.00126 -0.04456 -0.04188
O20 -0.04645 -0.02675 0.02003
O21 0.03802 -0.01909 0.01509
Sr1 -0.00071 0.00044 0.00270
Sr2 -0.00133 -0.00103 0.00271
Sn1 -0.00229 0.02259 -0.00280

O4 moved by 0.00478 0.00293 0.01391; energy -26997.442184
B1 0.00160 -0.00509 -0.02197
B2 0.00416 0.01455 0.00285
B3 0.00034 -0.00132 -0.01002
B4 0.00344 0.01073 0.06924
B5 -0.01409 -0.00570 0.02808
B6 -0.01261 0.01234 -0.01595
B7 -0.00999 0.00219 -0.00581
B8 -0.01445 0.01870 0.00720
B9 -0.01042 -0.00993 -0.01184
B10 0.03005 0.00990 0.09441
B11 0.03891 0.00082 0.04819
B12 0.00220 0.00376 -0.00880
O1 -0.00351 -0.00354 0.00898
O2 0.02129 -0.02156 0.05766
O3 -0.04637 0.01944 0.05078
O4 -0.14398 -0.06889 -0.43696
O5 0.00188 0.00657 0.00953
O6 -0.03008 -0.00764 0.02961
O7 0.03762 -0.01104 0.07173
O8 0.06035 0.03022 0.01540
O9 0.03222 -0.01261 -0.01733
O10 0.00033 -0.00205 -0.01028
O11 0.00239 -0.00375 0.00443
O12 0.00338 0.00207 -0.00279
O13 0.00684 0.00109 0.01558
O14 0.00009 0.00007 0.00327
O15 0.00149 -0.00395 -0.00342
O16 -0.00072 -0.00460 0.00599
O17 -0.00148 0.00033 0.00761
O18 0.00427 -0.00180 0.00313
O19 -0.00146 0.05442 0.03087
O20 0.01015 0.00822 -0.01742
O21 0.02255 -0.01921 -0.00307
Sr1 0.00197 -0.00379 -0.01733
Sr2 -0.00111 -0.00450 0.00157
Sn1 0.00277 -0.00445 0.01685

O4 moved by -0.00478 -0.00293 -0.01391; energy -26997.442149
B1 -0.00193 0.00422 0.02192
B2 -0.00451 -0.01469 -0.00370
B3 -0.00083 0.00098 0.00960
B4 0.00509 -0.01315 -0.06206
B5 0.01238 0.00548 -0.02783
B6 0.01198 -0.01312 0.01470
B7 0.00936 -0.00225 0.00565
B8 0.01347 -0.01927 -0.00717
B9 0.01063 0.00884 0.01091
B10 -0.02976 -0.01093 -0.09394
B11 -0.03821 -0.00418 -0.06131
B12 -0.00120 -0.00412 0.00862
O1 0.00312 0.00368 -0.00889
O2 -0.02007 0.02124 -0.05564
O3 0.04542 -0.01925 -0.05118
O4 0.13386 0.07582 0.44620
O5 -0.00195 -0.00608 -0.00982
O6 0.02978 0.00711 -0.02983
O7 -0.03796 0.01169 -0.07488
O8 -0.05886 -0.02953 -0.01563
O9 -0.03180 0.01273 0.01716
O10 0.00037 0.00260 0.01117
O11 -0.00119 0.00436 -0.00395
O12 -0.00286 -0.00200 0.00260
O13 -0.00654 -0.00072 -0.01495
O14 0.00037 0.00049 -0.00382
O15 -0.00172 0.00419 0.00379
O16 -0.00020 0.00471 -0.00558
O17 0.00132 -0.00016 -0.00710
O18 -0.00335 0.00221 -0.00369
O19 0.00194 -0.05494 -0.03126
O20 -0.01060 -0.00763 0.01768
O21 -0.02187 0.01890 0.00295
Sr1 -0.00177 0.00404 0.01712
Sr2 0.00076 0.00408 -0.00119
Sn1 -0.00263 0.00464 -0.01669

O5 moved by 0.01500 0.00000 0.00000; energy -26997.444089
B1 0.09371 0.03527 0.03469
B2 0.00230 0.00232 0.00170
B3 0.06713 -0.01562 0.00633
B4 0.00041 0.00220 0.00542
B5 -0.00377 -0.00222 0.00264
B6 -0.00682 -0.00623 0.00432
B7 -0.00288 -0.00079 -0.00031
B8 0.00452 -0.00447 -0.00353
B9 -0.00616 0.00138 -0.00525
B10 0.00241 -0.00459 -0.01019
B11 -0.00804 0.00119 -0.00130
B12 -0.01715 -0.00453 0.00384
O1 0.02553 0.05242 -0.00066
O2 -0.00933 -0.01108 -0.00996
O3 0.01555 0.01758 0.04659
O4 -0.00088 0.00106 0.00222
O5 -0.21202 -0.07323 -0.09489
O6 0.00434 -0.00125 -0.00383
O7 0.00840 0.00286 0.01298
O8 0.00308 -0.00027 -0.00579
O9 0.00097 -0.00041 0.00356
O10 -0.00035 0.00061 -0.00020
O11 -0.01030 0.00060 0.00081
O12 0.00185 0.00087 -0.00032
O13 0.00844 -0.00867 0.00705
O14 0.01838 -0.04409 0.00711
O15 -0.00035 0.00052 0.00131
O16 0.01250 0.05333 -0.00559
O17 0.00547 0.00051 -0.00305
O18 0.01001 0.00039 -0.00021
O19 0.00229 -0.00011 0.00121
O20 0.00014 0.00346 0.00218
O21 0.00153 -0.00142 -0.00068
Sr1 -0.02145 0.00218 0.00137
Sr2 0.00614 -0.00038 0.00254
Sn1 0.00445 0.00065 -0.00216

O5 moved by -0.01500 0.00000 0.00000; energy -26997.444105
B1 -0.09360 -0.03949 -0.03677
B2 -0.00275 -0.00242 -0.00245
B3 -0.06622 0.01419 -0.00656
B4 -0.00001 -0.00276 -0.00483
B5 0.00218 0.00195 -0.00247
B6 0.00642 0.00551 -0.00557
B7 0.00248 0.00083 -0.00006
B8 -0.00551 0.00393 0.00400
B9 0.00633 -0.00245 0.00431
B10 -0.00207 0.00404 0.01090
B11 0.00760 -0.00089 0.00287
B12 0.01818 0.00427 -0.00404
O1 -0.02608 -0.05327 0.00082
O2 0.01004 0.01152 0.01024
O3 -0.01549 -0.01799 -0.04804
O4 0.00120 -0.00022 -0.00235
O5 0.20886 0.07880 0.09740
O6 -0.00514 0.00070 0.00399
O7 -0.00735 -0.00243 -0.01346
O8 -0.00278 0.00045 0.00532
O9 -0.00083 0.00056 -0.00404
O10 0.00104 -0.00003 0.00098
O11 0.01149 -0.00033 -0.00070
O12 -0.00139 -0.00088 0.00012
O13 -0.00815 0.00885 -0.00645
O14 -0.01780 0.04518 -0.00782
O15 0.00014 -0.00024 -0.00103
O16 -0.01355 -0.05279 0.00592
O17 -0.00563 -0.00032 0.00360
O18 -0.00916 -0.00002 -0.00027
O19 -0.00208 0.00050 -0.00105
O20 -0.00139 -0.00346 -0.00177
O21 -0.00084 0.00120 0.00071
Sr1 0.02283 -0.00191 -0.00172
Sr2 -0.00649 -0.00008 -0.00211
Sn1 -0.00445 -0.00047 0.00232

O5 moved by 0.00024 0.01500 0.00000; energy -26997.440511
B1 0.04178 0.13727 0.05436
B2 0.01832 0.00011 -0.00741
B3 -0.01602 0.22349 0.00665
B4 0.00715 0.00722 -0.01536
B5 -0.00125 0.00298 -0.00436
B6 0.00436 -0.04008 0.00989
B7 0.00221 -0.00382 0.00371
B8 -0.01396 0.00274 -0.01451
B9 0.00096 -0.00547 0.00550
B10 -0.00168 -0.00429 -0.01127
B11 -0.00206 0.00273 -0.00410
B12 0.00021 -0.03908 -0.01356
O1 0.06465 0.08923 0.00094
O2 -0.02361 0.05979 0.04043
O3 0.01602 -0.00354 0.02727
O4 0.00047 -0.00005 0.00678
O5 -0.07370 -0.69139 -0.14626
O6 -0.00346 -0.00489 0.00219
O7 0.00684 -0.00466 0.00634
O8 -0.00253 -0.00531 0.00240
O9 0.00218 -0.00234 0.00789
O10 -0.00265 0.00194 0.00757
O11 -0.00836 0.04227 0.05217
O12 -0.00013 0.00003 -0.00118
O13 -0.01130 0.02082 -0.00629
O14 -0.05013 0.07148 -0.01061
O15 0.00355 0.00365 0.00050
O16 0.05089 0.09777 -0.01683
O17 -0.00291 0.00970 -0.00173
O18 0.00220 0.01069 -0.00054
O19 0.00114 0.00049 -0.00074
O20 -0.00086 0.00345 0.00027
O21 -0.00405 0.00234 0.00367
Sr1 -0.00444 0.01473 0.00272
Sr2 -0.00016 0.00144 0.00829
Sn1 0.00037 -0.00143 0.00518

O5 moved by -0.00024 -0.01500 0.00000; energy -26997.440605
B1 -0.05052 -0.15137 -0.06532
B2 -0.01841 -0.00003 0.00650
B3 0.01299 -0.19214 -0.00412
B4 -0.00680 -0.00800 0.01605
B5 -0.00035 -0.00312 0.00440
B6 -0.00475 0.03901 -0.01124
B7 -0.00266 0.00387 -0.00394
B8 0.01262 -0.00301 0.01473
B9 -0.00078 0.00429 -0.00650
B10 0.00204 0.00360 0.01179
B11 0.00163 -0.00254 0.00569
B12 0.00059 0.03854 0.01329
O1 -0.06662 -0.09046 -0.00084
O2 0.02471 -0.06029 -0.04133
O3 -0.01549 0.00402 -0.02707
O4 -0.00020 0.00094 -0.00690
O5 0.08502 0.67137 0.15339
O6 0.00268 0.00418 -0.00218
O7 -0.00594 0.00484 -0.00721
O8 0.00280 0.00552 -0.00269
O9 -0.00199 0.00241 -0.00820
O10 0.00327 -0.00136 -0.00661
O11 0.00931 -0.04081 -0.05019
O12 0.00058 -0.00010 0.00098
O13 0.01182 -0.02051 0.00704
O14 0.04955 -0.06978 0.00971
O15 -0.00369 -0.00337 -0.00018
O16 -0.05037 -0.09526 0.01680
O17 0.00269 -0.00952 0.00240
O18 -0.00133 -0.01018 -0.00007
O19 -0.00092 -0.00002 0.00091
O20 -0.00035 -0.00334 0.00014
O21 0.00478 -0.00254 -0.00373
Sr1 0.00471 -0.01434 -0.00304
Sr2 -0.00025 -0.00217 -0.00759
Sn1 -0.00032 0.00169 -0.00491

O5 moved by 0.00478 0.00293 0.01391; energy -26997.442908
B1 0.07153 0.08320 0.11833
B2 0.01500 -0.00373 -0.00671
B3 0.02354 0.04912 0.06862
B4 0.00441 0.00088 -0.01163
B5 -0.00214 0.00314 -0.00887
B6 0.00409 -0.01367 0.01310
B7 -0.00129 -0.00211 0.00064
B8 -0.00766 -0.00441 -0.01734
B9 -0.00229 -0.00137 -0.00072
B10 0.00382 -0.00810 -0.02400
B11 -0.00428 0.00607 -0.00981
B12 -0.00491 -0.00996 0.00291
O1 0.02018 0.03013 -0.01523
O2 -0.01866 0.04181 0.01697
O3 0.04435 0.02904 0.07133
O4 -0.00109 0.00119 0.01184
O5 -0.16711 -0.28627 -0.27774
O6 -0.00506 -0.00149 0.00443
O7 0.01654 0.00237 0.01918
O8 -0.00284 -0.00292 0.00508
O9 0.00152 -0.00208 0.01351
O10 -0.00269 0.00063 0.01042
O11 -0.00906 0.04896 0.03750
O12 0.00140 -0.00005 0.00138
O13 0.00331 -0.00527 -0.00410
O14 0.00479 -0.01540 -0.01118
O15 0.00423 0.00356 0.00548
O16 0.01128 0.03196 -0.01899
O17 0.00053 0.00402 -0.00431
O18 0.00289 0.00312 -0.00306
O19 0.00043 -0.00171 0.00329
O20 0.00117 0.00552 0.00496
O21 -0.00275 0.00152 0.00497
Sr1 -0.00810 0.00549 0.01272
Sr2 0.00347 0.00346 -0.00225
Sn1 0.00150 0.00337 -0.01074

O5 moved by -0.00478 -0.00293 -0.01391; energy -26997.442844
B1 -0.07868 -0.09849 -0.12609
B2 -0.01532 0.00369 0.00602
B3 -0.02397 -0.04838 -0.06890
B4 -0.00414 -0.00151 0.01236
B5 0.00060 -0.00345 0.00900
B6 -0.00460 0.01318 -0.01469
B7 0.00091 0.00220 -0.00114
B8 0.00662 0.00386 0.01786
B9 0.00247 0.00030 -0.00007
B10 -0.00364 0.00768 0.02497
B11 0.00375 -0.00574 0.01149
B12 0.00578 0.00987 -0.00294
O1 -0.02056 -0.02997 0.01574
O2 0.01995 -0.04254 -0.01702
O3 -0.04621 -0.03023 -0.07426
O4 0.00148 -0.00036 -0.01204
O5 0.17513 0.30256 0.28562
O6 0.00433 0.00091 -0.00445
O7 -0.01507 -0.00189 -0.01937
O8 0.00316 0.00317 -0.00546
O9 -0.00142 0.00226 -0.01412
O10 0.00333 -0.00008 -0.00962
O11 0.00995 -0.04728 -0.03653
O12 -0.00097 0.00005 -0.00150
O13 -0.00315 0.00564 0.00455
O14 -0.00386 0.01525 0.01087
O15 -0.00439 -0.00325 -0.00524
O16 -0.01275 -0.03270 0.01929
O17 -0.00071 -0.00386 0.00479
O18 -0.00196 -0.00281 0.00268
O19 -0.00021 0.00208 -0.00320
O20 -0.00243 -0.00564 -0.00456
O21 0.00350 -0.00175 -0.00496
Sr1 0.00852 -0.00535 -0.01312
Sr2 -0.00388 -0.00415 0.00318
Sn1 -0.00150 -0.00324 0.01085

O6 moved by 0.01500 0.00000 0.00000; energy -26997.442349
B1 0.00086 0.00182 0.00594
B2 0.09017 0.04821 -0.00702
B3 -0.00464 0.00261 0.01708
B4 0.01202 -0.00242 0.00549
B5 -0.00589 0.00179 -0.00950
B6 -0.00077 -0.00339 -0.00091
B7 -0.00247 -0.00129 -0.00026
B8 -0.03107 0.02675 -0.00425
B9 -0.00535 -0.01022 -0.01067
B10 -0.01473 0.00267 0.00260
B11 0.15041 0.03040 -0.04039
B12 0.00513 -0.00211 -0.00244
O1 -0.00309 -0.00123 -0.00158
O2 -0.00065 0.00070 -0.00286
O3 0.00180 -0.00130 -0.00488
O4 0.02083 0.00322 -0.03967
O5 0.00473 -0.00291 -0.00619
O6 -0.44028 -0.18138 0.10083
O7 0.10648 -0.00621 -0.00201
O8 -0.00173 -0.00160 0.00193
O9 0.01206 -0.00281 0.00003
O10 -0.00554 0.02203 0.01443
O11 0.07537 0.04922 -0.02272
O12 0.00170 0.00024 0.00144
O13 0.00347 0.00274 0.00270
O14 -0.00193 0.00178 -0.00391
O15 0.00988 0.00125 0.00194
O16 0.00433 0.00099 -0.00369
O17 -0.01274 -0.01071 0.01087
O18 0.00021 0.00093 -0.00032
O19 0.01365 0.04976 -0.00623
O20 0.00353 0.00265 -0.00070
O21 -0.00229 0.00018 0.00287
Sr1 0.00391 0.00061 -0.00478
Sr2 0.01280 -0.02035 0.00139
Sn1 -0.00014 -0.00260 0.00539

O6 moved by -0.01500 0.00000 0.00000; energy -26997.442273
B1 -0.00139 -0.00251 -0.00623
B2 -0.09039 -0.04588 0.00617
B3 0.00421 -0.00295 -0.01747
B4 -0.01180 0.00181 -0.00488
B5 0.00452 -0.00219 0.00978
B6 0.00027 0.00253 -0.00036
B7 0.00211 0.00137 -0.00014
B8 0.03007 -0.02763 0.00454
B9 0.00529 0.00932 0.01002
B10 0.01504 -0.00319 -0.00191
B11 -0.16675 -0.03969 0.05060
B12 -0.00400 0.00180 0.00199
O1 0.00265 0.00131 0.00177
O2 0.00141 -0.00036 0.00319
O3 -0.00175 0.00119 0.00426
O4 -0.02046 -0.00242 0.04022
O5 -0.00475 0.00339 0.00587
O6 0.45695 0.19002 -0.10941
O7 -0.10916 0.00647 0.00128
O8 0.00204 0.00185 -0.00232
O9 -0.01189 0.00307 -0.00027
O10 0.00570 -0.02193 -0.01392
O11 -0.07276 -0.04694 0.02227
O12 -0.00131 -0.00027 -0.00167
O13 -0.00313 -0.00241 -0.00218
O14 0.00232 -0.00121 0.00345
O15 -0.01004 -0.00092 -0.00165
O16 -0.00523 -0.00083 0.00409
O17 0.01295 0.01007 -0.01007
O18 0.00067 -0.00053 -0.00011
O19 -0.01353 -0.05047 0.00654
O20 -0.00480 -0.00267 0.00114
O21 0.00300 -0.00039 -0.00286
Sr1 -0.00379 -0.00042 0.00439
Sr2 -0.01235 0.01884 -0.00087
Sn1 0.00013 0.00281 -0.00528

O6 moved by 0.00024 0.01500 0.00000; energy -26997.441539
B1 0.00134 -0.00010 -0.00007
B2 0.05263 0.22401 0.00893
B3 -0.00316 0.00722 0.01281
B4 0.00369 0.00336 0.00631
B5 -0.01209 0.00954 -0.01810
B6 0.00133 -0.00462 -0.00045
B7 0.00157 -0.00461 0.00338
B8 -0.01556 0.00832 -0.00890
B9 0.01022 -0.03148 -0.02856
B10 -0.00641 0.00136 0.00062
B11 0.03461 0.09189 -0.01356
B12 -0.00910 -0.00678 0.01648
O1 0.00353 0.00997 0.00123
O2 -0.00031 0.00040 -0.00114
O3 0.00156 -0.00062 -0.00239
O4 0.00837 -0.00866 -0.00969
O5 -0.00093 -0.00435 -0.00019
O6 -0.19810 -0.55280 0.05856
O7 0.01225 -0.02353 0.00104
O8 -0.00161 -0.00418 0.00371
O9 0.00634 -0.00457 0.00138
O10 0.02628 0.05692 0.04032
O11 0.05734 0.02206 -0.01549
O12 0.00372 0.00272 0.00482
O13 -0.00303 0.00613 0.00541
O14 0.00202 0.00011 -0.00514
O15 0.00586 0.01381 0.00372
O16 0.00207 0.00056 -0.00367
O17 -0.02043 0.07303 -0.03539
O18 -0.00091 0.00225 -0.00472
O19 0.05284 0.09496 -0.01167
O20 -0.00025 0.00157 -0.00232
O21 -0.00265 0.00395 -0.00684
Sr1 -0.00047 0.00570 -0.00448
Sr2 -0.01340 0.01350 -0.00295
Sn1 0.00086 -0.00703 0.00696

O6 moved by -0.00024 -0.01500 0.00000; energy -26997.441683
B1 -0.00193 -0.00074 -0.00011
B2 -0.04189 -0.19692 -0.01037
B3 0.00258 -0.00735 -0.01308
B4 -0.00316 -0.00403 -0.00545
B5 0.01035 -0.00948 0.01794
B6 -0.00172 0.00371 -0.00075
B7 -0.00196 0.00460 -0.00367
B8 0.01415 -0.00824 0.00915
B9 -0.00988 0.03011 0.02741
B10 0.00640 -0.00191 0.00022
B11 -0.03944 -0.09311 0.01711
B12 0.00994 0.00642 -0.01640
O1 -0.00378 -0.00976 -0.00121
O2 0.00102 0.00000 0.00133
O3 -0.00146 0.00047 0.00160
O4 -0.00743 0.00963 0.00880
O5 0.00087 0.00479 0.00001
O6 0.18756 0.52544 -0.05922
O7 -0.00982 0.02376 -0.00175
O8 0.00186 0.00430 -0.00404
O9 -0.00610 0.00452 -0.00185
O10 -0.02495 -0.05499 -0.03824
O11 -0.05435 -0.02120 0.01549
O12 -0.00322 -0.00273 -0.00491
O13 0.00318 -0.00565 -0.00492
O14 -0.00153 0.00038 0.00457
O15 -0.00609 -0.01366 -0.00335
O16 -0.00295 -0.00043 0.00403
O17 0.01962 -0.07062 0.03463
O18 0.00174 -0.00182 0.00411
O19 -0.05421 -0.09643 0.01266
O20 -0.00092 -0.00145 0.00269
O21 0.00329 -0.00407 0.00684
Sr1 0.00072 -0.00543 0.00403
Sr2 0.01435 -0.01528 0.00352
Sn1 -0.00079 0.00719 -0.00685

O6 moved by 0.00478 0.00293 0.01391; energy -26997.444382
B1 0.00105 -0.00182 -0.00855
B2 0.02739 0.05577 0.06694
B3 0.00206 0.00391 0.00308
B4 -0.00137 0.00018 -0.01181
B5 -0.00946 0.00267 -0.01490
B6 -0.00080 0.00056 -0.00472
B7 -0.00346 -0.00058 -0.00672
B8 -0.00869 0.00915 0.00946
B9 -0.00624 -0.00298 0.00288
B10 0.00957 -0.00151 -0.00408
B11 0.01777 0.01777 0.05998
B12 -0.00050 -0.00003 -0.00497
O1 -0.00278 0.00206 0.00399
O2 -0.00044 -0.00028 0.00593
O3 -0.00137 0.00183 0.00819
O4 -0.03906 -0.00612 0.03269
O5 -0.00230 0.00045 0.00321
O6 -0.08252 -0.11169 -0.13372
O7 0.04501 -0.00557 -0.01560
O8 0.00175 0.00074 0.00854
O9 0.00762 -0.00019 -0.00218
O10 0.01868 0.05632 0.01690
O11 0.00772 0.00139 -0.01507
O12 0.00304 0.00049 0.00564
O13 0.00261 0.00133 0.00098
O14 -0.00179 -0.00115 0.00298
O15 0.00268 0.00175 -0.00359
O16 0.00086 -0.00194 0.00072
O17 0.00147 -0.02608 -0.00094
O18 0.00174 0.00049 0.00471
O19 0.00870 0.01733 -0.01865
O20 -0.00248 -0.00180 0.00155
O21 0.00215 -0.00448 0.00773
Sr1 -0.00207 -0.00084 -0.00977
Sr2 0.00063 -0.00503 0.00979
Sn1 0.00288 -0.00209 -0.00062

O6 moved by -0.00478 -0.00293 -0.01391; energy -26997.444380
B1 -0.00165 0.00111 0.00834
B2 -0.02751 -0.05538 -0.06939
B3 -0.00260 -0.00429 -0.00363
B4 0.00185 -0.00074 0.01249
B5 0.00787 -0.00295 0.01508
B6 0.00034 -0.00144 0.00340
B7 0.00302 0.00061 0.00635
B8 0.00753 -0.00957 -0.00894
B9 0.00632 0.00188 -0.00386
B10 -0.00936 0.00095 0.00489
B11 -0.01694 -0.01749 -0.05946
B12 0.00160 -0.00032 0.00459
O1 0.00242 -0.00205 -0.00385
O2 0.00118 0.00063 -0.00565
O3 0.00146 -0.00195 -0.00891
O4 0.03883 0.00682 -0.03255
O5 0.00231 0.00005 -0.00344
O6 0.08087 0.10958 0.13572
O7 -0.04399 0.00601 0.01523
O8 -0.00151 -0.00056 -0.00900
O9 -0.00734 0.00037 0.00176
O10 -0.01779 -0.05455 -0.01593
O11 -0.00658 -0.00090 0.01555
O12 -0.00258 -0.00051 -0.00585
O13 -0.00232 -0.00097 -0.00036
O14 0.00227 0.00175 -0.00349
O15 -0.00284 -0.00146 0.00383
O16 -0.00182 0.00213 -0.00026
O17 -0.00157 0.02613 0.00185
O18 -0.00087 -0.00009 -0.00516
O19 -0.00841 -0.01675 0.01906
O20 0.00124 0.00181 -0.00116
O21 -0.00145 0.00417 -0.00759
Sr1 0.00203 0.00101 0.00886
Sr2 -0.00112 0.00473 -0.00942
Sn1 -0.00287 0.00225 0.00088

O7 moved by 0.01500 0.00000 0.00000; energy -26997.441961
B1 -0.00168 -0.00614 -0.00302
B2 -0.02880 -0.02997 0.01040
B3 -0.00205 0.00101 -0.01581
B4 -0.01061 -0.00034 -0.00656
B5 -0.01676 0.00843 0.00278
B6 0.00046 0.00328 0.00012
B7 -0.00261 0.00179 -0.00034
B8 0.11652 -0.07515 -0.02740
B9 0.00986 0.01275 0.00662
B10 0.01990 -0.00747 0.00594
B11 0.16610 -0.03952 0.06510
B12 -0.00304 0.00041 0.00221
O1 0.00265 0.00045 -0.00011
O2 0.00095 -0.00015 0.00348
O3 -0.00201 0.00118 0.00009
O4 0.00874 -0.00187 0.03819
O5 0.00785 0.00648 0.01278
O6 0.10920 0.00902 0.00920
O7 -0.49819 0.23932 -0.06366
O8 0.00646 0.00231 -0.00320
O9 0.03060 -0.02837 -0.05428
O10 0.00744 0.00307 0.00106
O11 0.06960 -0.04055 0.00893
O12 0.00111 -0.00475 -0.00264
O13 -0.00372 -0.00255 -0.00287
O14 0.00366 -0.00052 0.00234
O15 -0.01854 -0.00481 0.00080
O16 -0.00350 -0.00313 0.00388
O17 0.00635 0.00209 -0.00361
O18 0.00095 -0.00072 -0.00085
O19 0.01609 -0.05114 0.01205
O20 -0.00314 0.00171 -0.00133
O21 0.00364 -0.00190 0.00143
Sr1 0.00668 -0.00124 0.00150
Sr2 -0.00512 0.00364 0.00152
Sn1 0.00496 0.00334 -0.00481

O7 moved by -0.01500 0.00000 0.00000; energy -26997.442015
B1 0.00107 0.00541 0.00281
B2 0.02854 0.02958 -0.01115
B3 0.00138 -0.00132 0.01545
B4 0.01104 -0.00029 0.00721
B5 0.01509 -0.00860 -0.00268
B6 -0.00091 -0.00411 -0.00145
B7 0.00219 -0.00175 -0.00003
B8 -0.12093 0.08202 0.03079
B9 -0.00937 -0.01368 -0.00764
B10 -0.01959 0.00692 -0.00509
B11 -0.15107 0.03145 -0.05328
B12 0.00409 -0.00075 -0.00239
O1 -0.00301 -0.00033 0.00019
O2 -0.00020 0.00048 -0.00319
O3 0.00206 -0.00129 -0.00077
O4 -0.00879 0.00272 -0.03820
O5 -0.00789 -0.00604 -0.01325
O6 -0.10644 -0.00959 -0.00881
O7 0.48537 -0.23758 0.04890
O8 -0.00620 -0.00214 0.00282
O9 -0.03035 0.02891 0.05468
O10 -0.00676 -0.00246 -0.00012
O11 -0.06968 0.04273 -0.00904
O12 -0.00065 0.00474 0.00247
O13 0.00394 0.00301 0.00352
O14 -0.00319 0.00107 -0.00289
O15 0.01842 0.00401 -0.00089
O16 0.00264 0.00325 -0.00337
O17 -0.00666 -0.00180 0.00411
O18 -0.00011 0.00113 0.00037
O19 -0.01593 0.05053 -0.01152
O20 0.00190 -0.00171 0.00172
O21 -0.00296 0.00170 -0.00138
Sr1 -0.00626 0.00141 -0.00199
Sr2 0.00413 -0.00449 -0.00103
Sn1 -0.00487 -0.00313 0.00509

O7 moved by 0.00024 0.01500 0.00000; energy -26997.442597
B1 -0.00037 -0.00020 -0.00154
B2 0.01068 0.00619 -0.00927
B3 0.00117 0.00615 0.01143
B4 0.00371 -0.00030 0.00301
B5 0.00694 -0.00557 -0.00266
B6 -0.00227 -0.00703 -0.00458
B7 -0.00019 -0.00254 0.00058
B8 -0.08202 0.18711 0.06088
B9 -0.01773 -0.03646 0.00192
B10 -0.00876 0.00798 -0.00102
B11 -0.02963 0.08941 -0.01321
B12 0.00131 -0.00410 0.00179
O1 0.00007 0.00223 0.00139
O2 0.00026 0.00114 0.00019
O3 0.00200 -0.00023 0.00153
O4 -0.00338 -0.00870 -0.00890
O5 0.00282 -0.00444 0.00256
O6 -0.00562 -0.02376 0.00100
O7 0.23698 -0.41704 -0.06822
O8 -0.00426 -0.00154 0.00166
O9 -0.01955 0.00068 0.03028
O10 -0.00278 0.00334 0.00105
O11 -0.04599 0.01899 -0.00842
O12 -0.00023 0.00230 0.00174
O13 0.00186 0.01489 0.00718
O14 -0.00165 0.00029 -0.00255
O15 0.00153 0.08705 0.02566
O16 0.00005 0.00496 -0.00539
O17 -0.00051 0.00753 0.00036
O18 0.00038 0.00169 -0.00012
O19 -0.04181 0.07054 -0.01889
O20 0.00054 0.00070 -0.00205
O21 -0.00003 0.00023 -0.00219
Sr1 -0.00075 0.00611 -0.00288
Sr2 0.00318 -0.00003 0.00035
Sn1 -0.00595 -0.00756 -0.00269

O7 moved by -0.00024 -0.01500 0.00000; energy -26997.442667
B1 -0.00022 -0.00061 0.00133
B2 -0.01078 -0.00582 0.00828
B3 -0.00171 -0.00633 -0.01174
B4 -0.00315 -0.00038 -0.00224
B5 -0.00859 0.00543 0.00274
B6 0.00185 0.00610 0.00342
B7 -0.00017 0.00259 -0.00093
B8 0.06836 -0.17236 -0.05325
B9 0.01767 0.03518 -0.00267
B10 0.00885 -0.00855 0.00185
B11 0.03170 -0.08973 0.01601
B12 -0.00029 0.00371 -0.00196
O1 -0.00042 -0.00206 -0.00129
O2 0.00044 -0.00072 0.00001
O3 -0.00193 0.00012 -0.00222
O4 0.00332 0.00968 0.00809
O5 -0.00272 0.00495 -0.00266
O6 0.00361 0.02303 -0.00108
O7 -0.22419 0.40213 0.05855
O8 0.00452 0.00171 -0.00203
O9 0.01989 -0.00116 -0.03074
O10 0.00344 -0.00285 -0.00018
O11 0.04588 -0.01811 0.00865
O12 0.00065 -0.00239 -0.00192
O13 -0.00160 -0.01478 -0.00693
O14 0.00208 0.00024 0.00201
O15 -0.00181 -0.08418 -0.02433
O16 -0.00100 -0.00481 0.00571
O17 0.00041 -0.00732 0.00015
O18 0.00049 -0.00128 -0.00041
O19 0.04348 -0.07136 0.01967
O20 -0.00176 -0.00065 0.00250
O21 0.00069 -0.00038 0.00219
Sr1 0.00099 -0.00584 0.00256
Sr2 -0.00387 -0.00089 0.00016
Sn1 0.00591 0.00773 0.00267

O7 moved by 0.00478 0.00293 0.01391; energy -26997.442956
B1 -0.00241 -0.00879 -0.01024
B2 -0.01102 -0.00825 0.01083
B3 -0.00706 0.00508 -0.00608
B4 -0.01727 0.00378 -0.01209
B5 0.00838 -0.01045 -0.00133
B6 -0.00004 0.00630 -0.00693
B7 0.00085 0.00074 -0.00591
B8 -0.00405 0.06475 0.10018
B9 -0.00044 -0.00062 0.01419
B10 0.01018 0.00115 -0.01464
B11 0.10120 -0.01191 0.11847
B12 -0.00120 0.00047 -0.00107
O1 0.00077 0.00119 0.00151
O2 0.00212 -0.00270 0.01070
O3 -0.00005 0.00282 0.01141
O4 0.04511 -0.00919 0.07199
O5 0.01504 0.00734 0.01803
O6 0.03123 -0.00062 -0.01223
O7 -0.16571 -0.06003 -0.32187
O8 0.00143 0.00289 0.00691
O9 -0.04433 0.02755 0.03399
O10 0.00015 0.00234 -0.00501
O11 0.03685 -0.02420 -0.00688
O12 -0.00009 0.00248 0.00364
O13 -0.00128 0.00775 0.00093
O14 0.00216 -0.00186 0.00234
O15 -0.00553 0.03101 -0.00503
O16 0.00134 -0.00706 0.00891
O17 0.00212 -0.00171 -0.00398
O18 -0.00032 -0.00002 0.00426
O19 0.00367 -0.01199 -0.01196
O20 -0.00370 -0.00348 0.00352
O21 0.00341 -0.00306 0.00161
Sr1 0.00242 -0.00113 -0.00107
Sr2 -0.00286 -0.00043 0.00948
Sn1 -0.00103 -0.00012 -0.00662

O7 moved by -0.00478 -0.00293 -0.01391; energy -26997.442979
B1 0.00186 0.00811 0.00997
B2 0.01063 0.00823 -0.01157
B3 0.00651 -0.00545 0.00543
B4 0.01736 -0.00433 0.01272
B5 -0.01009 0.01020 0.00156
B6 -0.00045 -0.00716 0.00559
B7 -0.00127 -0.00067 0.00555
B8 0.00220 -0.06481 -0.10106
B9 0.00065 -0.00037 -0.01523
B10 -0.00960 -0.00177 0.01557
B11 -0.09288 0.00744 -0.11443
B12 0.00223 -0.00079 0.00077
O1 -0.00115 -0.00112 -0.00133
O2 -0.00135 0.00301 -0.01029
O3 0.00006 -0.00295 -0.01217
O4 -0.04328 0.00968 -0.06941
O5 -0.01554 -0.00695 -0.01877
O6 -0.03191 0.00001 0.01202
O7 0.15877 0.06501 0.31886
O8 -0.00106 -0.00262 -0.00730
O9 0.04360 -0.02714 -0.03421
O10 0.00052 -0.00176 0.00578
O11 -0.03585 0.02495 0.00740
O12 0.00056 -0.00253 -0.00386
O13 0.00156 -0.00751 -0.00034
O14 -0.00168 0.00243 -0.00282
O15 0.00517 -0.03077 0.00497
O16 -0.00232 0.00732 -0.00857
O17 -0.00232 0.00187 0.00458
O18 0.00120 0.00042 -0.00474
O19 -0.00362 0.01227 0.01205
O20 0.00241 0.00348 -0.00313
O21 -0.00266 0.00280 -0.00160
Sr1 -0.00174 0.00129 0.00008
Sr2 0.00242 -0.00008 -0.00903
Sn1 0.00110 0.00031 0.00694

O8 moved by 0.01500 0.00000 0.00000; energy -26997.443072
B1 -0.01508 0.00759 0.00218
B2 0.00134 0.00131 0.00221
B3 -0.00244 0.00263 0.00256
B4 0.10662 0.08081 0.00656
B5 0.09920 0.05518 -0.05163
B6 0.01375 -0.00819 0.00702
B7 0.00623 -0.01627 -0.00167
B8 -0.00473 -0.00630 0.01730
B9 -0.00068 -0.00359 0.00014
B10 -0.02791 0.01208 0.00327
B11 0.00280 -0.00034 -0.01752
B12 -0.00197 -0.00160 -0.00065
O1 0.00395 -0.00010 -0.00154
O2 0.02529 0.04273 -0.03410
O3 0.01788 -0.00334 0.00402
O4 0.05554 0.02616 0.03890
O5 0.00292 -0.00245 -0.00376
O6 -0.00224 -0.00198 0.00278
O7 0.00685 -0.00433 -0.00029
O8 -0.34729 -0.26671 0.07917
O9 0.05330 0.00018 -0.05567
O10 -0.01311 -0.00403 -0.00064
O11 0.00010 0.00028 -0.00326
O12 0.02982 0.06151 -0.00314
O13 -0.00220 0.00035 -0.00258
O14 0.00281 0.00074 -0.00091
O15 0.00443 0.00551 -0.00036
O16 -0.00285 0.00472 -0.00151
O17 -0.00036 0.00138 -0.00068
O18 -0.00207 0.00054 0.00247
O19 -0.00023 0.00347 0.00412
O20 0.01124 0.00285 -0.00194
O21 -0.01883 0.00466 0.00152
Sr1 0.00998 0.00459 0.00687
Sr2 0.00049 -0.00016 0.00279
Sn1 -0.01250 0.00013 -0.00205

O8 moved by -0.01500 0.00000 0.00000; energy -26997.443069
B1 0.01449 -0.00828 -0.00255
B2 -0.00167 -0.00154 -0.00317
B3 0.00188 -0.00301 -0.00302
B4 -0.10906 -0.08952 -0.00675
B5 -0.09797 -0.04979 0.04640
B6 -0.01433 0.00736 -0.00830
B7 -0.00635 0.01632 0.00134
B8 0.00369 0.00571 -0.01682
B9 0.00082 0.00253 -0.00105
B10 0.02826 -0.01256 -0.00252
B11 -0.00343 0.00062 0.01926
B12 0.00305 0.00127 0.00041
O1 -0.00433 0.00018 0.00171
O2 -0.02473 -0.04341 0.03513
O3 -0.01753 0.00322 -0.00458
O4 -0.05627 -0.02622 -0.04019
O5 -0.00294 0.00296 0.00359
O6 0.00153 0.00143 -0.00275
O7 -0.00581 0.00466 -0.00052
O8 0.34723 0.26977 -0.07251
O9 -0.05214 -0.00002 0.05376
O10 0.01371 0.00426 0.00222
O11 0.00107 0.00034 0.00372
O12 -0.02916 -0.06044 0.00278
O13 0.00247 0.00002 0.00313
O14 -0.00237 -0.00018 0.00040
O15 -0.00459 -0.00520 0.00064
O16 0.00197 -0.00464 0.00193
O17 0.00022 -0.00119 0.00127
O18 0.00290 -0.00010 -0.00298
O19 0.00049 -0.00312 -0.00402
O20 -0.01258 -0.00284 0.00236
O21 0.01964 -0.00408 -0.00133
Sr1 -0.00974 -0.00430 -0.00692
Sr2 -0.00076 -0.00024 -0.00239
Sn1 0.01239 0.00001 0.00228

O8 moved by 0.00024 0.01500 0.00000; energy -26997.441740
B1 -0.01308 0.01249 0.00727
B2 0.00327 0.01274 0.01162
B3 -0.00115 0.00188 0.00171
B4 0.07212 0.18530 0.02196
B5 0.05410 0.11793 -0.05765
B6 0.00917 -0.01400 0.01296
B7 0.02934 -0.03580 0.00262
B8 -0.00371 0.00183 0.00132
B9 0.00152 -0.00462 0.00271
B10 -0.01186 0.00126 0.00115
B11 0.00180 -0.00168 -0.01212
B12 0.00186 -0.00533 0.00370
O1 0.00431 0.00029 -0.00409
O2 0.04263 0.04207 -0.04171
O3 0.00456 -0.00320 0.00031
O4 0.03241 0.00392 0.02127
O5 -0.00029 -0.00520 -0.00223
O6 -0.00214 -0.00453 0.00223
O7 0.00279 -0.00153 0.00222
O8 -0.26917 -0.51780 0.08159
O9 0.00389 -0.01216 -0.00035
O10 -0.00164 0.01388 -0.05437
O11 0.00322 -0.00258 -0.00446
O12 0.05253 0.08292 -0.00674
O13 -0.00236 0.00123 -0.00480
O14 0.00039 0.00215 0.00114
O15 0.00029 -0.00040 -0.00259
O16 -0.00149 0.00844 -0.00088
O17 -0.00259 0.00205 -0.00528
O18 -0.00551 0.00929 -0.00380
O19 0.00080 0.00463 0.00050
O20 -0.00234 0.01702 -0.00044
O21 -0.00350 0.09255 0.02108
Sr1 0.00539 0.00749 0.00444
Sr2 0.00096 -0.00361 -0.00043
Sn1 -0.00648 -0.00890 0.00010

O8 moved by -0.00024 -0.01500 0.00000; energy -26997.441651
B1 0.01265 -0.01350 -0.00752
B2 -0.00359 -0.01280 -0.01251
B3 0.00062 -0.00214 -0.00220
B4 -0.08652 -0.20576 -0.02499
B5 -0.04941 -0.11307 0.05043
B6 -0.00975 0.01323 -0.01439
B7 -0.03000 0.03590 -0.00311
B8 0.00264 -0.00218 -0.00116
B9 -0.00136 0.00356 -0.00365
B10 0.01233 -0.00202 -0.00033
B11 -0.00222 0.00190 0.01377
B12 -0.00087 0.00500 -0.00399
O1 -0.00473 -0.00013 0.00427
O2 -0.04319 -0.04262 0.04324
O3 -0.00469 0.00314 -0.00106
O4 -0.03230 -0.00275 -0.02156
O5 0.00034 0.00571 0.00193
O6 0.00137 0.00395 -0.00222
O7 -0.00186 0.00193 -0.00289
O8 0.27860 0.53517 -0.07067
O9 -0.00445 0.01223 0.00061
O10 0.00232 -0.01369 0.05471
O11 -0.00199 0.00313 0.00494
O12 -0.05025 -0.08160 0.00623
O13 0.00265 -0.00084 0.00541
O14 0.00008 -0.00164 -0.00161
O15 -0.00052 0.00060 0.00286
O16 0.00056 -0.00836 0.00138
O17 0.00242 -0.00187 0.00585
O18 0.00646 -0.00896 0.00343
O19 -0.00060 -0.00421 -0.00039
O20 0.00116 -0.01684 0.00081
O21 0.00406 -0.09552 -0.02206
Sr1 -0.00514 -0.00735 -0.00470
Sr2 -0.00131 0.00314 0.00094
Sn1 0.00654 0.00925 0.00014

O8 moved by 0.00478 0.00293 0.01391; energy -26997.443275
B1 0.00261 0.00145 -0.00063
B2 -0.00263 -0.00790 -0.01705
B3 0.00291 -0.00304 -0.00741
B4 0.05348 0.08236 0.09004
B5 -0.00228 -0.00924 0.10974
B6 -0.00094 -0.00070 -0.00294
B7 0.01038 -0.00887 0.00969
B8 -0.00003 0.00134 -0.00784
B9 -0.00261 -0.00030 -0.00736
B10 -0.01096 0.00230 0.02155
B11 0.00127 -0.00235 -0.01490
B12 0.00081 0.00053 -0.00527
O1 -0.00013 -0.00180 0.00251
O2 -0.01516 -0.01757 -0.00249
O3 0.00802 -0.00173 -0.00759
O4 0.05363 0.02295 0.01869
O5 -0.00432 0.00076 0.00485
O6 0.00067 0.00192 0.00871
O7 0.00012 0.00020 0.00793
O8 -0.09249 -0.11666 -0.28949
O9 -0.02334 -0.00224 0.00879
O10 -0.00779 -0.03699 0.04888
O11 -0.00179 0.00214 0.00765
O12 0.01796 0.03452 -0.01728
O13 0.00071 -0.00097 0.00552
O14 0.00168 0.00181 -0.00028
O15 -0.00105 -0.00237 0.00186
O16 -0.00339 0.00355 0.00265
O17 0.00227 -0.00003 0.00733
O18 0.00125 -0.00350 -0.00142
O19 0.00141 0.00309 0.00394
O20 0.00435 0.00699 -0.00499
O21 -0.00595 0.04169 -0.00724
Sr1 0.01592 0.00882 0.03018
Sr2 0.00225 0.00052 -0.00599
Sn1 -0.00681 -0.00065 0.00963

O8 moved by -0.00478 -0.00293 -0.01391; energy -26997.443305
B1 -0.00322 -0.00218 0.00047
B2 0.00228 0.00773 0.01616
B3 -0.00343 0.00269 0.00692
B4 -0.05527 -0.08758 -0.08746
B5 0.00239 0.01033 -0.10860
B6 0.00048 -0.00020 0.00172
B7 -0.01078 0.00895 -0.00993
B8 -0.00103 -0.00181 0.00804
B9 0.00279 -0.00077 0.00636
B10 0.01142 -0.00290 -0.02079
B11 -0.00170 0.00266 0.01647
B12 0.00023 -0.00087 0.00504
O1 -0.00021 0.00189 -0.00239
O2 0.01568 0.01779 0.00287
O3 -0.00788 0.00161 0.00682
O4 -0.05474 -0.02269 -0.01903
O5 0.00427 -0.00028 -0.00507
O6 -0.00140 -0.00248 -0.00859
O7 0.00080 0.00020 -0.00853
O8 0.09290 0.11896 0.28295
O9 0.02339 0.00242 -0.00878
O10 0.00873 0.03860 -0.04856
O11 0.00302 -0.00155 -0.00714
O12 -0.01738 -0.03432 0.01688
O13 -0.00046 0.00133 -0.00494
O14 -0.00119 -0.00124 -0.00026
O15 0.00085 0.00264 -0.00149
O16 0.00243 -0.00332 -0.00221
O17 -0.00244 0.00024 -0.00673
O18 -0.00037 0.00385 0.00089
O19 -0.00120 -0.00271 -0.00375
O20 -0.00564 -0.00704 0.00540
O21 0.00681 -0.04209 0.00757
Sr1 -0.01426 -0.00776 -0.02728
Sr2 -0.00259 -0.00094 0.00635
Sn1 0.00678 0.00088 -0.00942

O9 moved by 0.01500 0.00000 0.00000; energy -26997.442964
B1 -0.00871 0.00142 -0.00607
B2 -0.00730 -0.00825 -0.01839
B3 0.00198 -0.00456 -0.00623
B4 -0.02512 -0.01645 -0.01482
B5 0.02646 0.01598 0.02395
B6 -0.00032 0.00143 0.00214
B7 0.00706 0.00830 -0.00098
B8 0.08647 -0.01792 -0.01179
B9 -0.01073 -0.00096 0.00549
B10 0.07566 -0.00751 -0.01237
B11 -0.01718 0.00565 0.00797
B12 0.00168 0.00201 -0.00038
O1 -0.00027 -0.00269 0.00314
O2 0.00459 0.00209 -0.00068
O3 0.00719 -0.00220 0.03132
O4 0.06022 -0.02147 0.01887
O5 0.00089 0.00232 0.00074
O6 0.01152 0.00572 0.00263
O7 0.03088 -0.02017 -0.05440
O8 0.05243 0.00352 -0.04360
O9 -0.36117 0.10527 0.05991
O10 0.05425 -0.03892 0.02032
O11 -0.00531 -0.00210 0.02686
O12 -0.00877 -0.02239 -0.01096
O13 0.00004 0.00051 -0.00488
O14 0.00079 0.00018 0.00173
O15 0.02210 0.04086 -0.03021
O16 -0.00172 -0.00036 0.00048
O17 0.00385 -0.00185 0.00322
O18 -0.00027 -0.00162 -0.00140
O19 0.00526 -0.00345 -0.00054
O20 -0.01161 -0.02133 0.01012
O21 0.00761 0.00111 0.00024
Sr1 0.00118 -0.00034 0.00657
Sr2 0.00558 -0.00075 -0.00369
Sn1 -0.00915 -0.00108 -0.00430

O9 moved by -0.01500 0.00000 0.00000; energy -26997.442947
B1 0.00817 -0.00217 0.00584
B2 0.00682 0.00822 0.01767
B3 -0.00249 0.00417 0.00565
B4 0.02542 0.01588 0.01528
B5 -0.03381 -0.01161 -0.02086
B6 -0.00016 -0.00226 -0.00344
B7 -0.00754 -0.00814 0.00058
B8 -0.08684 0.01775 0.01017
B9 0.01092 0.00000 -0.00650
B10 -0.07226 0.00331 0.01669
B11 0.01688 -0.00540 -0.00615
B12 -0.00068 -0.00235 0.00014
O1 -0.00008 0.00279 -0.00299
O2 -0.00387 -0.00176 0.00103
O3 -0.00731 0.00206 -0.03194
O4 -0.05800 0.02142 -0.01860
O5 -0.00092 -0.00181 -0.00095
O6 -0.01242 -0.00633 -0.00273
O7 -0.03006 0.02025 0.05280
O8 -0.05301 -0.00314 0.04441
O9 0.36421 -0.10672 -0.06421
O10 -0.05477 0.04081 -0.01998
O11 0.00661 0.00262 -0.02629
O12 0.00947 0.02193 0.01055
O13 0.00022 -0.00013 0.00543
O14 -0.00031 0.00038 -0.00220
O15 -0.02255 -0.04019 0.03013
O16 0.00078 0.00051 -0.00002
O17 -0.00405 0.00203 -0.00267
O18 0.00116 0.00198 0.00090
O19 -0.00509 0.00381 0.00063
O20 0.01008 0.02169 -0.00995
O21 -0.00681 -0.00150 -0.00013
Sr1 -0.00092 0.00056 -0.00693
Sr2 -0.00601 0.00023 0.00411
Sn1 0.00927 0.00113 0.00447

O9 moved by 0.00024 0.01500 0.00000; energy -26997.443267
B1 0.00123 -0.00266 0.00491
B2 0.00397 0.01148 0.00851
B3 -0.00210 0.00467 0.00510
B4 0.00604 0.00081 0.00816
B5 0.00753 0.04826 -0.02536
B6 0.00100 -0.00146 0.00186
B7 -0.01545 -0.02374 0.00992
B8 -0.01575 0.07414 -0.01657
B9 -0.00608 -0.01113 0.00760
B10 -0.00792 0.05151 0.00535
B11 0.00811 -0.00693 -0.00200
B12 -0.00103 -0.00303 0.00313
O1 0.00106 0.00204 -0.00049
O2 -0.00135 0.00115 -0.00252
O3 -0.00283 -0.00837 -0.00938
O4 -0.02483 0.00454 -0.00544
O5 -0.00047 -0.00208 -0.00177
O6 -0.00312 -0.00469 0.00172
O7 -0.02764 0.00142 0.03776
O8 0.00123 -0.01203 -0.00099
O9 0.10048 -0.32298 0.07756
O10 -0.04485 0.01981 -0.01166
O11 -0.00133 -0.00389 -0.02023
O12 -0.00868 0.06205 0.03489
O13 -0.00082 0.00308 -0.00392
O14 -0.00030 0.00075 -0.00216
O15 0.04577 0.04440 -0.04168
O16 0.00032 -0.00008 -0.00027
O17 0.00145 0.00036 -0.00494
O18 0.00212 0.00474 -0.00061
O19 0.00070 0.00949 0.00205
O20 -0.01596 0.07438 -0.03650
O21 0.00162 0.00727 -0.00454
Sr1 0.00040 0.00171 -0.00246
Sr2 -0.00312 -0.01110 -0.00514
Sn1 0.00065 -0.01387 -0.00992

O9 moved by -0.00024 -0.01500 0.00000; energy -26997.443270
B1 -0.00176 0.00189 -0.00510
B2 -0.00440 -0.01147 -0.00927
B3 0.00155 -0.00504 -0.00568
B4 -0.00564 -0.00154 -0.00754
B5 -0.01297 -0.04587 0.02687
B6 -0.00141 0.00060 -0.00315
B7 0.01514 0.02376 -0.01024
B8 0.01447 -0.07431 0.01575
B9 0.00632 0.01003 -0.00858
B10 0.01112 -0.05429 -0.00146
B11 -0.00850 0.00712 0.00368
B12 0.00202 0.00268 -0.00341
O1 -0.00142 -0.00191 0.00059
O2 0.00207 -0.00075 0.00279
O3 0.00273 0.00841 0.00831
O4 0.02525 -0.00351 0.00528
O5 0.00047 0.00258 0.00154
O6 0.00237 0.00411 -0.00168
O7 0.02867 -0.00068 -0.03858
O8 -0.00063 0.01227 0.00035
O9 -0.09987 0.32208 -0.08191
O10 0.04470 -0.01912 0.01229
O11 0.00264 0.00424 0.02087
O12 0.00855 -0.06110 -0.03399
O13 0.00107 -0.00269 0.00448
O14 0.00079 -0.00022 0.00171
O15 -0.04493 -0.04354 0.04099
O16 -0.00127 0.00022 0.00074
O17 -0.00158 -0.00018 0.00548
O18 -0.00128 -0.00427 0.00021
O19 -0.00050 -0.00904 -0.00192
O20 0.01531 -0.07619 0.03806
O21 -0.00104 -0.00750 0.00461
Sr1 -0.00011 -0.00146 0.00211
Sr2 0.00281 0.01057 0.00563
Sn1 -0.00072 0.01411 0.01014

O9 moved by 0.00478 0.00293 0.01391; energy -26997.442805
B1 -0.01275 0.00497 -0.02118
B2 -0.01295 0.00334 0.00001
B3 0.00308 -0.01062 -0.02246
B4 0.00000 0.00763 0.00101
B5 0.02308 -0.00481 0.07650
B6 0.00048 0.00305 -0.00902
B7 0.00389 -0.00741 -0.00217
B8 0.01439 -0.00344 0.07348
B9 0.00074 0.00355 -0.00668
B10 0.00985 0.01139 0.07546
B11 0.00919 -0.00551 0.02432
B12 -0.00033 0.00522 -0.00788
O1 -0.00083 -0.00571 0.00976
O2 0.00375 -0.00475 0.00549
O3 0.04559 -0.01380 0.08378
O4 0.01600 -0.00814 -0.01272
O5 0.00374 0.00785 0.01087
O6 0.00294 0.00223 -0.00115
O7 -0.04548 0.02301 0.03524
O8 -0.03380 -0.00087 0.01172
O9 -0.04092 0.04411 -0.40745
O10 0.03066 -0.02358 -0.00679
O11 0.01208 -0.01307 0.05760
O12 -0.01175 0.04340 0.01511
O13 0.00055 0.00033 0.00578
O14 0.00384 -0.00012 0.00811
O15 -0.01577 -0.01797 -0.00247
O16 -0.00376 -0.00159 0.00669
O17 0.00116 -0.00329 0.00558
O18 -0.00015 0.00107 0.00664
O19 -0.00113 0.00013 -0.00483
O20 0.00396 -0.02550 -0.00224
O21 0.00018 0.00096 -0.00395
Sr1 0.00334 -0.00247 -0.01325
Sr2 -0.00209 -0.00627 -0.00020
Sn1 -0.01071 -0.00332 0.01127

O9 moved by -0.00478 -0.00293 -0.01391; energy -26997.442806
B1 0.01210 -0.00562 0.02102
B2 0.01273 -0.00352 -0.00111
B3 -0.00371 0.01034 0.02217
B4 0.00023 -0.00835 -0.00028
B5 -0.02577 0.00517 -0.07566
B6 -0.00096 -0.00396 0.00776
B7 -0.00436 0.00758 0.00185
B8 -0.01154 0.00566 -0.08167
B9 -0.00048 -0.00455 0.00563
B10 -0.00559 -0.01630 -0.07019
B11 -0.00967 0.00585 -0.02286
B12 0.00144 -0.00554 0.00766
O1 0.00045 0.00575 -0.00958
O2 -0.00293 0.00511 -0.00526
O3 -0.04412 0.01316 -0.08184
O4 -0.01578 0.00900 0.01242
O5 -0.00370 -0.00736 -0.01109
O6 -0.00382 -0.00284 0.00117
O7 0.04737 -0.02289 -0.03651
O8 0.03405 0.00104 -0.01252
O9 0.03368 -0.04318 0.41039
O10 -0.02999 0.02431 0.00795
O11 -0.01131 0.01437 -0.05904
O12 0.01185 -0.04296 -0.01529
O13 -0.00028 0.00002 -0.00518
O14 -0.00345 0.00069 -0.00872
O15 0.01509 0.01766 0.00345
O16 0.00289 0.00177 -0.00631
O17 -0.00139 0.00349 -0.00494
O18 0.00102 -0.00069 -0.00719
O19 0.00133 0.00021 0.00498
O20 -0.00536 0.02572 0.00229
O21 0.00056 -0.00110 0.00395
Sr1 -0.00302 0.00271 0.01302
Sr2 0.00177 0.00586 0.00053
Sn1 0.01073 0.00339 -0.01103

O10 moved by 0.01500 0.00000 0.00000; energy -26997.443731
B1 0.00034 0.00179 -0.00158
B2 0.07125 0.00110 0.01554
B3 0.00286 0.00031 0.01312
B4 0.00303 -0.00008 0.00089
B5 0.10619 -0.03021 0.06841
B6 -0.00092 -0.00142 -0.00247
B7 0.00139 -0.01466 -0.00370
B8 -0.01626 -0.00199 0.01147
B9 -0.01136 0.00306 -0.00133
B10 -0.01027 0.00909 -0.01393
B11 -0.00937 0.00074 0.00444
B12 0.00712 0.00317 -0.01089
O1 -0.00276 -0.00239 0.00178
O2 -0.00030 -0.00137 0.00100
O3 0.00294 0.00085 0.00280
O4 0.00743 0.00032 -0.00255
O5 -0.00069 -0.00269 -0.00248
O6 -0.00579 0.02555 0.01626
O7 0.00761 -0.00305 -0.00234
O8 -0.01331 -0.00155 -0.00437
O9 0.05526 -0.04634 0.02366
O10 -0.26015 0.06754 -0.15716
O11 0.01236 -0.01999 -0.05488
O12 0.02383 0.01648 0.04325
O13 0.00280 -0.00040 0.00210
O14 -0.00055 0.00173 -0.00282
O15 0.01466 0.00321 -0.00230
O16 0.00125 0.00142 -0.00302
O17 0.00903 -0.00395 0.04566
O18 0.00095 0.00234 0.00660
O19 0.00762 -0.00955 0.00030
O20 0.00671 -0.00718 0.00275
O21 -0.00195 0.00223 0.00019
Sr1 -0.00084 0.00053 -0.00516
Sr2 0.00693 0.00105 0.00270
Sn1 -0.01698 0.00432 0.00799

O10 moved by -0.01500 0.00000 0.00000; energy -26997.443736
B1 -0.00094 -0.00252 0.00130
B2 -0.07162 -0.00023 -0.01512
B3 -0.00345 -0.00067 -0.01379
B4 -0.00279 -0.00064 -0.00031
B5 -0.10594 0.02779 -0.06108
B6 0.00049 0.00056 0.00118
B7 -0.00171 0.01466 0.00332
B8 0.01534 0.00162 -0.01080
B9 0.01138 -0.00418 0.00049
B10 0.01053 -0.00970 0.01454
B11 0.00870 -0.00054 -0.00270
B12 -0.00611 -0.00353 0.01056
O1 0.00240 0.00250 -0.00161
O2 0.00107 0.00175 -0.00070
O3 -0.00286 -0.00097 -0.00343
O4 -0.00704 0.00041 0.00244
O5 0.00069 0.00320 0.00228
O6 0.00545 -0.02586 -0.01610
O7 -0.00660 0.00340 0.00158
O8 0.01351 0.00196 0.00350
O9 -0.05377 0.04498 -0.02353
O10 0.25777 -0.06506 0.14972
O11 -0.01143 0.02050 0.05492
O12 -0.02317 -0.01635 -0.04268
O13 -0.00253 0.00078 -0.00156
O14 0.00100 -0.00117 0.00241
O15 -0.01501 -0.00288 0.00243
O16 -0.00219 -0.00128 0.00352
O17 -0.00910 0.00419 -0.04569
O18 -0.00011 -0.00191 -0.00706
O19 -0.00745 0.01028 -0.00028
O20 -0.00800 0.00717 -0.00232
O21 0.00265 -0.00243 -0.00018
Sr1 0.00112 -0.00028 0.00482
Sr2 -0.00713 -0.00137 -0.00227
Sn1 0.01687 -0.00421 -0.00783

O10 moved by 0.00024 0.01500 0.00000; energy -26997.443385
B1 -0.00119 -0.00161 0.00052
B2 -0.00123 0.12793 0.07809
B3 -0.00217 -0.00135 -0.00896
B4 -0.00024 -0.01481 0.00160
B5 -0.02684 0.10194 -0.03707
B6 0.00189 -0.00018 -0.00019
B7 -0.00146 -0.00915 -0.00456
B8 0.00580 0.00681 -0.00264
B9 0.00239 0.00042 0.00256
B10 0.00010 -0.00863 0.01006
B11 -0.01608 -0.01563 0.00682
B12 -0.00107 -0.00129 0.00024
O1 -0.00021 0.00136 -0.00091
O2 0.00123 0.00303 -0.00066
O3 -0.00080 -0.00154 -0.00233
O4 0.00095 0.00501 -0.00377
O5 0.00030 0.00187 -0.00024
O6 0.02117 0.05506 0.04017
O7 0.00335 0.00321 0.00025
O8 -0.00418 0.01410 -0.04222
O9 -0.03858 0.01942 -0.01611
O10 0.06206 -0.30685 -0.06832
O11 -0.01532 -0.00095 0.02836
O12 0.01844 -0.00377 0.02931
O13 0.00013 -0.00005 -0.00140
O14 0.00149 -0.00032 0.00394
O15 -0.00047 -0.00392 -0.00093
O16 -0.00207 -0.00129 0.00343
O17 -0.00356 -0.00947 -0.01175
O18 -0.00040 0.00195 0.00084
O19 -0.00833 0.01962 -0.00566
O20 0.00066 0.00729 -0.00104
O21 -0.00369 0.01290 0.00520
Sr1 0.00027 0.00148 -0.00250
Sr2 0.00257 -0.00368 0.00323
Sn1 0.00515 0.00112 -0.00338

O10 moved by -0.00024 -0.01500 0.00000; energy -26997.443380
B1 0.00060 0.00088 -0.00070
B2 0.00036 -0.12910 -0.08599
B3 0.00163 0.00100 0.00841
B4 0.00054 0.01406 -0.00101
B5 0.02617 -0.10085 0.03865
B6 -0.00234 -0.00067 -0.00105
B7 0.00103 0.00931 0.00421
B8 -0.00679 -0.00738 0.00297
B9 -0.00222 -0.00145 -0.00352
B10 0.00030 0.00808 -0.00927
B11 0.01573 0.01591 -0.00540
B12 0.00209 0.00097 -0.00045
O1 -0.00015 -0.00126 0.00100
O2 -0.00047 -0.00266 0.00092
O3 0.00084 0.00142 0.00162
O4 -0.00064 -0.00420 0.00373
O5 -0.00031 -0.00133 -0.00002
O6 -0.02261 -0.05698 -0.04137
O7 -0.00241 -0.00279 -0.00092
O8 0.00455 -0.01355 0.04234
O9 0.03938 -0.01932 0.01585
O10 -0.06214 0.30665 0.07567
O11 0.01654 0.00188 -0.02776
O12 -0.01781 0.00364 -0.02934
O13 0.00013 0.00041 0.00191
O14 -0.00101 0.00086 -0.00447
O15 0.00027 0.00417 0.00124
O16 0.00113 0.00144 -0.00301
O17 0.00325 0.00972 0.01223
O18 0.00127 -0.00156 -0.00137
O19 0.00824 -0.01899 0.00570
O20 -0.00188 -0.00732 0.00145
O21 0.00440 -0.01284 -0.00497
Sr1 0.00002 -0.00124 0.00228
Sr2 -0.00252 0.00398 -0.00316
Sn1 -0.00511 -0.00090 0.00354

O10 moved by 0.00478 0.00293 0.01391; energy -26997.440366
B1 0.00097 -0.00083 -0.01265
B2 0.03514 0.10106 0.20844
B3 -0.00130 -0.00338 -0.02395
B4 0.01900 0.01426 0.00431
B5 0.09660 -0.03191 0.17892
B6 -0.00107 0.00345 -0.01170
B7 0.00254 -0.02756 -0.01230
B8 0.00519 -0.00404 0.02801
B9 -0.01933 0.01135 0.00494
B10 -0.00787 -0.00005 -0.00471
B11 -0.01754 -0.00451 0.01904
B12 0.01073 0.00510 -0.02804
O1 -0.00400 -0.00474 0.00810
O2 -0.00418 -0.00334 0.00918
O3 0.00340 -0.00217 0.00636
O4 0.00145 -0.00108 -0.01142
O5 -0.00071 0.00620 0.00793
O6 0.01526 0.05451 0.01735
O7 0.00386 0.00027 -0.00653
O8 -0.00634 -0.04880 0.05035
O9 0.02818 -0.02190 -0.00748
O10 -0.21718 -0.08965 -0.66858
O11 -0.04446 0.02673 0.05417
O12 0.05589 0.02852 0.07175
O13 0.00411 -0.00242 0.00577
O14 0.00009 0.00285 0.01285
O15 0.00755 -0.00019 -0.01103
O16 -0.00435 -0.00205 0.01017
O17 0.03297 -0.01092 0.08590
O18 0.00136 0.00185 0.01763
O19 0.00723 -0.00469 -0.00793
O20 0.00150 0.00783 -0.00056
O21 -0.00499 0.00662 0.00061
Sr1 -0.00200 -0.00164 -0.01891
Sr2 0.00545 -0.00178 0.01229
Sn1 -0.00310 -0.00291 0.01167

O10 moved by -0.00478 -0.00293 -0.01391; energy -26997.440294
B1 -0.00154 0.00007 0.01249
B2 -0.03781 -0.11806 -0.23533
B3 0.00079 0.00308 0.02348
B4 -0.01855 -0.01489 -0.00355
B5 -0.08597 0.02278 -0.16142
B6 0.00070 -0.00435 0.01045
B7 -0.00292 0.02747 0.01211
B8 -0.00625 0.00351 -0.02785
B9 0.01965 -0.01267 -0.00614
B10 0.00821 -0.00057 0.00561
B11 0.01714 0.00487 -0.01754
B12 -0.00996 -0.00550 0.02803
O1 0.00372 0.00495 -0.00799
O2 0.00488 0.00368 -0.00892
O3 -0.00334 0.00207 -0.00714
O4 -0.00116 0.00197 0.01127
O5 0.00070 -0.00573 -0.00816
O6 -0.01603 -0.05603 -0.01732
O7 -0.00284 0.00001 0.00589
O8 0.00647 0.04809 -0.05031
O9 -0.02837 0.02214 0.00665
O10 0.20686 0.11732 0.67943
O11 0.04675 -0.02652 -0.05408
O12 -0.05348 -0.02790 -0.06993
O13 -0.00393 0.00286 -0.00517
O14 0.00048 -0.00235 -0.01345
O15 -0.00784 0.00049 0.01140
O16 0.00341 0.00221 -0.00980
O17 -0.03455 0.01147 -0.08840
O18 -0.00055 -0.00137 -0.01825
O19 -0.00691 0.00496 0.00823
O20 -0.00266 -0.00780 0.00091
O21 0.00567 -0.00674 -0.00063
Sr1 0.00229 0.00194 0.01860
Sr2 -0.00578 0.00137 -0.01196
Sn1 0.00277 0.00318 -0.01120

O11 moved by 0.01500 0.00000 0.00000; energy -26997.441942
B1 0.00338 0.00272 -0.00284
B2 0.07781 0.00270 0.00487
B3 0.08447 -0.00521 0.00668
B4 -0.00215 -0.00130 0.00211
B5 0.01318 -0.00944 0.01008
B6 -0.00746 -0.01477 -0.00066
B7 -0.00029 0.00109 -0.00068
B8 0.08057 -0.01200 -0.00580
B9 -0.02278 0.00337 0.01900
B10 -0.00377 0.00315 -0.00338
B11 -0.03529 -0.00313 -0.00078
B12 -0.00164 0.00957 -0.01062
O1 -0.00277 -0.00537 0.00320
O2 -0.00051 0.00289 -0.00058
O3 0.00014 -0.00059 0.00122
O4 0.00645 0.00016 -0.00020
O5 -0.01089 -0.00804 -0.00457
O6 0.07307 0.05383 -0.02890
O7 0.07073 -0.04749 0.02514
O8 -0.00035 0.00270 -0.00314
O9 -0.00599 -0.00182 0.01482
O10 0.01221 -0.01575 -0.04924
O11 -0.49699 0.02603 -0.00226
O12 -0.00113 0.00019 -0.00103
O13 0.00768 0.00002 -0.00037
O14 0.00944 -0.00375 0.04648
O15 0.05482 0.03465 0.03973
O16 0.02505 0.01115 -0.05306
O17 0.05543 -0.02584 0.00243
O18 0.00711 0.00037 0.00196
O19 0.00965 0.00202 -0.00116
O20 -0.00074 -0.00156 0.00158
O21 0.00122 0.00004 -0.00100
Sr1 -0.00702 0.00057 -0.00017
Sr2 0.00992 0.00057 0.00036
Sn1 -0.00249 -0.00170 -0.00927

O11 moved by -0.01500 0.00000 0.00000; energy -26997.441877
B1 -0.00413 -0.00366 0.00249
B2 -0.09420 -0.00209 0.00173
B3 -0.08529 0.00417 -0.00796
B4 0.00251 0.00070 -0.00157
B5 -0.01477 0.00918 -0.01006
B6 0.00712 0.01410 -0.00059
B7 -0.00010 -0.00103 0.00025
B8 -0.07316 0.00950 0.01326
B9 0.02307 -0.00455 -0.02000
B10 0.00410 -0.00375 0.00406
B11 0.03484 0.00317 0.00238
B12 0.00242 -0.00983 0.01062
O1 0.00252 0.00552 -0.00311
O2 0.00122 -0.00248 0.00095
O3 -0.00004 0.00050 -0.00181
O4 -0.00615 0.00072 0.00016
O5 0.01089 0.00927 0.00478
O6 -0.07507 -0.05553 0.02959
O7 -0.06856 0.04665 -0.02522
O8 0.00062 -0.00252 0.00282
O9 0.00593 0.00198 -0.01528
O10 -0.01159 0.01648 0.05048
O11 0.50754 -0.02336 -0.01288
O12 0.00159 -0.00020 0.00091
O13 -0.00755 0.00040 0.00079
O14 -0.00866 0.00436 -0.04740
O15 -0.05432 -0.03371 -0.03830
O16 -0.02620 -0.01093 0.05290
O17 -0.05739 0.02686 -0.00222
O18 -0.00626 0.00000 -0.00245
O19 -0.00942 -0.00169 0.00134
O20 -0.00051 0.00157 -0.00115
O21 -0.00052 -0.00025 0.00106
Sr1 0.00733 -0.00035 -0.00006
Sr2 -0.01028 -0.00107 0.00018
Sn1 0.00252 0.00188 0.00927

O11 moved by 0.00024 0.01500 0.00000; energy -26997.444163
B1 -0.01107 -0.01506 -0.00134
B2 0.00290 0.05432 0.00030
B3 -0.00294 0.05089 -0.00714
B4 0.00309 -0.00052 0.00089
B5 -0.00922 0.00766 -0.00569
B6 0.00031 -0.00191 0.00394
B7 -0.00022 -0.00144 0.00069
B8 -0.00495 0.06040 0.00596
B9 -0.00146 -0.01062 -0.00119
B10 0.00013 -0.00401 0.00172
B11 0.00026 -0.01128 0.01122
B12 0.00063 -0.00070 0.00589
O1 -0.00003 0.00918 -0.00517
O2 -0.00159 0.00509 0.00112
O3 0.00206 0.00140 0.00016
O4 -0.00002 0.00082 -0.00442
O5 0.00037 0.04135 0.04225
O6 0.04853 0.02143 -0.01999
O7 -0.03964 0.01856 -0.01609
O8 0.00011 -0.00271 0.00236
O9 -0.00242 -0.00391 -0.01318
O10 -0.01981 -0.00118 0.03561
O11 0.01693 -0.20244 -0.03064
O12 0.00069 -0.00059 0.00074
O13 0.00104 0.00470 -0.00241
O14 -0.00187 -0.00905 -0.00623
O15 0.03158 0.00467 0.01993
O16 0.00399 -0.00992 -0.00773
O17 -0.02031 0.00330 -0.00182
O18 0.00015 0.00054 -0.00189
O19 0.00054 0.01073 0.00058
O20 -0.00038 0.00272 -0.00040
O21 -0.00060 0.00144 -0.00040
Sr1 0.00146 0.00085 -0.00330
Sr2 0.00006 -0.02276 0.00044
Sn1 0.00174 -0.00194 -0.00482

O11 moved by -0.00024 -0.01500 0.00000; energy -26997.444157
B1 0.01048 0.01431 0.00113
B2 -0.00291 -0.05395 -0.00147
B3 0.00264 -0.05085 0.00561
B4 -0.00274 -0.00010 -0.00024
B5 0.00762 -0.00789 0.00585
B6 -0.00074 0.00115 -0.00518
B7 -0.00018 0.00151 -0.00107
B8 0.00392 -0.06025 -0.00587
B9 0.00161 0.00958 0.00021
B10 0.00021 0.00340 -0.00092
B11 -0.00078 0.01157 -0.00962
B12 0.00037 0.00047 -0.00611
O1 -0.00042 -0.00897 0.00517
O2 0.00235 -0.00478 -0.00085
O3 -0.00204 -0.00150 -0.00092
O4 0.00033 0.00003 0.00430
O5 -0.00020 -0.04144 -0.04356
O6 -0.04996 -0.02205 0.02027
O7 0.04139 -0.01837 0.01559
O8 0.00019 0.00292 -0.00275
O9 0.00249 0.00420 0.01257
O10 0.02031 0.00152 -0.03458
O11 -0.01634 0.20228 0.03317
O12 -0.00024 0.00055 -0.00092
O13 -0.00070 -0.00431 0.00292
O14 0.00244 0.00951 0.00590
O15 -0.03147 -0.00448 -0.01951
O16 -0.00506 0.01000 0.00833
O17 0.01993 -0.00317 0.00233
O18 0.00071 -0.00016 0.00140
O19 -0.00033 -0.01032 -0.00043
O20 -0.00086 -0.00271 0.00082
O21 0.00129 -0.00166 0.00044
Sr1 -0.00120 -0.00064 0.00301
Sr2 -0.00035 0.02249 -0.00006
Sn1 -0.00172 0.00212 0.00501

O11 moved by 0.00478 0.00293 0.01391; energy -26997.442248
B1 -0.01121 -0.01121 -0.01282
B2 0.02866 0.01037 0.09163
B3 0.03756 -0.00416 0.01342
B4 0.00241 0.00302 -0.00819
B5 0.00074 -0.00322 -0.02113
B6 0.00366 0.01381 0.00133
B7 0.00081 -0.00149 -0.01091
B8 0.01923 0.00578 0.08682
B9 -0.01120 -0.00376 0.02539
B10 -0.01291 0.01108 -0.01450
B11 -0.01087 0.00184 -0.00438
B12 -0.01192 0.01601 0.00608
O1 0.00200 -0.00317 -0.00063
O2 -0.00104 0.00139 0.00827
O3 0.00680 0.00018 0.01589
O4 0.00438 -0.00092 0.00270
O5 -0.00255 0.05263 0.03330
O6 0.01214 0.00744 -0.01838
O7 0.02292 -0.01919 -0.00388
O8 -0.00327 -0.00392 0.00877
O9 0.02265 -0.02115 0.05686
O10 -0.05132 0.02197 0.05764
O11 -0.15528 -0.05832 -0.42712
O12 0.00157 0.00579 0.00910
O13 0.00009 -0.00234 -0.00919
O14 0.03693 -0.01183 0.07667
O15 0.06244 0.03337 0.02350
O16 -0.03323 -0.00957 0.03164
O17 0.03028 -0.01254 -0.01540
O18 0.00186 -0.00350 0.00478
O19 0.00316 0.00226 -0.00181
O20 -0.00143 -0.00280 0.00516
O21 -0.00021 0.00008 0.00374
Sr1 -0.00057 -0.00373 0.00027
Sr2 0.00282 -0.00425 0.01088
Sn1 0.00396 -0.00593 -0.02553

O11 moved by -0.00478 -0.00293 -0.01391; energy -26997.442219
B1 0.01068 0.01049 0.01258
B2 -0.02915 -0.01094 -0.09284
B3 -0.03715 0.00100 -0.02605
B4 -0.00207 -0.00364 0.00886
B5 -0.00205 0.00282 0.02143
B6 -0.00415 -0.01470 -0.00264
B7 -0.00115 0.00154 0.01055
B8 -0.01107 -0.00841 -0.07924
B9 0.01123 0.00269 -0.02615
B10 0.01301 -0.01154 0.01526
B11 0.01015 -0.00171 0.00616
B12 0.01301 -0.01639 -0.00664
O1 -0.00240 0.00324 0.00086
O2 0.00180 -0.00108 -0.00801
O3 -0.00668 -0.00030 -0.01649
O4 -0.00400 0.00176 -0.00290
O5 0.00281 -0.05299 -0.03407
O6 -0.01209 -0.00746 0.01830
O7 -0.02186 0.01939 0.00304
O8 0.00353 0.00415 -0.00918
O9 -0.02196 0.02058 -0.05550
O10 0.05086 -0.02101 -0.05654
O11 0.14530 0.06435 0.43361
O12 -0.00119 -0.00582 -0.00933
O13 0.00019 0.00269 0.00978
O14 -0.03773 0.01267 -0.07964
O15 -0.06130 -0.03249 -0.02298
O16 0.03270 0.00976 -0.03141
O17 -0.03021 0.01273 0.01619
O18 -0.00101 0.00394 -0.00523
O19 -0.00285 -0.00174 0.00191
O20 0.00020 0.00276 -0.00477
O21 0.00090 -0.00028 -0.00375
Sr1 0.00081 0.00398 -0.00062
Sr2 -0.00304 0.00385 -0.01039
Sn1 -0.00401 0.00610 0.02581

O12 moved by 0.01500 0.00000 0.00000; energy -26997.444016
B1 -0.00439 0.00101 -0.00357
B2 0.00247 -0.00437 -0.00965
B3 -0.00519 0.00102 -0.00247
B4 -0.01761 -0.00591 0.00434
B5 0.08782 0.01923 0.02300
B6 -0.00080 0.00063 0.00188
B7 0.06995 -0.00200 0.00695
B8 0.00067 0.00219 0.00299
B9 -0.00210 -0.00099 0.00313
B10 -0.00476 -0.00839 0.00335
B11 -0.00311 -0.00274 0.00077
B12 0.00612 -0.00404 -0.00177
O1 -0.00104 0.00014 0.00079
O2 0.00563 0.00210 -0.00263
O3 0.00628 -0.00544 0.00429
O4 0.00875 0.00092 0.00025
O5 0.00160 -0.00015 0.00069
O6 0.00112 0.00314 0.00181
O7 0.00138 -0.00029 -0.00091
O8 0.02960 0.05061 -0.00195
O9 -0.00902 -0.00840 -0.00807
O10 0.02385 0.01787 0.04716
O11 -0.00075 0.00076 0.00207
O12 -0.22206 -0.06910 -0.08813
O13 -0.00012 0.00055 -0.00129
O14 0.00665 0.00255 0.00984
O15 0.00272 -0.00037 -0.00292
O16 0.00436 -0.00006 0.00007
O17 0.00118 -0.00066 0.00326
O18 -0.00978 -0.00293 -0.00347
O19 0.00221 0.00268 -0.00392
O20 0.01582 0.05260 -0.00584
O21 0.02615 -0.04122 0.00675
Sr1 0.00434 -0.00096 0.00449
Sr2 0.00357 0.00000 0.00002
Sn1 -0.03151 0.00002 0.00865

O12 moved by -0.01500 0.00000 0.00000; energy -26997.444025
B1 0.00385 -0.00172 0.00333
B2 -0.00271 0.00431 0.00879
B3 0.00469 -0.00134 0.00202
B4 0.01796 0.00534 -0.00366
B5 -0.08932 -0.02332 -0.02512
B6 0.00016 -0.00155 -0.00310
B7 -0.06869 0.00129 -0.00719
B8 -0.00175 -0.00263 -0.00265
B9 0.00226 -0.00012 -0.00399
B10 0.00507 0.00793 -0.00259
B11 0.00264 0.00297 0.00081
B12 -0.00496 0.00364 0.00165
O1 0.00063 -0.00004 -0.00067
O2 -0.00487 -0.00173 0.00293
O3 -0.00618 0.00517 -0.00494
O4 -0.00843 -0.00008 -0.00037
O5 -0.00163 0.00061 -0.00092
O6 -0.00189 -0.00374 -0.00176
O7 -0.00038 0.00063 0.00021
O8 -0.02939 -0.05125 0.00163
O9 0.00923 0.00852 0.00754
O10 -0.02314 -0.01761 -0.04712
O11 0.00197 -0.00020 -0.00163
O12 0.21924 0.07404 0.09160
O13 0.00040 -0.00016 0.00178
O14 -0.00616 -0.00191 -0.01013
O15 -0.00288 0.00063 0.00312
O16 -0.00528 0.00028 0.00047
O17 -0.00137 0.00087 -0.00275
O18 0.01066 0.00293 0.00257
O19 -0.00199 -0.00223 0.00399
O20 -0.01711 -0.05201 0.00604
O21 -0.02525 0.04156 -0.00696
Sr1 -0.00412 0.00119 -0.00478
Sr2 -0.00390 -0.00042 0.00035
Sn1 0.03266 0.00016 -0.00853

O12 moved by 0.00024 0.01500 0.00000; energy -26997.440786
B1 0.00092 -0.00438 0.00523
B2 -0.00194 -0.00386 -0.01110
B3 -0.00195 0.00230 -0.00462
B4 0.00000 -0.03556 -0.01225
B5 0.03427 0.11885 0.04306
B6 0.01737 0.00008 -0.00708
B7 -0.01747 0.20475 0.01319
B8 0.00652 0.00759 -0.01502
B9 -0.00072 0.00197 -0.00409
B10 0.00611 -0.03824 0.00737
B11 0.00170 -0.00355 0.00514
B12 -0.01222 0.00238 -0.01395
O1 0.00366 0.00335 0.00084
O2 -0.00279 0.00836 -0.00169
O3 -0.01232 0.01897 -0.00586
O4 0.00287 0.00941 -0.00068
O5 0.00089 0.00032 -0.00046
O6 -0.00008 0.00253 -0.00007
O7 -0.00420 0.00259 0.00342
O8 0.06085 0.08159 -0.00119
O9 -0.02205 0.06132 0.04016
O10 0.01735 -0.00309 0.02720
O11 0.00075 -0.00026 0.00657
O12 -0.06895 -0.65433 -0.13787
O13 -0.00253 0.00185 0.00666
O14 0.00657 -0.00428 0.00581
O15 -0.00323 -0.00512 0.00092
O16 -0.00358 -0.00422 0.00216
O17 0.00202 -0.00227 0.00777
O18 -0.00910 0.03951 0.04887
O19 0.00003 -0.00005 -0.00077
O20 0.05682 0.10611 -0.01830
O21 -0.04872 0.06437 -0.00850
Sr1 -0.00022 0.00114 0.00763
Sr2 0.00032 -0.00210 0.00644
Sn1 -0.00689 0.02199 0.00502

O12 moved by -0.00024 -0.01500 0.00000; energy -26997.440883
B1 -0.00150 0.00358 -0.00554
B2 0.00169 0.00366 0.01006
B3 0.00145 -0.00272 0.00417
B4 0.00013 0.03482 0.01288
B5 -0.04400 -0.13127 -0.05205
B6 -0.01762 -0.00082 0.00570
B7 0.01338 -0.17551 -0.00962
B8 -0.00764 -0.00825 0.01550
B9 0.00086 -0.00298 0.00308
B10 -0.00577 0.03754 -0.00670
B11 -0.00223 0.00385 -0.00343
B12 0.01302 -0.00254 0.01354
O1 -0.00398 -0.00325 -0.00067
O2 0.00350 -0.00804 0.00206
O3 0.01265 -0.01927 0.00541
O4 -0.00250 -0.00848 0.00044
O5 -0.00090 0.00023 0.00025
O6 -0.00065 -0.00303 0.00012
O7 0.00526 -0.00223 -0.00420
O8 -0.06202 -0.08260 0.00076
O9 0.02258 -0.06226 -0.04186
O10 -0.01624 0.00428 -0.02553
O11 0.00041 0.00088 -0.00611
O12 0.08114 0.63477 0.14305
O13 0.00275 -0.00146 -0.00598
O14 -0.00621 0.00468 -0.00649
O15 0.00301 0.00543 -0.00057
O16 0.00260 0.00429 -0.00176
O17 -0.00216 0.00241 -0.00709
O18 0.00968 -0.03835 -0.04800
O19 0.00020 0.00039 0.00095
O20 -0.05633 -0.10327 0.01802
O21 0.04844 -0.06359 0.00822
Sr1 0.00042 -0.00111 -0.00776
Sr2 -0.00061 0.00176 -0.00595
Sn1 0.00724 -0.02152 -0.00491

O12 moved by 0.00478 0.00293 0.01391; energy -26997.443076
B1 -0.00235 -0.00141 0.00083
B2 0.00322 -0.00852 -0.02367
B3 -0.00403 0.00475 -0.00959
B4 -0.00546 -0.00917 0.00373
B5 0.06565 0.06878 0.10179
B6 0.01424 -0.00314 -0.00633
B7 0.02368 0.04902 0.06958
B8 0.00375 0.00069 -0.01161
B9 -0.00098 0.00363 -0.00853
B10 0.00507 -0.01213 0.01179
B11 -0.00157 -0.00264 0.00169
B12 -0.00577 -0.00312 -0.01675
O1 0.00342 0.00268 0.00353
O2 0.00061 0.00368 -0.00432
O3 0.00244 -0.00451 -0.00553
O4 0.00250 0.00268 -0.00249
O5 0.00048 -0.00089 0.00176
O6 0.00158 0.00575 0.00487
O7 -0.00249 0.00222 0.00441
O8 0.01874 0.02631 -0.01566
O9 -0.01690 0.04102 0.01702
O10 0.04987 0.03119 0.07091
O11 -0.00065 0.00110 0.01138
O12 -0.16342 -0.27040 -0.25855
O13 -0.00227 0.00016 0.00918
O14 0.01698 0.00209 0.01734
O15 -0.00587 -0.00283 0.00473
O16 -0.00436 -0.00124 0.00408
O17 0.00139 -0.00237 0.01352
O18 -0.00999 0.04672 0.03477
O19 0.00146 0.00081 -0.00024
O20 0.01131 0.02987 -0.02049
O21 0.00691 -0.01537 -0.01175
Sr1 0.00357 0.00335 -0.00270
Sr2 0.00079 0.00416 -0.00904
Sn1 -0.01150 0.00709 0.02031

O12 moved by -0.00478 -0.00293 -0.01391; energy -26997.443018
B1 0.00179 0.00071 -0.00093
B2 -0.00363 0.00859 0.02301
B3 0.00340 -0.00502 0.00922
B4 0.00566 0.00877 -0.00291
B5 -0.07375 -0.08178 -0.10789
B6 -0.01469 0.00229 0.00516
B7 -0.02398 -0.04766 -0.06969
B8 -0.00494 -0.00118 0.01208
B9 0.00117 -0.00481 0.00761
B10 -0.00486 0.01192 -0.01129
B11 0.00112 0.00296 -0.00025
B12 0.00686 0.00266 0.01662
O1 -0.00376 -0.00253 -0.00346
O2 0.00012 -0.00336 0.00452
O3 -0.00246 0.00438 0.00475
O4 -0.00213 -0.00191 0.00247
O5 -0.00049 0.00133 -0.00205
O6 -0.00237 -0.00649 -0.00483
O7 0.00354 -0.00190 -0.00512
O8 -0.01836 -0.02592 0.01561
O9 0.01754 -0.04198 -0.01781
O10 -0.05124 -0.03170 -0.07225
O11 0.00193 -0.00055 -0.01098
O12 0.17191 0.28404 0.26528
O13 0.00250 0.00021 -0.00864
O14 -0.01604 -0.00139 -0.01726
O15 0.00576 0.00315 -0.00447
O16 0.00347 0.00141 -0.00371
O17 -0.00161 0.00263 -0.01311
O18 0.01049 -0.04526 -0.03479
O19 -0.00126 -0.00037 0.00046
O20 -0.01314 -0.03078 0.02070
O21 -0.00583 0.01456 0.01192
Sr1 -0.00336 -0.00329 0.00283
Sr2 -0.00112 -0.00467 0.00942
Sn1 0.01180 -0.00703 -0.02025

O13 moved by 0.01500 0.00000 0.00000; energy -26997.443662
B1 -0.01230 0.00247 -0.00311
B2 -0.01270 0.00789 -0.01334
B3 -0.01025 0.00139 0.00329
B4 0.00768 0.00247 -0.01125
B5 -0.00057 0.00207 -0.00178
B6 0.07225 -0.00090 0.00982
B7 0.00268 0.00054 0.01004
B8 0.00103 -0.00153 0.00168
B9 0.11496 -0.03274 0.06808
B10 -0.00045 -0.00135 -0.00168
B11 0.00335 -0.01364 -0.00248
B12 -0.01582 -0.00298 0.01108
O1 0.01804 0.00349 -0.00032
O2 0.00918 -0.00317 0.04594
O3 0.00266 -0.00096 0.00225
O4 0.00026 0.00252 0.00668
O5 0.00827 -0.01129 0.00291
O6 0.00290 -0.00349 0.00223
O7 -0.00333 0.00196 -0.00094
O8 -0.00219 -0.00237 0.00178
O9 0.00001 -0.00087 0.00046
O10 0.00300 0.00024 0.00388
O11 0.00826 0.00098 -0.00260
O12 -0.00003 -0.00264 -0.00200
O13 -0.26906 0.07081 -0.15393
O14 0.00732 -0.00287 -0.00149
O15 -0.01482 0.00140 -0.00750
O16 -0.00667 0.02827 0.01728
O17 0.05413 -0.04764 0.02451
O18 0.01127 -0.01847 -0.04937
O19 0.01358 0.01250 0.04429
O20 0.00099 0.00077 -0.00187
O21 -0.00143 0.00166 0.00002
Sr1 0.00841 0.00282 0.00133
Sr2 -0.00074 0.00011 0.00296
Sn1 0.00019 0.00256 -0.00688

O13 moved by -0.01500 0.00000 0.00000; energy -26997.443673
B1 0.01158 -0.00324 0.00298
B2 0.01235 -0.00797 0.01239
B3 0.00949 -0.00180 -0.00358
B4 -0.00733 -0.00308 0.01180
B5 -0.00104 -0.00230 0.00183
B6 -0.07270 0.00083 -0.01014
B7 -0.00311 -0.00051 -0.01059
B8 -0.00224 0.00098 -0.00135
B9 -0.11271 0.02919 -0.06171
B10 0.00076 0.00079 0.00243
B11 -0.00375 0.01388 0.00405
B12 0.01702 0.00273 -0.01104
O1 -0.01855 -0.00334 0.00025
O2 -0.00833 0.00356 -0.04622
O3 -0.00259 0.00085 -0.00296
O4 0.00005 -0.00164 -0.00679
O5 -0.00833 0.01209 -0.00328
O6 -0.00370 0.00282 -0.00214
O7 0.00434 -0.00162 0.00023
O8 0.00248 0.00256 -0.00213
O9 0.00018 0.00101 -0.00089
O10 -0.00232 0.00033 -0.00298
O11 -0.00697 -0.00051 0.00305
O12 0.00049 0.00263 0.00185
O13 0.26632 -0.06830 0.14601
O14 -0.00685 0.00343 0.00091
O15 0.01460 -0.00090 0.00729
O16 0.00621 -0.02779 -0.01674
O17 -0.05303 0.04633 -0.02335
O18 -0.01063 0.01879 0.04851
O19 -0.01322 -0.01199 -0.04342
O20 -0.00225 -0.00077 0.00233
O21 0.00213 -0.00188 0.00007
Sr1 -0.00802 -0.00243 -0.00166
Sr2 -0.00010 -0.00038 -0.00210
Sn1 -0.00015 -0.00235 0.00705

O13 moved by 0.00024 0.01500 0.00000; energy -26997.443285
B1 0.00223 0.00125 0.00301
B2 0.00047 -0.00891 0.00850
B3 -0.01709 -0.01680 0.00596
B4 -0.00182 -0.00060 0.00119
B5 -0.00126 -0.00192 0.00133
B6 -0.00008 0.12287 0.06715
B7 -0.00183 -0.00114 -0.00742
B8 0.00099 -0.01361 0.00114
B9 -0.03210 0.10459 -0.03821
B10 0.00228 0.00028 0.00105
B11 -0.00362 -0.00806 -0.00356
B12 0.00698 0.00668 -0.00324
O1 -0.00092 -0.00447 -0.00071
O2 -0.00345 -0.00940 -0.01230
O3 -0.00020 -0.00077 -0.00210
O4 -0.00025 0.00175 0.00088
O5 -0.00878 0.02095 -0.00738
O6 0.00224 0.00549 -0.00082
O7 -0.00234 0.01524 0.00581
O8 0.00026 0.00108 -0.00168
O9 0.00040 0.00294 -0.00077
O10 -0.00021 0.00007 -0.00213
O11 0.00054 0.00480 -0.00339
O12 0.00057 0.00162 -0.00062
O13 0.06489 -0.31996 -0.05446
O14 0.00292 0.00368 0.00038
O15 -0.00281 0.01346 -0.04343
O16 0.02295 0.06072 0.03924
O17 -0.03996 0.02105 -0.01642
O18 -0.01438 -0.00023 0.02603
O19 0.01779 -0.00607 0.03161
O20 -0.00178 -0.00167 0.00294
O21 0.00188 -0.00118 0.00282
Sr1 0.00348 -0.00168 0.00187
Sr2 0.00079 0.00387 -0.00125
Sn1 0.00123 0.00409 -0.00103

O13 moved by -0.00024 -0.01500 0.00000; energy -26997.443280
B1 -0.00281 -0.00192 -0.00327
B2 -0.00069 0.00884 -0.00928
B3 0.01665 0.01646 -0.00658
B4 0.00220 0.00002 -0.00054
B5 -0.00034 0.00168 -0.00117
B6 -0.00103 -0.12522 -0.07539
B7 0.00144 0.00118 0.00697
B8 -0.00215 0.01300 -0.00080
B9 0.03339 -0.10451 0.03893
B10 -0.00198 -0.00084 -0.00025
B11 0.00314 0.00845 0.00516
B12 -0.00586 -0.00712 0.00295
O1 0.00057 0.00456 0.00087
O2 0.00407 0.00978 0.01257
O3 0.00026 0.00064 0.00138
O4 0.00057 -0.00091 -0.00104
O5 0.00847 -0.02029 0.00703
O6 -0.00301 -0.00611 0.00087
O7 0.00335 -0.01458 -0.00627
O8 0.00002 -0.00090 0.00127
O9 -0.00023 -0.00278 0.00031
O10 0.00087 0.00051 0.00295
O11 0.00069 -0.00424 0.00390
O12 -0.00012 -0.00160 0.00043
O13 -0.06553 0.32024 0.06114
O14 -0.00250 -0.00306 -0.00088
O15 0.00268 -0.01281 0.04420
O16 -0.02461 -0.06202 -0.04009
O17 0.04052 -0.02091 0.01717
O18 0.01528 0.00094 -0.02641
O19 -0.01743 0.00639 -0.03132
O20 0.00053 0.00168 -0.00254
O21 -0.00118 0.00097 -0.00280
Sr1 -0.00279 0.00273 -0.00259
Sr2 -0.00118 -0.00430 0.00174
Sn1 -0.00120 -0.00392 0.00134

O13 moved by 0.00478 0.00293 0.01391; energy -26997.440626
B1 -0.01889 0.01074 0.00328
B2 -0.00774 0.00125 -0.00572
B3 -0.01844 -0.00400 0.01566
B4 0.01002 0.00544 -0.02664
B5 0.00066 -0.00008 -0.01051
B6 0.03480 0.08508 0.17567
B7 -0.00102 -0.00307 -0.02325
B8 0.01591 0.01058 0.00475
B9 0.09899 -0.02912 0.17346
B10 -0.00091 0.00212 -0.00979
B11 -0.00045 -0.02804 -0.00948
B12 0.00543 -0.00597 0.02583
O1 0.00808 0.00086 -0.00804
O2 0.03296 -0.00896 0.08387
O3 0.00344 -0.00321 0.00583
O4 0.00153 0.00260 0.01669
O5 0.00723 -0.00576 -0.00561
O6 0.00346 0.00463 -0.00060
O7 -0.00425 0.01029 0.00089
O8 -0.00318 -0.00514 0.00726
O9 -0.00469 -0.00350 0.00780
O10 0.00277 -0.00134 0.00617
O11 0.00244 -0.00103 -0.01018
O12 -0.00122 0.00534 0.00737
O13 -0.21595 -0.07873 -0.63404
O14 0.00222 0.00097 -0.00339
O15 -0.00704 -0.04573 0.05600
O16 0.01611 0.05819 0.01728
O17 0.02657 -0.02211 -0.00598
O18 -0.04060 0.02555 0.05245
O19 0.05117 0.02394 0.08117
O20 -0.00488 -0.00109 0.00920
O21 0.00116 0.00250 0.01144
Sr1 0.00547 -0.00136 0.01061
Sr2 -0.00145 -0.00069 0.00883
Sn1 0.00032 -0.00113 -0.02829

O13 moved by -0.00478 -0.00293 -0.01391; energy -26997.440570
B1 0.01846 -0.01168 -0.00379
B2 0.00748 -0.00140 0.00511
B3 0.01793 0.00374 -0.01617
B4 -0.00987 -0.00612 0.02747
B5 -0.00224 -0.00019 0.01067
B6 -0.03803 -0.10176 -0.20065
B7 0.00065 0.00317 0.02286
B8 -0.01694 -0.01109 -0.00421
B9 -0.08671 0.01907 -0.15765
B10 0.00127 -0.00273 0.01057
B11 0.00001 0.02815 0.01127
B12 -0.00440 0.00558 -0.02630
O1 -0.00853 -0.00073 0.00829
O2 -0.03358 0.00957 -0.08651
O3 -0.00344 0.00314 -0.00646
O4 -0.00126 -0.00167 -0.01696
O5 -0.00715 0.00612 0.00556
O6 -0.00418 -0.00516 0.00056
O7 0.00521 -0.00984 -0.00164
O8 0.00354 0.00542 -0.00765
O9 0.00480 0.00361 -0.00826
O10 -0.00211 0.00190 -0.00543
O11 -0.00126 0.00166 0.01059
O12 0.00165 -0.00539 -0.00754
O13 0.20597 0.10515 0.64247
O14 -0.00174 -0.00048 0.00293
O15 0.00663 0.04513 -0.05530
O16 -0.01700 -0.05886 -0.01683
O17 -0.02719 0.02252 0.00610
O18 0.04251 -0.02553 -0.05337
O19 -0.04915 -0.02299 -0.07877
O20 0.00363 0.00110 -0.00883
O21 -0.00037 -0.00275 -0.01146
Sr1 -0.00521 0.00162 -0.01102
Sr2 0.00092 0.00029 -0.00817
Sn1 -0.00026 0.00141 0.02848

O14 moved by 0.01500 0.00000 0.00000; energy -26997.442008
B1 0.00965 0.01416 0.00774
B2 0.01906 -0.00698 0.00551
B3 0.17287 -0.04431 0.06518
B4 -0.00371 0.00070 0.00163
B5 -0.00258 -0.00554 -0.00354
B6 -0.02795 -0.02813 0.01201
B7 -0.00213 0.00094 -0.01691
B8 -0.00979 0.00146 -0.00624
B9 -0.01575 0.00760 0.00326
B10 0.00057 0.00314 -0.00003
B11 -0.00303 0.00112 0.00044
B12 0.11388 -0.07416 -0.02329
O1 -0.01995 -0.00293 0.00076
O2 0.00661 0.00073 -0.00386
O3 -0.00338 -0.00190 -0.00276
O4 0.00087 -0.00082 -0.00020
O5 0.01809 -0.05043 0.00906
O6 -0.00251 0.00151 -0.00182
O7 0.00392 -0.00174 0.00097
O8 0.00273 0.00022 0.00042
O9 0.00063 -0.00050 0.00364
O10 -0.00045 0.00155 0.00022
O11 0.00950 -0.00201 0.03794
O12 0.00661 0.00625 0.01408
O13 0.00722 0.00281 -0.00052
O14 -0.49176 0.23877 -0.07165
O15 0.00402 0.00095 -0.00650
O16 0.09771 0.01037 0.00869
O17 0.03044 -0.02769 -0.05220
O18 0.06929 -0.04235 0.00973
O19 0.00210 -0.00315 -0.00444
O20 -0.00378 -0.00205 0.00447
O21 0.00435 -0.00076 0.00307
Sr1 -0.00381 0.00435 0.00160
Sr2 0.00234 0.00145 -0.00295
Sn1 0.00814 -0.00263 0.00646

O14 moved by -0.01500 0.00000 0.00000; energy -26997.442076
B1 -0.00984 -0.01466 -0.00808
B2 -0.01933 0.00692 -0.00623
B3 -0.15708 0.03518 -0.05560
B4 0.00409 -0.00130 -0.00093
B5 0.00098 0.00529 0.00368
B6 0.02753 0.02691 -0.01321
B7 0.00162 -0.00085 0.01664
B8 0.00875 -0.00196 0.00662
B9 0.01581 -0.00864 -0.00421
B10 -0.00028 -0.00368 0.00075
B11 0.00252 -0.00085 0.00113
B12 -0.11551 0.08051 0.02573
O1 0.01962 0.00193 -0.00095
O2 -0.00601 -0.00028 0.00409
O3 0.00340 0.00183 0.00217
O4 -0.00057 0.00168 0.00007
O5 -0.01809 0.04981 -0.00895
O6 0.00175 -0.00212 0.00185
O7 -0.00293 0.00210 -0.00163
O8 -0.00245 0.00000 -0.00085
O9 -0.00047 0.00061 -0.00407
O10 0.00110 -0.00098 0.00064
O11 -0.00861 0.00260 -0.03727
O12 -0.00620 -0.00632 -0.01446
O13 -0.00695 -0.00239 0.00117
O14 0.47723 -0.23565 0.05747
O15 -0.00420 -0.00068 0.00678
O16 -0.09548 -0.01011 -0.00786
O17 -0.03051 0.02828 0.05356
O18 -0.06969 0.04437 -0.01084
O19 -0.00187 0.00358 0.00461
O20 0.00257 0.00206 -0.00400
O21 -0.00366 0.00052 -0.00308
Sr1 0.00337 -0.00455 -0.00183
Sr2 -0.00261 -0.00188 0.00342
Sn1 -0.00798 0.00273 -0.00636

O14 moved by 0.00024 0.01500 0.00000; energy -26997.442466
B1 -0.02161 -0.03916 0.00383
B2 -0.00910 0.00912 -0.00208
B3 -0.03233 0.09176 -0.01494
B4 0.00103 -0.00367 0.00290
B5 -0.00082 0.00022 -0.00077
B6 0.01089 0.00468 -0.00981
B7 0.00092 0.00564 0.01330
B8 0.00243 -0.00048 0.00271
B9 0.00820 -0.00656 -0.00424
B10 -0.00088 -0.00460 -0.00196
B11 -0.00005 -0.00211 0.00190
B12 -0.07641 0.19979 0.05926
O1 0.00195 0.09048 0.02303
O2 -0.00013 0.00710 -0.00041
O3 0.00086 0.01151 0.00452
O4 0.00009 0.00162 -0.00054
O5 -0.04361 0.07017 -0.01589
O6 0.00109 -0.00042 -0.00202
O7 -0.00026 0.00021 -0.00237
O8 0.00065 0.00202 0.00088
O9 -0.00004 0.00057 -0.00071
O10 0.00177 -0.00030 0.00286
O11 -0.00348 -0.00889 -0.00936
O12 0.00260 -0.00442 0.00226
O13 -0.00291 0.00361 0.00144
O14 0.23561 -0.43487 -0.06766
O15 -0.00360 -0.00075 0.00346
O16 -0.00362 -0.02143 0.00203
O17 -0.02052 0.00132 0.03167
O18 -0.04769 0.01981 -0.01011
O19 -0.00110 0.00198 0.00348
O20 0.00129 0.00214 -0.00496
O21 -0.00200 -0.00044 -0.00302
Sr1 0.00512 0.00125 -0.00060
Sr2 -0.00348 -0.00402 -0.00148
Sn1 -0.00081 0.00712 -0.00662

O14 moved by -0.00024 -0.01500 0.00000; energy -26997.442541
B1 0.02079 0.03821 -0.00382
B2 0.00858 -0.00917 0.00131
B3 0.03437 -0.09266 0.01563
B4 -0.00068 0.00302 -0.00216
B5 -0.00077 -0.00053 0.00094
B6 -0.01113 -0.00514 0.00831
B7 -0.00131 -0.00543 -0.01345
B8 -0.00336 -0.00010 -0.00222
B9 -0.00804 0.00554 0.00320
B10 0.00120 0.00400 0.00289
B11 -0.00038 0.00240 -0.00029
B12 0.06485 -0.18355 -0.05202
O1 -0.00240 -0.08768 -0.02187
O2 0.00094 -0.00673 0.00064
O3 -0.00081 -0.01187 -0.00553
O4 0.00024 -0.00075 0.00036
O5 0.04510 -0.07091 0.01625
O6 -0.00184 -0.00016 0.00212
O7 0.00122 0.00020 0.00167
O8 -0.00035 -0.00175 -0.00132
O9 0.00015 -0.00039 0.00017
O10 -0.00110 0.00089 -0.00200
O11 0.00432 0.00960 0.00915
O12 -0.00207 0.00441 -0.00232
O13 0.00316 -0.00331 -0.00081
O14 -0.22335 0.41857 0.05788
O15 0.00342 0.00102 -0.00307
O16 0.00159 0.02143 -0.00172
O17 0.02046 -0.00168 -0.03100
O18 0.04714 -0.01904 0.00934
O19 0.00129 -0.00164 -0.00329
O20 -0.00255 -0.00215 0.00522
O21 0.00266 0.00020 0.00298
Sr1 -0.00523 -0.00149 0.00035
Sr2 0.00312 0.00359 0.00180
Sn1 0.00081 -0.00693 0.00666

O14 moved by 0.00478 0.00293 0.01391; energy -26997.443072
B1 -0.00207 -0.00024 0.01505
B2 0.00955 0.00085 -0.01814
B3 0.09881 -0.01202 0.10574
B4 -0.00229 0.00039 0.00136
B5 -0.00164 -0.00831 -0.00756
B6 -0.01164 -0.01028 0.00991
B7 -0.00490 0.00457 -0.00426
B8 -0.02002 0.00089 -0.01191
B9 0.00985 -0.01055 -0.00540
B10 -0.00032 0.00544 -0.00304
B11 0.00090 0.00303 -0.00476
B12 0.00320 0.06291 0.09488
O1 -0.00559 0.03412 -0.00647
O2 0.00387 -0.00109 -0.00476
O3 -0.00196 0.00461 -0.00167
O4 -0.00017 0.00078 0.00344
O5 0.00387 -0.01137 -0.01183
O6 -0.00420 -0.00421 0.00436
O7 0.00389 -0.00261 0.00186
O8 0.00044 0.00177 0.00018
O9 0.00207 -0.00186 0.00915
O10 -0.00208 0.00449 0.01393
O11 0.04700 -0.00876 0.07616
O12 0.01171 0.00660 0.01753
O13 0.00066 0.00229 -0.00271
O14 -0.17112 -0.06322 -0.30267
O15 0.00412 0.00542 0.01406
O16 0.03195 0.00166 -0.00848
O17 -0.04376 0.02712 0.03546
O18 0.03586 -0.02427 -0.00703
O19 -0.00099 0.00050 0.00788
O20 -0.00066 -0.00413 0.00558
O21 0.00127 -0.00332 0.00133
Sr1 -0.00096 0.00116 0.00827
Sr2 -0.00120 -0.00014 -0.00672
Sn1 0.00661 -0.00220 -0.01875

O14 moved by -0.00478 -0.00293 -0.01391; energy -26997.443092
B1 0.00155 -0.00039 -0.01543
B2 -0.00959 -0.00096 0.01753
B3 -0.09102 0.00717 -0.10444
B4 0.00266 -0.00097 -0.00080
B5 0.00007 0.00815 0.00763
B6 0.01112 0.00947 -0.01114
B7 0.00450 -0.00456 0.00368
B8 0.01869 -0.00131 0.01233
B9 -0.00984 0.00948 0.00463
B10 0.00057 -0.00602 0.00373
B11 -0.00140 -0.00276 0.00635
B12 -0.00303 -0.06271 -0.09639
O1 0.00507 -0.03403 0.00627
O2 -0.00317 0.00141 0.00511
O3 0.00206 -0.00485 0.00104
O4 0.00051 0.00006 -0.00355
O5 -0.00407 0.01178 0.01156
O6 0.00340 0.00360 -0.00435
O7 -0.00283 0.00291 -0.00258
O8 -0.00017 -0.00161 -0.00050
O9 -0.00188 0.00195 -0.00946
O10 0.00271 -0.00394 -0.01320
O11 -0.04430 0.00898 -0.07301
O12 -0.01176 -0.00676 -0.01827
O13 -0.00040 -0.00191 0.00320
O14 0.16453 0.06789 0.30014
O15 -0.00425 -0.00510 -0.01383
O16 -0.03278 -0.00153 0.00869
O17 0.04281 -0.02667 -0.03475
O18 -0.03525 0.02490 0.00663
O19 0.00124 -0.00009 -0.00783
O20 -0.00063 0.00424 -0.00528
O21 -0.00056 0.00314 -0.00126
Sr1 0.00110 -0.00100 -0.00855
Sr2 0.00092 -0.00031 0.00725
Sn1 -0.00653 0.00240 0.01884

O15 moved by 0.01500 0.00000 0.00000; energy -26997.443297
B1 -0.00084 -0.00323 0.00051
B2 -0.02768 0.00892 0.00001
B3 0.00218 -0.00039 -0.02087
B4 -0.00244 -0.00249 0.00062
B5 -0.01450 0.00555 0.00501
B6 0.00047 0.00024 0.00068
B7 -0.00233 0.00441 0.00328
B8 0.08861 0.04922 -0.00150
B9 0.09033 0.03263 -0.03238
B10 0.01379 -0.00789 0.00912
B11 0.00633 -0.01662 -0.00106
B12 -0.00294 -0.00643 0.01520
O1 0.00384 0.00457 -0.00159
O2 0.00054 0.00203 -0.00064
O3 -0.00297 -0.00098 -0.00387
O4 -0.00237 0.00186 0.00223
O5 -0.00023 0.00385 0.00383
O6 0.00955 0.00551 -0.00164
O7 -0.01794 0.00249 -0.00011
O8 0.00464 0.00042 -0.00282
O9 0.02239 0.04458 -0.03367
O10 0.01525 -0.00035 0.00381
O11 0.05471 0.03046 0.04116
O12 0.00299 -0.00317 -0.00660
O13 -0.01464 -0.00248 -0.00119
O14 0.00437 -0.00331 0.00354
O15 -0.31730 -0.22700 0.06698
O16 -0.00189 -0.00122 0.00435
O17 0.04777 0.00074 -0.04848
O18 -0.00021 -0.00003 -0.00359
O19 0.02729 0.06672 0.00208
O20 -0.00505 0.00500 -0.00336
O21 0.00347 0.00058 -0.00075
Sr1 0.00074 0.00035 0.00225
Sr2 -0.00432 0.00131 -0.00157
Sn1 0.01844 0.00414 0.00097

O15 moved by -0.01500 0.00000 0.00000; energy -26997.443308
B1 0.00023 0.00251 -0.00071
B2 0.02739 -0.00886 -0.00077
B3 -0.00286 0.00005 0.02056
B4 0.00282 0.00191 0.00001
B5 0.01291 -0.00569 -0.00506
B6 -0.00094 -0.00123 -0.00207
B7 0.00194 -0.00443 -0.00365
B8 -0.09192 -0.05564 0.00131
B9 -0.08649 -0.02844 0.02645
B10 -0.01359 0.00737 -0.00836
B11 -0.00656 0.01686 0.00267
B12 0.00399 0.00599 -0.01532
O1 -0.00418 -0.00443 0.00169
O2 0.00022 -0.00170 0.00095
O3 0.00304 0.00085 0.00318
O4 0.00266 -0.00101 -0.00236
O5 0.00026 -0.00340 -0.00411
O6 -0.01037 -0.00614 0.00169
O7 0.01902 -0.00145 -0.00044
O8 -0.00438 -0.00024 0.00247
O9 -0.02225 -0.04543 0.03390
O10 -0.01442 0.00087 -0.00285
O11 -0.05442 -0.03085 -0.04186
O12 -0.00261 0.00317 0.00654
O13 0.01478 0.00254 0.00240
O14 -0.00385 0.00384 -0.00417
O15 0.31547 0.22790 -0.06015
O16 0.00099 0.00141 -0.00395
O17 -0.04701 -0.00050 0.04771
O18 0.00103 0.00048 0.00311
O19 -0.02674 -0.06494 -0.00213
O20 0.00385 -0.00504 0.00375
O21 -0.00282 -0.00081 0.00078
Sr1 -0.00042 -0.00008 -0.00258
Sr2 0.00369 -0.00154 0.00196
Sn1 -0.01841 -0.00386 -0.00061

O15 moved by 0.00024 0.01500 0.00000; energy -26997.442183
B1 0.00082 -0.00404 0.00117
B2 -0.01067 0.00313 0.00178
B3 0.00178 -0.00099 -0.01515
B4 0.00125 -0.00448 0.00413
B5 -0.01387 0.01257 0.00876
B6 0.00287 0.01117 0.00948
B7 -0.00051 0.00158 0.00144
B8 0.04087 0.14475 0.01426
B9 0.03612 0.09398 -0.02681
B10 0.01027 -0.01312 0.01541
B11 0.02719 -0.03783 0.00541
B12 -0.00185 0.00132 -0.00102
O1 -0.00006 -0.00013 -0.00110
O2 -0.00173 0.00219 -0.00435
O3 -0.00313 -0.00068 -0.00466
O4 -0.00536 0.00790 -0.00403
O5 0.00036 0.00381 0.00272
O6 0.00091 0.01358 -0.00155
O7 -0.00421 0.08464 0.01601
O8 0.00553 -0.00046 -0.00461
O9 0.04030 0.04357 -0.04234
O10 0.00356 -0.00378 -0.00010
O11 0.03545 0.00493 0.02363
O12 -0.00021 -0.00531 -0.00216
O13 0.00104 0.01309 -0.05207
O14 0.00110 -0.00066 0.00535
O15 -0.22889 -0.45970 0.05753
O16 -0.00198 -0.00410 0.00408
O17 0.00001 -0.01126 0.00398
O18 0.00265 -0.00243 -0.00401
O19 0.05656 0.09181 -0.00152
O20 -0.00046 0.00732 -0.00014
O21 0.00122 0.00221 0.00026
Sr1 0.00111 -0.00302 -0.00204
Sr2 -0.00292 -0.00445 -0.00102
Sn1 0.00489 0.01288 -0.00673

O15 moved by -0.00024 -0.01500 0.00000; energy -26997.442101
B1 -0.00143 0.00336 -0.00141
B2 0.01053 -0.00341 -0.00254
B3 -0.00229 0.00060 0.01489
B4 -0.00096 0.00394 -0.00358
B5 0.01247 -0.01310 -0.00874
B6 -0.00333 -0.01205 -0.01083
B7 0.00015 -0.00146 -0.00185
B8 -0.05394 -0.16305 -0.01691
B9 -0.03104 -0.09112 0.02075
B10 -0.01010 0.01272 -0.01485
B11 -0.02794 0.03820 -0.00397
B12 0.00289 -0.00153 0.00062
O1 -0.00034 0.00016 0.00123
O2 0.00248 -0.00189 0.00466
O3 0.00323 0.00057 0.00408
O4 0.00577 -0.00717 0.00405
O5 -0.00039 -0.00332 -0.00301
O6 -0.00159 -0.01404 0.00156
O7 0.00520 -0.08679 -0.01756
O8 -0.00532 0.00070 0.00430
O9 -0.04145 -0.04451 0.04323
O10 -0.00299 0.00443 0.00091
O11 -0.03465 -0.00409 -0.02351
O12 0.00071 0.00533 0.00192
O13 -0.00077 -0.01308 0.05221
O14 -0.00066 0.00125 -0.00594
O15 0.23627 0.47548 -0.04897
O16 0.00104 0.00428 -0.00375
O17 -0.00084 0.01145 -0.00280
O18 -0.00178 0.00282 0.00356
O19 -0.05417 -0.08981 0.00134
O20 -0.00074 -0.00740 0.00070
O21 -0.00056 -0.00251 -0.00017
Sr1 -0.00087 0.00324 0.00182
Sr2 0.00234 0.00440 0.00139
Sn1 -0.00492 -0.01260 0.00714

O15 moved by 0.00478 0.00293 0.01391; energy -26997.443487
B1 -0.00091 -0.00030 -0.00838
B2 -0.01113 0.00210 0.01933
B3 0.00039 -0.00082 -0.02420
B4 0.00305 -0.00283 -0.00260
B5 -0.00112 0.00222 0.00582
B6 -0.00487 -0.01187 -0.02212
B7 0.00040 -0.00097 -0.00805
B8 0.02746 0.04987 0.08560
B9 0.01496 0.01473 0.08308
B10 -0.00112 -0.00534 0.00189
B11 0.01138 -0.01109 0.01154
B12 0.00335 -0.00275 -0.01229
O1 -0.00117 -0.00178 0.00456
O2 0.00303 0.00281 0.00895
O3 -0.00061 -0.00134 0.00278
O4 -0.00027 0.00059 -0.00388
O5 0.00107 0.00237 0.00665
O6 0.00464 0.00747 -0.00577
O7 -0.00539 0.04068 -0.00702
O8 0.00217 -0.00245 0.00046
O9 -0.01300 -0.01514 -0.00457
O10 0.00350 -0.00168 -0.00892
O11 0.06011 0.02822 0.02492
O12 -0.00181 -0.00132 0.00286
O13 -0.01103 -0.03809 0.05589
O14 -0.00452 0.00211 0.01756
O15 -0.08631 -0.11347 -0.26193
O16 0.00253 0.00346 0.01459
O17 -0.02464 -0.00128 0.01274
O18 -0.00185 0.00275 0.00886
O19 0.01806 0.03864 -0.01499
O20 -0.00415 0.00483 -0.00073
O21 0.00478 0.00496 -0.00053
Sr1 0.00231 0.00209 -0.00864
Sr2 -0.00438 0.00105 0.00949
Sn1 0.01515 0.00157 0.01703

O15 moved by -0.00478 -0.00293 -0.01391; energy -26997.443506
B1 0.00038 -0.00041 0.00810
B2 0.01095 -0.00223 -0.02012
B3 -0.00088 0.00051 0.02364
B4 -0.00268 0.00219 0.00326
B5 -0.00049 -0.00244 -0.00562
B6 0.00435 0.01084 0.02069
B7 -0.00079 0.00100 0.00765
B8 -0.03024 -0.05437 -0.08379
B9 -0.01337 -0.01490 -0.08332
B10 0.00138 0.00471 -0.00108
B11 -0.01180 0.01137 -0.00986
B12 -0.00226 0.00239 0.01184
O1 0.00079 0.00186 -0.00437
O2 -0.00227 -0.00241 -0.00859
O3 0.00067 0.00125 -0.00349
O4 0.00060 0.00022 0.00371
O5 -0.00109 -0.00191 -0.00683
O6 -0.00546 -0.00810 0.00582
O7 0.00655 -0.04038 0.00662
O8 -0.00186 0.00262 -0.00086
O9 0.01292 0.01506 0.00420
O10 -0.00275 0.00225 0.00969
O11 -0.06038 -0.02831 -0.02464
O12 0.00221 0.00128 -0.00301
O13 0.01161 0.03948 -0.05569
O14 0.00486 -0.00151 -0.01787
O15 0.08625 0.11550 0.25695
O16 -0.00341 -0.00324 -0.01407
O17 0.02432 0.00153 -0.01174
O18 0.00271 -0.00232 -0.00927
O19 -0.01767 -0.03783 0.01477
O20 0.00288 -0.00474 0.00113
O21 -0.00405 -0.00513 0.00051
Sr1 -0.00205 -0.00180 0.00826
Sr2 0.00399 -0.00144 -0.00902
Sn1 -0.01387 -0.00058 -0.01363

O16 moved by 0.01500 0.00000 0.00000; energy -26997.442315
B1 -0.00610 -0.01091 -0.01106
B2 -0.01669 0.00348 0.00102
B3 0.16099 0.03758 -0.03685
B4 0.00493 -0.00248 -0.00150
B5 -0.00005 0.00104 0.00619
B6 0.09387 0.05702 -0.00887
B7 -0.00429 0.00416 0.01891
B8 0.01203 -0.00286 0.00572
B9 -0.00428 0.00091 -0.01148
B10 0.00000 -0.00300 0.00072
B11 -0.00238 -0.00107 0.00078
B12 -0.02975 0.02389 -0.00497
O1 0.01030 0.00134 0.00218
O2 -0.01257 -0.00946 0.01100
O3 0.00341 0.00207 0.00159
O4 -0.00019 0.00129 -0.00038
O5 0.01296 0.05009 -0.00222
O6 0.00438 0.00211 -0.00067
O7 -0.00256 0.00075 0.00254
O8 -0.00230 -0.00091 -0.00226
O9 -0.00116 0.00087 -0.00352
O10 0.00204 -0.00134 -0.00397
O11 0.02619 0.00438 -0.04451
O12 0.00505 -0.00318 -0.00533
O13 -0.00660 0.02380 0.01514
O14 0.09518 -0.00392 0.00228
O15 -0.00152 -0.00132 0.00415
O16 -0.44448 -0.20113 0.09811
O17 0.01281 -0.00180 0.00249
O18 0.07349 0.04758 -0.02712
O19 0.00115 0.00004 0.00279
O20 0.00426 -0.00013 -0.00393
O21 -0.00206 0.00107 -0.00342
Sr1 0.01352 -0.02028 0.00063
Sr2 0.00071 -0.00126 0.00318
Sn1 -0.00026 0.00160 -0.00740

O16 moved by -0.01500 0.00000 0.00000; energy -26997.442235
B1 0.00532 0.01039 0.01113
B2 0.01644 -0.00350 -0.00188
B3 -0.17872 -0.04877 0.04412
B4 -0.00444 0.00191 0.00193
B5 -0.00151 -0.00124 -0.00613
B6 -0.09451 -0.05576 0.00743
B7 0.00399 -0.00409 -0.01921
B8 -0.01332 0.00236 -0.00537
B9 0.00468 -0.00218 0.01074
B10 0.00024 0.00245 0.00005
B11 0.00197 0.00138 0.00076
B12 0.03090 -0.02465 0.00465
O1 -0.01064 -0.00117 -0.00206
O2 0.01368 0.00900 -0.01044
O3 -0.00328 -0.00222 -0.00234
O4 0.00052 -0.00045 0.00030
O5 -0.01308 -0.05076 0.00204
O6 -0.00518 -0.00276 0.00075
O7 0.00358 -0.00040 -0.00326
O8 0.00252 0.00106 0.00194
O9 0.00134 -0.00076 0.00313
O10 -0.00140 0.00192 0.00489
O11 -0.02506 -0.00387 0.04591
O12 -0.00459 0.00315 0.00509
O13 0.00628 -0.02397 -0.01493
O14 -0.09802 0.00437 -0.00292
O15 0.00136 0.00166 -0.00387
O16 0.46240 0.21223 -0.10549
O17 -0.01295 0.00216 -0.00172
O18 -0.07132 -0.04554 0.02567
O19 -0.00099 0.00036 -0.00270
O20 -0.00547 0.00013 0.00430
O21 0.00270 -0.00125 0.00348
Sr1 -0.01250 0.01945 -0.00089
Sr2 -0.00107 0.00084 -0.00278
Sn1 0.00016 -0.00145 0.00766

O16 moved by 0.00024 0.01500 0.00000; energy -26997.441277
B1 0.00852 -0.03326 -0.02868
B2 -0.00771 0.00260 0.00009
B3 0.04185 0.09660 -0.01679
B4 -0.00876 -0.00623 0.01727
B5 0.00028 0.00008 0.00077
B6 0.05830 0.25280 -0.00392
B7 -0.00320 0.00732 0.01399
B8 0.00307 0.00345 0.00736
B9 -0.01145 0.00994 -0.01993
B10 0.00219 -0.00371 0.00077
B11 0.00146 -0.00478 0.00494
B12 -0.01474 0.00870 -0.00935
O1 0.00550 0.01364 0.00361
O2 -0.01994 0.06959 -0.03721
O3 -0.00290 0.00516 0.00536
O4 -0.00158 0.00238 -0.00498
O5 0.05244 0.09576 -0.00333
O6 0.00065 0.00027 -0.00261
O7 -0.00276 0.00517 -0.00800
O8 0.00484 0.00847 0.00006
O9 -0.00040 -0.00005 -0.00195
O10 0.00173 -0.00114 -0.00218
O11 0.01239 -0.00969 -0.01299
O12 0.00013 -0.00434 -0.00063
O13 0.02845 0.06231 0.04187
O14 0.01268 -0.02141 0.00256
O15 -0.00144 -0.00409 0.00520
O16 -0.21912 -0.58812 0.07235
O17 0.00654 -0.00507 0.00243
O18 0.05795 0.02086 -0.01914
O19 0.00282 0.00253 0.00653
O20 0.00317 -0.00096 -0.00363
O21 0.00147 -0.00051 -0.00444
Sr1 -0.01344 0.01469 -0.00367
Sr2 0.00191 -0.00430 0.00279
Sn1 -0.00087 0.00536 -0.00453

O16 moved by -0.00024 -0.01500 0.00000; energy -26997.441419
B1 -0.00890 0.03225 0.02826
B2 0.00708 -0.00264 -0.00082
B3 -0.04765 -0.09894 0.01832
B4 0.00894 0.00559 -0.01629
B5 -0.00188 -0.00042 -0.00057
B6 -0.04725 -0.22415 0.00032
B7 0.00278 -0.00705 -0.01412
B8 -0.00400 -0.00401 -0.00673
B9 0.01144 -0.01068 0.01865
B10 -0.00182 0.00311 0.00009
B11 -0.00193 0.00499 -0.00327
B12 0.01545 -0.00850 0.00894
O1 -0.00592 -0.01365 -0.00339
O2 0.02009 -0.06721 0.03616
O3 0.00285 -0.00518 -0.00614
O4 0.00187 -0.00150 0.00471
O5 -0.05408 -0.09718 0.00375
O6 -0.00133 -0.00077 0.00262
O7 0.00372 -0.00472 0.00729
O8 -0.00444 -0.00816 -0.00055
O9 0.00052 0.00022 0.00141
O10 -0.00103 0.00168 0.00290
O11 -0.01049 0.01044 0.01259
O12 0.00031 0.00426 0.00048
O13 -0.02740 -0.06030 -0.03990
O14 -0.01091 0.02191 -0.00302
O15 0.00123 0.00429 -0.00481
O16 0.20865 0.55955 -0.07078
O17 -0.00665 0.00507 -0.00189
O18 -0.05529 -0.02021 0.01805
O19 -0.00255 -0.00212 -0.00624
O20 -0.00435 0.00091 0.00395
O21 -0.00073 0.00024 0.00438
Sr1 0.01503 -0.01587 0.00346
Sr2 -0.00219 0.00385 -0.00241
Sn1 0.00086 -0.00513 0.00458

O16 moved by 0.00478 0.00293 0.01391; energy -26997.444445
B1 -0.00609 -0.00339 0.00208
B2 0.00867 -0.00097 -0.00552
B3 0.02565 0.01817 0.04843
B4 0.00070 -0.00046 -0.00412
B5 -0.00049 -0.00180 -0.00652
B6 0.02682 0.05223 0.05811
B7 0.00089 0.00386 0.00322
B8 -0.00305 -0.00182 -0.01211
B9 -0.00720 0.00244 -0.01761
B10 -0.00015 0.00077 -0.00298
B11 -0.00360 0.00078 -0.00536
B12 -0.00710 0.00788 0.00882
O1 0.00240 0.00228 -0.00352
O2 0.00223 -0.02561 0.00170
O3 0.00220 0.00081 -0.00036
O4 0.00097 0.00117 0.00424
O5 0.00918 0.01952 -0.01541
O6 -0.00229 -0.00295 0.00175
O7 0.00226 -0.00394 0.00781
O8 -0.00131 0.00035 0.00242
O9 -0.00018 -0.00019 0.00492
O10 -0.00186 0.00252 0.00889
O11 -0.03848 -0.00714 0.03333
O12 0.00151 -0.00002 0.00175
O13 0.01944 0.05682 0.01696
O14 0.04061 -0.00359 -0.01030
O15 0.00301 0.00241 0.01456
O16 -0.09135 -0.11250 -0.12188
O17 0.00792 0.00056 0.00013
O18 0.00698 0.00059 -0.01530
O19 0.00197 -0.00093 0.00834
O20 0.00184 -0.00386 -0.00007
O21 -0.00006 -0.00008 0.00140
Sr1 -0.00022 -0.00346 0.00807
Sr2 0.00227 -0.00138 -0.00230
Sn1 -0.00407 0.00092 -0.01360

O16 moved by -0.00478 -0.00293 -0.01391; energy -26997.444441
B1 0.00543 0.00264 -0.00234
B2 -0.00910 0.00092 0.00475
B3 -0.02480 -0.01847 -0.04938
B4 -0.00028 -0.00014 0.00461
B5 -0.00108 0.00160 0.00664
B6 -0.02725 -0.05348 -0.06083
B7 -0.00125 -0.00385 -0.00370
B8 0.00212 0.00144 0.01252
B9 0.00734 -0.00361 0.01679
B10 0.00044 -0.00134 0.00369
B11 0.00309 -0.00054 0.00693
B12 0.00805 -0.00822 -0.00891
O1 -0.00273 -0.00216 0.00362
O2 -0.00142 0.02587 -0.00108
O3 -0.00210 -0.00094 -0.00025
O4 -0.00063 -0.00033 -0.00432
O5 -0.00916 -0.01893 0.01540
O6 0.00153 0.00234 -0.00172
O7 -0.00127 0.00417 -0.00839
O8 0.00158 -0.00023 -0.00277
O9 0.00032 0.00030 -0.00537
O10 0.00258 -0.00197 -0.00809
O11 0.03917 0.00753 -0.03276
O12 -0.00112 0.00001 -0.00190
O13 -0.01896 -0.05527 -0.01637
O14 -0.04025 0.00425 0.01008
O15 -0.00327 -0.00215 -0.01444
O16 0.08942 0.11196 0.12321
O17 -0.00792 -0.00029 0.00045
O18 -0.00623 -0.00024 0.01479
O19 -0.00174 0.00137 -0.00826
O20 -0.00313 0.00394 0.00054
O21 0.00074 -0.00012 -0.00135
Sr1 0.00034 0.00385 -0.00841
Sr2 -0.00258 0.00091 0.00279
Sn1 0.00418 -0.00079 0.01381

O17 moved by 0.01500 0.00000 0.00000; energy -26997.442902
B1 -0.01172 -0.00239 0.00640
B2 0.06782 -0.00270 -0.01707
B3 -0.01744 0.00414 0.00750
B4 0.00132 0.00189 -0.00027
B5 -0.00884 0.00188 -0.00668
B6 -0.00697 -0.00822 -0.01904
B7 0.00155 -0.00405 -0.00541
B8 -0.02332 -0.01364 -0.01402
B9 0.05253 -0.00153 0.01528
B10 -0.00004 0.00195 0.00271
B11 0.00853 0.00936 -0.00071
B12 0.07982 -0.01747 -0.00291
O1 0.02445 0.04232 -0.03433
O2 0.00455 -0.00194 0.00287
O3 0.00001 0.00102 -0.00577
O4 -0.00063 -0.00169 -0.00087
O5 0.00552 -0.00267 -0.00077
O6 -0.01335 -0.01994 0.01011
O7 0.00706 -0.00047 -0.00003
O8 -0.00014 -0.00241 0.00299
O9 0.00401 0.00150 -0.00048
O10 0.00930 -0.00329 0.03447
O11 0.05791 -0.02120 0.01809
O12 0.00149 0.00206 0.00067
O13 0.05312 -0.04023 0.01924
O14 0.03062 -0.02082 -0.05341
O15 0.04684 -0.00010 -0.04186
O16 0.01234 0.00646 0.00290
O17 -0.36917 0.11851 0.06034
O18 -0.00561 -0.00149 0.02346
O19 -0.00930 -0.02132 -0.01294
O20 -0.00172 -0.00039 0.00009
O21 0.00086 -0.00036 0.00193
Sr1 0.00623 -0.00042 -0.00368
Sr2 -0.00943 -0.00203 -0.00257
Sn1 0.00185 -0.00031 0.01374

O17 moved by -0.01500 0.00000 0.00000; energy -26997.442886
B1 0.01119 0.00181 -0.00672
B2 -0.06517 -0.00081 0.01940
B3 0.01706 -0.00448 -0.00774
B4 -0.00098 -0.00249 0.00091
B5 0.00729 -0.00214 0.00681
B6 0.00636 0.00740 0.01788
B7 -0.00190 0.00403 0.00491
B8 0.02219 0.01323 0.01425
B9 -0.05897 0.00627 -0.01262
B10 0.00030 -0.00248 -0.00198
B11 -0.00911 -0.00901 0.00227
B12 -0.07769 0.01733 0.00049
O1 -0.02507 -0.04179 0.03405
O2 -0.00384 0.00229 -0.00258
O3 0.00005 -0.00114 0.00508
O4 0.00097 0.00251 0.00072
O5 -0.00558 0.00310 0.00049
O6 0.01233 0.01968 -0.01032
O7 -0.00595 0.00065 -0.00059
O8 0.00043 0.00259 -0.00334
O9 -0.00389 -0.00141 0.00009
O10 -0.00883 0.00382 -0.03357
O11 -0.05490 0.02088 -0.01726
O12 -0.00107 -0.00207 -0.00081
O13 -0.05405 0.04200 -0.01923
O14 -0.03032 0.02114 0.05202
O15 -0.04794 0.00055 0.04335
O16 -0.01342 -0.00632 -0.00264
O17 0.37260 -0.12143 -0.06367
O18 0.00658 0.00184 -0.02374
O19 0.00981 0.02137 0.01286
O20 0.00046 0.00041 0.00035
O21 -0.00014 0.00016 -0.00187
Sr1 -0.00607 0.00059 0.00335
Sr2 0.00917 0.00149 0.00297
Sn1 -0.00187 0.00043 -0.01362

O17 moved by 0.00024 0.01500 0.00000; energy -26997.443224
B1 -0.00597 -0.01256 0.00827
B2 -0.00016 0.04992 0.00838
B3 0.00759 -0.00701 -0.00374
B4 -0.00140 -0.00309 0.00473
B5 0.00074 -0.00212 0.00570
B6 0.00401 0.01202 0.00933
B7 -0.00169 0.00453 0.00581
B8 0.00480 0.00201 0.00809
B9 -0.00894 0.06355 -0.02077
B10 0.00120 -0.00108 0.00363
B11 -0.02082 -0.02647 0.01279
B12 -0.01613 0.07186 -0.01039
O1 0.04494 0.04240 -0.04346
O2 0.00230 0.00055 -0.00601
O3 -0.00117 0.00251 -0.00519
O4 0.00253 0.00497 -0.00155
O5 0.00048 0.00981 0.00195
O6 -0.01074 0.07049 -0.03895
O7 0.00250 0.00754 -0.00447
O8 0.00143 0.00201 -0.00115
O9 -0.00181 0.00040 -0.00327
O10 -0.00366 -0.00922 -0.00790
O11 -0.02476 0.00368 -0.00486
O12 -0.00052 -0.00230 -0.00201
O13 -0.04646 0.02135 -0.01205
O14 -0.02725 0.00207 0.03703
O15 0.00138 -0.01124 0.00004
O16 -0.00222 -0.00485 0.00246
O17 0.11466 -0.32905 0.06166
O18 -0.00129 -0.00432 -0.02024
O19 -0.01112 0.05666 0.03699
O20 0.00001 -0.00041 -0.00045
O21 -0.00003 0.00053 -0.00312
Sr1 -0.00291 -0.01096 -0.00603
Sr2 -0.00019 -0.00737 -0.00616
Sn1 0.00070 0.00319 -0.00511

O17 moved by -0.00024 -0.01500 0.00000; energy -26997.443226
B1 0.00551 0.01183 -0.00857
B2 0.00276 -0.05239 -0.00609
B3 -0.00805 0.00660 0.00338
B4 0.00172 0.00249 -0.00413
B5 -0.00228 0.00184 -0.00555
B6 -0.00459 -0.01280 -0.01055
B7 0.00129 -0.00452 -0.00629
B8 -0.00584 -0.00256 -0.00771
B9 0.00436 -0.06154 0.02167
B10 -0.00087 0.00052 -0.00289
B11 0.02047 0.02673 -0.01118
B12 0.01709 -0.07184 0.00893
O1 -0.04434 -0.04186 0.04269
O2 -0.00152 -0.00021 0.00627
O3 0.00122 -0.00262 0.00452
O4 -0.00224 -0.00406 0.00151
O5 -0.00052 -0.00930 -0.00220
O6 0.01048 -0.07286 0.04017
O7 -0.00160 -0.00723 0.00382
O8 -0.00114 -0.00179 0.00074
O9 0.00194 -0.00024 0.00284
O10 0.00417 0.00995 0.00831
O11 0.02610 -0.00295 0.00527
O12 0.00096 0.00229 0.00184
O13 0.04577 -0.02080 0.01234
O14 0.02774 -0.00115 -0.03768
O15 -0.00135 0.01150 0.00006
O16 0.00132 0.00503 -0.00203
O17 -0.11337 0.32821 -0.06539
O18 0.00225 0.00453 0.01997
O19 0.01075 -0.05549 -0.03582
O20 -0.00129 0.00040 0.00089
O21 0.00076 -0.00076 0.00320
Sr1 0.00318 0.01113 0.00577
Sr2 -0.00017 0.00695 0.00659
Sn1 -0.00066 -0.00299 0.00525

O17 moved by 0.00478 0.00293 0.01391; energy -26997.442987
B1 0.00055 0.00423 -0.00798
B2 0.00159 0.01638 0.06833
B3 0.00752 -0.00512 0.02127
B4 -0.00045 0.00463 -0.00755
B5 -0.01142 0.00649 -0.02031
B6 -0.01230 0.00211 -0.00179
B7 0.00351 -0.01053 -0.02220
B8 -0.00197 0.00551 0.00105
B9 0.02043 -0.00116 0.08212
B10 0.00063 0.00181 -0.00760
B11 0.00405 -0.00741 -0.00087
B12 0.02211 -0.00144 0.05209
O1 -0.01626 -0.01808 -0.00136
O2 0.00144 -0.00267 0.00618
O3 0.00034 -0.00067 0.00601
O4 -0.00033 0.00199 0.00667
O5 -0.00125 -0.00070 -0.00300
O6 0.00315 -0.02509 -0.00252
O7 -0.00061 0.00162 -0.00417
O8 -0.00061 -0.00550 0.00907
O9 0.00372 -0.00430 0.00442
O10 0.04555 -0.01479 0.08596
O11 0.01552 -0.00765 -0.01139
O12 0.00330 0.00703 0.01069
O13 0.03019 -0.02450 -0.00620
O14 -0.04418 0.02372 0.03579
O15 -0.02950 0.00164 0.01324
O16 0.00512 0.00310 0.00026
O17 -0.04058 0.03245 -0.37957
O18 0.01043 -0.01037 0.05537
O19 -0.01505 0.04082 0.01758
O20 -0.00402 -0.00028 0.00603
O21 0.00317 -0.00046 0.00891
Sr1 -0.00133 -0.00531 -0.00107
Sr2 -0.00737 -0.00491 0.00579
Sn1 0.00495 -0.00260 -0.01929

O17 moved by -0.00478 -0.00293 -0.01391; energy -26997.442976
B1 -0.00103 -0.00487 0.00765
B2 0.00153 -0.02040 -0.06515
B3 -0.00805 0.00485 -0.02183
B4 0.00089 -0.00522 0.00821
B5 0.00979 -0.00665 0.02050
B6 0.01193 -0.00309 0.00023
B7 -0.00398 0.01065 0.02200
B8 0.00076 -0.00604 -0.00057
B9 -0.02118 0.00046 -0.08256
B10 -0.00037 -0.00240 0.00837
B11 -0.00460 0.00778 0.00251
B12 -0.01764 0.00328 -0.05960
O1 0.01540 0.01762 0.00217
O2 -0.00076 0.00303 -0.00582
O3 -0.00026 0.00053 -0.00665
O4 0.00065 -0.00116 -0.00686
O5 0.00122 0.00112 0.00278
O6 -0.00405 0.02467 0.00221
O7 0.00165 -0.00122 0.00344
O8 0.00087 0.00564 -0.00940
O9 -0.00350 0.00442 -0.00491
O10 -0.04340 0.01484 -0.08250
O11 -0.01443 0.00824 0.01168
O12 -0.00279 -0.00706 -0.01085
O13 -0.02998 0.02507 0.00705
O14 0.04544 -0.02338 -0.03688
O15 0.02926 -0.00142 -0.01337
O16 -0.00622 -0.00296 0.00014
O17 0.03392 -0.03117 0.38279
O18 -0.00997 0.01142 -0.05768
O19 0.01494 -0.03991 -0.01745
O20 0.00283 0.00031 -0.00567
O21 -0.00256 0.00027 -0.00900
Sr1 0.00160 0.00560 0.00067
Sr2 0.00701 0.00440 -0.00531
Sn1 -0.00489 0.00276 0.01963

O18 moved by 0.01500 0.00000 0.00000; energy -26997.442206
B1 -0.02515 0.00143 0.02147
B2 -0.00387 0.00357 -0.00389
B3 -0.03605 -0.00500 -0.00344
B4 -0.00196 0.01013 -0.00954
B5 0.00276 0.00341 -0.00263
B6 0.05767 0.00166 0.01450
B7 0.09041 -0.00689 0.00514
B8 -0.00271 -0.00082 0.00179
B9 0.01352 -0.00947 0.00875
B10 -0.00581 -0.01109 0.00120
B11 -0.00001 0.00088 -0.00005
B12 0.06737 -0.00560 -0.01954
O1 0.05438 0.03173 0.03525
O2 0.05814 -0.02662 0.00130
O3 0.00802 0.00079 -0.00293
O4 0.00594 0.00014 0.00211
O5 0.00959 0.00183 -0.00113
O6 -0.00062 -0.00162 0.00180
O7 0.00103 0.00011 -0.00131
O8 -0.00230 -0.00583 0.00277
O9 -0.00066 0.00180 -0.00093
O10 0.00088 -0.00054 0.00149
O11 0.00729 -0.00008 -0.00040
O12 -0.01003 -0.00890 -0.00546
O13 0.01108 -0.01475 -0.04494
O14 0.07029 -0.04887 0.02475
O15 -0.00072 0.00237 -0.00254
O16 0.07136 0.05505 -0.02886
O17 -0.00627 -0.00157 0.01371
O18 -0.46168 0.02854 -0.00537
O19 -0.00088 0.00074 -0.00162
O20 0.02097 0.00483 -0.04776
O21 0.00924 -0.00413 0.04625
Sr1 0.01027 0.00032 -0.00004
Sr2 -0.00167 -0.00053 -0.00301
Sn1 -0.00981 0.00299 0.00309

O18 moved by -0.01500 0.00000 0.00000; energy -26997.442151
B1 0.02468 -0.00226 -0.02174
B2 0.00359 -0.00366 0.00300
B3 0.03553 0.00442 0.00301
B4 0.00207 -0.01065 0.01040
B5 -0.00452 -0.00384 0.00265
B6 -0.07244 -0.00194 -0.00928
B7 -0.09125 0.00637 -0.00560
B8 0.00161 0.00035 -0.00151
B9 -0.01335 0.00835 -0.00979
B10 0.00620 0.01067 -0.00038
B11 -0.00046 -0.00061 0.00158
B12 -0.05871 0.00360 0.02551
O1 -0.05405 -0.03101 -0.03408
O2 -0.05920 0.02780 -0.00134
O3 -0.00806 -0.00083 0.00209
O4 -0.00562 0.00067 -0.00224
O5 -0.00959 -0.00140 0.00091
O6 -0.00016 0.00102 -0.00172
O7 -0.00003 0.00024 0.00066
O8 0.00267 0.00606 -0.00319
O9 0.00078 -0.00162 0.00056
O10 -0.00017 0.00114 -0.00056
O11 -0.00609 0.00068 0.00093
O12 0.01042 0.00954 0.00571
O13 -0.01084 0.01526 0.04586
O14 -0.06870 0.04822 -0.02463
O15 0.00051 -0.00209 0.00289
O16 -0.07345 -0.05591 0.02999
O17 0.00592 0.00178 -0.01317
O18 0.47103 -0.02644 -0.00970
O19 0.00111 -0.00031 0.00182
O20 -0.02240 -0.00471 0.04766
O21 -0.00824 0.00401 -0.04665
Sr1 -0.01003 -0.00014 -0.00017
Sr2 0.00135 0.00009 0.00333
Sn1 0.00993 -0.00286 -0.00281

O18 moved by 0.00024 0.01500 0.00000; energy -26997.444134
B1 -0.00255 -0.01107 -0.00043
B2 -0.00053 -0.00288 0.00022
B3 0.00017 -0.01184 0.00759
B4 0.00023 -0.00040 0.00685
B5 -0.01199 -0.01436 0.00000
B6 0.00405 0.05278 -0.00008
B7 -0.00413 0.05528 0.00203
B8 0.00202 -0.00063 0.00068
B9 -0.00751 0.00698 -0.00707
B10 0.00099 -0.00052 0.00578
B11 -0.00038 -0.00115 0.00177
B12 -0.00247 0.05982 0.00637
O1 0.03029 0.00293 0.01738
O2 -0.02034 0.00349 -0.00234
O3 0.00209 0.00522 -0.00423
O4 -0.00027 0.00054 -0.00204
O5 0.00035 0.01070 0.00080
O6 0.00034 0.00171 -0.00031
O7 -0.00041 0.00167 -0.00059
O8 0.00038 0.00918 -0.00620
O9 -0.00173 0.00461 0.00037
O10 0.00245 0.00200 0.00104
O11 0.00089 0.00063 -0.00393
O12 -0.00276 0.03855 0.04169
O13 -0.01841 -0.00044 0.03366
O14 -0.04163 0.01953 -0.01561
O15 -0.00035 -0.00244 0.00347
O16 0.04693 0.02077 -0.01983
O17 -0.00188 -0.00425 -0.00983
O18 0.02010 -0.20625 -0.03810
O19 0.00073 -0.00050 0.00153
O20 0.00214 -0.00892 -0.00585
O21 -0.00199 -0.00999 -0.00745
Sr1 0.00045 -0.02178 -0.00016
Sr2 0.00063 -0.00046 -0.00325
Sn1 0.00416 0.00150 -0.00394

O18 moved by -0.00024 -0.01500 0.00000; energy -26997.444132
B1 0.00197 0.01040 0.00015
B2 0.00027 0.00276 -0.00099
B3 -0.00075 0.01152 -0.00802
B4 0.00009 -0.00010 -0.00619
B5 0.01039 0.01410 0.00014
B6 -0.00437 -0.05328 -0.00144
B7 0.00397 -0.05467 -0.00348
B8 -0.00312 0.00014 -0.00028
B9 0.00764 -0.00805 0.00617
B10 -0.00067 0.00003 -0.00499
B11 -0.00009 0.00143 -0.00020
B12 0.00363 -0.05960 -0.00675
O1 -0.03038 -0.00292 -0.01714
O2 0.02088 -0.00321 0.00258
O3 -0.00191 -0.00530 0.00349
O4 0.00059 0.00029 0.00191
O5 -0.00037 -0.01021 -0.00103
O6 -0.00111 -0.00230 0.00037
O7 0.00141 -0.00133 -0.00009
O8 -0.00018 -0.00887 0.00568
O9 0.00189 -0.00452 -0.00083
O10 -0.00182 -0.00141 -0.00028
O11 0.00031 -0.00005 0.00438
O12 0.00343 -0.03911 -0.04290
O13 0.01850 0.00062 -0.03289
O14 0.04285 -0.01915 0.01531
O15 0.00018 0.00273 -0.00318
O16 -0.04847 -0.02059 0.02053
O17 0.00164 0.00459 0.01020
O18 -0.01992 0.20572 0.03945
O19 -0.00051 0.00090 -0.00139
O20 -0.00348 0.00892 0.00638
O21 0.00278 0.00969 0.00765
Sr1 -0.00015 0.02219 -0.00020
Sr2 -0.00095 0.00001 0.00369
Sn1 -0.00416 -0.00137 0.00416

O18 moved by 0.00478 0.00293 0.01391; energy -26997.442150
B1 -0.01323 -0.00598 0.02863
B2 -0.01277 0.01200 -0.01612
B3 -0.01019 0.00109 -0.00643
B4 -0.01396 0.01713 0.00836
B5 -0.01147 -0.01023 -0.01129
B6 0.02968 0.00990 0.08984
B7 0.04007 0.00316 0.05060
B8 0.00079 0.00239 -0.00874
B9 0.00209 -0.00379 -0.02375
B10 0.00338 0.01177 0.00398
B11 0.00016 -0.00087 -0.00956
B12 0.00762 0.01253 0.07011
O1 0.06187 0.03066 0.01792
O2 0.03164 -0.01256 -0.01732
O3 0.00033 -0.00070 -0.01194
O4 0.00230 -0.00288 0.00421
O5 0.00315 0.00262 -0.00310
O6 -0.00041 -0.00444 0.00634
O7 -0.00008 0.00059 0.00394
O8 0.00192 -0.00343 -0.00166
O9 -0.00156 0.00111 0.00700
O10 0.00728 0.00127 0.01647
O11 0.00485 -0.00133 0.00378
O12 -0.00626 0.04921 0.03242
O13 -0.04594 0.02059 0.05585
O14 0.02342 -0.02046 -0.00373
O15 -0.00346 -0.00310 0.01077
O16 0.00765 0.00508 -0.01619
O17 0.01977 -0.02063 0.05641
O18 -0.14597 -0.06443 -0.44207
O19 0.00192 0.00605 0.01060
O20 -0.02994 -0.00504 0.02762
O21 0.03731 -0.01285 0.07513
Sr1 0.00312 -0.00444 0.01024
Sr2 0.00177 -0.00362 -0.01764
Sn1 0.00316 -0.00638 -0.00071

O18 moved by -0.00478 -0.00293 -0.01391; energy -26997.442119
B1 0.01252 0.00528 -0.02871
B2 0.01228 -0.01196 0.01535
B3 0.00941 -0.00158 0.00613
B4 0.01442 -0.01781 -0.00811
B5 0.00995 0.01003 0.01141
B6 -0.03057 -0.01121 -0.09113
B7 -0.03937 -0.00682 -0.06608
B8 -0.00190 -0.00288 0.00919
B9 -0.00169 0.00255 0.02300
B10 -0.00313 -0.01242 -0.00327
B11 -0.00057 0.00113 0.01118
B12 0.00188 -0.01472 -0.06348
O1 -0.06096 -0.03002 -0.01762
O2 -0.03058 0.01287 0.01788
O3 -0.00026 0.00054 0.01133
O4 -0.00199 0.00377 -0.00431
O5 -0.00309 -0.00204 0.00284
O6 -0.00035 0.00380 -0.00631
O7 0.00107 -0.00024 -0.00467
O8 -0.00167 0.00358 0.00140
O9 0.00173 -0.00102 -0.00748
O10 -0.00656 -0.00071 -0.01557
O11 -0.00357 0.00190 -0.00343
O12 0.00702 -0.05008 -0.03313
O13 0.04515 -0.01983 -0.05495
O14 -0.02301 0.02095 0.00309
O15 0.00325 0.00342 -0.01053
O16 -0.00771 -0.00427 0.01643
O17 -0.01950 0.02020 -0.05417
O18 0.13644 0.07059 0.45079
O19 -0.00175 -0.00564 -0.01052
O20 0.02919 0.00514 -0.02751
O21 -0.03793 0.01301 -0.07761
Sr1 -0.00276 0.00473 -0.01051
Sr2 -0.00215 0.00317 0.01818
Sn1 -0.00320 0.00661 0.00087

O19 moved by 0.01500 0.00000 0.00000; energy -26997.444144
B1 -0.00339 -0.00247 0.00267
B2 -0.00740 -0.00632 0.00306
B3 -0.00345 -0.00112 0.00030
B4 0.00468 -0.00459 -0.00363
B5 -0.00653 0.00173 -0.00483
B6 0.00091 -0.00512 -0.01009
B7 -0.00799 0.00111 -0.00235
B8 -0.01765 -0.00480 0.00368
B9 0.09108 0.03241 0.03400
B10 0.00301 0.00229 0.00203
B11 0.06452 -0.01487 0.00666
B12 0.00066 0.00230 0.00542
O1 0.00289 -0.00045 -0.00565
O2 0.00142 -0.00046 0.00368
O3 -0.00039 0.00050 -0.00128
O4 -0.01085 0.00192 0.00138
O5 0.00218 0.00125 -0.00075
O6 0.01314 0.05321 -0.00672
O7 0.01660 -0.04249 0.00701
O8 -0.00023 0.00081 0.00119
O9 0.00526 0.00058 -0.00343
O10 0.00789 -0.00823 0.00724
O11 0.01013 0.00055 0.00013
O12 0.00233 -0.00015 0.00069
O13 0.01357 0.01747 0.04575
O14 0.00221 -0.00096 -0.00188
O15 0.02680 0.05455 -0.00144
O16 0.00060 0.00275 0.00129
O17 -0.00966 -0.01063 -0.01033
O18 -0.00057 0.00083 0.00195
O19 -0.20478 -0.07361 -0.09605
O20 0.00398 -0.00005 -0.00423
O21 0.00874 0.00229 0.01405
Sr1 0.00452 -0.00014 0.00107
Sr2 -0.02224 0.00166 0.00163
Sn1 0.00802 -0.00175 0.00776

O19 moved by -0.01500 0.00000 0.00000; energy -26997.444156
B1 0.00281 0.00171 -0.00285
B2 0.00716 0.00641 -0.00381
B3 0.00291 0.00076 -0.00075
B4 -0.00421 0.00392 0.00434
B5 0.00496 -0.00195 0.00492
B6 -0.00130 0.00426 0.00873
B7 0.00763 -0.00102 0.00197
B8 0.01656 0.00440 -0.00325
B9 -0.09016 -0.03658 -0.03659
B10 -0.00286 -0.00290 -0.00123
B11 -0.06367 0.01423 -0.00481
B12 0.00039 -0.00259 -0.00570
O1 -0.00325 0.00054 0.00570
O2 -0.00070 0.00083 -0.00343
O3 0.00047 -0.00059 0.00055
O4 0.01112 -0.00134 -0.00182
O5 -0.00219 -0.00074 0.00049
O6 -0.01404 -0.05343 0.00662
O7 -0.01542 0.04329 -0.00791
O8 0.00048 -0.00061 -0.00157
O9 -0.00509 -0.00046 0.00299
O10 -0.00717 0.00859 -0.00638
O11 -0.00894 -0.00002 0.00032
O12 -0.00188 0.00010 -0.00086
O13 -0.01324 -0.01732 -0.04586
O14 -0.00176 0.00150 0.00137
O15 -0.02724 -0.05534 0.00172
O16 -0.00154 -0.00259 -0.00085
O17 0.00945 0.01092 0.01090
O18 0.00143 -0.00044 -0.00243
O19 0.20194 0.07857 0.09865
O20 -0.00527 0.00011 0.00479
O21 -0.00796 -0.00240 -0.01377
Sr1 -0.00425 0.00038 -0.00142
Sr2 0.02292 -0.00209 -0.00122
Sn1 -0.00807 0.00192 -0.00759

O19 moved by 0.00024 0.01500 0.00000; energy -26997.440792
B1 -0.00027 0.00186 -0.00278
B2 0.00304 -0.03930 0.00686
B3 0.00217 -0.00450 0.00569
B4 -0.01372 0.00158 -0.01492
B5 0.00018 -0.00553 0.00413
B6 -0.00236 -0.00348 -0.01000
B7 -0.00223 0.00394 -0.00513
B8 0.00194 -0.03918 -0.01429
B9 0.03870 0.13324 0.05310
B10 0.01913 -0.00072 -0.00863
B11 -0.01283 0.19353 0.00485
B12 0.00648 0.00816 -0.01369
O1 -0.00245 -0.00533 0.00137
O2 0.00214 -0.00234 0.00745
O3 -0.00211 0.00370 0.00564
O4 -0.00874 0.04551 0.05326
O5 -0.00027 0.00049 -0.00214
O6 0.05066 0.09661 -0.01921
O7 -0.05061 0.07186 -0.01117
O8 0.00345 0.00448 0.00093
O9 -0.00349 0.00939 -0.00097
O10 -0.00932 0.01955 -0.00527
O11 0.00261 0.01084 -0.00054
O12 0.00273 -0.00025 -0.00021
O13 0.01285 -0.00565 0.02394
O14 -0.00308 0.00213 0.00074
O15 0.06528 0.09004 -0.00020
O16 -0.00059 0.00251 -0.00145
O17 -0.02144 0.05599 0.03853
O18 0.00093 -0.00048 0.00607
O19 -0.07412 -0.65364 -0.14095
O20 -0.00389 -0.00467 0.00351
O21 0.00766 -0.00465 0.00763
Sr1 0.00037 -0.00198 0.00733
Sr2 -0.00472 0.01364 0.00284
Sn1 -0.00404 0.00264 0.01765

O19 moved by -0.00024 -0.01500 0.00000; energy -26997.440881
B1 -0.00031 -0.00251 0.00252
B2 -0.00328 0.03902 -0.00773
B3 -0.00277 0.00415 -0.00598
B4 0.01384 -0.00202 0.01537
B5 -0.00174 0.00521 -0.00413
B6 0.00195 0.00245 0.00848
B7 0.00185 -0.00396 0.00476
B8 -0.00324 0.03851 0.01460
B9 -0.04580 -0.14662 -0.06450
B10 -0.01862 0.00027 0.00925
B11 0.01035 -0.16398 -0.00067
B12 -0.00546 -0.00866 0.01352
O1 0.00207 0.00545 -0.00118
O2 -0.00136 0.00264 -0.00703
O3 0.00213 -0.00376 -0.00622
O4 0.00880 -0.04365 -0.05184
O5 0.00027 -0.00006 0.00186
O6 -0.05000 -0.09490 0.01864
O7 0.05056 -0.07029 0.01005
O8 -0.00314 -0.00428 -0.00126
O9 0.00361 -0.00927 0.00065
O10 0.01027 -0.01910 0.00631
O11 -0.00140 -0.01016 0.00086
O12 -0.00224 0.00028 0.00006
O13 -0.01209 0.00664 -0.02243
O14 0.00359 -0.00157 -0.00136
O15 -0.06724 -0.09124 0.00041
O16 -0.00030 -0.00224 0.00187
O17 0.02157 -0.05650 -0.03909
O18 -0.00010 0.00092 -0.00655
O19 0.08453 0.63483 0.14866
O20 0.00262 0.00462 -0.00314
O21 -0.00704 0.00428 -0.00776
Sr1 -0.00008 0.00231 -0.00753
Sr2 0.00437 -0.01394 -0.00240
Sn1 0.00387 -0.00289 -0.01711

O19 moved by 0.00478 0.00293 0.01391; energy -26997.442907
B1 -0.00304 0.00412 -0.01126
B2 0.00489 -0.01176 0.01150
B3 -0.00281 -0.00190 -0.00175
B4 -0.00566 -0.00149 -0.01605
B5 -0.00253 -0.00060 0.00353
B6 0.00191 -0.01175 -0.02691
B7 -0.00303 0.00366 -0.01037
B8 -0.00654 -0.00930 0.00403
B9 0.06651 0.07254 0.11635
B10 0.01503 -0.00186 -0.00307
B11 0.02249 0.04622 0.07437
B12 0.00611 -0.00094 -0.01355
O1 -0.00384 -0.00273 0.00688
O2 0.00245 -0.00251 0.01444
O3 -0.00324 -0.00376 0.01006
O4 -0.00930 0.04867 0.03534
O5 0.00167 -0.00015 0.00238
O6 0.00750 0.02348 -0.02026
O7 0.00684 -0.01787 -0.01191
O8 0.00446 0.00155 0.00291
O9 0.00047 0.00388 -0.00654
O10 0.00102 -0.00386 -0.00568
O11 0.00287 0.00287 -0.00144
O12 -0.00231 -0.00086 0.00117
O13 0.04649 0.03246 0.07801
O14 -0.00397 0.00344 0.00805
O15 0.02329 0.03384 -0.01547
O16 0.00238 0.00719 0.00642
O17 -0.01901 0.04111 0.01882
O18 -0.00134 0.00162 0.01246
O19 -0.16585 -0.27453 -0.28097
O20 -0.00425 -0.00239 0.00364
O21 0.01473 0.00107 0.01864
Sr1 0.00188 0.00462 -0.01072
Sr2 -0.00740 0.00487 0.01277
Sn1 0.01114 0.01110 -0.00583

O19 moved by -0.00478 -0.00293 -0.01391; energy -26997.442833
B1 0.00250 -0.00492 0.01105
B2 -0.00526 0.01211 -0.01257
B3 0.00229 0.00160 0.00113
B4 0.00609 0.00082 0.01684
B5 0.00097 0.00039 -0.00327
B6 -0.00245 0.01106 0.02582
B7 0.00258 -0.00355 0.01011
B8 0.00526 0.00906 -0.00342
B9 -0.07276 -0.08813 -0.12573
B10 -0.01476 0.00134 0.00396
B11 -0.02292 -0.04478 -0.07240
B12 -0.00519 0.00058 0.01340
O1 0.00353 0.00289 -0.00676
O2 -0.00177 0.00291 -0.01435
O3 0.00327 0.00361 -0.01078
O4 0.00930 -0.04666 -0.03497
O5 -0.00170 0.00067 -0.00256
O6 -0.00888 -0.02518 0.02026
O7 -0.00537 0.01753 0.01143
O8 -0.00415 -0.00132 -0.00335
O9 -0.00033 -0.00380 0.00602
O10 -0.00045 0.00444 0.00641
O11 -0.00161 -0.00239 0.00201
O12 0.00273 0.00080 -0.00140
O13 -0.04820 -0.03319 -0.07992
O14 0.00447 -0.00292 -0.00857
O15 -0.02352 -0.03350 0.01617
O16 -0.00333 -0.00718 -0.00599
O17 0.01937 -0.04198 -0.01860
O18 0.00228 -0.00126 -0.01303
O19 0.17414 0.29058 0.29002
O20 0.00303 0.00242 -0.00329
O21 -0.01354 -0.00113 -0.01811
Sr1 -0.00162 -0.00445 0.01036
Sr2 0.00723 -0.00543 -0.01245
Sn1 -0.01121 -0.01106 0.00647

O20 moved by 0.01500 0.00000 0.00000; energy -26997.442623
B1 -0.00520 0.00284 -0.00879
B2 -0.00034 -0.00180 0.00121
B3 -0.00109 -0.00210 -0.00074
B4 -0.02693 0.02965 -0.00322
B5 -0.01155 -0.01006 -0.01047
B6 -0.01527 0.00144 0.00281
B7 0.10400 0.01156 -0.02351
B8 0.00451 -0.00138 -0.00314
B9 0.00120 0.00069 0.00525
B10 0.09341 0.04427 -0.00582
B11 -0.00334 0.00402 0.01683
B12 0.01167 -0.00240 0.00687
O1 -0.00193 -0.00213 0.00209
O2 0.01064 -0.00386 -0.00044
O3 -0.01094 0.01270 0.01243
O4 0.07210 0.04563 -0.02312
O5 0.00074 -0.00002 0.00159
O6 0.00380 -0.00003 -0.00348
O7 -0.00205 0.00137 -0.00301
O8 0.01207 -0.00181 0.00151
O9 -0.01057 -0.01574 0.01186
O10 0.00771 0.00143 -0.00011
O11 0.00050 0.00052 -0.00064
O12 0.01662 0.05577 -0.00434
O13 0.00174 -0.00099 -0.00460
O14 -0.00294 0.00224 0.00042
O15 -0.00457 0.00034 -0.00216
O16 0.00439 0.00374 0.00044
O17 -0.00117 0.00076 -0.00317
O18 0.02213 0.00264 -0.03977
O19 0.00476 -0.00313 -0.00480
O20 -0.40401 -0.15084 0.08299
O21 0.10624 -0.00913 -0.00059
Sr1 0.00047 -0.00086 0.00238
Sr2 0.00238 -0.00008 -0.00574
Sn1 0.02087 -0.01523 0.00295

O20 moved by -0.01500 0.00000 0.00000; energy -26997.442567
B1 0.00480 -0.00372 0.00871
B2 -0.00003 0.00173 -0.00203
B3 0.00055 0.00178 0.00025
B4 0.02729 -0.03051 0.00379
B5 0.00982 0.00996 0.01082
B6 0.01483 -0.00224 -0.00413
B7 -0.11799 -0.01933 0.03020
B8 -0.00551 0.00095 0.00336
B9 -0.00101 -0.00174 -0.00621
B10 -0.09305 -0.04275 0.00667
B11 0.00297 -0.00374 -0.01516
B12 -0.01077 0.00204 -0.00715
O1 0.00159 0.00229 -0.00198
O2 -0.00986 0.00433 0.00090
O3 0.01054 -0.01339 -0.01348
O4 -0.07032 -0.04305 0.02208
O5 -0.00080 0.00051 -0.00187
O6 -0.00454 -0.00057 0.00350
O7 0.00299 -0.00101 0.00235
O8 -0.01176 0.00206 -0.00190
O9 0.01112 0.01515 -0.01213
O10 -0.00700 -0.00088 0.00094
O11 0.00073 0.00004 0.00114
O12 -0.01630 -0.05687 0.00431
O13 -0.00150 0.00137 0.00520
O14 0.00342 -0.00170 -0.00090
O15 0.00433 -0.00008 0.00244
O16 -0.00534 -0.00362 -0.00002
O17 0.00101 -0.00058 0.00376
O18 -0.02125 -0.00229 0.03991
O19 -0.00449 0.00353 0.00482
O20 0.41755 0.15866 -0.08948
O21 -0.10914 0.00877 0.00060
Sr1 -0.00022 0.00111 -0.00271
Sr2 -0.00282 -0.00042 0.00611
Sn1 -0.01981 0.01422 -0.00273

O20 moved by 0.00024 0.01500 0.00000; energy -26997.441753
B1 -0.01138 0.00676 -0.01612
B2 0.00059 -0.00585 -0.00343
B3 -0.00053 -0.00464 0.00394
B4 -0.01538 0.00179 -0.00904
B5 0.01164 -0.03120 -0.02759
B6 -0.00481 0.00331 -0.00091
B7 0.02425 0.09163 -0.01075
B8 -0.00966 -0.00797 0.01667
B9 0.00173 0.00178 -0.00074
B10 0.03517 0.17433 0.00926
B11 -0.00380 0.00629 0.01425
B12 0.00357 0.00408 0.00333
O1 -0.00162 -0.00391 0.00343
O2 0.00674 -0.00294 0.00242
O3 0.02712 0.06511 0.04143
O4 0.05592 0.02722 -0.01602
O5 0.00349 0.00358 0.00407
O6 0.00236 0.00116 -0.00323
O7 0.00219 0.00082 -0.00490
O8 0.00313 0.01689 0.00291
O9 -0.02194 0.07658 -0.03685
O10 -0.00678 0.00776 0.00970
O11 -0.00097 0.00304 -0.00289
O12 0.05177 0.10347 -0.00687
O13 0.00094 -0.00153 -0.00093
O14 -0.00189 0.00251 -0.00450
O15 0.00492 0.00746 0.00200
O16 -0.00047 -0.00076 -0.00376
O17 -0.00052 -0.00027 0.00009
O18 0.00584 -0.00871 -0.00646
O19 0.00007 -0.00451 -0.00157
O20 -0.16622 -0.52426 0.04580
O21 0.00377 -0.02324 0.00236
Sr1 0.00278 -0.00391 0.00346
Sr2 0.00084 0.00589 -0.00159
Sn1 -0.00283 0.01221 -0.00698

O20 moved by -0.00024 -0.01500 0.00000; energy -26997.441865
B1 0.01071 -0.00726 0.01569
B2 -0.00084 0.00575 0.00271
B3 -0.00003 0.00425 -0.00431
B4 0.01546 -0.00190 0.00955
B5 -0.01305 0.03076 0.02757
B6 0.00407 -0.00415 -0.00031
B7 -0.02842 -0.09320 0.01212
B8 0.00837 0.00744 -0.01599
B9 -0.00157 -0.00296 -0.00015
B10 -0.02543 -0.15071 -0.00885
B11 0.00327 -0.00583 -0.01245
B12 -0.00239 -0.00448 -0.00338
O1 0.00123 0.00397 -0.00328
O2 -0.00591 0.00316 -0.00214
O3 -0.02640 -0.06374 -0.04090
O4 -0.05389 -0.02595 0.01545
O5 -0.00346 -0.00309 -0.00423
O6 -0.00309 -0.00179 0.00321
O7 -0.00115 -0.00052 0.00413
O8 -0.00294 -0.01682 -0.00320
O9 0.02145 -0.07418 0.03507
O10 0.00733 -0.00710 -0.00893
O11 0.00216 -0.00244 0.00321
O12 -0.05336 -0.10603 0.00754
O13 -0.00065 0.00188 0.00140
O14 0.00232 -0.00190 0.00399
O15 -0.00498 -0.00711 -0.00173
O16 -0.00037 0.00099 0.00416
O17 0.00032 0.00051 0.00039
O18 -0.00438 0.00920 0.00526
O19 0.00008 0.00489 0.00177
O20 0.15637 0.50205 -0.04642
O21 -0.00161 0.02281 -0.00234
Sr1 -0.00249 0.00415 -0.00382
Sr2 -0.00116 -0.00629 0.00192
Sn1 0.00447 -0.01434 0.00727

O20 moved by 0.00478 0.00293 0.01391; energy -26997.444427
B1 -0.00877 0.00240 -0.01385
B2 -0.00064 0.00103 -0.00346
B3 -0.00323 -0.00092 -0.00497
B4 -0.00676 0.00783 0.00840
B5 -0.00714 -0.00306 0.00096
B6 0.00924 -0.00087 -0.00491
B7 0.01739 0.01884 0.05625
B8 -0.00113 0.00126 -0.00428
B9 0.00086 -0.00235 -0.00727
B10 0.02476 0.04566 0.06412
B11 0.00240 0.00391 0.00411
B12 -0.00142 0.00068 -0.01097
O1 0.00138 0.00041 0.00791
O2 0.00692 -0.00051 -0.00163
O3 0.01643 0.05814 0.01894
O4 0.00697 0.00172 -0.01499
O5 0.00275 0.00085 0.00534
O6 0.00060 -0.00222 0.00044
O7 -0.00137 -0.00139 0.00218
O8 0.00251 0.00224 -0.00346
O9 0.00176 -0.02489 -0.00144
O10 0.00363 0.00090 0.00083
O11 0.00153 0.00031 0.00402
O12 0.01018 0.02153 -0.01788
O13 -0.00114 0.00205 0.00763
O14 0.00274 -0.00351 0.00428
O15 -0.00382 0.00123 0.00006
O16 -0.00275 -0.00239 0.00124
O17 -0.00063 -0.00039 0.00517
O18 -0.03623 -0.00581 0.02997
O19 -0.00259 0.00140 0.00245
O20 -0.08187 -0.10827 -0.12837
O21 0.04157 -0.00631 -0.01400
Sr1 0.00277 -0.00139 -0.00219
Sr2 -0.00164 -0.00102 -0.00760
Sn1 0.00479 -0.00709 0.01693

O20 moved by -0.00478 -0.00293 -0.01391; energy -26997.444421
B1 0.00821 -0.00320 0.01372
B2 0.00033 -0.00111 0.00260
B3 0.00264 0.00057 0.00451
B4 0.00702 -0.00840 -0.00763
B5 0.00550 0.00282 -0.00088
B6 -0.00977 0.00003 0.00367
B7 -0.01698 -0.01889 -0.05741
B8 0.00011 -0.00174 0.00453
B9 -0.00072 0.00129 0.00637
B10 -0.02421 -0.04563 -0.06486
B11 -0.00287 -0.00371 -0.00262
B12 0.00257 -0.00099 0.01076
O1 -0.00179 -0.00030 -0.00787
O2 -0.00604 0.00093 0.00193
O3 -0.01622 -0.05699 -0.01950
O4 -0.00673 -0.00092 0.01490
O5 -0.00276 -0.00036 -0.00562
O6 -0.00139 0.00165 -0.00036
O7 0.00239 0.00178 -0.00287
O8 -0.00220 -0.00203 0.00305
O9 -0.00155 0.02488 0.00134
O10 -0.00296 -0.00034 0.00010
O11 -0.00032 0.00027 -0.00353
O12 -0.00971 -0.02140 0.01802
O13 0.00142 -0.00169 -0.00711
O14 -0.00228 0.00396 -0.00466
O15 0.00365 -0.00108 0.00024
O16 0.00183 0.00254 -0.00083
O17 0.00046 0.00058 -0.00463
O18 0.03659 0.00609 -0.03023
O19 0.00286 -0.00097 -0.00234
O20 0.08036 0.10651 0.13047
O21 -0.04080 0.00618 0.01433
Sr1 -0.00249 0.00163 0.00194
Sr2 0.00099 0.00048 0.00739
Sn1 -0.00508 0.00757 -0.01695

O21 moved by 0.01500 0.00000 0.00000; energy -26997.442004
B1 -0.01392 0.00687 0.00303
B2 0.00071 0.00400 0.00122
B3 -0.00172 0.00210 -0.00030
B4 0.10689 -0.07356 -0.02600
B5 0.00764 0.01354 0.00509
B6 0.01808 -0.00810 0.00317
B7 0.17909 -0.05404 0.07842
B8 -0.00461 -0.00042 0.00224
B9 0.00010 -0.00498 -0.00323
B10 -0.02520 -0.02710 0.00908
B11 -0.00191 -0.00020 -0.01385
B12 -0.01048 0.00001 -0.00691
O1 0.00552 0.00226 -0.00283
O2 0.02906 -0.02317 -0.04821
O3 0.00713 0.00408 -0.00074
O4 0.06704 -0.03722 0.00850
O5 0.00119 -0.00418 -0.00295
O6 -0.00299 -0.00324 0.00352
O7 0.00381 -0.00025 0.00187
O8 -0.01908 -0.00401 0.00010
O9 0.00721 0.00131 -0.00318
O10 -0.00198 -0.00369 -0.00365
O11 0.00146 -0.00067 -0.00047
O12 0.02591 -0.04953 0.00844
O13 -0.00166 0.00175 0.00138
O14 0.00423 -0.00211 -0.00012
O15 0.00305 0.00098 0.00361
O16 -0.00284 0.00122 0.00036
O17 0.00042 -0.00031 0.00328
O18 0.00897 -0.00233 0.03787
O19 0.00844 0.00739 0.01079
O20 0.10889 0.00086 0.00757
O21 -0.49239 0.24635 -0.07811
Sr1 0.00201 0.00201 -0.00306
Sr2 0.00587 -0.00218 0.00174
Sn1 -0.02389 0.00654 0.00230

O21 moved by -0.01500 0.00000 0.00000; energy -26997.442067
B1 0.01325 -0.00753 -0.00329
B2 -0.00101 -0.00403 -0.00208
B3 0.00114 -0.00245 -0.00017
B4 -0.10962 0.07992 0.02958
B5 -0.00882 -0.01353 -0.00512
B6 -0.01853 0.00725 -0.00434
B7 -0.16388 0.04466 -0.06770
B8 0.00355 -0.00004 -0.00180
B9 0.00002 0.00389 0.00233
B10 0.02561 0.02634 -0.00826
B11 0.00131 0.00050 0.01551
B12 0.01159 -0.00039 0.00669
O1 -0.00591 -0.00218 0.00297
O2 -0.02825 0.02390 0.04928
O3 -0.00709 -0.00424 0.00016
O4 -0.06803 0.03962 -0.00917
O5 -0.00118 0.00469 0.00273
O6 0.00230 0.00261 -0.00341
O7 -0.00279 0.00058 -0.00259
O8 0.01938 0.00293 -0.00082
O9 -0.00721 -0.00112 0.00270
O10 0.00262 0.00433 0.00458
O11 -0.00028 0.00125 0.00092
O12 -0.02548 0.04844 -0.00828
O13 0.00190 -0.00137 -0.00084
O14 -0.00378 0.00269 -0.00035
O15 -0.00324 -0.00069 -0.00340
O16 0.00192 -0.00106 0.00006
O17 -0.00058 0.00049 -0.00273
O18 -0.00851 0.00274 -0.03828
O19 -0.00827 -0.00704 -0.01092
O20 -0.10649 -0.00106 -0.00689
O21 0.47842 -0.24380 0.06367
Sr1 -0.00169 -0.00176 0.00280
Sr2 -0.00603 0.00165 -0.00153
Sn1 0.02367 -0.00619 -0.00205

O21 moved by 0.00024 0.01500 0.00000; energy -26997.442563
B1 0.00871 -0.00621 -0.00224
B2 -0.00144 -0.00575 -0.00267
B3 0.00117 -0.00267 0.00093
B4 -0.07183 0.18150 0.05940
B5 -0.02339 -0.03865 0.00789
B6 -0.00974 0.00768 -0.00277
B7 -0.04513 0.09874 -0.02392
B8 -0.00068 -0.00560 0.00248
B9 0.00095 0.00094 -0.00219
B10 0.01036 0.00519 -0.00980
B11 0.00162 0.00585 0.01273
B12 0.00366 0.00021 0.00267
O1 -0.00453 -0.00157 0.00132
O2 -0.01807 0.00077 0.02873
O3 -0.00173 0.00538 -0.00046
O4 -0.04761 0.01965 -0.00815
O5 -0.00131 0.00260 0.00153
O6 -0.00015 0.00365 -0.00559
O7 -0.00125 0.00049 -0.00295
O8 0.00414 0.09542 0.02425
O9 0.00153 0.00745 -0.00118
O10 0.00261 0.01293 0.00392
O11 0.00077 0.00182 0.00001
O12 -0.04005 0.06327 -0.01521
O13 0.00188 -0.00089 0.00275
O14 -0.00037 -0.00004 -0.00345
O15 0.00067 0.00253 0.00488
O16 0.00067 -0.00028 -0.00006
O17 -0.00036 0.00077 -0.00016
O18 -0.00368 -0.00953 -0.01044
O19 0.00265 -0.00416 0.00163
O20 -0.00847 -0.02283 0.00143
O21 0.24276 -0.42151 -0.05970
Sr1 -0.00350 -0.00341 -0.00189
Sr2 -0.00192 0.00598 -0.00162
Sn1 0.00114 0.00027 -0.00216

O21 moved by -0.00024 -0.01500 0.00000; energy -26997.442645
B1 -0.00934 0.00555 0.00196
B2 0.00117 0.00564 0.00199
B3 -0.00168 0.00233 -0.00136
B4 0.06031 -0.16700 -0.05128
B5 0.02160 0.03824 -0.00755
B6 0.00910 -0.00855 0.00154
B7 0.04780 -0.09924 0.02508
B8 -0.00043 0.00509 -0.00202
B9 -0.00080 -0.00211 0.00129
B10 -0.00990 -0.00542 0.01040
B11 -0.00208 -0.00544 -0.01098
B12 -0.00244 -0.00063 -0.00280
O1 0.00415 0.00166 -0.00118
O2 0.01900 -0.00095 -0.02846
O3 0.00180 -0.00556 -0.00017
O4 0.04666 -0.01850 0.00781
O5 0.00128 -0.00217 -0.00177
O6 -0.00064 -0.00427 0.00551
O7 0.00224 -0.00017 0.00221
O8 -0.00396 -0.09239 -0.02353
O9 -0.00131 -0.00730 0.00068
O10 -0.00197 -0.01260 -0.00336
O11 0.00045 -0.00124 0.00039
O12 0.04193 -0.06445 0.01558
O13 -0.00161 0.00127 -0.00219
O14 0.00079 0.00065 0.00294
O15 -0.00082 -0.00219 -0.00465
O16 -0.00157 0.00047 0.00052
O17 0.00015 -0.00052 0.00062
O18 0.00416 0.01009 0.00928
O19 -0.00232 0.00461 -0.00137
O20 0.00598 0.02289 -0.00112
O21 -0.23185 0.40540 0.05000
Sr1 0.00375 0.00367 0.00150
Sr2 0.00158 -0.00640 0.00207
Sn1 -0.00111 -0.00048 0.00240

O21 moved by 0.00478 0.00293 0.01391; energy -26997.442896
B1 0.00880 -0.01082 -0.00103
B2 0.00004 0.00698 -0.00543
B3 0.00126 0.00090 -0.00509
B4 -0.00282 0.06129 0.09978
B5 -0.00406 -0.00155 0.01490
B6 0.01005 0.00121 -0.01620
B7 0.11201 -0.02092 0.12965
B8 -0.00224 0.00074 -0.00075
B9 -0.00106 -0.00818 -0.00987
B10 -0.00965 -0.00847 0.01039
B11 -0.00671 0.00430 -0.00427
B12 -0.01806 0.00416 -0.01275
O1 0.00162 0.00333 0.00677
O2 -0.04044 0.02487 0.03190
O3 0.00074 0.00335 -0.00584
O4 0.03482 -0.02213 -0.00658
O5 -0.00052 0.00274 0.00374
O6 0.00146 -0.00679 0.00808
O7 0.00251 -0.00193 0.00146
O8 -0.00390 0.03731 -0.00763
O9 0.00277 -0.00238 -0.00441
O10 0.00024 0.00616 -0.00058
O11 -0.00003 -0.00009 0.00413
O12 0.00663 -0.01094 -0.01285
O13 -0.00014 0.00307 0.01199
O14 0.00427 -0.00340 0.00006
O15 0.00033 0.00106 0.00192
O16 -0.00421 -0.00368 0.00353
O17 0.00181 -0.00289 0.01019
O18 0.04627 -0.01042 0.07442
O19 0.01586 0.00851 0.01600
O20 0.03142 -0.00198 -0.01184
O21 -0.17627 -0.05065 -0.32914
Sr1 -0.00111 -0.00051 -0.00581
Sr2 0.00108 -0.00123 0.00092
Sn1 -0.01272 -0.00099 0.01022

O21 moved by -0.00478 -0.00293 -0.01391; energy -26997.442913
B1 -0.00950 0.01007 0.00094
B2 -0.00039 -0.00704 0.00457
B3 -0.00182 -0.00122 0.00463
B4 0.00207 -0.06114 -0.10022
B5 0.00255 0.00146 -0.01494
B6 -0.01022 -0.00214 0.01507
B7 -0.10314 0.01552 -0.12730
B8 0.00113 -0.00121 0.00106
B9 0.00126 0.00717 0.00889
B10 0.00988 0.00792 -0.00958
B11 0.00622 -0.00408 0.00565
B12 0.01881 -0.00446 0.01251
O1 -0.00189 -0.00315 -0.00665
O2 0.04042 -0.02425 -0.03143
O3 -0.00067 -0.00345 0.00508
O4 -0.03471 0.02318 0.00655
O5 0.00053 -0.00228 -0.00403
O6 -0.00228 0.00628 -0.00812
O7 -0.00150 0.00230 -0.00211
O8 0.00401 -0.03714 0.00689
O9 -0.00267 0.00246 0.00404
O10 0.00045 -0.00573 0.00146
O11 0.00127 0.00066 -0.00366
O12 -0.00631 0.01074 0.01262
O13 0.00035 -0.00271 -0.01149
O14 -0.00374 0.00390 -0.00059
O15 -0.00052 -0.00080 -0.00152
O16 0.00325 0.00382 -0.00311
O17 -0.00194 0.00304 -0.00950
O18 -0.04392 0.01042 -0.07214
O19 -0.01618 -0.00820 -0.01641
O20 -0.03257 0.00196 0.01197
O21 0.16866 0.05543 0.32659
Sr1 0.00142 0.00076 0.00559
Sr2 -0.00095 0.00067 -0.00125
Sn1 0.01268 0.00120 -0.01010

Sr1 moved by 0.01500 0.00000 0.00000; energy -26997.445017
B1 0.04482 -0.00147 0.00151
B2 0.00680 0.00654 0.00519
B3 0.04425 -0.00935 -0.00185
B4 0.00351 0.00604 0.01031
B5 -0.00928 -0.00662 0.00394
B6 -0.00838 -0.00423 0.00572
B7 -0.00436 0.00262 -0.00056
B8 0.00645 -0.00518 -0.00602
B9 -0.01124 0.00246 -0.00630
B10 0.00021 -0.00527 -0.01352
B11 -0.01611 0.00053 0.00046
B12 -0.00900 0.00292 0.00070
O1 -0.00517 -0.00031 -0.00013
O2 -0.00879 -0.00015 -0.00462
O3 0.00124 -0.00117 -0.00243
O4 -0.00099 0.00129 0.00217
O5 -0.02271 -0.00397 -0.00054
O6 0.00354 -0.00094 -0.00331
O7 0.00686 -0.00076 0.00003
O8 0.00996 0.00513 0.01139
O9 0.00113 0.00030 0.00282
O10 -0.00065 0.00044 -0.00162
O11 -0.00657 0.00170 0.00157
O12 0.00450 -0.00038 0.00224
O13 0.00824 0.00306 0.00262
O14 -0.00301 0.00572 -0.00126
O15 0.00048 0.00112 0.00211
O16 0.01208 -0.01391 -0.00150
O17 0.00611 -0.00302 -0.00276
O18 0.01060 0.00031 -0.00059
O19 0.00450 0.00034 0.00046
O20 -0.00025 0.00266 0.00238
O21 0.00218 -0.00377 -0.00122
Sr1 -0.08781 0.01653 -0.00532
Sr2 0.00843 -0.00041 0.00104
Sn1 0.00847 0.00120 -0.00317

Sr1 moved by -0.01500 0.00000 0.00000; energy -26997.445010
B1 -0.04523 0.00008 -0.00204
B2 -0.00724 -0.00658 -0.00590
B3 -0.04496 0.00975 0.00152
B4 -0.00297 -0.00652 -0.00981
B5 0.00767 0.00636 -0.00360
B6 0.00818 0.00340 -0.00690
B7 0.00393 -0.00266 0.00029
B8 -0.00743 0.00463 0.00649
B9 0.01142 -0.00348 0.00530
B10 0.00009 0.00464 0.01412
B11 0.01560 -0.00027 0.00090
B12 0.00970 -0.00324 -0.00093
O1 0.00516 0.00037 0.00024
O2 0.00945 0.00062 0.00500
O3 -0.00052 0.00082 0.00137
O4 0.00127 -0.00044 -0.00228
O5 0.02157 0.00447 0.00038
O6 -0.00416 0.00037 0.00348
O7 -0.00608 0.00119 -0.00042
O8 -0.00976 -0.00509 -0.01220
O9 -0.00097 -0.00017 -0.00322
O10 0.00131 0.00016 0.00239
O11 0.00779 -0.00118 -0.00125
O12 -0.00396 0.00040 -0.00250
O13 -0.00820 -0.00294 -0.00199
O14 0.00416 -0.00475 0.00070
O15 -0.00068 -0.00084 -0.00178
O16 -0.01394 0.01497 0.00196
O17 -0.00619 0.00326 0.00329
O18 -0.00970 0.00005 0.00010
O19 -0.00428 0.00003 -0.00024
O20 -0.00094 -0.00260 -0.00195
O21 -0.00153 0.00354 0.00124
Sr1 0.08867 -0.01725 0.00545
Sr2 -0.00876 -0.00011 -0.00043
Sn1 -0.00847 -0.00097 0.00319

Sr1 moved by 0.00024 0.01500 0.00000; energy -26997.445051
B1 -0.00897 -0.00583 0.00126
B2 0.00345 -0.00072 0.00773
B3 -0.00813 -0.01397 0.00648
B4 0.00248 0.00365 0.01046
B5 -0.00548 -0.01236 -0.00002
B6 0.00529 0.04583 0.00269
B7 -0.00006 0.01402 -0.00235
B8 -0.00079 -0.00036 0.00662
B9 -0.00730 0.01759 -0.00940
B10 0.00007 0.00272 0.00801
B11 -0.00001 -0.00775 0.00089
B12 0.00655 0.04091 -0.00125
O1 0.00196 -0.00724 0.00016
O2 -0.00133 -0.00703 -0.00283
O3 -0.00040 0.00409 -0.00193
O4 -0.00010 0.00010 -0.00410
O5 0.00165 0.01467 0.00196
O6 0.00020 0.00528 -0.00237
O7 -0.00072 0.00617 -0.00245
O8 0.00474 0.00757 0.00584
O9 -0.00036 0.00168 -0.00315
O10 0.00071 0.00167 -0.00201
O11 0.00094 0.00108 -0.00425
O12 -0.00076 0.00128 0.00356
O13 0.00271 -0.00242 -0.00158
O14 0.00481 0.00192 -0.00094
O15 0.00016 -0.00294 0.00283
O16 -0.02075 0.01615 -0.00023
O17 -0.00053 -0.01092 -0.00321
O18 0.00081 -0.02186 -0.00054
O19 -0.00008 -0.00199 0.00546
O20 -0.00164 -0.00397 -0.00017
O21 0.00228 -0.00376 -0.00055
Sr1 0.01612 -0.08386 -0.00917
Sr2 -0.00002 -0.00014 -0.00525
Sn1 0.00252 0.00076 -0.00622

Sr1 moved by -0.00024 -0.01500 0.00000; energy -26997.445051
B1 0.00838 0.00550 -0.00151
B2 -0.00367 0.00044 -0.00838
B3 0.00752 0.01332 -0.00688
B4 -0.00210 -0.00403 -0.00994
B5 0.00387 0.01201 0.00034
B6 -0.00637 -0.04685 -0.00392
B7 -0.00027 -0.01412 0.00147
B8 -0.00029 -0.00028 -0.00622
B9 0.00739 -0.01870 0.00877
B10 0.00026 -0.00317 -0.00720
B11 -0.00048 0.00816 0.00050
B12 -0.00488 -0.04120 0.00116
O1 -0.00224 0.00697 0.00001
O2 0.00222 0.00729 0.00321
O3 0.00054 -0.00429 0.00117
O4 0.00042 0.00070 0.00398
O5 -0.00173 -0.01420 -0.00221
O6 -0.00094 -0.00581 0.00244
O7 0.00172 -0.00579 0.00176
O8 -0.00446 -0.00730 -0.00625
O9 0.00051 -0.00152 0.00270
O10 -0.00007 -0.00105 0.00276
O11 0.00026 -0.00044 0.00464
O12 0.00126 -0.00099 -0.00393
O13 -0.00281 0.00197 0.00241
O14 -0.00397 -0.00085 0.00036
O15 -0.00030 0.00329 -0.00259
O16 0.01857 -0.01458 0.00062
O17 0.00028 0.01125 0.00365
O18 0.00002 0.02212 0.00025
O19 0.00029 0.00229 -0.00539
O20 0.00033 0.00397 0.00064
O21 -0.00155 0.00350 0.00066
Sr1 -0.01484 0.08330 0.00877
Sr2 -0.00030 -0.00022 0.00569
Sn1 -0.00252 -0.00067 0.00642

Sr1 moved by 0.00478 0.00293 0.01391; energy -26997.444832
B1 0.00883 -0.00044 -0.02077
B2 0.01288 0.01778 0.01632
B3 0.00980 -0.00141 -0.01027
B4 0.01804 0.01944 0.01427
B5 -0.00637 -0.00707 0.03908
B6 0.00057 0.00803 -0.01776
B7 -0.00171 -0.00938 -0.00065
B8 -0.01034 0.01012 0.01609
B9 -0.00988 -0.00264 0.00206
B10 -0.00521 0.00187 0.01181
B11 -0.00402 -0.00602 0.04059
B12 -0.00198 0.00875 -0.01710
O1 -0.00306 -0.00201 0.01040
O2 -0.00568 -0.00701 0.00592
O3 0.00226 0.00097 0.00712
O4 -0.00295 -0.00195 -0.01592
O5 -0.00532 0.00436 0.01202
O6 -0.00318 -0.00326 -0.00824
O7 0.00379 -0.00147 -0.00092
O8 0.00996 0.00690 0.02873
O9 0.00654 -0.00176 -0.01464
O10 -0.00454 -0.00156 -0.01737
O11 -0.00167 -0.00205 0.00095
O12 0.00564 0.00715 -0.00455
O13 0.00466 0.00273 0.01058
O14 0.00156 0.00177 0.00726
O15 0.00238 -0.00200 -0.00753
O16 0.00056 -0.00482 0.00830
O17 -0.00146 -0.00851 0.00013
O18 0.00377 -0.00403 0.00984
O19 0.00264 0.00678 -0.01115
O20 0.00165 0.00338 -0.00280
O21 -0.00142 -0.00345 -0.00496
Sr1 -0.02917 -0.01880 -0.10670
Sr2 0.00371 -0.00547 0.00838
Sn1 -0.00126 -0.00489 0.01143

Sr1 moved by -0.00478 -0.00293 -0.01391; energy -26997.444821
B1 -0.00966 -0.00013 0.02074
B2 -0.01301 -0.01761 -0.01707
B3 -0.01015 0.00104 0.00961
B4 -0.01791 -0.02034 -0.01376
B5 0.00493 0.00704 -0.03948
B6 -0.00095 -0.00906 0.01668
B7 0.00134 0.00944 0.00050
B8 0.00919 -0.01054 -0.01572
B9 0.00988 0.00157 -0.00325
B10 0.00557 -0.00241 -0.01089
B11 0.00341 0.00618 -0.03843
B12 0.00303 -0.00906 0.01668
O1 0.00274 0.00206 -0.01022
O2 0.00650 0.00748 -0.00579
O3 -0.00201 -0.00120 -0.00816
O4 0.00334 0.00281 0.01572
O5 0.00514 -0.00391 -0.01224
O6 0.00266 0.00273 0.00893
O7 -0.00305 0.00191 0.00095
O8 -0.01088 -0.00751 -0.03241
O9 -0.00648 0.00189 0.01424
O10 0.00519 0.00210 0.01825
O11 0.00283 0.00260 -0.00036
O12 -0.00523 -0.00719 0.00396
O13 -0.00437 -0.00240 -0.00991
O14 -0.00107 -0.00113 -0.00779
O15 -0.00256 0.00224 0.00787
O16 -0.00139 0.00492 -0.00784
O17 0.00134 0.00865 0.00060
O18 -0.00291 0.00445 -0.01049
O19 -0.00236 -0.00623 0.01127
O20 -0.00290 -0.00341 0.00315
O21 0.00210 0.00333 0.00495
Sr1 0.03048 0.01966 0.10883
Sr2 -0.00393 0.00496 -0.00803
Sn1 0.00119 0.00508 -0.01112

Sr2 moved by 0.01500 0.00000 0.00000; energy -26997.445002
B1 -0.00948 -0.00702 0.00302
B2 -0.00859 -0.00403 0.00529
B3 -0.00525 0.00255 -0.00050
B4 0.00679 -0.00506 -0.00599
B5 -0.01148 0.00275 -0.00546
B6 -0.00002 -0.00567 -0.01450
B7 -0.01494 0.00078 -0.00092
B8 -0.00974 0.00406 0.00102
B9 0.04470 -0.00381 0.00175
B10 0.00660 0.00573 0.00627
B11 0.04342 -0.00780 -0.00049
B12 0.00446 0.00606 0.00945
O1 0.01030 0.00437 0.01145
O2 0.00152 0.00018 0.00308
O3 -0.00050 -0.00022 -0.00259
O4 -0.00678 0.00168 0.00098
O5 0.00634 0.00021 0.00165
O6 0.01173 -0.01392 -0.00040
O7 -0.00380 0.00395 -0.00239
O8 0.00075 0.00123 0.00198
O9 0.00593 -0.00298 -0.00366
O10 0.00726 0.00260 0.00357
O11 0.01072 0.00030 -0.00010
O12 0.00397 0.00038 -0.00040
O13 0.00014 0.00110 -0.00127
O14 0.00269 -0.00306 -0.00155
O15 -0.00390 -0.00249 -0.00248
O16 0.00045 0.00214 0.00211
O17 -0.00942 0.00030 -0.00427
O18 -0.00110 0.00101 0.00223
O19 -0.02297 -0.00395 0.00083
O20 0.00205 0.00099 -0.00225
O21 0.00619 -0.00191 -0.00039
Sr1 0.00873 0.00015 0.00093
Sr2 -0.08958 0.02055 -0.01052
Sn1 0.01285 -0.00113 0.00447

Sr2 moved by -0.01500 0.00000 0.00000; energy -26997.445004
B1 0.00889 0.00628 -0.00302
B2 0.00855 0.00402 -0.00600
B3 0.00467 -0.00300 0.00015
B4 -0.00631 0.00438 0.00671
B5 0.00992 -0.00292 0.00552
B6 -0.00044 0.00474 0.01305
B7 0.01450 -0.00074 0.00033
B8 0.00831 -0.00450 -0.00062
B9 -0.04435 0.00208 -0.00296
B10 -0.00643 -0.00626 -0.00542
B11 -0.04403 0.00875 0.00220
B12 -0.00327 -0.00629 -0.00983
O1 -0.01078 -0.00441 -0.01177
O2 -0.00077 0.00017 -0.00276
O3 0.00057 0.00013 0.00183
O4 0.00711 -0.00088 -0.00123
O5 -0.00629 0.00033 -0.00197
O6 -0.01343 0.01422 0.00043
O7 0.00544 -0.00325 0.00163
O8 -0.00049 -0.00103 -0.00234
O9 -0.00567 0.00314 0.00320
O10 -0.00680 -0.00226 -0.00268
O11 -0.00948 0.00022 0.00054
O12 -0.00350 -0.00043 0.00028
O13 0.00078 -0.00089 0.00149
O14 -0.00226 0.00361 0.00103
O15 0.00410 0.00264 0.00273
O16 -0.00133 -0.00192 -0.00166
O17 0.00917 0.00001 0.00492
O18 0.00192 -0.00061 -0.00269
O19 0.02218 0.00441 -0.00066
O20 -0.00315 -0.00093 0.00279
O21 -0.00571 0.00179 0.00074
Sr1 -0.00846 0.00015 -0.00140
Sr2 0.08977 -0.02192 0.01142
Sn1 -0.01289 0.00119 -0.00399

Sr2 moved by 0.00024 0.01500 0.00000; energy -26997.445073
B1 -0.00499 -0.01335 -0.00158
B2 0.00529 0.04577 0.00320
B3 0.00010 0.01508 -0.00264
B4 0.00045 -0.00027 0.00667
B5 -0.00793 0.01775 -0.00753
B6 -0.00044 0.00213 0.00628
B7 0.00056 -0.00836 -0.00064
B8 0.00424 0.04106 -0.00079
B9 -0.00817 -0.00587 0.00058
B10 0.00347 -0.00162 0.00874
B11 -0.00739 -0.01308 0.00860
B12 0.00261 0.00336 0.00945
O1 0.00445 0.00808 0.00606
O2 -0.00021 0.00226 -0.00220
O3 0.00078 0.00121 -0.00250
O4 0.00027 0.00127 -0.00494
O5 -0.00003 0.00224 0.00356
O6 -0.02039 0.01485 -0.00166
O7 0.00465 0.00085 -0.00207
O8 0.00021 -0.00322 0.00130
O9 -0.00036 -0.01075 -0.00442
O10 0.00151 -0.00389 -0.00074
O11 0.00158 -0.02244 0.00043
O12 0.00048 -0.00199 0.00497
O13 0.00040 0.00424 -0.00124
O14 0.00195 -0.00363 0.00009
O15 0.00134 -0.00456 0.00191
O16 -0.00153 -0.00397 0.00027
O17 -0.00192 -0.00708 -0.00266
O18 0.00010 -0.00004 -0.00371
O19 0.00159 0.01389 0.00211
O20 -0.00039 0.00613 -0.00197
O21 -0.00148 0.00610 -0.00167
Sr1 0.00012 0.00012 -0.00571
Sr2 0.02009 -0.08053 -0.00771
Sn1 -0.00097 -0.00172 -0.00790

Sr2 moved by -0.00024 -0.01500 0.00000; energy -26997.445084
B1 0.00439 0.01251 0.00155
B2 -0.00622 -0.04598 -0.00395
B3 -0.00057 -0.01559 0.00167
B4 -0.00007 -0.00050 -0.00601
B5 0.00629 -0.01801 0.00794
B6 0.00003 -0.00286 -0.00752
B7 -0.00098 0.00855 0.00008
B8 -0.00469 -0.04146 0.00132
B9 0.00829 0.00516 -0.00153
B10 -0.00309 0.00087 -0.00783
B11 0.00686 0.01306 -0.00696
B12 -0.00157 -0.00347 -0.00981
O1 -0.00481 -0.00791 -0.00595
O2 0.00094 -0.00188 0.00247
O3 -0.00075 -0.00128 0.00173
O4 0.00004 -0.00036 0.00476
O5 0.00006 -0.00139 -0.00404
O6 0.01841 -0.01411 0.00161
O7 -0.00332 0.00000 0.00131
O8 0.00012 0.00349 -0.00174
O9 0.00044 0.01100 0.00387
O10 -0.00114 0.00372 0.00177
O11 -0.00039 0.02284 0.00020
O12 -0.00005 0.00185 -0.00521
O13 -0.00008 -0.00396 0.00174
O14 -0.00146 0.00414 -0.00052
O15 -0.00138 0.00441 -0.00159
O16 0.00054 0.00409 0.00024
O17 0.00190 0.00718 0.00331
O18 0.00076 0.00039 0.00323
O19 -0.00144 -0.01350 -0.00195
O20 -0.00081 -0.00608 0.00240
O21 0.00216 -0.00629 0.00170
Sr1 0.00015 0.00004 0.00540
Sr2 -0.01951 0.07930 0.00815
Sn1 0.00098 0.00205 0.00810

Sr2 moved by 0.00478 0.00293 0.01391; energy -26997.444813
B1 -0.00538 -0.00635 0.04001
B2 0.00022 0.00730 -0.01778
B3 -0.00185 -0.01130 -0.00019
B4 -0.01045 0.00834 0.01650
B5 -0.01044 -0.00275 0.00086
B6 -0.00559 0.00245 0.01139
B7 -0.00288 -0.00352 0.03959
B8 -0.00324 0.00866 -0.01734
B9 0.00924 -0.00044 -0.02156
B10 0.01166 0.01504 0.01675
B11 0.01001 0.00000 -0.00968
B12 0.01811 0.02017 0.01379
O1 0.00999 0.00553 0.02734
O2 0.00697 -0.00154 -0.01449
O3 -0.00449 -0.00042 -0.01900
O4 -0.00163 -0.00133 0.00113
O5 0.00411 0.00791 -0.00404
O6 0.00089 -0.00496 0.00946
O7 0.00102 0.00151 0.00753
O8 0.00276 -0.00089 -0.00604
O9 -0.00177 -0.00798 -0.00010
O10 0.00512 0.00321 0.01194
O11 0.00406 -0.00389 0.01063
O12 0.00132 0.00556 -0.00960
O13 0.00252 -0.00017 0.00738
O14 -0.00162 -0.00296 -0.00627
O15 -0.00271 -0.00266 0.00975
O16 0.00237 0.00229 -0.00321
O17 -0.00592 -0.00707 0.00585
O18 -0.00302 -0.00275 -0.01641
O19 -0.00547 0.00395 0.01237
O20 -0.00514 0.00002 -0.00597
O21 0.00323 -0.00116 0.00082
Sr1 0.00347 -0.00493 0.00821
Sr2 -0.03420 -0.01609 -0.10849
Sn1 0.00875 -0.00879 0.00883

Sr2 moved by -0.00478 -0.00293 -0.01391; energy -26997.444797
B1 0.00496 0.00584 -0.04073
B2 -0.00045 -0.00751 0.01715
B3 0.00134 0.01097 -0.00007
B4 0.01075 -0.00889 -0.01587
B5 0.00870 0.00254 -0.00099
B6 0.00521 -0.00331 -0.01252
B7 0.00236 0.00347 -0.03938
B8 0.00215 -0.00912 0.01755
B9 -0.00934 -0.00050 0.02080
B10 -0.01120 -0.01541 -0.01594
B11 -0.01031 0.00024 0.01105
B12 -0.01731 -0.02080 -0.01415
O1 -0.01159 -0.00617 -0.03040
O2 -0.00631 0.00189 0.01481
O3 0.00452 0.00028 0.01837
O4 0.00191 0.00216 -0.00112
O5 -0.00416 -0.00742 0.00333
O6 -0.00157 0.00430 -0.00939
O7 0.00001 -0.00106 -0.00822
O8 -0.00246 0.00105 0.00572
O9 0.00196 0.00807 -0.00015
O10 -0.00444 -0.00269 -0.01098
O11 -0.00286 0.00447 -0.01033
O12 -0.00083 -0.00545 0.00941
O13 -0.00207 0.00045 -0.00715
O14 0.00206 0.00361 0.00575
O15 0.00256 0.00289 -0.00939
O16 -0.00331 -0.00216 0.00358
O17 0.00583 0.00738 -0.00544
O18 0.00394 0.00316 0.01586
O19 0.00554 -0.00358 -0.01219
O20 0.00413 0.00011 0.00704
O21 -0.00284 0.00105 -0.00002
Sr1 -0.00331 0.00523 -0.00844
Sr2 0.03502 0.01610 0.11120
Sn1 -0.00855 0.00884 -0.00878

Sn1 moved by 0.01500 0.00000 0.00000; energy -26997.445128
B1 -0.01340 0.00196 -0.00534
B2 -0.00104 -0.00713 -0.01963
B3 -0.01662 0.00083 0.00063
B4 -0.00580 0.00749 0.00355
B5 0.05686 0.01726 0.01999
B6 0.01076 0.00498 0.00326
B7 0.06484 -0.03563 -0.00541
B8 0.00389 0.00800 0.01399
B9 -0.01595 -0.01462 -0.00262
B10 -0.02104 -0.01562 0.00680
B11 -0.00703 0.01010 -0.00025
B12 0.00567 -0.00541 -0.01014
O1 0.00100 0.00121 0.00286
O2 0.00484 -0.00359 -0.00361
O3 0.01205 0.00467 0.00444
O4 0.01300 0.00256 -0.00197
O5 0.00447 0.00051 -0.00006
O6 -0.00046 0.00060 0.00303
O7 0.00540 -0.00585 -0.00192
O8 -0.01221 -0.00611 -0.00197
O9 -0.00926 0.00099 -0.00873
O10 -0.01651 0.00579 0.00212
O11 -0.00198 0.00206 0.00507
O12 -0.03252 -0.00656 -0.00022
O13 0.00029 0.00142 0.00018
O14 0.00817 -0.00062 0.00439
O15 0.01818 0.00461 0.00810
O16 -0.00061 -0.00078 -0.00400
O17 0.00179 0.00074 0.00485
O18 -0.00947 0.00447 0.00556
O19 0.00826 -0.00380 0.01011
O20 0.01895 -0.00332 -0.00062
O21 -0.02339 0.00124 -0.00586
Sr1 0.00863 0.00246 -0.00476
Sr2 0.01275 -0.00136 0.00523
Sn1 -0.07248 0.02646 -0.02710

Sn1 moved by -0.01500 0.00000 0.00000; energy -26997.445111
B1 0.01272 -0.00259 0.00498
B2 0.00062 0.00684 0.01831
B3 0.01588 -0.00120 -0.00133
B4 0.00549 -0.00800 -0.00282
B5 -0.05830 -0.01831 -0.02015
B6 -0.01133 -0.00575 -0.00437
B7 -0.06534 0.03681 0.00540
B8 -0.00461 -0.00814 -0.01379
B9 0.01594 0.01348 0.00214
B10 0.02160 0.01505 -0.00580
B11 0.00645 -0.01005 0.00190
B12 -0.00441 0.00493 0.00998
O1 -0.00138 -0.00111 -0.00268
O2 -0.00391 0.00397 0.00380
O3 -0.01223 -0.00510 -0.00504
O4 -0.01253 -0.00175 0.00188
O5 -0.00444 -0.00003 -0.00012
O6 -0.00019 -0.00105 -0.00292
O7 -0.00444 0.00616 0.00123
O8 0.01267 0.00651 0.00148
O9 0.00915 -0.00067 0.00840
O10 0.01734 -0.00501 -0.00089
O11 0.00303 -0.00147 -0.00450
O12 0.03164 0.00654 0.00008
O13 -0.00005 -0.00101 0.00018
O14 -0.00795 0.00126 -0.00463
O15 -0.01867 -0.00462 -0.00855
O16 -0.00019 0.00094 0.00438
O17 -0.00192 -0.00056 -0.00421
O18 0.01028 -0.00416 -0.00626
O19 -0.00782 0.00437 -0.01019
O20 -0.02174 0.00461 0.00105
O21 0.02417 -0.00176 0.00582
Sr1 -0.00832 -0.00231 0.00471
Sr2 -0.01299 0.00100 -0.00507
Sn1 0.07581 -0.02780 0.02755

Sn1 moved by 0.00024 0.01500 0.00000; energy -26997.445043
B1 -0.01150 0.01687 -0.01044
B2 0.00151 0.00550 0.00902
B3 0.00114 -0.00614 0.00009
B4 0.00606 0.03807 0.00232
B5 -0.00509 -0.00115 -0.00175
B6 0.00072 -0.00389 0.00686
B7 -0.02642 -0.02751 0.01479
B8 0.00484 0.01252 0.01264
B9 -0.01219 -0.02599 -0.00191
B10 0.01029 0.07359 0.00752
B11 0.00109 0.02368 -0.00397
B12 0.00196 -0.00089 0.00836
O1 -0.00016 -0.00382 0.00359
O2 0.00111 -0.00832 -0.00342
O3 0.00028 -0.01843 -0.00005
O4 -0.00081 -0.02201 0.00025
O5 0.00061 -0.00141 0.00352
O6 -0.00313 -0.00737 0.00021
O7 0.00383 -0.00766 -0.00002
O8 -0.00009 -0.00919 0.00086
O9 -0.00107 -0.01396 -0.00056
O10 0.00436 0.00121 -0.00454
O11 -0.00125 -0.00173 -0.00515
O12 -0.00050 0.02160 0.00298
O13 0.00257 0.00422 -0.00285
O14 -0.00235 0.00736 -0.00315
O15 0.00414 0.01278 -0.00276
O16 0.00109 0.00532 -0.00052
O17 -0.00042 0.00323 -0.00308
O18 0.00320 0.00171 -0.00848
O19 -0.00156 0.00322 0.01213
O20 -0.01584 0.01470 -0.00552
O21 0.00636 0.00042 -0.00354
Sr1 0.00134 0.00093 -0.00610
Sr2 -0.00111 -0.00218 -0.00839
Sn1 0.02704 -0.08526 -0.00898

Sn1 moved by -0.00024 -0.01500 0.00000; energy -26997.445052
B1 0.01103 -0.01765 0.01073
B2 -0.00175 -0.00539 -0.00980
B3 -0.00176 0.00604 -0.00074
B4 -0.00492 -0.03876 -0.00143
B5 0.00349 0.00155 0.00184
B6 -0.00108 0.00275 -0.00795
B7 0.02591 0.02704 -0.01508
B8 -0.00588 -0.01254 -0.01256
B9 0.01223 0.02466 0.00132
B10 -0.01095 -0.07445 -0.00682
B11 -0.00145 -0.02364 0.00474
B12 -0.00090 0.00024 -0.00856
O1 -0.00014 0.00408 -0.00361
O2 -0.00052 0.00885 0.00353
O3 -0.00024 0.01816 -0.00082
O4 0.00104 0.02285 -0.00013
O5 -0.00065 0.00172 -0.00388
O6 0.00228 0.00673 -0.00004
O7 -0.00279 0.00792 -0.00053
O8 0.00019 0.00916 -0.00122
O9 0.00144 0.01397 0.00030
O10 -0.00364 -0.00085 0.00531
O11 0.00242 0.00221 0.00561
O12 0.00067 -0.02170 -0.00314
O13 -0.00235 -0.00375 0.00326
O14 0.00275 -0.00675 0.00281
O15 -0.00444 -0.01272 0.00275
O16 -0.00195 -0.00509 0.00102
O17 0.00026 -0.00298 0.00361
O18 -0.00234 -0.00120 0.00793
O19 0.00185 -0.00225 -0.01217
O20 0.01299 -0.01222 0.00588
O21 -0.00561 -0.00017 0.00350
Sr1 -0.00110 -0.00055 0.00584
Sr2 0.00080 0.00159 0.00885
Sn1 -0.02487 0.08314 0.00963

Sn1 moved by 0.00478 0.00293 0.01391; energy -26997.444915
B1 -0.00726 -0.00212 0.00679
B2 -0.00549 0.00193 0.00983
B3 0.00691 -0.00792 0.04455
B4 -0.00195 0.01065 -0.01666
B5 0.01464 0.00286 -0.02363
B6 0.01261 0.01599 0.02108
B7 0.00818 -0.00773 -0.01022
B8 0.02994 0.03721 0.01378
B9 -0.01662 -0.01164 0.05818
B10 -0.00275 0.00991 -0.02446
B11 -0.00420 -0.01885 -0.00681
B12 -0.01719 0.01743 0.02306
O1 0.00349 -0.00242 -0.00969
O2 -0.00310 -0.00722 -0.00215
O3 0.00713 0.00931 0.00931
O4 0.00394 -0.00063 0.01553
O5 -0.00053 0.00482 -0.01045
O6 0.00400 0.00490 -0.00285
O7 -0.00190 -0.00559 -0.00553
O8 -0.00582 -0.00372 0.00974
O9 -0.00710 -0.01156 0.01135
O10 0.00318 -0.00120 0.00934
O11 -0.00910 -0.00395 -0.02120
O12 -0.00227 0.00659 0.01707
O13 -0.00583 0.00031 -0.02627
O14 0.00828 -0.00491 -0.01885
O15 0.00671 -0.00277 0.01687
O16 -0.00727 -0.00331 -0.01171
O17 0.01309 -0.00412 -0.02173
O18 0.00056 -0.00197 -0.00078
O19 0.00938 0.01542 -0.00660
O20 0.00561 -0.00520 0.01630
O21 -0.00400 -0.00166 0.00744
Sr1 0.00015 -0.00485 0.01062
Sr2 0.00757 -0.00841 0.00927
Sn1 -0.04292 -0.01557 -0.09058

Sn1 moved by -0.00478 -0.00293 -0.01391; energy -26997.444889
B1 0.00639 0.00144 -0.00739
B2 0.00524 -0.00197 -0.01029
B3 -0.00751 0.00732 -0.04434
B4 0.00238 -0.01119 0.01694
B5 -0.01639 -0.00280 0.02399
B6 -0.01277 -0.01649 -0.02238
B7 -0.00815 0.00767 0.00945
B8 -0.03136 -0.03814 -0.01347
B9 0.01703 0.01090 -0.05980
B10 0.00306 -0.01077 0.02541
B11 0.00377 0.01911 0.00872
B12 0.01800 -0.01747 -0.02330
O1 -0.00382 0.00241 0.00989
O2 0.00384 0.00739 0.00264
O3 -0.00700 -0.00955 -0.00966
O4 -0.00357 0.00145 -0.01582
O5 0.00058 -0.00417 0.01023
O6 -0.00476 -0.00552 0.00279
O7 0.00288 0.00607 0.00476
O8 0.00610 0.00382 -0.01000
O9 0.00734 0.01185 -0.01206
O10 -0.00238 0.00165 -0.00892
O11 0.01040 0.00454 0.02145
O12 0.00228 -0.00669 -0.01724
O13 0.00603 -0.00002 0.02684
O14 -0.00771 0.00544 0.01850
O15 -0.00809 0.00220 -0.02017
O16 0.00623 0.00342 0.01212
O17 -0.01333 0.00427 0.02225
O18 0.00024 0.00234 0.00056
O19 -0.00925 -0.01509 0.00617
O20 -0.00688 0.00536 -0.01582
O21 0.00463 0.00156 -0.00733
Sr1 0.00022 0.00499 -0.01108
Sr2 -0.00803 0.00805 -0.00868
Sn1 0.04444 0.01665 0.09500
```

The force constants are Φ(iα, jβ) = −ΔF(jβ)/Δu(iα), with the forces at rest taken off. In the first cell the force on B1 changes by -0.41967 eV/Å along its shift, so its spring that way is 0.41967/0.015 = 27.978 eV/Å² from this one sense. The two senses are averaged, and symmetry supplies the other atoms.

An exact Φ is symmetric, and each row sums to zero over the atoms, since moving the whole crystal costs nothing. The raw one is asymmetric by 0.0017 eV/Å² in root mean square and 0.022 at most, and its sums miss zero by up to 0.00067. Both faults were taken out. That repair, weighted by the masses and applied to a mode's eigenvector, measures the mode's noise, which is taken as no less than the root-mean-square asymmetry divided by the mode's mean mass, weighted by the squared displacements. For the lowest mode its size is 0.000105 eV/Å²/amu, which is worth 521.47 × √0.000105 = 5.4 cm⁻¹. A mode whose frequency is under its own noise can't be told from zero.

Each site's own block of Φ gives the springs that hold it when all other atoms stand still, and the frequencies at which it would rattle alone:

| Site | Atoms | Principal springs (eV/Å²) | Lone frequencies (cm⁻¹) |
| --- | --- | --- | --- |
| B1 | 1 | 24.12 32.11 37.38 | 779 899 970 |
| B2 | 1 | 23.69 30.12 41.01 | 772 870 1016 |
| B3 | 1 | 21.18 34.94 37.45 | 730 938 971 |
| B4 | 1 | 23.90 30.32 39.60 | 775 873 998 |
| B5 | 1 | 20.76 33.96 39.07 | 723 924 991 |
| B6 | 1 | 23.45 30.65 39.71 | 768 878 999 |
| B7 | 1 | 25.43 29.08 38.73 | 800 855 987 |
| B8 | 1 | 26.04 29.08 39.31 | 809 855 994 |
| B9 | 1 | 25.17 30.29 38.14 | 796 873 979 |
| B10 | 1 | 24.87 28.52 40.32 | 791 847 1007 |
| B11 | 1 | 25.30 32.80 36.32 | 798 908 956 |
| B12 | 1 | 23.17 29.77 41.15 | 763 865 1017 |
| O1 | 1 | 9.99 21.19 46.70 | 412 600 891 |
| O2 | 1 | 13.30 30.93 33.07 | 476 725 750 |
| O3 | 1 | 10.38 23.47 47.80 | 420 632 901 |
| O4 | 1 | 13.51 31.13 33.72 | 479 727 757 |
| O5 | 1 | 8.27 17.42 49.65 | 375 544 919 |
| O6 | 1 | 10.36 21.05 47.14 | 420 598 895 |
| O7 | 1 | 10.91 24.01 46.29 | 431 639 887 |
| O8 | 1 | 10.06 21.60 49.67 | 413 606 919 |
| O9 | 1 | 13.31 30.07 34.33 | 476 715 764 |
| O10 | 1 | 10.50 23.48 47.76 | 422 632 901 |
| O11 | 1 | 13.13 30.76 33.71 | 472 723 757 |
| O12 | 1 | 8.40 17.10 46.93 | 378 539 893 |
| O13 | 1 | 11.11 24.36 45.46 | 435 643 879 |
| O14 | 1 | 10.57 23.33 46.43 | 424 630 888 |
| O15 | 1 | 9.88 19.76 43.22 | 410 580 857 |
| O16 | 1 | 9.86 20.46 50.07 | 409 590 923 |
| O17 | 1 | 13.19 31.18 32.09 | 474 728 738 |
| O18 | 1 | 13.22 31.09 32.14 | 474 727 739 |
| O19 | 1 | 8.12 17.24 47.34 | 372 541 897 |
| O20 | 1 | 9.99 20.68 42.66 | 412 593 852 |
| O21 | 1 | 10.46 24.27 46.65 | 422 642 890 |
| Sr1 | 1 | 4.45 6.86 7.67 | 117 146 154 |
| Sr2 | 1 | 4.00 7.04 7.83 | 111 148 156 |
| Sn1 | 1 | 2.49 6.36 7.65 | 76 121 132 |

### The modes

Dividing Φ by the square roots of the two masses gives the dynamical matrix, whose eigenvalues are the squared frequencies. Three are the crystal's rigid translations, which leaves 105 optical modes. The matrix was first split by the point group's representations, so that each mode has a label however close two frequencies lie. By symmetry the optical modes are 105A, allowed in both Raman and infrared spectra.

For the highest mode the eigenvalue is 5.7828 eV/Å²/amu, and 521.47 × √5.7828 = 1254.0 cm⁻¹. These are transverse frequencies, without the field of a long polar wave. The number of atoms that take part is the inverse of the sum of the squares of their shares of the kinetic energy.

| Mode | cm⁻¹ | THz | Symmetry | Allowed in | Atoms taking part | Kinetic energy and motion |
| --- | --- | --- | --- | --- | --- | --- |
| 1 | 26.4 | 0.79 | A | Raman and infrared | 1.6 | Sn 79%, O 16% |
| 2 | 97.5 | 2.92 | A | Raman and infrared | 2.3 | Sn 61%, Sr 32% |
| 3 | 101.3 | 3.04 | A | Raman and infrared | 2.2 | Sr 91% |
| 4 | 112.2 | 3.36 | A | Raman and infrared | 1.9 | Sn 72%, Sr 19% |
| 5 | 117.7 | 3.53 | A | Raman and infrared | 3.9 | Sr 59%, Sn 18%, O 17% |
| 6 | 127.4 | 3.82 | A | Raman and infrared | 2.3 | Sr 93% |
| 7 | 131.8 | 3.95 | A | Raman and infrared | 2.9 | Sr 83% |
| 8 | 149.4 | 4.48 | A | Raman and infrared | 4.9 | Sr 58%, O 29% |
| 9 | 160.6 | 4.81 | A | Raman and infrared | 6.0 | Sr 56%, O 31% |
| 10 | 176.9 | 5.30 | A | Raman and infrared | 14.9 | O 77% |
| 11 | 180.9 | 5.42 | A | Raman and infrared | 14.6 | O 79% |
| 12 | 219.3 | 6.57 | A | Raman and infrared | 11.8 | O 88% |
| 13 | 221.3 | 6.63 | A | Raman and infrared | 12.9 | O 88% |
| 14 | 251.0 | 7.52 | A | Raman and infrared | 14.1 | O 86% |
| 15 | 255.4 | 7.66 | A | Raman and infrared | 15.4 | O 86% |
| 16 | 262.5 | 7.87 | A | Raman and infrared | 15.4 | O 96% |
| 17 | 268.9 | 8.06 | A | Raman and infrared | 17.6 | O 88% |
| 18 | 295.7 | 8.87 | A | Raman and infrared | 16.4 | O 84% |
| 19 | 300.9 | 9.02 | A | Raman and infrared | 18.7 | O 84%, B 15% |
| 20 | 301.1 | 9.03 | A | Raman and infrared | 18.2 | O 85% |
| 21 | 307.1 | 9.21 | A | Raman and infrared | 16.8 | O 84%, B 15% |
| 22 | 318.3 | 9.54 | A | Raman and infrared | 7.0 | O 94% |
| 23 | 348.9 | 10.46 | A | Raman and infrared | 10.3 | O 84%, B 15% |
| 24 | 351.7 | 10.54 | A | Raman and infrared | 7.6 | O 86% |
| 25 | 356.4 | 10.68 | A | Raman and infrared | 10.6 | O 92% |
| 26 | 377.3 | 11.31 | A | Raman and infrared | 17.4 | O 78%, B 21% |
| 27 | 382.0 | 11.45 | A | Raman and infrared | 16.6 | O 78%, B 21% |
| 28 | 405.6 | 12.16 | A | Raman and infrared | 12.9 | O 90% |
| 29 | 406.4 | 12.18 | A | Raman and infrared | 11.6 | O 95% |
| 30 | 412.8 | 12.38 | A | Raman and infrared | 13.6 | O 90% |
| 31 | 432.5 | 12.97 | A | Raman and infrared | 19.8 | O 78%, B 22% |
| 32 | 437.5 | 13.12 | A | Raman and infrared | 20.6 | O 79%, B 21% |
| 33 | 449.8 | 13.48 | A | Raman and infrared | 18.9 | O 78%, B 22% |
| 34 | 471.3 | 14.13 | A | Raman and infrared | 15.8 | O 83%, B 17% |
| 35 | 474.5 | 14.23 | A | Raman and infrared | 15.4 | O 83%, B 17% |
| 36 | 479.5 | 14.38 | A | Raman and infrared | 12.8 | O 87% |
| 37 | 496.9 | 14.90 | A | Raman and infrared | 20.1 | O 73%, B 27% |
| 38 | 501.6 | 15.04 | A | Raman and infrared | 19.2 | O 72%, B 28% |
| 39 | 509.8 | 15.28 | A | Raman and infrared | 19.6 | O 94% |
| 40 | 519.8 | 15.58 | A | Raman and infrared | 17.0 | O 83%, B 17% |
| 41 | 522.7 | 15.67 | A | Raman and infrared | 15.0 | O 82%, B 18% |
| 42 | 547.0 | 16.40 | A | Raman and infrared | 29.9 | O 58%, B 42% |
| 43 | 573.1 | 17.18 | A | Raman and infrared | 20.8 | O 75%, B 24% |
| 44 | 580.2 | 17.39 | A | Raman and infrared | 22.2 | O 77%, B 23% |
| 45 | 594.3 | 17.82 | A | Raman and infrared | 20.6 | O 73%, B 27% |
| 46 | 596.3 | 17.88 | A | Raman and infrared | 24.1 | O 74%, B 26% |
| 47 | 609.5 | 18.27 | A | Raman and infrared | 16.1 | O 62%, B 38% |
| 48 | 614.0 | 18.41 | A | Raman and infrared | 21.2 | O 77%, B 23% |
| 49 | 620.8 | 18.61 | A | Raman and infrared | 20.5 | O 58%, B 42% |
| 50 | 623.8 | 18.70 | A | Raman and infrared | 21.4 | O 69%, B 31% |
| 51 | 626.2 | 18.77 | A | Raman and infrared | 17.0 | O 68%, B 32% |
| 52 | 632.0 | 18.95 | A | Raman and infrared | 17.9 | O 61%, B 39% |
| 53 | 638.7 | 19.15 | A | Raman and infrared | 17.3 | O 65%, B 35% |
| 54 | 648.6 | 19.44 | A | Raman and infrared | 18.1 | O 67%, B 33% |
| 55 | 650.2 | 19.49 | A | Raman and infrared | 18.2 | B 60%, O 40%; stretches B–O |
| 56 | 655.5 | 19.65 | A | Raman and infrared | 16.7 | O 70%, B 30% |
| 57 | 659.3 | 19.76 | A | Raman and infrared | 17.4 | O 67%, B 33% |
| 58 | 684.0 | 20.51 | A | Raman and infrared | 18.7 | B 54%, O 46%; stretches B–O |
| 59 | 687.0 | 20.60 | A | Raman and infrared | 15.2 | O 59%, B 41%; stretches B–O |
| 60 | 699.6 | 20.97 | A | Raman and infrared | 20.4 | B 53%, O 47%; stretches B–O |
| 61 | 701.4 | 21.03 | A | Raman and infrared | 19.2 | O 58%, B 41%; stretches B–O |
| 62 | 720.9 | 21.61 | A | Raman and infrared | 16.3 | O 60%, B 40%; stretches B–O |
| 63 | 745.0 | 22.33 | A | Raman and infrared | 13.3 | O 59%, B 41%; stretches B–O |
| 64 | 761.3 | 22.82 | A | Raman and infrared | 16.3 | O 69%, B 31%; stretches B–O |
| 65 | 768.2 | 23.03 | A | Raman and infrared | 13.8 | O 68%, B 32%; stretches B–O |
| 66 | 783.7 | 23.49 | A | Raman and infrared | 13.0 | O 73%, B 27%; stretches B–O |
| 67 | 791.5 | 23.73 | A | Raman and infrared | 16.9 | O 66%, B 34%; stretches B–O |
| 68 | 797.1 | 23.90 | A | Raman and infrared | 12.4 | O 87%; stretches B–O |
| 69 | 803.6 | 24.09 | A | Raman and infrared | 15.1 | O 54%, B 46%; stretches B–O |
| 70 | 818.2 | 24.53 | A | Raman and infrared | 10.7 | O 88% |
| 71 | 826.5 | 24.78 | A | Raman and infrared | 14.4 | O 69%, B 31%; stretches B–O |
| 72 | 834.0 | 25.00 | A | Raman and infrared | 17.1 | O 69%, B 31%; stretches B–O |
| 73 | 848.3 | 25.43 | A | Raman and infrared | 22.9 | O 60%, B 40%; stretches B–O |
| 74 | 872.3 | 26.15 | A | Raman and infrared | 18.2 | O 53%, B 47%; stretches B–O |
| 75 | 874.6 | 26.22 | A | Raman and infrared | 23.0 | O 55%, B 45%; stretches B–O |
| 76 | 881.8 | 26.44 | A | Raman and infrared | 16.6 | O 51%, B 48%; stretches B–O |
| 77 | 886.1 | 26.56 | A | Raman and infrared | 16.4 | O 55%, B 45%; stretches B–O |
| 78 | 895.2 | 26.84 | A | Raman and infrared | 16.2 | O 50%, B 50%; stretches B–O |
| 79 | 920.3 | 27.59 | A | Raman and infrared | 13.4 | B 61%, O 39%; stretches B–O |
| 80 | 929.2 | 27.86 | A | Raman and infrared | 13.5 | B 52%, O 48%; stretches B–O |
| 81 | 945.9 | 28.36 | A | Raman and infrared | 12.4 | B 66%, O 34%; stretches B–O |
| 82 | 970.4 | 29.09 | A | Raman and infrared | 11.2 | B 51%, O 49%; stretches B–O |
| 83 | 985.2 | 29.54 | A | Raman and infrared | 13.7 | B 59%, O 41%; stretches B–O |
| 84 | 1002.4 | 30.05 | A | Raman and infrared | 13.7 | B 59%, O 41%; stretches B–O |
| 85 | 1014.2 | 30.41 | A | Raman and infrared | 12.6 | B 85%, O 15%; stretches B–O |
| 86 | 1020.1 | 30.58 | A | Raman and infrared | 10.2 | B 59%, O 41%; stretches B–O |
| 87 | 1036.7 | 31.08 | A | Raman and infrared | 10.2 | B 71%, O 29%; stretches B–O |
| 88 | 1042.5 | 31.25 | A | Raman and infrared | 12.5 | B 57%, O 43%; stretches B–O |
| 89 | 1053.5 | 31.58 | A | Raman and infrared | 15.2 | B 76%, O 24%; stretches B–O |
| 90 | 1069.5 | 32.06 | A | Raman and infrared | 14.4 | B 53%, O 46%; stretches B–O |
| 91 | 1074.8 | 32.22 | A | Raman and infrared | 12.3 | B 76%, O 24%; stretches B–O |
| 92 | 1088.3 | 32.63 | A | Raman and infrared | 12.8 | B 70%, O 30%; stretches B–O |
| 93 | 1096.8 | 32.88 | A | Raman and infrared | 9.0 | B 63%, O 37%; stretches B–O |
| 94 | 1107.4 | 33.20 | A | Raman and infrared | 17.7 | B 68%, O 32%; stretches B–O |
| 95 | 1112.4 | 33.35 | A | Raman and infrared | 9.6 | B 73%, O 27%; stretches B–O |
| 96 | 1128.7 | 33.84 | A | Raman and infrared | 15.7 | B 67%, O 33%; stretches B–O |
| 97 | 1133.4 | 33.98 | A | Raman and infrared | 16.3 | B 57%, O 42%; stretches B–O |
| 98 | 1157.2 | 34.69 | A | Raman and infrared | 16.6 | B 52%, O 48%; stretches B–O |
| 99 | 1172.4 | 35.15 | A | Raman and infrared | 14.2 | B 63%, O 36%; stretches B–O |
| 100 | 1185.3 | 35.53 | A | Raman and infrared | 13.9 | B 71%, O 29%; stretches B–O |
| 101 | 1186.6 | 35.57 | A | Raman and infrared | 13.8 | B 73%, O 27%; stretches B–O |
| 102 | 1206.9 | 36.18 | A | Raman and infrared | 9.9 | B 60%, O 40%; stretches B–O |
| 103 | 1220.1 | 36.58 | A | Raman and infrared | 12.4 | B 60%, O 40%; stretches B–O |
| 104 | 1225.2 | 36.73 | A | Raman and infrared | 15.9 | B 57%, O 43%; stretches B–O |
| 105 | 1254.0 | 37.59 | A | Raman and infrared | 15.4 | B 58%, O 42%; stretches B–O |

The eigenvectors of the lowest and highest modes follow, weighted by mass and of unit length, with one partner of any degenerate set:

| Atom | 26 cm⁻¹ (A) | 98 cm⁻¹ (A) | 101 cm⁻¹ (A) | 1225 cm⁻¹ (A) | 1254 cm⁻¹ (A) |
| --- | --- | --- | --- | --- | --- |
| B1 | -0.046 -0.023 0.033 | 0.003 0.002 -0.027 | -0.026 -0.039 0.004 | -0.068 -0.124 0.039 | 0.012 -0.154 -0.058 |
| B2 | -0.043 -0.035 0.031 | 0.018 -0.019 -0.025 | -0.004 0.033 0.009 | 0.053 0.319 0.108 | -0.119 -0.140 -0.070 |
| B3 | -0.043 -0.021 0.009 | 0.006 -0.022 -0.004 | -0.022 -0.023 0.009 | -0.011 0.042 -0.001 | 0.102 -0.157 -0.048 |
| B4 | -0.035 -0.019 0.044 | 0.010 0.023 -0.035 | -0.019 -0.024 -0.015 | 0.119 -0.005 0.081 | -0.088 -0.067 0.107 |
| B5 | -0.029 -0.021 0.047 | 0.019 0.010 -0.031 | -0.012 0.010 -0.004 | 0.019 0.143 -0.133 | -0.052 -0.099 0.188 |
| B6 | -0.027 -0.015 0.029 | 0.001 -0.030 -0.022 | -0.015 -0.047 -0.005 | 0.131 0.193 0.116 | 0.046 0.283 -0.028 |
| B7 | -0.024 -0.048 0.028 | -0.002 0.010 -0.022 | -0.021 -0.032 0.000 | 0.067 -0.090 0.103 | -0.106 0.142 0.034 |
| B8 | -0.055 -0.036 0.038 | 0.030 0.003 -0.011 | 0.003 0.026 0.007 | -0.132 0.308 0.083 | 0.150 -0.138 -0.054 |
| B9 | -0.039 -0.038 0.016 | 0.000 -0.027 -0.002 | -0.002 -0.011 0.010 | -0.052 -0.112 -0.170 | -0.038 0.134 -0.158 |
| B10 | -0.052 -0.018 0.044 | 0.014 0.050 -0.026 | -0.020 -0.017 0.002 | -0.120 0.031 0.129 | 0.097 0.056 0.199 |
| B11 | -0.050 -0.016 0.053 | 0.018 -0.002 -0.032 | 0.005 0.009 -0.001 | 0.067 -0.119 -0.066 | 0.009 -0.013 0.029 |
| B12 | -0.025 -0.023 0.028 | -0.006 -0.025 -0.025 | -0.020 -0.036 0.017 | -0.121 0.197 0.091 | -0.079 0.377 0.034 |
| O1 | -0.031 -0.032 0.064 | -0.014 -0.019 -0.062 | -0.007 -0.045 0.017 | 0.023 0.007 -0.022 | -0.085 -0.151 0.032 |
| O2 | -0.043 -0.030 0.042 | 0.009 -0.003 -0.035 | -0.015 -0.029 -0.001 | -0.001 0.028 -0.085 | 0.006 -0.032 -0.025 |
| O3 | -0.073 -0.064 0.056 | 0.036 0.050 -0.030 | -0.032 -0.042 0.013 | 0.007 -0.015 -0.094 | -0.057 0.004 -0.156 |
| O4 | -0.049 -0.018 0.049 | 0.018 -0.004 -0.032 | -0.028 -0.028 0.005 | 0.027 -0.018 -0.056 | -0.045 0.012 -0.045 |
| O5 | -0.044 -0.024 0.029 | 0.004 -0.028 0.006 | -0.023 -0.042 0.017 | 0.032 0.123 0.031 | 0.043 0.301 0.085 |
| O6 | -0.065 -0.049 0.039 | 0.036 -0.020 -0.031 | 0.002 0.033 0.044 | -0.151 -0.198 0.044 | 0.085 0.113 -0.015 |
| O7 | -0.058 -0.045 0.053 | 0.020 -0.003 -0.026 | 0.013 0.034 -0.010 | 0.128 -0.130 -0.014 | -0.114 0.113 0.020 |
| O8 | -0.042 -0.040 0.045 | 0.016 0.016 -0.031 | -0.038 -0.022 -0.041 | -0.105 -0.138 0.050 | 0.119 0.165 -0.093 |
| O9 | -0.056 -0.021 0.045 | 0.017 0.007 -0.025 | -0.012 -0.012 -0.005 | 0.075 -0.068 -0.002 | -0.034 0.049 -0.043 |
| O10 | -0.076 -0.042 0.052 | 0.025 -0.009 -0.041 | 0.028 0.056 -0.007 | -0.005 -0.075 -0.045 | 0.016 0.030 0.010 |
| O11 | -0.059 -0.042 0.058 | 0.027 0.013 -0.040 | 0.002 -0.013 -0.002 | 0.049 -0.046 -0.068 | -0.005 0.005 -0.003 |
| O12 | -0.096 -0.037 0.064 | 0.020 0.027 -0.051 | -0.031 -0.033 0.054 | 0.015 0.021 0.016 | -0.010 -0.077 -0.040 |
| O13 | -0.017 -0.006 0.037 | -0.021 -0.057 -0.016 | -0.039 -0.057 0.003 | -0.017 -0.008 -0.028 | 0.035 -0.057 0.079 |
| O14 | -0.047 -0.024 0.049 | 0.005 -0.027 -0.035 | -0.036 -0.050 0.020 | 0.133 -0.144 -0.021 | 0.101 -0.124 -0.017 |
| O15 | -0.047 -0.045 0.020 | 0.032 -0.007 0.005 | -0.001 0.014 0.033 | -0.047 -0.102 0.036 | -0.038 -0.038 0.037 |
| O16 | -0.040 -0.013 0.060 | 0.002 -0.040 -0.065 | -0.022 -0.054 -0.029 | -0.116 -0.171 0.023 | -0.153 -0.209 0.049 |
| O17 | -0.048 -0.026 0.048 | 0.014 -0.020 -0.030 | -0.024 -0.014 0.011 | 0.031 -0.057 0.001 | 0.050 -0.054 0.050 |
| O18 | -0.032 -0.021 0.035 | -0.008 -0.010 -0.026 | -0.021 -0.010 0.007 | -0.013 -0.006 -0.062 | 0.058 -0.048 -0.026 |
| O19 | -0.097 -0.058 0.125 | 0.028 -0.001 -0.055 | -0.012 0.020 -0.035 | 0.051 0.287 0.100 | 0.001 -0.062 0.015 |
| O20 | -0.052 -0.039 -0.005 | 0.006 0.045 0.008 | -0.028 -0.027 -0.009 | 0.052 0.049 -0.032 | -0.004 -0.029 -0.020 |
| O21 | -0.060 -0.040 0.042 | 0.011 0.018 -0.036 | -0.025 -0.035 -0.005 | -0.119 0.098 -0.039 | 0.077 -0.076 -0.022 |
| Sr1 | -0.033 0.036 0.005 | -0.122 -0.339 0.001 | -0.302 -0.490 -0.024 | 0.003 -0.008 -0.005 | -0.003 -0.018 0.001 |
| Sr2 | -0.023 -0.019 0.068 | -0.153 -0.405 -0.081 | 0.402 0.624 -0.167 | -0.001 -0.020 -0.005 | 0.000 0.005 -0.011 |
| Sn1 | 0.605 0.343 -0.554 | 0.099 0.673 0.385 | 0.089 0.062 0.125 | -0.006 -0.005 -0.007 | 0.007 0.004 0.003 |

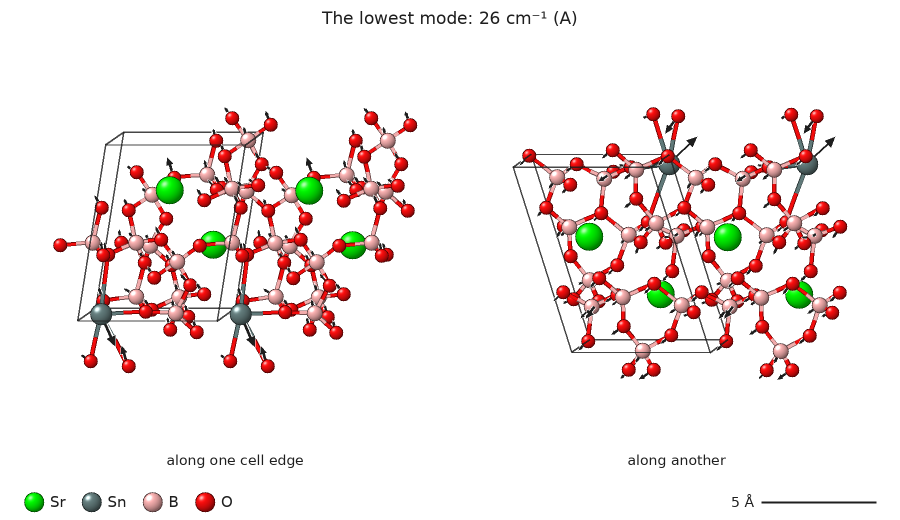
The lowest mode of polymorph F1 of Sr2SnB12O21, at 26 cm⁻¹ (A). Its kinetic energy and motion: Sn 79%, O 16%. The arrows give the atoms' displacements, much enlarged and seen along two edges of the cell. Those under 15% of the largest are left out.

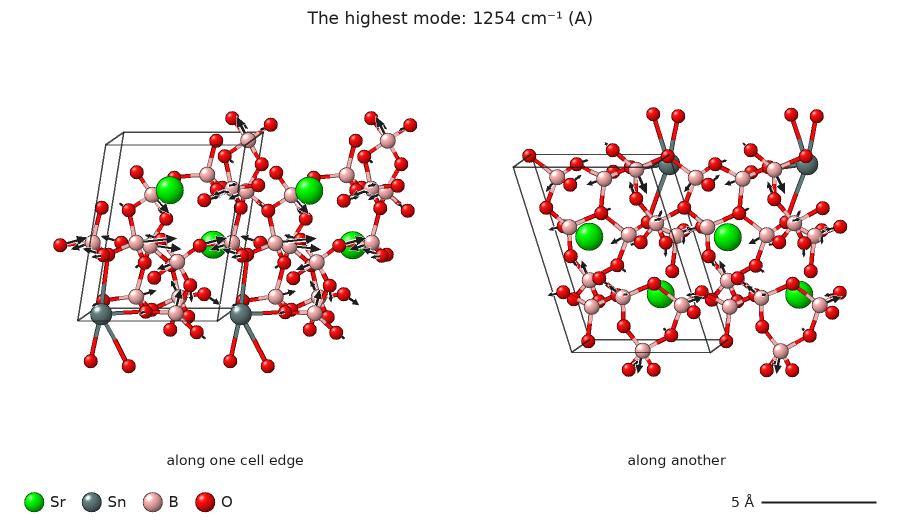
The highest mode of polymorph F1 of Sr2SnB12O21, at 1254 cm⁻¹ (A). Its kinetic energy and motion: B 58%, O 42%; stretches B–O. The arrows give the atoms' displacements, much enlarged and seen along two edges of the cell. Those under 15% of the largest are left out.

### Convergence and error bars

To test the settings, a mode was frozen in, by 0.03 Å for the atom that moves most, in both senses. The table has its normal coordinate Q in Å √amu, and the returned forces projected on it, in eV/(Å √amu). The frequency is 521.47 times the root of (F₋ − F₊)/2Q.

| Mode | k-mesh | Cutoff (eV) | Q | F₊ | F₋ | cm⁻¹ |
| --- | --- | --- | --- | --- | --- | --- |
| 26 cm⁻¹ (A) | 4×4×3 | 500 | 0.36760 | -0.001179 | 0.000841 | 27.33 |
| 26 cm⁻¹ (A) | 6×6×5 | 500 | 0.36760 | -0.001179 | 0.000841 | 27.34 |
| 26 cm⁻¹ (A) | 4×4×3 | 650 | 0.36760 | -0.001139 | 0.000838 | 27.04 |
| 1254 cm⁻¹ (A) | 4×4×3 | 500 | 0.25505 | -1.476680 | 1.481040 | 1255.68 |
| 1254 cm⁻¹ (A) | 6×6×5 | 500 | 0.25505 | -1.476681 | 1.481039 | 1255.68 |
| 1254 cm⁻¹ (A) | 4×4×3 | 650 | 0.25505 | -1.476830 | 1.481015 | 1255.70 |

So the mode at 26 cm⁻¹ (A) moves by 0.00 for the finer mesh, 0.29 for the higher cutoff, 0.95 for freezing the mode in place of single atoms and 0.54 for the noise in the force constants, which add in quadrature to ±1.2 cm⁻¹.

So the mode at 1254 cm⁻¹ (A) moves by 0.00 for the finer mesh, 0.03 for the higher cutoff, 1.68 for freezing the mode in place of single atoms and 0.12 for the noise in the force constants, which add in quadrature to ±1.7 cm⁻¹.

The error bars are numerical, and rounded up. They leave out the functional's own error, which is usually the larger, and all effects of temperature.

### Against the learned potential

The search for structures calculated the same modes in its learned interatomic potential, which is neither PET-MAD nor PET-OMat, and returned the frequencies in the last column.

| Place | DFT (cm⁻¹) | Potential (cm⁻¹) |
| --- | --- | --- |
| 1 | 26 | 30 |
| 2 | 98 | 99 |
| 3 | 101 | 103 |
| 4 | 112 | 114 |
| 5 | 118 | 119 |
| 6 | 127 | 129 |
| 7 | 132 | 133 |
| 8 | 149 | 151 |
| 9 | 161 | 162 |
| 10 | 177 | 180 |
| 11 | 181 | 182 |
| 12 | 219 | 221 |
| 13 | 221 | 223 |
| 14 | 251 | 253 |
| 15 | 255 | 258 |
| 16 | 263 | 264 |
| 17 | 269 | 273 |
| 18 | 296 | 299 |
| 19 | 301 | 304 |
| 20 | 301 | 305 |
| 21 | 307 | 310 |
| 22 | 318 | 321 |
| 23 | 349 | 352 |
| 24 | 352 | 355 |
| 25 | 356 | 359 |
| 26 | 377 | 382 |
| 27 | 382 | 386 |
| 28 | 406 | 409 |
| 29 | 406 | 410 |
| 30 | 413 | 417 |
| 31 | 432 | 438 |
| 32 | 437 | 443 |
| 33 | 450 | 455 |
| 34 | 471 | 476 |
| 35 | 475 | 479 |
| 36 | 480 | 484 |
| 37 | 497 | 503 |
| 38 | 502 | 508 |
| 39 | 510 | 514 |
| 40 | 520 | 526 |
| 41 | 523 | 530 |
| 42 | 547 | 556 |
| 43 | 573 | 579 |
| 44 | 580 | 586 |
| 45 | 594 | 601 |
| 46 | 596 | 603 |
| 47 | 609 | 620 |
| 48 | 614 | 624 |
| 49 | 621 | 629 |
| 50 | 624 | 631 |
| 51 | 626 | 638 |
| 52 | 632 | 643 |
| 53 | 639 | 647 |
| 54 | 649 | 656 |
| 55 | 650 | 663 |
| 56 | 656 | 669 |
| 57 | 659 | 673 |
| 58 | 684 | 707 |
| 59 | 687 | 711 |
| 60 | 700 | 720 |
| 61 | 701 | 727 |
| 62 | 721 | 743 |
| 63 | 745 | 774 |
| 64 | 761 | 780 |
| 65 | 768 | 786 |
| 66 | 784 | 801 |
| 67 | 791 | 808 |
| 68 | 797 | 816 |
| 69 | 804 | 823 |
| 70 | 818 | 835 |
| 71 | 826 | 846 |
| 72 | 834 | 851 |
| 73 | 848 | 870 |
| 74 | 872 | 891 |
| 75 | 875 | 895 |
| 76 | 882 | 899 |
| 77 | 886 | 904 |
| 78 | 895 | 912 |
| 79 | 920 | 938 |
| 80 | 929 | 946 |
| 81 | 946 | 963 |
| 82 | 970 | 992 |
| 83 | 985 | 1006 |
| 84 | 1002 | 1021 |
| 85 | 1014 | 1029 |
| 86 | 1020 | 1039 |
| 87 | 1037 | 1054 |
| 88 | 1043 | 1064 |
| 89 | 1053 | 1073 |
| 90 | 1070 | 1090 |
| 91 | 1075 | 1091 |
| 92 | 1088 | 1108 |
| 93 | 1097 | 1115 |
| 94 | 1107 | 1125 |
| 95 | 1112 | 1130 |
| 96 | 1129 | 1147 |
| 97 | 1133 | 1152 |
| 98 | 1157 | 1174 |
| 99 | 1172 | 1192 |
| 100 | 1185 | 1205 |
| 101 | 1187 | 1208 |
| 102 | 1207 | 1228 |
| 103 | 1220 | 1241 |
| 104 | 1225 | 1245 |
| 105 | 1254 | 1273 |

Paired in order of frequency, the learned potential's 105 optical modes differ from DFT's by 14 cm⁻¹ in root mean square, and by 29 at most. Above 100 cm⁻¹ the potential is 1.6% higher at the median. Its lowest is 30 cm⁻¹ and its highest 1273. Each method is on its own relaxed cell.

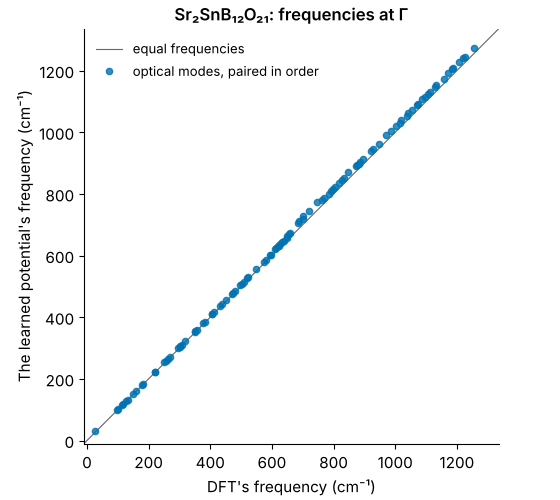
The optical frequencies at Γ of polymorph F1 of Sr2SnB12O21, in the learned potential against DFT, paired in order of frequency and not by symmetry. An imaginary frequency is drawn as negative.


```
Our DFT code, r²SCAN+rVV10, a relaxation of the cell and the atoms: 36 atoms (P1 at rest), 4×4×3 k-points, 500 eV, 6 s on one NVIDIA H100 GPU
Our DFT code, r²SCAN+rVV10, the forces and stress at rest: 36 atoms (P1 at rest), 4×4×3 k-points, 500 eV, 3 s on one NVIDIA H100 GPU
Our DFT code, r²SCAN+rVV10, the forces of a displaced cell: 36 atoms (P1 at rest), 4×4×3 k-points, 500 eV, 3 s (median of 216 runs) on one NVIDIA H100 GPU
Our DFT code, r²SCAN+rVV10, the forces of a frozen mode: 36 atoms (P1 at rest), 4×4×3 k-points, 500 eV, 4 s (median of 4 runs) on one NVIDIA H100 GPU
Our DFT code, r²SCAN+rVV10, the forces of a frozen mode: 36 atoms (P1 at rest), 6×6×5 k-points, 500 eV, 4 s (median of 4 runs) on one NVIDIA H100 GPU
Our DFT code, r²SCAN+rVV10, the forces of a frozen mode: 36 atoms (P1 at rest), 4×4×3 k-points, 650 eV, 4 s (median of 4 runs) on one NVIDIA H100 GPU
```

### Limits

Only Γ was calculated, so these modes say nothing of distortions that enlarge the cell. They are harmonic, at 0 K.

## The vibrations under pressure: polymorph F1 of Sr2SnB12O21

The state of this polymorph that was run is F1-1.

The modes are from r²SCAN+rVV10, in our DFT code.

Pressure shortens bonds and usually raises their frequencies, and a mode that falls instead may point to a coming distortion. The elastic constants and the atoms' shifts under strain, from strained cells, gave the cell and the atoms for a small pressure of each sign. Each of those cells then had its force constants calculated as the relaxed one had, by displacements of 0.015 Å in r²SCAN+rVV10, in our DFT code.

### The squeezed cell

Its vectors, as rows in Å, are:

```
 6.1013   0.0048   0.0031
 0.1026   6.1573  -0.0026
 2.7433   1.6760   7.9673
```

It returned this stress in GPa, positive in tension:

```
-2.0653   0.0105   0.0023
 0.0105  -2.0503  -0.0007
 0.0023  -0.0007  -2.0636
```

So its pressure is +2.0598 GPa from the relaxed cell's -0.0001, at a volume -1.20% from it. The largest force left on an atom is 3.5 meV/Å. Its displaced cells returned these forces in eV/Å, with the shifts in Å:

```
at rest
B1 -0.00146 0.00016 -0.00004
B2 -0.00001 -0.00192 -0.00103
B3 -0.00080 0.00023 -0.00179
B4 0.00027 -0.00022 0.00076
B5 -0.00166 -0.00243 0.00019
B6 -0.00026 -0.00117 0.00084
B7 0.00139 0.00284 0.00018
B8 0.00148 0.00024 0.00000
B9 -0.00158 0.00010 0.00035
B10 0.00107 -0.00151 0.00161
B11 -0.00050 -0.00029 -0.00021
B12 0.00284 -0.00049 0.00023
O1 -0.00067 -0.00184 0.00014
O2 0.00120 0.00034 -0.00075
O3 0.00209 -0.00204 -0.00197
O4 -0.00064 0.00085 0.00035
O5 -0.00045 0.00049 -0.00050
O6 0.00072 0.00170 0.00106
O7 0.00025 0.00090 0.00208
O8 0.00022 -0.00071 -0.00077
O9 0.00040 0.00065 -0.00109
O10 0.00297 -0.00152 -0.00029
O11 -0.00044 0.00047 0.00139
O12 -0.00090 0.00069 -0.00029
O13 0.00234 -0.00173 -0.00166
O14 -0.00003 0.00142 0.00221
O15 -0.00082 -0.00163 0.00006
O16 0.00018 0.00170 0.00055
O17 0.00065 0.00022 -0.00086
O18 -0.00082 0.00012 -0.00113
O19 -0.00002 0.00145 -0.00196
O20 -0.00102 0.00119 0.00088
O21 0.00057 0.00061 0.00269
Sr1 -0.00230 0.00081 -0.00023
Sr2 -0.00215 0.00059 -0.00116
Sn1 -0.00212 -0.00033 0.00017

B1 moved by 0.01500 0.00001 0.00001
B1 -0.43120 -0.04763 -0.06145
B2 -0.00622 0.00040 -0.00232
B3 -0.01179 0.03114 0.00081
B4 0.02217 0.01012 -0.06057
B5 0.00906 0.00088 -0.00441
B6 0.04650 -0.03707 0.02864
B7 0.01394 0.00211 0.00210
B8 0.00022 -0.00101 0.00744
B9 0.01042 -0.00375 0.00691
B10 0.00341 0.02154 0.04448
B11 0.00362 -0.00278 -0.00044
B12 0.04212 0.04458 0.00557
O1 0.08780 0.02969 -0.03530
O2 0.05413 -0.00465 0.00434
O3 0.11661 -0.02952 0.05709
O4 0.01270 -0.00633 -0.00082
O5 0.09513 0.04937 0.04180
O6 0.00189 0.00338 0.00177
O7 -0.00119 0.00085 0.00028
O8 -0.01464 -0.01335 0.01010
O9 -0.00810 0.00225 -0.01207
O10 0.00359 -0.00241 0.00103
O11 0.00338 -0.01057 -0.00941
O12 -0.00508 0.00200 -0.00140
O13 -0.00956 0.00099 -0.01823
O14 0.00990 -0.01991 0.00141
O15 -0.00128 -0.00044 -0.00055
O16 -0.00581 0.01043 -0.00542
O17 -0.01089 -0.00544 0.00511
O18 -0.02556 -0.00188 -0.00599
O19 -0.00318 0.00150 -0.00384
O20 -0.00578 -0.00994 -0.00430
O21 -0.01279 0.00981 0.01500
Sr1 0.04353 -0.00916 -0.00405
Sr2 -0.01148 -0.00392 -0.00244
Sn1 -0.01556 -0.01133 -0.00087

B1 moved by -0.01500 -0.00001 -0.00001
B1 0.42763 0.05353 0.06584
B2 0.00620 -0.00421 0.00023
B3 0.01044 -0.03071 -0.00425
B4 -0.02147 -0.01096 0.06189
B5 -0.01229 -0.00568 0.00467
B6 -0.04679 0.03426 -0.02737
B7 -0.01123 0.00358 -0.00181
B8 0.00267 0.00149 -0.00744
B9 -0.01347 0.00387 -0.00610
B10 -0.00146 -0.02450 -0.04152
B11 -0.00462 0.00220 0.00001
B12 -0.03664 -0.04586 -0.00474
O1 -0.09261 -0.03786 0.03959
O2 -0.04427 0.00010 -0.00905
O3 -0.11573 0.02764 -0.06781
O4 -0.01403 0.00809 0.00172
O5 -0.09597 -0.04590 -0.04121
O6 -0.00049 0.00000 0.00036
O7 0.00174 0.00092 0.00386
O8 0.01506 0.01190 -0.01150
O9 0.00880 -0.00094 0.00966
O10 0.00233 -0.00064 -0.00155
O11 -0.00431 0.01160 0.01225
O12 0.00325 -0.00065 0.00087
O13 0.01422 -0.00436 0.01480
O14 -0.00992 0.02275 0.00304
O15 -0.00035 -0.00278 0.00065
O16 0.00625 -0.00696 0.00650
O17 0.01198 0.00568 -0.00666
O18 0.02416 0.00217 0.00382
O19 0.00313 0.00141 -0.00010
O20 0.00374 0.01236 0.00610
O21 0.01407 -0.00862 -0.00982
Sr1 -0.04849 0.01124 0.00379
Sr2 0.00716 0.00512 0.00000
Sn1 0.01134 0.01067 0.00130

B1 moved by 0.00025 0.01500 -0.00001
B1 -0.06202 -0.46643 0.00279
B2 -0.00927 0.00553 -0.00147
B3 0.00353 0.09108 0.01055
B4 -0.00802 -0.02699 0.04306
B5 -0.00530 0.00096 0.00121
B6 -0.02563 0.03687 -0.02516
B7 -0.00572 0.00911 0.00768
B8 0.00609 0.00553 0.00346
B9 0.00191 0.00314 -0.00815
B10 0.01439 -0.02242 -0.00753
B11 0.00187 -0.00569 0.00298
B12 0.02671 0.06208 -0.00654
O1 0.03301 0.09388 -0.03014
O2 0.00419 0.05684 -0.01669
O3 -0.02724 0.09177 -0.03132
O4 -0.00922 0.00699 -0.00306
O5 0.04484 0.15561 0.06263
O6 0.00299 0.00208 -0.00142
O7 -0.00564 0.00118 -0.00528
O8 0.00796 0.01192 -0.00390
O9 0.00199 -0.00161 0.00428
O10 0.00509 -0.00280 -0.00116
O11 0.00276 -0.01448 -0.00835
O12 0.00034 -0.00331 -0.00104
O13 0.00504 -0.00002 0.00883
O14 0.01456 -0.03809 0.00561
O15 -0.00368 -0.00526 0.00179
O16 -0.01053 -0.03071 0.00773
O17 -0.00166 -0.01212 0.00736
O18 0.00090 -0.01064 -0.00565
O19 -0.00220 0.00364 0.00324
O20 0.00211 0.00794 0.00131
O21 0.00762 -0.00534 -0.00975
Sr1 -0.00297 -0.00503 0.00121
Sr2 -0.00898 -0.01233 -0.00289
Sn1 0.00019 0.01708 -0.00623

B1 moved by -0.00025 -0.01500 0.00001
B1 0.05301 0.46151 -0.01732
B2 0.00919 -0.00931 -0.00060
B3 -0.00434 -0.08975 -0.01319
B4 0.00843 0.02656 -0.04150
B5 0.00204 -0.00587 -0.00086
B6 0.02545 -0.03918 0.02651
B7 0.00841 -0.00340 -0.00733
B8 -0.00316 -0.00508 -0.00341
B9 -0.00499 -0.00296 0.00881
B10 -0.01212 0.01975 0.01092
B11 -0.00287 0.00511 -0.00336
B12 -0.02171 -0.06299 0.00773
O1 -0.03896 -0.10204 0.03540
O2 0.00191 -0.05970 0.01396
O3 0.03111 -0.09633 0.02720
O4 0.00798 -0.00531 0.00371
O5 -0.03872 -0.14139 -0.05394
O6 -0.00153 0.00131 0.00352
O7 0.00613 0.00061 0.00941
O8 -0.00758 -0.01338 0.00242
O9 -0.00128 0.00293 -0.00668
O10 0.00082 -0.00022 0.00062
O11 -0.00372 0.01551 0.01115
O12 -0.00211 0.00470 0.00049
O13 -0.00041 -0.00341 -0.01216
O14 -0.01446 0.04071 -0.00126
O15 0.00205 0.00202 -0.00162
O16 0.01077 0.03403 -0.00666
O17 0.00277 0.01226 -0.00891
O18 -0.00237 0.01080 0.00343
O19 0.00215 -0.00075 -0.00714
O20 -0.00414 -0.00557 0.00050
O21 -0.00638 0.00651 0.01500
Sr1 -0.00163 0.00649 -0.00166
Sr2 0.00465 0.01349 0.00048
Sn1 -0.00439 -0.01772 0.00635

B1 moved by 0.00479 0.00293 0.01391
B1 -0.20416 -0.10715 -0.51190
B2 -0.00337 0.00032 0.01205
B3 -0.00067 0.06605 0.00818
B4 -0.02023 0.00858 0.01235
B5 0.00660 -0.00817 0.01069
B6 0.00135 0.00863 -0.03710
B7 0.01037 0.00614 -0.01030
B8 0.00355 -0.00023 0.02040
B9 -0.00101 0.00075 0.01453
B10 0.02193 0.01850 0.08658
B11 -0.00215 -0.00059 0.02158
B12 -0.00758 -0.01081 -0.01787
O1 0.00216 -0.00139 0.09750
O2 0.02950 -0.00907 0.07982
O3 0.08598 -0.01670 0.14779
O4 0.01025 -0.00506 -0.02456
O5 0.07627 0.10951 0.12910
O6 0.00724 0.00212 -0.00966
O7 -0.00409 -0.00037 -0.00880
O8 -0.00074 0.00477 -0.00070
O9 -0.00747 0.00540 -0.02381
O10 0.00234 -0.00152 -0.01235
O11 -0.00112 -0.00694 -0.01548
O12 -0.00515 0.00553 0.00011
O13 -0.00374 0.00248 -0.00092
O14 0.01318 -0.00974 0.01485
O15 -0.00100 -0.00074 -0.00849
O16 -0.01394 -0.02829 0.01155
O17 0.00267 0.00388 -0.00884
O18 0.01175 -0.00321 0.01852
O19 0.00110 -0.00055 -0.01312
O20 -0.00991 -0.01563 -0.00880
O21 0.00082 0.00036 0.00233
Sr1 0.01364 -0.00214 -0.02323
Sr2 -0.00348 -0.00493 0.03850
Sn1 -0.01089 -0.00985 0.00951

B1 moved by -0.00479 -0.00293 -0.01391
B1 0.20772 0.08534 0.52184
B2 0.00331 -0.00407 -0.01413
B3 -0.00047 -0.06491 -0.01123
B4 0.02107 -0.00918 -0.01040
B5 -0.00991 0.00325 -0.01028
B6 -0.00215 -0.01093 0.03841
B7 -0.00777 -0.00050 0.01069
B8 -0.00068 0.00074 -0.02034
B9 -0.00203 -0.00061 -0.01380
B10 -0.02058 -0.02108 -0.08477
B11 0.00116 -0.00005 -0.02204
B12 0.01350 0.01019 0.01860
O1 -0.00432 -0.00259 -0.09742
O2 -0.02717 0.00989 -0.08222
O3 -0.09414 0.01950 -0.16851
O4 -0.01163 0.00681 0.02532
O5 -0.07045 -0.09370 -0.12184
O6 -0.00579 0.00124 0.01179
O7 0.00457 0.00211 0.01290
O8 0.00124 -0.00610 -0.00092
O9 0.00819 -0.00412 0.02123
O10 0.00358 -0.00149 0.01177
O11 0.00019 0.00794 0.01832
O12 0.00337 -0.00412 -0.00068
O13 0.00837 -0.00588 -0.00234
O14 -0.01310 0.01217 -0.01048
O15 -0.00064 -0.00250 0.00860
O16 0.01427 0.03154 -0.01044
O17 -0.00153 -0.00364 0.00729
O18 -0.01326 0.00346 -0.02077
O19 -0.00115 0.00349 0.00922
O20 0.00795 0.01818 0.01065
O21 0.00049 0.00077 0.00282
Sr1 -0.01799 0.00366 0.02267
Sr2 -0.00093 0.00597 -0.04035
Sn1 0.00674 0.00915 -0.00913

B2 moved by 0.01500 0.00001 0.00001
B1 -0.00767 -0.00899 0.00040
B2 -0.40079 -0.06239 -0.00207
B3 -0.00114 -0.01706 -0.07955
B4 -0.00271 -0.00145 -0.00427
B5 0.00204 0.00883 0.01972
B6 0.01075 0.00781 0.00326
B7 -0.00092 0.00556 0.00453
B8 0.08696 -0.00588 0.03789
B9 0.04491 -0.02605 -0.00961
B10 0.01257 -0.00846 0.00523
B11 0.03430 0.02427 -0.00458
B12 -0.03390 0.00166 0.04092
O1 0.01435 0.00720 -0.00778
O2 0.00110 0.00138 -0.00025
O3 0.00122 -0.00001 -0.00349
O4 -0.00803 0.00171 0.00731
O5 0.00209 0.01893 0.01108
O6 0.09107 0.04748 -0.01004
O7 -0.02838 0.01205 -0.00205
O8 0.00169 0.00250 -0.00454
O9 -0.00646 0.00499 -0.01351
O10 0.07468 -0.00479 0.01271
O11 0.09870 0.00188 -0.00265
O12 0.00200 -0.00114 0.00310
O13 -0.01044 -0.00086 -0.00566
O14 0.01932 -0.00771 0.00791
O15 -0.02849 -0.01181 -0.00028
O16 -0.01652 -0.00527 0.01729
O17 0.06811 -0.00294 -0.02211
O18 -0.00454 -0.00011 -0.01345
O19 -0.00719 0.00492 0.00538
O20 -0.00113 0.00190 0.00025
O21 0.00144 -0.00069 0.00290
Sr1 0.00475 0.00445 0.01077
Sr2 -0.01058 0.00676 0.00105
Sn1 -0.00317 0.00129 -0.00581

B2 moved by -0.01500 -0.00001 -0.00001
B1 0.00473 0.00925 -0.00052
B2 0.38623 0.05898 0.01370
B3 -0.00027 0.01735 0.07528
B4 0.00333 0.00105 0.00575
B5 -0.00584 -0.01357 -0.01925
B6 -0.01121 -0.01013 -0.00159
B7 0.00364 0.00009 -0.00418
B8 -0.08278 0.00623 -0.03802
B9 -0.04811 0.02692 0.00989
B10 -0.01034 0.00534 -0.00193
B11 -0.03502 -0.02549 0.00422
B12 0.03952 -0.00271 -0.04052
O1 -0.01573 -0.01097 0.00813
O2 0.00127 -0.00068 -0.00124
O3 0.00295 -0.00406 -0.00046
O4 0.00663 0.00001 -0.00657
O5 -0.00297 -0.01779 -0.01194
O6 -0.08918 -0.04496 0.01172
O7 0.02878 -0.01015 0.00621
O8 -0.00125 -0.00399 0.00309
O9 0.00734 -0.00367 0.01122
O10 -0.06888 0.00028 -0.01629
O11 -0.08246 -0.00160 -0.00112
O12 -0.00362 0.00254 -0.00358
O13 0.01491 -0.00253 0.00236
O14 -0.01927 0.01057 -0.00337
O15 0.02681 0.00836 0.00039
O16 0.01685 0.00867 -0.01626
O17 -0.07045 0.00639 0.01731
O18 0.00290 0.00036 0.01112
O19 0.00694 -0.00230 -0.00923
O20 -0.00090 0.00052 0.00148
O21 -0.00030 0.00192 0.00251
Sr1 -0.00929 -0.00287 -0.01124
Sr2 0.00604 -0.00556 -0.00332
Sn1 -0.00099 -0.00187 0.00625

B2 moved by 0.00025 0.01500 -0.00001
B1 0.00076 0.00739 -0.00003
B2 -0.05927 -0.51763 -0.08657
B3 -0.00664 -0.00753 0.00844
B4 -0.00788 -0.00186 -0.01286
B5 0.02184 -0.02783 0.01975
B6 -0.00727 -0.00020 -0.00176
B7 -0.00034 0.00802 -0.00536
B8 -0.00063 -0.01920 -0.00613
B9 -0.03555 0.03843 0.01509
B10 0.01017 0.00018 -0.00226
B11 0.07094 0.05015 -0.03421
B12 0.01997 0.01128 -0.04302
O1 -0.00739 -0.01625 0.00426
O2 0.00322 -0.00110 0.00183
O3 0.00061 -0.00186 0.00192
O4 -0.01359 -0.00004 0.02073
O5 0.00203 0.00086 -0.00520
O6 0.04412 0.20356 0.00116
O7 -0.02988 0.00765 0.00184
O8 0.00155 0.01200 -0.01252
O9 -0.00777 0.01217 0.00283
O10 0.00453 0.12783 0.09444
O11 0.00336 0.05460 0.00053
O12 -0.00508 -0.00294 -0.00715
O13 0.00979 -0.01059 -0.00119
O14 -0.00657 0.01040 0.00365
O15 0.00761 0.00121 -0.00132
O16 0.00338 0.00410 -0.00179
O17 -0.00264 0.05514 0.00475
O18 0.00269 -0.00287 0.01076
O19 -0.00656 -0.03770 -0.00406
O20 -0.00266 -0.00464 0.00384
O21 0.00456 -0.00523 0.01006
Sr1 0.00454 0.00019 0.01721
Sr2 -0.00614 0.04668 -0.00148
Sn1 -0.00978 0.00556 0.00385

B2 moved by -0.00025 -0.01500 0.00001
B1 -0.00363 -0.00707 -0.00008
B2 0.07475 0.53818 0.07943
B3 0.00501 0.00832 -0.01163
B4 0.00843 0.00142 0.01452
B5 -0.02515 0.02328 -0.01949
B6 0.00680 -0.00222 0.00352
B7 0.00318 -0.00240 0.00583
B8 0.00320 0.02004 0.00580
B9 0.03215 -0.03839 -0.01482
B10 -0.00818 -0.00317 0.00550
B11 -0.07268 -0.05187 0.03394
B12 -0.01454 -0.01242 0.04349
O1 0.00609 0.01268 -0.00390
O2 -0.00083 0.00183 -0.00340
O3 0.00359 -0.00224 -0.00588
O4 0.01257 0.00175 -0.02030
O5 -0.00298 0.00001 0.00425
O6 -0.05396 -0.22867 0.00188
O7 0.03094 -0.00602 0.00234
O8 -0.00115 -0.01343 0.01087
O9 0.00858 -0.01099 -0.00495
O10 0.00168 -0.12898 -0.08817
O11 -0.00534 -0.05398 0.00278
O12 0.00339 0.00435 0.00665
O13 -0.00535 0.00732 -0.00215
O14 0.00648 -0.00756 0.00066
O15 -0.00926 -0.00443 0.00152
O16 -0.00291 -0.00068 0.00271
O17 0.00117 -0.05154 -0.00893
O18 -0.00434 0.00315 -0.01318
O19 0.00647 0.04036 0.00025
O20 0.00062 0.00707 -0.00213
O21 -0.00345 0.00650 -0.00481
Sr1 -0.00920 0.00149 -0.01778
Sr2 0.00226 -0.04546 -0.00085
Sn1 0.00557 -0.00629 -0.00351

B2 moved by 0.00479 0.00293 0.01391
B1 -0.00417 -0.00171 0.01374
B2 -0.14356 -0.21189 -0.51890
B3 -0.02704 0.00120 0.00204
B4 -0.01079 -0.01054 0.00660
B5 0.04339 -0.01332 0.08457
B6 0.00507 -0.00139 0.01278
B7 0.00116 0.01457 0.01594
B8 0.02362 0.00031 -0.03668
B9 0.03249 -0.02494 -0.04015
B10 0.00902 -0.00454 0.01240
B11 0.01791 0.00456 -0.00966
B12 -0.00457 -0.01960 0.05321
O1 0.00956 0.01069 -0.00934
O2 0.00392 0.00263 -0.01048
O3 -0.00060 -0.00013 -0.01256
O4 -0.00493 0.00500 0.00875
O5 0.00275 -0.00017 -0.00356
O6 0.03258 0.06759 0.06651
O7 -0.00491 -0.00266 0.01034
O8 0.00341 0.01385 -0.02414
O9 -0.02001 0.01273 0.00046
O10 0.04127 0.10758 0.23760
O11 0.02859 0.01229 0.09325
O12 -0.00927 -0.01025 -0.01897
O13 -0.01221 0.00538 -0.00587
O14 0.01038 -0.00147 -0.01541
O15 -0.00738 -0.00230 0.01918
O16 -0.00326 0.00033 -0.00049
O17 0.00579 0.01576 0.06538
O18 -0.00451 0.00009 -0.01755
O19 -0.00032 0.00116 0.00960
O20 0.00031 -0.00270 -0.00165
O21 0.00322 -0.00323 -0.00082
Sr1 0.00647 0.00939 0.02025
Sr2 -0.00025 0.01459 -0.02062
Sn1 -0.02312 0.01106 0.01423

B2 moved by -0.00479 -0.00293 -0.01391
B1 0.00127 0.00200 -0.01372
B2 0.14536 0.18660 0.49282
B3 0.02596 -0.00070 -0.00529
B4 0.01121 0.00994 -0.00505
B5 -0.04616 0.00899 -0.08227
B6 -0.00556 -0.00099 -0.01095
B7 0.00159 -0.00882 -0.01549
B8 -0.02070 0.00009 0.03598
B9 -0.03571 0.02504 0.04072
B10 -0.00681 0.00145 -0.00908
B11 -0.01882 -0.00509 0.00897
B12 0.00986 0.01929 -0.05275
O1 -0.01088 -0.01434 0.00954
O2 -0.00150 -0.00191 0.00889
O3 0.00475 -0.00393 0.00854
O4 0.00369 -0.00328 -0.00801
O5 -0.00369 0.00110 0.00246
O6 -0.03094 -0.06370 -0.06321
O7 0.00547 0.00436 -0.00609
O8 -0.00293 -0.01514 0.02233
O9 0.02060 -0.01128 -0.00255
O10 -0.03305 -0.09448 -0.21165
O11 -0.03002 -0.01105 -0.08993
O12 0.00764 0.01155 0.01843
O13 0.01675 -0.00872 0.00250
O14 -0.01055 0.00416 0.01982
O15 0.00572 -0.00095 -0.01890
O16 0.00368 0.00308 0.00138
O17 -0.00848 -0.01145 -0.07199
O18 0.00289 0.00014 0.01505
O19 0.00026 0.00138 -0.01344
O20 -0.00234 0.00508 0.00338
O21 -0.00206 0.00447 0.00619
Sr1 -0.01125 -0.00791 -0.02076
Sr2 -0.00407 -0.01336 0.01809
Sn1 0.01885 -0.01167 -0.01392

B3 moved by 0.01500 0.00001 0.00001
B1 -0.01233 0.00442 0.00290
B2 -0.00025 -0.00771 -0.02804
B3 -0.55986 0.00133 -0.01079
B4 0.00207 -0.00067 -0.00623
B5 0.00108 0.00015 -0.00429
B6 0.03390 0.07038 -0.00964
B7 0.01058 0.00140 -0.00057
B8 -0.01789 0.01035 0.01630
B9 0.01258 -0.00660 0.00991
B10 -0.00073 -0.00194 0.00359
B11 0.01039 -0.00059 0.00046
B12 0.05981 -0.06056 -0.01474
O1 0.00572 0.02546 0.00323
O2 0.00997 -0.02044 0.00657
O3 0.00564 -0.00410 -0.00264
O4 -0.00087 0.00055 0.00107
O5 0.06567 -0.01409 0.00567
O6 -0.00388 -0.00117 0.00564
O7 -0.00144 0.00243 -0.00498
O8 -0.00187 -0.00152 0.00360
O9 0.00268 -0.00125 0.00223
O10 0.00616 -0.00346 -0.00215
O11 0.08430 -0.00353 0.01298
O12 -0.00599 -0.00098 -0.00215
O13 -0.00732 -0.01865 -0.01435
O14 0.15878 -0.03137 0.05261
O15 0.00191 0.00043 -0.00019
O16 0.18364 0.05091 -0.04468
O17 -0.01674 0.00818 0.01162
O18 -0.03661 0.00121 0.00036
O19 -0.00323 0.00396 -0.00414
O20 -0.00175 0.00085 -0.00205
O21 -0.00075 0.00214 0.00451
Sr1 0.04284 -0.00795 -0.00304
Sr2 -0.00713 0.00099 -0.00130
Sn1 -0.01906 0.00139 0.01274

B3 moved by -0.01500 -0.00001 -0.00001
B1 0.00986 -0.00397 -0.00288
B2 0.00070 0.00395 0.02632
B3 0.55730 -0.02373 0.02542
B4 -0.00151 0.00020 0.00773
B5 -0.00439 -0.00502 0.00454
B6 -0.03368 -0.07222 0.01093
B7 -0.00778 0.00433 0.00099
B8 0.02033 -0.00984 -0.01631
B9 -0.01579 0.00686 -0.00908
B10 0.00279 -0.00105 -0.00038
B11 -0.01135 -0.00001 -0.00084
B12 -0.05486 0.06027 0.01478
O1 -0.00716 -0.02939 -0.00300
O2 -0.00750 0.02070 -0.00803
O3 -0.00153 0.00003 -0.00133
O4 -0.00040 0.00114 -0.00040
O5 -0.06741 0.01761 -0.00655
O6 0.00518 0.00455 -0.00356
O7 0.00207 -0.00064 0.00906
O8 0.00231 0.00010 -0.00507
O9 -0.00180 0.00250 -0.00430
O10 -0.00039 0.00048 0.00175
O11 -0.08538 0.00472 -0.01071
O12 0.00418 0.00233 0.00163
O13 0.01198 0.01500 0.01096
O14 -0.17564 0.04285 -0.05763
O15 -0.00344 -0.00366 0.00028
O16 -0.16499 -0.03654 0.03817
O17 0.01805 -0.00786 -0.01353
O18 0.03498 -0.00056 -0.00275
O19 0.00319 -0.00107 0.00018
O20 -0.00029 0.00153 0.00378
O21 0.00189 -0.00091 0.00086
Sr1 -0.04724 0.00916 0.00242
Sr2 0.00287 0.00021 -0.00112
Sn1 0.01490 -0.00209 -0.01231

B3 moved by 0.00025 0.01500 -0.00001
B1 0.02928 0.08922 0.04092
B2 -0.01703 -0.00964 0.00698
B3 0.00050 -0.52137 0.03671
B4 -0.00270 0.00237 0.00524
B5 -0.00339 -0.00857 0.00381
B6 0.02522 0.05398 -0.01373
B7 0.00158 0.00692 -0.00816
B8 0.01934 -0.01204 0.00740
B9 -0.00215 0.00758 0.00245
B10 0.00312 0.00318 0.01259
B11 -0.00161 0.00419 -0.00004
B12 -0.02341 0.04334 -0.00272
O1 -0.01799 -0.04125 0.00250
O2 0.01187 -0.02842 -0.00631
O3 -0.01247 -0.01022 -0.02766
O4 0.00035 -0.00021 -0.00090
O5 -0.01394 0.20030 0.01168
O6 0.00336 0.00893 0.00318
O7 0.00141 0.00714 0.00595
O8 0.00304 0.00127 -0.00528
O9 -0.00395 0.00566 -0.01198
O10 0.00355 -0.00269 -0.00377
O11 -0.00382 0.05190 -0.00917
O12 0.00023 0.00320 0.00412
O13 0.00380 -0.01868 -0.00297
O14 -0.03863 0.09409 -0.01460
O15 -0.00103 -0.00242 -0.00042
O16 0.04948 0.10084 -0.01695
O17 0.00470 -0.00647 -0.00602
O18 -0.00590 -0.01119 0.00423
O19 -0.00100 -0.00283 -0.00262
O20 -0.00293 -0.00320 0.00159
O21 0.00280 -0.00186 0.00360
Sr1 -0.01080 -0.01264 0.00457
Sr2 0.00046 0.01600 -0.01719
Sn1 -0.00133 -0.00647 -0.00702

B3 moved by -0.00025 -0.01500 0.00001
B1 -0.03202 -0.09076 -0.04130
B2 0.01733 0.00582 -0.00919
B3 -0.00694 0.55390 -0.03385
B4 0.00329 -0.00285 -0.00383
B5 0.00007 0.00381 -0.00353
B6 -0.02486 -0.05658 0.01506
B7 0.00121 -0.00127 0.00867
B8 -0.01667 0.01276 -0.00766
B9 -0.00094 -0.00750 -0.00164
B10 -0.00102 -0.00630 -0.00959
B11 0.00061 -0.00481 -0.00038
B12 0.02823 -0.04480 0.00297
O1 0.01686 0.03790 -0.00217
O2 -0.00957 0.02921 0.00476
O3 0.01688 0.00634 0.02421
O4 -0.00164 0.00191 0.00165
O5 0.01487 -0.23198 -0.01647
O6 -0.00194 -0.00563 -0.00107
O7 -0.00091 -0.00546 -0.00184
O8 -0.00264 -0.00275 0.00383
O9 0.00481 -0.00444 0.00995
O10 0.00227 -0.00028 0.00338
O11 0.00294 -0.05086 0.01223
O12 -0.00204 -0.00187 -0.00471
O13 0.00076 0.01541 -0.00035
O14 0.03718 -0.09117 0.01790
O15 -0.00055 -0.00078 0.00051
O16 -0.04525 -0.09589 0.01644
O17 -0.00347 0.00705 0.00437
O18 0.00435 0.01183 -0.00662
O19 0.00098 0.00577 -0.00133
O20 0.00091 0.00566 0.00014
O21 -0.00167 0.00311 0.00176
Sr1 0.00624 0.01456 -0.00505
Sr2 -0.00479 -0.01494 0.01520
Sn1 -0.00288 0.00582 0.00757

B3 moved by 0.00479 0.00293 0.01391
B1 0.00344 0.02980 0.01574
B2 -0.07545 0.00525 0.01827
B3 -0.18734 -0.07079 -0.31495
B4 0.00053 -0.00137 0.00875
B5 -0.00151 -0.00025 0.01936
B6 0.01215 0.00603 -0.00280
B7 0.00483 0.00380 0.00850
B8 0.05700 -0.00267 0.05926
B9 0.00344 0.00465 -0.00553
B10 0.00490 -0.00620 0.01819
B11 0.00299 -0.00828 0.01124
B12 0.02112 -0.03437 -0.03163
O1 -0.00416 0.00179 0.01014
O2 0.00456 -0.00225 -0.00355
O3 -0.00201 -0.00658 -0.01615
O4 -0.00126 0.00106 -0.00939
O5 0.02378 0.04227 0.06988
O6 0.01582 0.01406 -0.00170
O7 -0.01467 0.01368 -0.00244
O8 0.00268 0.00114 -0.00869
O9 -0.00507 0.00615 -0.02363
O10 0.01688 -0.01060 -0.02803
O11 0.03225 0.00547 0.03212
O12 -0.00431 -0.00337 -0.00789
O13 0.00259 -0.00474 0.00777
O14 0.09907 -0.00630 0.10557
O15 -0.01938 -0.01469 -0.01480
O16 0.02405 0.01781 0.05042
O17 0.00318 -0.00202 0.02196
O18 -0.01621 0.00569 -0.00635
O19 -0.00077 0.00686 -0.00572
O20 -0.00211 0.00406 -0.00535
O21 0.00059 0.00168 -0.00165
Sr1 0.00874 0.00169 -0.01114
Sr2 -0.00350 0.00203 -0.00371
Sn1 -0.00684 -0.00055 0.04793

B3 moved by -0.00479 -0.00293 -0.01391
B1 -0.00617 -0.02986 -0.01529
B2 0.07515 -0.00907 -0.02006
B3 0.19738 0.06476 0.29800
B4 0.00000 0.00093 -0.00709
B5 -0.00182 -0.00465 -0.01900
B6 -0.01273 -0.00855 0.00437
B7 -0.00210 0.00192 -0.00798
B8 -0.05415 0.00341 -0.05820
B9 -0.00661 -0.00434 0.00612
B10 -0.00279 0.00321 -0.01497
B11 -0.00388 0.00767 -0.01159
B12 -0.01555 0.03353 0.03178
O1 0.00265 -0.00577 -0.00985
O2 -0.00217 0.00291 0.00183
O3 0.00616 0.00253 0.01214
O4 -0.00005 0.00064 0.01003
O5 -0.02477 -0.04068 -0.07061
O6 -0.01431 -0.01057 0.00382
O7 0.01503 -0.01180 0.00653
O8 -0.00224 -0.00253 0.00709
O9 0.00596 -0.00493 0.02154
O10 -0.01114 0.00765 0.02759
O11 -0.03326 -0.00150 -0.01607
O12 0.00259 0.00475 0.00731
O13 0.00215 0.00126 -0.01092
O14 -0.10743 0.01316 -0.10343
O15 0.01778 0.01142 0.01492
O16 -0.02635 -0.01553 -0.04801
O17 -0.00164 0.00228 -0.02375
O18 0.01459 -0.00520 0.00391
O19 0.00071 -0.00395 0.00186
O20 0.00013 -0.00173 0.00708
O21 0.00054 -0.00051 0.00699
Sr1 -0.01352 -0.00005 0.01071
Sr2 -0.00082 -0.00085 0.00130
Sn1 0.00270 -0.00002 -0.04810

B4 moved by 0.01500 0.00001 0.00001
B1 0.02053 -0.00857 -0.02772
B2 -0.00303 -0.01006 -0.01015
B3 0.00101 -0.00279 -0.00148
B4 -0.45078 0.00027 0.03468
B5 0.03875 0.02352 -0.03151
B6 -0.03769 0.01578 0.00228
B7 0.05872 -0.02621 0.00782
B8 0.01106 -0.00594 -0.00464
B9 -0.00173 0.00518 0.00095
B10 0.08508 -0.00561 -0.00453
B11 -0.01919 0.01998 0.05943
B12 0.01295 0.00094 0.00522
O1 -0.00559 -0.00510 0.00240
O2 0.08341 -0.01644 -0.00919
O3 -0.01540 0.00586 0.00610
O4 0.05691 -0.00273 -0.01946
O5 -0.00019 0.00756 0.00253
O6 0.01256 0.00484 -0.00545
O7 -0.01059 0.00439 -0.01370
O8 0.11204 0.08376 0.00624
O9 -0.02491 0.00677 0.00628
O10 0.00612 -0.00195 0.01889
O11 -0.00274 0.00341 0.00397
O12 -0.01828 0.00099 -0.00026
O13 0.00988 -0.00380 0.00699
O14 -0.00394 0.00229 0.00062
O15 -0.00344 -0.00038 0.00391
O16 0.00503 -0.00737 0.00142
O17 0.00176 -0.00136 -0.00168
O18 -0.00272 0.00021 -0.01562
O19 0.00448 -0.01239 -0.00663
O20 -0.02789 -0.01390 0.00588
O21 0.11114 -0.07041 -0.02489
Sr1 0.00111 0.00314 0.01763
Sr2 0.00458 0.00064 -0.01501
Sn1 -0.00901 0.00543 -0.00132

B4 moved by -0.01500 -0.00001 -0.00001
B1 -0.02311 0.00863 0.02818
B2 0.00299 0.00619 0.00809
B3 -0.00256 0.00325 -0.00210
B4 0.45717 -0.00317 -0.02672
B5 -0.04189 -0.02770 0.03182
B6 0.03681 -0.01803 -0.00078
B7 -0.05567 0.03087 -0.00752
B8 -0.00804 0.00638 0.00456
B9 -0.00144 -0.00498 -0.00029
B10 -0.08366 0.00280 0.00696
B11 0.01810 -0.02055 -0.06003
B12 -0.00718 -0.00187 -0.00468
O1 0.00403 0.00144 -0.00206
O2 -0.08236 0.01687 0.00965
O3 0.01953 -0.00995 -0.01015
O4 -0.06725 0.00586 0.01419
O5 -0.00075 -0.00651 -0.00353
O6 -0.01117 -0.00143 0.00762
O7 0.01105 -0.00255 0.01770
O8 -0.10895 -0.07856 -0.00711
O9 0.02548 -0.00544 -0.00832
O10 -0.00021 -0.00112 -0.01939
O11 0.00184 -0.00246 -0.00116
O12 0.01677 0.00048 -0.00025
O13 -0.00513 0.00034 -0.01029
O14 0.00386 0.00054 0.00377
O15 0.00180 -0.00287 -0.00376
O16 -0.00463 0.01070 -0.00031
O17 -0.00046 0.00180 -0.00004
O18 0.00116 0.00004 0.01334
O19 -0.00448 0.01536 0.00281
O20 0.02582 0.01641 -0.00409
O21 -0.10768 0.06628 0.02760
Sr1 -0.00579 -0.00147 -0.01798
Sr2 -0.00888 0.00052 0.01263
Sn1 0.00491 -0.00615 0.00166

B4 moved by 0.00025 0.01500 -0.00001
B1 0.00956 -0.02713 0.01100
B2 -0.00132 -0.00375 -0.01152
B3 -0.00120 0.00280 -0.00342
B4 -0.01945 -0.58838 -0.05455
B5 0.04529 0.06255 -0.04074
B6 0.00115 0.01179 -0.02420
B7 -0.05953 0.04423 -0.02429
B8 0.00329 0.00627 -0.00673
B9 -0.00332 0.00407 -0.00149
B10 -0.00054 -0.01517 0.00933
B11 0.00973 -0.01056 -0.00583
B12 -0.00226 0.00467 -0.00516
O1 -0.00613 -0.00001 0.00313
O2 -0.01488 0.07218 -0.01575
O3 -0.00506 0.00057 -0.00687
O4 -0.00498 0.05749 0.00191
O5 0.00216 0.00817 -0.00172
O6 -0.00127 0.00549 0.00131
O7 0.00007 0.00098 0.00627
O8 0.09864 0.21027 0.02478
O9 -0.01611 0.00214 0.01307
O10 0.00346 -0.01609 0.01858
O11 -0.00147 0.00026 0.00538
O12 -0.00667 -0.03430 -0.00053
O13 0.00544 -0.00218 0.00400
O14 0.00090 -0.00195 0.00324
O15 -0.00306 -0.00578 -0.00097
O16 -0.00191 -0.00456 0.00235
O17 0.00287 -0.00267 0.00427
O18 0.00951 -0.00010 0.01366
O19 -0.00424 0.00299 -0.00214
O20 0.02849 0.00223 -0.00092
O21 -0.06987 0.16803 0.05535
Sr1 0.00419 0.00447 0.01857
Sr2 -0.00686 0.00076 0.00947
Sn1 0.00541 0.04016 0.00118

B4 moved by -0.00025 -0.01500 0.00001
B1 -0.01233 0.02708 -0.01126
B2 0.00125 -0.00024 0.00932
B3 -0.00040 -0.00232 -0.00014
B4 -0.00856 0.58289 0.05919
B5 -0.04775 -0.06647 0.04113
B6 -0.00201 -0.01365 0.02596
B7 0.06299 -0.03914 0.02445
B8 -0.00027 -0.00589 0.00667
B9 0.00015 -0.00381 0.00211
B10 0.00321 0.01210 -0.00627
B11 -0.01076 0.01025 0.00583
B12 0.00798 -0.00557 0.00563
O1 0.00463 -0.00366 -0.00276
O2 0.01770 -0.07201 0.01484
O3 0.00910 -0.00451 0.00296
O4 0.00410 -0.05585 -0.00100
O5 -0.00303 -0.00717 0.00069
O6 0.00277 -0.00202 0.00073
O7 0.00031 0.00087 -0.00229
O8 -0.08353 -0.19105 -0.02307
O9 0.01650 -0.00078 -0.01503
O10 0.00243 0.01300 -0.01892
O11 0.00058 0.00071 -0.00257
O12 0.00516 0.03578 0.00002
O13 -0.00063 -0.00132 -0.00713
O14 -0.00093 0.00474 0.00113
O15 0.00144 0.00254 0.00123
O16 0.00230 0.00783 -0.00129
O17 -0.00155 0.00310 -0.00595
O18 -0.01113 0.00031 -0.01604
O19 0.00425 -0.00015 -0.00172
O20 -0.03082 0.00010 0.00267
O21 0.08303 -0.18243 -0.05739
Sr1 -0.00874 -0.00289 -0.01892
Sr2 0.00260 0.00045 -0.01186
Sn1 -0.01005 -0.04087 -0.00090

B4 moved by 0.00479 0.00293 0.01391
B1 -0.04932 0.03228 0.01586
B2 -0.00582 -0.01739 0.00414
B3 -0.00678 0.00413 0.00723
B4 -0.11033 -0.16847 -0.36541
B5 0.02340 0.01043 -0.03513
B6 0.02538 -0.03525 0.04537
B7 -0.00538 -0.00208 -0.03224
B8 0.00886 -0.00654 0.00659
B9 0.00472 0.00457 0.01705
B10 0.06262 -0.01101 -0.04547
B11 0.00992 0.01232 0.06964
B12 0.00190 -0.00622 0.00975
O1 0.01232 -0.00207 -0.01125
O2 0.01575 -0.00407 0.07074
O3 0.00454 -0.00315 0.02387
O4 -0.00491 0.01684 0.06560
O5 0.00485 -0.01043 -0.01039
O6 0.00890 0.00875 -0.01592
O7 -0.00961 0.00454 -0.01301
O8 0.06129 0.08980 0.08834
O9 -0.02491 0.01032 0.00793
O10 0.00459 -0.00329 0.01314
O11 0.00031 0.00185 -0.00622
O12 -0.00384 -0.01817 0.00441
O13 -0.00523 -0.00152 -0.02139
O14 0.00004 0.00349 0.00215
O15 -0.00179 0.00159 -0.00271
O16 -0.00036 0.01320 -0.00583
O17 0.00088 0.00325 -0.00870
O18 -0.00876 0.00627 0.00722
O19 -0.00314 -0.01666 -0.01566
O20 -0.00679 -0.01197 0.01312
O21 -0.00610 0.06544 0.10428
Sr1 0.00935 0.01157 0.01816
Sr2 -0.00691 0.00670 0.01371
Sn1 0.00038 0.01091 -0.01898

B4 moved by -0.00479 -0.00293 -0.01391
B1 0.04626 -0.03205 -0.01579
B2 0.00586 0.01366 -0.00619
B3 0.00520 -0.00360 -0.01082
B4 0.12132 0.16482 0.36710
B5 -0.02657 -0.01517 0.03569
B6 -0.02627 0.03243 -0.04320
B7 0.00794 0.00775 0.03213
B8 -0.00585 0.00697 -0.00653
B9 -0.00791 -0.00443 -0.01632
B10 -0.06077 0.00800 0.04870
B11 -0.01184 -0.01278 -0.07080
B12 0.00388 0.00528 -0.00924
O1 -0.01382 -0.00161 0.01159
O2 -0.01649 0.00284 -0.06453
O3 -0.00035 -0.00099 -0.02784
O4 -0.00479 -0.01395 -0.07269
O5 -0.00570 0.01138 0.00938
O6 -0.00749 -0.00541 0.01815
O7 0.01008 -0.00272 0.01686
O8 -0.05902 -0.08680 -0.09060
O9 0.02565 -0.00899 -0.01011
O10 0.00129 0.00016 -0.01369
O11 -0.00124 -0.00091 0.00899
O12 0.00225 0.01958 -0.00492
O13 0.01000 -0.00190 0.01808
O14 -0.00013 -0.00065 0.00229
O15 0.00017 -0.00481 0.00276
O16 0.00077 -0.00983 0.00694
O17 0.00042 -0.00283 0.00699
O18 0.00712 -0.00598 -0.00942
O19 0.00317 0.01969 0.01179
O20 0.00490 0.01445 -0.01137
O21 0.00762 -0.06472 -0.09833
Sr1 -0.01383 -0.00977 -0.01849
Sr2 0.00270 -0.00555 -0.01599
Sn1 -0.00452 -0.01159 0.01947

B5 moved by 0.01500 0.00001 0.00001
B1 0.00926 -0.00372 0.00604
B2 0.00385 0.02155 0.04090
B3 0.00194 -0.00154 -0.00218
B4 0.04050 0.04546 0.00435
B5 -0.41779 -0.08341 -0.05431
B6 -0.00589 0.00144 -0.00067
B7 -0.01082 0.03396 0.00175
B8 0.02096 0.01345 -0.06051
B9 0.00889 0.00204 -0.00364
B10 0.04572 -0.03723 0.03062
B11 0.01349 -0.00122 0.00213
B12 0.00259 -0.00147 0.00724
O1 -0.00140 -0.00040 -0.00260
O2 -0.00901 -0.00435 0.00442
O3 -0.00835 -0.00015 -0.01782
O4 -0.02539 -0.00038 -0.00502
O5 -0.00347 0.00010 -0.00081
O6 -0.00426 -0.00941 -0.00411
O7 -0.01561 0.00879 0.01550
O8 0.09845 0.04850 -0.04741
O9 0.03808 0.00555 0.00995
O10 0.10858 -0.02913 0.06520
O11 0.01340 -0.00806 0.00014
O12 0.09020 0.04431 0.04029
O13 0.00257 -0.00216 -0.00010
O14 -0.00193 0.00143 0.00210
O15 -0.01472 -0.01460 0.00698
O16 0.00096 0.00278 0.00033
O17 -0.00749 0.00183 -0.01008
O18 0.00279 -0.01137 -0.01155
O19 -0.00579 0.00259 -0.00220
O20 -0.01213 0.01395 -0.00493
O21 0.00884 -0.02200 0.00112
Sr1 -0.01088 -0.00372 -0.00216
Sr2 -0.01292 -0.00632 -0.00655
Sn1 0.05681 -0.00718 -0.00241

B5 moved by -0.01500 -0.00001 -0.00001
B1 -0.01209 0.00396 -0.00603
B2 -0.00399 -0.02532 -0.04316
B3 -0.00353 0.00202 -0.00141
B4 -0.04007 -0.04629 -0.00248
B5 0.41160 0.08343 0.05764
B6 0.00540 -0.00375 0.00233
B7 0.01390 -0.02842 -0.00127
B8 -0.01783 -0.01337 0.06041
B9 -0.01197 -0.00182 0.00425
B10 -0.04337 0.03385 -0.02788
B11 -0.01457 0.00067 -0.00261
B12 0.00301 0.00050 -0.00676
O1 0.00006 -0.00325 0.00286
O2 0.01119 0.00484 -0.00578
O3 0.01250 -0.00386 0.01380
O4 0.02435 0.00208 0.00582
O5 0.00256 0.00088 -0.00021
O6 0.00568 0.01283 0.00626
O7 0.01625 -0.00704 -0.01156
O8 -0.10076 -0.05469 0.05006
O9 -0.03031 -0.00879 -0.01487
O10 -0.10501 0.02803 -0.07199
O11 -0.01434 0.00908 0.00283
O12 -0.09127 -0.03966 -0.03880
O13 0.00210 -0.00132 -0.00318
O14 0.00194 0.00137 0.00229
O15 0.01308 0.01134 -0.00678
O16 -0.00064 0.00059 0.00076
O17 0.00869 -0.00137 0.00812
O18 -0.00447 0.01167 0.00933
O19 0.00574 0.00026 -0.00165
O20 0.01023 -0.01152 0.00664
O21 -0.00768 0.02321 0.00430
Sr1 0.00626 0.00536 0.00160
Sr2 0.00862 0.00750 0.00429
Sn1 -0.06124 0.00693 0.00286

B5 moved by 0.00025 0.01500 -0.00001
B1 0.00203 0.00344 -0.00796
B2 0.01133 -0.02711 -0.01076
B3 0.00183 -0.00603 0.00100
B4 0.02614 0.06461 -0.00728
B5 -0.09414 -0.46868 0.05540
B6 -0.00889 0.00609 -0.00010
B7 0.00334 0.08531 0.01180
B8 -0.00550 -0.02846 0.04205
B9 -0.00545 0.00439 0.00031
B10 -0.02365 0.03500 -0.02497
B11 -0.00769 0.00771 0.00655
B12 0.00720 0.00496 0.00267
O1 -0.00372 -0.00622 0.00226
O2 -0.00120 -0.01210 0.00748
O3 0.00661 0.00064 0.00840
O4 0.00023 -0.00939 -0.00395
O5 -0.00263 0.00358 0.00316
O6 0.00252 0.01092 0.00137
O7 0.00872 -0.00461 -0.01077
O8 0.05240 0.11322 -0.05259
O9 0.01344 0.04840 -0.02000
O10 -0.02489 0.09965 -0.04021
O11 -0.00947 0.00827 -0.00058
O12 0.02985 0.13844 0.05598
O13 0.00451 -0.00358 -0.00195
O14 -0.00557 0.00184 -0.00506
O15 0.00459 0.01088 -0.00182
O16 0.00145 0.00198 -0.00188
O17 0.00246 -0.00174 0.00581
O18 0.00279 -0.01451 -0.01043
O19 0.00171 -0.00387 -0.00203
O20 -0.01128 -0.02950 0.00756
O21 0.01440 -0.03879 0.00458
Sr1 -0.00898 -0.01147 -0.00305
Sr2 0.00060 0.01863 -0.00904
Sn1 0.01494 -0.00194 -0.00197

B5 moved by -0.00025 -0.01500 0.00001
B1 -0.00489 -0.00315 0.00785
B2 -0.01123 0.02362 0.00885
B3 -0.00344 0.00650 -0.00456
B4 -0.02635 -0.06511 0.00954
B5 0.08612 0.45955 -0.06919
B6 0.00832 -0.00838 0.00178
B7 0.00036 -0.07884 -0.01056
B8 0.00831 0.02894 -0.04200
B9 0.00235 -0.00423 0.00036
B10 0.02605 -0.03801 0.02786
B11 0.00657 -0.00827 -0.00697
B12 -0.00153 -0.00595 -0.00216
O1 0.00237 0.00255 -0.00196
O2 0.00344 0.01251 -0.00884
O3 -0.00247 -0.00469 -0.01234
O4 -0.00134 0.01103 0.00469
O5 0.00173 -0.00261 -0.00415
O6 -0.00106 -0.00753 0.00081
O7 -0.00810 0.00638 0.01478
O8 -0.05736 -0.11955 0.05734
O9 -0.00947 -0.05041 0.01688
O10 0.03032 -0.10307 0.03899
O11 0.00861 -0.00735 0.00333
O12 -0.02465 -0.12463 -0.04811
O13 0.00018 0.00012 -0.00134
O14 0.00551 0.00098 0.00947
O15 -0.00627 -0.01416 0.00201
O16 -0.00106 0.00141 0.00296
O17 -0.00125 0.00220 -0.00773
O18 -0.00451 0.01481 0.00816
O19 -0.00171 0.00678 -0.00186
O20 0.00911 0.03190 -0.00587
O21 -0.01309 0.03982 0.00069
Sr1 0.00435 0.01307 0.00250
Sr2 -0.00483 -0.01740 0.00649
Sn1 -0.01905 0.00110 0.00233

B5 moved by 0.00479 0.00293 0.01391
B1 -0.00158 0.00059 0.01205
B2 0.02107 0.01868 0.08305
B3 -0.00353 0.00191 0.01845
B4 -0.01110 -0.01041 -0.01710
B5 -0.19906 -0.07122 -0.51370
B6 -0.00341 -0.00030 0.01243
B7 -0.00020 0.05987 0.01045
B8 -0.02128 0.00774 0.01251
B9 0.00767 -0.00603 0.00893
B10 0.00173 0.00771 -0.03401
B11 0.00975 0.00457 -0.01025
B12 0.00502 -0.00237 0.01940
O1 -0.00045 0.00018 -0.00799
O2 0.00347 0.00419 -0.00834
O3 -0.00425 0.00084 -0.00020
O4 0.01197 -0.00187 0.01899
O5 0.00054 -0.00309 -0.00875
O6 -0.00928 -0.01633 -0.00902
O7 -0.00043 -0.00027 0.00176
O8 -0.00473 -0.01278 0.10995
O9 0.03258 -0.01076 0.07363
O10 0.08494 -0.02274 0.16164
O11 0.01134 -0.00604 -0.02260
O12 0.06145 0.09374 0.11652
O13 0.00122 -0.00105 -0.01152
O14 -0.00518 0.00078 -0.00537
O15 0.00052 0.00491 0.00425
O16 0.00647 0.00252 -0.00862
O17 -0.00778 0.00560 -0.02191
O18 -0.00148 -0.00633 -0.01670
O19 -0.00600 0.00488 0.00209
O20 -0.01632 -0.02638 0.01022
O21 0.01070 -0.00751 0.01462
Sr1 -0.00272 -0.00336 0.03742
Sr2 -0.01006 -0.00504 -0.00022
Sn1 0.03841 -0.00489 -0.03206

B5 moved by -0.00479 -0.00293 -0.01391
B1 -0.00124 -0.00033 -0.01213
B2 -0.02184 -0.02211 -0.08658
B3 0.00193 -0.00148 -0.02212
B4 0.01185 0.01027 0.01888
B5 0.20203 0.04541 0.52612
B6 0.00289 -0.00194 -0.01078
B7 0.00351 -0.05362 -0.00962
B8 0.02458 -0.00744 -0.01207
B9 -0.01083 0.00618 -0.00817
B10 0.00011 -0.01070 0.03687
B11 -0.01098 -0.00521 0.00990
B12 0.00058 0.00141 -0.01890
O1 -0.00089 -0.00383 0.00828
O2 -0.00123 -0.00369 0.00699
O3 0.00839 -0.00487 -0.00366
O4 -0.01312 0.00356 -0.01828
O5 -0.00145 0.00410 0.00779
O6 0.01082 0.01990 0.01124
O7 0.00112 0.00199 0.00214
O8 0.00415 0.01085 -0.11190
O9 -0.03179 0.01210 -0.07681
O10 -0.09093 0.02743 -0.17947
O11 -0.01235 0.00706 0.02549
O12 -0.05667 -0.07924 -0.10995
O13 0.00346 -0.00240 0.00819
O14 0.00510 0.00200 0.00980
O15 -0.00213 -0.00808 -0.00424
O16 -0.00610 0.00082 0.00972
O17 0.00899 -0.00519 0.01981
O18 -0.00022 0.00660 0.01449
O19 0.00602 -0.00192 -0.00602
O20 0.01423 0.02869 -0.00848
O21 -0.00944 0.00837 -0.00930
Sr1 -0.00199 0.00485 -0.03740
Sr2 0.00586 0.00623 -0.00207
Sn1 -0.04242 0.00415 0.03225

B6 moved by 0.01500 0.00001 0.00001
B1 0.04517 -0.02578 -0.00891
B2 0.01103 -0.00920 0.00248
B3 0.03316 0.02442 -0.00514
B4 -0.03702 0.00196 0.04094
B5 -0.00730 -0.01096 0.00052
B6 -0.38719 -0.06262 -0.01096
B7 -0.00019 -0.01523 -0.07807
B8 -0.00101 -0.00026 -0.00518
B9 0.00271 0.01058 0.02206
B10 0.01124 0.00612 0.00374
B11 -0.00280 0.00268 0.00391
B12 0.08688 -0.00555 0.03914
O1 -0.03013 -0.01212 -0.00081
O2 0.07489 -0.00836 -0.01657
O3 -0.01001 -0.00184 -0.00540
O4 -0.00414 0.00073 -0.01186
O5 -0.00697 0.00542 0.00552
O6 0.00021 0.00329 0.00027
O7 0.00093 -0.00115 0.00246
O8 0.01433 0.00845 -0.00812
O9 0.00029 0.00187 -0.00051
O10 0.00231 0.00056 -0.00151
O11 -0.00774 0.00115 0.00785
O12 -0.00122 0.01840 0.01176
O13 0.07474 -0.00321 0.01121
O14 -0.02778 0.01286 -0.00288
O15 -0.00019 0.00135 -0.00582
O16 0.09452 0.05321 -0.01362
O17 -0.00588 0.00471 -0.01269
O18 0.07651 0.00308 0.00329
O19 0.00130 -0.00069 0.00065
O20 -0.01620 -0.00293 0.01720
O21 0.01899 -0.00903 0.00940
Sr1 -0.01042 0.00704 0.00231
Sr2 -0.00186 0.00027 -0.00709
Sn1 0.00886 0.00073 0.01041

B6 moved by -0.01500 -0.00001 -0.00001
B1 -0.04814 0.02684 0.00841
B2 -0.01096 0.00524 -0.00446
B3 -0.03448 -0.02460 0.00162
B4 0.03749 -0.00246 -0.03948
B5 0.00397 0.00605 -0.00017
B6 0.37360 0.05991 0.02534
B7 0.00315 0.02074 0.07786
B8 0.00405 0.00075 0.00515
B9 -0.00636 -0.01022 -0.02125
B10 -0.00906 -0.00915 -0.00055
B11 0.00173 -0.00330 -0.00432
B12 -0.08011 0.00441 -0.03882
O1 0.02881 0.00827 0.00114
O2 -0.07609 0.01222 0.01161
O3 0.01399 -0.00219 0.00151
O4 0.00285 0.00099 0.01248
O5 0.00584 -0.00473 -0.00648
O6 0.00124 0.00016 0.00183
O7 -0.00043 0.00298 0.00172
O8 -0.01394 -0.00997 0.00665
O9 0.00048 -0.00056 -0.00165
O10 0.00361 -0.00358 0.00092
O11 0.00674 -0.00018 -0.00503
O12 -0.00058 -0.01688 -0.01221
O13 -0.07013 -0.00152 -0.01705
O14 0.02762 -0.00994 0.00733
O15 -0.00145 -0.00466 0.00603
O16 -0.09339 -0.05033 0.01434
O17 0.00728 -0.00425 0.01087
O18 -0.06272 -0.00348 -0.01145
O19 -0.00117 0.00361 -0.00445
O20 0.01415 0.00533 -0.01552
O21 -0.01776 0.01027 -0.00389
Sr1 0.00558 -0.00541 -0.00272
Sr2 -0.00235 0.00095 0.00484
Sn1 -0.01303 -0.00139 -0.01011

B6 moved by 0.00025 0.01500 -0.00001
B1 -0.03653 0.03825 0.01433
B2 0.00906 -0.00116 -0.00445
B3 0.07063 0.05409 -0.02979
B4 0.01645 0.01217 -0.04352
B5 0.00086 0.00462 -0.00134
B6 -0.05974 -0.54401 -0.05479
B7 -0.00449 -0.00421 0.01088
B8 -0.00541 0.00018 -0.01436
B9 0.02177 -0.02876 0.02269
B10 -0.00619 -0.00073 -0.00177
B11 -0.00154 0.00479 -0.00638
B12 0.00057 -0.01976 -0.00523
O1 0.00833 0.00173 -0.00144
O2 -0.00616 0.06037 -0.00081
O3 0.01011 -0.01004 -0.00104
O4 0.00327 -0.00269 0.01300
O5 -0.00652 -0.03898 -0.00439
O6 -0.00217 -0.00237 0.00396
O7 0.00392 -0.00577 0.00943
O8 -0.00728 -0.01408 0.00433
O9 0.00222 -0.00041 0.00225
O10 0.00204 -0.00128 0.00412
O11 -0.01492 -0.00074 0.02186
O12 0.00026 0.00140 -0.00361
O13 0.00259 0.12425 0.07817
O14 -0.02781 0.00704 -0.00034
O15 -0.00026 0.00999 -0.01521
O16 0.05272 0.23138 -0.01105
O17 -0.00716 0.01274 0.00180
O18 0.00202 0.05317 -0.00136
O19 -0.00464 -0.00131 -0.01200
O20 0.00048 0.00487 -0.00061
O21 -0.00670 0.00859 0.00550
Sr1 -0.00606 0.04737 0.00051
Sr2 -0.00745 0.00312 0.00327
Sn1 0.00372 -0.00389 0.01737

B6 moved by -0.00025 -0.01500 0.00001
B1 0.03334 -0.03814 -0.01484
B2 -0.00925 -0.00264 0.00242
B3 -0.07303 -0.05490 0.02643
B4 -0.01615 -0.01277 0.04504
B5 -0.00413 -0.00947 0.00170
B6 0.07501 0.56806 0.05001
B7 0.00724 0.01021 -0.01010
B8 0.00840 0.00028 0.01452
B9 -0.02497 0.02929 -0.02218
B10 0.00838 -0.00236 0.00507
B11 0.00058 -0.00545 0.00610
B12 0.00468 0.01916 0.00534
O1 -0.00967 -0.00535 0.00180
O2 0.00564 -0.05651 -0.00343
O3 -0.00617 0.00613 -0.00292
O4 -0.00458 0.00443 -0.01247
O5 0.00558 0.03975 0.00345
O6 0.00362 0.00582 -0.00189
O7 -0.00345 0.00766 -0.00541
O8 0.00777 0.01274 -0.00579
O9 -0.00144 0.00174 -0.00450
O10 0.00392 -0.00178 -0.00473
O11 0.01433 0.00171 -0.01939
O12 -0.00208 -0.00014 0.00306
O13 0.00254 -0.12538 -0.07471
O14 0.02829 -0.00438 0.00482
O15 -0.00141 -0.01324 0.01523
O16 -0.06426 -0.25887 0.01478
O17 0.00849 -0.01243 -0.00346
O18 -0.00441 -0.05323 -0.00049
O19 0.00473 0.00425 0.00822
O20 -0.00240 -0.00250 0.00218
O21 0.00781 -0.00735 -0.00024
Sr1 0.00188 -0.04576 -0.00098
Sr2 0.00316 -0.00198 -0.00557
Sn1 -0.00798 0.00335 -0.01706

B6 moved by 0.00479 0.00293 0.01391
B1 0.03244 -0.02516 -0.04155
B2 0.00752 -0.00658 0.01107
B3 0.01441 0.00544 -0.00594
B4 -0.00709 -0.02003 0.05349
B5 -0.00434 -0.00460 0.01230
B6 -0.14967 -0.18862 -0.48715
B7 -0.02687 0.00439 0.00589
B8 -0.00782 -0.00729 0.00585
B9 0.04403 -0.01441 0.08938
B10 0.00619 -0.00142 0.01252
B11 0.00116 0.01080 0.01477
B12 0.02337 0.00068 -0.03637
O1 -0.00664 -0.00279 0.01962
O2 0.01111 0.00977 0.07250
O3 -0.01175 0.00454 -0.00513
O4 -0.00453 0.00046 -0.01528
O5 0.00099 0.00366 0.01094
O6 -0.00023 0.00160 -0.00263
O7 0.00191 -0.00488 -0.00207
O8 0.01033 0.01225 -0.00954
O9 0.00332 0.00309 -0.01008
O10 0.00094 -0.00041 -0.01054
O11 -0.00556 0.00473 0.00850
O12 0.00147 0.00035 -0.00252
O13 0.03559 0.09775 0.20352
O14 -0.00272 -0.00257 0.00853
O15 0.00066 0.01102 -0.02882
O16 0.03383 0.06455 0.05665
O17 -0.02011 0.01364 -0.00109
O18 0.03083 0.01202 0.08860
O19 -0.00926 -0.00813 -0.02474
O20 -0.00238 0.00026 0.00027
O21 0.00833 -0.00310 -0.01123
Sr1 0.00042 0.01472 -0.01931
Sr2 -0.01622 0.00774 0.01322
Sn1 0.00634 0.00646 0.02635

B6 moved by -0.00479 -0.00293 -0.01391
B1 -0.03545 0.02540 0.04138
B2 -0.00748 0.00266 -0.01302
B3 -0.01591 -0.00491 0.00222
B4 0.00729 0.02025 -0.05205
B5 0.00105 -0.00028 -0.01184
B6 0.15022 0.16409 0.46744
B7 0.03016 0.00134 -0.00518
B8 0.01068 0.00760 -0.00582
B9 -0.04667 0.01520 -0.08685
B10 -0.00403 -0.00164 -0.00917
B11 -0.00219 -0.01134 -0.01510
B12 -0.01773 -0.00171 0.03620
O1 0.00529 -0.00088 -0.01922
O2 -0.01299 -0.00482 -0.07915
O3 0.01581 -0.00849 0.00113
O4 0.00326 0.00124 0.01575
O5 -0.00190 -0.00306 -0.01192
O6 0.00167 0.00183 0.00474
O7 -0.00140 0.00670 0.00621
O8 -0.00989 -0.01366 0.00793
O9 -0.00251 -0.00176 0.00783
O10 0.00496 -0.00261 0.00990
O11 0.00470 -0.00376 -0.00568
O12 -0.00328 0.00098 0.00183
O13 -0.02818 -0.08607 -0.18252
O14 0.00272 0.00530 -0.00403
O15 -0.00227 -0.01414 0.02868
O16 -0.03291 -0.05947 -0.05449
O17 0.02122 -0.01306 -0.00056
O18 -0.03285 -0.01153 -0.09057
O19 0.00943 0.01096 0.02092
O20 0.00041 0.00211 0.00128
O21 -0.00727 0.00423 0.01657
Sr1 -0.00504 -0.01307 0.01867
Sr2 0.01187 -0.00651 -0.01549
Sn1 -0.01075 -0.00715 -0.02599

B7 moved by 0.01500 0.00001 0.00001
B1 0.01109 -0.00708 0.00697
B2 -0.00232 -0.00363 -0.00010
B3 0.00840 0.00026 -0.00120
B4 0.05713 -0.06200 -0.01327
B5 -0.01375 -0.00060 0.00215
B6 -0.00176 -0.00697 -0.02791
B7 -0.51690 0.05736 -0.02800
B8 0.00227 0.00047 -0.00544
B9 0.00129 0.00151 -0.00336
B10 0.02689 0.06324 -0.00238
B11 0.00989 -0.00122 -0.00014
B12 -0.01524 0.01033 0.01463
O1 0.00309 0.00050 0.00081
O2 -0.01486 0.00799 0.01223
O3 -0.00506 -0.01621 -0.01284
O4 -0.03351 0.00078 0.00124
O5 -0.00313 0.00296 -0.00130
O6 -0.00152 0.00349 -0.00208
O7 -0.00212 0.00092 0.00401
O8 0.00624 0.02855 0.00227
O9 0.00789 -0.01516 0.00395
O10 0.00418 -0.00278 0.00246
O11 -0.00061 0.00046 0.00246
O12 0.06722 -0.01578 0.00521
O13 0.00523 -0.00337 -0.00329
O14 -0.00201 0.00269 -0.00237
O15 -0.00303 -0.00187 0.00125
O16 -0.00413 -0.00131 0.00361
O17 0.00239 -0.00131 0.00288
O18 0.08966 -0.00529 0.01080
O19 -0.00796 -0.00048 -0.00193
O20 0.12119 0.03150 -0.02930
O21 0.16307 -0.04385 0.06530
Sr1 -0.00641 0.00099 -0.00049
Sr2 -0.01720 0.00155 0.00079
Sn1 0.06443 -0.02667 -0.00758

B7 moved by -0.01500 -0.00001 -0.00001
B1 -0.01408 0.00745 -0.00697
B2 0.00223 -0.00018 -0.00198
B3 -0.00996 0.00020 -0.00235
B4 -0.05734 0.06241 0.01438
B5 0.01093 -0.00413 -0.00172
B6 0.00164 0.00472 0.02993
B7 0.52081 -0.07150 0.04698
B8 0.00070 -0.00005 0.00545
B9 -0.00443 -0.00130 0.00396
B10 -0.02421 -0.06608 0.00525
B11 -0.01091 0.00067 -0.00016
B12 0.02045 -0.01127 -0.01413
O1 -0.00433 -0.00416 -0.00056
O2 0.01729 -0.00738 -0.01389
O3 0.00928 0.01202 0.00886
O4 0.03230 0.00137 -0.00063
O5 0.00223 -0.00200 0.00027
O6 0.00298 -0.00010 0.00420
O7 0.00262 0.00090 0.00012
O8 -0.00590 -0.03022 -0.00388
O9 -0.00705 0.01606 -0.00615
O10 0.00166 -0.00025 -0.00305
O11 -0.00027 0.00049 0.00030
O12 -0.06996 0.01935 -0.00559
O13 -0.00068 -0.00007 0.00012
O14 0.00206 0.00012 0.00675
O15 0.00142 -0.00138 -0.00103
O16 0.00437 0.00467 -0.00253
O17 -0.00102 0.00170 -0.00448
O18 -0.09136 0.00569 -0.01404
O19 0.00795 0.00337 -0.00198
O20 -0.10829 -0.02105 0.02408
O21 -0.17767 0.05415 -0.07010
Sr1 0.00185 0.00065 -0.00006
Sr2 0.01294 -0.00043 -0.00296
Sn1 -0.06821 0.02552 0.00757

B7 moved by 0.00025 0.01500 -0.00001
B1 -0.00197 0.00624 0.00263
B2 0.00265 0.00317 0.00945
B3 -0.00212 0.00435 -0.00114
B4 -0.02781 0.04070 -0.00389
B5 0.02942 0.07831 0.03335
B6 -0.01807 -0.00817 0.00956
B7 0.05552 -0.48415 0.02027
B8 -0.00170 0.00319 0.00414
B9 -0.00308 -0.00525 0.00395
B10 0.01964 0.03791 -0.01148
B11 -0.00045 0.00289 -0.00754
B12 0.02190 -0.01122 0.00823
O1 -0.00173 -0.00260 -0.00186
O2 0.00663 -0.00487 -0.00539
O3 0.00494 -0.01437 -0.00341
O4 -0.00274 -0.00756 0.00503
O5 -0.00131 -0.00330 -0.00175
O6 -0.00062 -0.00282 0.00177
O7 0.00197 -0.00167 0.00281
O8 -0.01606 -0.03581 0.00275
O9 0.00869 -0.02368 -0.00699
O10 -0.01189 -0.01043 -0.02286
O11 0.00059 -0.00099 -0.00018
O12 -0.00167 0.18713 0.01109
O13 0.00301 -0.00293 -0.00507
O14 0.00088 0.00697 0.00555
O15 0.00366 -0.00011 -0.00286
O16 0.00417 0.00883 0.00191
O17 -0.00340 0.00492 -0.01192
O18 -0.00605 0.05571 -0.00317
O19 0.00093 0.00539 0.00090
O20 0.01891 0.09506 -0.00532
O21 -0.04603 0.09959 -0.02060
Sr1 0.00021 0.01504 -0.01427
Sr2 -0.00163 -0.00806 -0.00329
Sn1 -0.03537 -0.02748 0.00961

B7 moved by -0.00025 -0.01500 0.00001
B1 -0.00090 -0.00604 -0.00265
B2 -0.00272 -0.00712 -0.01172
B3 0.00051 -0.00390 -0.00245
B4 0.02742 -0.04156 0.00522
B5 -0.03238 -0.08488 -0.03333
B6 0.01789 0.00584 -0.00803
B7 -0.05698 0.52004 -0.01276
B8 0.00472 -0.00277 -0.00421
B9 -0.00008 0.00555 -0.00332
B10 -0.01672 -0.04118 0.01431
B11 -0.00057 -0.00350 0.00729
B12 -0.01651 0.01048 -0.00800
O1 0.00047 -0.00101 0.00215
O2 -0.00430 0.00569 0.00394
O3 -0.00089 0.01041 -0.00049
O4 0.00156 0.00965 -0.00442
O5 0.00043 0.00431 0.00073
O6 0.00209 0.00630 0.00034
O7 -0.00147 0.00352 0.00131
O8 0.01672 0.03469 -0.00425
O9 -0.00800 0.02498 0.00473
O10 0.01805 0.00760 0.02276
O11 -0.00149 0.00196 0.00302
O12 0.00263 -0.21628 -0.01611
O13 0.00157 -0.00047 0.00192
O14 -0.00093 -0.00426 -0.00117
O15 -0.00534 -0.00320 0.00302
O16 -0.00383 -0.00554 -0.00083
O17 0.00476 -0.00456 0.01036
O18 0.00441 -0.05557 0.00119
O19 -0.00096 -0.00254 -0.00485
O20 -0.01840 -0.09136 0.00580
O21 0.04533 -0.09835 0.02460
Sr1 -0.00484 -0.01353 0.01415
Sr2 -0.00264 0.00927 0.00114
Sn1 0.03141 0.02729 -0.00935

B7 moved by 0.00479 0.00293 0.01391
B1 0.00422 0.00604 -0.00994
B2 0.00381 -0.00671 0.01675
B3 0.00118 -0.00676 0.00866
B4 0.02003 -0.03447 -0.03450
B5 0.00195 0.02417 0.01491
B6 -0.07676 0.00658 0.02173
B7 -0.18019 -0.06302 -0.38803
B8 0.00197 -0.00027 0.00971
B9 -0.00153 0.00144 0.02153
B10 0.01178 0.00071 -0.00551
B11 0.00334 0.00060 0.00977
B12 0.05695 -0.00676 0.06055
O1 -0.01783 -0.01300 -0.00810
O2 0.00411 -0.00224 0.02385
O3 0.00189 -0.00787 0.01111
O4 -0.01322 0.00801 -0.00538
O5 -0.00160 0.00411 -0.00086
O6 -0.00032 0.00465 -0.00702
O7 -0.00029 0.00111 -0.00303
O8 -0.00238 0.00410 0.01074
O9 0.00358 0.00056 -0.00431
O10 -0.00280 -0.00761 -0.01395
O11 -0.00075 0.00099 -0.00936
O12 0.02677 0.04496 0.06953
O13 0.01300 -0.00918 -0.02782
O14 -0.01623 0.01568 0.00019
O15 0.00259 0.00001 -0.00943
O16 0.01732 0.01504 -0.00343
O17 -0.00426 0.00636 -0.02343
O18 0.03131 0.01500 0.07117
O19 -0.00432 -0.00292 -0.00996
O20 0.01145 0.01642 0.06054
O21 0.10834 -0.01708 0.12858
Sr1 -0.00348 0.00216 -0.00300
Sr2 -0.00738 -0.00113 0.03951
Sn1 0.00777 0.00024 -0.01175

B7 moved by -0.00479 -0.00293 -0.01391
B1 -0.00716 -0.00562 0.00978
B2 -0.00387 0.00287 -0.01883
B3 -0.00266 0.00719 -0.01220
B4 -0.01968 0.03429 0.03573
B5 -0.00507 -0.02943 -0.01406
B6 0.07595 -0.00889 -0.01968
B7 0.19485 0.06015 0.37323
B8 0.00101 0.00071 -0.00959
B9 -0.00165 -0.00125 -0.02085
B10 -0.00971 -0.00393 0.00851
B11 -0.00442 -0.00114 -0.01005
B12 -0.05133 0.00608 -0.05900
O1 0.01653 0.00930 0.00833
O2 -0.00143 0.00275 -0.02547
O3 0.00233 0.00374 -0.01490
O4 0.01198 -0.00606 0.00596
O5 0.00068 -0.00313 -0.00011
O6 0.00180 -0.00127 0.00914
O7 0.00080 0.00068 0.00714
O8 0.00268 -0.00585 -0.01227
O9 -0.00280 0.00069 0.00194
O10 0.00875 0.00465 0.01332
O11 -0.00017 -0.00004 0.01208
O12 -0.02862 -0.04336 -0.07001
O13 -0.00849 0.00578 0.02463
O14 0.01601 -0.01276 0.00414
O15 -0.00422 -0.00324 0.00952
O16 -0.01686 -0.01155 0.00451
O17 0.00566 -0.00600 0.02182
O18 -0.03338 -0.01075 -0.05688
O19 0.00437 0.00583 0.00602
O20 -0.01531 -0.01476 -0.05750
O21 -0.11624 0.02315 -0.12652
Sr1 -0.00115 -0.00054 0.00249
Sr2 0.00324 0.00242 -0.04253
Sn1 -0.01236 -0.00077 0.01216

B8 moved by 0.01500 0.00001 0.00001
B1 -0.00269 0.00480 0.00167
B2 0.08447 -0.00515 -0.00605
B3 -0.01996 0.01859 0.06075
B4 0.00986 0.00143 0.00510
B5 0.01791 -0.00979 -0.02941
B6 -0.00278 -0.00806 -0.00682
B7 0.00220 -0.00038 0.00110
B8 -0.45940 0.04707 0.03124
B9 0.03251 0.01831 -0.02501
B10 -0.03454 0.01606 0.00388
B11 0.05934 -0.02965 0.00741
B12 0.01232 -0.00499 -0.00235
O1 -0.00358 -0.00071 0.00090
O2 0.00222 -0.00184 -0.00234
O3 0.00953 -0.00386 0.00703
O4 -0.00320 0.00035 -0.01369
O5 0.00463 -0.01284 -0.00690
O6 -0.02977 -0.01261 0.00582
O7 0.12117 -0.08044 -0.02822
O8 -0.00424 -0.00377 0.00188
O9 0.08715 -0.01517 -0.01416
O10 -0.01309 0.00511 0.00984
O11 0.07520 -0.00512 -0.00788
O12 0.00020 0.00786 0.00252
O13 0.00413 -0.00018 0.01521
O14 -0.00926 0.00436 -0.01611
O15 0.09222 0.04960 -0.00814
O16 0.01277 0.00490 -0.00728
O17 -0.02228 0.00579 0.00444
O18 -0.00300 0.00273 0.00056
O19 -0.01698 0.00445 -0.00312
O20 0.00409 -0.00803 0.00038
O21 -0.00366 0.00049 0.00229
Sr1 0.00487 0.00034 -0.01328
Sr2 -0.01134 0.00513 -0.00189
Sn1 0.00304 0.00515 0.03063

B8 moved by -0.01500 -0.00001 -0.00001
B1 -0.00024 -0.00450 -0.00180
B2 -0.08531 0.00155 0.00324
B3 0.01831 -0.01811 -0.06462
B4 -0.00923 -0.00182 -0.00351
B5 -0.02089 0.00470 0.03033
B6 0.00226 0.00570 0.00851
B7 0.00063 0.00605 -0.00075
B8 0.46858 -0.04676 -0.02324
B9 -0.03561 -0.01755 0.02581
B10 0.03631 -0.01900 -0.00082
B11 -0.06006 0.02802 -0.00787
B12 -0.00660 0.00399 0.00274
O1 0.00223 -0.00298 -0.00058
O2 0.00018 0.00253 0.00084
O3 -0.00529 -0.00021 -0.01093
O4 0.00199 0.00136 0.01436
O5 -0.00550 0.01389 0.00602
O6 0.03125 0.01616 -0.00368
O7 -0.11788 0.07609 0.02952
O8 0.00447 0.00235 -0.00337
O9 -0.08746 0.01624 0.01375
O10 0.01902 -0.00815 -0.01055
O11 -0.08581 0.00779 0.00374
O12 -0.00203 -0.00642 -0.00310
O13 0.00053 -0.00332 -0.01849
O14 0.00918 -0.00151 0.02037
O15 -0.09150 -0.04802 0.00861
O16 -0.01248 -0.00152 0.00844
O17 0.02340 -0.00534 -0.00605
O18 0.00136 -0.00249 -0.00279
O19 0.01724 -0.00140 -0.00073
O20 -0.00607 0.01034 0.00139
O21 0.00478 0.00073 0.00307
Sr1 -0.00948 0.00125 0.01277
Sr2 0.00715 -0.00399 -0.00041
Sn1 -0.00741 -0.00572 -0.03021

B8 moved by 0.00025 0.01500 -0.00001
B1 -0.00276 0.00557 -0.00127
B2 -0.00441 -0.02152 0.00514
B3 0.00896 -0.01189 -0.00468
B4 -0.00572 0.00603 -0.00563
B5 0.01217 -0.03164 0.00923
B6 -0.00081 -0.00140 -0.00721
B7 0.00166 0.00576 -0.00104
B8 0.02787 -0.55994 -0.04719
B9 0.03858 0.05344 -0.03620
B10 0.00239 0.01275 -0.02556
B11 -0.06165 0.04478 -0.02907
B12 0.00351 0.00525 -0.00464
O1 -0.00211 -0.00685 0.00129
O2 0.00296 -0.00368 0.00353
O3 0.00523 -0.00294 0.00492
O4 0.01015 -0.00073 0.01708
O5 -0.00457 0.00321 -0.00424
O6 0.02729 0.00931 0.00019
O7 -0.07158 0.17462 0.05817
O8 -0.00613 0.00143 0.00275
O9 -0.01493 0.07513 -0.01721
O10 0.00065 0.00575 -0.00520
O11 -0.01048 0.06129 -0.00090
O12 0.00153 0.00872 -0.00179
O13 0.00111 -0.01517 0.01364
O14 0.00159 0.00124 0.00273
O15 0.06198 0.16627 0.00879
O16 -0.00232 0.00554 -0.00136
O17 -0.01321 0.00279 0.00973
O18 -0.00147 -0.00023 0.00206
O19 -0.00480 -0.03704 -0.00197
O20 -0.00220 -0.00681 0.00443
O21 0.00017 -0.00489 0.00494
Sr1 -0.00718 0.00083 0.01243
Sr2 0.00162 0.04272 -0.00183
Sn1 0.00694 0.01225 0.03596

B8 moved by -0.00025 -0.01500 0.00001
B1 -0.00020 -0.00523 0.00110
B2 0.00488 0.01762 -0.00735
B3 -0.01060 0.01263 0.00151
B4 0.00629 -0.00639 0.00715
B5 -0.01539 0.02648 -0.00903
B6 0.00026 -0.00109 0.00875
B7 0.00111 -0.00008 0.00142
B8 -0.05127 0.55714 0.05058
B9 -0.04111 -0.05239 0.03705
B10 -0.00056 -0.01529 0.02886
B11 0.06139 -0.04602 0.02855
B12 0.00221 -0.00628 0.00507
O1 0.00078 0.00318 -0.00094
O2 -0.00054 0.00436 -0.00500
O3 -0.00092 -0.00116 -0.00866
O4 -0.01144 0.00239 -0.01651
O5 0.00373 -0.00230 0.00332
O6 -0.02614 -0.00589 0.00192
O7 0.08454 -0.18845 -0.06121
O8 0.00642 -0.00284 -0.00421
O9 0.01630 -0.07429 0.01538
O10 0.00522 -0.00864 0.00467
O11 0.01013 -0.06055 0.00399
O12 -0.00330 -0.00733 0.00118
O13 0.00350 0.01165 -0.01673
O14 -0.00175 0.00162 0.00148
O15 -0.05166 -0.15062 -0.00604
O16 0.00275 -0.00209 0.00237
O17 0.01415 -0.00228 -0.01127
O18 -0.00017 0.00050 -0.00430
O19 0.00501 0.04017 -0.00189
O20 0.00018 0.00911 -0.00274
O21 0.00099 0.00607 0.00042
Sr1 0.00263 0.00081 -0.01295
Sr2 -0.00635 -0.04166 -0.00053
Sn1 -0.01105 -0.01288 -0.03539

B8 moved by 0.00479 0.00293 0.01391
B1 0.00477 0.00572 0.01762
B2 0.06096 -0.01292 -0.04842
B3 0.00973 0.01045 0.06911
B4 -0.00211 -0.00461 0.01021
B5 -0.04902 0.02951 0.01582
B6 -0.00590 -0.01661 0.00714
B7 -0.00335 0.00637 0.01078
B8 -0.10568 -0.14090 -0.38934
B9 0.02320 0.01008 -0.03425
B10 0.02776 -0.03346 0.04697
B11 -0.00657 -0.00269 -0.03247
B12 0.01023 -0.00579 0.00777
O1 -0.00267 0.00092 -0.00534
O2 0.00181 0.00254 -0.00972
O3 -0.00579 -0.00283 -0.02182
O4 -0.00897 0.00587 0.00847
O5 -0.00317 -0.01673 -0.01681
O6 -0.00746 -0.00967 0.01480
O7 -0.00493 0.06595 0.10439
O8 0.01327 -0.00046 -0.01292
O9 0.01152 -0.00685 0.08331
O10 0.00768 -0.00089 0.02677
O11 0.01216 0.01588 0.08210
O12 0.00255 -0.00973 -0.00960
O13 0.00412 -0.00301 0.01054
O14 -0.00857 0.00469 -0.01421
O15 0.03969 0.06236 0.08122
O16 0.00880 0.00982 -0.01783
O17 -0.02257 0.01000 0.00663
O18 -0.00013 0.00127 -0.00957
O19 -0.00312 -0.01885 0.00336
O20 -0.00278 0.01196 -0.00511
O21 0.00103 0.00162 0.00106
Sr1 -0.00688 0.00678 0.01499
Sr2 -0.00354 0.00900 -0.01935
Sn1 0.01397 0.01516 0.02372

B8 moved by -0.00479 -0.00293 -0.01391
B1 -0.00773 -0.00549 -0.01772
B2 -0.06134 0.00911 0.04641
B3 -0.01216 -0.00988 -0.07354
B4 0.00274 0.00422 -0.00866
B5 0.04556 -0.03443 -0.01529
B6 0.00547 0.01441 -0.00545
B7 0.00616 -0.00066 -0.01045
B8 0.12117 0.13836 0.38834
B9 -0.02627 -0.00983 0.03520
B10 -0.02598 0.02999 -0.04325
B11 0.00537 0.00206 0.03162
B12 -0.00455 0.00478 -0.00724
O1 0.00137 -0.00455 0.00559
O2 0.00059 -0.00188 0.00824
O3 0.01006 -0.00123 0.01794
O4 0.00770 -0.00415 -0.00772
O5 0.00234 0.01785 0.01592
O6 0.00911 0.01318 -0.01268
O7 0.00556 -0.06423 -0.09947
O8 -0.01299 -0.00097 0.01144
O9 -0.01412 0.00588 -0.07678
O10 -0.00171 -0.00221 -0.02741
O11 -0.02266 -0.01329 -0.08772
O12 -0.00434 0.01108 0.00903
O13 0.00050 -0.00056 -0.01386
O14 0.00850 -0.00186 0.01835
O15 -0.03993 -0.06194 -0.08129
O16 -0.00850 -0.00652 0.01904
O17 0.02384 -0.00952 -0.00838
O18 -0.00154 -0.00105 0.00730
O19 0.00332 0.02183 -0.00721
O20 0.00079 -0.00961 0.00689
O21 0.00008 -0.00041 0.00434
Sr1 0.00236 -0.00520 -0.01542
Sr2 -0.00068 -0.00785 0.01715
Sn1 -0.01807 -0.01551 -0.02326

B9 moved by 0.01500 0.00001 0.00001
B1 0.01053 0.00343 -0.00434
B2 0.04659 -0.03672 0.02676
B3 0.01336 -0.00059 -0.00111
B4 0.00009 -0.00194 0.00799
B5 0.00883 -0.00653 0.00747
B6 0.00420 0.02217 0.04321
B7 0.00426 0.00129 -0.00042
B8 0.03541 0.03943 0.00688
B9 -0.43207 -0.01975 -0.06500
B10 -0.00508 -0.00034 -0.00005
B11 -0.01069 0.02618 0.00110
B12 0.02416 0.00943 -0.06133
O1 -0.01528 -0.01443 0.01122
O2 -0.00692 0.00246 -0.00940
O3 0.00260 -0.00166 -0.00058
O4 0.00240 -0.00909 -0.00991
O5 -0.00676 0.00148 -0.00116
O6 -0.00484 0.01178 -0.00597
O7 0.00996 -0.01686 0.00197
O8 -0.00051 0.00076 -0.00372
O9 -0.01046 -0.00541 0.00455
O10 -0.00826 0.00096 -0.01802
O11 -0.02327 -0.00080 -0.00255
O12 -0.00311 -0.00005 -0.00053
O13 0.11682 -0.03643 0.06511
O14 -0.01570 0.00962 0.01608
O15 0.08778 0.02998 -0.02189
O16 -0.00411 -0.00972 -0.00336
O17 0.06406 -0.01317 0.00054
O18 0.01265 -0.00768 -0.00206
O19 0.09194 0.04541 0.03573
O20 0.00022 0.00281 0.00101
O21 0.00064 0.00154 0.00125
Sr1 -0.01377 -0.00636 -0.00560
Sr2 0.04312 -0.00886 -0.00480
Sn1 -0.01876 -0.01239 -0.00907

B9 moved by -0.01500 -0.00001 -0.00001
B1 -0.01336 -0.00307 0.00413
B2 -0.04640 0.03244 -0.02923
B3 -0.01501 0.00108 -0.00254
B4 0.00037 0.00151 -0.00648
B5 -0.01203 0.00160 -0.00700
B6 -0.00483 -0.02444 -0.04175
B7 -0.00147 0.00439 0.00074
B8 -0.03266 -0.03919 -0.00647
B9 0.42781 0.02648 0.06998
B10 0.00722 -0.00264 0.00323
B11 0.00992 -0.02682 -0.00133
B12 -0.01834 -0.01081 0.06156
O1 0.01393 0.01072 -0.01079
O2 0.00921 -0.00176 0.00768
O3 0.00158 -0.00244 -0.00330
O4 -0.00373 0.01088 0.01067
O5 0.00585 -0.00054 0.00021
O6 0.00633 -0.00833 0.00807
O7 -0.00943 0.01869 0.00221
O8 0.00095 -0.00216 0.00216
O9 0.01107 0.00648 -0.00658
O10 0.01417 -0.00390 0.01733
O11 0.02261 0.00179 0.00541
O12 0.00129 0.00144 -0.00005
O13 -0.11476 0.03520 -0.07468
O14 0.01577 -0.00683 -0.01188
O15 -0.09331 -0.03770 0.02601
O16 0.00446 0.01314 0.00450
O17 -0.05503 0.00781 -0.00560
O18 -0.01433 0.00799 0.00000
O19 -0.09199 -0.04051 -0.03824
O20 -0.00230 -0.00046 0.00076
O21 0.00055 -0.00035 0.00412
Sr1 0.00916 0.00797 0.00520
Sr2 -0.04778 0.01049 0.00269
Sn1 0.01453 0.01178 0.00928

B9 moved by 0.00025 0.01500 -0.00001
B1 -0.00505 0.00330 0.00125
B2 -0.02557 0.03635 -0.02669
B3 -0.00737 0.00788 0.00379
B4 0.00533 0.00360 0.00318
B5 0.00048 0.00177 -0.00786
B6 0.01030 -0.02983 -0.01184
B7 0.00285 -0.00262 0.00226
B8 0.01964 0.05357 -0.00600
B9 -0.03450 -0.45404 0.00551
B10 -0.00757 0.00343 0.00071
B11 0.00469 0.08026 0.01037
B12 -0.00618 -0.02808 0.04355
O1 0.00610 0.01205 -0.00343
O2 0.00364 -0.00054 0.00689
O3 0.00469 -0.00142 -0.00370
O4 0.00195 -0.01169 -0.00795
O5 0.00133 -0.00442 -0.00102
O6 -0.00906 -0.02872 0.00814
O7 0.01363 -0.03566 0.00501
O8 -0.00286 -0.00470 0.00132
O9 -0.00035 -0.01014 0.00579
O10 0.00642 -0.00042 0.01099
O11 0.00336 -0.00966 -0.00139
O12 -0.00144 0.00320 0.00393
O13 -0.02835 0.10348 -0.03967
O14 0.00804 -0.00462 -0.01011
O15 0.03078 0.09041 -0.01415
O16 0.00153 0.01175 0.00111
O17 -0.00327 0.06355 -0.01257
O18 -0.00952 0.00773 -0.00313
O19 0.04093 0.15039 0.05040
O20 0.00033 0.00356 -0.00209
O21 -0.00388 0.00228 -0.00462
Sr1 0.00057 0.01914 -0.00754
Sr2 -0.00499 -0.00503 0.00123
Sn1 -0.01664 -0.02617 -0.00169

B9 moved by -0.00025 -0.01500 0.00001
B1 0.00219 -0.00303 -0.00138
B2 0.02587 -0.04016 0.02432
B3 0.00565 -0.00739 -0.00737
B4 -0.00481 -0.00406 -0.00163
B5 -0.00373 -0.00665 0.00820
B6 -0.01069 0.02782 0.01363
B7 -0.00006 0.00828 -0.00191
B8 -0.01730 -0.05299 0.00674
B9 0.02559 0.44998 -0.01719
B10 0.00965 -0.00640 0.00249
B11 -0.00498 -0.08009 -0.00976
B12 0.01174 0.02712 -0.04307
O1 -0.00750 -0.01575 0.00378
O2 -0.00132 0.00124 -0.00857
O3 -0.00051 -0.00265 -0.00020
O4 -0.00330 0.01351 0.00868
O5 -0.00220 0.00541 0.00006
O6 0.01036 0.03201 -0.00606
O7 -0.01294 0.03725 -0.00098
O8 0.00329 0.00329 -0.00284
O9 0.00098 0.01113 -0.00783
O10 -0.00054 -0.00258 -0.01160
O11 -0.00409 0.01053 0.00419
O12 -0.00037 -0.00182 -0.00449
O13 0.03230 -0.10721 0.03551
O14 -0.00799 0.00741 0.01438
O15 -0.03655 -0.09777 0.01857
O16 -0.00114 -0.00836 0.00006
O17 0.00882 -0.06699 0.00936
O18 0.00791 -0.00752 0.00087
O19 -0.03489 -0.13541 -0.04502
O20 -0.00237 -0.00118 0.00383
O21 0.00504 -0.00107 0.00998
Sr1 -0.00511 -0.01747 0.00683
Sr2 0.00070 0.00604 -0.00353
Sn1 0.01235 0.02546 0.00194

B9 moved by 0.00479 0.00293 0.01391
B1 0.00765 -0.00620 0.01266
B2 0.00051 0.00861 -0.03758
B3 0.01112 0.00318 -0.00967
B4 0.00173 -0.00169 0.02036
B5 -0.00155 -0.00288 0.01071
B6 0.02289 0.02130 0.08797
B7 -0.00082 0.00470 0.02199
B8 -0.00756 -0.01037 -0.01854
B9 -0.20289 -0.09549 -0.52427
B10 -0.00223 0.00040 0.01237
B11 -0.00058 0.06085 0.00544
B12 -0.01972 0.01148 0.01393
O1 0.00005 0.00346 -0.00109
O2 -0.00648 0.00493 -0.02280
O3 0.00176 0.00072 -0.01402
O4 -0.00117 -0.00647 -0.01477
O5 -0.00651 0.00564 -0.00085
O6 -0.01240 -0.02703 0.01254
O7 0.01247 -0.00985 0.01486
O8 -0.00019 0.00197 -0.00899
O9 0.00240 0.00415 -0.00753
O10 -0.00077 0.00233 0.00148
O11 0.01124 -0.00289 0.01947
O12 0.00144 -0.00243 -0.00809
O13 0.08875 -0.02663 0.15899
O14 0.00026 -0.00073 -0.00152
O15 0.00477 0.00380 0.08885
O16 -0.01113 -0.01754 -0.01078
O17 0.02944 -0.00860 0.08060
O18 0.01028 -0.00707 -0.02689
O19 0.07401 0.10630 0.12360
O20 0.00496 0.00180 -0.00835
O21 -0.00297 -0.00039 -0.00730
Sr1 -0.01072 -0.00617 0.00300
Sr2 0.01373 -0.00248 -0.02444
Sn1 -0.01171 -0.01076 0.05869

B9 moved by -0.00479 -0.00293 -0.01391
B1 -0.01056 0.00644 -0.01270
B2 -0.00080 -0.01244 0.03519
B3 -0.01293 -0.00276 0.00616
B4 -0.00129 0.00126 -0.01883
B5 -0.00164 -0.00203 -0.01034
B6 -0.02412 -0.02321 -0.08772
B7 0.00362 0.00094 -0.02173
B8 0.01077 0.01118 0.01883
B9 0.20576 0.07245 0.53371
B10 0.00435 -0.00334 -0.00921
B11 0.00001 -0.06087 -0.00525
B12 0.02570 -0.01258 -0.01302
O1 -0.00132 -0.00703 0.00127
O2 0.00879 -0.00427 0.02093
O3 0.00243 -0.00476 0.01008
O4 -0.00016 0.00828 0.01557
O5 0.00566 -0.00462 -0.00014
O6 0.01377 0.03024 -0.01040
O7 -0.01182 0.01125 -0.01077
O8 0.00061 -0.00337 0.00746
O9 -0.00177 -0.00306 0.00551
O10 0.00668 -0.00531 -0.00203
O11 -0.01200 0.00383 -0.01670
O12 -0.00325 0.00384 0.00756
O13 -0.09590 0.03113 -0.17917
O14 -0.00013 0.00347 0.00567
O15 -0.00717 -0.00730 -0.08882
O16 0.01160 0.02109 0.01194
O17 -0.02822 0.00922 -0.08314
O18 -0.01201 0.00736 0.02470
O19 -0.06739 -0.08841 -0.11840
O20 -0.00700 0.00055 0.01013
O21 0.00413 0.00157 0.01266
Sr1 0.00620 0.00778 -0.00342
Sr2 -0.01777 0.00355 0.02203
Sn1 0.00717 0.00989 -0.05764

B10 moved by 0.01500 0.00001 0.00001
B1 0.00073 0.01342 0.01938
B2 0.01145 0.00707 0.00167
B3 -0.00260 0.00233 0.00252
B4 0.08521 -0.00358 0.03886
B5 0.04287 -0.02765 -0.00912
B6 0.00995 -0.00868 0.00446
B7 0.02710 0.02031 -0.00075
B8 -0.03399 0.00228 0.04072
B9 -0.00773 -0.00843 0.00071
B10 -0.39862 -0.03116 0.00085
B11 -0.00206 -0.01908 -0.07872
B12 0.00031 -0.00167 -0.00394
O1 0.00032 0.00102 -0.00305
O2 -0.00500 0.00430 -0.01282
O3 0.07310 -0.01355 0.00619
O4 0.10370 0.00104 -0.00417
O5 0.00199 -0.00140 0.00328
O6 -0.01429 -0.00435 0.01767
O7 0.02012 -0.00816 0.00796
O8 -0.02791 -0.01244 -0.00077
O9 0.07477 -0.01019 -0.01548
O10 -0.00763 -0.00141 -0.00537
O11 -0.00437 0.00062 -0.01144
O12 -0.00580 0.00697 0.00553
O13 0.00172 0.00036 -0.00309
O14 0.00044 0.00038 0.00175
O15 0.01293 0.00818 -0.00790
O16 0.00005 0.00374 -0.00017
O17 0.00047 0.00128 -0.00045
O18 -0.00685 0.00108 0.00422
O19 0.00295 0.02036 0.00907
O20 0.09245 0.03056 -0.01080
O21 -0.02490 0.01113 -0.00131
Sr1 -0.00215 0.00064 -0.00618
Sr2 0.00441 0.00396 0.00844
Sn1 -0.02311 0.01067 0.00226

B10 moved by -0.01500 -0.00001 -0.00001
B1 -0.00418 -0.01298 -0.01934
B2 -0.01143 -0.01091 -0.00375
B3 0.00093 -0.00189 -0.00611
B4 -0.08350 0.00297 -0.03743
B5 -0.04624 0.02352 0.00908
B6 -0.01036 0.00623 -0.00271
B7 -0.02406 -0.01524 0.00117
B8 0.03688 -0.00187 -0.04076
B9 0.00455 0.00858 -0.00002
B10 0.38599 0.02824 0.01710
B11 0.00126 0.01831 0.07764
B12 0.00545 0.00073 0.00437
O1 -0.00165 -0.00477 0.00343
O2 0.00750 -0.00358 0.01119
O3 -0.06878 0.00797 -0.01349
O4 -0.08745 -0.00007 -0.00194
O5 -0.00272 0.00240 -0.00419
O6 0.01570 0.00777 -0.01562
O7 -0.01952 0.01000 -0.00367
O8 0.02835 0.01083 -0.00074
O9 -0.07778 0.01477 0.00966
O10 0.01339 -0.00157 0.00483
O11 0.00347 0.00035 0.01413
O12 0.00379 -0.00589 -0.00606
O13 0.00295 -0.00382 -0.00025
O14 -0.00049 0.00246 0.00268
O15 -0.01461 -0.01153 0.00809
O16 0.00033 -0.00030 0.00124
O17 0.00080 -0.00082 -0.00125
O18 0.00511 -0.00082 -0.00645
O19 -0.00295 -0.01727 -0.01287
O20 -0.09417 -0.02885 0.01215
O21 0.02598 -0.00980 0.00671
Sr1 -0.00237 0.00102 0.00579
Sr2 -0.00865 -0.00281 -0.01078
Sn1 0.01851 -0.01140 -0.00186

B10 moved by 0.00025 0.01500 -0.00001
B1 0.02159 -0.02093 0.01811
B2 -0.00670 -0.00002 -0.00220
B3 -0.00126 0.00498 -0.00758
B4 -0.00272 -0.01368 -0.00469
B5 -0.03660 0.03417 0.01426
B6 0.00748 -0.00058 -0.00175
B7 0.06617 0.04109 -0.02763
B8 0.01832 0.01391 -0.04246
B9 -0.00051 0.00486 0.00093
B10 -0.02767 -0.47448 -0.08561
B11 -0.00721 -0.00651 0.01020
B12 -0.00454 -0.00303 -0.01134
O1 0.00046 0.01089 -0.01208
O2 -0.00657 0.00973 0.00173
O3 -0.00693 0.11304 0.10007
O4 0.00318 0.05097 0.00007
O5 -0.00468 -0.00337 -0.00659
O6 0.00341 0.00316 -0.00121
O7 -0.00655 0.00906 0.00441
O8 0.01208 0.00027 -0.00247
O9 -0.00672 0.05671 0.00137
O10 0.01212 -0.00992 -0.00176
O11 0.00290 -0.00339 0.01278
O12 -0.00924 -0.03716 -0.00224
O13 0.00128 -0.00115 0.00118
O14 0.00339 -0.00299 0.00812
O15 -0.00816 -0.01435 -0.00020
O16 -0.00248 -0.00161 0.00330
O17 0.00285 -0.00061 0.00081
O18 -0.01177 0.00008 0.01567
O19 0.00272 0.00118 -0.00433
O20 0.04037 0.15688 0.00145
O21 -0.02661 0.00633 0.00168
Sr1 -0.00739 0.00382 0.00320
Sr2 0.00414 -0.00068 0.01393
Sn1 -0.01812 0.07327 0.00088

B10 moved by -0.00025 -0.01500 0.00001
B1 -0.02450 0.02154 -0.01831
B2 0.00671 -0.00391 0.00019
B3 -0.00031 -0.00457 0.00412
B4 0.00284 0.01356 0.00589
B5 0.03308 -0.03920 -0.01422
B6 -0.00812 -0.00171 0.00344
B7 -0.06395 -0.03643 0.02808
B8 -0.01558 -0.01360 0.04248
B9 -0.00261 -0.00465 -0.00024
B10 0.04435 0.49475 0.08482
B11 0.00617 0.00625 -0.01021
B12 0.01022 0.00205 0.01192
O1 -0.00183 -0.01457 0.01225
O2 0.00900 -0.00915 -0.00316
O3 0.01102 -0.11614 -0.09783
O4 -0.00569 -0.04965 0.00119
O5 0.00388 0.00439 0.00566
O6 -0.00187 0.00028 0.00316
O7 0.00702 -0.00725 -0.00037
O8 -0.01167 -0.00163 0.00099
O9 0.00473 -0.05255 -0.00606
O10 -0.00646 0.00710 0.00121
O11 -0.00381 0.00438 -0.01017
O12 0.00727 0.03820 0.00175
O13 0.00342 -0.00235 -0.00451
O14 -0.00346 0.00586 -0.00380
O15 0.00657 0.01117 0.00037
O16 0.00285 0.00503 -0.00227
O17 -0.00156 0.00109 -0.00258
O18 0.01036 0.00017 -0.01816
O19 -0.00279 0.00162 0.00044
O20 -0.05213 -0.18030 0.00086
O21 0.02828 -0.00532 0.00373
Sr1 0.00278 -0.00224 -0.00363
Sr2 -0.00848 0.00192 -0.01635
Sn1 0.01430 -0.07420 -0.00069

B10 moved by 0.00479 0.00293 0.01391
B1 0.04396 -0.00875 0.08451
B2 0.00562 -0.00237 0.01003
B3 0.00036 0.01214 0.01226
B4 0.02106 0.00338 -0.03534
B5 0.03274 -0.02836 -0.03949
B6 0.00649 -0.00667 0.01236
B7 0.01869 0.00411 -0.00900
B8 -0.00444 -0.02133 0.05424
B9 -0.00483 -0.00247 0.01212
B10 -0.13529 -0.19521 -0.54256
B11 -0.03062 0.00313 0.00446
B12 -0.00749 -0.01212 0.00644
O1 0.00207 0.01313 -0.02317
O2 -0.01979 0.01240 -0.00035
O3 0.03016 0.10439 0.25671
O4 0.03013 0.01169 0.09395
O5 -0.01036 -0.01145 -0.01946
O6 -0.00145 0.00023 0.00046
O7 0.01033 -0.00187 -0.01240
O8 -0.00354 -0.00363 0.01924
O9 0.00984 0.01084 0.07179
O10 -0.01194 0.00625 -0.00447
O11 -0.00450 0.00107 -0.01450
O12 -0.00131 0.00134 0.01057
O13 0.00004 -0.00031 -0.01135
O14 0.00036 -0.00205 0.00053
O15 0.01025 0.01297 -0.00682
O16 -0.00001 0.00205 -0.00264
O17 0.00321 0.00340 -0.00984
O18 -0.00406 0.00549 0.00613
O19 0.00297 -0.00100 -0.00128
O20 0.03168 0.05225 0.06269
O21 -0.00503 -0.00460 0.01058
Sr1 -0.01645 0.00882 0.01325
Sr2 0.00667 0.00919 0.01793
Sn1 -0.00550 0.02385 -0.02758

B10 moved by -0.00479 -0.00293 -0.01391
B1 -0.04627 0.00957 -0.08259
B2 -0.00563 -0.00151 -0.01194
B3 -0.00199 -0.01158 -0.01577
B4 -0.02055 -0.00385 0.03618
B5 -0.03617 0.02345 0.03978
B6 -0.00694 0.00423 -0.01057
B7 -0.01578 0.00157 0.00905
B8 0.00700 0.02250 -0.05430
B9 0.00169 0.00265 -0.01130
B10 0.14116 0.17095 0.52086
B11 0.03015 -0.00368 -0.00451
B12 0.01304 0.01094 -0.00593
O1 -0.00338 -0.01665 0.02314
O2 0.02195 -0.01156 -0.00107
O3 -0.02489 -0.09262 -0.23262
O4 -0.03199 -0.00971 -0.09274
O5 0.00961 0.01232 0.01847
O6 0.00294 0.00319 0.00145
O7 -0.00995 0.00355 0.01651
O8 0.00402 0.00218 -0.02064
O9 -0.01351 -0.00532 -0.07933
O10 0.01774 -0.00916 0.00384
O11 0.00362 -0.00013 0.01703
O12 -0.00056 -0.00037 -0.01107
O13 0.00461 -0.00313 0.00795
O14 -0.00043 0.00491 0.00390
O15 -0.01186 -0.01621 0.00688
O16 0.00038 0.00137 0.00374
O17 -0.00189 -0.00291 0.00803
O18 0.00247 -0.00520 -0.00835
O19 -0.00304 0.00386 -0.00276
O20 -0.03365 -0.04971 -0.06003
O21 0.00623 0.00572 -0.00511
Sr1 0.01177 -0.00713 -0.01364
Sr2 -0.01113 -0.00813 -0.02028
Sn1 0.00120 -0.02445 0.02774

B11 moved by 0.01500 0.00001 0.00001
B1 0.00266 0.00245 -0.00378
B2 0.03493 0.06955 -0.00835
B3 0.01007 -0.00103 -0.00152
B4 -0.01859 0.01036 0.01676
B5 0.01234 -0.00975 0.00813
B6 -0.00255 -0.00217 0.00365
B7 0.01183 0.00271 0.00083
B8 0.06088 -0.06193 -0.01412
B9 -0.01167 0.00521 0.00263
B10 -0.00042 -0.00814 -0.02898
B11 -0.54457 0.00446 0.00161
B12 0.00357 -0.00088 -0.00592
O1 -0.00353 -0.00149 0.00434
O2 0.00288 -0.00115 0.00243
O3 0.00514 -0.00326 -0.00334
O4 0.09112 -0.00393 0.01061
O5 -0.00843 -0.00128 -0.00174
O6 0.17147 0.04237 -0.04802
O7 0.15275 -0.02894 0.05611
O8 0.00351 0.00126 -0.00051
O9 -0.01676 0.00909 0.01298
O10 -0.00577 -0.01754 -0.01265
O11 -0.03543 0.00162 0.00185
O12 -0.00378 0.00271 -0.00119
O13 0.00575 -0.00526 -0.00254
O14 -0.00277 0.00165 0.00432
O15 0.00555 0.02573 0.00463
O16 -0.00197 0.00341 -0.00275
O17 0.00966 -0.02080 0.00509
O18 -0.00060 -0.00003 -0.00081
O19 0.06352 -0.01021 0.00340
O20 -0.00432 -0.00236 0.00552
O21 -0.00099 0.00258 -0.00416
Sr1 -0.01854 0.00129 0.00111
Sr2 0.04217 -0.00741 -0.00359
Sn1 -0.00910 0.00107 -0.00200

B11 moved by -0.01500 -0.00001 -0.00001
B1 -0.00557 -0.00215 0.00357
B2 -0.03432 -0.07298 0.00586
B3 -0.01167 0.00155 -0.00199
B4 0.01865 -0.01075 -0.01519
B5 -0.01572 0.00496 -0.00765
B6 0.00197 -0.00014 -0.00198
B7 -0.00898 0.00294 -0.00044
B8 -0.05860 0.06309 0.01364
B9 0.00891 -0.00493 -0.00180
B10 0.00298 0.00521 0.03256
B11 0.54316 -0.02589 0.01745
B12 0.00213 -0.00014 0.00637
O1 0.00219 -0.00217 -0.00398
O2 -0.00041 0.00179 -0.00383
O3 -0.00110 -0.00079 -0.00045
O4 -0.09249 0.00579 -0.01081
O5 0.00753 0.00223 0.00079
O6 -0.15311 -0.02930 0.04171
O7 -0.16832 0.03903 -0.06153
O8 -0.00298 -0.00267 -0.00108
O9 0.01754 -0.00791 -0.01533
O10 0.01170 0.01435 0.01203
O11 0.03456 -0.00026 0.00086
O12 0.00195 -0.00134 0.00058
O13 -0.00113 0.00180 -0.00081
O14 0.00270 0.00119 0.00010
O15 -0.00728 -0.02921 -0.00454
O16 0.00235 -0.00004 0.00385
O17 -0.00830 0.02084 -0.00679
O18 -0.00103 0.00027 -0.00148
O19 -0.06428 0.01541 -0.00722
O20 0.00213 0.00472 -0.00380
O21 0.00223 -0.00137 0.00945
Sr1 0.01395 0.00026 -0.00142
Sr2 -0.04627 0.00822 0.00110
Sn1 0.00497 -0.00168 0.00218

B11 moved by 0.00025 0.01500 -0.00001
B1 -0.00387 -0.00512 0.00154
B2 0.02582 0.04974 -0.01533
B3 -0.00090 0.00469 -0.01115
B4 0.02005 -0.01067 0.00969
B5 -0.00234 0.00539 0.00426
B6 0.00266 0.00384 0.01063
B7 0.00061 0.00605 0.00076
B8 -0.02678 0.04485 -0.00260
B9 0.02477 0.07906 0.04007
B10 -0.01746 -0.00769 0.01238
B11 0.00424 -0.48329 0.03391
B12 0.00039 0.00136 0.00326
O1 0.00243 0.00001 -0.00299
O2 -0.00302 0.00503 -0.01161
O3 0.00230 -0.00606 -0.00478
O4 -0.00446 0.05508 -0.00435
O5 0.00048 0.00308 0.00504
O6 0.04095 0.09522 -0.01346
O7 -0.03375 0.09075 -0.01533
O8 -0.00016 -0.00256 -0.00290
O9 0.00568 -0.00622 -0.00730
O10 0.00358 -0.01767 -0.00237
O11 -0.00403 -0.01055 0.00662
O12 -0.00366 -0.00295 -0.00155
O13 -0.01128 -0.00962 -0.02522
O14 0.00084 -0.00078 0.00551
O15 -0.01740 -0.03883 0.00164
O16 -0.00101 -0.00305 0.00267
O17 0.00979 -0.02684 -0.00650
O18 -0.00008 -0.00117 -0.00208
O19 -0.01322 0.17126 0.01297
O20 0.00277 0.00715 0.00262
O21 0.00025 0.00625 0.00609
Sr1 -0.00214 -0.00730 -0.00526
Sr2 -0.00940 -0.01229 0.00430
Sn1 0.00738 0.02381 -0.02920

B11 moved by -0.00025 -0.01500 0.00001
B1 0.00096 0.00552 -0.00170
B2 -0.02503 -0.05384 0.01290
B3 -0.00069 -0.00426 0.00775
B4 -0.01980 0.01044 -0.00842
B5 -0.00090 -0.01038 -0.00384
B6 -0.00321 -0.00628 -0.00913
B7 0.00216 -0.00038 -0.00043
B8 0.02896 -0.04485 0.00238
B9 -0.02773 -0.08060 -0.03950
B10 0.01991 0.00467 -0.00934
B11 -0.00886 0.51291 -0.02850
B12 0.00533 -0.00237 -0.00288
O1 -0.00381 -0.00372 0.00334
O2 0.00548 -0.00442 0.01026
O3 0.00177 0.00206 0.00102
O4 0.00320 -0.05341 0.00528
O5 -0.00138 -0.00215 -0.00608
O6 -0.03648 -0.09068 0.01405
O7 0.03298 -0.08885 0.01842
O8 0.00066 0.00121 0.00136
O9 -0.00497 0.00765 0.00521
O10 0.00226 0.01480 0.00181
O11 0.00321 0.01189 -0.00396
O12 0.00190 0.00435 0.00095
O13 0.01619 0.00635 0.02235
O14 -0.00089 0.00364 -0.00117
O15 0.01588 0.03581 -0.00154
O16 0.00139 0.00652 -0.00162
O17 -0.00859 0.02739 0.00472
O18 -0.00156 0.00142 -0.00013
O19 0.01464 -0.19856 -0.02038
O20 -0.00483 -0.00485 -0.00086
O21 0.00092 -0.00515 -0.00073
Sr1 -0.00245 0.00894 0.00499
Sr2 0.00514 0.01376 -0.00663
Sn1 -0.01175 -0.02466 0.03003

B11 moved by 0.00479 0.00293 0.01391
B1 -0.00086 0.00279 0.02035
B2 0.01178 -0.00093 -0.00741
B3 0.00318 0.00087 0.00768
B4 0.05362 -0.00511 0.06061
B5 0.00482 0.00307 -0.00870
B6 0.00340 -0.00635 0.01848
B7 0.00459 -0.00346 0.01188
B8 0.02198 -0.03752 -0.03387
B9 0.00149 0.02636 0.01205
B10 -0.07577 0.00588 0.02138
B11 -0.17213 -0.06741 -0.37424
B12 0.00330 -0.00173 0.00911
O1 0.00201 -0.00033 -0.00823
O2 -0.00339 0.00650 -0.02326
O3 0.01276 -0.01060 -0.02716
O4 0.03323 0.01502 0.06900
O5 -0.00470 -0.00403 -0.00886
O6 0.01451 0.01653 0.06309
O7 0.09640 -0.00533 0.11780
O8 -0.01591 -0.01216 -0.00873
O9 0.00269 -0.00076 0.02407
O10 0.00344 -0.00420 0.01149
O11 -0.01369 0.00855 -0.00421
O12 -0.00241 0.00464 -0.00077
O13 -0.00224 -0.00836 -0.01493
O14 -0.00102 0.00208 -0.00220
O15 -0.00368 0.00415 0.01227
O16 -0.00076 0.00512 -0.00709
O17 0.00384 -0.00027 -0.00358
O18 -0.00138 0.00073 -0.01155
O19 0.02287 0.03564 0.07443
O20 0.01357 0.01346 -0.00155
O21 -0.01370 0.01367 -0.00139
Sr1 -0.00764 -0.00044 0.03945
Sr2 0.00917 0.00286 -0.01260
Sn1 -0.00339 0.00100 -0.01282

B11 moved by -0.00479 -0.00293 -0.01391
B1 -0.00208 -0.00250 -0.02048
B2 -0.01190 -0.00308 0.00514
B3 -0.00484 -0.00035 -0.01114
B4 -0.05311 0.00495 -0.05798
B5 -0.00816 -0.00781 0.00901
B6 -0.00395 0.00401 -0.01684
B7 -0.00170 0.00910 -0.01147
B8 -0.01916 0.03820 0.03356
B9 -0.00446 -0.02658 -0.01084
B10 0.07762 -0.00886 -0.01781
B11 0.18329 0.05905 0.35860
B12 0.00237 0.00072 -0.00854
O1 -0.00335 -0.00332 0.00848
O2 0.00588 -0.00588 0.02186
O3 -0.00876 0.00657 0.02336
O4 -0.03505 -0.00937 -0.05209
O5 0.00388 0.00500 0.00787
O6 -0.01555 -0.01409 -0.05936
O7 -0.10455 0.01134 -0.11677
O8 0.01638 0.01071 0.00713
O9 -0.00163 0.00186 -0.02637
O10 0.00255 0.00112 -0.01193
O11 0.01283 -0.00736 0.00687
O12 0.00059 -0.00326 0.00022
O13 0.00692 0.00498 0.01156
O14 0.00097 0.00073 0.00658
O15 0.00187 -0.00771 -0.01214
O16 0.00117 -0.00175 0.00818
O17 -0.00255 0.00069 0.00167
O18 -0.00029 -0.00048 0.00924
O19 -0.02305 -0.03221 -0.07827
O20 -0.01554 -0.01099 0.00329
O21 0.01471 -0.01236 0.00670
Sr1 0.00318 0.00217 -0.04060
Sr2 -0.01364 -0.00166 0.01031
Sn1 -0.00086 -0.00166 0.01298

B12 moved by 0.01500 0.00001 0.00001
B1 0.03800 0.02407 -0.02998
B2 -0.03689 0.01598 0.00001
B3 0.05663 -0.02702 0.00381
B4 0.01037 -0.00552 -0.00271
B5 -0.00188 0.00194 0.00173
B6 0.08291 -0.00453 -0.00542
B7 -0.01653 0.02238 0.06054
B8 0.01099 0.00075 0.00465
B9 0.01985 -0.00937 -0.02919
B10 -0.00150 -0.00888 -0.00704
B11 0.00024 -0.00278 0.00058
B12 -0.44820 0.01598 0.02791
O1 0.11023 0.07313 0.00405
O2 -0.02319 0.00650 0.00613
O3 0.00434 -0.00301 0.01834
O4 -0.00301 0.00372 0.00240
O5 -0.01796 0.00086 -0.00022
O6 0.00544 -0.00805 0.00038
O7 -0.00335 0.00174 0.00127
O8 -0.00239 0.00076 0.00005
O9 0.00153 -0.00089 -0.00219
O10 0.00951 -0.00310 0.00911
O11 -0.00243 0.00065 -0.01137
O12 0.00456 -0.01209 -0.00617
O13 -0.01422 0.00498 0.00781
O14 0.11699 -0.07551 -0.02101
O15 -0.00448 -0.00395 0.00476
O16 -0.03014 -0.01293 0.00586
O17 0.07930 -0.01709 -0.00298
O18 0.06198 -0.00401 -0.01835
O19 0.00016 0.00747 0.00284
O20 0.01013 0.00398 -0.00573
O21 -0.01056 0.00361 -0.01406
Sr1 -0.01183 0.00660 -0.00093
Sr2 0.00191 0.00270 0.01624
Sn1 0.00355 0.00088 -0.02111

B12 moved by -0.01500 -0.00001 -0.00001
B1 -0.04083 -0.02311 0.02987
B2 0.03651 -0.01973 -0.00223
B3 -0.05796 0.02647 -0.00743
B4 -0.00978 0.00505 0.00414
B5 -0.00145 -0.00680 -0.00139
B6 -0.08413 0.00241 0.00634
B7 0.01921 -0.01667 -0.06036
B8 -0.00792 -0.00024 -0.00457
B9 -0.02265 0.00929 0.03046
B10 0.00362 0.00582 0.01025
B11 -0.00120 0.00218 -0.00098
B12 0.46017 -0.01855 -0.02093
O1 -0.10913 -0.07088 -0.00315
O2 0.02540 -0.00579 -0.00750
O3 -0.00018 -0.00110 -0.02220
O4 0.00172 -0.00202 -0.00168
O5 0.01734 0.00022 -0.00071
O6 -0.00396 0.01140 0.00174
O7 0.00383 0.00007 0.00286
O8 0.00282 -0.00219 -0.00156
O9 -0.00073 0.00219 0.00001
O10 -0.00351 0.00007 -0.00966
O11 0.00161 0.00031 0.01412
O12 -0.00635 0.01352 0.00569
O13 0.01887 -0.00844 -0.01126
O14 -0.11486 0.07289 0.02289
O15 0.00262 0.00071 -0.00456
O16 0.03051 0.01644 -0.00472
O17 -0.07943 0.01731 0.00318
O18 -0.07259 0.00563 0.00986
O19 -0.00024 -0.00450 -0.00677
O20 -0.01222 -0.00159 0.00753
O21 0.01166 -0.00236 0.01928
Sr1 0.00733 -0.00502 0.00048
Sr2 -0.00628 -0.00147 -0.01846
Sn1 -0.00780 -0.00155 0.02143

B12 moved by 0.00025 0.01500 -0.00001
B1 0.04479 0.06278 -0.04039
B2 0.00137 0.01045 -0.02519
B3 -0.05990 0.04453 -0.02704
B4 0.00187 0.00475 -0.00708
B5 -0.00266 0.00314 -0.00269
B6 -0.00359 -0.02063 0.00775
B7 0.01188 -0.00773 -0.00697
B8 -0.00282 0.00612 -0.00530
B9 0.00902 -0.02802 0.01507
B10 -0.00018 -0.00423 -0.01010
B11 -0.00087 0.00154 -0.00177
B12 -0.00122 -0.60758 -0.06178
O1 0.08798 0.20623 0.02631
O2 -0.01497 0.00246 0.01278
O3 0.00179 -0.01634 0.01917
O4 -0.00149 0.00070 0.00495
O5 -0.00512 -0.03801 -0.00138
O6 -0.00114 -0.00535 0.00318
O7 0.00077 -0.00305 0.00334
O8 -0.00122 -0.00588 0.00162
O9 0.00264 -0.00233 0.00457
O10 0.00673 -0.00286 0.00479
O11 0.00924 -0.00020 0.01529
O12 -0.00464 0.00301 -0.00271
O13 -0.00097 0.00541 -0.00831
O14 -0.07114 0.18675 0.05354
O15 -0.00737 -0.00007 -0.00055
O16 0.02381 0.00957 -0.00080
O17 -0.01448 0.07206 -0.01356
O18 -0.00502 0.06034 0.00160
O19 0.00252 0.01002 -0.00546
O20 -0.00313 0.00558 0.00145
O21 0.00071 0.00115 0.00701
Sr1 0.00018 0.04278 -0.00044
Sr2 0.00424 0.00379 0.01847
Sn1 -0.00757 -0.00092 0.02064

B12 moved by -0.00025 -0.01500 0.00001
B1 -0.04691 -0.06154 0.04033
B2 -0.00174 -0.01378 0.02320
B3 0.05903 -0.04471 0.02331
B4 -0.00127 -0.00526 0.00855
B5 -0.00068 -0.00795 0.00298
B6 0.00360 0.01823 -0.00624
B7 -0.00913 0.01369 0.00771
B8 0.00584 -0.00558 0.00531
B9 -0.01201 0.02785 -0.01456
B10 0.00228 0.00106 0.01316
B11 -0.00016 -0.00212 0.00139
B12 -0.02148 0.60305 0.06534
O1 -0.07529 -0.18911 -0.02263
O2 0.01698 -0.00170 -0.01408
O3 0.00232 0.01219 -0.02282
O4 0.00021 0.00102 -0.00423
O5 0.00442 0.03913 0.00047
O6 0.00261 0.00863 -0.00114
O7 -0.00024 0.00483 0.00079
O8 0.00167 0.00446 -0.00310
O9 -0.00182 0.00361 -0.00672
O10 -0.00068 -0.00020 -0.00518
O11 -0.01013 0.00111 -0.01266
O12 0.00287 -0.00169 0.00221
O13 0.00556 -0.00873 0.00502
O14 0.08375 -0.20101 -0.05665
O15 0.00558 -0.00318 0.00078
O16 -0.02375 -0.00621 0.00190
O17 0.01620 -0.07223 0.01242
O18 0.00377 -0.06017 -0.00362
O19 -0.00251 -0.00709 0.00151
O20 0.00116 -0.00315 0.00023
O21 0.00032 0.00010 -0.00181
Sr1 -0.00522 -0.04125 -0.00007
Sr2 -0.00848 -0.00266 -0.02069
Sn1 0.00337 0.00031 -0.02036

B12 moved by 0.00479 0.00293 0.01391
B1 0.02479 0.01307 -0.03575
B2 0.02626 -0.03487 0.04338
B3 -0.00803 -0.00196 -0.03163
B4 0.00836 -0.00602 0.00716
B5 0.00455 0.00214 0.01659
B6 0.06145 -0.01156 -0.04720
B7 0.01064 0.01432 0.07114
B8 0.00132 -0.00291 0.00971
B9 -0.04988 0.03279 0.01835
B10 -0.00381 -0.01502 0.00637
B11 -0.00604 0.00225 0.00990
B12 -0.11046 -0.17402 -0.35399
O1 0.05635 0.08598 0.08893
O2 -0.02386 0.00972 0.00798
O3 0.00440 -0.00406 0.01252
O4 -0.00035 0.00161 -0.00723
O5 -0.00330 -0.01983 0.00394
O6 -0.00030 0.01252 -0.00602
O7 0.00134 0.00221 0.00006
O8 -0.00141 0.00236 -0.00581
O9 0.00098 0.00259 -0.00870
O10 -0.00395 -0.00191 -0.02119
O11 -0.00912 0.00609 0.00861
O12 -0.00162 -0.01573 -0.01611
O13 0.00664 -0.00138 0.02319
O14 -0.00217 0.06901 0.09985
O15 0.01079 -0.00312 -0.01541
O16 -0.00895 -0.00986 0.01419
O17 0.01840 -0.00183 0.06015
O18 -0.00245 0.01666 0.06634
O19 0.00564 -0.00763 -0.01385
O20 0.00860 0.00592 -0.01492
O21 -0.00926 0.00423 -0.01290
Sr1 -0.00407 0.00948 -0.01773
Sr2 0.00932 0.01067 0.01752
Sn1 -0.01081 0.00800 0.02257

B12 moved by -0.00479 -0.00293 -0.01391
B1 -0.02758 -0.01266 0.03585
B2 -0.02667 0.03057 -0.04497
B3 0.00626 0.00240 0.02761
B4 -0.00780 0.00553 -0.00559
B5 -0.00790 -0.00707 -0.01621
B6 -0.06228 0.00925 0.04894
B7 -0.00875 -0.00850 -0.07152
B8 0.00175 0.00341 -0.00966
B9 0.04662 -0.03268 -0.01749
B10 0.00600 0.01209 -0.00315
B11 0.00506 -0.00279 -0.01032
B12 0.12693 0.16929 0.35486
O1 -0.05597 -0.08529 -0.08928
O2 0.02623 -0.00900 -0.00950
O3 -0.00028 -0.00012 -0.01641
O4 -0.00097 0.00008 0.00793
O5 0.00261 0.02085 -0.00487
O6 0.00177 -0.00914 0.00816
O7 -0.00087 -0.00039 0.00411
O8 0.00187 -0.00374 0.00422
O9 -0.00018 -0.00131 0.00653
O10 0.00997 -0.00108 0.02064
O11 0.00822 -0.00510 -0.00578
O12 -0.00013 0.01721 0.01562
O13 -0.00196 -0.00215 -0.02656
O14 0.00221 -0.06628 -0.09467
O15 -0.01260 -0.00015 0.01559
O16 0.00949 0.01335 -0.01309
O17 -0.02000 0.00057 -0.05439
O18 -0.00779 -0.01524 -0.07669
O19 -0.00563 0.01052 0.00992
O20 -0.01069 -0.00358 0.01677
O21 0.01037 -0.00301 0.01797
Sr1 -0.00047 -0.00788 0.01738
Sr2 -0.01350 -0.00931 -0.01972
Sn1 0.00669 -0.00872 -0.02221

O1 moved by 0.01500 0.00001 0.00001
B1 0.09045 0.03739 -0.03746
B2 0.01497 -0.00891 0.00629
B3 0.00581 -0.01733 -0.00398
B4 -0.00453 -0.00556 0.01768
B5 -0.00240 -0.00546 0.00133
B6 -0.02973 0.00838 0.00258
B7 0.00504 0.00167 -0.01932
B8 -0.00139 -0.00115 -0.00089
B9 -0.01621 0.00719 0.00457
B10 0.00204 -0.00046 0.00389
B11 -0.00338 0.00286 0.00300
B12 0.11128 0.07566 0.00593
O1 -0.33852 -0.25653 0.06161
O2 0.05203 0.00092 -0.05358
O3 -0.01340 -0.00599 -0.00184
O4 -0.00116 0.00071 -0.00298
O5 0.02609 0.06697 -0.00162
O6 -0.00225 0.00532 -0.00154
O7 0.00315 0.00111 0.00208
O8 0.00437 0.00372 -0.00300
O9 0.00034 0.00190 -0.00193
O10 0.00041 -0.00154 -0.00353
O11 -0.00307 0.00056 0.00469
O12 -0.00169 0.00454 0.00307
O13 0.02099 -0.00279 0.00134
O14 -0.01983 0.00393 0.00265
O15 0.00319 -0.00160 -0.00237
O16 0.01068 0.00721 -0.00144
O17 0.02578 0.04469 -0.03526
O18 0.05349 0.02962 0.04072
O19 0.00316 -0.00083 -0.00662
O20 -0.00273 -0.00016 0.00355
O21 0.00628 -0.00379 0.00354
Sr1 -0.00704 0.00263 -0.00190
Sr2 0.00874 0.00529 0.00698
Sn1 -0.00095 -0.00025 0.00379

O1 moved by -0.01500 -0.00001 -0.00001
B1 -0.08997 -0.03169 0.03218
B2 -0.01512 0.00509 -0.00835
B3 -0.00714 0.01780 0.00043
B4 0.00511 0.00502 -0.01605
B5 -0.00094 0.00061 -0.00093
B6 0.02924 -0.01061 -0.00089
B7 -0.00241 0.00401 0.01982
B8 0.00441 0.00164 0.00088
B9 0.01302 -0.00692 -0.00401
B10 0.00007 -0.00272 -0.00083
B11 0.00235 -0.00348 -0.00341
B12 -0.10809 -0.08396 -0.00636
O1 0.33616 0.25508 -0.05451
O2 -0.04866 -0.00018 0.05070
O3 0.01753 0.00152 -0.00126
O4 -0.00016 0.00102 0.00369
O5 -0.02675 -0.06481 0.00043
O6 0.00373 -0.00199 0.00363
O7 -0.00267 0.00070 0.00208
O8 -0.00391 -0.00511 0.00143
O9 0.00050 -0.00061 -0.00020
O10 0.00553 -0.00150 0.00296
O11 0.00214 0.00040 -0.00193
O12 -0.00006 -0.00322 -0.00367
O13 -0.01614 -0.00072 -0.00453
O14 0.01988 -0.00035 0.00194
O15 -0.00484 -0.00168 0.00253
O16 -0.01038 -0.00387 0.00255
O17 -0.02459 -0.04532 0.03430
O18 -0.05610 -0.03034 -0.04417
O19 -0.00320 0.00375 0.00279
O20 0.00073 0.00258 -0.00181
O21 -0.00512 0.00498 0.00173
Sr1 0.00213 -0.00082 0.00141
Sr2 -0.01303 -0.00405 -0.00902
Sn1 -0.00324 -0.00034 -0.00353

O1 moved by 0.00025 0.01500 -0.00001
B1 0.03647 0.10039 -0.03518
B2 0.00926 -0.01660 0.01245
B3 0.02661 -0.04003 0.00115
B4 -0.00306 0.00164 0.00142
B5 -0.00024 -0.00687 0.00279
B6 -0.01085 0.00258 0.00258
B7 0.00381 0.00197 -0.01275
B8 0.00255 -0.00480 0.00357
B9 -0.01433 0.01418 0.00744
B10 0.00395 0.01119 0.01398
B11 -0.00021 0.00166 0.00093
B12 0.06954 0.18724 0.02465
O1 -0.25708 -0.50771 0.06047
O2 0.00378 -0.01162 0.00079
O3 0.00135 0.01207 -0.06320
O4 0.00198 -0.00169 -0.00388
O5 0.05470 0.09168 -0.00571
O6 -0.00068 0.01185 0.00183
O7 0.00066 0.00307 0.00279
O8 0.00008 -0.00050 -0.00282
O9 -0.00233 0.00267 -0.00674
O10 0.00052 -0.00012 -0.00492
O11 -0.00600 0.00987 -0.00217
O12 -0.00078 0.00409 0.00181
O13 0.00595 -0.00627 -0.00101
O14 -0.00297 0.08929 0.02118
O15 0.00369 -0.00186 -0.00345
O16 0.00157 0.01561 -0.00039
O17 0.04313 0.04295 -0.04308
O18 0.03134 0.00311 0.02106
O19 -0.00043 -0.00397 -0.00378
O20 -0.00320 -0.00271 0.00288
O21 0.00281 -0.00104 0.00580
Sr1 -0.00318 -0.00559 -0.00107
Sr2 0.00257 0.00844 0.00252
Sn1 -0.00094 -0.00421 -0.00192

O1 moved by -0.00025 -0.01500 0.00001
B1 -0.03398 -0.09556 0.02907
B2 -0.00943 0.01286 -0.01468
B3 -0.02850 0.04060 -0.00485
B4 0.00364 -0.00194 -0.00012
B5 -0.00308 0.00205 -0.00245
B6 0.01053 -0.00515 -0.00086
B7 -0.00098 0.00368 0.01318
B8 0.00038 0.00531 -0.00364
B9 0.01134 -0.01428 -0.00675
B10 -0.00184 -0.01424 -0.01090
B11 -0.00078 -0.00217 -0.00139
B12 -0.07814 -0.20839 -0.02824
O1 0.26537 0.52176 -0.04988
O2 -0.00209 0.01228 -0.00157
O3 0.00289 -0.01654 0.05883
O4 -0.00324 0.00336 0.00463
O5 -0.05361 -0.08928 0.00437
O6 0.00211 -0.00851 0.00039
O7 -0.00016 -0.00131 0.00140
O8 0.00031 -0.00101 0.00129
O9 0.00314 -0.00140 0.00460
O10 0.00545 -0.00289 0.00442
O11 0.00521 -0.00902 0.00507
O12 -0.00103 -0.00271 -0.00241
O13 -0.00140 0.00289 -0.00237
O14 0.00284 -0.08907 -0.01770
O15 -0.00540 -0.00135 0.00362
O16 -0.00113 -0.01206 0.00145
O17 -0.04317 -0.04350 0.04271
O18 -0.03324 -0.00255 -0.02353
O19 0.00047 0.00692 -0.00021
O20 0.00115 0.00511 -0.00116
O21 -0.00173 0.00230 -0.00040
Sr1 -0.00163 0.00760 0.00055
Sr2 -0.00690 -0.00738 -0.00482
Sn1 -0.00334 0.00353 0.00236

O1 moved by 0.00479 0.00293 0.01391
B1 0.00001 0.00100 0.09877
B2 -0.00082 -0.00311 -0.00378
B3 0.00950 -0.01101 0.00670
B4 0.00019 0.00115 -0.00655
B5 -0.00413 -0.00225 -0.00666
B6 -0.01249 0.00107 0.02176
B7 0.00369 0.00044 -0.01658
B8 0.00147 -0.00017 -0.00549
B9 0.00150 0.00159 -0.00083
B10 -0.00107 -0.00998 -0.01505
B11 0.00252 -0.00193 -0.00804
B12 0.05406 0.08341 0.09142
O1 -0.10407 -0.13153 -0.29018
O2 -0.01905 -0.00235 0.00679
O3 -0.00693 -0.04288 0.05388
O4 -0.00293 0.00263 0.00790
O5 0.01783 0.04002 -0.01749
O6 -0.00206 0.00628 0.00464
O7 0.00113 0.00265 0.00335
O8 0.00001 -0.00317 0.00193
O9 0.00267 0.00096 0.00640
O10 0.00314 -0.00209 0.00552
O11 0.00065 -0.00273 0.00104
O12 -0.00044 0.00325 0.00436
O13 0.00878 -0.00369 -0.00861
O14 -0.00600 0.04083 -0.00449
O15 -0.00009 -0.00277 0.00380
O16 0.00568 0.00939 -0.00522
O17 -0.01503 -0.01705 -0.00313
O18 0.05512 0.02575 0.02063
O19 -0.00451 0.00088 0.00482
O20 -0.00009 0.00317 0.00898
O21 0.00000 0.00011 0.01118
Sr1 -0.00411 0.00011 0.00967
Sr2 0.01476 0.00982 0.02927
Sn1 0.00115 0.00215 -0.01073

O1 moved by -0.00479 -0.00293 -0.01391
B1 -0.00129 0.00044 -0.09805
B2 0.00078 -0.00075 0.00175
B3 -0.01110 0.01156 -0.01019
B4 0.00040 -0.00158 0.00789
B5 0.00083 -0.00258 0.00697
B6 0.01214 -0.00348 -0.02010
B7 -0.00088 0.00526 0.01693
B8 0.00150 0.00064 0.00549
B9 -0.00468 -0.00139 0.00160
B10 0.00316 0.00683 0.01812
B11 -0.00351 0.00133 0.00759
B12 -0.05050 -0.08926 -0.08915
O1 0.10307 0.13037 0.28486
O2 0.02133 0.00310 -0.00789
O3 0.01140 0.03997 -0.05838
O4 0.00166 -0.00092 -0.00713
O5 -0.01865 -0.03883 0.01623
O6 0.00346 -0.00280 -0.00251
O7 -0.00060 -0.00082 0.00078
O8 0.00041 0.00171 -0.00342
O9 -0.00186 0.00035 -0.00852
O10 0.00278 -0.00096 -0.00608
O11 -0.00152 0.00362 0.00171
O12 -0.00136 -0.00190 -0.00491
O13 -0.00401 0.00024 0.00523
O14 0.00610 -0.03816 0.00919
O15 -0.00152 -0.00051 -0.00366
O16 -0.00538 -0.00605 0.00633
O17 0.01611 0.01733 0.00153
O18 -0.05833 -0.02617 -0.02315
O19 0.00445 0.00201 -0.00872
O20 -0.00190 -0.00075 -0.00714
O21 0.00107 0.00115 -0.00571
Sr1 -0.00056 0.00159 -0.01009
Sr2 -0.01757 -0.00787 -0.02838
Sn1 -0.00541 -0.00278 0.01098

O2 moved by 0.01500 0.00001 0.00001
B1 0.04453 0.00325 0.01529
B2 -0.00012 0.00012 0.00148
B3 0.00787 0.01084 -0.00341
B4 0.08364 -0.01768 -0.00774
B5 -0.01174 -0.00451 0.00660
B6 0.07673 -0.01016 -0.00884
B7 -0.01460 0.00857 0.00762
B8 0.00249 0.00197 -0.00006
B9 -0.00962 0.00271 -0.00566
B10 -0.00525 -0.00917 -0.01706
B11 0.00117 -0.00461 -0.00494
B12 -0.02145 -0.01601 -0.01522
O1 0.04921 0.00031 -0.03882
O2 -0.37690 0.11610 0.05709
O3 0.05599 -0.04086 0.01734
O4 -0.00637 -0.00128 0.02531
O5 -0.01033 -0.02326 -0.01279
O6 -0.00031 0.00105 0.00068
O7 0.00086 0.00082 0.00378
O8 0.02564 0.04284 -0.03555
O9 0.00460 -0.00113 0.00139
O10 0.00219 -0.00064 -0.00502
O11 -0.00134 -0.00147 0.00062
O12 0.00435 -0.00258 -0.00113
O13 0.01109 -0.00560 0.03223
O14 0.00636 0.00087 0.00393
O15 -0.00064 -0.00375 0.00329
O16 -0.01289 -0.01857 0.01148
O17 0.00482 0.00201 -0.00141
O18 0.05983 -0.02198 0.01728
O19 0.00106 0.00318 -0.00047
O20 0.00929 0.00745 0.00313
O21 0.02959 -0.01850 -0.04769
Sr1 -0.01151 -0.00066 -0.00319
Sr2 -0.00096 -0.00002 0.00565
Sn1 0.00272 0.00032 -0.00520

O2 moved by -0.01500 -0.00001 -0.00001
B1 -0.05386 0.00259 -0.01178
B2 0.00006 -0.00393 -0.00357
B3 -0.00956 -0.01026 -0.00022
B4 -0.08211 0.01755 0.00698
B5 0.00845 -0.00020 -0.00632
B6 -0.07423 0.00410 0.01408
B7 0.01753 -0.00288 -0.00704
B8 0.00045 -0.00149 0.00006
B9 0.00651 -0.00252 0.00637
B10 0.00722 0.00618 0.02039
B11 -0.00213 0.00396 0.00441
B12 0.02708 0.01513 0.01551
O1 -0.05147 -0.00383 0.04027
O2 0.38254 -0.11801 -0.06279
O3 -0.05308 0.03815 -0.02182
O4 0.00519 0.00293 -0.02446
O5 0.00973 0.02380 0.01155
O6 0.00173 0.00236 0.00146
O7 -0.00034 0.00100 0.00041
O8 -0.02543 -0.04381 0.03356
O9 -0.00383 0.00242 -0.00356
O10 0.00374 -0.00239 0.00444
O11 0.00049 0.00237 0.00214
O12 -0.00617 0.00390 0.00050
O13 -0.00659 0.00210 -0.03542
O14 -0.00630 0.00178 0.00056
O15 -0.00099 0.00048 -0.00311
O16 0.01298 0.02229 -0.01062
O17 -0.00354 -0.00161 -0.00024
O18 -0.05952 0.02129 -0.01917
O19 -0.00111 -0.00026 -0.00342
O20 -0.01146 -0.00509 -0.00154
O21 -0.02855 0.01950 0.05221
Sr1 0.00698 0.00218 0.00269
Sr2 -0.00334 0.00118 -0.00803
Sn1 -0.00708 -0.00102 0.00553

O2 moved by 0.00025 0.01500 -0.00001
B1 -0.00525 0.05992 -0.02065
B2 0.00103 -0.00337 0.00141
B3 -0.02114 -0.02806 0.00849
B4 -0.01509 0.07202 -0.01320
B5 -0.00636 -0.01468 0.00865
B6 -0.00776 0.05611 0.00143
B7 0.00885 -0.00251 -0.00387
B8 -0.00070 -0.00370 0.00395
B9 0.00041 -0.00081 0.00472
B10 0.00484 0.00778 0.01090
B11 -0.00195 0.00437 0.00586
B12 0.00859 0.00119 0.00753
O1 0.00087 -0.01376 -0.00125
O2 0.11250 -0.33389 0.07356
O3 -0.04099 0.01784 -0.01384
O4 -0.00308 -0.00194 -0.02132
O5 -0.01208 0.06157 0.03694
O6 0.00121 0.00188 0.00037
O7 -0.00005 0.00184 -0.00106
O8 0.04495 0.04296 -0.04487
O9 0.00238 0.00153 -0.00725
O10 0.00126 0.00140 -0.00409
O11 0.00220 0.00546 0.00089
O12 0.00112 0.00891 0.00111
O13 -0.00080 -0.01134 -0.00775
O14 0.00072 0.00837 -0.00081
O15 0.00112 0.00036 0.00205
O16 -0.00998 0.07005 -0.03828
O17 -0.00140 0.00065 -0.00328
O18 -0.02680 0.00338 -0.00598
O19 -0.00064 -0.00099 -0.00407
O20 -0.00489 -0.00166 0.00217
O21 -0.02258 0.00160 0.03627
Sr1 -0.00265 -0.00626 -0.00643
Sr2 -0.00212 0.00269 -0.00336
Sn1 -0.00573 -0.00893 -0.00497

O2 moved by -0.00025 -0.01500 0.00001
B1 -0.00214 -0.05669 0.02229
B2 -0.00102 -0.00048 -0.00349
B3 0.01967 0.02852 -0.01202
B4 0.01554 -0.07211 0.01343
B5 0.00316 0.00984 -0.00837
B6 0.01036 -0.06088 0.00364
B7 -0.00598 0.00812 0.00430
B8 0.00364 0.00420 -0.00399
B9 -0.00353 0.00095 -0.00396
B10 -0.00282 -0.01072 -0.00765
B11 0.00094 -0.00499 -0.00637
B12 -0.00287 -0.00224 -0.00707
O1 -0.00196 0.01009 0.00132
O2 -0.10922 0.33362 -0.07962
O3 0.04436 -0.02185 0.00971
O4 0.00189 0.00341 0.02218
O5 0.01057 -0.05971 -0.03685
O6 0.00020 0.00152 0.00178
O7 0.00058 -0.00006 0.00526
O8 -0.04351 -0.04395 0.04243
O9 -0.00154 -0.00024 0.00505
O10 0.00468 -0.00443 0.00353
O11 -0.00313 -0.00446 0.00197
O12 -0.00296 -0.00750 -0.00169
O13 0.00531 0.00805 0.00401
O14 -0.00087 -0.00556 0.00524
O15 -0.00277 -0.00360 -0.00200
O16 0.01085 -0.06829 0.04055
O17 0.00269 -0.00018 0.00155
O18 0.02530 -0.00297 0.00369
O19 0.00061 0.00391 0.00015
O20 0.00286 0.00405 -0.00041
O21 0.02373 -0.00006 -0.03097
Sr1 -0.00199 0.00790 0.00597
Sr2 -0.00215 -0.00150 0.00100
Sn1 0.00152 0.00823 0.00542

O2 moved by 0.00479 0.00293 0.01391
B1 0.01950 -0.00241 0.08223
B2 0.00060 0.00084 -0.01010
B3 0.00472 -0.00713 -0.00419
B4 0.01657 -0.00454 0.06564
B5 -0.00100 0.00204 -0.00704
B6 0.01074 0.00711 0.07927
B7 0.00986 -0.00087 0.02308
B8 -0.00005 0.00400 -0.00854
B9 -0.01168 0.00809 -0.02133
B10 -0.01125 0.00027 0.00103
B11 0.00261 -0.01089 -0.02183
B12 0.00252 0.00723 0.00081
O1 -0.03286 -0.00162 0.01079
O2 -0.04511 0.04296 -0.40278
O3 0.03228 -0.02421 -0.00997
O4 0.01044 -0.01077 0.05772
O5 -0.01527 0.04368 0.01526
O6 -0.00230 0.00048 0.00778
O7 0.00344 0.00114 0.01137
O8 -0.01540 -0.01767 -0.00376
O9 0.00132 -0.00217 0.00467
O10 0.00314 -0.00139 0.00638
O11 -0.00091 0.00179 0.00922
O12 -0.00140 -0.00051 -0.00349
O13 0.04820 -0.01720 0.08257
O14 -0.00150 0.00212 -0.00150
O15 -0.00105 -0.00611 0.01147
O16 0.00443 -0.02574 0.00130
O17 0.00409 -0.00487 0.00478
O18 0.01433 -0.00842 -0.01395
O19 0.00357 0.00810 0.01003
O20 0.00099 0.00477 -0.00006
O21 -0.04000 0.02195 0.03526
Sr1 -0.00968 -0.00375 0.00562
Sr2 0.00101 -0.00145 -0.01467
Sn1 -0.00489 -0.00493 -0.00308

O2 moved by -0.00479 -0.00293 -0.01391
B1 -0.02342 0.00322 -0.08172
B2 -0.00067 -0.00471 0.00805
B3 -0.00639 0.00772 0.00066
B4 -0.01223 0.00660 -0.07172
B5 -0.00223 -0.00679 0.00730
B6 -0.00726 -0.01406 -0.07310
B7 -0.00708 0.00661 -0.02284
B8 0.00310 -0.00350 0.00856
B9 0.00847 -0.00780 0.02211
B10 0.01346 -0.00338 0.00190
B11 -0.00370 0.01039 0.02157
B12 0.00302 -0.00828 -0.00026
O1 0.03148 -0.00210 -0.01088
O2 0.04024 -0.04092 0.40363
O3 -0.02815 0.02028 0.00634
O4 -0.01215 0.01317 -0.05890
O5 0.01402 -0.04225 -0.01628
O6 0.00379 0.00294 -0.00571
O7 -0.00302 0.00068 -0.00732
O8 0.01532 0.01562 0.00292
O9 -0.00059 0.00347 -0.00677
O10 0.00282 -0.00167 -0.00691
O11 0.00003 -0.00087 -0.00651
O12 -0.00043 0.00182 0.00293
O13 -0.04203 0.01327 -0.08324
O14 0.00149 0.00077 0.00589
O15 -0.00061 0.00279 -0.01132
O16 -0.00420 0.02925 -0.00057
O17 -0.00271 0.00530 -0.00655
O18 -0.01606 0.00868 0.01153
O19 -0.00354 -0.00521 -0.01390
O20 -0.00314 -0.00243 0.00178
O21 0.04191 -0.02094 -0.03041
Sr1 0.00504 0.00530 -0.00604
Sr2 -0.00525 0.00262 0.01242
Sn1 0.00068 0.00437 0.00335

O3 moved by 0.01500 0.00001 0.00001
B1 0.11610 -0.03214 0.06754
B2 -0.00087 -0.00340 -0.00333
B3 0.00283 -0.01456 -0.00435
B4 -0.01711 -0.00695 0.01100
B5 -0.01216 0.00228 -0.00398
B6 -0.01228 0.00715 -0.01172
B7 -0.00589 0.00584 0.00187
B8 0.00890 0.00319 -0.01179
B9 -0.00108 0.00270 -0.00077
B10 0.07188 -0.01097 0.01020
B11 0.00259 -0.00009 0.01017
B12 0.00505 -0.00082 0.00202
O1 -0.01618 -0.00230 -0.00454
O2 0.05645 -0.04399 0.02249
O3 -0.27598 0.07593 -0.14796
O4 0.01244 -0.01594 -0.05086
O5 0.01566 0.01612 0.04059
O6 0.00248 0.00316 -0.00142
O7 -0.00167 0.00286 0.00219
O8 0.01811 0.00364 0.00082
O9 0.00778 -0.00214 0.04532
O10 0.00594 -0.00244 0.00243
O11 -0.00035 0.00251 0.00818
O12 0.00560 -0.01230 0.00300
O13 0.00499 -0.00199 0.00118
O14 -0.00349 0.00234 0.00101
O15 -0.00384 -0.00474 0.00105
O16 0.00368 -0.00131 0.00239
O17 0.00060 -0.00100 -0.00030
O18 0.00744 0.00222 -0.00405
O19 -0.00046 -0.00060 -0.00491
O20 -0.01181 0.02797 0.01648
O21 0.00783 -0.00119 0.00141
Sr1 -0.00013 -0.00014 0.00085
Sr2 -0.00270 0.00134 -0.00609
Sn1 0.00968 -0.00031 0.00388

O3 moved by -0.01500 -0.00001 -0.00001
B1 -0.11625 0.02997 -0.05966
B2 0.00085 -0.00045 0.00123
B3 -0.00437 0.01495 0.00075
B4 0.01780 0.00662 -0.00918
B5 0.00871 -0.00716 0.00445
B6 0.01173 -0.00950 0.01323
B7 0.00849 -0.00021 -0.00134
B8 -0.00594 -0.00270 0.01167
B9 -0.00210 -0.00249 0.00140
B10 -0.07001 0.00906 -0.00501
B11 -0.00363 -0.00051 -0.01076
B12 0.00052 -0.00021 -0.00161
O1 0.01475 -0.00123 0.00436
O2 -0.05263 0.04317 -0.02342
O3 0.27677 -0.07817 0.13376
O4 -0.01388 0.01752 0.05103
O5 -0.01635 -0.01496 -0.04085
O6 -0.00107 0.00024 0.00360
O7 0.00217 -0.00106 0.00203
O8 -0.01799 -0.00500 -0.00259
O9 -0.00681 0.00349 -0.04801
O10 -0.00001 -0.00058 -0.00299
O11 -0.00055 -0.00153 -0.00536
O12 -0.00744 0.01398 -0.00371
O13 -0.00029 -0.00149 -0.00443
O14 0.00345 0.00049 0.00338
O15 0.00220 0.00148 -0.00091
O16 -0.00335 0.00464 -0.00127
O17 0.00073 0.00145 -0.00139
O18 -0.00902 -0.00213 0.00181
O19 0.00044 0.00351 0.00105
O20 0.01016 -0.02519 -0.01453
O21 -0.00668 0.00239 0.00390
Sr1 -0.00502 0.00199 -0.00077
Sr2 -0.00159 -0.00015 0.00370
Sn1 -0.01380 -0.00028 -0.00355

O3 moved by 0.00025 0.01500 -0.00001
B1 -0.02773 0.09483 -0.02781
B2 0.00200 -0.00178 0.00028
B3 -0.00280 -0.00818 -0.00428
B4 0.00792 0.00202 -0.00351
B5 0.00002 0.00033 0.00198
B6 -0.00024 -0.00912 0.00931
B7 -0.01280 -0.00927 0.00127
B8 -0.00021 -0.00056 -0.00024
B9 -0.00118 0.00077 0.00307
B10 -0.00875 0.11287 0.08387
B11 -0.00168 -0.00437 -0.00805
B12 0.00187 -0.01483 0.00143
O1 -0.00464 0.01275 -0.04612
O2 -0.03709 0.02014 -0.01498
O3 0.07457 -0.29286 -0.08269
O4 -0.01508 0.00169 0.02495
O5 0.01781 -0.00352 0.02692
O6 -0.00049 0.00119 0.00360
O7 0.00141 0.00080 0.00491
O8 -0.00281 -0.00374 -0.00077
O9 -0.00162 -0.00782 -0.01231
O10 0.00402 -0.00314 -0.00267
O11 -0.00095 0.00197 0.00161
O12 -0.00675 0.02046 -0.00762
O13 0.00147 -0.00246 -0.00454
O14 -0.00194 0.01362 0.00566
O15 -0.00177 -0.00222 -0.00067
O16 0.00239 0.00681 -0.00027
O17 0.00170 0.00275 -0.00237
O18 0.00027 0.00558 -0.00329
O19 0.00047 0.00513 -0.00704
O20 0.01133 0.06507 0.04490
O21 0.00505 0.00628 0.00375
Sr1 -0.00403 0.00517 0.00103
Sr2 -0.00237 0.00185 -0.00181
Sn1 0.00264 -0.01826 0.01250

O3 moved by -0.00025 -0.01500 0.00001
B1 0.02566 -0.09318 0.02897
B2 -0.00202 -0.00205 -0.00230
B3 0.00119 0.00878 0.00073
B4 -0.00729 -0.00257 0.00496
B5 -0.00335 -0.00509 -0.00165
B6 -0.00019 0.00677 -0.00761
B7 0.01563 0.01494 -0.00107
B8 0.00319 0.00106 0.00024
B9 -0.00197 -0.00053 -0.00229
B10 0.01067 -0.11634 -0.08725
B11 0.00067 0.00372 0.00754
B12 0.00371 0.01369 -0.00102
O1 0.00336 -0.01599 0.04687
O2 0.04011 -0.01941 0.01364
O3 -0.07083 0.28781 0.08453
O4 0.01375 0.00035 -0.02403
O5 -0.01854 0.00439 -0.02779
O6 0.00192 0.00222 -0.00148
O7 -0.00091 0.00102 -0.00077
O8 0.00327 0.00230 -0.00074
O9 0.00232 0.00916 0.01009
O10 0.00193 0.00007 0.00205
O11 0.00006 -0.00105 0.00112
O12 0.00463 -0.01883 0.00690
O13 0.00320 -0.00101 0.00119
O14 0.00191 -0.01050 -0.00107
O15 0.00012 -0.00108 0.00078
O16 -0.00205 -0.00345 0.00137
O17 -0.00037 -0.00229 0.00062
O18 -0.00192 -0.00538 0.00113
O19 -0.00048 -0.00214 0.00301
O20 -0.01403 -0.06399 -0.04444
O21 -0.00391 -0.00495 0.00165
Sr1 -0.00070 -0.00355 -0.00138
Sr2 -0.00191 -0.00067 -0.00041
Sn1 -0.00683 0.01770 -0.01209

O3 moved by 0.00479 0.00293 0.01391
B1 0.09447 -0.02354 0.16695
B2 -0.00126 0.00125 -0.01233
B3 -0.00062 -0.03022 -0.01189
B4 0.00376 -0.00657 0.02725
B5 -0.01921 0.00934 0.00378
B6 -0.00724 0.00078 -0.00358
B7 -0.01369 0.00027 0.01760
B8 0.01171 0.00711 -0.02768
B9 -0.00008 -0.00063 -0.01159
B10 0.03004 0.10139 0.22906
B11 -0.00107 -0.00365 -0.02266
B12 0.02221 0.01577 0.00509
O1 -0.00669 -0.05630 0.05809
O2 0.02885 -0.02069 -0.00855
O3 -0.20779 -0.09704 -0.68117
O4 -0.04174 0.02294 0.04933
O5 0.05329 0.02920 0.07108
O6 -0.00317 0.00036 0.01128
O7 0.00031 0.00321 0.01410
O8 0.00938 0.00062 -0.00892
O9 0.03116 -0.01014 0.08479
O10 0.00690 -0.00393 0.00630
O11 0.00087 0.00182 0.01907
O12 0.00454 -0.00536 -0.00605
O13 0.00538 -0.00364 0.00426
O14 -0.00375 0.00904 0.00087
O15 -0.00517 -0.00663 0.00525
O16 0.00347 0.00714 -0.00101
O17 -0.00418 -0.00409 0.00795
O18 -0.00042 -0.00172 -0.01263
O19 -0.00091 0.00694 0.00571
O20 0.00986 0.05994 0.02190
O21 0.00325 0.00091 -0.00268
Sr1 -0.00495 0.00042 0.01006
Sr2 -0.00447 -0.00087 -0.02058
Sn1 0.00702 -0.00350 0.01157

O3 moved by -0.00479 -0.00293 -0.01391
B1 -0.08450 0.01582 -0.15041
B2 0.00131 -0.00514 0.01027
B3 -0.00096 0.03050 0.00847
B4 -0.00322 0.00617 -0.02597
B5 0.01607 -0.01443 -0.00368
B6 0.00676 -0.00323 0.00545
B7 0.01654 0.00544 -0.01731
B8 -0.00899 -0.00673 0.02791
B9 -0.00309 0.00078 0.01233
B10 -0.02884 -0.12085 -0.25366
B11 0.00008 0.00315 0.02224
B12 -0.01643 -0.01680 -0.00447
O1 0.00517 0.05155 -0.05721
O2 -0.02691 0.02159 0.00662
O3 0.19924 0.11887 0.68969
O4 0.04147 -0.02156 -0.04895
O5 -0.05241 -0.02765 -0.07015
O6 0.00459 0.00305 -0.00920
O7 0.00030 -0.00147 -0.01001
O8 -0.00900 -0.00205 0.00750
O9 -0.03168 0.01177 -0.09008
O10 -0.00105 0.00098 -0.00680
O11 -0.00181 -0.00079 -0.01642
O12 -0.00627 0.00660 0.00567
O13 -0.00070 0.00018 -0.00767
O14 0.00363 -0.00608 0.00352
O15 0.00363 0.00350 -0.00513
O16 -0.00305 -0.00364 0.00203
O17 0.00544 0.00453 -0.00968
O18 -0.00123 0.00205 0.01033
O19 0.00087 -0.00409 -0.00956
O20 -0.01181 -0.05870 -0.02024
O21 -0.00211 0.00020 0.00812
Sr1 0.00010 0.00128 -0.01028
Sr2 0.00020 0.00213 0.01824
Sn1 -0.01128 0.00303 -0.01150

O4 moved by 0.01500 0.00001 0.00001
B1 0.01190 -0.00867 0.00893
B2 -0.00727 -0.01478 -0.00041
B3 -0.00103 0.00123 -0.00261
B4 0.06631 -0.00670 -0.01627
B5 -0.02648 -0.00129 0.02200
B6 -0.00374 0.00280 -0.00305
B7 -0.03148 0.00112 -0.00173
B8 -0.00125 0.01113 -0.01024
B9 0.00139 0.00257 -0.00185
B10 0.08827 0.00166 0.00537
B11 0.09112 -0.00592 0.00614
B12 0.00047 -0.00129 0.00149
O1 -0.00118 0.00077 -0.00267
O2 -0.00466 -0.00203 0.01392
O3 0.01523 -0.01661 -0.04802
O4 -0.49729 0.02569 0.00475
O5 -0.00143 0.00085 -0.00157
O6 0.02165 0.00904 -0.05065
O7 0.00927 -0.00234 0.04775
O8 0.05704 0.03108 0.03339
O9 0.05936 -0.02475 0.00118
O10 0.01019 -0.00067 -0.00161
O11 0.00581 0.00019 0.00379
O12 0.00771 0.00315 -0.00124
O13 0.00247 -0.00211 -0.00007
O14 0.00067 0.00133 0.00166
O15 -0.00329 -0.00724 0.00157
O16 -0.00017 0.00000 0.00189
O17 -0.00020 0.00265 -0.00159
O18 0.00493 -0.00039 -0.00066
O19 -0.01104 -0.00672 -0.00616
O20 0.06957 0.05496 -0.02718
O21 0.06874 -0.04863 0.02752
Sr1 -0.00342 0.00061 -0.00320
Sr2 -0.00916 0.00078 -0.00073
Sn1 0.01101 -0.00149 0.00015

O4 moved by -0.01500 -0.00001 -0.00001
B1 -0.01483 0.00897 -0.00914
B2 0.00736 0.01112 -0.00160
B3 -0.00057 -0.00076 -0.00102
B4 -0.05782 0.00443 0.02420
B5 0.02330 -0.00368 -0.02170
B6 0.00327 -0.00518 0.00464
B7 0.03431 0.00433 0.00210
B8 0.00396 -0.01056 0.01048
B9 -0.00471 -0.00255 0.00245
B10 -0.10286 -0.00410 0.00543
B11 -0.09247 0.00472 -0.00672
B12 0.00520 0.00033 -0.00113
O1 -0.00018 -0.00445 0.00302
O2 0.00688 0.00276 -0.01548
O3 -0.01110 0.01268 0.04453
O4 0.50669 -0.02195 -0.01970
O5 0.00055 0.00014 0.00063
O6 -0.02042 -0.00555 0.05224
O7 -0.00846 0.00422 -0.04404
O8 -0.05590 -0.03194 -0.03390
O9 -0.06048 0.02686 -0.00373
O10 -0.00436 -0.00230 0.00089
O11 -0.00671 0.00072 -0.00103
O12 -0.00948 -0.00184 0.00069
O13 0.00225 -0.00133 -0.00316
O14 -0.00072 0.00150 0.00279
O15 0.00174 0.00402 -0.00151
O16 0.00052 0.00340 -0.00076
O17 0.00148 -0.00216 -0.00006
O18 -0.00658 0.00065 -0.00151
O19 0.01104 0.01039 0.00266
O20 -0.07285 -0.05374 0.02957
O21 -0.06641 0.04865 -0.02156
Sr1 -0.00118 0.00102 0.00262
Sr2 0.00490 0.00038 -0.00151
Sn1 -0.01535 0.00075 0.00034

O4 moved by 0.00025 0.01500 -0.00001
B1 -0.00846 0.00628 -0.00509
B2 0.00072 -0.00300 0.00335
B3 -0.00111 -0.00079 -0.00126
B4 -0.00289 0.05671 0.00651
B5 -0.00328 -0.01256 0.00015
B6 -0.00041 -0.00470 0.00117
B7 0.00054 -0.00576 0.00964
B8 0.00092 -0.00108 0.00573
B9 -0.01149 -0.01228 -0.00158
B10 0.00334 0.04904 0.00217
B11 -0.00375 0.05419 0.00258
B12 0.00566 -0.00072 0.00014
O1 -0.00082 -0.00431 0.00259
O2 -0.00104 -0.00225 -0.01224
O3 -0.01447 -0.00144 0.02685
O4 0.01455 -0.21380 -0.04073
O5 0.00015 -0.00005 0.00019
O6 0.00378 -0.00745 -0.00561
O7 -0.00188 -0.00845 -0.00450
O8 0.02781 0.00266 0.01522
O9 -0.02020 0.00432 -0.00387
O10 0.00324 0.00327 -0.00291
O11 -0.00063 0.00083 0.00003
O12 -0.00025 0.00977 0.00008
O13 0.00437 -0.00044 -0.00047
O14 -0.00132 0.00264 0.00285
O15 0.00046 0.00608 -0.00193
O16 0.00105 0.00362 0.00075
O17 -0.00143 0.00487 0.00065
O18 -0.00098 0.00022 -0.00463
O19 0.00158 0.04669 0.03934
O20 0.04504 0.02884 -0.01906
O21 -0.03679 0.02002 -0.01239
Sr1 -0.00146 0.00050 -0.00308
Sr2 -0.00100 0.00136 -0.00367
Sn1 0.00047 -0.02288 0.00304

O4 moved by -0.00025 -0.01500 0.00001
B1 0.00552 -0.00596 0.00505
B2 -0.00073 -0.00074 -0.00540
B3 -0.00050 0.00129 -0.00235
B4 0.00366 -0.05660 -0.00512
B5 -0.00002 0.00778 0.00017
B6 -0.00005 0.00229 0.00054
B7 0.00222 0.01149 -0.00929
B8 0.00201 0.00168 -0.00573
B9 0.00834 0.01249 0.00228
B10 -0.00089 -0.05168 0.00071
B11 0.00300 -0.05430 -0.00424
B12 0.00000 -0.00027 0.00033
O1 -0.00050 0.00064 -0.00231
O2 0.00336 0.00311 0.01055
O3 0.01854 -0.00286 -0.03065
O4 -0.01664 0.21499 0.04367
O5 -0.00104 0.00101 -0.00118
O6 -0.00248 0.01083 0.00791
O7 0.00248 0.01019 0.00885
O8 -0.02716 -0.00417 -0.01669
O9 0.02083 -0.00311 0.00165
O10 0.00278 -0.00628 0.00231
O11 -0.00025 0.00008 0.00276
O12 -0.00156 -0.00840 -0.00065
O13 0.00027 -0.00301 -0.00292
O14 0.00125 0.00019 0.00161
O15 -0.00216 -0.00924 0.00196
O16 -0.00068 -0.00022 0.00037
O17 0.00276 -0.00448 -0.00238
O18 -0.00066 0.00002 0.00238
O19 -0.00144 -0.04452 -0.04445
O20 -0.04786 -0.02652 0.02107
O21 0.03866 -0.01894 0.01795
Sr1 -0.00314 0.00112 0.00263
Sr2 -0.00330 -0.00021 0.00137
Sn1 -0.00460 0.02226 -0.00276

O4 moved by 0.00479 0.00293 0.01391
B1 0.00036 -0.00464 -0.02196
B2 0.00421 0.01264 0.00218
B3 -0.00021 -0.00085 -0.01161
B4 0.00784 0.00969 0.07304
B5 -0.01493 -0.00794 0.02835
B6 -0.01277 0.01144 -0.01445
B7 -0.00841 0.00496 -0.00537
B8 -0.01241 0.01915 0.00692
B9 -0.01205 -0.00906 -0.01100
B10 0.03069 0.00851 0.09537
B11 0.03834 0.00213 0.05299
B12 0.00453 0.00344 -0.00847
O1 -0.00397 -0.00537 0.00910
O2 0.02226 -0.02182 0.05722
O3 -0.04477 0.01715 0.04962
O4 -0.15011 -0.06970 -0.44859
O5 0.00148 0.00680 0.00922
O6 -0.02922 -0.00540 0.03093
O7 0.03769 -0.00994 0.07523
O8 0.06162 0.02966 0.01587
O9 0.03308 -0.01197 -0.01816
O10 0.00299 -0.00388 -0.01108
O11 0.00134 -0.00356 0.00559
O12 0.00224 0.00283 -0.00299
O13 0.00900 -0.00084 0.01355
O14 -0.00018 0.00119 0.00575
O15 0.00079 -0.00587 -0.00344
O16 -0.00005 -0.00300 0.00634
O17 -0.00072 0.00048 0.00650
O18 0.00301 -0.00189 0.00223
O19 -0.00161 0.05613 0.02866
O20 0.00987 0.00969 -0.01694
O21 0.02274 -0.01854 -0.00049
Sr1 -0.00038 -0.00313 -0.01762
Sr2 -0.00318 -0.00371 0.00028
Sn1 0.00089 -0.00485 0.01721

O4 moved by -0.00479 -0.00293 -0.01391
B1 -0.00304 0.00482 0.02205
B2 -0.00429 -0.01657 -0.00429
B3 -0.00133 0.00132 0.00806
B4 0.00116 -0.01208 -0.06479
B5 0.01150 0.00309 -0.02784
B6 0.01208 -0.01370 0.01615
B7 0.01097 0.00061 0.00593
B8 0.01549 -0.01876 -0.00728
B9 0.00895 0.00926 0.01171
B10 -0.02851 -0.01200 -0.09248
B11 -0.03808 -0.00658 -0.06856
B12 0.00113 -0.00441 0.00898
O1 0.00260 0.00173 -0.00885
O2 -0.01937 0.02182 -0.05698
O3 0.04793 -0.02093 -0.05326
O4 0.13797 0.07791 0.45892
O5 -0.00243 -0.00583 -0.01028
O6 0.03112 0.00888 -0.02907
O7 -0.03854 0.01203 -0.07359
O8 -0.05993 -0.03058 -0.01724
O9 -0.03202 0.01327 0.01626
O10 0.00296 0.00083 0.01057
O11 -0.00224 0.00454 -0.00278
O12 -0.00397 -0.00136 0.00240
O13 -0.00426 -0.00263 -0.01680
O14 0.00012 0.00165 -0.00137
O15 -0.00247 0.00258 0.00364
O16 0.00041 0.00635 -0.00526
O17 0.00204 -0.00007 -0.00825
O18 -0.00459 0.00213 -0.00457
O19 0.00184 -0.05415 -0.03309
O20 -0.01113 -0.00673 0.01855
O21 -0.02162 0.01965 0.00572
Sr1 -0.00429 0.00475 0.01726
Sr2 -0.00114 0.00491 -0.00266
Sn1 -0.00500 0.00422 -0.01691

O5 moved by 0.01500 0.00001 0.00001
B1 0.09443 0.03860 0.03678
B2 0.00246 0.00052 0.00107
B3 0.06648 -0.01563 0.00487
B4 0.00057 0.00241 0.00576
B5 -0.00467 -0.00457 0.00276
B6 -0.00662 -0.00707 0.00587
B7 -0.00128 0.00200 0.00004
B8 0.00660 -0.00403 -0.00380
B9 -0.00787 0.00198 -0.00443
B10 0.00345 -0.00584 -0.00910
B11 -0.00847 0.00078 -0.00232
B12 -0.01481 -0.00494 0.00408
O1 0.02566 0.05144 -0.00056
O2 -0.00885 -0.01071 -0.01071
O3 0.01808 0.01575 0.04539
O4 -0.00163 0.00145 0.00268
O5 -0.21662 -0.07709 -0.09839
O6 0.00567 0.00072 -0.00299
O7 0.00867 0.00368 0.01602
O8 0.00326 -0.00111 -0.00656
O9 0.00131 0.00017 0.00273
O10 0.00226 -0.00120 -0.00088
O11 -0.01142 0.00088 0.00205
O12 0.00076 0.00157 -0.00052
O13 0.01089 -0.01109 0.00535
O14 0.01798 -0.04316 0.00995
O15 -0.00109 -0.00124 0.00120
O16 0.01345 0.05588 -0.00557
O17 0.00629 0.00068 -0.00419
O18 0.00881 0.00033 -0.00111
O19 0.00219 0.00114 -0.00084
O20 -0.00031 0.00470 0.00290
O21 0.00170 -0.00072 0.00205
Sr1 -0.02400 0.00300 0.00132
Sr2 0.00421 0.00049 0.00104
Sn1 0.00248 0.00016 -0.00197

O5 moved by -0.01500 -0.00001 -0.00001
B1 -0.09669 -0.04192 -0.03883
B2 -0.00264 -0.00440 -0.00308
B3 -0.06661 0.01492 -0.00823
B4 0.00000 -0.00278 -0.00429
B5 0.00135 -0.00032 -0.00234
B6 0.00617 0.00487 -0.00418
B7 0.00407 0.00366 0.00031
B8 -0.00352 0.00444 0.00389
B9 0.00474 -0.00175 0.00512
B10 -0.00127 0.00283 0.01226
B11 0.00750 -0.00134 0.00190
B12 0.02049 0.00406 -0.00357
O1 -0.02721 -0.05611 0.00088
O2 0.01123 0.01149 0.00920
O3 -0.01392 -0.02014 -0.05012
O4 0.00035 0.00023 -0.00198
O5 0.21259 0.08341 0.10028
O6 -0.00427 0.00274 0.00523
O7 -0.00811 -0.00179 -0.01163
O8 -0.00282 -0.00034 0.00492
O9 -0.00053 0.00115 -0.00496
O10 0.00370 -0.00181 0.00026
O11 0.01050 -0.00025 0.00039
O12 -0.00254 -0.00018 -0.00008
O13 -0.00616 0.00741 -0.00862
O14 -0.01790 0.04653 -0.00575
O15 -0.00058 -0.00203 -0.00108
O16 -0.01322 -0.05208 0.00655
O17 -0.00497 -0.00024 0.00248
O18 -0.01046 -0.00014 -0.00114
O19 -0.00223 0.00174 -0.00307
O20 -0.00173 -0.00233 -0.00114
O21 -0.00056 0.00192 0.00334
Sr1 0.02053 -0.00136 -0.00182
Sr2 -0.00853 0.00069 -0.00337
Sn1 -0.00673 -0.00081 0.00227

O5 moved by 0.00025 0.01500 -0.00001
B1 0.04351 0.14180 0.05717
B2 0.01850 -0.00168 -0.00808
B3 -0.01704 0.23258 0.00460
B4 0.00730 0.00729 -0.01489
B5 -0.00210 0.00068 -0.00420
B6 0.00476 -0.04082 0.01105
B7 0.00380 -0.00102 0.00410
B8 -0.01191 0.00325 -0.01481
B9 -0.00066 -0.00484 0.00646
B10 -0.00076 -0.00549 -0.01004
B11 -0.00237 0.00232 -0.00506
B12 0.00279 -0.03923 -0.01366
O1 0.06477 0.08777 0.00117
O2 -0.02238 0.06076 0.04009
O3 0.01811 -0.00565 0.02543
O4 -0.00032 0.00034 0.00718
O5 -0.07785 -0.70741 -0.14803
O6 -0.00235 -0.00292 0.00322
O7 0.00679 -0.00397 0.00897
O8 -0.00246 -0.00613 0.00180
O9 0.00248 -0.00176 0.00700
O10 -0.00002 0.00008 0.00681
O11 -0.00948 0.04350 0.05366
O12 -0.00124 0.00068 -0.00143
O13 -0.00972 0.01955 -0.00862
O14 -0.05041 0.07276 -0.00857
O15 0.00283 0.00189 0.00042
O16 0.05166 0.09995 -0.01675
O17 -0.00218 0.00990 -0.00288
O18 0.00094 0.01067 -0.00134
O19 0.00101 0.00173 -0.00284
O20 -0.00129 0.00465 0.00092
O21 -0.00377 0.00302 0.00631
Sr1 -0.00700 0.01547 0.00264
Sr2 -0.00210 0.00227 0.00682
Sn1 -0.00183 -0.00202 0.00537

O5 moved by -0.00025 -0.01500 0.00001
B1 -0.05481 -0.15496 -0.06814
B2 -0.01831 -0.00201 0.00590
B3 0.01292 -0.19972 -0.00533
B4 -0.00677 -0.00790 0.01647
B5 -0.00122 -0.00544 0.00450
B6 -0.00522 0.03827 -0.00944
B7 -0.00107 0.00670 -0.00361
B8 0.01463 -0.00256 0.01463
B9 -0.00247 0.00496 -0.00583
B10 0.00295 0.00235 0.01300
B11 0.00140 -0.00300 0.00465
B12 0.00266 0.03807 0.01409
O1 -0.06775 -0.09280 -0.00092
O2 0.02515 -0.06095 -0.04280
O3 -0.01344 0.00217 -0.02848
O4 -0.00100 0.00139 -0.00648
O5 0.08854 0.68728 0.15468
O6 0.00377 0.00623 -0.00114
O7 -0.00640 0.00560 -0.00500
O8 0.00288 0.00472 -0.00326
O9 -0.00164 0.00299 -0.00905
O10 0.00591 -0.00310 -0.00724
O11 0.00831 -0.04164 -0.04932
O12 -0.00055 0.00064 0.00084
O13 0.01469 -0.02311 0.00551
O14 0.04931 -0.06877 0.01258
O15 -0.00444 -0.00515 -0.00026
O16 -0.04984 -0.09419 0.01736
O17 0.00344 -0.00948 0.00128
O18 -0.00256 -0.01033 -0.00104
O19 -0.00104 0.00124 -0.00105
O20 -0.00072 -0.00216 0.00084
O21 0.00496 -0.00179 -0.00102
Sr1 0.00239 -0.01370 -0.00311
Sr2 -0.00227 -0.00137 -0.00887
Sn1 -0.00238 0.00146 -0.00496

O5 moved by 0.00479 0.00293 0.01391
B1 0.07338 0.08788 0.12130
B2 0.01505 -0.00567 -0.00741
B3 0.02300 0.05081 0.06689
B4 0.00450 0.00091 -0.01127
B5 -0.00295 0.00085 -0.00873
B6 0.00422 -0.01430 0.01456
B7 0.00030 0.00071 0.00093
B8 -0.00546 -0.00399 -0.01760
B9 -0.00401 -0.00074 0.00007
B10 0.00488 -0.00932 -0.02286
B11 -0.00459 0.00577 -0.01082
B12 -0.00258 -0.01017 0.00334
O1 0.01965 0.02811 -0.01524
O2 -0.01765 0.04255 0.01644
O3 0.04697 0.02710 0.06967
O4 -0.00187 0.00158 0.01235
O5 -0.17230 -0.29147 -0.28217
O6 -0.00408 0.00054 0.00558
O7 0.01707 0.00325 0.02238
O8 -0.00285 -0.00373 0.00462
O9 0.00177 -0.00146 0.01268
O10 -0.00013 -0.00116 0.00973
O11 -0.01014 0.04985 0.03856
O12 0.00027 0.00059 0.00119
O13 0.00571 -0.00752 -0.00599
O14 0.00485 -0.01490 -0.00863
O15 0.00352 0.00177 0.00543
O16 0.01175 0.03343 -0.01883
O17 0.00132 0.00416 -0.00544
O18 0.00169 0.00302 -0.00394
O19 0.00033 -0.00051 0.00131
O20 0.00073 0.00671 0.00571
O21 -0.00258 0.00220 0.00770
Sr1 -0.01069 0.00623 0.01278
Sr2 0.00142 0.00404 -0.00346
Sn1 -0.00049 0.00281 -0.01084

O5 moved by -0.00479 -0.00293 -0.01391
B1 -0.08310 -0.10239 -0.12902
B2 -0.01509 0.00184 0.00546
B3 -0.02448 -0.04939 -0.07033
B4 -0.00406 -0.00136 0.01288
B5 -0.00032 -0.00578 0.00912
B6 -0.00481 0.01233 -0.01320
B7 0.00250 0.00501 -0.00072
B8 0.00848 0.00438 0.01773
B9 0.00088 0.00097 0.00077
B10 -0.00285 0.00644 0.02628
B11 0.00353 -0.00629 0.01050
B12 0.00810 0.00946 -0.00269
O1 -0.02100 -0.03173 0.01591
O2 0.02060 -0.04296 -0.01828
O3 -0.04474 -0.03226 -0.07586
O4 0.00067 0.00008 -0.01172
O5 0.17969 0.30862 0.28938
O6 0.00555 0.00289 -0.00352
O7 -0.01608 -0.00130 -0.01770
O8 0.00332 0.00235 -0.00617
O9 -0.00102 0.00282 -0.01502
O10 0.00604 -0.00189 -0.01033
O11 0.00893 -0.04779 -0.03527
O12 -0.00208 0.00081 -0.00171
O13 -0.00112 0.00405 0.00256
O14 -0.00445 0.01704 0.01325
O15 -0.00514 -0.00500 -0.00535
O16 -0.01194 -0.03094 0.01979
O17 -0.00003 -0.00376 0.00364
O18 -0.00325 -0.00288 0.00180
O19 -0.00037 0.00337 -0.00528
O20 -0.00279 -0.00446 -0.00397
O21 0.00377 -0.00102 -0.00235
Sr1 0.00624 -0.00472 -0.01334
Sr2 -0.00580 -0.00311 0.00165
Sn1 -0.00377 -0.00351 0.01109

O6 moved by 0.01500 0.00001 0.00001
B1 -0.00025 0.00243 0.00606
B2 0.09011 0.04669 -0.00773
B3 -0.00528 0.00297 0.01547
B4 0.01206 -0.00243 0.00596
B5 -0.00653 -0.00064 -0.00927
B6 -0.00080 -0.00406 0.00060
B7 -0.00084 0.00153 0.00006
B8 -0.02900 0.02727 -0.00420
B9 -0.00725 -0.00944 -0.00969
B10 -0.01392 0.00141 0.00375
B11 0.15373 0.03109 -0.04310
B12 0.00759 -0.00243 -0.00219
O1 -0.00370 -0.00319 -0.00149
O2 0.00019 0.00086 -0.00377
O3 0.00386 -0.00327 -0.00647
O4 0.02043 0.00357 -0.03965
O5 0.00452 -0.00267 -0.00678
O6 -0.44478 -0.17925 0.10309
O7 0.10674 -0.00559 0.00045
O8 -0.00164 -0.00235 0.00133
O9 0.01263 -0.00210 -0.00064
O10 -0.00336 0.01992 0.01363
O11 0.07411 0.05042 -0.02159
O12 0.00049 0.00093 0.00122
O13 0.00581 0.00080 0.00069
O14 -0.00221 0.00292 -0.00143
O15 0.00921 -0.00063 0.00185
O16 0.00496 0.00255 -0.00331
O17 -0.01185 -0.01149 0.01016
O18 -0.00104 0.00084 -0.00119
O19 0.01370 0.05106 -0.00872
O20 0.00313 0.00382 0.00002
O21 -0.00211 0.00087 0.00561
Sr1 0.00180 0.00132 -0.00448
Sr2 0.01156 -0.02075 0.00024
Sn1 -0.00205 -0.00304 0.00549

O6 moved by -0.01500 -0.00001 -0.00001
B1 -0.00262 -0.00206 -0.00621
B2 -0.09013 -0.04831 0.00563
B3 0.00379 -0.00250 -0.01900
B4 -0.01166 0.00200 -0.00447
B5 0.00343 -0.00438 0.00980
B6 0.00023 0.00172 0.00108
B7 0.00367 0.00418 0.00025
B8 0.03207 -0.02720 0.00410
B9 0.00389 0.00984 0.01068
B10 0.01607 -0.00438 -0.00061
B11 -0.17088 -0.04132 0.05149
B12 -0.00181 0.00149 0.00244
O1 0.00227 -0.00051 0.00183
O2 0.00223 -0.00018 0.00231
O3 0.00031 -0.00080 0.00260
O4 -0.02165 -0.00193 0.04103
O5 -0.00542 0.00364 0.00569
O6 0.46403 0.19215 -0.10981
O7 -0.10994 0.00730 0.00367
O8 0.00210 0.00097 -0.00289
O9 -0.01180 0.00353 -0.00134
O10 0.00879 -0.02343 -0.01453
O11 -0.07361 -0.04775 0.02348
O12 -0.00234 0.00045 -0.00184
O13 -0.00104 -0.00432 -0.00405
O14 0.00208 -0.00008 0.00590
O15 -0.01082 -0.00259 -0.00172
O16 -0.00458 0.00085 0.00438
O17 0.01355 0.01109 -0.01163
O18 -0.00057 -0.00061 -0.00102
O19 -0.01384 -0.04928 0.00498
O20 -0.00519 -0.00148 0.00177
O21 0.00326 0.00034 -0.00024
Sr1 -0.00655 0.00024 0.00394
Sr2 -0.01506 0.02084 -0.00246
Sn1 -0.00222 0.00242 -0.00524

O6 moved by 0.00025 0.01500 -0.00001
B1 0.00025 0.00050 -0.00010
B2 0.05325 0.22811 0.00825
B3 -0.00377 0.00772 0.01132
B4 0.00369 0.00342 0.00674
B5 -0.01293 0.00715 -0.01778
B6 0.00133 -0.00536 0.00108
B7 0.00316 -0.00180 0.00375
B8 -0.01357 0.00881 -0.00916
B9 0.00851 -0.03074 -0.02786
B10 -0.00540 0.00009 0.00185
B11 0.03568 0.09195 -0.01524
B12 -0.00690 -0.00735 0.01681
O1 0.00299 0.00831 0.00156
O2 0.00051 0.00056 -0.00199
O3 0.00360 -0.00261 -0.00394
O4 0.00735 -0.00831 -0.00899
O5 -0.00140 -0.00414 -0.00053
O6 -0.19714 -0.56135 0.06078
O7 0.01185 -0.02282 0.00350
O8 -0.00152 -0.00490 0.00312
O9 0.00667 -0.00395 0.00054
O10 0.02822 0.05553 0.04000
O11 0.05671 0.02328 -0.01445
O12 0.00254 0.00339 0.00459
O13 -0.00086 0.00423 0.00349
O14 0.00177 0.00130 -0.00266
O15 0.00510 0.01213 0.00372
O16 0.00269 0.00211 -0.00336
O17 -0.02027 0.07423 -0.03683
O18 -0.00214 0.00220 -0.00562
O19 0.05327 0.09660 -0.01458
O20 -0.00072 0.00274 -0.00170
O21 -0.00243 0.00479 -0.00426
Sr1 -0.00282 0.00646 -0.00446
Sr2 -0.01643 0.01535 -0.00461
Sn1 -0.00082 -0.00769 0.00702

O6 moved by -0.00025 -0.01500 0.00001
B1 -0.00318 -0.00029 0.00006
B2 -0.04226 -0.20417 -0.01091
B3 0.00213 -0.00704 -0.01471
B4 -0.00297 -0.00391 -0.00500
B5 0.00946 -0.01172 0.01789
B6 -0.00178 0.00298 0.00068
B7 -0.00037 0.00742 -0.00332
B8 0.01622 -0.00777 0.00902
B9 -0.01149 0.03067 0.02834
B10 0.00723 -0.00310 0.00144
B11 -0.04101 -0.09395 0.01679
B12 0.01240 0.00636 -0.01604
O1 -0.00422 -0.01188 -0.00139
O2 0.00186 0.00017 0.00040
O3 0.00062 -0.00150 -0.00010
O4 -0.00800 0.01012 0.00892
O5 0.00045 0.00508 -0.00039
O6 0.18878 0.53725 -0.05944
O7 -0.00993 0.02451 0.00064
O8 0.00192 0.00340 -0.00462
O9 -0.00578 0.00507 -0.00276
O10 -0.02164 -0.05720 -0.03931
O11 -0.05580 -0.02200 0.01677
O12 -0.00427 -0.00201 -0.00507
O13 0.00545 -0.00760 -0.00687
O14 -0.00179 0.00146 0.00701
O15 -0.00678 -0.01552 -0.00350
O16 -0.00229 0.00126 0.00439
O17 0.02093 -0.07155 0.03379
O18 0.00048 -0.00194 0.00323
O19 -0.05491 -0.09559 0.01153
O20 -0.00126 -0.00025 0.00342
O21 0.00353 -0.00349 0.00961
Sr1 -0.00179 -0.00481 0.00386
Sr2 0.01346 -0.01552 0.00244
Sn1 -0.00336 0.00701 -0.00678

O6 moved by 0.00479 0.00293 0.01391
B1 -0.00010 -0.00135 -0.00858
B2 0.02770 0.05520 0.06626
B3 0.00146 0.00442 0.00152
B4 -0.00132 0.00019 -0.01146
B5 -0.01022 0.00031 -0.01482
B6 -0.00084 -0.00018 -0.00323
B7 -0.00190 0.00222 -0.00639
B8 -0.00671 0.00961 0.00939
B9 -0.00794 -0.00223 0.00394
B10 0.01049 -0.00257 -0.00297
B11 0.01737 0.01721 0.05927
B12 0.00185 -0.00043 -0.00467
O1 -0.00331 0.00036 0.00416
O2 0.00038 -0.00010 0.00506
O3 0.00062 -0.00015 0.00675
O4 -0.04051 -0.00561 0.03357
O5 -0.00286 0.00069 0.00294
O6 -0.08219 -0.11065 -0.13505
O7 0.04522 -0.00488 -0.01320
O8 0.00189 0.00000 0.00812
O9 0.00821 0.00050 -0.00286
O10 0.02073 0.05499 0.01665
O11 0.00676 0.00179 -0.01400
O12 0.00189 0.00114 0.00549
O13 0.00488 -0.00060 -0.00105
O14 -0.00206 0.00005 0.00548
O15 0.00195 -0.00004 -0.00370
O16 0.00156 -0.00038 0.00109
O17 0.00250 -0.02669 -0.00205
O18 0.00050 0.00043 0.00383
O19 0.00846 0.01843 -0.02100
O20 -0.00286 -0.00062 0.00222
O21 0.00238 -0.00389 0.01060
Sr1 -0.00388 -0.00005 -0.00894
Sr2 -0.00122 -0.00455 0.00839
Sn1 0.00113 -0.00263 -0.00077

O6 moved by -0.00479 -0.00293 -0.01391
B1 -0.00284 0.00168 0.00850
B2 -0.02756 -0.05862 -0.06999
B3 -0.00305 -0.00399 -0.00520
B4 0.00198 -0.00057 0.01301
B5 0.00690 -0.00522 0.01526
B6 0.00033 -0.00218 0.00486
B7 0.00465 0.00344 0.00674
B8 0.00960 -0.00909 -0.00926
B9 0.00472 0.00243 -0.00328
B10 -0.00844 -0.00044 0.00623
B11 -0.01704 -0.01776 -0.06077
B12 0.00390 -0.00055 0.00499
O1 0.00197 -0.00414 -0.00387
O2 0.00202 0.00079 -0.00657
O3 0.00359 -0.00394 -0.01072
O4 0.03866 0.00715 -0.03259
O5 0.00199 0.00030 -0.00393
O6 0.08279 0.11253 0.13919
O7 -0.04471 0.00678 0.01768
O8 -0.00150 -0.00144 -0.00975
O9 -0.00727 0.00086 0.00071
O10 -0.01459 -0.05680 -0.01708
O11 -0.00773 -0.00093 0.01680
O12 -0.00367 0.00024 -0.00609
O13 -0.00016 -0.00288 -0.00220
O14 0.00203 0.00283 -0.00106
O15 -0.00357 -0.00321 0.00378
O16 -0.00123 0.00381 0.00004
O17 -0.00112 0.02698 0.00069
O18 -0.00213 -0.00020 -0.00606
O19 -0.00841 -0.01534 0.01734
O20 0.00083 0.00299 -0.00048
O21 -0.00123 0.00499 -0.00510
Sr1 -0.00107 0.00158 0.00780
Sr2 -0.00325 0.00589 -0.01079
Sn1 -0.00538 0.00197 0.00118

O7 moved by 0.01500 0.00001 0.00001
B1 -0.00294 -0.00571 -0.00297
B2 -0.02854 -0.03201 0.00952
B3 -0.00262 0.00144 -0.01740
B4 -0.01051 -0.00017 -0.00615
B5 -0.01762 0.00627 0.00300
B6 0.00042 0.00252 0.00158
B7 -0.00099 0.00460 0.00003
B8 0.11936 -0.07585 -0.02844
B9 0.00825 0.01329 0.00732
B10 0.02089 -0.00860 0.00724
B11 0.16783 -0.04056 0.06581
B12 -0.00074 0.00008 0.00257
O1 0.00224 -0.00147 -0.00002
O2 0.00181 0.00001 0.00260
O3 0.00017 -0.00085 -0.00154
O4 0.00805 -0.00147 0.03896
O5 0.00792 0.00693 0.01301
O6 0.11081 0.01078 0.01053
O7 -0.50376 0.24180 -0.06184
O8 0.00655 0.00145 -0.00386
O9 0.03159 -0.02800 -0.05574
O10 0.01010 0.00126 0.00039
O11 0.06833 -0.04062 0.01003
O12 0.00001 -0.00403 -0.00288
O13 -0.00159 -0.00446 -0.00477
O14 0.00339 0.00063 0.00479
O15 -0.01935 -0.00649 0.00075
O16 -0.00285 -0.00152 0.00428
O17 0.00712 0.00244 -0.00472
O18 -0.00031 -0.00081 -0.00174
O19 0.01588 -0.04983 0.01047
O20 -0.00357 0.00291 -0.00066
O21 0.00388 -0.00119 0.00408
Sr1 0.00465 -0.00066 0.00060
Sr2 -0.00656 0.00498 0.00006
Sn1 0.00273 0.00287 -0.00490

O7 moved by -0.01500 -0.00001 -0.00001
B1 -0.00001 0.00603 0.00290
B2 0.02856 0.02784 -0.01154
B3 0.00089 -0.00094 0.01390
B4 0.01113 -0.00028 0.00767
B5 0.01422 -0.01106 -0.00265
B6 -0.00093 -0.00482 0.00004
B7 0.00375 0.00108 0.00031
B8 -0.11970 0.08370 0.03149
B9 -0.01108 -0.01291 -0.00670
B10 -0.01875 0.00560 -0.00394
B11 -0.15327 0.03161 -0.05584
B12 0.00644 -0.00104 -0.00205
O1 -0.00358 -0.00220 0.00026
O2 0.00061 0.00066 -0.00410
O3 0.00400 -0.00324 -0.00239
O4 -0.00970 0.00317 -0.03814
O5 -0.00885 -0.00600 -0.01425
O6 -0.10583 -0.00735 -0.00805
O7 0.49041 -0.23859 0.05174
O8 -0.00614 -0.00290 0.00231
O9 -0.03071 0.02972 0.05443
O10 -0.00415 -0.00425 -0.00086
O11 -0.07051 0.04318 -0.00779
O12 -0.00178 0.00543 0.00231
O13 0.00624 0.00108 0.00155
O14 -0.00343 0.00219 -0.00041
O15 0.01778 0.00214 -0.00100
O16 0.00328 0.00488 -0.00311
O17 -0.00594 -0.00190 0.00295
O18 -0.00135 0.00106 -0.00052
O19 -0.01597 0.05172 -0.01400
O20 0.00153 -0.00054 0.00239
O21 -0.00275 0.00240 0.00132
Sr1 -0.00909 0.00220 -0.00126
Sr2 0.00158 -0.00423 -0.00231
Sn1 -0.00689 -0.00349 0.00532

O7 moved by 0.00025 0.01500 -0.00001
B1 -0.00152 0.00031 -0.00146
B2 0.01071 0.00444 -0.00996
B3 0.00070 0.00662 0.00991
B4 0.00366 -0.00026 0.00343
B5 0.00596 -0.00786 -0.00255
B6 -0.00229 -0.00782 -0.00321
B7 0.00138 0.00027 0.00096
B8 -0.08139 0.18938 0.06198
B9 -0.01927 -0.03593 0.00290
B10 -0.00779 0.00667 0.00020
B11 -0.03052 0.08920 -0.01491
B12 0.00361 -0.00445 0.00225
O1 -0.00041 0.00038 0.00146
O2 0.00110 0.00132 -0.00066
O3 0.00403 -0.00216 -0.00008
O4 -0.00397 -0.00839 -0.00815
O5 0.00249 -0.00422 0.00232
O6 -0.00452 -0.02176 0.00204
O7 0.23848 -0.41963 -0.06716
O8 -0.00414 -0.00230 0.00106
O9 -0.01911 0.00098 0.02923
O10 -0.00013 0.00163 0.00034
O11 -0.04718 0.01946 -0.00722
O12 -0.00136 0.00295 0.00154
O13 0.00410 0.01349 0.00557
O14 -0.00187 0.00140 -0.00012
O15 0.00062 0.08560 0.02614
O16 0.00066 0.00670 -0.00522
O17 0.00041 0.00773 -0.00091
O18 -0.00087 0.00162 -0.00102
O19 -0.04208 0.07184 -0.02163
O20 0.00018 0.00190 -0.00137
O21 0.00024 0.00095 0.00045
Sr1 -0.00335 0.00678 -0.00268
Sr2 0.00169 0.00111 -0.00104
Sn1 -0.00823 -0.00801 -0.00240

O7 moved by -0.00025 -0.01500 0.00001
B1 -0.00141 -0.00007 0.00139
B2 -0.01053 -0.00785 0.00771
B3 -0.00229 -0.00598 -0.01335
B4 -0.00293 -0.00025 -0.00179
B5 -0.00934 0.00310 0.00288
B6 0.00181 0.00542 0.00501
B7 0.00144 0.00540 -0.00059
B8 0.07173 -0.17367 -0.05464
B9 0.01590 0.03595 -0.00201
B10 0.00972 -0.00970 0.00309
B11 0.03203 -0.09034 0.01569
B12 0.00206 0.00344 -0.00172
O1 -0.00091 -0.00400 -0.00121
O2 0.00127 -0.00057 -0.00093
O3 0.00017 -0.00191 -0.00384
O4 0.00230 0.01021 0.00815
O5 -0.00326 0.00523 -0.00317
O6 0.00472 0.02505 -0.00005
O7 -0.22605 0.40616 0.06222
O8 0.00456 0.00084 -0.00260
O9 0.02011 -0.00030 -0.03145
O10 0.00606 -0.00475 -0.00087
O11 0.04496 -0.01820 0.00979
O12 -0.00046 -0.00163 -0.00212
O13 0.00059 -0.01725 -0.00920
O14 0.00179 0.00141 0.00451
O15 -0.00236 -0.08627 -0.02495
O16 -0.00033 -0.00332 0.00619
O17 0.00098 -0.00727 -0.00085
O18 -0.00076 -0.00138 -0.00128
O19 0.04350 -0.07018 0.01836
O20 -0.00220 0.00052 0.00316
O21 0.00087 0.00033 0.00492
Sr1 -0.00128 -0.00513 0.00222
Sr2 -0.00637 -0.00043 -0.00120
Sn1 0.00393 0.00736 0.00253

O7 moved by 0.00479 0.00293 0.01391
B1 -0.00357 -0.00842 -0.01012
B2 -0.01085 -0.01033 0.01017
B3 -0.00758 0.00554 -0.00760
B4 -0.01720 0.00404 -0.01172
B5 0.00729 -0.01282 -0.00137
B6 -0.00012 0.00557 -0.00545
B7 0.00243 0.00357 -0.00556
B8 -0.00284 0.06632 0.10067
B9 -0.00204 0.00007 0.01526
B10 0.01117 -0.00006 -0.01357
B11 0.10302 -0.01315 0.11931
B12 0.00112 0.00013 -0.00071
O1 0.00029 -0.00067 0.00153
O2 0.00295 -0.00255 0.00982
O3 0.00190 0.00094 0.00997
O4 0.04487 -0.00876 0.07353
O5 0.01531 0.00783 0.01839
O6 0.03260 0.00135 -0.01114
O7 -0.16806 -0.06038 -0.32631
O8 0.00160 0.00210 0.00645
O9 -0.04420 0.02809 0.03328
O10 0.00286 0.00057 -0.00560
O11 0.03571 -0.02413 -0.00581
O12 -0.00117 0.00312 0.00350
O13 0.00095 0.00616 -0.00092
O14 0.00185 -0.00074 0.00483
O15 -0.00642 0.02981 -0.00479
O16 0.00205 -0.00552 0.00948
O17 0.00283 -0.00159 -0.00517
O18 -0.00157 -0.00009 0.00336
O19 0.00385 -0.01116 -0.01388
O20 -0.00410 -0.00230 0.00422
O21 0.00364 -0.00236 0.00428
Sr1 -0.00072 -0.00031 0.00031
Sr2 -0.00462 0.00060 0.00817
Sn1 -0.00319 -0.00056 -0.00680

O7 moved by -0.00479 -0.00293 -0.01391
B1 0.00067 0.00879 0.00999
B2 0.01073 0.00652 -0.01217
B3 0.00596 -0.00510 0.00381
B4 0.01746 -0.00441 0.01323
B5 -0.01074 0.00795 0.00186
B6 -0.00044 -0.00791 0.00707
B7 0.00033 0.00213 0.00592
B8 0.00504 -0.06541 -0.10194
B9 -0.00106 0.00023 -0.01467
B10 -0.00874 -0.00301 0.01696
B11 -0.09504 0.00774 -0.11715
B12 0.00456 -0.00108 0.00111
O1 -0.00164 -0.00305 -0.00120
O2 -0.00051 0.00319 -0.01120
O3 0.00223 -0.00503 -0.01398
O4 -0.04461 0.01009 -0.07007
O5 -0.01673 -0.00697 -0.01992
O6 -0.03107 0.00206 0.01300
O7 0.16042 0.06688 0.32806
O8 -0.00108 -0.00346 -0.00800
O9 0.04412 -0.02652 -0.03524
O10 0.00309 -0.00359 0.00497
O11 -0.03680 0.02526 0.00867
O12 -0.00060 -0.00177 -0.00413
O13 0.00377 -0.00977 -0.00237
O14 -0.00189 0.00359 -0.00038
O15 0.00461 -0.03310 0.00456
O16 -0.00174 0.00902 -0.00848
O17 -0.00156 0.00198 0.00351
O18 -0.00005 0.00031 -0.00561
O19 -0.00405 0.01394 0.00991
O20 0.00202 0.00467 -0.00249
O21 -0.00243 0.00352 0.00108
Sr1 -0.00342 0.00184 -0.00149
Sr2 0.00022 0.00051 -0.01048
Sn1 -0.00100 -0.00008 0.00727

O8 moved by 0.01500 0.00001 0.00001
B1 -0.01632 0.00821 0.00225
B2 0.00144 -0.00068 0.00152
B3 -0.00290 0.00309 0.00097
B4 0.10937 0.08492 0.00848
B5 0.09936 0.05366 -0.05280
B6 0.01382 -0.00892 0.00851
B7 0.00763 -0.01368 -0.00115
B8 -0.00285 -0.00601 0.01699
B9 -0.00232 -0.00295 0.00083
B10 -0.02705 0.01088 0.00462
B11 0.00268 -0.00076 -0.01857
B12 0.00026 -0.00188 -0.00035
O1 0.00347 -0.00204 -0.00145
O2 0.02665 0.04362 -0.03497
O3 0.02030 -0.00539 0.00250
O4 0.05530 0.02697 0.04028
O5 0.00259 -0.00223 -0.00426
O6 -0.00113 0.00004 0.00389
O7 0.00661 -0.00356 0.00221
O8 -0.35383 -0.27373 0.07710
O9 0.05389 0.00084 -0.05742
O10 -0.01048 -0.00597 -0.00108
O11 -0.00095 0.00048 -0.00205
O12 0.02911 0.06330 -0.00360
O13 0.00003 -0.00159 -0.00443
O14 0.00266 0.00190 0.00147
O15 0.00377 0.00375 -0.00025
O16 -0.00233 0.00637 -0.00110
O17 0.00039 0.00152 -0.00176
O18 -0.00327 0.00030 0.00169
O19 -0.00037 0.00466 0.00224
O20 0.01111 0.00385 -0.00129
O21 -0.01876 0.00501 0.00406
Sr1 0.00784 0.00550 0.00757
Sr2 -0.00152 0.00068 0.00143
Sn1 -0.01419 -0.00021 -0.00209

O8 moved by -0.01500 -0.00001 -0.00001
B1 0.01340 -0.00785 -0.00248
B2 -0.00149 -0.00334 -0.00375
B3 0.00128 -0.00266 -0.00456
B4 -0.11163 -0.09359 -0.00790
B5 -0.09987 -0.05286 0.04776
B6 -0.01446 0.00661 -0.00684
B7 -0.00458 0.01935 0.00154
B8 0.00587 0.00637 -0.01691
B9 -0.00085 0.00318 -0.00010
B10 0.02924 -0.01382 -0.00142
B11 -0.00384 0.00019 0.01832
B12 0.00546 0.00093 0.00080
O1 -0.00483 -0.00166 0.00176
O2 -0.02442 -0.04399 0.03422
O3 -0.01580 0.00130 -0.00630
O4 -0.05764 -0.02620 -0.04079
O5 -0.00350 0.00323 0.00334
O6 0.00261 0.00342 -0.00178
O7 -0.00608 0.00535 0.00182
O8 0.35394 0.27530 -0.07144
O9 -0.05208 0.00050 0.05376
O10 0.01635 0.00260 0.00125
O11 0.00001 0.00051 0.00485
O12 -0.03069 -0.06080 0.00282
O13 0.00467 -0.00189 0.00111
O14 -0.00273 0.00093 0.00295
O15 -0.00539 -0.00698 0.00037
O16 0.00273 -0.00304 0.00219
O17 0.00094 -0.00109 0.00008
O18 0.00160 -0.00003 -0.00397
O19 0.00039 -0.00181 -0.00620
O20 -0.01324 -0.00147 0.00305
O21 0.02002 -0.00301 0.00149
Sr1 -0.01247 -0.00383 -0.00775
Sr2 -0.00272 0.00054 -0.00378
Sn1 0.00982 -0.00047 0.00245

O8 moved by 0.00025 0.01500 -0.00001
B1 -0.01428 0.01301 0.00749
B2 0.00324 0.01077 0.01082
B3 -0.00164 0.00235 0.00007
B4 0.07576 0.19052 0.02439
B5 0.05471 0.11652 -0.05925
B6 0.00913 -0.01481 0.01454
B7 0.03077 -0.03315 0.00284
B8 -0.00164 0.00239 0.00105
B9 -0.00013 -0.00395 0.00358
B10 -0.01095 -0.00026 0.00231
B11 0.00155 -0.00224 -0.01308
B12 0.00425 -0.00569 0.00407
O1 0.00379 -0.00164 -0.00405
O2 0.04428 0.04334 -0.04256
O3 0.00662 -0.00516 -0.00132
O4 0.03167 0.00434 0.02196
O5 -0.00074 -0.00496 -0.00260
O6 -0.00098 -0.00244 0.00330
O7 0.00250 -0.00075 0.00467
O8 -0.27532 -0.52702 0.07953
O9 0.00388 -0.01162 -0.00093
O10 0.00073 0.01231 -0.05487
O11 0.00212 -0.00236 -0.00320
O12 0.05213 0.08473 -0.00730
O13 -0.00014 -0.00068 -0.00673
O14 0.00009 0.00332 0.00372
O15 -0.00053 -0.00227 -0.00281
O16 -0.00093 0.01014 -0.00049
O17 -0.00183 0.00215 -0.00642
O18 -0.00690 0.00954 -0.00480
O19 0.00072 0.00598 -0.00167
O20 -0.00295 0.01852 0.00023
O21 -0.00292 0.09335 0.02440
Sr1 0.00320 0.00813 0.00485
Sr2 -0.00097 -0.00279 -0.00180
Sn1 -0.00827 -0.00968 0.00004

O8 moved by -0.00025 -0.01500 0.00001
B1 0.01150 -0.01299 -0.00760
B2 -0.00327 -0.01461 -0.01298
B3 0.00006 -0.00180 -0.00369
B4 -0.09024 -0.21109 -0.02682
B5 -0.05172 -0.11630 0.05222
B6 -0.00976 0.01256 -0.01302
B7 -0.02825 0.03887 -0.00261
B8 0.00463 -0.00177 -0.00127
B9 -0.00303 0.00419 -0.00288
B10 0.01325 -0.00296 0.00096
B11 -0.00250 0.00161 0.01273
B12 0.00139 0.00474 -0.00367
O1 -0.00519 -0.00199 0.00438
O2 -0.04322 -0.04359 0.04231
O3 -0.00263 0.00113 -0.00268
O4 -0.03315 -0.00232 -0.02142
O5 -0.00009 0.00597 0.00154
O6 0.00240 0.00587 -0.00121
O7 -0.00206 0.00260 -0.00050
O8 0.28512 0.54311 -0.06939
O9 -0.00380 0.01286 -0.00053
O10 0.00522 -0.01573 0.05379
O11 -0.00299 0.00328 0.00601
O12 -0.05205 -0.08198 0.00638
O13 0.00486 -0.00277 0.00346
O14 -0.00014 -0.00054 0.00074
O15 -0.00115 -0.00107 0.00291
O16 0.00128 -0.00682 0.00166
O17 0.00314 -0.00173 0.00472
O18 0.00536 -0.00940 0.00266
O19 -0.00077 -0.00306 -0.00228
O20 0.00097 -0.01596 0.00149
O21 0.00393 -0.09489 -0.02005
Sr1 -0.00782 -0.00663 -0.00527
Sr2 -0.00335 0.00394 -0.00045
Sn1 0.00409 0.00921 0.00033

O8 moved by 0.00479 0.00293 0.01391
B1 0.00134 0.00214 -0.00048
B2 -0.00246 -0.00988 -0.01767
B3 0.00241 -0.00275 -0.00894
B4 0.05630 0.08669 0.09199
B5 -0.00414 -0.01236 0.11098
B6 -0.00080 -0.00151 -0.00141
B7 0.01192 -0.00619 0.01019
B8 0.00195 0.00187 -0.00820
B9 -0.00424 0.00032 -0.00661
B10 -0.01012 0.00104 0.02297
B11 0.00122 -0.00278 -0.01616
B12 0.00305 0.00023 -0.00492
O1 -0.00053 -0.00375 0.00259
O2 -0.01433 -0.01735 -0.00382
O3 0.01032 -0.00376 -0.00923
O4 0.05396 0.02387 0.02008
O5 -0.00490 0.00099 0.00462
O6 0.00177 0.00394 0.00995
O7 -0.00020 0.00094 0.01054
O8 -0.09715 -0.12273 -0.29686
O9 -0.02346 -0.00172 0.00851
O10 -0.00485 -0.03896 0.04838
O11 -0.00282 0.00232 0.00881
O12 0.01722 0.03600 -0.01782
O13 0.00287 -0.00285 0.00358
O14 0.00150 0.00294 0.00206
O15 -0.00176 -0.00416 0.00182
O16 -0.00280 0.00535 0.00295
O17 0.00300 0.00016 0.00622
O18 0.00009 -0.00381 -0.00220
O19 0.00130 0.00432 0.00196
O20 0.00403 0.00820 -0.00437
O21 -0.00557 0.04288 -0.00416
Sr1 0.01467 0.01004 0.03202
Sr2 0.00029 0.00131 -0.00744
Sn1 -0.00908 -0.00104 0.01006

O8 moved by -0.00479 -0.00293 -0.01391
B1 -0.00429 -0.00181 0.00046
B2 0.00238 0.00592 0.01551
B3 -0.00399 0.00321 0.00532
B4 -0.05806 -0.09201 -0.08855
B5 0.00254 0.00884 -0.10959
B6 0.00028 -0.00087 0.00314
B7 -0.00914 0.01189 -0.00972
B8 0.00105 -0.00139 0.00801
B9 0.00111 -0.00009 0.00724
B10 0.01243 -0.00411 -0.01976
B11 -0.00217 0.00224 0.01574
B12 0.00264 -0.00120 0.00539
O1 -0.00079 0.00005 -0.00231
O2 0.01651 0.01790 0.00241
O3 -0.00605 -0.00033 0.00522
O4 -0.05674 -0.02279 -0.01962
O5 0.00396 -0.00003 -0.00560
O6 -0.00030 -0.00049 -0.00775
O7 0.00062 0.00092 -0.00628
O8 0.09780 0.12368 0.28912
O9 0.02418 0.00307 -0.01024
O10 0.01105 0.03699 -0.04948
O11 0.00194 -0.00136 -0.00597
O12 -0.01889 -0.03439 0.01701
O13 0.00181 -0.00064 -0.00688
O14 -0.00152 -0.00009 0.00232
O15 0.00010 0.00088 -0.00161
O16 0.00312 -0.00187 -0.00184
O17 -0.00169 0.00029 -0.00789
O18 -0.00171 0.00399 -0.00010
O19 -0.00134 -0.00145 -0.00583
O20 -0.00611 -0.00589 0.00613
O21 0.00688 -0.04187 0.00984
Sr1 -0.01781 -0.00759 -0.02918
Sr2 -0.00459 -0.00010 0.00504
Sn1 0.00478 0.00044 -0.00970

O9 moved by 0.01500 0.00001 0.00001
B1 -0.00989 0.00192 -0.00596
B2 -0.00699 -0.00996 -0.01881
B3 0.00147 -0.00421 -0.00765
B4 -0.02493 -0.01608 -0.01457
B5 0.02961 0.01085 0.02238
B6 -0.00036 0.00068 0.00361
B7 0.00880 0.01109 -0.00069
B8 0.08915 -0.01662 -0.01357
B9 -0.01233 -0.00032 0.00637
B10 0.07895 -0.01035 -0.00871
B11 -0.01756 0.00531 0.00698
B12 0.00395 0.00173 0.00000
O1 -0.00075 -0.00458 0.00320
O2 0.00541 0.00222 -0.00154
O3 0.00931 -0.00414 0.02990
O4 0.06025 -0.02112 0.01955
O5 0.00047 0.00255 0.00028
O6 0.01285 0.00772 0.00386
O7 0.03131 -0.01938 -0.05245
O8 0.05276 0.00231 -0.04472
O9 -0.37094 0.10938 0.05998
O10 0.05742 -0.04134 0.01915
O11 -0.00643 -0.00215 0.02816
O12 -0.01019 -0.02137 -0.01102
O13 0.00222 -0.00143 -0.00678
O14 0.00057 0.00131 0.00409
O15 0.02196 0.03979 -0.03063
O16 -0.00107 0.00126 0.00079
O17 0.00458 -0.00171 0.00199
O18 -0.00156 -0.00169 -0.00227
O19 0.00521 -0.00224 -0.00247
O20 -0.01176 -0.02086 0.01119
O21 0.00794 0.00194 0.00285
Sr1 -0.00123 0.00033 0.00647
Sr2 0.00379 0.00008 -0.00499
Sn1 -0.01195 -0.00099 -0.00396

O9 moved by -0.01500 -0.00001 -0.00001
B1 0.00701 -0.00163 0.00587
B2 0.00679 0.00615 0.01682
B3 -0.00303 0.00463 0.00394
B4 0.02540 0.01569 0.01591
B5 -0.03877 -0.01094 -0.01889
B6 -0.00018 -0.00299 -0.00196
B7 -0.00610 -0.00530 0.00100
B8 -0.08544 0.01741 0.01152
B9 0.00921 0.00066 -0.00575
B10 -0.07360 0.00359 0.01563
B11 0.01672 -0.00590 -0.00716
B12 0.00170 -0.00269 0.00045
O1 -0.00059 0.00089 -0.00289
O2 -0.00302 -0.00156 0.00010
O3 -0.00531 0.00004 -0.03376
O4 -0.05957 0.02191 -0.01843
O5 -0.00138 -0.00155 -0.00125
O6 -0.01156 -0.00432 -0.00190
O7 -0.03097 0.02091 0.05567
O8 -0.05319 -0.00354 0.04438
O9 0.37454 -0.10977 -0.06627
O10 -0.05269 0.03965 -0.02020
O11 0.00563 0.00304 -0.02525
O12 0.00865 0.02229 0.01020
O13 0.00248 -0.00204 0.00345
O14 -0.00061 0.00152 0.00036
O15 -0.02386 -0.04263 0.03038
O16 0.00141 0.00212 0.00033
O17 -0.00329 0.00214 -0.00370
O18 -0.00005 0.00189 -0.00001
O19 -0.00529 0.00509 -0.00150
O20 0.00941 0.02358 -0.00967
O21 -0.00670 -0.00091 0.00262
Sr1 -0.00337 0.00126 -0.00698
Sr2 -0.00818 0.00103 0.00265
Sn1 0.00782 0.00022 0.00427

O9 moved by 0.00025 0.01500 -0.00001
B1 0.00003 -0.00213 0.00495
B2 0.00413 0.00949 0.00773
B3 -0.00264 0.00523 0.00362
B4 0.00597 0.00082 0.00852
B5 0.00408 0.04838 -0.02391
B6 0.00098 -0.00224 0.00331
B7 -0.01403 -0.02110 0.01055
B8 -0.01290 0.07506 -0.01804
B9 -0.00765 -0.01044 0.00858
B10 -0.00870 0.05214 0.00446
B11 0.00775 -0.00732 -0.00291
B12 0.00130 -0.00339 0.00346
O1 0.00058 0.00014 -0.00035
O2 -0.00051 0.00131 -0.00340
O3 -0.00069 -0.01044 -0.01073
O4 -0.02540 0.00472 -0.00494
O5 -0.00092 -0.00184 -0.00213
O6 -0.00189 -0.00265 0.00282
O7 -0.02807 0.00189 0.04023
O8 0.00146 -0.01289 -0.00173
O9 0.10416 -0.33004 0.07887
O10 -0.04273 0.01850 -0.01197
O11 -0.00250 -0.00343 -0.01965
O12 -0.00979 0.06340 0.03523
O13 0.00137 0.00114 -0.00581
O14 -0.00058 0.00191 0.00026
O15 0.04568 0.04340 -0.04214
O16 0.00096 0.00153 0.00005
O17 0.00219 0.00047 -0.00606
O18 0.00089 0.00475 -0.00147
O19 0.00061 0.01079 0.00003
O20 -0.01726 0.07657 -0.03642
O21 0.00209 0.00812 -0.00196
Sr1 -0.00204 0.00243 -0.00253
Sr2 -0.00503 -0.01026 -0.00656
Sn1 -0.00088 -0.01409 -0.00994

O9 moved by -0.00025 -0.01500 0.00001
B1 -0.00289 0.00241 -0.00500
B2 -0.00428 -0.01326 -0.00976
B3 0.00104 -0.00479 -0.00732
B4 -0.00539 -0.00136 -0.00702
B5 -0.01140 -0.05052 0.02577
B6 -0.00145 -0.00010 -0.00165
B7 0.01690 0.02674 -0.01015
B8 0.01568 -0.07429 0.01679
B9 0.00459 0.01064 -0.00793
B10 0.01376 -0.05732 0.00190
B11 -0.00867 0.00665 0.00259
B12 0.00434 0.00242 -0.00304
O1 -0.00191 -0.00379 0.00060
O2 0.00290 -0.00058 0.00188
O3 0.00471 0.00652 0.00641
O4 0.02420 -0.00285 0.00561
O5 0.00003 0.00283 0.00114
O6 0.00333 0.00608 -0.00070
O7 0.02859 0.00031 -0.03619
O8 -0.00070 0.01150 -0.00009
O9 -0.10280 0.33015 -0.08505
O10 0.04783 -0.02139 0.01121
O11 0.00171 0.00414 0.02261
O12 0.00741 -0.06102 -0.03471
O13 0.00331 -0.00460 0.00250
O14 0.00055 0.00090 0.00420
O15 -0.04626 -0.04605 0.04127
O16 -0.00063 0.00186 0.00108
O17 -0.00083 -0.00004 0.00433
O18 -0.00255 -0.00445 -0.00070
O19 -0.00066 -0.00785 -0.00396
O20 0.01584 -0.07606 0.03935
O21 -0.00106 -0.00693 0.00739
Sr1 -0.00254 -0.00081 0.00203
Sr2 0.00075 0.01134 0.00428
Sn1 -0.00344 0.01351 0.01030

O9 moved by 0.00479 0.00293 0.01391
B1 -0.01395 0.00556 -0.02106
B2 -0.01281 0.00149 -0.00045
B3 0.00256 -0.01038 -0.02396
B4 0.00011 0.00784 0.00147
B5 0.02163 -0.00632 0.07711
B6 0.00047 0.00230 -0.00758
B7 0.00539 -0.00468 -0.00163
B8 0.01528 -0.00411 0.07599
B9 -0.00096 0.00416 -0.00579
B10 0.01336 0.00836 0.07913
B11 0.00880 -0.00586 0.02340
B12 0.00192 0.00491 -0.00757
O1 -0.00127 -0.00760 0.00988
O2 0.00454 -0.00462 0.00458
O3 0.04784 -0.01569 0.08262
O4 0.01570 -0.00781 -0.01221
O5 0.00334 0.00807 0.01050
O6 0.00433 0.00428 0.00008
O7 -0.04611 0.02359 0.03791
O8 -0.03441 -0.00149 0.01176
O9 -0.04235 0.04629 -0.41625
O10 0.03359 -0.02571 -0.00783
O11 0.01101 -0.01350 0.05935
O12 -0.01290 0.04489 0.01537
O13 0.00273 -0.00159 0.00382
O14 0.00361 0.00105 0.01053
O15 -0.01614 -0.01923 -0.00308
O16 -0.00314 0.00007 0.00703
O17 0.00192 -0.00317 0.00438
O18 -0.00140 0.00106 0.00578
O19 -0.00123 0.00135 -0.00687
O20 0.00391 -0.02469 -0.00167
O21 0.00047 0.00167 -0.00138
Sr1 0.00097 -0.00183 -0.01352
Sr2 -0.00400 -0.00539 -0.00140
Sn1 -0.01276 -0.00332 0.01155

O9 moved by -0.00479 -0.00293 -0.01391
B1 0.01096 -0.00516 0.02104
B2 0.01286 -0.00546 -0.00192
B3 -0.00424 0.01091 0.02053
B4 0.00029 -0.00838 0.00013
B5 -0.02604 0.00204 -0.07601
B6 -0.00101 -0.00468 0.00927
B7 -0.00267 0.01048 0.00203
B8 -0.00828 0.00735 -0.08455
B9 -0.00209 -0.00387 0.00637
B10 -0.00709 -0.01586 -0.07129
B11 -0.00981 0.00534 -0.02393
B12 0.00384 -0.00586 0.00805
O1 -0.00010 0.00385 -0.00954
O2 -0.00206 0.00530 -0.00615
O3 -0.04223 0.01109 -0.08389
O4 -0.01708 0.00951 0.01274
O5 -0.00417 -0.00709 -0.01148
O6 -0.00302 -0.00087 0.00201
O7 0.04750 -0.02201 -0.03434
O8 0.03478 0.00004 -0.01372
O9 0.03551 -0.04414 0.41728
O10 -0.02766 0.02284 0.00760
O11 -0.01232 0.01519 -0.05847
O12 0.01076 -0.04302 -0.01594
O13 0.00198 -0.00191 -0.00709
O14 -0.00374 0.00180 -0.00623
O15 0.01398 0.01536 0.00391
O16 0.00355 0.00334 -0.00598
O17 -0.00067 0.00362 -0.00602
O18 -0.00023 -0.00084 -0.00810
O19 0.00117 0.00148 0.00296
O20 -0.00611 0.02727 0.00306
O21 0.00072 -0.00038 0.00673
Sr1 -0.00552 0.00344 0.01313
Sr2 -0.00029 0.00660 -0.00105
Sn1 0.00852 0.00258 -0.01116

O10 moved by 0.01500 0.00001 0.00001
B1 -0.00084 0.00228 -0.00141
B2 0.07172 -0.00107 0.01509
B3 0.00245 0.00081 0.01194
B4 0.00338 0.00019 0.00133
B5 0.10612 -0.03287 0.06800
B6 -0.00090 -0.00209 -0.00092
B7 0.00270 -0.01220 -0.00335
B8 -0.01447 -0.00172 0.01117
B9 -0.01287 0.00377 -0.00052
B10 -0.00946 0.00792 -0.01284
B11 -0.00936 0.00046 0.00321
B12 0.00934 0.00310 -0.01033
O1 -0.00323 -0.00426 0.00175
O2 0.00044 -0.00134 0.00006
O3 0.00507 -0.00105 0.00111
O4 0.00667 0.00090 -0.00216
O5 -0.00116 -0.00245 -0.00293
O6 -0.00515 0.02696 0.01704
O7 0.00739 -0.00230 0.00014
O8 -0.01324 -0.00265 -0.00454
O9 0.05613 -0.04630 0.02296
O10 -0.26136 0.06818 -0.15741
O11 0.01192 -0.02004 -0.05466
O12 0.02310 0.01723 0.04376
O13 0.00500 -0.00235 0.00011
O14 -0.00052 0.00275 -0.00084
O15 0.01418 0.00140 -0.00229
O16 0.00184 0.00301 -0.00292
O17 0.00973 -0.00369 0.04463
O18 -0.00027 0.00225 0.00568
O19 0.00771 -0.00905 -0.00152
O20 0.00677 -0.00635 0.00354
O21 -0.00183 0.00303 0.00294
Sr1 -0.00329 0.00119 -0.00528
Sr2 0.00484 0.00200 0.00131
Sn1 -0.01855 0.00428 0.00817

O10 moved by -0.01500 -0.00001 -0.00001
B1 -0.00209 -0.00196 0.00127
B2 -0.07184 -0.00183 -0.01587
B3 -0.00409 -0.00036 -0.01574
B4 -0.00297 -0.00072 0.00014
B5 -0.10750 0.02578 -0.06032
B6 0.00040 -0.00024 0.00258
B7 0.00016 0.01783 0.00368
B8 0.01762 0.00230 -0.01088
B9 0.00958 -0.00358 0.00132
B10 0.01156 -0.01098 0.01589
B11 0.00815 -0.00112 -0.00346
B12 -0.00368 -0.00408 0.01069
O1 0.00189 0.00058 -0.00143
O2 0.00200 0.00205 -0.00155
O3 -0.00088 -0.00303 -0.00499
O4 -0.00788 0.00067 0.00288
O5 0.00027 0.00345 0.00198
O6 0.00701 -0.02324 -0.01478
O7 -0.00687 0.00412 0.00395
O8 0.01359 0.00143 0.00251
O9 -0.05398 0.04608 -0.02457
O10 0.26421 -0.06928 0.14842
O11 -0.01308 0.02091 0.05702
O12 -0.02467 -0.01570 -0.04357
O13 -0.00030 -0.00112 -0.00344
O14 0.00045 0.00008 0.00535
O15 -0.01600 -0.00461 0.00226
O16 -0.00150 0.00037 0.00408
O17 -0.00831 0.00417 -0.04693
O18 -0.00139 -0.00199 -0.00791
O19 -0.00779 0.01229 -0.00253
O20 -0.00886 0.00871 -0.00176
O21 0.00298 -0.00181 0.00242
Sr1 -0.00130 0.00044 0.00478
Sr2 -0.00900 -0.00068 -0.00365
Sn1 0.01414 -0.00498 -0.00784

O10 moved by 0.00025 0.01500 -0.00001
B1 -0.00234 -0.00108 0.00052
B2 -0.00175 0.12599 0.07815
B3 -0.00270 -0.00094 -0.01051
B4 -0.00012 -0.01482 0.00207
B5 -0.02805 0.09956 -0.03652
B6 0.00180 -0.00096 0.00126
B7 0.00014 -0.00634 -0.00416
B8 0.00789 0.00725 -0.00291
B9 0.00067 0.00123 0.00339
B10 0.00103 -0.00985 0.01145
B11 -0.01651 -0.01624 0.00573
B12 0.00136 -0.00172 0.00045
O1 -0.00073 -0.00050 -0.00075
O2 0.00207 0.00323 -0.00151
O3 0.00121 -0.00361 -0.00392
O4 0.00029 0.00559 -0.00346
O5 -0.00015 0.00205 -0.00060
O6 0.02189 0.05747 0.04174
O7 0.00309 0.00403 0.00269
O8 -0.00424 0.01352 -0.04303
O9 -0.03884 0.02048 -0.01718
O10 0.06718 -0.31082 -0.06960
O11 -0.01629 -0.00100 0.02917
O12 0.01717 -0.00332 0.02904
O13 0.00236 -0.00199 -0.00335
O14 0.00111 0.00092 0.00664
O15 -0.00124 -0.00570 -0.00106
O16 -0.00138 0.00037 0.00381
O17 -0.00275 -0.00943 -0.01270
O18 -0.00165 0.00189 -0.00004
O19 -0.00907 0.02167 -0.00798
O20 0.00014 0.00865 -0.00043
O21 -0.00358 0.01397 0.00808
Sr1 -0.00217 0.00218 -0.00264
Sr2 0.00080 -0.00247 0.00167
Sn1 0.00339 0.00069 -0.00349

O10 moved by -0.00025 -0.01500 0.00001
B1 -0.00059 0.00139 -0.00056
B2 0.00120 -0.13092 -0.08729
B3 0.00111 0.00139 0.00684
B4 0.00059 0.01425 -0.00061
B5 0.02567 -0.10312 0.03836
B6 -0.00231 -0.00136 0.00045
B7 0.00261 0.01213 0.00453
B8 -0.00481 -0.00686 0.00286
B9 -0.00382 -0.00097 -0.00271
B10 0.00121 0.00685 -0.00821
B11 0.01563 0.01567 -0.00631
B12 0.00432 0.00078 0.00003
O1 -0.00061 -0.00320 0.00099
O2 0.00035 -0.00253 -0.00001
O3 0.00296 -0.00047 -0.00004
O4 -0.00158 -0.00394 0.00425
O5 -0.00074 -0.00102 -0.00042
O6 -0.02112 -0.05539 -0.04088
O7 -0.00265 -0.00215 0.00148
O8 0.00476 -0.01460 0.04200
O9 0.04032 -0.01922 0.01517
O10 -0.06208 0.30698 0.07553
O11 0.01540 0.00232 -0.02621
O12 -0.01878 0.00459 -0.02948
O13 0.00232 -0.00150 -0.00001
O14 -0.00115 0.00190 -0.00225
O15 -0.00041 0.00241 0.00121
O16 0.00172 0.00302 -0.00272
O17 0.00393 0.00992 0.01092
O18 0.00002 -0.00166 -0.00225
O19 0.00871 -0.01852 0.00394
O20 -0.00216 -0.00632 0.00219
O21 0.00474 -0.01247 -0.00248
Sr1 -0.00241 -0.00056 0.00227
Sr2 -0.00471 0.00441 -0.00437
Sn1 -0.00760 -0.00130 0.00379

O10 moved by 0.00479 0.00293 0.01391
B1 -0.00023 -0.00028 -0.01263
B2 0.03457 0.09954 0.20915
B3 -0.00191 -0.00308 -0.02561
B4 0.01898 0.01418 0.00498
B5 0.09667 -0.03425 0.17838
B6 -0.00115 0.00268 -0.01032
B7 0.00414 -0.02498 -0.01176
B8 0.00711 -0.00377 0.02764
B9 -0.02100 0.01211 0.00566
B10 -0.00697 -0.00148 -0.00321
B11 -0.01781 -0.00485 0.01800
B12 0.01320 0.00485 -0.02778
O1 -0.00446 -0.00658 0.00820
O2 -0.00328 -0.00309 0.00822
O3 0.00537 -0.00426 0.00473
O4 0.00067 -0.00057 -0.01112
O5 -0.00115 0.00637 0.00755
O6 0.01601 0.05673 0.01881
O7 0.00365 0.00100 -0.00398
O8 -0.00605 -0.04943 0.04993
O9 0.02817 -0.02107 -0.00860
O10 -0.21465 -0.09174 -0.67190
O11 -0.04569 0.02669 0.05543
O12 0.05468 0.02884 0.07176
O13 0.00629 -0.00433 0.00386
O14 -0.00027 0.00405 0.01566
O15 0.00703 -0.00203 -0.01115
O16 -0.00362 -0.00033 0.01065
O17 0.03375 -0.01049 0.08546
O18 0.00011 0.00169 0.01670
O19 0.00734 -0.00399 -0.00994
O20 0.00083 0.00935 -0.00004
O21 -0.00495 0.00772 0.00330
Sr1 -0.00446 -0.00097 -0.01916
Sr2 0.00345 -0.00087 0.01094
Sn1 -0.00433 -0.00344 0.01222

O10 moved by -0.00479 -0.00293 -0.01391
B1 -0.00269 0.00056 0.01260
B2 -0.03677 -0.12032 -0.23739
B3 0.00035 0.00359 0.02201
B4 -0.01835 -0.01464 -0.00334
B5 -0.08772 0.02053 -0.16077
B6 0.00072 -0.00505 0.01202
B7 -0.00134 0.03050 0.01229
B8 -0.00411 0.00420 -0.02786
B9 0.01801 -0.01214 -0.00522
B10 0.00915 -0.00160 0.00656
B11 0.01688 0.00435 -0.01849
B12 -0.00777 -0.00587 0.02848
O1 0.00320 0.00299 -0.00794
O2 0.00565 0.00377 -0.00976
O3 -0.00119 0.00019 -0.00875
O4 -0.00198 0.00231 0.01180
O5 0.00025 -0.00541 -0.00854
O6 -0.01458 -0.05424 -0.01671
O7 -0.00313 0.00073 0.00819
O8 0.00633 0.04708 -0.05104
O9 -0.02772 0.02249 0.00603
O10 0.20937 0.11579 0.68159
O11 0.04587 -0.02610 -0.05300
O12 -0.05449 -0.02684 -0.07032
O13 -0.00167 0.00092 -0.00713
O14 0.00034 -0.00128 -0.01135
O15 -0.00879 -0.00122 0.01136
O16 0.00395 0.00373 -0.00962
O17 -0.03385 0.01127 -0.09027
O18 -0.00179 -0.00138 -0.01910
O19 -0.00726 0.00674 0.00619
O20 -0.00278 -0.00695 0.00173
O21 0.00607 -0.00641 0.00204
Sr1 -0.00012 0.00265 0.01871
Sr2 -0.00775 0.00208 -0.01336
Sn1 -0.00025 0.00289 -0.01160

O11 moved by 0.01500 0.00001 0.00001
B1 0.00228 0.00321 -0.00281
B2 0.08231 0.00122 0.00256
B3 0.08389 -0.00488 0.00501
B4 -0.00202 -0.00120 0.00253
B5 0.01221 -0.01171 0.01007
B6 -0.00742 -0.01557 0.00086
B7 0.00123 0.00388 -0.00033
B8 0.08630 -0.01248 -0.00283
B9 -0.02446 0.00417 0.01989
B10 -0.00285 0.00190 -0.00220
B11 -0.03548 -0.00345 -0.00180
B12 0.00069 0.00928 -0.01034
O1 -0.00322 -0.00737 0.00335
O2 0.00027 0.00305 -0.00146
O3 0.00221 -0.00253 -0.00039
O4 0.00562 0.00056 0.00023
O5 -0.01139 -0.00779 -0.00490
O6 0.07397 0.05619 -0.02782
O7 0.07025 -0.04691 0.02749
O8 -0.00027 0.00184 -0.00367
O9 -0.00573 -0.00135 0.01400
O10 0.01544 -0.01750 -0.05031
O11 -0.50868 0.02658 -0.00293
O12 -0.00214 0.00092 -0.00123
O13 0.00999 -0.00184 -0.00238
O14 0.00917 -0.00242 0.04930
O15 0.05501 0.03292 0.04076
O16 0.02625 0.01243 -0.05365
O17 0.05737 -0.02570 0.00148
O18 0.00586 0.00030 0.00108
O19 0.00955 0.00326 -0.00318
O20 -0.00108 -0.00041 0.00229
O21 0.00147 0.00076 0.00167
Sr1 -0.00954 0.00124 -0.00029
Sr2 0.00799 0.00134 -0.00100
Sn1 -0.00502 -0.00201 -0.00901

O11 moved by -0.01500 -0.00001 -0.00001
B1 -0.00538 -0.00311 0.00260
B2 -0.09882 -0.00454 0.00296
B3 -0.08578 0.00464 -0.00935
B4 0.00255 0.00078 -0.00112
B5 -0.01553 0.00682 -0.00980
B6 0.00702 0.01341 0.00084
B7 0.00156 0.00179 0.00062
B8 -0.07469 0.01080 0.01010
B9 0.02145 -0.00405 -0.01926
B10 0.00501 -0.00495 0.00532
B11 0.03450 0.00264 0.00141
B12 0.00474 -0.01017 0.01104
O1 0.00198 0.00374 -0.00311
O2 0.00211 -0.00231 0.00004
O3 0.00201 -0.00152 -0.00345
O4 -0.00691 0.00115 0.00056
O5 0.01051 0.00952 0.00436
O6 -0.07375 -0.05388 0.03058
O7 -0.06858 0.04753 -0.02273
O8 0.00070 -0.00327 0.00219
O9 0.00631 0.00268 -0.01620
O10 -0.00956 0.01463 0.05017
O11 0.51743 -0.02326 -0.01030
O12 0.00036 0.00047 0.00072
O13 -0.00542 -0.00158 -0.00108
O14 -0.00891 0.00530 -0.04529
O15 -0.05595 -0.03552 -0.03945
O16 -0.02611 -0.00896 0.05413
O17 -0.05791 0.02697 -0.00355
O18 -0.00750 -0.00011 -0.00333
O19 -0.00957 -0.00044 -0.00070
O20 -0.00097 0.00279 -0.00051
O21 -0.00032 0.00045 0.00375
Sr1 0.00498 0.00035 -0.00009
Sr2 -0.01233 -0.00021 -0.00122
Sn1 0.00078 0.00136 0.00915

O11 moved by 0.00025 0.01500 -0.00001
B1 -0.01246 -0.01461 -0.00117
B2 0.00338 0.05262 -0.00069
B3 -0.00342 0.05181 -0.00793
B4 0.00316 -0.00051 0.00133
B5 -0.01001 0.00537 -0.00540
B6 0.00030 -0.00260 0.00546
B7 0.00137 0.00139 0.00103
B8 -0.00362 0.06141 0.00486
B9 -0.00325 -0.00988 -0.00041
B10 0.00117 -0.00537 0.00299
B11 -0.00017 -0.01156 0.01039
B12 0.00296 -0.00092 0.00618
O1 -0.00069 0.00756 -0.00531
O2 -0.00073 0.00536 0.00027
O3 0.00409 -0.00057 -0.00158
O4 -0.00080 0.00122 -0.00401
O5 -0.00002 0.04259 0.04236
O6 0.05067 0.02442 -0.01932
O7 -0.04011 0.01955 -0.01371
O8 0.00021 -0.00348 0.00175
O9 -0.00234 -0.00304 -0.01472
O10 -0.01737 -0.00322 0.03472
O11 0.01572 -0.20607 -0.02853
O12 -0.00047 0.00006 0.00051
O13 0.00348 0.00289 -0.00441
O14 -0.00215 -0.00802 -0.00371
O15 0.03132 0.00276 0.02033
O16 0.00458 -0.00841 -0.00729
O17 -0.01973 0.00319 -0.00297
O18 -0.00111 0.00043 -0.00278
O19 0.00044 0.01203 -0.00151
O20 -0.00080 0.00394 0.00029
O21 -0.00037 0.00219 0.00230
Sr1 -0.00098 0.00152 -0.00342
Sr2 -0.00187 -0.02164 -0.00102
Sn1 -0.00035 -0.00247 -0.00489

O11 moved by -0.00025 -0.01500 0.00001
B1 0.00954 0.01490 0.00109
B2 -0.00305 -0.05600 -0.00177
B3 0.00207 -0.05094 0.00324
B4 -0.00263 0.00007 0.00019
B5 0.00668 -0.01022 0.00581
B6 -0.00078 0.00036 -0.00376
B7 0.00141 0.00430 -0.00070
B8 0.00664 -0.06026 -0.00517
B9 0.00009 0.01014 0.00107
B10 0.00102 0.00230 0.00026
B11 -0.00089 0.01100 -0.01078
B12 0.00268 0.00007 -0.00569
O1 -0.00075 -0.01114 0.00545
O2 0.00315 -0.00471 -0.00179
O3 0.00006 -0.00350 -0.00243
O4 -0.00048 0.00047 0.00471
O5 -0.00068 -0.04223 -0.04446
O6 -0.04994 -0.02105 0.02169
O7 0.04137 -0.01792 0.01806
O8 0.00024 0.00206 -0.00330
O9 0.00306 0.00451 0.01238
O10 0.02314 -0.00005 -0.03511
O11 -0.01728 0.20624 0.03349
O12 -0.00133 0.00131 -0.00109
O13 0.00130 -0.00634 0.00104
O14 0.00221 0.01075 0.00831
O15 -0.03266 -0.00611 -0.02007
O16 -0.00437 0.01173 0.00856
O17 0.02083 -0.00282 0.00121
O18 -0.00053 -0.00022 0.00051
O19 -0.00047 -0.00913 -0.00240
O20 -0.00124 -0.00156 0.00148
O21 0.00151 -0.00098 0.00310
Sr1 -0.00362 0.00006 0.00298
Sr2 -0.00239 0.02303 -0.00135
Sn1 -0.00389 0.00183 0.00521

O11 moved by 0.00479 0.00293 0.01391
B1 -0.01240 -0.01059 -0.01270
B2 0.02849 0.00831 0.09083
B3 0.03693 -0.00280 0.01556
B4 0.00249 0.00306 -0.00773
B5 0.00001 -0.00572 -0.02091
B6 0.00351 0.01298 0.00276
B7 0.00237 0.00138 -0.01055
B8 0.02525 0.00508 0.08983
B9 -0.01292 -0.00306 0.02637
B10 -0.01212 0.00970 -0.01327
B11 -0.01115 0.00138 -0.00528
B12 -0.00957 0.01564 0.00635
O1 0.00157 -0.00520 -0.00051
O2 -0.00017 0.00167 0.00741
O3 0.00881 -0.00179 0.01420
O4 0.00357 -0.00048 0.00310
O5 -0.00299 0.05335 0.03286
O6 0.01338 0.00969 -0.01746
O7 0.02255 -0.01847 -0.00156
O8 -0.00315 -0.00464 0.00815
O9 0.02300 -0.02108 0.05653
O10 -0.04943 0.01986 0.05725
O11 -0.16155 -0.05791 -0.43560
O12 0.00045 0.00649 0.00898
O13 0.00236 -0.00426 -0.01119
O14 0.03678 -0.01039 0.08019
O15 0.06312 0.03173 0.02451
O16 -0.03280 -0.00764 0.03233
O17 0.03179 -0.01247 -0.01651
O18 0.00063 -0.00359 0.00387
O19 0.00305 0.00359 -0.00380
O20 -0.00184 -0.00160 0.00586
O21 0.00002 0.00080 0.00639
Sr1 -0.00308 -0.00305 0.00025
Sr2 0.00090 -0.00345 0.00954
Sn1 0.00218 -0.00656 -0.02603

O11 moved by -0.00479 -0.00293 -0.01391
B1 0.00953 0.01092 0.01260
B2 -0.02863 -0.01269 -0.09335
B3 -0.03749 0.00027 -0.03163
B4 -0.00196 -0.00350 0.00928
B5 -0.00304 0.00070 0.02147
B6 -0.00405 -0.01535 -0.00112
B7 0.00047 0.00429 0.01091
B8 -0.01279 -0.00692 -0.08248
B9 0.00963 0.00329 -0.02549
B10 0.01405 -0.01263 0.01649
B11 0.00990 -0.00209 0.00506
B12 0.01532 -0.01664 -0.00621
O1 -0.00294 0.00148 0.00089
O2 0.00259 -0.00102 -0.00894
O3 -0.00458 -0.00230 -0.01804
O4 -0.00479 0.00217 -0.00247
O5 0.00237 -0.05321 -0.03438
O6 -0.01115 -0.00570 0.01946
O7 -0.02200 0.02013 0.00556
O8 0.00356 0.00325 -0.00973
O9 -0.02166 0.02166 -0.05690
O10 0.05424 -0.02251 -0.05754
O11 0.14905 0.06470 0.44459
O12 -0.00231 -0.00511 -0.00961
O13 0.00235 0.00076 0.00790
O14 -0.03810 0.01349 -0.07828
O15 -0.06338 -0.03437 -0.02413
O16 0.03355 0.01106 -0.03143
O17 -0.03025 0.01291 0.01503
O18 -0.00228 0.00385 -0.00609
O19 -0.00300 -0.00057 -0.00016
O20 -0.00019 0.00393 -0.00411
O21 0.00112 0.00042 -0.00104
Sr1 -0.00155 0.00467 -0.00076
Sr2 -0.00509 0.00468 -0.01181
Sn1 -0.00648 0.00591 0.02646

O12 moved by 0.01500 0.00001 0.00001
B1 -0.00560 0.00145 -0.00348
B2 0.00284 -0.00621 -0.01026
B3 -0.00586 0.00147 -0.00402
B4 -0.01725 -0.00585 0.00470
B5 0.08914 0.02135 0.02609
B6 -0.00065 -0.00002 0.00328
B7 0.07081 -0.00064 0.00721
B8 0.00261 0.00266 0.00279
B9 -0.00377 -0.00040 0.00377
B10 -0.00371 -0.00966 0.00458
B11 -0.00336 -0.00305 -0.00026
B12 0.00835 -0.00436 -0.00160
O1 -0.00150 -0.00170 0.00088
O2 0.00647 0.00231 -0.00350
O3 0.00863 -0.00791 0.00285
O4 0.00795 0.00136 0.00064
O5 0.00119 0.00011 0.00029
O6 0.00213 0.00509 0.00286
O7 0.00114 0.00044 0.00156
O8 0.03009 0.05050 -0.00241
O9 -0.00900 -0.00772 -0.00883
O10 0.02687 0.01594 0.04628
O11 -0.00169 0.00091 0.00322
O12 -0.22537 -0.07285 -0.09223
O13 0.00207 -0.00139 -0.00310
O14 0.00704 0.00377 0.01283
O15 0.00234 -0.00209 -0.00296
O16 0.00518 0.00150 0.00030
O17 0.00193 -0.00054 0.00221
O18 -0.01110 -0.00267 -0.00399
O19 0.00207 0.00381 -0.00576
O20 0.01579 0.05448 -0.00543
O21 0.02623 -0.04051 0.00975
Sr1 0.00203 -0.00016 0.00415
Sr2 0.00164 0.00073 -0.00123
Sn1 -0.03565 -0.00022 0.00883

O12 moved by -0.01500 -0.00001 -0.00001
B1 0.00272 -0.00112 0.00338
B2 -0.00280 0.00238 0.00814
B3 0.00431 -0.00098 0.00044
B4 0.01779 0.00545 -0.00315
B5 -0.09237 -0.03023 -0.02806
B6 -0.00005 -0.00238 -0.00155
B7 -0.06636 0.00545 -0.00674
B8 0.00038 -0.00215 -0.00284
B9 0.00063 0.00059 -0.00300
B10 0.00586 0.00675 -0.00137
B11 0.00236 0.00243 -0.00015
B12 -0.00254 0.00333 0.00219
O1 0.00012 -0.00199 -0.00062
O2 -0.00404 -0.00161 0.00200
O3 -0.00440 0.00366 -0.00674
O4 -0.00924 0.00032 0.00007
O5 -0.00210 0.00085 -0.00128
O6 -0.00070 -0.00168 -0.00074
O7 -0.00064 0.00136 0.00259
O8 -0.02974 -0.05280 0.00093
O9 0.00986 0.00903 0.00658
O10 -0.02089 -0.01929 -0.04767
O11 0.00081 0.00001 -0.00045
O12 0.22044 0.07953 0.09538
O13 0.00265 -0.00206 -0.00028
O14 -0.00705 -0.00085 -0.00818
O15 -0.00394 -0.00119 0.00299
O16 -0.00482 0.00196 0.00091
O17 -0.00064 0.00099 -0.00398
O18 0.00949 0.00249 0.00132
O19 -0.00211 -0.00087 0.00177
O20 -0.01788 -0.05152 0.00698
O21 -0.02487 0.04228 -0.00461
Sr1 -0.00667 0.00176 -0.00459
Sr2 -0.00595 0.00048 -0.00115
Sn1 0.03240 -0.00044 -0.00855

O12 moved by 0.00025 0.01500 -0.00001
B1 -0.00021 -0.00388 0.00544
B2 -0.00178 -0.00568 -0.01166
B3 -0.00252 0.00277 -0.00617
B4 0.00015 -0.03542 -0.01226
B5 0.03758 0.12262 0.04718
B6 0.01748 -0.00061 -0.00568
B7 -0.01715 0.21992 0.01360
B8 0.00863 0.00809 -0.01524
B9 -0.00237 0.00266 -0.00329
B10 0.00747 -0.03949 0.00825
B11 0.00145 -0.00400 0.00419
B12 -0.00998 0.00211 -0.01377
O1 0.00321 0.00149 0.00091
O2 -0.00197 0.00861 -0.00263
O3 -0.01081 0.01762 -0.00786
O4 0.00202 0.00994 -0.00020
O5 0.00046 0.00052 -0.00089
O6 0.00100 0.00451 0.00093
O7 -0.00444 0.00327 0.00579
O8 0.06196 0.08186 -0.00153
O9 -0.02146 0.06255 0.03991
O10 0.02003 -0.00513 0.02614
O11 -0.00027 -0.00012 0.00773
O12 -0.07413 -0.67583 -0.14133
O13 -0.00033 -0.00012 0.00472
O14 0.00656 -0.00319 0.00850
O15 -0.00396 -0.00693 0.00087
O16 -0.00294 -0.00265 0.00250
O17 0.00275 -0.00216 0.00664
O18 -0.01032 0.04076 0.04852
O19 -0.00010 0.00113 -0.00284
O20 0.05638 0.10719 -0.01797
O21 -0.04879 0.06570 -0.00627
Sr1 -0.00259 0.00190 0.00746
Sr2 -0.00170 -0.00136 0.00521
Sn1 -0.00927 0.02133 0.00508

O12 moved by -0.00025 -0.01500 0.00001
B1 -0.00271 0.00412 -0.00562
B2 0.00180 0.00170 0.00935
B3 0.00096 -0.00238 0.00259
B4 0.00015 0.03486 0.01377
B5 -0.04932 -0.13992 -0.05620
B6 -0.01778 -0.00160 0.00726
B7 0.01621 -0.18398 -0.00939
B8 -0.00569 -0.00780 0.01533
B9 -0.00081 -0.00237 0.00391
B10 -0.00529 0.03634 -0.00513
B11 -0.00251 0.00345 -0.00448
B12 0.01543 -0.00289 0.01405
O1 -0.00451 -0.00518 -0.00058
O2 0.00434 -0.00796 0.00121
O3 0.01528 -0.02191 0.00418
O4 -0.00324 -0.00817 0.00079
O5 -0.00135 0.00052 -0.00008
O6 0.00047 -0.00099 0.00120
O7 0.00500 -0.00145 -0.00173
O8 -0.06301 -0.08452 -0.00007
O9 0.02264 -0.06233 -0.04336
O10 -0.01364 0.00274 -0.02585
O11 -0.00067 0.00111 -0.00494
O12 0.08441 0.65689 0.14647
O13 0.00498 -0.00334 -0.00791
O14 -0.00673 0.00586 -0.00425
O15 0.00228 0.00370 -0.00068
O16 0.00325 0.00597 -0.00144
O17 -0.00140 0.00255 -0.00823
O18 0.00840 -0.03972 -0.04940
O19 0.00008 0.00170 -0.00105
O20 -0.05668 -0.10200 0.01902
O21 0.04895 -0.06347 0.01132
Sr1 -0.00208 -0.00051 -0.00773
Sr2 -0.00255 0.00265 -0.00748
Sn1 0.00535 -0.02168 -0.00482

O12 moved by 0.00479 0.00293 0.01391
B1 -0.00358 -0.00089 0.00092
B2 0.00358 -0.01039 -0.02432
B3 -0.00454 0.00528 -0.01117
B4 -0.00535 -0.00900 0.00428
B5 0.06875 0.07243 0.10622
B6 0.01421 -0.00397 -0.00492
B7 0.02484 0.05419 0.07013
B8 0.00579 0.00111 -0.01196
B9 -0.00263 0.00430 -0.00784
B10 0.00612 -0.01325 0.01310
B11 -0.00183 -0.00301 0.00058
B12 -0.00337 -0.00346 -0.01653
O1 0.00296 0.00079 0.00366
O2 0.00149 0.00387 -0.00526
O3 0.00468 -0.00681 -0.00718
O4 0.00172 0.00309 -0.00206
O5 0.00004 -0.00070 0.00138
O6 0.00262 0.00771 0.00597
O7 -0.00277 0.00294 0.00692
O8 0.01893 0.02562 -0.01634
O9 -0.01651 0.04221 0.01660
O10 0.05322 0.02924 0.07007
O11 -0.00167 0.00124 0.01263
O12 -0.16949 -0.27806 -0.26442
O13 -0.00006 -0.00181 0.00728
O14 0.01755 0.00338 0.02052
O15 -0.00661 -0.00458 0.00487
O16 -0.00386 0.00042 0.00452
O17 0.00208 -0.00223 0.01248
O18 -0.01115 0.04760 0.03386
O19 0.00133 0.00196 -0.00219
O20 0.01065 0.03051 -0.01999
O21 0.00752 -0.01526 -0.00909
Sr1 0.00106 0.00381 -0.00253
Sr2 -0.00117 0.00497 -0.01052
Sn1 -0.01452 0.00669 0.02037

O12 moved by -0.00479 -0.00293 -0.01391
B1 0.00067 0.00123 -0.00088
B2 -0.00372 0.00668 0.02240
B3 0.00285 -0.00474 0.00767
B4 0.00573 0.00877 -0.00258
B5 -0.07884 -0.09050 -0.11224
B6 -0.01472 0.00165 0.00670
B7 -0.02196 -0.04735 -0.06958
B8 -0.00292 -0.00065 0.01205
B9 -0.00049 -0.00418 0.00856
B10 -0.00408 0.01058 -0.01014
B11 0.00085 0.00247 -0.00113
B12 0.00912 0.00238 0.01711
O1 -0.00428 -0.00442 -0.00343
O2 0.00091 -0.00322 0.00367
O3 -0.00058 0.00272 0.00314
O4 -0.00295 -0.00148 0.00287
O5 -0.00094 0.00163 -0.00243
O6 -0.00121 -0.00443 -0.00385
O7 0.00332 -0.00116 -0.00278
O8 -0.01839 -0.02684 0.01513
O9 0.01779 -0.04202 -0.01914
O10 -0.04936 -0.03335 -0.07283
O11 0.00086 -0.00033 -0.00989
O12 0.17600 0.29369 0.27092
O13 0.00473 -0.00167 -0.01062
O14 -0.01709 -0.00039 -0.01547
O15 0.00505 0.00136 -0.00478
O16 0.00426 0.00299 -0.00349
O17 -0.00082 0.00273 -0.01435
O18 0.00916 -0.04630 -0.03565
O19 -0.00138 0.00097 -0.00165
O20 -0.01329 -0.02906 0.02156
O21 -0.00599 0.01588 0.01463
Sr1 -0.00572 -0.00239 0.00252
Sr2 -0.00313 -0.00385 0.00814
Sn1 0.01057 -0.00747 -0.02017

O13 moved by 0.01500 0.00001 0.00001
B1 -0.01343 0.00307 -0.00304
B2 -0.01271 0.00584 -0.01399
B3 -0.01058 0.00187 0.00151
B4 0.00778 0.00269 -0.01071
B5 -0.00143 -0.00027 -0.00159
B6 0.07218 -0.00181 0.01118
B7 0.00432 0.00349 0.01050
B8 0.00323 -0.00102 0.00156
B9 0.11530 -0.03336 0.07047
B10 0.00046 -0.00256 -0.00044
B11 0.00298 -0.01412 -0.00345
B12 -0.01361 -0.00342 0.01134
O1 0.01781 0.00155 -0.00016
O2 0.01009 -0.00284 0.04526
O3 0.00474 -0.00295 0.00058
O4 -0.00054 0.00291 0.00705
O5 0.00806 -0.01168 0.00277
O6 0.00413 -0.00154 0.00330
O7 -0.00366 0.00273 0.00151
O8 -0.00210 -0.00318 0.00114
O9 0.00028 -0.00031 -0.00043
O10 0.00562 -0.00154 0.00313
O11 0.00730 0.00138 -0.00146
O12 -0.00118 -0.00195 -0.00219
O13 -0.27188 0.07222 -0.15628
O14 0.00708 -0.00171 0.00104
O15 -0.01567 -0.00052 -0.00735
O16 -0.00642 0.02951 0.01756
O17 0.05525 -0.04799 0.02349
O18 0.01041 -0.01877 -0.05099
O19 0.01387 0.01355 0.04283
O20 0.00059 0.00194 -0.00126
O21 -0.00107 0.00233 0.00256
Sr1 0.00599 0.00377 0.00120
Sr2 -0.00123 0.00047 0.00045
Sn1 -0.00193 0.00214 -0.00711

O13 moved by -0.01500 -0.00001 -0.00001
B1 0.01037 -0.00278 0.00305
B2 0.01264 -0.00971 0.01177
B3 0.00876 -0.00147 -0.00493
B4 -0.00725 -0.00312 0.01213
B5 -0.00190 -0.00459 0.00190
B6 -0.07269 0.00029 -0.00848
B7 -0.00157 0.00216 -0.01032
B8 -0.00038 0.00143 -0.00162
B9 -0.11629 0.03102 -0.06234
B10 0.00169 -0.00045 0.00364
B11 -0.00392 0.01350 0.00302
B12 0.01946 0.00255 -0.01061
O1 -0.01931 -0.00518 0.00025
O2 -0.00757 0.00355 -0.04733
O3 -0.00055 -0.00113 -0.00454
O4 -0.00075 -0.00119 -0.00633
O5 -0.00900 0.01299 -0.00390
O6 -0.00273 0.00488 -0.00113
O7 0.00417 -0.00093 0.00262
O8 0.00254 0.00174 -0.00265
O9 0.00055 0.00163 -0.00174
O10 0.00032 -0.00149 -0.00364
O11 -0.00811 -0.00054 0.00425
O12 -0.00060 0.00334 0.00165
O13 0.27354 -0.07352 0.14426
O14 -0.00712 0.00454 0.00331
O15 0.01398 -0.00252 0.00698
O16 0.00724 -0.02577 -0.01634
O17 -0.05266 0.04690 -0.02461
O18 -0.01226 0.01892 0.04833
O19 -0.01375 -0.01054 -0.04601
O20 -0.00265 0.00042 0.00306
O21 0.00221 -0.00112 0.00289
Sr1 -0.01047 -0.00200 -0.00168
Sr2 -0.00363 0.00091 -0.00229
Sn1 -0.00229 -0.00276 0.00741

O13 moved by 0.00025 0.01500 -0.00001
B1 0.00102 0.00189 0.00312
B2 0.00065 -0.01076 0.00796
B3 -0.01771 -0.01649 0.00425
B4 -0.00167 -0.00055 0.00158
B5 -0.00208 -0.00424 0.00144
B6 -0.00033 0.12290 0.07034
B7 -0.00020 0.00164 -0.00693
B8 0.00305 -0.01329 0.00096
B9 -0.03494 0.10608 -0.03866
B10 0.00314 -0.00096 0.00228
B11 -0.00398 -0.00838 -0.00456
B12 0.00931 0.00638 -0.00297
O1 -0.00138 -0.00636 -0.00065
O2 -0.00255 -0.00933 -0.01309
O3 0.00189 -0.00278 -0.00377
O4 -0.00103 0.00217 0.00127
O5 -0.00973 0.02186 -0.00807
O6 0.00332 0.00751 0.00022
O7 -0.00260 0.01652 0.00849
O8 0.00032 0.00028 -0.00223
O9 0.00072 0.00351 -0.00162
O10 0.00240 -0.00175 -0.00281
O11 -0.00044 0.00510 -0.00225
O12 -0.00056 0.00227 -0.00086
O13 0.07045 -0.32585 -0.05681
O14 0.00265 0.00489 0.00287
O15 -0.00378 0.01197 -0.04375
O16 0.02313 0.06269 0.04016
O17 -0.03980 0.02164 -0.01773
O18 -0.01556 -0.00057 0.02481
O19 0.01771 -0.00513 0.02952
O20 -0.00215 -0.00048 0.00361
O21 0.00204 -0.00043 0.00559
Sr1 0.00131 -0.00058 0.00162
Sr2 -0.00174 0.00480 -0.00222
Sn1 -0.00085 0.00377 -0.00112

O13 moved by -0.00025 -0.01500 0.00001
B1 -0.00394 -0.00151 -0.00324
B2 -0.00059 0.00691 -0.01000
B3 0.01622 0.01697 -0.00800
B4 0.00222 0.00015 -0.00006
B5 -0.00125 -0.00062 -0.00103
B6 -0.00080 -0.12671 -0.07567
B7 0.00299 0.00402 0.00719
B8 -0.00014 0.01363 -0.00101
B9 0.03296 -0.10471 0.04107
B10 -0.00101 -0.00205 0.00096
B11 0.00296 0.00791 0.00416
B12 -0.00354 -0.00744 0.00339
O1 0.00005 0.00266 0.00096
O2 0.00485 0.01004 0.01158
O3 0.00230 -0.00131 -0.00020
O4 -0.00025 -0.00049 -0.00060
O5 0.00852 -0.02069 0.00695
O6 -0.00190 -0.00412 0.00191
O7 0.00311 -0.01438 -0.00410
O8 0.00011 -0.00173 0.00065
O9 0.00011 -0.00219 -0.00058
O10 0.00353 -0.00127 0.00222
O11 -0.00043 -0.00417 0.00510
O12 -0.00123 -0.00085 0.00027
O13 -0.06676 0.32226 0.05960
O14 -0.00274 -0.00199 0.00155
O15 0.00220 -0.01486 0.04437
O16 -0.02350 -0.06077 -0.04037
O17 0.04187 -0.02128 0.01621
O18 0.01395 0.00112 -0.02695
O19 -0.01759 0.00795 -0.03330
O20 0.00010 0.00286 -0.00186
O21 -0.00088 0.00164 -0.00021
Sr1 -0.00547 0.00302 -0.00250
Sr2 -0.00262 -0.00361 -0.00005
Sn1 -0.00338 -0.00443 0.00157

O13 moved by 0.00479 0.00293 0.01391
B1 -0.01999 0.01130 0.00336
B2 -0.00760 -0.00073 -0.00627
B3 -0.01889 -0.00347 0.01399
B4 0.01018 0.00561 -0.02614
B5 -0.00023 -0.00242 -0.01038
B6 0.03433 0.08583 0.17988
B7 0.00046 -0.00038 -0.02293
B8 0.01801 0.01103 0.00468
B9 0.09940 -0.03009 0.17625
B10 0.00000 0.00090 -0.00866
B11 -0.00085 -0.02837 -0.01031
B12 0.00770 -0.00642 0.02612
O1 0.00774 -0.00106 -0.00800
O2 0.03393 -0.00838 0.08336
O3 0.00546 -0.00514 0.00416
O4 0.00072 0.00291 0.01702
O5 0.00701 -0.00599 -0.00592
O6 0.00452 0.00663 0.00037
O7 -0.00450 0.01145 0.00339
O8 -0.00302 -0.00593 0.00664
O9 -0.00434 -0.00288 0.00689
O10 0.00533 -0.00314 0.00550
O11 0.00138 -0.00082 -0.00906
O12 -0.00225 0.00603 0.00717
O13 -0.21486 -0.08068 -0.64303
O14 0.00193 0.00212 -0.00084
O15 -0.00740 -0.04765 0.05630
O16 0.01639 0.05999 0.01810
O17 0.02719 -0.02195 -0.00726
O18 -0.04221 0.02551 0.05198
O19 0.05153 0.02462 0.07940
O20 -0.00521 0.00010 0.01003
O21 0.00150 0.00327 0.01427
Sr1 0.00296 -0.00064 0.01058
Sr2 -0.00414 0.00036 0.00813
Sn1 -0.00215 -0.00157 -0.02877

O13 moved by -0.00479 -0.00293 -0.01391
B1 0.01721 -0.01119 -0.00373
B2 0.00760 -0.00321 0.00439
B3 0.01732 0.00402 -0.01764
B4 -0.00985 -0.00612 0.02785
B5 -0.00308 -0.00246 0.01080
B6 -0.03749 -0.10410 -0.20212
B7 0.00235 0.00611 0.02325
B8 -0.01498 -0.01059 -0.00454
B9 -0.09032 0.02123 -0.15881
B10 0.00221 -0.00396 0.01188
B11 -0.00012 0.02763 0.01010
B12 -0.00202 0.00541 -0.02590
O1 -0.00917 -0.00259 0.00841
O2 -0.03289 0.00931 -0.08782
O3 -0.00133 0.00112 -0.00804
O4 -0.00205 -0.00114 -0.01646
O5 -0.00780 0.00684 0.00512
O6 -0.00305 -0.00314 0.00167
O7 0.00496 -0.00953 0.00071
O8 0.00353 0.00459 -0.00819
O9 0.00511 0.00416 -0.00909
O10 0.00059 0.00011 -0.00617
O11 -0.00229 0.00182 0.01180
O12 0.00044 -0.00467 -0.00773
O13 0.20906 0.10352 0.64781
O14 -0.00196 0.00065 0.00531
O15 0.00555 0.04350 -0.05575
O16 -0.01600 -0.05743 -0.01698
O17 -0.02635 0.02261 0.00511
O18 0.04164 -0.02566 -0.05467
O19 -0.04974 -0.02120 -0.08106
O20 0.00317 0.00228 -0.00832
O21 -0.00026 -0.00210 -0.00894
Sr1 -0.00756 0.00226 -0.01114
Sr2 -0.00037 0.00087 -0.01022
Sn1 -0.00205 0.00102 0.02910

O14 moved by 0.01500 0.00001 0.00001
B1 0.00861 0.01459 0.00765
B2 0.01929 -0.00876 0.00507
B3 0.17461 -0.04492 0.06580
B4 -0.00362 0.00077 0.00202
B5 -0.00359 -0.00795 -0.00353
B6 -0.02791 -0.02893 0.01327
B7 -0.00069 0.00379 -0.01665
B8 -0.00771 0.00205 -0.00642
B9 -0.01735 0.00840 0.00422
B10 0.00153 0.00192 0.00113
B11 -0.00325 0.00062 -0.00054
B12 0.11743 -0.07617 -0.02398
O1 -0.02050 -0.00489 0.00084
O2 0.00747 0.00108 -0.00472
O3 -0.00139 -0.00387 -0.00431
O4 0.00005 -0.00044 0.00023
O5 0.01750 -0.05017 0.00904
O6 -0.00142 0.00352 -0.00079
O7 0.00366 -0.00099 0.00334
O8 0.00291 -0.00063 -0.00011
O9 0.00099 0.00007 0.00280
O10 0.00247 -0.00037 -0.00066
O11 0.00844 -0.00185 0.03927
O12 0.00612 0.00720 0.01449
O13 0.00944 0.00087 -0.00249
O14 -0.49775 0.24291 -0.07031
O15 0.00321 -0.00089 -0.00678
O16 0.09868 0.01161 0.00927
O17 0.03182 -0.02774 -0.05409
O18 0.06817 -0.04284 0.00874
O19 0.00195 -0.00180 -0.00662
O20 -0.00418 -0.00091 0.00525
O21 0.00467 0.00004 0.00572
Sr1 -0.00578 0.00550 0.00146
Sr2 0.00029 0.00218 -0.00431
Sn1 0.00586 -0.00306 0.00670

O14 moved by -0.01500 -0.00001 -0.00001
B1 -0.01115 -0.01405 -0.00785
B2 -0.01929 0.00492 -0.00706
B3 -0.15983 0.03655 -0.05920
B4 0.00418 -0.00119 -0.00044
B5 0.00026 0.00308 0.00392
B6 0.02744 0.02624 -0.01152
B7 0.00337 0.00192 0.01709
B8 0.01074 -0.00159 0.00641
B9 0.01410 -0.00814 -0.00353
B10 0.00061 -0.00491 0.00204
B11 0.00221 -0.00120 0.00011
B12 -0.11443 0.08197 0.02717
O1 0.01920 0.00010 -0.00089
O2 -0.00520 -0.00030 0.00316
O3 0.00554 -0.00015 0.00047
O4 -0.00134 0.00214 0.00048
O5 -0.01839 0.05005 -0.00968
O6 0.00287 -0.00011 0.00290
O7 -0.00316 0.00280 0.00085
O8 -0.00248 -0.00077 -0.00148
O9 -0.00018 0.00122 -0.00497
O10 0.00344 -0.00265 0.00012
O11 -0.00966 0.00281 -0.03627
O12 -0.00795 -0.00587 -0.01529
O13 -0.00474 -0.00429 -0.00072
O14 0.48272 -0.23755 0.06081
O15 -0.00486 -0.00239 0.00690
O16 -0.09514 -0.00813 -0.00776
O17 -0.03043 0.02857 0.05320
O18 -0.07108 0.04471 -0.01162
O19 -0.00196 0.00472 0.00273
O20 0.00217 0.00329 -0.00343
O21 -0.00353 0.00115 -0.00037
Sr1 0.00045 -0.00435 -0.00184
Sr2 -0.00454 -0.00099 0.00202
Sn1 -0.00995 0.00234 -0.00645

O14 moved by 0.00025 0.01500 -0.00001
B1 -0.02271 -0.03875 0.00393
B2 -0.00895 0.00709 -0.00272
B3 -0.03379 0.09254 -0.01753
B4 0.00108 -0.00358 0.00347
B5 -0.00165 -0.00213 -0.00061
B6 0.01079 0.00409 -0.00840
B7 0.00264 0.00853 0.01371
B8 0.00435 -0.00002 0.00251
B9 0.00638 -0.00587 -0.00344
B10 0.00005 -0.00589 -0.00079
B11 -0.00029 -0.00248 0.00091
B12 -0.07608 0.20162 0.06120
O1 0.00101 0.08861 0.02382
O2 0.00089 0.00733 -0.00143
O3 0.00294 0.00985 0.00313
O4 -0.00071 0.00206 -0.00016
O5 -0.04429 0.07055 -0.01684
O6 0.00219 0.00165 -0.00094
O7 -0.00049 0.00090 0.00003
O8 0.00075 0.00124 0.00027
O9 0.00029 0.00117 -0.00155
O10 0.00429 -0.00200 0.00224
O11 -0.00434 -0.00882 -0.00793
O12 0.00158 -0.00376 0.00221
O13 -0.00067 0.00177 -0.00050
O14 0.23838 -0.43700 -0.06645
O15 -0.00427 -0.00248 0.00336
O16 -0.00304 -0.01980 0.00238
O17 -0.01957 0.00103 0.03032
O18 -0.04928 0.02004 -0.01092
O19 -0.00122 0.00310 0.00151
O20 0.00088 0.00341 -0.00440
O21 -0.00184 0.00016 -0.00033
Sr1 0.00315 0.00220 -0.00070
Sr2 -0.00548 -0.00315 -0.00287
Sn1 -0.00291 0.00672 -0.00651

O14 moved by -0.00025 -0.01500 0.00001
B1 0.01955 0.03885 -0.00379
B2 0.00870 -0.01094 0.00067
B3 0.03476 -0.09260 0.01508
B4 -0.00055 0.00310 -0.00185
B5 -0.00166 -0.00281 0.00103
B6 -0.01108 -0.00602 0.00985
B7 0.00016 -0.00270 -0.01315
B8 -0.00123 0.00039 -0.00241
B9 -0.00954 0.00615 0.00404
B10 0.00211 0.00282 0.00417
B11 -0.00067 0.00191 -0.00131
B12 0.06907 -0.18601 -0.05315
O1 -0.00245 -0.08960 -0.02248
O2 0.00160 -0.00663 -0.00013
O3 0.00124 -0.01418 -0.00740
O4 -0.00057 -0.00034 0.00081
O5 0.04491 -0.07080 0.01646
O6 -0.00074 0.00179 0.00311
O7 0.00096 0.00096 0.00412
O8 -0.00031 -0.00260 -0.00187
O9 0.00048 0.00018 -0.00072
O10 0.00164 -0.00101 -0.00277
O11 0.00309 0.00990 0.01005
O12 -0.00328 0.00515 -0.00267
O13 0.00535 -0.00531 -0.00274
O14 -0.22651 0.42299 0.06145
O15 0.00264 -0.00079 -0.00313
O16 0.00229 0.02305 -0.00141
O17 0.02101 -0.00116 -0.03195
O18 0.04622 -0.01942 0.00838
O19 0.00116 -0.00027 -0.00538
O20 -0.00295 -0.00105 0.00601
O21 0.00295 0.00102 0.00565
Sr1 -0.00816 -0.00109 0.00031
Sr2 0.00115 0.00434 0.00043
Sn1 -0.00134 -0.00735 0.00670

O14 moved by 0.00479 0.00293 0.01391
B1 -0.00319 0.00038 0.01533
B2 0.00974 -0.00106 -0.01903
B3 0.10057 -0.01280 0.10597
B4 -0.00226 0.00046 0.00185
B5 -0.00234 -0.01081 -0.00731
B6 -0.01164 -0.01119 0.01140
B7 -0.00324 0.00740 -0.00383
B8 -0.01792 0.00166 -0.01217
B9 0.00791 -0.01002 -0.00470
B10 0.00055 0.00424 -0.00176
B11 0.00061 0.00263 -0.00579
B12 0.00452 0.06389 0.09610
O1 -0.00636 0.03274 -0.00598
O2 0.00469 -0.00093 -0.00572
O3 0.00008 0.00279 -0.00328
O4 -0.00095 0.00125 0.00385
O5 0.00373 -0.01155 -0.01216
O6 -0.00309 -0.00217 0.00543
O7 0.00363 -0.00191 0.00429
O8 0.00048 0.00106 -0.00050
O9 0.00232 -0.00131 0.00829
O10 0.00017 0.00291 0.01365
O11 0.04629 -0.00855 0.07842
O12 0.01126 0.00758 0.01803
O13 0.00295 0.00040 -0.00460
O14 -0.17382 -0.06259 -0.30650
O15 0.00351 0.00363 0.01402
O16 0.03289 0.00322 -0.00804
O17 -0.04323 0.02715 0.03459
O18 0.03469 -0.02453 -0.00810
O19 -0.00105 0.00163 0.00601
O20 -0.00108 -0.00294 0.00643
O21 0.00134 -0.00274 0.00402
Sr1 -0.00320 0.00202 0.00824
Sr2 -0.00317 0.00064 -0.00828
Sn1 0.00461 -0.00264 -0.01816

O14 moved by -0.00479 -0.00293 -0.01391
B1 0.00033 0.00004 -0.01558
B2 -0.00949 -0.00283 0.01717
B3 -0.09365 0.00866 -0.10768
B4 0.00281 -0.00087 -0.00041
B5 -0.00096 0.00603 0.00764
B6 0.01106 0.00889 -0.00967
B7 0.00602 -0.00176 0.00397
B8 0.02065 -0.00113 0.01220
B9 -0.01121 0.01024 0.00556
B10 0.00153 -0.00728 0.00489
B11 -0.00164 -0.00322 0.00539
B12 0.00028 -0.06431 -0.09692
O1 0.00486 -0.03642 0.00593
O2 -0.00232 0.00158 0.00429
O3 0.00414 -0.00699 -0.00060
O4 -0.00031 0.00043 -0.00313
O5 -0.00482 0.01245 0.01113
O6 0.00449 0.00557 -0.00335
O7 -0.00307 0.00367 -0.00017
O8 -0.00006 -0.00253 -0.00098
O9 -0.00147 0.00257 -0.01035
O10 0.00573 -0.00597 -0.01431
O11 -0.04567 0.00914 -0.07288
O12 -0.01359 -0.00634 -0.01920
O13 0.00174 -0.00386 0.00121
O14 0.16655 0.06962 0.30879
O15 -0.00510 -0.00684 -0.01394
O16 -0.03243 0.00015 0.00892
O17 0.04375 -0.02647 -0.03616
O18 -0.03657 0.02499 0.00592
O19 0.00105 0.00128 -0.01002
O20 -0.00100 0.00541 -0.00479
O21 -0.00019 0.00398 0.00141
Sr1 -0.00153 -0.00049 -0.00868
Sr2 -0.00109 0.00054 0.00606
Sn1 -0.00878 0.00200 0.01837

O15 moved by 0.01500 0.00001 0.00001
B1 -0.00194 -0.00270 0.00053
B2 -0.02767 0.00703 -0.00041
B3 0.00182 -0.00006 -0.02264
B4 -0.00234 -0.00241 0.00106
B5 -0.01558 0.00329 0.00514
B6 0.00036 -0.00067 0.00202
B7 -0.00084 0.00734 0.00366
B8 0.09224 0.05247 -0.00053
B9 0.09082 0.03499 -0.03370
B10 0.01479 -0.00909 0.01038
B11 0.00607 -0.01708 -0.00186
B12 -0.00070 -0.00694 0.01545
O1 0.00335 0.00265 -0.00142
O2 0.00139 0.00228 -0.00145
O3 -0.00092 -0.00295 -0.00548
O4 -0.00317 0.00221 0.00268
O5 -0.00068 0.00411 0.00349
O6 0.01071 0.00748 -0.00063
O7 -0.01827 0.00313 0.00222
O8 0.00479 -0.00049 -0.00339
O9 0.02329 0.04574 -0.03449
O10 0.01815 -0.00221 0.00325
O11 0.05456 0.03109 0.04340
O12 0.00221 -0.00247 -0.00693
O13 -0.01254 -0.00465 -0.00262
O14 0.00403 -0.00212 0.00615
O15 -0.32515 -0.23411 0.06663
O16 -0.00118 0.00047 0.00488
O17 0.04895 0.00097 -0.05051
O18 -0.00145 -0.00009 -0.00444
O19 0.02780 0.06884 -0.00023
O20 -0.00549 0.00603 -0.00268
O21 0.00390 0.00138 0.00188
Sr1 -0.00172 0.00108 0.00216
Sr2 -0.00577 0.00159 -0.00277
Sn1 0.01616 0.00381 0.00119

O15 moved by -0.01500 -0.00001 -0.00001
B1 -0.00101 0.00303 -0.00059
B2 0.02765 -0.01076 -0.00161
B3 -0.00356 0.00053 0.01919
B4 0.00289 0.00201 0.00044
B5 0.01226 -0.00806 -0.00493
B6 -0.00089 -0.00180 -0.00045
B7 0.00362 -0.00174 -0.00330
B8 -0.09148 -0.05806 -0.00012
B9 -0.09028 -0.02945 0.02931
B10 -0.01276 0.00611 -0.00718
B11 -0.00684 0.01647 0.00148
B12 0.00640 0.00588 -0.01489
O1 -0.00467 -0.00630 0.00168
O2 0.00104 -0.00161 -0.00004
O3 0.00512 -0.00115 0.00156
O4 0.00187 -0.00051 -0.00199
O5 -0.00017 -0.00318 -0.00452
O6 -0.00933 -0.00409 0.00275
O7 0.01886 -0.00063 0.00207
O8 -0.00438 -0.00096 0.00187
O9 -0.02252 -0.04544 0.03298
O10 -0.01203 -0.00087 -0.00369
O11 -0.05640 -0.03113 -0.04180
O12 -0.00407 0.00388 0.00648
O13 0.01711 0.00086 -0.00003
O14 -0.00403 0.00492 -0.00186
O15 0.32187 0.23152 -0.05976
O16 0.00156 0.00296 -0.00382
O17 -0.04673 -0.00049 0.04745
O18 -0.00023 0.00038 0.00219
O19 -0.02750 -0.06455 -0.00390
O20 0.00349 -0.00371 0.00441
O21 -0.00281 -0.00019 0.00351
Sr1 -0.00283 0.00057 -0.00264
Sr2 0.00115 -0.00017 0.00040
Sn1 -0.02038 -0.00434 -0.00067

O15 moved by 0.00025 0.01500 -0.00001
B1 -0.00031 -0.00352 0.00127
B2 -0.01048 0.00111 0.00111
B3 0.00132 -0.00065 -0.01664
B4 0.00144 -0.00440 0.00462
B5 -0.01478 0.01026 0.00901
B6 0.00275 0.01041 0.01093
B7 0.00113 0.00450 0.00173
B8 0.04575 0.14977 0.01552
B9 0.03620 0.09613 -0.02818
B10 0.01109 -0.01447 0.01670
B11 0.02696 -0.03829 0.00457
B12 0.00046 0.00107 -0.00072
O1 -0.00058 -0.00206 -0.00106
O2 -0.00091 0.00236 -0.00525
O3 -0.00105 -0.00257 -0.00626
O4 -0.00626 0.00856 -0.00378
O5 -0.00006 0.00406 0.00231
O6 0.00190 0.01568 -0.00052
O7 -0.00445 0.08569 0.01898
O8 0.00563 -0.00137 -0.00520
O9 0.04133 0.04490 -0.04310
O10 0.00618 -0.00559 -0.00085
O11 0.03446 0.00499 0.02498
O12 -0.00126 -0.00465 -0.00237
O13 0.00313 0.01143 -0.05422
O14 0.00078 0.00052 0.00779
O15 -0.23496 -0.47027 0.05740
O16 -0.00128 -0.00242 0.00447
O17 0.00053 -0.01126 0.00311
O18 0.00142 -0.00252 -0.00487
O19 0.05752 0.09384 -0.00387
O20 -0.00085 0.00869 0.00076
O21 0.00146 0.00296 0.00297
Sr1 -0.00129 -0.00234 -0.00217
Sr2 -0.00539 -0.00307 -0.00261
Sn1 0.00253 0.01248 -0.00656

O15 moved by -0.00025 -0.01500 0.00001
B1 -0.00264 0.00389 -0.00138
B2 0.01062 -0.00517 -0.00313
B3 -0.00288 0.00107 0.01325
B4 -0.00097 0.00404 -0.00319
B5 0.01165 -0.01541 -0.00874
B6 -0.00326 -0.01276 -0.00933
B7 0.00170 0.00125 -0.00142
B8 -0.05499 -0.16736 -0.01878
B9 -0.03438 -0.09198 0.02367
B10 -0.00908 0.01161 -0.01370
B11 -0.02824 0.03781 -0.00512
B12 0.00524 -0.00190 0.00102
O1 -0.00080 -0.00170 0.00135
O2 0.00332 -0.00173 0.00377
O3 0.00527 -0.00150 0.00243
O4 0.00509 -0.00699 0.00463
O5 -0.00084 -0.00309 -0.00336
O6 -0.00038 -0.01213 0.00260
O7 0.00494 -0.08638 -0.01571
O8 -0.00527 0.00000 0.00373
O9 -0.04186 -0.04470 0.04224
O10 -0.00035 0.00264 0.00025
O11 -0.03574 -0.00377 -0.02251
O12 -0.00048 0.00607 0.00173
O13 0.00158 -0.01527 0.05048
O14 -0.00085 0.00235 -0.00346
O15 0.24107 0.48274 -0.04865
O16 0.00162 0.00584 -0.00348
O17 0.00011 0.01169 -0.00419
O18 -0.00304 0.00274 0.00264
O19 -0.05534 -0.08932 -0.00038
O20 -0.00115 -0.00639 0.00114
O21 -0.00036 -0.00185 0.00247
Sr1 -0.00333 0.00393 0.00180
Sr2 0.00082 0.00468 0.00021
Sn1 -0.00680 -0.01302 0.00710

O15 moved by 0.00479 0.00293 0.01391
B1 -0.00191 0.00013 -0.00832
B2 -0.01106 0.00016 0.01899
B3 0.00027 -0.00044 -0.02606
B4 0.00323 -0.00283 -0.00210
B5 -0.00227 -0.00001 0.00599
B6 -0.00498 -0.01285 -0.02078
B7 0.00170 0.00183 -0.00769
B8 0.03158 0.05343 0.08642
B9 0.01244 0.01435 0.08527
B10 -0.00004 -0.00663 0.00310
B11 0.01118 -0.01160 0.01070
B12 0.00561 -0.00292 -0.01209
O1 -0.00167 -0.00371 0.00464
O2 0.00382 0.00322 0.00817
O3 0.00143 -0.00310 0.00108
O4 -0.00110 0.00094 -0.00340
O5 0.00060 0.00262 0.00631
O6 0.00573 0.00955 -0.00478
O7 -0.00566 0.04190 -0.00430
O8 0.00245 -0.00343 -0.00011
O9 -0.01263 -0.01451 -0.00577
O10 0.00632 -0.00355 -0.00964
O11 0.06033 0.02893 0.02709
O12 -0.00277 -0.00060 0.00283
O13 -0.00867 -0.04022 0.05441
O14 -0.00501 0.00327 0.02018
O15 -0.09067 -0.11897 -0.26809
O16 0.00324 0.00517 0.01539
O17 -0.02445 -0.00120 0.01214
O18 -0.00302 0.00266 0.00800
O19 0.01838 0.04052 -0.01729
O20 -0.00431 0.00595 0.00008
O21 0.00541 0.00595 0.00198
Sr1 -0.00017 0.00276 -0.00882
Sr2 -0.00632 0.00175 0.00833
Sn1 0.01299 0.00141 0.01815

O15 moved by -0.00479 -0.00293 -0.01391
B1 -0.00096 0.00021 0.00818
B2 0.01117 -0.00407 -0.02105
B3 -0.00182 0.00095 0.02238
B4 -0.00269 0.00237 0.00364
B5 -0.00107 -0.00483 -0.00554
B6 0.00439 0.01034 0.02230
B7 0.00109 0.00383 0.00801
B8 -0.03041 -0.05719 -0.08502
B9 -0.01412 -0.01322 -0.08389
B10 0.00214 0.00354 0.00016
B11 -0.01214 0.01102 -0.01102
B12 0.00013 0.00194 0.01234
O1 0.00030 0.00000 -0.00429
O2 -0.00140 -0.00247 -0.00960
O3 0.00275 -0.00095 -0.00504
O4 -0.00016 0.00071 0.00406
O5 -0.00150 -0.00167 -0.00725
O6 -0.00436 -0.00617 0.00691
O7 0.00632 -0.04015 0.00874
O8 -0.00199 0.00198 -0.00145
O9 0.01320 0.01561 0.00366
O10 -0.00029 0.00053 0.00901
O11 -0.06276 -0.02868 -0.02450
O12 0.00093 0.00196 -0.00337
O13 0.01369 0.03777 -0.05810
O14 0.00484 -0.00039 -0.01557
O15 0.08918 0.11764 0.26292
O16 -0.00284 -0.00171 -0.01419
O17 0.02562 0.00169 -0.01340
O18 0.00139 -0.00240 -0.01019
O19 -0.01824 -0.03722 0.01300
O20 0.00224 -0.00348 0.00167
O21 -0.00423 -0.00470 0.00336
Sr1 -0.00444 -0.00111 0.00829
Sr2 0.00196 -0.00051 -0.01061
Sn1 -0.01589 -0.00123 -0.01454

O16 moved by 0.01500 0.00001 0.00001
B1 -0.00757 -0.01031 -0.01083
B2 -0.01667 0.00152 0.00022
B3 0.16476 0.03943 -0.04007
B4 0.00516 -0.00239 -0.00115
B5 -0.00085 -0.00117 0.00639
B6 0.09355 0.05668 -0.00748
B7 -0.00282 0.00693 0.01925
B8 0.01401 -0.00251 0.00553
B9 -0.00574 0.00143 -0.01065
B10 0.00090 -0.00416 0.00201
B11 -0.00263 -0.00144 -0.00028
B12 -0.02744 0.02360 -0.00441
O1 0.00987 -0.00063 0.00223
O2 -0.01155 -0.01021 0.01060
O3 0.00564 0.00011 -0.00014
O4 -0.00098 0.00171 0.00007
O5 0.01283 0.05050 -0.00291
O6 0.00546 0.00409 0.00044
O7 -0.00281 0.00145 0.00505
O8 -0.00234 -0.00180 -0.00284
O9 -0.00083 0.00145 -0.00441
O10 0.00463 -0.00309 -0.00457
O11 0.02569 0.00445 -0.04375
O12 0.00412 -0.00249 -0.00575
O13 -0.00476 0.02149 0.01310
O14 0.09524 -0.00293 0.00490
O15 -0.00217 -0.00303 0.00412
O16 -0.45043 -0.19969 0.09979
O17 0.01388 -0.00151 0.00166
O18 0.07235 0.04864 -0.02816
O19 0.00098 0.00125 0.00078
O20 0.00390 0.00098 -0.00321
O21 -0.00189 0.00175 -0.00073
Sr1 0.01191 -0.02097 0.00076
Sr2 -0.00126 -0.00039 0.00177
Sn1 -0.00210 0.00119 -0.00732

O16 moved by -0.01500 -0.00001 -0.00001
B1 0.00445 0.01084 0.01104
B2 0.01669 -0.00532 -0.00235
B3 -0.18390 -0.04993 0.04437
B4 -0.00449 0.00200 0.00246
B5 -0.00244 -0.00366 -0.00608
B6 -0.09435 -0.05709 0.00901
B7 0.00570 -0.00124 -0.01884
B8 -0.01124 0.00296 -0.00557
B9 0.00284 -0.00140 0.01154
B10 0.00118 0.00116 0.00122
B11 0.00169 0.00089 -0.00018
B12 0.03325 -0.02499 0.00479
O1 -0.01119 -0.00300 -0.00195
O2 0.01434 0.01009 -0.01184
O3 -0.00138 -0.00422 -0.00385
O4 -0.00028 -0.00003 0.00069
O5 -0.01384 -0.05068 0.00199
O6 -0.00407 -0.00072 0.00172
O7 0.00333 0.00035 -0.00092
O8 0.00271 0.00032 0.00135
O9 0.00165 -0.00017 0.00228
O10 0.00128 0.00007 0.00408
O11 -0.02666 -0.00358 0.04750
O12 -0.00589 0.00387 0.00511
O13 0.00888 -0.02551 -0.01676
O14 -0.09861 0.00566 -0.00062
O15 0.00057 -0.00017 -0.00399
O16 0.47012 0.21437 -0.10670
O17 -0.01253 0.00212 -0.00316
O18 -0.07268 -0.04674 0.02493
O19 -0.00107 0.00165 -0.00476
O20 -0.00591 0.00138 0.00493
O21 0.00298 -0.00051 0.00614
Sr1 -0.01574 0.02146 -0.00117
Sr2 -0.00308 0.00159 -0.00413
Sn1 -0.00225 -0.00187 0.00772

O16 moved by 0.00025 0.01500 -0.00001
B1 0.00727 -0.03269 -0.02875
B2 -0.00743 0.00065 -0.00058
B3 0.04299 0.09766 -0.01909
B4 -0.00878 -0.00631 0.01770
B5 -0.00056 -0.00219 0.00082
B6 0.05885 0.25915 -0.00269
B7 -0.00170 0.01026 0.01446
B8 0.00499 0.00392 0.00714
B9 -0.01315 0.01054 -0.01904
B10 0.00312 -0.00493 0.00204
B11 0.00119 -0.00515 0.00395
B12 -0.01251 0.00832 -0.00910
O1 0.00501 0.01186 0.00375
O2 -0.01979 0.07071 -0.03847
O3 -0.00089 0.00323 0.00377
O4 -0.00236 0.00283 -0.00459
O5 0.05286 0.09655 -0.00428
O6 0.00169 0.00220 -0.00160
O7 -0.00303 0.00603 -0.00568
O8 0.00493 0.00773 -0.00036
O9 -0.00006 0.00053 -0.00278
O10 0.00433 -0.00291 -0.00278
O11 0.01107 -0.00962 -0.01142
O12 -0.00104 -0.00370 -0.00077
O13 0.03019 0.06075 0.04022
O14 0.01212 -0.02027 0.00508
O15 -0.00210 -0.00580 0.00518
O16 -0.21895 -0.59864 0.07412
O17 0.00732 -0.00492 0.00137
O18 0.05730 0.02183 -0.02021
O19 0.00270 0.00371 0.00450
O20 0.00281 0.00013 -0.00297
O21 0.00165 0.00018 -0.00176
Sr1 -0.01711 0.01663 -0.00403
Sr2 0.00003 -0.00348 0.00136
Sn1 -0.00296 0.00512 -0.00450

O16 moved by -0.00025 -0.01500 0.00001
B1 -0.01000 0.03272 0.02846
B2 0.00708 -0.00448 -0.00141
B3 -0.04983 -0.09910 0.01747
B4 0.00913 0.00584 -0.01584
B5 -0.00277 -0.00277 -0.00037
B6 -0.04788 -0.23128 0.00205
B7 0.00445 -0.00436 -0.01387
B8 -0.00185 -0.00352 -0.00689
B9 0.00984 -0.00999 0.01940
B10 -0.00092 0.00187 0.00127
B11 -0.00220 0.00451 -0.00429
B12 0.01787 -0.00875 0.00939
O1 -0.00640 -0.01567 -0.00338
O2 0.02158 -0.06797 0.03561
O3 0.00497 -0.00721 -0.00780
O4 0.00105 -0.00110 0.00515
O5 -0.05541 -0.09749 0.00396
O6 -0.00017 0.00130 0.00369
O7 0.00348 -0.00412 0.00982
O8 -0.00439 -0.00905 -0.00130
O9 0.00083 0.00081 0.00050
O10 0.00163 -0.00015 0.00209
O11 -0.01125 0.01074 0.01336
O12 -0.00076 0.00502 0.00022
O13 -0.02472 -0.06257 -0.04212
O14 -0.01087 0.02305 -0.00062
O15 0.00044 0.00247 -0.00495
O16 0.20975 0.57251 -0.07190
O17 -0.00595 0.00516 -0.00310
O18 -0.05710 -0.02132 0.01734
O19 -0.00268 -0.00081 -0.00827
O20 -0.00478 0.00218 0.00463
O21 -0.00047 0.00097 0.00706
Sr1 0.01388 -0.01647 0.00368
Sr2 -0.00427 0.00466 -0.00375
Sn1 -0.00131 -0.00571 0.00470

O16 moved by 0.00479 0.00293 0.01391
B1 -0.00726 -0.00280 0.00239
B2 0.00880 -0.00268 -0.00632
B3 0.02567 0.01869 0.04661
B4 0.00088 -0.00042 -0.00363
B5 -0.00137 -0.00420 -0.00636
B6 0.02681 0.05259 0.05955
B7 0.00232 0.00676 0.00369
B8 -0.00105 -0.00147 -0.01245
B9 -0.00882 0.00305 -0.01706
B10 0.00076 -0.00043 -0.00173
B11 -0.00393 0.00042 -0.00643
B12 -0.00485 0.00753 0.00927
O1 0.00194 0.00040 -0.00348
O2 0.00339 -0.02611 0.00087
O3 0.00435 -0.00113 -0.00215
O4 0.00015 0.00166 0.00467
O5 0.00873 0.01971 -0.01603
O6 -0.00115 -0.00098 0.00283
O7 0.00207 -0.00334 0.01049
O8 -0.00121 -0.00042 0.00179
O9 0.00012 0.00039 0.00407
O10 0.00053 0.00079 0.00846
O11 -0.04026 -0.00683 0.03507
O12 0.00034 0.00067 0.00164
O13 0.02133 0.05538 0.01543
O14 0.04067 -0.00250 -0.00776
O15 0.00249 0.00072 0.01488
O16 -0.09178 -0.11204 -0.12268
O17 0.00901 0.00082 -0.00071
O18 0.00590 0.00071 -0.01637
O19 0.00184 0.00019 0.00653
O20 0.00162 -0.00287 0.00060
O21 0.00021 0.00071 0.00403
Sr1 -0.00264 -0.00304 0.00793
Sr2 0.00036 -0.00057 -0.00386
Sn1 -0.00597 0.00058 -0.01377

O16 moved by -0.00479 -0.00293 -0.01391
B1 0.00425 0.00310 -0.00251
B2 -0.00895 -0.00115 0.00430
B3 -0.02584 -0.01816 -0.05070
B4 -0.00028 -0.00001 0.00499
B5 -0.00193 -0.00062 0.00673
B6 -0.02732 -0.05535 -0.05933
B7 0.00051 -0.00112 -0.00345
B8 0.00420 0.00204 0.01248
B9 0.00565 -0.00293 0.01788
B10 0.00137 -0.00261 0.00488
B11 0.00289 -0.00103 0.00601
B12 0.01045 -0.00850 -0.00867
O1 -0.00325 -0.00406 0.00373
O2 -0.00091 0.02671 -0.00203
O3 -0.00013 -0.00296 -0.00170
O4 -0.00142 0.00002 -0.00392
O5 -0.00960 -0.01862 0.01527
O6 0.00260 0.00439 -0.00072
O7 -0.00157 0.00502 -0.00622
O8 0.00162 -0.00108 -0.00331
O9 0.00066 0.00090 -0.00625
O10 0.00546 -0.00385 -0.00907
O11 0.03883 0.00759 -0.03216
O12 -0.00219 0.00071 -0.00218
O13 -0.01643 -0.05766 -0.01872
O14 -0.04084 0.00543 0.01246
O15 -0.00420 -0.00401 -0.01494
O16 0.09116 0.11473 0.12471
O17 -0.00752 -0.00030 -0.00098
O18 -0.00765 -0.00054 0.01409
O19 -0.00186 0.00275 -0.01052
O20 -0.00371 0.00533 0.00121
O21 0.00092 0.00051 0.00137
Sr1 -0.00212 0.00481 -0.00843
Sr2 -0.00464 0.00174 0.00159
Sn1 0.00182 -0.00128 0.01412

O17 moved by 0.01500 0.00001 0.00001
B1 -0.01288 -0.00179 0.00654
B2 0.07079 -0.00674 -0.01487
B3 -0.01810 0.00461 0.00599
B4 0.00136 0.00198 0.00016
B5 -0.00973 -0.00045 -0.00649
B6 -0.00691 -0.00887 -0.01749
B7 0.00313 -0.00130 -0.00497
B8 -0.02135 -0.01302 -0.01444
B9 0.05464 -0.00391 0.01426
B10 0.00089 0.00071 0.00393
B11 0.00841 0.00877 -0.00176
B12 0.08275 -0.01698 -0.00392
O1 0.02439 0.04111 -0.03454
O2 0.00537 -0.00177 0.00192
O3 0.00203 -0.00101 -0.00735
O4 -0.00147 -0.00125 -0.00042
O5 0.00516 -0.00244 -0.00112
O6 -0.01211 -0.01847 0.01152
O7 0.00684 0.00043 0.00231
O8 -0.00005 -0.00320 0.00239
O9 0.00432 0.00208 -0.00132
O10 0.01190 -0.00502 0.03386
O11 0.05812 -0.02122 0.01965
O12 0.00037 0.00276 0.00043
O13 0.05570 -0.04275 0.01712
O14 0.03102 -0.01952 -0.05144
O15 0.04656 -0.00215 -0.04266
O16 0.01330 0.00810 0.00348
O17 -0.37912 0.12302 0.05965
O18 -0.00693 -0.00180 0.02279
O19 -0.00972 -0.01960 -0.01476
O20 -0.00213 0.00078 0.00073
O21 0.00110 0.00037 0.00458
Sr1 0.00400 0.00027 -0.00369
Sr2 -0.01153 -0.00103 -0.00383
Sn1 -0.00011 -0.00076 0.01376

O17 moved by -0.01500 -0.00001 -0.00001
B1 0.01000 0.00226 -0.00672
B2 -0.06776 -0.00069 0.01610
B3 0.01667 -0.00414 -0.00936
B4 -0.00085 -0.00240 0.00136
B5 0.00645 -0.00443 0.00687
B6 0.00622 0.00656 0.01928
B7 -0.00030 0.00692 0.00519
B8 0.02428 0.01357 0.01427
B9 -0.06445 0.01012 -0.00983
B10 0.00122 -0.00371 -0.00075
B11 -0.00951 -0.00926 0.00132
B12 -0.07596 0.01624 0.00216
O1 -0.02598 -0.04434 0.03440
O2 -0.00299 0.00245 -0.00342
O3 0.00216 -0.00308 0.00341
O4 0.00021 0.00290 0.00110
O5 -0.00610 0.00336 0.00008
O6 0.01327 0.02222 -0.00964
O7 -0.00622 0.00120 0.00192
O8 0.00049 0.00176 -0.00391
O9 -0.00354 -0.00081 -0.00080
O10 -0.00616 0.00196 -0.03435
O11 -0.05714 0.02126 -0.01648
O12 -0.00219 -0.00136 -0.00097
O13 -0.05220 0.04071 -0.02098
O14 -0.03122 0.02212 0.05495
O15 -0.04912 -0.00093 0.04401
O16 -0.01310 -0.00473 -0.00256
O17 0.38389 -0.12575 -0.06549
O18 0.00540 0.00198 -0.02483
O19 0.00997 0.02212 0.01061
O20 0.00008 0.00159 0.00104
O21 0.00007 0.00085 0.00084
Sr1 -0.00870 0.00127 0.00321
Sr2 0.00730 0.00211 0.00147
Sn1 -0.00416 0.00005 -0.01349

O17 moved by 0.00025 0.01500 -0.00001
B1 -0.00714 -0.01197 0.00854
B2 -0.00207 0.05026 0.00532
B3 0.00697 -0.00662 -0.00526
B4 -0.00131 -0.00303 0.00515
B5 -0.00017 -0.00442 0.00579
B6 0.00404 0.01126 0.01078
B7 -0.00009 0.00752 0.00622
B8 0.00669 0.00242 0.00785
B9 -0.01354 0.06703 -0.01826
B10 0.00213 -0.00234 0.00486
B11 -0.02110 -0.02691 0.01206
B12 -0.01311 0.07185 -0.01104
O1 0.04525 0.04158 -0.04386
O2 0.00311 0.00069 -0.00691
O3 0.00086 0.00052 -0.00681
O4 0.00174 0.00547 -0.00113
O5 0.00009 0.01014 0.00156
O6 -0.01056 0.07354 -0.03857
O7 0.00247 0.00834 -0.00214
O8 0.00152 0.00118 -0.00166
O9 -0.00147 0.00097 -0.00415
O10 -0.00090 -0.01110 -0.00832
O11 -0.02575 0.00364 -0.00366
O12 -0.00164 -0.00162 -0.00220
O13 -0.04469 0.01991 -0.01384
O14 -0.02764 0.00282 0.03950
O15 0.00084 -0.01314 -0.00016
O16 -0.00140 -0.00319 0.00288
O17 0.11959 -0.33725 0.06276
O18 -0.00263 -0.00418 -0.02170
O19 -0.01114 0.05838 0.03540
O20 -0.00038 0.00077 0.00022
O21 0.00017 0.00123 -0.00047
Sr1 -0.00527 -0.01026 -0.00618
Sr2 -0.00197 -0.00645 -0.00754
Sn1 -0.00148 0.00290 -0.00507

O17 moved by -0.00025 -0.01500 0.00001
B1 0.00435 0.01229 -0.00871
B2 0.00501 -0.05648 -0.00424
B3 -0.00849 0.00702 0.00176
B4 0.00181 0.00261 -0.00367
B5 -0.00310 -0.00049 -0.00538
B6 -0.00468 -0.01352 -0.00905
B7 0.00288 -0.00189 -0.00598
B8 -0.00366 -0.00202 -0.00786
B9 0.00547 -0.06360 0.02090
B10 0.00004 -0.00068 -0.00167
B11 0.02022 0.02631 -0.01245
B12 0.01873 -0.07245 0.01023
O1 -0.04559 -0.04479 0.04322
O2 -0.00066 -0.00001 0.00538
O3 0.00331 -0.00460 0.00290
O4 -0.00304 -0.00372 0.00191
O5 -0.00101 -0.00913 -0.00257
O6 0.01253 -0.07193 0.04189
O7 -0.00208 -0.00657 0.00633
O8 -0.00108 -0.00258 0.00009
O9 0.00225 0.00036 0.00197
O10 0.00667 0.00823 0.00732
O11 0.02497 -0.00253 0.00641
O12 -0.00015 0.00301 0.00163
O13 0.04841 -0.02320 0.01026
O14 0.02761 0.00038 -0.03522
O15 -0.00226 0.00987 0.00009
O16 0.00179 0.00661 -0.00178
O17 -0.11673 0.33647 -0.06888
O18 0.00109 0.00422 0.01964
O19 0.01052 -0.05471 -0.03827
O20 -0.00169 0.00160 0.00156
O21 0.00100 -0.00004 0.00590
Sr1 0.00067 0.01178 0.00576
Sr2 -0.00236 0.00766 0.00521
Sn1 -0.00273 -0.00353 0.00535

O17 moved by 0.00479 0.00293 0.01391
B1 -0.00069 0.00465 -0.00784
B2 0.00468 0.01212 0.07065
B3 0.00688 -0.00468 0.01979
B4 -0.00040 0.00469 -0.00714
B5 -0.01238 0.00427 -0.02010
B6 -0.01237 0.00137 -0.00024
B7 0.00504 -0.00791 -0.02177
B8 0.00008 0.00609 0.00084
B9 0.01779 0.00062 0.08361
B10 0.00157 0.00057 -0.00640
B11 0.00378 -0.00787 -0.00169
B12 0.02364 -0.00256 0.05435
O1 -0.01634 -0.01945 -0.00187
O2 0.00231 -0.00248 0.00525
O3 0.00235 -0.00262 0.00434
O4 -0.00115 0.00249 0.00711
O5 -0.00166 -0.00047 -0.00336
O6 0.00451 -0.02336 -0.00155
O7 -0.00077 0.00229 -0.00183
O8 -0.00048 -0.00631 0.00851
O9 0.00396 -0.00370 0.00352
O10 0.04826 -0.01639 0.08600
O11 0.01511 -0.00762 -0.01012
O12 0.00225 0.00774 0.01056
O13 0.03262 -0.02673 -0.00832
O14 -0.04497 0.02470 0.03865
O15 -0.03086 0.00006 0.01367
O16 0.00618 0.00480 0.00087
O17 -0.04208 0.03444 -0.38856
O18 0.00922 -0.01105 0.05506
O19 -0.01518 0.04268 0.01601
O20 -0.00447 0.00094 0.00674
O21 0.00340 0.00031 0.01156
Sr1 -0.00367 -0.00455 -0.00101
Sr2 -0.00926 -0.00397 0.00445
Sn1 0.00311 -0.00318 -0.01974

O17 moved by -0.00479 -0.00293 -0.01391
B1 -0.00213 -0.00424 0.00763
B2 -0.00109 -0.02008 -0.06859
B3 -0.00846 0.00522 -0.02348
B4 0.00103 -0.00510 0.00868
B5 0.00902 -0.00905 0.02054
B6 0.01193 -0.00382 0.00163
B7 -0.00233 0.01366 0.02229
B8 0.00278 -0.00567 -0.00075
B9 -0.02185 -0.00004 -0.08242
B10 0.00053 -0.00362 0.00962
B11 -0.00486 0.00739 0.00133
B12 -0.01446 0.00384 -0.06114
O1 0.01448 0.01517 0.00284
O2 0.00003 0.00318 -0.00668
O3 0.00186 -0.00149 -0.00823
O4 -0.00012 -0.00082 -0.00646
O5 0.00074 0.00137 0.00238
O6 -0.00322 0.02696 0.00331
O7 0.00132 -0.00043 0.00594
O8 0.00089 0.00482 -0.01001
O9 -0.00309 0.00499 -0.00575
O10 -0.04083 0.01285 -0.08390
O11 -0.01611 0.00857 0.01274
O12 -0.00398 -0.00636 -0.01111
O13 -0.02797 0.02346 0.00529
O14 0.04571 -0.02207 -0.03482
O15 0.02915 -0.00338 -0.01396
O16 -0.00601 -0.00142 0.00018
O17 0.03668 -0.03282 0.38934
O18 -0.01125 0.01196 -0.05915
O19 0.01481 -0.03925 -0.01992
O20 0.00247 0.00145 -0.00503
O21 -0.00234 0.00092 -0.00628
Sr1 -0.00093 0.00620 0.00044
Sr2 0.00492 0.00508 -0.00672
Sn1 -0.00731 0.00251 0.02022

O18 moved by 0.01500 0.00001 0.00001
B1 -0.02628 0.00216 0.02156
B2 -0.00373 0.00164 -0.00454
B3 -0.03658 -0.00442 -0.00511
B4 -0.00180 0.01018 -0.00919
B5 0.00187 0.00105 -0.00255
B6 0.06199 0.00117 0.01411
B7 0.09166 -0.00414 0.00540
B8 -0.00070 -0.00037 0.00159
B9 0.01192 -0.00884 0.00952
B10 -0.00486 -0.01240 0.00248
B11 -0.00028 0.00044 -0.00105
B12 0.07403 -0.00687 -0.01565
O1 0.05448 0.02989 0.03640
O2 0.05996 -0.02630 0.00060
O3 0.01027 -0.00104 -0.00465
O4 0.00511 0.00057 0.00252
O5 0.00919 0.00205 -0.00148
O6 0.00048 0.00040 0.00285
O7 0.00077 0.00084 0.00111
O8 -0.00217 -0.00678 0.00229
O9 -0.00037 0.00241 -0.00178
O10 0.00355 -0.00234 0.00078
O11 0.00623 0.00008 0.00079
O12 -0.01121 -0.00811 -0.00550
O13 0.01367 -0.01662 -0.04739
O14 0.07016 -0.04809 0.02724
O15 -0.00145 0.00060 -0.00254
O16 0.07212 0.05719 -0.02855
O17 -0.00560 -0.00154 0.01269
O18 -0.47420 0.02867 -0.00827
O19 -0.00095 0.00200 -0.00363
O20 0.02099 0.00579 -0.04791
O21 0.00972 -0.00306 0.04931
Sr1 0.00791 0.00099 -0.00011
Sr2 -0.00367 0.00033 -0.00434
Sn1 -0.01221 0.00242 0.00302

O18 moved by -0.01500 -0.00001 -0.00001
B1 0.02347 -0.00195 -0.02170
B2 0.00373 -0.00552 0.00239
B3 0.03500 0.00465 0.00155
B4 0.00209 -0.01052 0.01093
B5 -0.00536 -0.00610 0.00283
B6 -0.07722 -0.00303 -0.00573
B7 -0.08934 0.00925 -0.00507
B8 0.00366 0.00086 -0.00169
B9 -0.01506 0.00902 -0.00894
B10 0.00709 0.00952 0.00079
B11 -0.00072 -0.00102 0.00059
B12 -0.06053 0.00413 0.02255
O1 -0.05512 -0.03295 -0.03505
O2 -0.05941 0.02781 -0.00244
O3 -0.00619 -0.00296 0.00056
O4 -0.00639 0.00109 -0.00183
O5 -0.01008 -0.00114 0.00050
O6 0.00095 0.00301 -0.00069
O7 -0.00027 0.00097 0.00308
O8 0.00269 0.00539 -0.00387
O9 0.00114 -0.00106 -0.00033
O10 0.00242 -0.00066 -0.00125
O11 -0.00714 0.00089 0.00208
O12 0.00936 0.01016 0.00535
O13 -0.00900 0.01329 0.04444
O14 -0.06908 0.04971 -0.02220
O15 -0.00022 -0.00387 0.00272
O16 -0.07290 -0.05481 0.03034
O17 0.00672 0.00200 -0.01442
O18 0.48136 -0.02647 -0.00908
O19 0.00093 0.00092 -0.00022
O20 -0.02321 -0.00330 0.04913
O21 -0.00827 0.00437 -0.04438
Sr1 -0.01254 0.00055 -0.00025
Sr2 -0.00063 0.00087 0.00190
Sn1 0.00807 -0.00311 -0.00260

O18 moved by 0.00025 0.01500 -0.00001
B1 -0.00389 -0.01046 -0.00037
B2 -0.00028 -0.00490 -0.00038
B3 -0.00053 -0.01135 0.00615
B4 0.00030 -0.00020 0.00721
B5 -0.01311 -0.01685 0.00019
B6 0.00425 0.05222 0.00123
B7 -0.00252 0.05876 0.00365
B8 0.00405 -0.00019 0.00047
B9 -0.00920 0.00772 -0.00618
B10 0.00192 -0.00172 0.00708
B11 -0.00065 -0.00157 0.00075
B12 -0.00082 0.06006 0.00600
O1 0.03032 0.00097 0.01797
O2 -0.01954 0.00339 -0.00326
O3 0.00446 0.00344 -0.00596
O4 -0.00106 0.00094 -0.00163
O5 -0.00006 0.01101 0.00039
O6 0.00144 0.00375 0.00075
O7 -0.00068 0.00242 0.00185
O8 0.00029 0.00871 -0.00704
O9 -0.00139 0.00529 -0.00045
O10 0.00508 0.00022 0.00025
O11 -0.00013 0.00078 -0.00277
O12 -0.00359 0.04053 0.04212
O13 -0.01638 -0.00261 0.03184
O14 -0.04225 0.02097 -0.01320
O15 -0.00106 -0.00421 0.00337
O16 0.04874 0.02341 -0.01992
O17 -0.00137 -0.00390 -0.01162
O18 0.01858 -0.21083 -0.03936
O19 0.00058 0.00070 -0.00052
O20 0.00170 -0.00781 -0.00512
O21 -0.00176 -0.00936 -0.00464
Sr1 -0.00193 -0.02085 -0.00029
Sr2 -0.00137 0.00037 -0.00466
Sn1 0.00188 0.00108 -0.00390

O18 moved by -0.00025 -0.01500 0.00001
B1 0.00097 0.01084 0.00023
B2 0.00030 0.00100 -0.00165
B3 -0.00111 0.01184 -0.00971
B4 0.00020 -0.00012 -0.00568
B5 0.00978 0.01196 0.00020
B6 -0.00456 -0.05416 0.00017
B7 0.00555 -0.05250 -0.00444
B8 -0.00110 0.00065 -0.00046
B9 0.00602 -0.00749 0.00692
B10 0.00023 -0.00123 -0.00384
B11 -0.00036 0.00100 -0.00118
B12 0.00661 -0.06043 -0.00572
O1 -0.03138 -0.00474 -0.01757
O2 0.02175 -0.00278 0.00171
O3 -0.00016 -0.00747 0.00197
O4 -0.00021 0.00073 0.00232
O5 -0.00084 -0.01003 -0.00137
O6 0.00000 -0.00033 0.00138
O7 0.00118 -0.00062 0.00231
O8 0.00006 -0.01002 0.00535
O9 0.00221 -0.00403 -0.00175
O10 0.00082 -0.00324 -0.00089
O11 -0.00076 0.00016 0.00556
O12 0.00202 -0.03973 -0.04377
O13 0.02091 -0.00106 -0.03494
O14 0.04298 -0.01832 0.01783
O15 -0.00057 0.00096 -0.00325
O16 -0.04904 -0.02002 0.02129
O17 0.00261 0.00449 0.00973
O18 -0.02093 0.21008 0.03906
O19 -0.00061 0.00219 -0.00340
O20 -0.00384 0.01017 0.00700
O21 0.00300 0.01049 0.01020
Sr1 -0.00264 0.02265 -0.00021
Sr2 -0.00293 0.00081 0.00235
Sn1 -0.00613 -0.00177 0.00426

O18 moved by 0.00479 0.00293 0.01391
B1 -0.01442 -0.00538 0.02888
B2 -0.01274 0.00996 -0.01674
B3 -0.01074 0.00147 -0.00790
B4 -0.01373 0.01701 0.00865
B5 -0.01238 -0.01255 -0.01115
B6 0.02927 0.00913 0.09137
B7 0.04123 0.00747 0.05540
B8 0.00285 0.00287 -0.00895
B9 0.00039 -0.00316 -0.02300
B10 0.00426 0.01054 0.00517
B11 -0.00012 -0.00123 -0.01057
B12 0.01465 0.01116 0.07432
O1 0.06266 0.02895 0.01913
O2 0.03311 -0.01239 -0.01818
O3 0.00244 -0.00270 -0.01365
O4 0.00148 -0.00245 0.00462
O5 0.00272 0.00295 -0.00349
O6 0.00071 -0.00243 0.00739
O7 -0.00034 0.00131 0.00636
O8 0.00208 -0.00434 -0.00217
O9 -0.00124 0.00175 0.00616
O10 0.00988 -0.00052 0.01572
O11 0.00381 -0.00116 0.00494
O12 -0.00705 0.05066 0.03216
O13 -0.04434 0.01838 0.05448
O14 0.02309 -0.01935 -0.00141
O15 -0.00415 -0.00484 0.01073
O16 0.00845 0.00695 -0.01605
O17 0.02062 -0.02100 0.05581
O18 -0.15276 -0.06567 -0.45439
O19 0.00183 0.00728 0.00866
O20 -0.03062 -0.00371 0.02874
O21 0.03796 -0.01151 0.07857
Sr1 0.00074 -0.00381 0.01023
Sr2 -0.00017 -0.00281 -0.01923
Sn1 0.00056 -0.00689 -0.00062

O18 moved by -0.00479 -0.00293 -0.01391
B1 0.01136 0.00573 -0.02883
B2 0.01252 -0.01372 0.01470
B3 0.00890 -0.00115 0.00447
B4 0.01437 -0.01751 -0.00752
B5 0.00913 0.00772 0.01152
B6 -0.03015 -0.01195 -0.08976
B7 -0.03727 -0.00575 -0.07050
B8 0.00011 -0.00241 0.00901
B9 -0.00329 0.00322 0.02388
B10 -0.00216 -0.01365 -0.00201
B11 -0.00083 0.00064 0.01019
B12 -0.00020 -0.01412 -0.06680
O1 -0.06268 -0.03208 -0.01864
O2 -0.03038 0.01305 0.01695
O3 0.00176 -0.00142 0.00979
O4 -0.00277 0.00419 -0.00388
O5 -0.00355 -0.00188 0.00248
O6 0.00073 0.00580 -0.00528
O7 0.00084 0.00050 -0.00224
O8 -0.00168 0.00287 0.00074
O9 0.00205 -0.00049 -0.00838
O10 -0.00390 -0.00252 -0.01622
O11 -0.00463 0.00210 -0.00225
O12 0.00557 -0.05012 -0.03325
O13 0.04797 -0.02147 -0.05746
O14 -0.02321 0.02212 0.00569
O15 0.00249 0.00161 -0.01065
O16 -0.00723 -0.00290 0.01695
O17 -0.01886 0.02079 -0.05581
O18 0.14031 0.07211 0.46150
O19 -0.00192 -0.00438 -0.01264
O20 0.02908 0.00617 -0.02728
O21 -0.03815 0.01307 -0.07574
Sr1 -0.00524 0.00547 -0.01064
Sr2 -0.00419 0.00400 0.01701
Sn1 -0.00485 0.00630 0.00091

O19 moved by 0.01500 0.00001 0.00001
B1 -0.00462 -0.00197 0.00272
B2 -0.00704 -0.00828 0.00247
B3 -0.00400 -0.00071 -0.00129
B4 0.00480 -0.00457 -0.00327
B5 -0.00741 -0.00062 -0.00470
B6 0.00101 -0.00588 -0.00873
B7 -0.00655 0.00394 -0.00201
B8 -0.01562 -0.00437 0.00341
B9 0.09076 0.03497 0.03645
B10 0.00396 0.00117 0.00328
B11 0.06407 -0.01557 0.00586
B12 0.00305 0.00207 0.00567
O1 0.00251 -0.00236 -0.00572
O2 0.00228 -0.00030 0.00284
O3 0.00165 -0.00155 -0.00288
O4 -0.01172 0.00245 0.00184
O5 0.00177 0.00149 -0.00111
O6 0.01442 0.05583 -0.00600
O7 0.01626 -0.04187 0.00977
O8 -0.00018 0.00005 0.00062
O9 0.00566 0.00120 -0.00431
O10 0.01074 -0.01063 0.00682
O11 0.00911 0.00075 0.00130
O12 0.00120 0.00055 0.00049
O13 0.01618 0.01560 0.04422
O14 0.00192 0.00019 0.00066
O15 0.02670 0.05385 -0.00148
O16 0.00120 0.00438 0.00163
O17 -0.00921 -0.01033 -0.01135
O18 -0.00176 0.00073 0.00111
O19 -0.20890 -0.07559 -0.10063
O20 0.00384 0.00111 -0.00386
O21 0.00958 0.00313 0.01750
Sr1 0.00215 0.00051 0.00101
Sr2 -0.02426 0.00258 0.00025
Sn1 0.00645 -0.00197 0.00741

O19 moved by -0.01500 -0.00001 -0.00001
B1 0.00170 0.00226 -0.00276
B2 0.00707 0.00458 -0.00448
B3 0.00241 0.00116 -0.00229
B4 -0.00415 0.00407 0.00486
B5 0.00411 -0.00422 0.00505
B6 -0.00147 0.00355 0.01033
B7 0.00936 0.00178 0.00235
B8 0.01859 0.00493 -0.00336
B9 -0.09318 -0.03794 -0.03750
B10 -0.00197 -0.00424 -0.00002
B11 -0.06375 0.01401 -0.00602
B12 0.00265 -0.00297 -0.00526
O1 -0.00384 -0.00134 0.00591
O2 0.00011 0.00100 -0.00438
O3 0.00256 -0.00251 -0.00109
O4 0.01039 -0.00105 -0.00145
O5 -0.00266 -0.00049 0.00009
O6 -0.01312 -0.05203 0.00798
O7 -0.01558 0.04414 -0.00584
O8 0.00058 -0.00147 -0.00217
O9 -0.00484 0.00009 0.00213
O10 -0.00475 0.00738 -0.00736
O11 -0.01001 0.00014 0.00149
O12 -0.00299 0.00081 -0.00105
O13 -0.01142 -0.01931 -0.04823
O14 -0.00198 0.00263 0.00375
O15 -0.02862 -0.05822 0.00161
O16 -0.00085 -0.00098 -0.00053
O17 0.01049 0.01088 0.00965
O18 0.00013 -0.00050 -0.00335
O19 0.20582 0.08327 0.09926
O20 -0.00594 0.00132 0.00577
O21 -0.00834 -0.00181 -0.01185
Sr1 -0.00675 0.00110 -0.00152
Sr2 0.02099 -0.00138 -0.00260
Sn1 -0.01076 0.00131 -0.00710

O19 moved by 0.00025 0.01500 -0.00001
B1 -0.00147 0.00235 -0.00267
B2 0.00353 -0.04122 0.00584
B3 0.00164 -0.00413 0.00418
B4 -0.01364 0.00159 -0.01459
B5 -0.00058 -0.00779 0.00443
B6 -0.00236 -0.00407 -0.00841
B7 -0.00065 0.00681 -0.00475
B8 0.00405 -0.03859 -0.01481
B9 0.03915 0.13675 0.05589
B10 0.02004 -0.00194 -0.00743
B11 -0.01346 0.19949 0.00334
B12 0.00882 0.00793 -0.01326
O1 -0.00291 -0.00725 0.00139
O2 0.00296 -0.00217 0.00648
O3 0.00000 0.00166 0.00395
O4 -0.00957 0.04716 0.05395
O5 -0.00071 0.00073 -0.00256
O6 0.05177 0.09902 -0.01845
O7 -0.05084 0.07266 -0.00915
O8 0.00345 0.00377 0.00033
O9 -0.00320 0.01003 -0.00186
O10 -0.00743 0.01854 -0.00643
O11 0.00156 0.01108 0.00071
O12 0.00150 0.00039 -0.00047
O13 0.01485 -0.00788 0.02153
O14 -0.00323 0.00314 0.00307
O15 0.06536 0.08903 -0.00004
O16 0.00001 0.00406 -0.00123
O17 -0.02028 0.05658 0.03780
O18 -0.00031 -0.00060 0.00516
O19 -0.07712 -0.66524 -0.14347
O20 -0.00436 -0.00346 0.00419
O21 0.00815 -0.00396 0.01062
Sr1 -0.00209 -0.00139 0.00740
Sr2 -0.00680 0.01447 0.00143
Sn1 -0.00581 0.00238 0.01786

O19 moved by -0.00025 -0.01500 0.00001
B1 -0.00145 -0.00196 0.00254
B2 -0.00350 0.03715 -0.00798
B3 -0.00328 0.00459 -0.00760
B4 0.01394 -0.00186 0.01592
B5 -0.00272 0.00284 -0.00417
B6 0.00189 0.00157 0.00984
B7 0.00346 -0.00121 0.00510
B8 -0.00130 0.03887 0.01473
B9 -0.04970 -0.14884 -0.06574
B10 -0.01768 -0.00096 0.01049
B11 0.01043 -0.17027 -0.00131
B12 -0.00315 -0.00905 0.01378
O1 0.00155 0.00358 -0.00105
O2 -0.00051 0.00280 -0.00784
O3 0.00414 -0.00569 -0.00778
O4 0.00803 -0.04440 -0.05168
O5 -0.00018 0.00019 0.00153
O6 -0.04890 -0.09329 0.01994
O7 0.05029 -0.06963 0.01287
O8 -0.00299 -0.00519 -0.00183
O9 0.00397 -0.00875 -0.00019
O10 0.01367 -0.02171 0.00607
O11 -0.00244 -0.01003 0.00194
O12 -0.00326 0.00104 -0.00008
O13 -0.00965 0.00502 -0.02390
O14 0.00323 -0.00030 0.00123
O15 -0.06881 -0.09379 0.00010
O16 0.00038 -0.00055 0.00231
O17 0.02189 -0.05686 -0.04065
O18 -0.00136 0.00088 -0.00741
O19 0.08745 0.64847 0.14735
O20 0.00230 0.00577 -0.00248
O21 -0.00709 0.00502 -0.00540
Sr1 -0.00248 0.00308 -0.00776
Sr2 0.00247 -0.01315 -0.00375
Sn1 0.00138 -0.00347 -0.01716

O19 moved by 0.00479 0.00293 0.01391
B1 -0.00417 0.00471 -0.01127
B2 0.00518 -0.01349 0.01091
B3 -0.00332 -0.00146 -0.00354
B4 -0.00533 -0.00140 -0.01561
B5 -0.00352 -0.00295 0.00371
B6 0.00206 -0.01255 -0.02552
B7 -0.00152 0.00666 -0.00998
B8 -0.00460 -0.00868 0.00397
B9 0.06712 0.07588 0.11961
B10 0.01584 -0.00312 -0.00181
B11 0.02226 0.04683 0.07373
B12 0.00848 -0.00135 -0.01335
O1 -0.00444 -0.00461 0.00714
O2 0.00321 -0.00230 0.01360
O3 -0.00124 -0.00580 0.00843
O4 -0.01014 0.04984 0.03551
O5 0.00123 0.00002 0.00206
O6 0.00823 0.02492 -0.01936
O7 0.00702 -0.01789 -0.00936
O8 0.00465 0.00063 0.00235
O9 0.00091 0.00448 -0.00746
O10 0.00379 -0.00597 -0.00638
O11 0.00184 0.00301 -0.00022
O12 -0.00328 -0.00021 0.00099
O13 0.04925 0.03045 0.07621
O14 -0.00436 0.00462 0.01072
O15 0.02268 0.03226 -0.01561
O16 0.00302 0.00881 0.00695
O17 -0.01810 0.04173 0.01809
O18 -0.00256 0.00152 0.01167
O19 -0.16998 -0.27696 -0.28780
O20 -0.00474 -0.00124 0.00443
O21 0.01587 0.00190 0.02227
Sr1 -0.00053 0.00530 -0.01098
Sr2 -0.00954 0.00571 0.01153
Sn1 0.00875 0.01062 -0.00564

O19 moved by -0.00479 -0.00293 -0.01391
B1 0.00129 -0.00447 0.01119
B2 -0.00527 0.01006 -0.01324
B3 0.00175 0.00196 -0.00020
B4 0.00595 0.00091 0.01729
B5 0.00023 -0.00188 -0.00320
B6 -0.00266 0.01038 0.02739
B7 0.00425 -0.00091 0.01044
B8 0.00739 0.00939 -0.00375
B9 -0.07688 -0.09037 -0.12750
B10 -0.01373 0.00013 0.00516
B11 -0.02323 -0.04639 -0.07378
B12 -0.00290 0.00037 0.01390
O1 0.00315 0.00098 -0.00687
O2 -0.00087 0.00303 -0.01530
O3 0.00539 0.00168 -0.01240
O4 0.00854 -0.04697 -0.03432
O5 -0.00214 0.00099 -0.00299
O6 -0.00741 -0.02262 0.02144
O7 -0.00606 0.01903 0.01373
O8 -0.00419 -0.00203 -0.00395
O9 -0.00011 -0.00324 0.00519
O10 0.00205 0.00295 0.00571
O11 -0.00268 -0.00216 0.00312
O12 0.00146 0.00154 -0.00162
O13 -0.04655 -0.03503 -0.08200
O14 0.00435 -0.00182 -0.00632
O15 -0.02435 -0.03546 0.01616
O16 -0.00268 -0.00555 -0.00585
O17 0.01995 -0.04239 -0.02016
O18 0.00100 -0.00132 -0.01401
O19 0.17824 0.29587 0.29285
O20 0.00273 0.00363 -0.00273
O21 -0.01419 -0.00053 -0.01634
Sr1 -0.00408 -0.00376 0.01046
Sr2 0.00539 -0.00465 -0.01397
Sn1 -0.01309 -0.01143 0.00645

O20 moved by 0.01500 0.00001 0.00001
B1 -0.00613 0.00329 -0.00865
B2 -0.00016 -0.00357 0.00077
B3 -0.00153 -0.00166 -0.00236
B4 -0.02661 0.02976 -0.00266
B5 -0.01289 -0.01239 -0.01023
B6 -0.01542 0.00056 0.00418
B7 0.10922 0.01579 -0.02484
B8 0.00661 -0.00101 -0.00348
B9 -0.00030 0.00146 0.00606
B10 0.09435 0.04410 -0.00455
B11 -0.00369 0.00358 0.01584
B12 0.01395 -0.00281 0.00725
O1 -0.00239 -0.00396 0.00216
O2 0.01161 -0.00365 -0.00116
O3 -0.00911 0.01061 0.01065
O4 0.07130 0.04700 -0.02283
O5 0.00024 0.00020 0.00120
O6 0.00489 0.00191 -0.00242
O7 -0.00233 0.00213 -0.00059
O8 0.01240 -0.00284 0.00096
O9 -0.00998 -0.01603 0.01145
O10 0.01080 -0.00050 -0.00124
O11 -0.00049 0.00069 0.00050
O12 0.01586 0.05647 -0.00492
O13 0.00396 -0.00288 -0.00647
O14 -0.00320 0.00338 0.00286
O15 -0.00533 -0.00141 -0.00197
O16 0.00507 0.00539 0.00095
O17 -0.00044 0.00089 -0.00434
O18 0.02130 0.00247 -0.04110
O19 0.00490 -0.00198 -0.00702
O20 -0.40954 -0.15165 0.08501
O21 0.10686 -0.00817 0.00209
Sr1 -0.00199 -0.00013 0.00229
Sr2 0.00068 0.00077 -0.00675
Sn1 0.01753 -0.01585 0.00337

O20 moved by -0.01500 -0.00001 -0.00001
B1 0.00340 -0.00312 0.00870
B2 0.00007 -0.00028 -0.00285
B3 -0.00006 0.00216 -0.00126
B4 0.02715 -0.03045 0.00411
B5 0.00943 0.00767 0.01084
B6 0.01492 -0.00283 -0.00255
B7 -0.12029 -0.01807 0.03243
B8 -0.00354 0.00155 0.00331
B9 -0.00282 -0.00121 -0.00539
B10 -0.09223 -0.04518 0.00787
B11 0.00278 -0.00416 -0.01617
B12 -0.00839 0.00183 -0.00683
O1 0.00107 0.00033 -0.00189
O2 -0.00915 0.00445 -0.00017
O3 0.01284 -0.01527 -0.01495
O4 -0.07113 -0.04356 0.02262
O5 -0.00118 0.00078 -0.00224
O6 -0.00344 0.00151 0.00451
O7 0.00277 -0.00032 0.00477
O8 -0.01194 0.00146 -0.00251
O9 0.01120 0.01661 -0.01347
O10 -0.00482 -0.00255 0.00067
O11 -0.00038 0.00024 0.00233
O12 -0.01779 -0.05616 0.00451
O13 0.00071 -0.00058 0.00320
O14 0.00316 -0.00056 0.00158
O15 0.00363 -0.00187 0.00209
O16 -0.00474 -0.00203 0.00014
O17 0.00177 -0.00046 0.00266
O18 -0.02291 -0.00228 0.03947
O19 -0.00488 0.00486 0.00297
O20 0.42257 0.16208 -0.09037
O21 -0.10934 0.00923 0.00327
Sr1 -0.00264 0.00176 -0.00277
Sr2 -0.00509 0.00036 0.00435
Sn1 -0.02069 0.01402 -0.00300

O20 moved by 0.00025 0.01500 -0.00001
B1 -0.01272 0.00726 -0.01613
B2 0.00071 -0.00784 -0.00416
B3 -0.00115 -0.00425 0.00241
B4 -0.01547 0.00185 -0.00867
B5 0.01102 -0.03363 -0.02765
B6 -0.00479 0.00262 0.00056
B7 0.02750 0.09510 -0.01115
B8 -0.00771 -0.00761 0.01653
B9 0.00008 0.00243 0.00009
B10 0.03711 0.17976 0.01085
B11 -0.00414 0.00594 0.01330
B12 0.00588 0.00377 0.00370
O1 -0.00208 -0.00579 0.00359
O2 0.00769 -0.00275 0.00158
O3 0.02874 0.06301 0.04021
O4 0.05575 0.02861 -0.01573
O5 0.00310 0.00384 0.00367
O6 0.00346 0.00314 -0.00220
O7 0.00195 0.00156 -0.00250
O8 0.00302 0.01639 0.00237
O9 -0.02238 0.07822 -0.03805
O10 -0.00450 0.00617 0.00945
O11 -0.00205 0.00327 -0.00171
O12 0.05129 0.10409 -0.00784
O13 0.00316 -0.00346 -0.00287
O14 -0.00220 0.00374 -0.00203
O15 0.00403 0.00587 0.00185
O16 0.00011 0.00078 -0.00360
O17 0.00022 -0.00015 -0.00101
O18 0.00443 -0.00887 -0.00717
O19 -0.00007 -0.00324 -0.00363
O20 -0.16880 -0.53270 0.04763
O21 0.00405 -0.02251 0.00507
Sr1 0.00050 -0.00326 0.00338
Sr2 -0.00104 0.00679 -0.00288
Sn1 -0.00467 0.01180 -0.00725

O20 moved by -0.00025 -0.01500 0.00001
B1 0.00972 -0.00672 0.01584
B2 -0.00068 0.00395 0.00217
B3 -0.00046 0.00466 -0.00592
B4 0.01572 -0.00179 0.01006
B5 -0.01416 0.02855 0.02788
B6 0.00399 -0.00495 0.00117
B7 -0.02850 -0.09099 0.01326
B8 0.01049 0.00803 -0.01623
B9 -0.00323 -0.00231 0.00066
B10 -0.02551 -0.15794 -0.00792
B11 0.00307 -0.00632 -0.01349
B12 -0.00005 -0.00479 -0.00306
O1 0.00071 0.00206 -0.00328
O2 -0.00520 0.00331 -0.00309
O3 -0.02390 -0.06560 -0.04292
O4 -0.05529 -0.02645 0.01598
O5 -0.00395 -0.00285 -0.00459
O6 -0.00199 0.00023 0.00425
O7 -0.00141 0.00020 0.00657
O8 -0.00267 -0.01794 -0.00383
O9 0.02251 -0.07461 0.03451
O10 0.01032 -0.00910 -0.01009
O11 0.00115 -0.00229 0.00436
O12 -0.05514 -0.10522 0.00814
O13 0.00157 -0.00004 -0.00053
O14 0.00211 -0.00086 0.00645
O15 -0.00554 -0.00907 -0.00176
O16 0.00033 0.00270 0.00466
O17 0.00106 0.00064 -0.00079
O18 -0.00545 0.00919 0.00419
O19 -0.00003 0.00611 -0.00022
O20 0.15818 0.51202 -0.04702
O21 -0.00144 0.02351 0.00030
Sr1 -0.00507 0.00488 -0.00389
Sr2 -0.00325 -0.00555 0.00046
Sn1 0.00203 -0.01468 0.00769

O20 moved by 0.00479 0.00293 0.01391
B1 -0.00996 0.00295 -0.01401
B2 -0.00049 -0.00083 -0.00401
B3 -0.00383 -0.00053 -0.00660
B4 -0.00669 0.00793 0.00895
B5 -0.00813 -0.00534 0.00130
B6 0.00922 -0.00144 -0.00354
B7 0.01882 0.02152 0.05688
B8 0.00089 0.00164 -0.00450
B9 -0.00074 -0.00175 -0.00658
B10 0.02606 0.04621 0.06565
B11 0.00209 0.00363 0.00318
B12 0.00087 0.00029 -0.01074
O1 0.00097 -0.00145 0.00822
O2 0.00798 -0.00033 -0.00235
O3 0.01816 0.05640 0.01771
O4 0.00635 0.00232 -0.01477
O5 0.00234 0.00106 0.00503
O6 0.00174 -0.00029 0.00148
O7 -0.00163 -0.00063 0.00463
O8 0.00262 0.00141 -0.00408
O9 0.00241 -0.02498 -0.00233
O10 0.00645 -0.00096 -0.00010
O11 0.00052 0.00051 0.00519
O12 0.00907 0.02190 -0.01839
O13 0.00101 0.00014 0.00589
O14 0.00257 -0.00246 0.00690
O15 -0.00459 -0.00030 0.00014
O16 -0.00206 -0.00078 0.00159
O17 0.00007 -0.00026 0.00407
O18 -0.03814 -0.00580 0.02967
O19 -0.00291 0.00264 0.00056
O20 -0.08315 -0.10851 -0.13036
O21 0.04227 -0.00548 -0.01130
Sr1 0.00042 -0.00074 -0.00243
Sr2 -0.00300 -0.00008 -0.00803
Sn1 0.00241 -0.00769 0.01706

O20 moved by -0.00479 -0.00293 -0.01391
B1 0.00706 -0.00270 0.01402
B2 0.00045 -0.00304 0.00188
B3 0.00218 0.00099 0.00300
B4 0.00714 -0.00833 -0.00729
B5 0.00476 0.00047 -0.00097
B6 -0.00982 -0.00088 0.00526
B7 -0.01519 -0.01593 -0.05735
B8 0.00216 -0.00117 0.00435
B9 -0.00243 0.00199 0.00731
B10 -0.02370 -0.04862 -0.06395
B11 -0.00310 -0.00428 -0.00369
B12 0.00493 -0.00123 0.01123
O1 -0.00235 -0.00223 -0.00804
O2 -0.00542 0.00109 0.00087
O3 -0.01383 -0.05920 -0.02151
O4 -0.00772 -0.00068 0.01551
O5 -0.00323 -0.00008 -0.00606
O6 -0.00033 0.00374 0.00068
O7 0.00215 0.00248 -0.00047
O8 -0.00217 -0.00282 0.00250
O9 -0.00155 0.02614 0.00050
O10 -0.00051 -0.00208 -0.00037
O11 -0.00140 0.00043 -0.00237
O12 -0.01084 -0.02035 0.01813
O13 0.00370 -0.00362 -0.00924
O14 -0.00263 0.00519 -0.00235
O15 0.00296 -0.00311 -0.00001
O16 0.00242 0.00417 -0.00051
O17 0.00123 0.00070 -0.00580
O18 0.03599 0.00591 -0.03169
O19 0.00294 0.00029 -0.00452
O20 0.08088 0.10908 0.13392
O21 -0.04106 0.00677 0.01698
Sr1 -0.00502 0.00235 0.00203
Sr2 -0.00167 0.00116 0.00498
Sn1 -0.00695 0.00734 -0.01695

O21 moved by 0.01500 0.00001 0.00001
B1 -0.01493 0.00741 0.00322
B2 0.00086 0.00208 0.00064
B3 -0.00213 0.00248 -0.00180
B4 0.10815 -0.07474 -0.02635
B5 0.00677 0.01127 0.00528
B6 0.01811 -0.00872 0.00455
B7 0.17955 -0.05041 0.07851
B8 -0.00272 -0.00009 0.00206
B9 -0.00154 -0.00436 -0.00255
B10 -0.02429 -0.02862 0.01000
B11 -0.00217 -0.00059 -0.01485
B12 -0.00823 -0.00012 -0.00660
O1 0.00501 0.00032 -0.00285
O2 0.03031 -0.02312 -0.04951
O3 0.00932 0.00230 -0.00244
O4 0.06628 -0.03722 0.00889
O5 0.00069 -0.00388 -0.00338
O6 -0.00193 -0.00124 0.00459
O7 0.00357 0.00053 0.00427
O8 -0.01916 -0.00437 -0.00032
O9 0.00764 0.00213 -0.00407
O10 0.00056 -0.00558 -0.00448
O11 0.00044 -0.00048 0.00069
O12 0.02464 -0.04908 0.00872
O13 0.00069 -0.00024 -0.00046
O14 0.00407 -0.00104 0.00215
O15 0.00253 -0.00076 0.00389
O16 -0.00225 0.00280 0.00077
O17 0.00117 -0.00021 0.00216
O18 0.00798 -0.00241 0.03739
O19 0.00891 0.00890 0.00945
O20 0.10890 0.00200 0.00854
O21 -0.49464 0.24777 -0.07471
Sr1 -0.00051 0.00264 -0.00321
Sr2 0.00424 -0.00146 -0.00043
Sn1 -0.02589 0.00604 0.00221

O21 moved by -0.01500 -0.00001 -0.00001
B1 0.01192 -0.00702 -0.00334
B2 -0.00088 -0.00590 -0.00277
B3 0.00051 -0.00203 -0.00180
B4 -0.11069 0.08126 0.03085
B5 -0.00968 -0.01589 -0.00506
B6 -0.01863 0.00639 -0.00277
B7 -0.16122 0.04672 -0.06708
B8 0.00572 0.00059 -0.00202
B9 -0.00165 0.00457 0.00328
B10 0.02654 0.02541 -0.00673
B11 0.00103 0.00003 0.01452
B12 0.01400 -0.00088 0.00708
O1 -0.00638 -0.00403 0.00314
O2 -0.02784 0.02419 0.04880
O3 -0.00517 -0.00643 -0.00139
O4 -0.06887 0.04049 -0.00873
O5 -0.00157 0.00488 0.00240
O6 0.00343 0.00463 -0.00239
O7 -0.00306 0.00126 -0.00015
O8 0.01961 0.00167 -0.00158
O9 -0.00699 -0.00078 0.00185
O10 0.00535 0.00263 0.00401
O11 -0.00135 0.00143 0.00210
O12 -0.02646 0.04941 -0.00894
O13 0.00398 -0.00322 -0.00287
O14 -0.00414 0.00389 0.00230
O15 -0.00417 -0.00248 -0.00384
O16 0.00262 0.00060 0.00032
O17 0.00015 0.00064 -0.00387
O18 -0.01001 0.00265 -0.03957
O19 -0.00900 -0.00606 -0.01367
O20 -0.10728 0.00015 -0.00650
O21 0.48121 -0.24387 0.06559
Sr1 -0.00404 -0.00101 0.00280
Sr2 -0.00837 0.00256 -0.00214
Sn1 0.02139 -0.00652 -0.00182

O21 moved by 0.00025 0.01500 -0.00001
B1 0.00751 -0.00576 -0.00213
B2 -0.00128 -0.00772 -0.00341
B3 0.00072 -0.00223 -0.00059
B4 -0.07249 0.18241 0.06081
B5 -0.02420 -0.04121 0.00778
B6 -0.00970 0.00683 -0.00141
B7 -0.04321 0.10155 -0.02368
B8 0.00129 -0.00526 0.00236
B9 -0.00063 0.00165 -0.00141
B10 0.01119 0.00386 -0.00870
B11 0.00144 0.00544 0.01180
B12 0.00574 -0.00004 0.00295
O1 -0.00497 -0.00341 0.00138
O2 -0.01720 0.00082 0.02782
O3 0.00042 0.00364 -0.00213
O4 -0.04880 0.02065 -0.00771
O5 -0.00176 0.00281 0.00113
O6 0.00092 0.00578 -0.00469
O7 -0.00150 0.00123 -0.00053
O8 0.00376 0.09470 0.02437
O9 0.00198 0.00819 -0.00214
O10 0.00532 0.01147 0.00352
O11 -0.00027 0.00204 0.00117
O12 -0.04119 0.06455 -0.01611
O13 0.00405 -0.00277 0.00089
O14 -0.00053 0.00098 -0.00114
O15 0.00003 0.00081 0.00507
O16 0.00128 0.00132 0.00037
O17 0.00040 0.00088 -0.00124
O18 -0.00458 -0.00971 -0.01075
O19 0.00266 -0.00293 -0.00030
O20 -0.00852 -0.02164 0.00216
O21 0.24375 -0.42302 -0.05900
Sr1 -0.00600 -0.00269 -0.00189
Sr2 -0.00416 0.00681 -0.00256
Sn1 -0.00143 -0.00008 -0.00205

O21 moved by -0.00025 -0.01500 0.00001
B1 -0.01047 0.00616 0.00198
B2 0.00129 0.00383 0.00147
B3 -0.00229 0.00271 -0.00297
B4 0.06112 -0.16775 -0.05174
B5 0.02068 0.03618 -0.00719
B6 0.00900 -0.00918 0.00314
B7 0.04902 -0.09641 0.02554
B8 0.00167 0.00571 -0.00229
B9 -0.00253 -0.00152 0.00214
B10 -0.00889 -0.00654 0.01174
B11 -0.00244 -0.00588 -0.01205
B12 0.00013 -0.00100 -0.00238
O1 0.00361 -0.00029 -0.00108
O2 0.01981 -0.00068 -0.02935
O3 0.00377 -0.00778 -0.00174
O4 0.04624 -0.01864 0.00820
O5 0.00085 -0.00189 -0.00213
O6 0.00049 -0.00239 0.00669
O7 0.00198 0.00056 0.00464
O8 -0.00344 -0.09330 -0.02479
O9 -0.00110 -0.00687 -0.00011
O10 0.00058 -0.01475 -0.00438
O11 -0.00061 -0.00109 0.00157
O12 0.04084 -0.06435 0.01610
O13 0.00066 -0.00069 -0.00420
O14 0.00044 0.00191 0.00555
O15 -0.00164 -0.00401 -0.00500
O16 -0.00091 0.00211 0.00075
O17 0.00087 -0.00039 -0.00057
O18 0.00256 0.01009 0.00781
O19 -0.00257 0.00588 -0.00350
O20 0.00524 0.02406 -0.00050
O21 -0.23232 0.40841 0.05457
Sr1 0.00137 0.00432 0.00134
Sr2 -0.00017 -0.00559 0.00027
Sn1 -0.00280 -0.00098 0.00243

O21 moved by 0.00479 0.00293 0.01391
B1 0.00751 -0.01040 -0.00109
B2 0.00016 0.00510 -0.00602
B3 0.00076 0.00130 -0.00664
B4 -0.00310 0.06222 0.10077
B5 -0.00488 -0.00377 0.01528
B6 0.01004 0.00052 -0.01493
B7 0.11354 -0.01792 0.13035
B8 -0.00025 0.00116 -0.00090
B9 -0.00267 -0.00770 -0.00905
B10 -0.00876 -0.00992 0.01160
B11 -0.00695 0.00396 -0.00519
B12 -0.01572 0.00410 -0.01244
O1 0.00117 0.00144 0.00699
O2 -0.03996 0.02512 0.03144
O3 0.00291 0.00145 -0.00742
O4 0.03412 -0.02195 -0.00628
O5 -0.00094 0.00296 0.00340
O6 0.00260 -0.00485 0.00928
O7 0.00224 -0.00123 0.00389
O8 -0.00412 0.03722 -0.00770
O9 0.00310 -0.00179 -0.00537
O10 0.00292 0.00456 -0.00132
O11 -0.00108 0.00012 0.00526
O12 0.00579 -0.01067 -0.01308
O13 0.00197 0.00122 0.01027
O14 0.00404 -0.00230 0.00244
O15 -0.00035 -0.00066 0.00184
O16 -0.00359 -0.00207 0.00385
O17 0.00253 -0.00279 0.00905
O18 0.04552 -0.01040 0.07443
O19 0.01664 0.01011 0.01481
O20 0.03130 -0.00077 -0.01104
O21 -0.17623 -0.05176 -0.33238
Sr1 -0.00356 0.00013 -0.00606
Sr2 -0.00172 -0.00022 0.00122
Sn1 -0.01497 -0.00159 0.01072

O21 moved by -0.00479 -0.00293 -0.01391
B1 -0.01055 0.01070 0.00114
B2 -0.00024 -0.00895 0.00389
B3 -0.00238 -0.00081 0.00305
B4 0.00251 -0.06188 -0.10030
B5 0.00163 -0.00095 -0.01506
B6 -0.01027 -0.00293 0.01675
B7 -0.10142 0.01814 -0.12719
B8 0.00321 -0.00069 0.00082
B9 -0.00044 0.00800 0.00970
B10 0.01083 0.00691 -0.00833
B11 0.00593 -0.00459 0.00457
B12 0.02112 -0.00501 0.01290
O1 -0.00242 -0.00505 -0.00671
O2 0.04160 -0.02416 -0.03276
O3 0.00128 -0.00551 0.00341
O4 -0.03560 0.02384 0.00707
O5 0.00006 -0.00201 -0.00444
O6 -0.00122 0.00836 -0.00726
O7 -0.00173 0.00306 0.00031
O8 0.00437 -0.03865 0.00579
O9 -0.00235 0.00304 0.00325
O10 0.00304 -0.00774 0.00079
O11 0.00022 0.00082 -0.00246
O12 -0.00772 0.01189 0.01245
O13 0.00267 -0.00471 -0.01365
O14 -0.00403 0.00508 0.00194
O15 -0.00129 -0.00263 -0.00160
O16 0.00390 0.00545 -0.00277
O17 -0.00118 0.00319 -0.01063
O18 -0.04563 0.01023 -0.07388
O19 -0.01725 -0.00732 -0.01933
O20 -0.03324 0.00312 0.01252
O21 0.16900 0.05795 0.33515
Sr1 -0.00100 0.00149 0.00569
Sr2 -0.00207 0.00129 -0.00436
Sn1 0.01067 0.00097 -0.01047

Sr1 moved by 0.01500 0.00001 0.00001
B1 0.04464 -0.00163 0.00130
B2 0.00694 0.00485 0.00475
B3 0.04415 -0.00867 -0.00329
B4 0.00381 0.00627 0.01067
B5 -0.01024 -0.00897 0.00425
B6 -0.00812 -0.00495 0.00738
B7 -0.00275 0.00539 -0.00015
B8 0.00872 -0.00482 -0.00634
B9 -0.01304 0.00318 -0.00550
B10 0.00119 -0.00663 -0.01265
B11 -0.01676 0.00012 -0.00063
B12 -0.00690 0.00242 0.00098
O1 -0.00506 -0.00258 -0.00005
O2 -0.00808 0.00021 -0.00541
O3 0.00490 -0.00388 -0.00540
O4 -0.00179 0.00170 0.00267
O5 -0.02328 -0.00381 -0.00100
O6 0.00496 0.00114 -0.00171
O7 0.00701 -0.00020 0.00157
O8 0.01032 0.00456 0.01190
O9 0.00147 0.00088 0.00200
O10 0.00197 -0.00137 -0.00235
O11 -0.00770 0.00189 0.00270
O12 0.00350 0.00039 0.00190
O13 0.01046 0.00138 0.00055
O14 -0.00279 0.00734 0.00116
O15 -0.00027 -0.00062 0.00198
O16 0.01353 -0.01354 -0.00117
O17 0.00706 -0.00285 -0.00389
O18 0.00943 0.00026 -0.00146
O19 0.00443 0.00156 -0.00157
O20 -0.00067 0.00400 0.00312
O21 0.00232 -0.00312 0.00148
Sr1 -0.09644 0.01899 -0.00456
Sr2 0.00659 0.00037 -0.00030
Sn1 0.00653 0.00069 -0.00291

Sr1 moved by -0.01500 -0.00001 -0.00001
B1 -0.04736 0.00126 -0.00170
B2 -0.00710 -0.00868 -0.00672
B3 -0.04592 0.00989 -0.00017
B4 -0.00309 -0.00657 -0.00929
B5 0.00690 0.00409 -0.00365
B6 0.00786 0.00265 -0.00561
B7 0.00551 0.00019 0.00060
B8 -0.00563 0.00522 0.00643
B9 0.00991 -0.00290 0.00613
B10 0.00095 0.00355 0.01569
B11 0.01572 -0.00072 -0.00001
B12 0.01225 -0.00337 -0.00051
O1 0.00410 -0.00118 0.00032
O2 0.01041 0.00059 0.00401
O3 0.00001 -0.00047 0.00101
O4 0.00046 -0.00001 -0.00194
O5 0.02124 0.00481 0.00009
O6 -0.00338 0.00231 0.00397
O7 -0.00674 0.00210 0.00291
O8 -0.00998 -0.00615 -0.01390
O9 -0.00067 0.00041 -0.00414
O10 0.00396 -0.00164 0.00172
O11 0.00682 -0.00100 -0.00004
O12 -0.00520 0.00104 -0.00256
O13 -0.00600 -0.00511 -0.00378
O14 0.00344 -0.00408 0.00320
O15 -0.00138 -0.00264 -0.00182
O16 -0.01413 0.01789 0.00229
O17 -0.00565 0.00333 0.00215
O18 -0.01102 -0.00007 -0.00080
O19 -0.00447 0.00131 -0.00228
O20 -0.00132 -0.00156 -0.00135
O21 -0.00122 0.00432 0.00391
Sr1 0.09238 -0.01832 0.00461
Sr2 -0.01088 0.00074 -0.00184
Sn1 -0.01078 -0.00129 0.00307

Sr1 moved by 0.00025 0.01500 -0.00001
B1 -0.01089 -0.00526 0.00154
B2 0.00380 -0.00263 0.00735
B3 -0.00863 -0.01353 0.00492
B4 0.00262 0.00365 0.01081
B5 -0.00634 -0.01479 0.00003
B6 0.00548 0.04514 0.00406
B7 0.00152 0.01709 -0.00170
B8 0.00116 0.00008 0.00651
B9 -0.00897 0.01857 -0.00852
B10 0.00089 0.00150 0.00941
B11 -0.00026 -0.00834 -0.00021
B12 0.00878 0.04150 -0.00112
O1 0.00104 -0.00868 0.00015
O2 -0.00029 -0.00676 -0.00369
O3 0.00111 0.00227 -0.00308
O4 -0.00086 0.00053 -0.00372
O5 0.00132 0.01496 0.00158
O6 0.00134 0.00736 -0.00122
O7 -0.00107 0.00688 0.00013
O8 0.00504 0.00672 0.00578
O9 -0.00005 0.00230 -0.00406
O10 0.00331 -0.00012 -0.00272
O11 -0.00012 0.00125 -0.00308
O12 -0.00176 0.00207 0.00307
O13 0.00519 -0.00395 -0.00366
O14 0.00504 0.00334 0.00148
O15 -0.00053 -0.00472 0.00274
O16 -0.02148 0.01907 0.00001
O17 0.00024 -0.01077 -0.00427
O18 -0.00042 -0.02172 -0.00155
O19 -0.00024 -0.00083 0.00347
O20 -0.00199 -0.00283 0.00046
O21 0.00245 -0.00301 0.00209
Sr1 0.01536 -0.08748 -0.00997
Sr2 -0.00202 0.00068 -0.00673
Sn1 0.00027 0.00040 -0.00629

Sr1 moved by -0.00025 -0.01500 0.00001
B1 0.00796 0.00598 -0.00165
B2 -0.00374 -0.00143 -0.00926
B3 0.00696 0.01368 -0.00845
B4 -0.00207 -0.00384 -0.00941
B5 0.00300 0.00981 0.00054
B6 -0.00662 -0.04765 -0.00233
B7 0.00134 -0.01157 0.00152
B8 0.00183 0.00022 -0.00649
B9 0.00575 -0.01838 0.00953
B10 0.00128 -0.00440 -0.00616
B11 -0.00076 0.00790 -0.00041
B12 -0.00245 -0.04242 0.00173
O1 -0.00227 0.00459 0.00017
O2 0.00285 0.00735 0.00228
O3 0.00316 -0.00643 -0.00093
O4 -0.00042 0.00111 0.00442
O5 -0.00228 -0.01400 -0.00258
O6 0.00012 -0.00387 0.00336
O7 0.00157 -0.00505 0.00401
O8 -0.00460 -0.00806 -0.00734
O9 0.00085 -0.00097 0.00187
O10 0.00259 -0.00285 0.00206
O11 -0.00077 -0.00024 0.00581
O12 0.00002 -0.00036 -0.00385
O13 -0.00087 -0.00036 0.00062
O14 -0.00470 0.00003 0.00286
O15 -0.00106 0.00153 -0.00265
O16 0.02052 -0.01422 0.00103
O17 0.00099 0.01136 0.00245
O18 -0.00123 0.02179 -0.00052
O19 0.00020 0.00363 -0.00747
O20 -0.00011 0.00519 0.00136
O21 -0.00127 0.00418 0.00338
Sr1 -0.01894 0.08826 0.00944
Sr2 -0.00228 0.00059 0.00442
Sn1 -0.00451 -0.00114 0.00663

Sr1 moved by 0.00479 0.00293 0.01391
B1 0.00749 0.00007 -0.02116
B2 0.01322 0.01628 0.01605
B3 0.00949 -0.00087 -0.01209
B4 0.01819 0.01951 0.01486
B5 -0.00697 -0.00931 0.03967
B6 0.00077 0.00723 -0.01632
B7 -0.00007 -0.00672 -0.00006
B8 -0.00844 0.01065 0.01609
B9 -0.01173 -0.00190 0.00294
B10 -0.00445 0.00073 0.01339
B11 -0.00450 -0.00656 0.04064
B12 0.00027 0.00846 -0.01720
O1 -0.00332 -0.00410 0.01067
O2 -0.00471 -0.00673 0.00507
O3 0.00352 -0.00068 0.00631
O4 -0.00369 -0.00155 -0.01571
O5 -0.00578 0.00457 0.01175
O6 -0.00160 -0.00114 -0.00615
O7 0.00287 -0.00053 0.00296
O8 0.01083 0.00660 0.03007
O9 0.00686 -0.00119 -0.01568
O10 -0.00194 -0.00343 -0.01823
O11 -0.00279 -0.00191 0.00219
O12 0.00434 0.00780 -0.00451
O13 0.00688 0.00081 0.00867
O14 0.00148 0.00309 0.00977
O15 0.00165 -0.00382 -0.00771
O16 0.00140 -0.00364 0.00854
O17 -0.00058 -0.00842 -0.00085
O18 0.00255 -0.00410 0.00900
O19 0.00255 0.00814 -0.01339
O20 0.00124 0.00460 -0.00227
O21 -0.00129 -0.00268 -0.00245
Sr1 -0.03245 -0.01911 -0.11391
Sr2 0.00177 -0.00473 0.00716
Sn1 -0.00303 -0.00547 0.01189

Sr1 moved by -0.00479 -0.00293 -0.01391
B1 -0.01067 0.00041 0.02126
B2 -0.01306 -0.01989 -0.01805
B3 -0.01089 0.00130 0.00829
B4 -0.01789 -0.02024 -0.01348
B5 0.00379 0.00467 -0.03982
B6 -0.00122 -0.00974 0.01819
B7 0.00289 0.01240 0.00062
B8 0.01135 -0.01011 -0.01611
B9 0.00841 0.00213 -0.00250
B10 0.00666 -0.00373 -0.01002
B11 0.00336 0.00585 -0.04045
B12 0.00543 -0.00939 0.01748
O1 0.00201 0.00037 -0.01034
O2 0.00721 0.00754 -0.00673
O3 0.00088 -0.00352 -0.01061
O4 0.00248 0.00325 0.01634
O5 0.00471 -0.00364 -0.01273
O6 0.00331 0.00463 0.00899
O7 -0.00268 0.00244 0.00197
O8 -0.01167 -0.00885 -0.03503
O9 -0.00614 0.00248 0.01354
O10 0.00786 0.00037 0.01771
O11 0.00185 0.00282 0.00073
O12 -0.00616 -0.00643 0.00351
O13 -0.00216 -0.00432 -0.01187
O14 -0.00151 -0.00017 -0.00539
O15 -0.00327 0.00052 0.00789
O16 -0.00094 0.00697 -0.00741
O17 0.00194 0.00881 -0.00068
O18 -0.00419 0.00435 -0.01143
O19 -0.00252 -0.00509 0.00945
O20 -0.00328 -0.00226 0.00397
O21 0.00243 0.00398 0.00780
Sr1 0.02894 0.02132 0.11588
Sr2 -0.00596 0.00585 -0.00958
Sn1 -0.00129 0.00484 -0.01143

Sr2 moved by 0.01500 0.00001 0.00001
B1 -0.01078 -0.00651 0.00333
B2 -0.00819 -0.00592 0.00478
B3 -0.00582 0.00289 -0.00203
B4 0.00706 -0.00509 -0.00567
B5 -0.01242 0.00051 -0.00533
B6 -0.00001 -0.00652 -0.01335
B7 -0.01370 0.00358 -0.00061
B8 -0.00793 0.00443 0.00076
B9 0.04397 -0.00383 0.00229
B10 0.00753 0.00472 0.00770
B11 0.04364 -0.00796 -0.00138
B12 0.00702 0.00588 0.00975
O1 0.01015 0.00265 0.01263
O2 0.00240 0.00034 0.00222
O3 0.00154 -0.00224 -0.00430
O4 -0.00766 0.00209 0.00134
O5 0.00595 0.00050 0.00117
O6 0.01355 -0.01298 0.00074
O7 -0.00348 0.00519 -0.00002
O8 0.00081 0.00047 0.00141
O9 0.00645 -0.00234 -0.00454
O10 0.00978 0.00100 0.00285
O11 0.00973 0.00052 0.00111
O12 0.00291 0.00104 -0.00058
O13 0.00391 -0.00142 -0.00439
O14 0.00237 -0.00195 0.00095
O15 -0.00407 -0.00476 -0.00258
O16 0.00112 0.00386 0.00248
O17 -0.00880 0.00062 -0.00529
O18 -0.00236 0.00092 0.00140
O19 -0.02315 -0.00277 -0.00130
O20 0.00193 0.00227 -0.00099
O21 0.00676 -0.00145 0.00133
Sr1 0.00644 0.00082 0.00085
Sr2 -0.09788 0.02290 -0.01112
Sn1 0.01125 -0.00150 0.00440

Sr2 moved by -0.01500 -0.00001 -0.00001
B1 0.00785 0.00683 -0.00319
B2 0.00842 0.00213 -0.00675
B3 0.00419 -0.00253 -0.00145
B4 -0.00640 0.00458 0.00727
B5 0.00914 -0.00530 0.00564
B6 -0.00051 0.00411 0.01485
B7 0.01644 0.00208 0.00073
B8 0.01056 -0.00392 -0.00076
B9 -0.04691 0.00339 -0.00187
B10 -0.00553 -0.00771 -0.00441
B11 -0.04479 0.00807 0.00110
B12 -0.00117 -0.00673 -0.00943
O1 -0.01161 -0.00649 -0.01283
O2 0.00001 0.00035 -0.00369
O3 0.00265 -0.00181 0.00029
O4 0.00639 -0.00045 -0.00076
O5 -0.00678 0.00053 -0.00225
O6 -0.01307 0.01734 0.00135
O7 0.00465 -0.00300 0.00410
O8 -0.00040 -0.00190 -0.00293
O9 -0.00554 0.00367 0.00234
O10 -0.00406 -0.00427 -0.00336
O11 -0.01059 0.00037 0.00168
O12 -0.00468 0.00031 0.00007
O13 0.00149 -0.00225 0.00068
O14 -0.00246 0.00477 0.00345
O15 0.00284 0.00135 0.00268
O16 -0.00070 -0.00040 -0.00137
O17 0.01003 -0.00006 0.00367
O18 0.00069 -0.00069 -0.00363
O19 0.02209 0.00573 -0.00259
O20 -0.00383 0.00015 0.00290
O21 -0.00585 0.00275 0.00440
Sr1 -0.01103 0.00085 -0.00148
Sr2 0.09404 -0.02263 0.00933
Sn1 -0.01553 0.00073 -0.00377

Sr2 moved by 0.00025 0.01500 -0.00001
B1 -0.00613 -0.01284 -0.00153
B2 0.00565 0.04390 0.00239
B3 -0.00047 0.01566 -0.00389
B4 0.00046 -0.00023 0.00720
B5 -0.00878 0.01574 -0.00727
B6 -0.00057 0.00137 0.00788
B7 0.00212 -0.00576 -0.00039
B8 0.00619 0.04246 -0.00123
B9 -0.01050 -0.00514 0.00159
B10 0.00460 -0.00286 0.01023
B11 -0.00760 -0.01347 0.00764
B12 0.00498 0.00292 0.00971
O1 0.00417 0.00611 0.00661
O2 0.00062 0.00246 -0.00313
O3 0.00282 -0.00078 -0.00417
O4 -0.00056 0.00168 -0.00454
O5 -0.00042 0.00249 0.00291
O6 -0.02050 0.01792 -0.00079
O7 0.00496 0.00192 0.00032
O8 0.00032 -0.00402 0.00068
O9 0.00000 -0.01012 -0.00523
O10 0.00428 -0.00531 -0.00146
O11 0.00051 -0.02198 0.00152
O12 -0.00072 -0.00137 0.00481
O13 0.00217 0.00244 -0.00281
O14 0.00162 -0.00243 0.00253
O15 0.00009 -0.00580 0.00176
O16 -0.00083 -0.00234 0.00057
O17 -0.00099 -0.00685 -0.00375
O18 -0.00111 -0.00011 -0.00461
O19 0.00154 0.01515 0.00007
O20 -0.00075 0.00739 -0.00118
O21 -0.00134 0.00681 0.00123
Sr1 -0.00234 0.00082 -0.00587
Sr2 0.01953 -0.08362 -0.00979
Sn1 -0.00301 -0.00228 -0.00804

Sr2 moved by -0.00025 -0.01500 0.00001
B1 0.00319 0.01305 0.00164
B2 -0.00631 -0.04790 -0.00440
B3 -0.00106 -0.01536 -0.00022
B4 0.00010 -0.00037 -0.00566
B5 0.00541 -0.02062 0.00794
B6 0.00010 -0.00357 -0.00616
B7 0.00063 0.01158 0.00054
B8 -0.00256 -0.04191 0.00138
B9 0.00732 0.00573 -0.00091
B10 -0.00237 -0.00035 -0.00687
B11 0.00654 0.01259 -0.00800
B12 0.00071 -0.00366 -0.00937
O1 -0.00550 -0.00971 -0.00633
O2 0.00178 -0.00175 0.00161
O3 0.00133 -0.00326 0.00015
O4 -0.00073 0.00007 0.00519
O5 -0.00042 -0.00115 -0.00416
O6 0.02067 -0.01314 0.00281
O7 -0.00411 0.00040 0.00376
O8 0.00016 0.00267 -0.00228
O9 0.00073 0.01156 0.00295
O10 0.00135 0.00153 0.00109
O11 -0.00142 0.02272 0.00145
O12 -0.00109 0.00263 -0.00545
O13 0.00257 -0.00600 -0.00056
O14 -0.00164 0.00522 0.00197
O15 -0.00156 0.00207 -0.00160
O16 0.00112 0.00570 0.00061
O17 0.00245 0.00720 0.00213
O18 -0.00053 0.00029 0.00235
O19 -0.00163 -0.01227 -0.00397
O20 -0.00125 -0.00498 0.00295
O21 0.00248 -0.00558 0.00414
Sr1 -0.00227 0.00071 0.00541
Sr2 -0.02294 0.08400 0.00749
Sn1 -0.00125 0.00178 0.00838

Sr2 moved by 0.00479 0.00293 0.01391
B1 -0.00638 -0.00588 0.04056
B2 0.00060 0.00533 -0.01844
B3 -0.00237 -0.01090 -0.00146
B4 -0.01043 0.00841 0.01711
B5 -0.01154 -0.00508 0.00100
B6 -0.00575 0.00184 0.01320
B7 -0.00157 -0.00074 0.04103
B8 -0.00126 0.00919 -0.01800
B9 0.00745 0.00024 -0.02118
B10 0.01278 0.01421 0.01832
B11 0.01001 -0.00028 -0.01096
B12 0.02050 0.01990 0.01437
O1 0.01047 0.00406 0.02935
O2 0.00778 -0.00138 -0.01555
O3 -0.00248 -0.00246 -0.02081
O4 -0.00250 -0.00095 0.00164
O5 0.00359 0.00808 -0.00429
O6 0.00221 -0.00337 0.01048
O7 0.00096 0.00245 0.01002
O8 0.00285 -0.00168 -0.00670
O9 -0.00129 -0.00740 -0.00079
O10 0.00773 0.00140 0.01129
O11 0.00305 -0.00371 0.01184
O12 0.00032 0.00637 -0.00995
O13 0.00406 -0.00186 0.00611
O14 -0.00189 -0.00183 -0.00399
O15 -0.00321 -0.00466 0.00984
O16 0.00301 0.00390 -0.00303
O17 -0.00507 -0.00685 0.00474
O18 -0.00421 -0.00287 -0.01749
O19 -0.00562 0.00514 0.01045
O20 -0.00507 0.00133 -0.00419
O21 0.00281 -0.00012 0.00514
Sr1 0.00112 -0.00434 0.00829
Sr2 -0.03716 -0.01624 -0.11693
Sn1 0.00651 -0.00933 0.00897

Sr2 moved by -0.00479 -0.00293 -0.01391
B1 0.00363 0.00643 -0.04115
B2 -0.00056 -0.00933 0.01655
B3 0.00081 0.01137 -0.00193
B4 0.01091 -0.00878 -0.01560
B5 0.00808 0.00024 -0.00088
B6 0.00531 -0.00417 -0.01137
B7 0.00423 0.00630 -0.04008
B8 0.00424 -0.00870 0.01781
B9 -0.01087 0.00013 0.02205
B10 -0.01049 -0.01703 -0.01507
B11 -0.01084 -0.00033 0.01034
B12 -0.01505 -0.02116 -0.01404
O1 -0.01313 -0.00851 -0.03238
O2 -0.00546 0.00207 0.01408
O3 0.00664 -0.00164 0.01694
O4 0.00118 0.00262 -0.00080
O5 -0.00453 -0.00709 0.00281
O6 -0.00068 0.00672 -0.00833
O7 -0.00043 -0.00055 -0.00587
O8 -0.00240 0.00021 0.00521
O9 0.00214 0.00866 -0.00120
O10 -0.00179 -0.00448 -0.01173
O11 -0.00394 0.00465 -0.00921
O12 -0.00208 -0.00485 0.00937
O13 0.00084 -0.00172 -0.00976
O14 0.00181 0.00475 0.00839
O15 0.00160 0.00136 -0.00964
O16 -0.00266 -0.00053 0.00407
O17 0.00646 0.00741 -0.00661
O18 0.00264 0.00312 0.01517
O19 0.00544 -0.00228 -0.01433
O20 0.00330 0.00118 0.00670
O21 -0.00202 0.00144 0.00108
Sr1 -0.00582 0.00601 -0.00867
Sr2 0.03408 0.01786 0.11686
Sn1 -0.01057 0.00855 -0.00878

Sn1 moved by 0.01500 0.00001 0.00001
B1 -0.01496 0.00273 -0.00551
B2 -0.00115 -0.00969 -0.02193
B3 -0.01787 0.00127 -0.00141
B4 -0.00704 0.00771 0.00418
B5 0.05742 0.01316 0.01991
B6 0.01063 0.00455 0.00519
B7 0.06766 -0.03110 -0.00438
B8 0.00690 0.00934 0.01352
B9 -0.01830 -0.01416 -0.00085
B10 -0.01958 -0.01731 0.00859
B11 -0.00760 0.00927 -0.00115
B12 0.00863 -0.00610 -0.00993
O1 0.00047 -0.00067 0.00305
O2 0.00621 -0.00336 -0.00471
O3 0.01370 0.00234 0.00296
O4 0.01261 0.00312 -0.00147
O5 0.00418 0.00068 -0.00033
O6 0.00086 0.00305 0.00431
O7 0.00504 -0.00528 0.00054
O8 -0.01168 -0.00660 -0.00290
O9 -0.00961 0.00217 -0.00940
O10 -0.01326 0.00435 0.00212
O11 -0.00343 0.00230 0.00672
O12 -0.03548 -0.00603 -0.00066
O13 0.00251 -0.00046 -0.00215
O14 0.00774 0.00055 0.00702
O15 0.01728 0.00259 0.00803
O16 0.00032 0.00088 -0.00353
O17 0.00270 0.00080 0.00397
O18 -0.01098 0.00424 0.00429
O19 0.00870 -0.00219 0.00752
O20 0.01731 -0.00183 0.00013
O21 -0.02300 0.00153 -0.00324
Sr1 0.00637 0.00300 -0.00449
Sr2 0.01128 -0.00047 0.00353
Sn1 -0.07456 0.02554 -0.02754

Sn1 moved by -0.01500 -0.00001 -0.00001
B1 0.01195 -0.00232 0.00529
B2 0.00101 0.00562 0.01933
B3 0.01607 -0.00083 -0.00243
B4 0.00689 -0.00805 -0.00258
B5 -0.06056 -0.01887 -0.01984
B6 -0.01127 -0.00679 -0.00335
B7 -0.06498 0.03793 0.00508
B8 -0.00355 -0.00854 -0.01371
B9 0.01499 0.01433 0.00201
B10 0.02200 0.01429 -0.00515
B11 0.00648 -0.01010 0.00082
B12 -0.00272 0.00501 0.01047
O1 -0.00182 -0.00302 -0.00272
O2 -0.00360 0.00407 0.00311
O3 -0.00976 -0.00672 -0.00680
O4 -0.01374 -0.00148 0.00221
O5 -0.00503 0.00028 -0.00061
O6 0.00069 0.00052 -0.00212
O7 -0.00459 0.00706 0.00362
O8 0.01232 0.00538 0.00125
O9 0.01016 -0.00068 0.00733
O10 0.01942 -0.00718 -0.00231
O11 0.00239 -0.00134 -0.00382
O12 0.03255 0.00742 0.00011
O13 0.00217 -0.00298 -0.00136
O14 -0.00806 0.00238 -0.00233
O15 -0.01925 -0.00616 -0.00867
O16 0.00017 0.00253 0.00459
O17 -0.00135 -0.00038 -0.00560
O18 0.00930 -0.00411 -0.00677
O19 -0.00852 0.00526 -0.01169
O20 -0.02092 0.00548 0.00165
O21 0.02426 -0.00062 0.00857
Sr1 -0.01093 -0.00148 0.00429
Sr2 -0.01549 0.00174 -0.00613
Sn1 0.07337 -0.02769 0.02824

Sn1 moved by 0.00025 0.01500 -0.00001
B1 -0.01264 0.01776 -0.01003
B2 0.00158 0.00394 0.00910
B3 0.00062 -0.00579 -0.00149
B4 0.00631 0.04029 0.00259
B5 -0.00773 -0.00325 -0.00164
B6 0.00103 -0.00487 0.00873
B7 -0.02363 -0.02494 0.01533
B8 0.00701 0.01309 0.01211
B9 -0.01397 -0.02587 -0.00112
B10 0.01121 0.07163 0.00849
B11 0.00080 0.02397 -0.00476
B12 0.00417 -0.00137 0.00880
O1 -0.00058 -0.00561 0.00358
O2 0.00189 -0.00822 -0.00435
O3 0.00228 -0.02002 -0.00171
O4 -0.00157 -0.02167 0.00067
O5 0.00010 -0.00135 0.00306
O6 -0.00205 -0.00560 0.00117
O7 0.00355 -0.00698 0.00240
O8 0.00006 -0.01038 0.00033
O9 -0.00025 -0.01317 -0.00122
O10 0.00735 -0.00061 -0.00549
O11 -0.00219 -0.00167 -0.00420
O12 -0.00152 0.02204 0.00279
O13 0.00478 0.00239 -0.00482
O14 -0.00263 0.00851 -0.00068
O15 0.00350 0.01102 -0.00261
O16 0.00174 0.00711 -0.00014
O17 0.00028 0.00348 -0.00438
O18 0.00178 0.00162 -0.00942
O19 -0.00149 0.00463 0.00993
O20 -0.01645 0.01583 -0.00497
O21 0.00649 0.00122 -0.00106
Sr1 -0.00118 0.00167 -0.00634
Sr2 -0.00303 -0.00151 -0.00990
Sn1 0.02439 -0.08737 -0.00875

Sn1 moved by -0.00025 -0.01500 0.00001
B1 0.00982 -0.01749 0.01046
B2 -0.00153 -0.00761 -0.01114
B3 -0.00229 0.00651 -0.00229
B4 -0.00497 -0.04080 -0.00083
B5 0.00441 -0.00097 0.00196
B6 -0.00145 0.00223 -0.00686
B7 0.02631 0.03010 -0.01490
B8 -0.00398 -0.01215 -0.01241
B9 0.01071 0.02583 0.00217
B10 -0.01005 -0.07494 -0.00534
B11 -0.00169 -0.02479 0.00352
B12 0.00154 0.00010 -0.00830
O1 -0.00070 0.00209 -0.00344
O2 0.00037 0.00909 0.00266
O3 0.00189 0.01579 -0.00240
O4 0.00020 0.02336 0.00028
O5 -0.00102 0.00215 -0.00417
O6 0.00340 0.00897 0.00108
O7 -0.00300 0.00870 0.00190
O8 0.00019 0.00872 -0.00187
O9 0.00127 0.01435 -0.00078
O10 -0.00136 -0.00264 0.00485
O11 0.00126 0.00251 0.00699
O12 -0.00055 -0.02074 -0.00335
O13 -0.00013 -0.00577 0.00136
O14 0.00251 -0.00562 0.00526
O15 -0.00524 -0.01450 0.00244
O16 -0.00132 -0.00364 0.00131
O17 0.00104 -0.00299 0.00265
O18 -0.00342 -0.00127 0.00710
O19 0.00153 -0.00115 -0.01406
O20 0.01282 -0.01104 0.00667
O21 -0.00527 0.00049 0.00637
Sr1 -0.00345 0.00009 0.00594
Sr2 -0.00125 0.00255 0.00760
Sn1 -0.02654 0.08443 0.00958

Sn1 moved by 0.00479 0.00293 0.01391
B1 -0.00906 -0.00139 0.00696
B2 -0.00562 0.00031 0.00986
B3 0.00567 -0.00771 0.04427
B4 -0.00217 0.01119 -0.01698
B5 0.01328 0.00059 -0.02467
B6 0.01309 0.01594 0.02327
B7 0.01067 -0.00458 -0.00999
B8 0.03222 0.03791 0.01358
B9 -0.01765 -0.01078 0.06063
B10 -0.00150 0.00832 -0.02325
B11 -0.00438 -0.01991 -0.00763
B12 -0.01497 0.01712 0.02379
O1 0.00312 -0.00432 -0.00982
O2 -0.00207 -0.00735 -0.00307
O3 0.00930 0.00719 0.00778
O4 0.00327 -0.00013 0.01625
O5 -0.00081 0.00512 -0.01104
O6 0.00518 0.00699 -0.00199
O7 -0.00234 -0.00471 -0.00334
O8 -0.00570 -0.00461 0.00947
O9 -0.00665 -0.01081 0.01072
O10 0.00615 -0.00305 0.00928
O11 -0.01006 -0.00391 -0.02052
O12 -0.00391 0.00716 0.01675
O13 -0.00387 -0.00173 -0.02876
O14 0.00814 -0.00374 -0.01586
O15 0.00605 -0.00453 0.01777
O16 -0.00652 -0.00169 -0.01155
O17 0.01384 -0.00403 -0.02332
O18 -0.00094 -0.00213 -0.00172
O19 0.00909 0.01692 -0.00864
O20 0.00510 -0.00424 0.01700
O21 -0.00391 -0.00103 0.01054
Sr1 -0.00206 -0.00432 0.01097
Sr2 0.00562 -0.00779 0.00793
Sn1 -0.04558 -0.01632 -0.09466

Sn1 moved by -0.00479 -0.00293 -0.01391
B1 0.00584 0.00176 -0.00741
B2 0.00566 -0.00413 -0.01157
B3 -0.00736 0.00791 -0.04716
B4 0.00278 -0.01156 0.01812
B5 -0.01679 -0.00516 0.02527
B6 -0.01331 -0.01790 -0.02161
B7 -0.00747 0.01015 0.00992
B8 -0.02958 -0.03789 -0.01365
B9 0.01475 0.01134 -0.06065
B10 0.00365 -0.01163 0.02664
B11 0.00342 0.01933 0.00754
B12 0.02043 -0.01778 -0.02333
O1 -0.00443 0.00053 0.01018
O2 0.00448 0.00784 0.00178
O3 -0.00505 -0.01140 -0.01137
O4 -0.00451 0.00179 -0.01571
O5 -0.00002 -0.00397 0.01006
O6 -0.00375 -0.00360 0.00400
O7 0.00281 0.00666 0.00742
O8 0.00613 0.00308 -0.01089
O9 0.00754 0.01227 -0.01316
O10 -0.00007 -0.00011 -0.01028
O11 0.00927 0.00486 0.02310
O12 0.00169 -0.00586 -0.01731
O13 0.00850 -0.00183 0.02546
O14 -0.00809 0.00655 0.02045
O15 -0.00896 0.00040 -0.02130
O16 0.00677 0.00505 0.01263
O17 -0.01260 0.00443 0.02157
O18 -0.00076 0.00232 -0.00027
O19 -0.00920 -0.01409 0.00411
O20 -0.00717 0.00677 -0.01516
O21 0.00500 0.00236 -0.00507
Sr1 -0.00242 0.00583 -0.01159
Sr2 -0.01007 0.00905 -0.01008
Sn1 0.04290 0.01657 0.09932
```

### The stretched cell

Its vectors, as rows in Å, are:

```
 6.1494  -0.0034  -0.0034
 0.0951   6.2006   0.0047
 2.7541   1.6938   8.0394
```

It returned this stress in GPa, positive in tension:

```
 1.9605   0.0097   0.0018
 0.0097   1.9744  -0.0007
 0.0018  -0.0007   1.9619
```

So its pressure is -1.9656 GPa from the relaxed cell's -0.0001, at a volume +1.20% from it. The largest force left on an atom is 3.3 meV/Å. Its displaced cells returned these forces in eV/Å, with the shifts in Å:

```
at rest
B1 -0.00154 0.00019 -0.00016
B2 -0.00015 -0.00178 -0.00066
B3 -0.00075 0.00027 -0.00181
B4 0.00029 -0.00023 0.00066
B5 -0.00174 -0.00227 0.00005
B6 -0.00035 -0.00107 0.00108
B7 0.00127 0.00283 0.00007
B8 0.00145 0.00022 -0.00009
B9 -0.00159 0.00013 0.00022
B10 0.00098 -0.00138 0.00181
B11 -0.00048 -0.00027 -0.00032
B12 0.00277 -0.00044 0.00015
O1 -0.00071 -0.00171 0.00032
O2 0.00101 0.00013 -0.00070
O3 0.00198 -0.00193 -0.00187
O4 -0.00063 0.00098 0.00042
O5 -0.00037 0.00037 -0.00050
O6 0.00076 0.00156 0.00102
O7 0.00032 0.00090 0.00179
O8 0.00018 -0.00061 -0.00063
O9 0.00027 0.00048 -0.00100
O10 0.00268 -0.00140 -0.00019
O11 -0.00035 0.00059 0.00141
O12 -0.00100 0.00046 -0.00026
O13 0.00218 -0.00163 -0.00160
O14 0.00008 0.00143 0.00188
O15 -0.00083 -0.00153 0.00011
O16 0.00023 0.00156 0.00051
O17 0.00049 0.00006 -0.00079
O18 -0.00071 0.00025 -0.00105
O19 0.00005 0.00130 -0.00189
O20 -0.00097 0.00102 0.00082
O21 0.00058 0.00059 0.00240
Sr1 -0.00203 0.00074 -0.00023
Sr2 -0.00190 0.00053 -0.00111
Sn1 -0.00144 -0.00036 0.00014

B1 moved by 0.01500 -0.00001 -0.00001
B1 -0.41125 -0.04684 -0.06181
B2 -0.00634 0.00060 -0.00201
B3 -0.01183 0.03024 0.00092
B4 0.02148 0.01037 -0.06086
B5 0.00888 0.00106 -0.00468
B6 0.04534 -0.03683 0.02991
B7 0.01417 0.00198 0.00180
B8 0.00028 -0.00085 0.00723
B9 0.01023 -0.00381 0.00696
B10 0.00366 0.02141 0.04384
B11 0.00356 -0.00274 -0.00054
B12 0.04234 0.04380 0.00550
O1 0.08452 0.02747 -0.03171
O2 0.04697 0.00007 0.00720
O3 0.11296 -0.02761 0.05410
O4 0.01271 -0.00617 -0.00055
O5 0.09145 0.04301 0.03741
O6 0.00182 0.00308 0.00178
O7 -0.00095 0.00082 -0.00005
O8 -0.01455 -0.01325 0.01040
O9 -0.00821 0.00215 -0.01193
O10 0.00331 -0.00233 0.00119
O11 0.00330 -0.00995 -0.00934
O12 -0.00510 0.00169 -0.00127
O13 -0.00983 0.00117 -0.01834
O14 0.00968 -0.01996 0.00111
O15 -0.00143 -0.00042 -0.00081
O16 -0.00513 0.01050 -0.00573
O17 -0.01108 -0.00559 0.00533
O18 -0.02556 -0.00143 -0.00597
O19 -0.00300 0.00140 -0.00390
O20 -0.00621 -0.00974 -0.00422
O21 -0.01309 0.00985 0.01505
Sr1 0.04192 -0.00769 -0.00328
Sr2 -0.01096 -0.00402 -0.00287
Sn1 -0.01406 -0.01147 0.00014

B1 moved by -0.01500 0.00001 0.00001
B1 0.40738 0.05284 0.06586
B2 0.00605 -0.00412 0.00066
B3 0.01058 -0.02974 -0.00440
B4 -0.02072 -0.01123 0.06199
B5 -0.01228 -0.00554 0.00467
B6 -0.04580 0.03427 -0.02814
B7 -0.01171 0.00369 -0.00173
B8 0.00255 0.00129 -0.00741
B9 -0.01331 0.00397 -0.00642
B10 -0.00190 -0.02413 -0.04049
B11 -0.00453 0.00222 -0.00011
B12 -0.03700 -0.04500 -0.00485
O1 -0.08939 -0.03533 0.03617
O2 -0.03761 -0.00472 -0.01158
O3 -0.11211 0.02581 -0.06432
O4 -0.01402 0.00819 0.00160
O5 -0.09219 -0.04010 -0.03703
O6 -0.00033 0.00001 0.00027
O7 0.00163 0.00096 0.00363
O8 0.01489 0.01201 -0.01152
O9 0.00865 -0.00118 0.00970
O10 0.00203 -0.00049 -0.00153
O11 -0.00405 0.01122 0.01223
O12 0.00306 -0.00079 0.00080
O13 0.01415 -0.00432 0.01502
O14 -0.00949 0.02284 0.00268
O15 -0.00022 -0.00261 0.00100
O16 0.00567 -0.00730 0.00672
O17 0.01186 0.00554 -0.00675
O18 0.02437 0.00197 0.00395
O19 0.00309 0.00122 0.00010
O20 0.00426 0.01182 0.00590
O21 0.01438 -0.00869 -0.01043
Sr1 -0.04629 0.00958 0.00301
Sr2 0.00714 0.00511 0.00054
Sn1 0.01122 0.01073 0.00022

B1 moved by 0.00023 0.01500 0.00001
B1 -0.06081 -0.44828 0.00603
B2 -0.00957 0.00561 -0.00117
B3 0.00279 0.08988 0.01055
B4 -0.00748 -0.02593 0.04294
B5 -0.00543 0.00089 0.00116
B6 -0.02433 0.03671 -0.02458
B7 -0.00595 0.00897 0.00762
B8 0.00616 0.00529 0.00331
B9 0.00192 0.00292 -0.00832
B10 0.01386 -0.02215 -0.00737
B11 0.00191 -0.00545 0.00278
B12 0.02575 0.06154 -0.00648
O1 0.03044 0.09146 -0.02671
O2 0.00910 0.05247 -0.01920
O3 -0.02549 0.09110 -0.02933
O4 -0.00920 0.00703 -0.00286
O5 0.03912 0.14723 0.05678
O6 0.00289 0.00179 -0.00128
O7 -0.00541 0.00122 -0.00532
O8 0.00778 0.01205 -0.00404
O9 0.00191 -0.00180 0.00420
O10 0.00486 -0.00270 -0.00116
O11 0.00287 -0.01419 -0.00856
O12 0.00038 -0.00349 -0.00106
O13 0.00475 -0.00013 0.00892
O14 0.01479 -0.03780 0.00504
O15 -0.00371 -0.00515 0.00202
O16 -0.01065 -0.03100 0.00764
O17 -0.00194 -0.01239 0.00772
O18 0.00064 -0.01066 -0.00552
O19 -0.00206 0.00354 0.00312
O20 0.00230 0.00782 0.00113
O21 0.00760 -0.00520 -0.00982
Sr1 -0.00149 -0.00518 0.00080
Sr2 -0.00870 -0.01237 -0.00267
Sn1 0.00040 0.01633 -0.00632

B1 moved by -0.00023 -0.01500 -0.00001
B1 0.05233 0.44348 -0.02058
B2 0.00921 -0.00910 -0.00015
B3 -0.00353 -0.08852 -0.01323
B4 0.00795 0.02546 -0.04159
B5 0.00199 -0.00547 -0.00108
B6 0.02396 -0.03881 0.02641
B7 0.00839 -0.00328 -0.00748
B8 -0.00328 -0.00487 -0.00344
B9 -0.00503 -0.00269 0.00871
B10 -0.01178 0.01973 0.01115
B11 -0.00287 0.00492 -0.00338
B12 -0.02085 -0.06236 0.00749
O1 -0.03644 -0.09945 0.03218
O2 -0.00373 -0.05552 0.01678
O3 0.02916 -0.09542 0.02547
O4 0.00798 -0.00510 0.00366
O5 -0.03329 -0.13346 -0.04841
O6 -0.00134 0.00131 0.00330
O7 0.00604 0.00058 0.00888
O8 -0.00748 -0.01330 0.00285
O9 -0.00146 0.00278 -0.00642
O10 0.00048 -0.00009 0.00081
O11 -0.00365 0.01545 0.01140
O12 -0.00237 0.00442 0.00056
O13 -0.00045 -0.00309 -0.01213
O14 -0.01447 0.04044 -0.00135
O15 0.00206 0.00210 -0.00176
O16 0.01101 0.03405 -0.00666
O17 0.00273 0.01223 -0.00913
O18 -0.00189 0.01108 0.00345
O19 0.00215 -0.00095 -0.00687
O20 -0.00423 -0.00578 0.00056
O21 -0.00634 0.00634 0.01450
Sr1 -0.00257 0.00650 -0.00125
Sr2 0.00486 0.01340 0.00037
Sn1 -0.00324 -0.01705 0.00638

B1 moved by 0.00477 0.00293 0.01392
B1 -0.19791 -0.09979 -0.49842
B2 -0.00356 0.00033 0.01219
B3 -0.00101 0.06571 0.00921
B4 -0.01956 0.00873 0.01096
B5 0.00651 -0.00802 0.01042
B6 0.00159 0.00970 -0.03574
B7 0.01044 0.00615 -0.01077
B8 0.00361 -0.00009 0.02023
B9 -0.00114 0.00080 0.01424
B10 0.02148 0.01871 0.08558
B11 -0.00201 -0.00072 0.02137
B12 -0.00788 -0.01082 -0.01628
O1 0.00391 0.00046 0.09465
O2 0.03112 -0.01125 0.07871
O3 0.08248 -0.01431 0.14418
O4 0.01019 -0.00503 -0.02421
O5 0.07016 0.10044 0.12302
O6 0.00711 0.00210 -0.00946
O7 -0.00390 -0.00038 -0.00915
O8 -0.00074 0.00463 -0.00068
O9 -0.00767 0.00532 -0.02381
O10 0.00186 -0.00127 -0.01214
O11 -0.00102 -0.00682 -0.01558
O12 -0.00523 0.00500 0.00019
O13 -0.00393 0.00247 -0.00090
O14 0.01352 -0.00976 0.01397
O15 -0.00098 -0.00073 -0.00850
O16 -0.01405 -0.02821 0.01102
O17 0.00236 0.00335 -0.00870
O18 0.01176 -0.00299 0.01826
O19 0.00125 -0.00075 -0.01296
O20 -0.01014 -0.01552 -0.00836
O21 0.00052 0.00031 0.00253
Sr1 0.01395 -0.00209 -0.02227
Sr2 -0.00352 -0.00500 0.03760
Sn1 -0.00956 -0.01069 0.00958

B1 moved by -0.00477 -0.00293 -0.01392
B1 0.20142 0.07870 0.50823
B2 0.00323 -0.00378 -0.01353
B3 -0.00004 -0.06450 -0.01228
B4 0.02044 -0.00935 -0.00921
B5 -0.00998 0.00343 -0.01029
B6 -0.00255 -0.01180 0.03754
B7 -0.00810 -0.00053 0.01095
B8 -0.00079 0.00057 -0.02035
B9 -0.00193 -0.00061 -0.01378
B10 -0.02031 -0.02104 -0.08336
B11 0.00106 0.00014 -0.02206
B12 0.01366 0.01028 0.01685
O1 -0.00609 -0.00414 -0.09428
O2 -0.02919 0.01165 -0.08101
O3 -0.09057 0.01715 -0.16457
O4 -0.01155 0.00703 0.02513
O5 -0.06463 -0.08541 -0.11596
O6 -0.00557 0.00097 0.01150
O7 0.00452 0.00212 0.01269
O8 0.00117 -0.00575 -0.00067
O9 0.00813 -0.00438 0.02140
O10 0.00348 -0.00151 0.01174
O11 0.00027 0.00804 0.01845
O12 0.00323 -0.00404 -0.00070
O13 0.00823 -0.00566 -0.00225
O14 -0.01322 0.01224 -0.01026
O15 -0.00068 -0.00232 0.00870
O16 0.01448 0.03118 -0.00999
O17 -0.00155 -0.00341 0.00729
O18 -0.01305 0.00349 -0.02036
O19 -0.00116 0.00339 0.00920
O20 0.00828 0.01773 0.01010
O21 0.00081 0.00080 0.00205
Sr1 -0.01780 0.00347 0.02171
Sr2 -0.00040 0.00592 -0.03936
Sn1 0.00677 0.00991 -0.00927

B2 moved by 0.01500 -0.00001 -0.00001
B1 -0.00775 -0.00914 0.00024
B2 -0.38324 -0.06568 -0.00190
B3 -0.00194 -0.01606 -0.07908
B4 -0.00281 -0.00159 -0.00440
B5 0.00299 0.00814 0.01968
B6 0.01049 0.00809 0.00358
B7 -0.00096 0.00558 0.00442
B8 0.08536 -0.00540 0.03732
B9 0.04379 -0.02451 -0.00943
B10 0.01228 -0.00842 0.00536
B11 0.03498 0.02336 -0.00493
B12 -0.03287 0.00250 0.04059
O1 0.01416 0.00749 -0.00777
O2 0.00094 0.00115 -0.00023
O3 0.00106 0.00014 -0.00329
O4 -0.00809 0.00180 0.00756
O5 0.00215 0.01873 0.01129
O6 0.09129 0.04590 -0.01031
O7 -0.02850 0.01223 -0.00244
O8 0.00173 0.00292 -0.00454
O9 -0.00691 0.00476 -0.01333
O10 0.07367 -0.00348 0.01422
O11 0.08925 0.00154 0.00156
O12 0.00145 -0.00140 0.00284
O13 -0.01031 -0.00086 -0.00572
O14 0.01924 -0.00772 0.00760
O15 -0.02828 -0.01186 -0.00018
O16 -0.01623 -0.00574 0.01723
O17 0.06263 0.00100 -0.02686
O18 -0.00444 -0.00018 -0.01310
O19 -0.00755 0.00410 0.00539
O20 -0.00116 0.00178 0.00019
O21 0.00142 -0.00072 0.00265
Sr1 0.00502 0.00396 0.01040
Sr2 -0.01085 0.00617 0.00086
Sn1 -0.00197 0.00138 -0.00547

B2 moved by -0.01500 0.00001 0.00001
B1 0.00465 0.00946 -0.00060
B2 0.36927 0.06337 0.01336
B3 0.00063 0.01642 0.07478
B4 0.00347 0.00115 0.00569
B5 -0.00695 -0.01256 -0.01947
B6 -0.01113 -0.01020 -0.00143
B7 0.00344 0.00005 -0.00430
B8 -0.08127 0.00571 -0.03764
B9 -0.04700 0.02541 0.00945
B10 -0.01023 0.00555 -0.00167
B11 -0.03567 -0.02454 0.00434
B12 0.03837 -0.00345 -0.04035
O1 -0.01563 -0.01100 0.00848
O2 0.00104 -0.00087 -0.00115
O3 0.00288 -0.00399 -0.00045
O4 0.00672 0.00018 -0.00668
O5 -0.00288 -0.01783 -0.01216
O6 -0.08950 -0.04397 0.01197
O7 0.02904 -0.01033 0.00604
O8 -0.00136 -0.00420 0.00337
O9 0.00752 -0.00378 0.01121
O10 -0.06850 -0.00077 -0.01752
O11 -0.07366 -0.00127 -0.00489
O12 -0.00329 0.00235 -0.00325
O13 0.01445 -0.00232 0.00253
O14 -0.01897 0.01060 -0.00372
O15 0.02658 0.00861 0.00039
O16 0.01666 0.00886 -0.01627
O17 -0.06505 0.00186 0.02258
O18 0.00301 0.00070 0.01092
O19 0.00744 -0.00177 -0.00910
O20 -0.00077 0.00030 0.00144
O21 -0.00027 0.00192 0.00218
Sr1 -0.00902 -0.00252 -0.01088
Sr2 0.00681 -0.00509 -0.00304
Sn1 -0.00083 -0.00204 0.00585

B2 moved by 0.00023 0.01500 0.00001
B1 0.00075 0.00736 -0.00029
B2 -0.06346 -0.50093 -0.09088
B3 -0.00606 -0.00671 0.00921
B4 -0.00807 -0.00208 -0.01273
B5 0.02167 -0.02749 0.02040
B6 -0.00745 -0.00050 -0.00153
B7 -0.00037 0.00806 -0.00551
B8 -0.00076 -0.01886 -0.00752
B9 -0.03516 0.03811 0.01575
B10 0.01018 -0.00009 -0.00190
B11 0.06960 0.04961 -0.03382
B12 0.02056 0.01022 -0.04306
O1 -0.00756 -0.01583 0.00467
O2 0.00303 -0.00119 0.00189
O3 0.00043 -0.00174 0.00202
O4 -0.01344 0.00002 0.02077
O5 0.00192 0.00054 -0.00503
O6 0.04327 0.19260 0.00099
O7 -0.02945 0.00730 0.00188
O8 0.00171 0.01229 -0.01232
O9 -0.00825 0.01220 0.00289
O10 0.00504 0.12805 0.09357
O11 0.00245 0.05442 0.00135
O12 -0.00532 -0.00332 -0.00714
O13 0.00993 -0.01055 -0.00102
O14 -0.00669 0.01068 0.00333
O15 0.00762 0.00160 -0.00119
O16 0.00359 0.00409 -0.00230
O17 0.00125 0.05056 0.00929
O18 0.00288 -0.00249 0.01105
O19 -0.00640 -0.03779 -0.00437
O20 -0.00286 -0.00463 0.00374
O21 0.00462 -0.00508 0.00969
Sr1 0.00442 0.00016 0.01652
Sr2 -0.00582 0.04655 -0.00135
Sn1 -0.00777 0.00486 0.00297

B2 moved by -0.00023 -0.01500 -0.00001
B1 -0.00379 -0.00699 -0.00006
B2 0.07826 0.52031 0.08429
B3 0.00454 0.00755 -0.01243
B4 0.00867 0.00161 0.01419
B5 -0.02515 0.02326 -0.02041
B6 0.00679 -0.00171 0.00377
B7 0.00296 -0.00247 0.00576
B8 0.00328 0.01963 0.00701
B9 0.03175 -0.03801 -0.01575
B10 -0.00837 -0.00264 0.00554
B11 -0.07126 -0.05125 0.03332
B12 -0.01523 -0.01125 0.04336
O1 0.00617 0.01251 -0.00396
O2 -0.00103 0.00149 -0.00336
O3 0.00355 -0.00215 -0.00577
O4 0.01243 0.00196 -0.02018
O5 -0.00271 0.00009 0.00408
O6 -0.05305 -0.21672 0.00209
O7 0.03064 -0.00567 0.00173
O8 -0.00139 -0.01351 0.01094
O9 0.00881 -0.01135 -0.00484
O10 0.00070 -0.12890 -0.08708
O11 -0.00411 -0.05352 0.00193
O12 0.00342 0.00428 0.00670
O13 -0.00582 0.00748 -0.00220
O14 0.00682 -0.00780 0.00033
O15 -0.00929 -0.00462 0.00147
O16 -0.00302 -0.00095 0.00315
O17 -0.00293 -0.04719 -0.01321
O18 -0.00432 0.00303 -0.01331
O19 0.00646 0.04016 0.00070
O20 0.00091 0.00672 -0.00214
O21 -0.00348 0.00632 -0.00501
Sr1 -0.00855 0.00137 -0.01708
Sr2 0.00242 -0.04546 -0.00089
Sn1 0.00492 -0.00566 -0.00268

B2 moved by 0.00477 0.00293 0.01392
B1 -0.00427 -0.00181 0.01338
B2 -0.13943 -0.21344 -0.50790
B3 -0.02647 0.00178 0.00158
B4 -0.01110 -0.01072 0.00645
B5 0.04375 -0.01356 0.08507
B6 0.00474 -0.00134 0.01282
B7 0.00109 0.01447 0.01589
B8 0.02224 -0.00024 -0.03697
B9 0.03272 -0.02405 -0.03923
B10 0.00894 -0.00461 0.01253
B11 0.01769 0.00441 -0.00913
B12 -0.00416 -0.01885 0.05185
O1 0.00939 0.01071 -0.00917
O2 0.00383 0.00258 -0.01037
O3 -0.00085 -0.00004 -0.01225
O4 -0.00498 0.00507 0.00899
O5 0.00277 -0.00030 -0.00335
O6 0.03271 0.06495 0.06632
O7 -0.00436 -0.00258 0.00999
O8 0.00354 0.01443 -0.02417
O9 -0.02070 0.01284 0.00030
O10 0.04106 0.10668 0.23530
O11 0.02894 0.01272 0.09367
O12 -0.00963 -0.01065 -0.01896
O13 -0.01216 0.00525 -0.00599
O14 0.00998 -0.00135 -0.01508
O15 -0.00764 -0.00212 0.01877
O16 -0.00278 0.00020 -0.00043
O17 -0.00009 0.02043 0.05998
O18 -0.00436 0.00016 -0.01736
O19 -0.00042 0.00149 0.00936
O20 -0.00007 -0.00262 -0.00180
O21 0.00313 -0.00300 -0.00121
Sr1 0.00635 0.00874 0.01952
Sr2 -0.00038 0.01476 -0.02055
Sn1 -0.01895 0.00958 0.01212

B2 moved by -0.00477 -0.00293 -0.01392
B1 0.00121 0.00216 -0.01360
B2 0.14006 0.18888 0.48256
B3 0.02549 -0.00122 -0.00487
B4 0.01157 0.01008 -0.00509
B5 -0.04668 0.00957 -0.08306
B6 -0.00541 -0.00083 -0.01051
B7 0.00141 -0.00875 -0.01566
B8 -0.01938 0.00060 0.03611
B9 -0.03595 0.02420 0.03952
B10 -0.00692 0.00178 -0.00881
B11 -0.01857 -0.00489 0.00822
B12 0.00933 0.01861 -0.05155
O1 -0.01079 -0.01411 0.00972
O2 -0.00180 -0.00228 0.00889
O3 0.00477 -0.00381 0.00845
O4 0.00376 -0.00309 -0.00811
O5 -0.00356 0.00100 0.00225
O6 -0.03099 -0.06139 -0.06314
O7 0.00506 0.00429 -0.00631
O8 -0.00314 -0.01550 0.02263
O9 0.02102 -0.01173 -0.00223
O10 -0.03305 -0.09340 -0.20938
O11 -0.03008 -0.01126 -0.09038
O12 0.00779 0.01150 0.01849
O13 0.01637 -0.00838 0.00274
O14 -0.00994 0.00408 0.01884
O15 0.00596 -0.00093 -0.01840
O16 0.00331 0.00293 0.00124
O17 -0.00250 -0.01680 -0.06616
O18 0.00295 0.00033 0.01501
O19 0.00049 0.00076 -0.01307
O20 -0.00187 0.00467 0.00342
O21 -0.00195 0.00421 0.00600
Sr1 -0.01058 -0.00739 -0.02002
Sr2 -0.00343 -0.01363 0.01813
Sn1 0.01606 -0.01027 -0.01187

B3 moved by 0.01500 -0.00001 -0.00001
B1 -0.01255 0.00353 0.00247
B2 -0.00117 -0.00700 -0.02695
B3 -0.54557 0.00320 -0.01096
B4 0.00210 -0.00067 -0.00651
B5 0.00113 0.00035 -0.00428
B6 0.03477 0.06931 -0.00952
B7 0.01026 0.00132 -0.00075
B8 -0.01777 0.00993 0.01556
B9 0.01261 -0.00671 0.00996
B10 -0.00082 -0.00178 0.00366
B11 0.01014 -0.00055 0.00028
B12 0.05883 -0.06063 -0.01460
O1 0.00602 0.02571 0.00319
O2 0.00938 -0.02062 0.00677
O3 0.00570 -0.00391 -0.00228
O4 -0.00078 0.00066 0.00121
O5 0.06599 -0.01355 0.00542
O6 -0.00363 -0.00120 0.00564
O7 -0.00129 0.00230 -0.00529
O8 -0.00205 -0.00150 0.00375
O9 0.00253 -0.00139 0.00235
O10 0.00564 -0.00331 -0.00178
O11 0.08445 -0.00346 0.01342
O12 -0.00582 -0.00113 -0.00226
O13 -0.00792 -0.01832 -0.01437
O14 0.15438 -0.02940 0.04898
O15 0.00159 0.00043 -0.00087
O16 0.17440 0.04761 -0.04179
O17 -0.01662 0.00817 0.01176
O18 -0.03649 0.00163 0.00034
O19 -0.00311 0.00382 -0.00411
O20 -0.00188 0.00088 -0.00193
O21 -0.00095 0.00197 0.00426
Sr1 0.04225 -0.00798 -0.00312
Sr2 -0.00681 0.00098 -0.00128
Sn1 -0.01693 0.00129 0.01360

B3 moved by -0.01500 0.00001 0.00001
B1 0.00989 -0.00303 -0.00269
B2 0.00134 0.00353 0.02597
B3 0.54375 -0.02498 0.02485
B4 -0.00150 0.00016 0.00782
B5 -0.00461 -0.00489 0.00425
B6 -0.03471 -0.07095 0.01129
B7 -0.00770 0.00438 0.00094
B8 0.02017 -0.00945 -0.01575
B9 -0.01585 0.00702 -0.00941
B10 0.00270 -0.00096 -0.00005
B11 -0.01107 0.00001 -0.00088
B12 -0.05401 0.06042 0.01448
O1 -0.00756 -0.02940 -0.00261
O2 -0.00729 0.02047 -0.00813
O3 -0.00182 0.00005 -0.00148
O4 -0.00047 0.00129 -0.00038
O5 -0.06756 0.01663 -0.00629
O6 0.00502 0.00428 -0.00364
O7 0.00205 -0.00051 0.00880
O8 0.00240 0.00029 -0.00494
O9 -0.00192 0.00231 -0.00426
O10 -0.00044 0.00055 0.00156
O11 -0.08536 0.00488 -0.01104
O12 0.00379 0.00203 0.00180
O13 0.01224 0.01488 0.01110
O14 -0.17093 0.04082 -0.05436
O15 -0.00314 -0.00346 0.00104
O16 -0.15640 -0.03374 0.03552
O17 0.01761 -0.00817 -0.01354
O18 0.03507 -0.00074 -0.00257
O19 0.00321 -0.00123 0.00029
O20 -0.00007 0.00117 0.00356
O21 0.00211 -0.00077 0.00054
Sr1 -0.04611 0.00906 0.00249
Sr2 0.00305 0.00011 -0.00104
Sn1 0.01414 -0.00206 -0.01324

B3 moved by 0.00023 0.01500 0.00001
B1 0.02845 0.08806 0.04092
B2 -0.01630 -0.00872 0.00752
B3 0.00238 -0.50127 0.03489
B4 -0.00273 0.00217 0.00516
B5 -0.00346 -0.00811 0.00346
B6 0.02432 0.05364 -0.01331
B7 0.00149 0.00669 -0.00837
B8 0.01858 -0.01108 0.00723
B9 -0.00218 0.00744 0.00242
B10 0.00304 0.00334 0.01272
B11 -0.00164 0.00400 -0.00001
B12 -0.02269 0.04319 -0.00269
O1 -0.01806 -0.04113 0.00272
O2 0.01190 -0.02848 -0.00626
O3 -0.01237 -0.01010 -0.02756
O4 0.00039 -0.00012 -0.00098
O5 -0.01292 0.18428 0.01166
O6 0.00352 0.00862 0.00292
O7 0.00143 0.00702 0.00558
O8 0.00289 0.00126 -0.00484
O9 -0.00398 0.00519 -0.01154
O10 0.00307 -0.00259 -0.00340
O11 -0.00363 0.05104 -0.01124
O12 0.00006 0.00284 0.00392
O13 0.00347 -0.01834 -0.00312
O14 -0.03662 0.09339 -0.01315
O15 -0.00093 -0.00221 -0.00042
O16 0.04621 0.09950 -0.01576
O17 0.00444 -0.00659 -0.00597
O18 -0.00611 -0.01122 0.00451
O19 -0.00093 -0.00291 -0.00265
O20 -0.00294 -0.00335 0.00158
O21 0.00284 -0.00193 0.00331
Sr1 -0.01114 -0.01278 0.00446
Sr2 0.00085 0.01561 -0.01711
Sn1 -0.00067 -0.00637 -0.00659

B3 moved by -0.00023 -0.01500 -0.00001
B1 -0.03133 -0.08949 -0.04153
B2 0.01633 0.00519 -0.00897
B3 -0.00868 0.53219 -0.03179
B4 0.00337 -0.00269 -0.00395
B5 -0.00003 0.00367 -0.00346
B6 -0.02416 -0.05603 0.01511
B7 0.00105 -0.00106 0.00865
B8 -0.01596 0.01175 -0.00765
B9 -0.00094 -0.00731 -0.00188
B10 -0.00112 -0.00620 -0.00931
B11 0.00068 -0.00455 -0.00063
B12 0.02740 -0.04455 0.00277
O1 0.01683 0.03801 -0.00203
O2 -0.00999 0.02884 0.00481
O3 0.01654 0.00643 0.02432
O4 -0.00166 0.00209 0.00188
O5 0.01392 -0.21474 -0.01670
O6 -0.00201 -0.00560 -0.00089
O7 -0.00079 -0.00534 -0.00204
O8 -0.00258 -0.00253 0.00366
O9 0.00457 -0.00431 0.00969
O10 0.00217 -0.00015 0.00319
O11 0.00295 -0.04975 0.01427
O12 -0.00208 -0.00196 -0.00445
O13 0.00076 0.01527 -0.00008
O14 0.03539 -0.09038 0.01581
O15 -0.00066 -0.00079 0.00060
O16 -0.04186 -0.09467 0.01517
O17 -0.00353 0.00685 0.00445
O18 0.00478 0.01211 -0.00674
O19 0.00105 0.00556 -0.00116
O20 0.00102 0.00547 0.00005
O21 -0.00170 0.00316 0.00146
Sr1 0.00713 0.01454 -0.00493
Sr2 -0.00469 -0.01467 0.01522
Sn1 -0.00216 0.00565 0.00707

B3 moved by 0.00477 0.00293 0.01392
B1 0.00334 0.02938 0.01656
B2 -0.07523 0.00634 0.01810
B3 -0.18230 -0.06766 -0.30169
B4 0.00049 -0.00148 0.00867
B5 -0.00133 -0.00028 0.01939
B6 0.01186 0.00572 -0.00187
B7 0.00456 0.00379 0.00836
B8 0.05705 -0.00217 0.05750
B9 0.00311 0.00459 -0.00598
B10 0.00477 -0.00608 0.01836
B11 0.00286 -0.00839 0.01102
B12 0.02086 -0.03414 -0.03082
O1 -0.00436 0.00169 0.00992
O2 0.00439 -0.00280 -0.00375
O3 -0.00210 -0.00641 -0.01631
O4 -0.00123 0.00126 -0.00930
O5 0.02389 0.03983 0.06996
O6 0.01606 0.01383 -0.00177
O7 -0.01454 0.01352 -0.00285
O8 0.00263 0.00134 -0.00861
O9 -0.00547 0.00582 -0.02350
O10 0.01575 -0.01045 -0.02735
O11 0.03263 0.00382 0.02403
O12 -0.00438 -0.00363 -0.00788
O13 0.00269 -0.00427 0.00779
O14 0.09429 -0.00389 0.10211
O15 -0.01914 -0.01477 -0.01450
O16 0.02374 0.01765 0.05056
O17 0.00303 -0.00224 0.02193
O18 -0.01592 0.00563 -0.00647
O19 -0.00065 0.00663 -0.00522
O20 -0.00202 0.00390 -0.00525
O21 0.00042 0.00155 -0.00192
Sr1 0.00832 0.00162 -0.01060
Sr2 -0.00326 0.00135 -0.00410
Sn1 -0.00480 -0.00062 0.04546

B3 moved by -0.00477 -0.00293 -0.01392
B1 -0.00624 -0.02939 -0.01636
B2 0.07465 -0.00986 -0.01912
B3 0.19177 0.06251 0.28533
B4 0.00009 0.00100 -0.00721
B5 -0.00218 -0.00429 -0.01931
B6 -0.01261 -0.00801 0.00392
B7 -0.00208 0.00191 -0.00806
B8 -0.05426 0.00287 -0.05665
B9 -0.00632 -0.00424 0.00630
B10 -0.00284 0.00334 -0.01474
B11 -0.00372 0.00783 -0.01160
B12 -0.01542 0.03340 0.03081
O1 0.00276 -0.00541 -0.00927
O2 -0.00238 0.00304 0.00214
O3 0.00603 0.00259 0.01252
O4 -0.00006 0.00070 0.01009
O5 -0.02475 -0.03874 -0.07078
O6 -0.01446 -0.01063 0.00380
O7 0.01504 -0.01164 0.00637
O8 -0.00226 -0.00252 0.00729
O9 0.00610 -0.00494 0.02159
O10 -0.01058 0.00773 0.02708
O11 -0.03330 0.00005 -0.00861
O12 0.00244 0.00455 0.00737
O13 0.00172 0.00100 -0.01082
O14 -0.10200 0.01055 -0.10042
O15 0.01752 0.01169 0.01470
O16 -0.02583 -0.01565 -0.04829
O17 -0.00181 0.00219 -0.02358
O18 0.01451 -0.00489 0.00418
O19 0.00073 -0.00402 0.00149
O20 0.00013 -0.00190 0.00687
O21 0.00073 -0.00039 0.00667
Sr1 -0.01256 -0.00013 0.01017
Sr2 -0.00057 -0.00028 0.00180
Sn1 0.00200 -0.00003 -0.04565

B4 moved by 0.01500 -0.00001 -0.00001
B1 0.01973 -0.00797 -0.02700
B2 -0.00330 -0.01010 -0.01004
B3 0.00108 -0.00282 -0.00156
B4 -0.43315 0.00708 0.03934
B5 0.03913 0.02290 -0.03194
B6 -0.03673 0.01666 0.00229
B7 0.05914 -0.02629 0.00833
B8 0.01089 -0.00602 -0.00477
B9 -0.00176 0.00535 0.00080
B10 0.08357 -0.00559 -0.00516
B11 -0.01923 0.01916 0.05938
B12 0.01278 0.00097 0.00506
O1 -0.00549 -0.00501 0.00256
O2 0.08177 -0.01813 -0.00585
O3 -0.01529 0.00588 0.00626
O4 0.04906 -0.00158 -0.02550
O5 -0.00025 0.00731 0.00260
O6 0.01270 0.00490 -0.00543
O7 -0.01053 0.00467 -0.01399
O8 0.10667 0.07625 0.00364
O9 -0.02519 0.00687 0.00625
O10 0.00533 -0.00189 0.01935
O11 -0.00273 0.00356 0.00405
O12 -0.01891 0.00068 -0.00009
O13 0.00971 -0.00382 0.00696
O14 -0.00383 0.00238 0.00040
O15 -0.00348 -0.00048 0.00379
O16 0.00480 -0.00729 0.00125
O17 0.00167 -0.00152 -0.00154
O18 -0.00277 0.00039 -0.01583
O19 0.00447 -0.01249 -0.00700
O20 -0.02835 -0.01374 0.00593
O21 0.10882 -0.06899 -0.02389
Sr1 0.00097 0.00293 0.01760
Sr2 0.00448 0.00076 -0.01474
Sn1 -0.00575 0.00499 -0.00151

B4 moved by -0.01500 0.00001 0.00001
B1 -0.02248 0.00809 0.02722
B2 0.00299 0.00652 0.00873
B3 -0.00253 0.00335 -0.00205
B4 0.43916 -0.00955 -0.03183
B5 -0.04244 -0.02677 0.03198
B6 0.03568 -0.01871 -0.00029
B7 -0.05633 0.03094 -0.00825
B8 -0.00793 0.00643 0.00451
B9 -0.00144 -0.00511 -0.00040
B10 -0.08231 0.00301 0.00800
B11 0.01818 -0.01968 -0.06023
B12 -0.00713 -0.00181 -0.00470
O1 0.00384 0.00160 -0.00186
O2 -0.08107 0.01821 0.00627
O3 0.01920 -0.00975 -0.01010
O4 -0.05902 0.00475 0.02088
O5 -0.00054 -0.00650 -0.00360
O6 -0.01122 -0.00178 0.00753
O7 0.01113 -0.00283 0.01743
O8 -0.10365 -0.07114 -0.00440
O9 0.02550 -0.00590 -0.00812
O10 0.00000 -0.00095 -0.01967
O11 0.00202 -0.00238 -0.00120
O12 0.01718 0.00032 -0.00036
O13 -0.00530 0.00057 -0.01013
O14 0.00397 0.00048 0.00334
O15 0.00181 -0.00258 -0.00355
O16 -0.00428 0.01034 -0.00022
O17 -0.00069 0.00165 -0.00004
O18 0.00142 0.00013 0.01370
O19 -0.00434 0.01516 0.00332
O20 0.02637 0.01592 -0.00425
O21 -0.10533 0.06486 0.02609
Sr1 -0.00511 -0.00141 -0.01796
Sr2 -0.00828 0.00028 0.01247
Sn1 0.00300 -0.00579 0.00178

B4 moved by 0.00023 0.01500 0.00001
B1 0.00959 -0.02595 0.01086
B2 -0.00160 -0.00380 -0.01121
B3 -0.00114 0.00267 -0.00350
B4 -0.01244 -0.57127 -0.05300
B5 0.04501 0.06200 -0.04113
B6 0.00204 0.01094 -0.02319
B7 -0.06017 0.04465 -0.02456
B8 0.00323 0.00593 -0.00685
B9 -0.00316 0.00397 -0.00153
B10 -0.00043 -0.01499 0.00888
B11 0.00925 -0.00982 -0.00572
B12 -0.00257 0.00446 -0.00534
O1 -0.00581 -0.00001 0.00305
O2 -0.01697 0.07151 -0.01254
O3 -0.00474 0.00072 -0.00656
O4 -0.00359 0.05691 0.00370
O5 0.00202 0.00806 -0.00154
O6 -0.00102 0.00539 0.00135
O7 -0.00002 0.00106 0.00567
O8 0.09020 0.19944 0.02029
O9 -0.01676 0.00211 0.01300
O10 0.00281 -0.01579 0.01909
O11 -0.00140 0.00052 0.00547
O12 -0.00675 -0.03465 -0.00065
O13 0.00499 -0.00199 0.00390
O14 0.00106 -0.00192 0.00295
O15 -0.00305 -0.00567 -0.00076
O16 -0.00189 -0.00434 0.00233
O17 0.00270 -0.00275 0.00439
O18 0.00968 -0.00019 0.01424
O19 -0.00405 0.00298 -0.00216
O20 0.02851 0.00219 -0.00095
O21 -0.06730 0.16625 0.05277
Sr1 0.00421 0.00458 0.01864
Sr2 -0.00639 0.00079 0.00950
Sn1 0.00595 0.03599 0.00112

B4 moved by -0.00023 -0.01500 -0.00001
B1 -0.01254 0.02597 -0.01134
B2 0.00126 0.00011 0.00977
B3 -0.00036 -0.00212 -0.00010
B4 -0.01491 0.56631 0.05797
B5 -0.04766 -0.06561 0.04126
B6 -0.00307 -0.01259 0.02543
B7 0.06340 -0.03960 0.02450
B8 -0.00028 -0.00558 0.00661
B9 -0.00003 -0.00366 0.00187
B10 0.00290 0.01217 -0.00542
B11 -0.01026 0.00955 0.00548
B12 0.00817 -0.00527 0.00564
O1 0.00423 -0.00342 -0.00233
O2 0.01942 -0.07176 0.01161
O3 0.00857 -0.00445 0.00285
O4 0.00269 -0.05497 -0.00269
O5 -0.00274 -0.00730 0.00051
O6 0.00262 -0.00222 0.00062
O7 0.00054 0.00079 -0.00226
O8 -0.07569 -0.18058 -0.01888
O9 0.01690 -0.00109 -0.01480
O10 0.00250 0.01293 -0.01925
O11 0.00069 0.00068 -0.00262
O12 0.00503 0.03568 0.00021
O13 -0.00051 -0.00130 -0.00691
O14 -0.00088 0.00476 0.00078
O15 0.00141 0.00262 0.00109
O16 0.00238 0.00733 -0.00136
O17 -0.00171 0.00286 -0.00594
O18 -0.01110 0.00066 -0.01648
O19 0.00420 -0.00044 -0.00156
O20 -0.03075 -0.00018 0.00259
O21 0.08038 -0.18067 -0.05520
Sr1 -0.00821 -0.00315 -0.01898
Sr2 0.00263 0.00030 -0.01178
Sn1 -0.00918 -0.03676 -0.00090

B4 moved by 0.00477 0.00293 0.01392
B1 -0.04976 0.03262 0.01472
B2 -0.00607 -0.01714 0.00433
B3 -0.00689 0.00412 0.00724
B4 -0.09895 -0.16164 -0.34824
B5 0.02335 0.01016 -0.03400
B6 0.02577 -0.03503 0.04463
B7 -0.00543 -0.00180 -0.03151
B8 0.00869 -0.00660 0.00628
B9 0.00471 0.00461 0.01696
B10 0.06143 -0.01178 -0.04520
B11 0.00921 0.01200 0.06814
B12 0.00163 -0.00628 0.00937
O1 0.01267 -0.00174 -0.01088
O2 0.01767 -0.00270 0.06573
O3 0.00479 -0.00300 0.02408
O4 -0.01249 0.01823 0.05943
O5 0.00499 -0.01063 -0.01021
O6 0.00894 0.00872 -0.01574
O7 -0.00953 0.00467 -0.01322
O8 0.05513 0.08137 0.08560
O9 -0.02480 0.01037 0.00772
O10 0.00407 -0.00323 0.01297
O11 0.00038 0.00201 -0.00621
O12 -0.00396 -0.01765 0.00404
O13 -0.00568 -0.00133 -0.02148
O14 0.00027 0.00330 0.00178
O15 -0.00181 0.00154 -0.00279
O16 -0.00023 0.01323 -0.00608
O17 0.00074 0.00314 -0.00856
O18 -0.00850 0.00647 0.00754
O19 -0.00297 -0.01654 -0.01582
O20 -0.00708 -0.01188 0.01294
O21 -0.00489 0.06391 0.10271
Sr1 0.00962 0.01166 0.01777
Sr2 -0.00650 0.00651 0.01348
Sn1 0.00148 0.01030 -0.01752

B4 moved by -0.00477 -0.00293 -0.01392
B1 0.04653 -0.03231 -0.01487
B2 0.00584 0.01371 -0.00563
B3 0.00540 -0.00352 -0.01086
B4 0.10956 0.15857 0.34924
B5 -0.02670 -0.01457 0.03430
B6 -0.02682 0.03244 -0.04198
B7 0.00775 0.00745 0.03117
B8 -0.00574 0.00700 -0.00641
B9 -0.00792 -0.00443 -0.01651
B10 -0.05976 0.00902 0.04883
B11 -0.01108 -0.01241 -0.06948
B12 0.00401 0.00542 -0.00902
O1 -0.01426 -0.00169 0.01157
O2 -0.01866 0.00117 -0.05941
O3 -0.00082 -0.00093 -0.02783
O4 0.00340 -0.01536 -0.06595
O5 -0.00569 0.01134 0.00920
O6 -0.00744 -0.00567 0.01788
O7 0.01014 -0.00285 0.01651
O8 -0.05322 -0.07872 -0.08758
O9 0.02529 -0.00939 -0.00973
O10 0.00122 0.00034 -0.01334
O11 -0.00113 -0.00084 0.00902
O12 0.00216 0.01860 -0.00449
O13 0.01012 -0.00188 0.01829
O14 -0.00014 -0.00042 0.00200
O15 0.00017 -0.00457 0.00292
O16 0.00074 -0.01014 0.00710
O17 0.00024 -0.00303 0.00699
O18 0.00707 -0.00593 -0.00959
O19 0.00315 0.01927 0.01209
O20 0.00529 0.01402 -0.01129
O21 0.00637 -0.06314 -0.09730
Sr1 -0.01356 -0.01000 -0.01809
Sr2 0.00278 -0.00548 -0.01566
Sn1 -0.00426 -0.01106 0.01794

B5 moved by 0.01500 -0.00001 -0.00001
B1 0.00908 -0.00373 0.00596
B2 0.00479 0.02156 0.04129
B3 0.00212 -0.00148 -0.00198
B4 0.04105 0.04526 0.00421
B5 -0.39895 -0.08116 -0.05592
B6 -0.00599 0.00149 -0.00050
B7 -0.01219 0.03331 0.00162
B8 0.01980 0.01346 -0.06068
B9 0.00882 0.00208 -0.00393
B10 0.04451 -0.03635 0.03169
B11 0.01377 -0.00112 0.00174
B12 0.00246 -0.00120 0.00711
O1 -0.00148 -0.00031 -0.00244
O2 -0.00929 -0.00471 0.00461
O3 -0.00841 0.00003 -0.01779
O4 -0.02569 0.00000 -0.00500
O5 -0.00332 -0.00004 -0.00094
O6 -0.00467 -0.00958 -0.00419
O7 -0.01552 0.00899 0.01561
O8 0.09634 0.04586 -0.04384
O9 0.02976 0.01059 0.01305
O10 0.10689 -0.02835 0.06380
O11 0.01369 -0.00809 -0.00011
O12 0.08587 0.03539 0.03469
O13 0.00241 -0.00213 0.00005
O14 -0.00153 0.00140 0.00135
O15 -0.01433 -0.01446 0.00744
O16 0.00088 0.00259 0.00040
O17 -0.00761 0.00176 -0.00983
O18 0.00292 -0.01070 -0.01144
O19 -0.00568 0.00223 -0.00187
O20 -0.01110 0.01333 -0.00497
O21 0.00881 -0.02207 0.00077
Sr1 -0.01042 -0.00379 -0.00283
Sr2 -0.01252 -0.00643 -0.00603
Sn1 0.05474 -0.00364 -0.00111

B5 moved by -0.01500 0.00001 0.00001
B1 -0.01208 0.00403 -0.00619
B2 -0.00519 -0.02505 -0.04283
B3 -0.00362 0.00203 -0.00165
B4 -0.04059 -0.04613 -0.00254
B5 0.39242 0.08145 0.05875
B6 0.00531 -0.00359 0.00263
B7 0.01502 -0.02779 -0.00137
B8 -0.01671 -0.01340 0.06040
B9 -0.01194 -0.00180 0.00427
B10 -0.04234 0.03325 -0.02854
B11 -0.01482 0.00063 -0.00244
B12 0.00301 0.00031 -0.00681
O1 0.00006 -0.00309 0.00306
O2 0.01108 0.00479 -0.00586
O3 0.01233 -0.00382 0.01399
O4 0.02467 0.00196 0.00595
O5 0.00257 0.00079 -0.00008
O6 0.00619 0.01272 0.00626
O7 0.01629 -0.00725 -0.01224
O8 -0.09871 -0.05175 0.04663
O9 -0.02242 -0.01382 -0.01752
O10 -0.10367 0.02736 -0.07011
O11 -0.01444 0.00933 0.00311
O12 -0.08715 -0.03149 -0.03332
O13 0.00194 -0.00113 -0.00321
O14 0.00174 0.00144 0.00239
O15 0.01267 0.01140 -0.00717
O16 -0.00045 0.00050 0.00061
O17 0.00848 -0.00161 0.00801
O18 -0.00439 0.01126 0.00937
O19 0.00578 0.00034 -0.00185
O20 0.00929 -0.01121 0.00657
O21 -0.00763 0.02327 0.00407
Sr1 0.00634 0.00529 0.00228
Sr2 0.00871 0.00750 0.00387
Sn1 -0.05773 0.00327 0.00149

B5 moved by 0.00023 0.01500 0.00001
B1 0.00194 0.00325 -0.00803
B2 0.01033 -0.02676 -0.01050
B3 0.00191 -0.00569 0.00074
B4 0.02540 0.06383 -0.00749
B5 -0.09148 -0.44641 0.06392
B6 -0.00902 0.00602 0.00003
B7 0.00188 0.08258 0.01136
B8 -0.00497 -0.02739 0.04188
B9 -0.00554 0.00421 0.00008
B10 -0.02221 0.03461 -0.02446
B11 -0.00768 0.00769 0.00661
B12 0.00718 0.00479 0.00239
O1 -0.00380 -0.00607 0.00251
O2 -0.00147 -0.01225 0.00772
O3 0.00635 0.00053 0.00840
O4 -0.00007 -0.00941 -0.00383
O5 -0.00247 0.00343 0.00308
O6 0.00279 0.01091 0.00131
O7 0.00849 -0.00463 -0.01080
O8 0.05070 0.11147 -0.04955
O9 0.01876 0.04367 -0.02230
O10 -0.02448 0.09983 -0.04023
O11 -0.00946 0.00834 -0.00015
O12 0.02070 0.12569 0.04809
O13 0.00439 -0.00346 -0.00184
O14 -0.00527 0.00192 -0.00508
O15 0.00452 0.01101 -0.00193
O16 0.00131 0.00177 -0.00164
O17 0.00234 -0.00193 0.00568
O18 0.00296 -0.01399 -0.01042
O19 0.00186 -0.00412 -0.00186
O20 -0.01120 -0.02951 0.00741
O21 0.01427 -0.03825 0.00409
Sr1 -0.00862 -0.01131 -0.00321
Sr2 0.00074 0.01799 -0.00878
Sn1 0.01894 -0.00237 -0.00317

B5 moved by -0.00023 -0.01500 -0.00001
B1 -0.00498 -0.00290 0.00768
B2 -0.01051 0.02355 0.00933
B3 -0.00341 0.00622 -0.00433
B4 -0.02554 -0.06436 0.00954
B5 0.08406 0.43792 -0.07752
B6 0.00827 -0.00811 0.00213
B7 0.00156 -0.07620 -0.01038
B8 0.00774 0.02784 -0.04202
B9 0.00241 -0.00401 0.00032
B10 0.02442 -0.03736 0.02774
B11 0.00660 -0.00819 -0.00725
B12 -0.00164 -0.00570 -0.00205
O1 0.00236 0.00266 -0.00186
O2 0.00332 0.01225 -0.00898
O3 -0.00244 -0.00436 -0.01213
O4 -0.00101 0.01130 0.00472
O5 0.00172 -0.00270 -0.00407
O6 -0.00124 -0.00781 0.00080
O7 -0.00775 0.00639 0.01426
O8 -0.05568 -0.11760 0.05445
O9 -0.01540 -0.04581 0.01958
O10 0.02937 -0.10306 0.03925
O11 0.00879 -0.00719 0.00294
O12 -0.01628 -0.11278 -0.04071
O13 -0.00004 0.00022 -0.00133
O14 0.00542 0.00094 0.00884
O15 -0.00622 -0.01409 0.00220
O16 -0.00081 0.00134 0.00264
O17 -0.00145 0.00208 -0.00747
O18 -0.00447 0.01455 0.00830
O19 -0.00172 0.00674 -0.00189
O20 0.00913 0.03161 -0.00582
O21 -0.01295 0.03925 0.00060
Sr1 0.00453 0.01277 0.00268
Sr2 -0.00447 -0.01688 0.00634
Sn1 -0.02166 0.00148 0.00346

B5 moved by 0.00477 0.00293 0.01392
B1 -0.00182 0.00064 0.01182
B2 0.02131 0.01944 0.08381
B3 -0.00327 0.00179 0.01861
B4 -0.01145 -0.01092 -0.01584
B5 -0.19381 -0.05756 -0.50412
B6 -0.00341 -0.00037 0.01254
B7 -0.00137 0.05841 0.01113
B8 -0.02105 0.00788 0.01095
B9 0.00773 -0.00601 0.00847
B10 0.00191 0.00868 -0.03253
B11 0.01002 0.00472 -0.01081
B12 0.00482 -0.00215 0.01929
O1 -0.00039 0.00029 -0.00775
O2 0.00314 0.00366 -0.00834
O3 -0.00428 0.00085 -0.00021
O4 0.01186 -0.00164 0.01879
O5 0.00064 -0.00327 -0.00880
O6 -0.00956 -0.01678 -0.00884
O7 -0.00057 -0.00019 0.00202
O8 -0.00340 -0.01103 0.10807
O9 0.03422 -0.01262 0.07262
O10 0.08537 -0.02313 0.16202
O11 0.01168 -0.00623 -0.02276
O12 0.05266 0.08052 0.10793
O13 0.00095 -0.00093 -0.01139
O14 -0.00474 0.00073 -0.00606
O15 0.00067 0.00482 0.00434
O16 0.00630 0.00252 -0.00861
O17 -0.00804 0.00557 -0.02196
O18 -0.00127 -0.00607 -0.01667
O19 -0.00590 0.00431 0.00221
O20 -0.01618 -0.02639 0.00975
O21 0.01057 -0.00699 0.01371
Sr1 -0.00265 -0.00330 0.03633
Sr2 -0.00978 -0.00546 0.00005
Sn1 0.03910 -0.00381 -0.02976

B5 moved by -0.00477 -0.00293 -0.01392
B1 -0.00118 -0.00032 -0.01215
B2 -0.02234 -0.02259 -0.08661
B3 0.00177 -0.00129 -0.02231
B4 0.01224 0.01073 0.01743
B5 0.19702 0.03287 0.51689
B6 0.00270 -0.00167 -0.01040
B7 0.00443 -0.05223 -0.01052
B8 0.02428 -0.00760 -0.01069
B9 -0.01092 0.00621 -0.00799
B10 -0.00023 -0.01143 0.03580
B11 -0.01121 -0.00530 0.01024
B12 0.00065 0.00127 -0.01896
O1 -0.00104 -0.00370 0.00840
O2 -0.00129 -0.00358 0.00710
O3 0.00820 -0.00467 -0.00344
O4 -0.01298 0.00359 -0.01794
O5 -0.00140 0.00405 0.00784
O6 0.01120 0.02007 0.01098
O7 0.00138 0.00191 0.00132
O8 0.00279 0.00932 -0.10976
O9 -0.03372 0.01363 -0.07560
O10 -0.09186 0.02810 -0.17990
O11 -0.01251 0.00748 0.02569
O12 -0.04861 -0.06734 -0.10164
O13 0.00340 -0.00231 0.00818
O14 0.00489 0.00209 0.00984
O15 -0.00229 -0.00780 -0.00425
O16 -0.00582 0.00054 0.00963
O17 0.00893 -0.00546 0.02001
O18 -0.00021 0.00661 0.01461
O19 0.00606 -0.00165 -0.00601
O20 0.01418 0.02839 -0.00812
O21 -0.00930 0.00786 -0.00897
Sr1 -0.00151 0.00464 -0.03633
Sr2 0.00607 0.00654 -0.00224
Sn1 -0.04173 0.00301 0.02988

B6 moved by 0.01500 -0.00001 -0.00001
B1 0.04399 -0.02430 -0.00849
B2 0.01069 -0.00912 0.00268
B3 0.03409 0.02363 -0.00548
B4 -0.03594 0.00282 0.04072
B5 -0.00741 -0.01085 0.00048
B6 -0.37050 -0.06490 -0.01006
B7 -0.00101 -0.01402 -0.07762
B8 -0.00112 -0.00037 -0.00536
B9 0.00321 0.01017 0.02130
B10 0.01088 0.00628 0.00403
B11 -0.00278 0.00272 0.00375
B12 0.08501 -0.00496 0.03852
O1 -0.03008 -0.01211 -0.00056
O2 0.07001 -0.00475 -0.02114
O3 -0.00964 -0.00170 -0.00544
O4 -0.00414 0.00067 -0.01145
O5 -0.00732 0.00445 0.00547
O6 0.00025 0.00308 0.00027
O7 0.00101 -0.00116 0.00227
O8 0.01409 0.00861 -0.00827
O9 0.00018 0.00168 -0.00046
O10 0.00191 0.00079 -0.00130
O11 -0.00775 0.00121 0.00815
O12 -0.00164 0.01789 0.01197
O13 0.07463 -0.00279 0.01206
O14 -0.02776 0.01299 -0.00330
O15 -0.00005 0.00162 -0.00566
O16 0.09488 0.05139 -0.01356
O17 -0.00622 0.00441 -0.01246
O18 0.06714 0.00298 0.00762
O19 0.00111 -0.00088 0.00048
O20 -0.01591 -0.00324 0.01702
O21 0.01886 -0.00918 0.00919
Sr1 -0.01071 0.00645 0.00210
Sr2 -0.00169 0.00041 -0.00680
Sn1 0.00972 0.00003 0.00935

B6 moved by -0.01500 0.00001 0.00001
B1 -0.04711 0.02539 0.00776
B2 -0.01090 0.00546 -0.00392
B3 -0.03533 -0.02375 0.00192
B4 0.03644 -0.00336 -0.03946
B5 0.00391 0.00627 -0.00040
B6 0.35751 0.06317 0.02394
B7 0.00372 0.01951 0.07718
B8 0.00410 0.00083 0.00514
B9 -0.00686 -0.00975 -0.02076
B10 -0.00888 -0.00905 -0.00044
B11 0.00174 -0.00329 -0.00438
B12 -0.07839 0.00389 -0.03836
O1 0.02868 0.00851 0.00124
O2 -0.07132 0.00791 0.01667
O3 0.01341 -0.00212 0.00176
O4 0.00288 0.00131 0.01222
O5 0.00635 -0.00401 -0.00643
O6 0.00129 0.00007 0.00175
O7 -0.00038 0.00298 0.00134
O8 -0.01378 -0.00991 0.00708
O9 0.00033 -0.00071 -0.00152
O10 0.00343 -0.00358 0.00089
O11 0.00694 -0.00001 -0.00529
O12 -0.00037 -0.01684 -0.01236
O13 -0.07037 -0.00169 -0.01765
O14 0.02783 -0.01003 0.00710
O15 -0.00161 -0.00474 0.00595
O16 -0.09385 -0.04912 0.01426
O17 0.00728 -0.00426 0.01076
O18 -0.05399 -0.00328 -0.01520
O19 -0.00084 0.00351 -0.00413
O20 0.01395 0.00531 -0.01545
O21 -0.01761 0.01039 -0.00425
Sr1 0.00642 -0.00497 -0.00251
Sr2 -0.00204 0.00070 0.00465
Sn1 -0.01253 -0.00077 -0.00911

B6 moved by 0.00023 0.01500 0.00001
B1 -0.03646 0.03799 0.01515
B2 0.00908 -0.00140 -0.00408
B3 0.06952 0.05378 -0.02970
B4 0.01728 0.01125 -0.04352
B5 0.00074 0.00464 -0.00159
B6 -0.06281 -0.52503 -0.05721
B7 -0.00397 -0.00350 0.01165
B8 -0.00565 -0.00001 -0.01432
B9 0.02160 -0.02825 0.02310
B10 -0.00638 -0.00087 -0.00154
B11 -0.00146 0.00496 -0.00659
B12 0.00034 -0.01946 -0.00644
O1 0.00851 0.00224 -0.00124
O2 -0.00286 0.05619 0.00313
O3 0.01027 -0.00997 -0.00088
O4 0.00340 -0.00231 0.01331
O5 -0.00628 -0.03911 -0.00467
O6 -0.00227 -0.00252 0.00397
O7 0.00403 -0.00566 0.00908
O8 -0.00737 -0.01383 0.00459
O9 0.00211 -0.00051 0.00234
O10 0.00164 -0.00109 0.00430
O11 -0.01468 -0.00075 0.02203
O12 -0.00003 0.00106 -0.00331
O13 0.00296 0.12282 0.07509
O14 -0.02751 0.00670 -0.00030
O15 0.00008 0.01016 -0.01480
O16 0.05180 0.21839 -0.01030
O17 -0.00752 0.01264 0.00192
O18 0.00153 0.05301 -0.00093
O19 -0.00456 -0.00174 -0.01180
O20 0.00083 0.00461 -0.00113
O21 -0.00694 0.00880 0.00510
Sr1 -0.00575 0.04716 0.00060
Sr2 -0.00700 0.00311 0.00300
Sn1 0.00380 -0.00348 0.01603

B6 moved by -0.00023 -0.01500 -0.00001
B1 0.03312 -0.03780 -0.01589
B2 -0.00954 -0.00210 0.00281
B3 -0.07180 -0.05449 0.02632
B4 -0.01693 -0.01187 0.04484
B5 -0.00418 -0.00916 0.00168
B6 0.07758 0.54768 0.05296
B7 0.00648 0.00946 -0.01110
B8 0.00858 0.00044 0.01430
B9 -0.02482 0.02883 -0.02284
B10 0.00838 -0.00196 0.00524
B11 0.00054 -0.00557 0.00608
B12 0.00480 0.01892 0.00639
O1 -0.00994 -0.00561 0.00195
O2 0.00204 -0.05263 -0.00721
O3 -0.00655 0.00628 -0.00287
O4 -0.00469 0.00430 -0.01263
O5 0.00551 0.03964 0.00372
O6 0.00382 0.00567 -0.00198
O7 -0.00342 0.00755 -0.00563
O8 0.00777 0.01271 -0.00577
O9 -0.00159 0.00149 -0.00442
O10 0.00374 -0.00174 -0.00472
O11 0.01426 0.00196 -0.01952
O12 -0.00201 -0.00025 0.00282
O13 0.00191 -0.12370 -0.07159
O14 0.02821 -0.00400 0.00413
O15 -0.00176 -0.01322 0.01490
O16 -0.06328 -0.24473 0.01400
O17 0.00853 -0.01263 -0.00344
O18 -0.00358 -0.05278 -0.00083
O19 0.00479 0.00439 0.00815
O20 -0.00265 -0.00257 0.00260
O21 0.00807 -0.00758 -0.00040
Sr1 0.00211 -0.04570 -0.00107
Sr2 0.00320 -0.00208 -0.00520
Sn1 -0.00669 0.00285 -0.01576

B6 moved by 0.00477 0.00293 0.01392
B1 0.03284 -0.02430 -0.04052
B2 0.00743 -0.00655 0.01116
B3 0.01438 0.00530 -0.00536
B4 -0.00672 -0.01929 0.05226
B5 -0.00448 -0.00459 0.01208
B6 -0.14462 -0.18758 -0.47272
B7 -0.02649 0.00490 0.00544
B8 -0.00796 -0.00730 0.00558
B9 0.04353 -0.01432 0.08835
B10 0.00591 -0.00135 0.01250
B11 0.00107 0.01088 0.01462
B12 0.02178 0.00033 -0.03647
O1 -0.00670 -0.00256 0.01943
O2 0.00556 0.01412 0.06737
O3 -0.01156 0.00450 -0.00525
O4 -0.00452 0.00053 -0.01506
O5 0.00084 0.00383 0.01081
O6 -0.00029 0.00135 -0.00263
O7 0.00200 -0.00466 -0.00238
O8 0.01019 0.01221 -0.00952
O9 0.00320 0.00299 -0.00994
O10 0.00045 -0.00019 -0.01017
O11 -0.00555 0.00472 0.00879
O12 0.00135 0.00014 -0.00234
O13 0.03611 0.09420 0.19786
O14 -0.00220 -0.00248 0.00808
O15 0.00101 0.01126 -0.02849
O16 0.03400 0.06177 0.05665
O17 -0.02049 0.01348 -0.00109
O18 0.03166 0.01217 0.08849
O19 -0.00910 -0.00856 -0.02458
O20 -0.00199 0.00006 0.00022
O21 0.00837 -0.00287 -0.01120
Sr1 0.00017 0.01473 -0.01921
Sr2 -0.01535 0.00750 0.01247
Sn1 0.00616 0.00560 0.02479

B6 moved by -0.00477 -0.00293 -0.01392
B1 -0.03602 0.02460 0.04010
B2 -0.00767 0.00291 -0.01236
B3 -0.01580 -0.00472 0.00161
B4 0.00696 0.01947 -0.05100
B5 0.00101 0.00003 -0.01189
B6 0.14422 0.16396 0.45375
B7 0.02954 0.00081 -0.00496
B8 0.01076 0.00758 -0.00573
B9 -0.04620 0.01516 -0.08612
B10 -0.00394 -0.00145 -0.00876
B11 -0.00206 -0.01137 -0.01518
B12 -0.01626 -0.00128 0.03615
O1 0.00526 -0.00086 -0.01867
O2 -0.00740 -0.00993 -0.07363
O3 0.01540 -0.00824 0.00146
O4 0.00326 0.00142 0.01569
O5 -0.00161 -0.00346 -0.01179
O6 0.00182 0.00179 0.00466
O7 -0.00136 0.00648 0.00595
O8 -0.00982 -0.01340 0.00818
O9 -0.00265 -0.00200 0.00786
O10 0.00487 -0.00260 0.00972
O11 0.00487 -0.00351 -0.00592
O12 -0.00337 0.00073 0.00172
O13 -0.02878 -0.08258 -0.17716
O14 0.00242 0.00524 -0.00424
O15 -0.00265 -0.01419 0.02843
O16 -0.03298 -0.05707 -0.05462
O17 0.02126 -0.01321 -0.00043
O18 -0.03337 -0.01145 -0.09038
O19 0.00940 0.01110 0.02091
O20 0.00011 0.00199 0.00123
O21 -0.00730 0.00397 0.01597
Sr1 -0.00425 -0.01322 0.01858
Sr2 0.01150 -0.00638 -0.01463
Sn1 -0.00918 -0.00635 -0.02447

B7 moved by 0.01500 -0.00001 -0.00001
B1 0.01136 -0.00717 0.00699
B2 -0.00239 -0.00339 0.00025
B3 0.00824 0.00035 -0.00132
B4 0.05761 -0.06248 -0.01318
B5 -0.01512 -0.00188 0.00151
B6 -0.00249 -0.00619 -0.02706
B7 -0.51156 0.06300 -0.03222
B8 0.00211 0.00026 -0.00567
B9 0.00143 0.00167 -0.00357
B10 0.02720 0.06198 -0.00235
B11 0.00969 -0.00119 -0.00028
B12 -0.01562 0.00983 0.01352
O1 0.00280 0.00065 0.00064
O2 -0.01504 0.00794 0.01252
O3 -0.00530 -0.01550 -0.01282
O4 -0.03352 0.00108 0.00127
O5 -0.00306 0.00284 -0.00130
O6 -0.00155 0.00335 -0.00201
O7 -0.00211 0.00096 0.00375
O8 0.00664 0.02902 0.00230
O9 0.00743 -0.01495 0.00431
O10 0.00447 -0.00268 0.00240
O11 -0.00037 0.00057 0.00251
O12 0.06853 -0.01382 0.00517
O13 0.00495 -0.00333 -0.00291
O14 -0.00159 0.00244 -0.00290
O15 -0.00287 -0.00188 0.00188
O16 -0.00385 -0.00132 0.00379
O17 0.00225 -0.00149 0.00310
O18 0.09039 -0.00518 0.01177
O19 -0.00761 -0.00061 -0.00180
O20 0.11351 0.02805 -0.02546
O21 0.16519 -0.04450 0.06476
Sr1 -0.00618 0.00093 -0.00057
Sr2 -0.01627 0.00151 0.00111
Sn1 0.06270 -0.02892 -0.00811

B7 moved by -0.01500 0.00001 0.00001
B1 -0.01452 0.00759 -0.00724
B2 0.00203 -0.00013 -0.00158
B3 -0.00972 0.00018 -0.00227
B4 -0.05780 0.06288 0.01410
B5 0.01212 -0.00252 -0.00136
B6 0.00218 0.00414 0.02956
B7 0.51573 -0.07669 0.05052
B8 0.00080 0.00013 0.00550
B9 -0.00459 -0.00141 0.00389
B10 -0.02470 -0.06459 0.00562
B11 -0.01067 0.00070 -0.00025
B12 0.02073 -0.01069 -0.01318
O1 -0.00413 -0.00405 -0.00003
O2 0.01708 -0.00777 -0.01409
O3 0.00928 0.01153 0.00905
O4 0.03234 0.00130 -0.00051
O5 0.00231 -0.00212 0.00028
O6 0.00310 -0.00025 0.00405
O7 0.00274 0.00085 -0.00018
O8 -0.00637 -0.03050 -0.00362
O9 -0.00685 0.01551 -0.00634
O10 0.00080 -0.00012 -0.00281
O11 -0.00032 0.00060 0.00029
O12 -0.07143 0.01659 -0.00549
O13 -0.00073 0.00011 -0.00014
O14 0.00185 0.00041 0.00663
O15 0.00124 -0.00118 -0.00158
O16 0.00421 0.00440 -0.00280
O17 -0.00121 0.00157 -0.00458
O18 -0.09191 0.00585 -0.01474
O19 0.00774 0.00320 -0.00196
O20 -0.10104 -0.01817 0.02050
O21 -0.17984 0.05488 -0.07012
Sr1 0.00216 0.00057 0.00003
Sr2 0.01250 -0.00052 -0.00321
Sn1 -0.06510 0.02768 0.00805

B7 moved by 0.00023 0.01500 0.00001
B1 -0.00217 0.00616 0.00257
B2 0.00257 0.00336 0.00974
B3 -0.00214 0.00415 -0.00108
B4 -0.02787 0.04115 -0.00382
B5 0.02886 0.07584 0.03242
B6 -0.01705 -0.00737 0.00986
B7 0.06098 -0.45792 0.02266
B8 -0.00164 0.00311 0.00395
B9 -0.00308 -0.00493 0.00367
B10 0.01850 0.03674 -0.01084
B11 -0.00048 0.00261 -0.00768
B12 0.02096 -0.01011 0.00789
O1 -0.00157 -0.00232 -0.00170
O2 0.00641 -0.00510 -0.00554
O3 0.00472 -0.01374 -0.00338
O4 -0.00265 -0.00756 0.00521
O5 -0.00120 -0.00340 -0.00178
O6 -0.00060 -0.00296 0.00176
O7 0.00206 -0.00168 0.00248
O8 -0.01573 -0.03546 0.00296
O9 0.00856 -0.02346 -0.00679
O10 -0.01153 -0.01031 -0.02253
O11 0.00071 -0.00092 -0.00030
O12 0.00118 0.16457 0.00958
O13 0.00256 -0.00275 -0.00469
O14 0.00089 0.00685 0.00525
O15 0.00342 -0.00020 -0.00268
O16 0.00433 0.00847 0.00172
O17 -0.00343 0.00442 -0.01144
O18 -0.00583 0.05461 -0.00631
O19 0.00100 0.00512 0.00062
O20 0.01576 0.09361 -0.00367
O21 -0.04762 0.09961 -0.02087
Sr1 0.00057 0.01447 -0.01387
Sr2 -0.00134 -0.00770 -0.00323
Sn1 -0.03810 -0.02702 0.00988

B7 moved by -0.00023 -0.01500 -0.00001
B1 -0.00087 -0.00590 -0.00282
B2 -0.00292 -0.00701 -0.01125
B3 0.00063 -0.00363 -0.00254
B4 0.02752 -0.04202 0.00496
B5 -0.03194 -0.08198 -0.03266
B6 0.01667 0.00523 -0.00783
B7 -0.06250 0.49149 -0.01515
B8 0.00460 -0.00272 -0.00419
B9 -0.00010 0.00526 -0.00331
B10 -0.01579 -0.03976 0.01407
B11 -0.00050 -0.00317 0.00720
B12 -0.01569 0.00944 -0.00781
O1 0.00021 -0.00104 0.00234
O2 -0.00446 0.00550 0.00420
O3 -0.00089 0.00999 -0.00030
O4 0.00148 0.00990 -0.00445
O5 0.00046 0.00416 0.00076
O6 0.00216 0.00615 0.00026
O7 -0.00143 0.00352 0.00107
O8 0.01630 0.03452 -0.00417
O9 -0.00813 0.02440 0.00469
O10 0.01709 0.00771 0.02260
O11 -0.00143 0.00211 0.00317
O12 -0.00054 -0.19204 -0.01465
O13 0.00170 -0.00044 0.00165
O14 -0.00074 -0.00409 -0.00152
O15 -0.00511 -0.00291 0.00291
O16 -0.00388 -0.00545 -0.00072
O17 0.00447 -0.00437 0.01001
O18 0.00444 -0.05418 0.00435
O19 -0.00089 -0.00256 -0.00443
O20 -0.01525 -0.09016 0.00409
O21 0.04688 -0.09839 0.02426
Sr1 -0.00466 -0.01310 0.01373
Sr2 -0.00243 0.00879 0.00117
Sn1 0.03556 0.02674 -0.00967

B7 moved by 0.00477 0.00293 0.01392
B1 0.00402 0.00609 -0.01032
B2 0.00373 -0.00657 0.01718
B3 0.00108 -0.00685 0.00865
B4 0.02061 -0.03455 -0.03378
B5 0.00142 0.02313 0.01532
B6 -0.07632 0.00773 0.02143
B7 -0.18110 -0.05340 -0.37357
B8 0.00190 -0.00041 0.00957
B9 -0.00145 0.00153 0.02130
B10 0.01133 0.00052 -0.00467
B11 0.00325 0.00065 0.00954
B12 0.05667 -0.00644 0.05870
O1 -0.01786 -0.01300 -0.00755
O2 0.00378 -0.00260 0.02390
O3 0.00210 -0.00738 0.01110
O4 -0.01312 0.00782 -0.00541
O5 -0.00150 0.00394 -0.00073
O6 -0.00024 0.00449 -0.00697
O7 -0.00025 0.00110 -0.00328
O8 -0.00250 0.00455 0.01060
O9 0.00348 0.00008 -0.00444
O10 -0.00280 -0.00758 -0.01421
O11 -0.00060 0.00114 -0.00937
O12 0.02788 0.04056 0.06864
O13 0.01253 -0.00929 -0.02740
O14 -0.01585 0.01547 -0.00038
O15 0.00256 0.00019 -0.00918
O16 0.01752 0.01473 -0.00360
O17 -0.00455 0.00605 -0.02332
O18 0.03193 0.01230 0.06167
O19 -0.00413 -0.00311 -0.01001
O20 0.01178 0.01632 0.05998
O21 0.10913 -0.01704 0.12750
Sr1 -0.00329 0.00145 -0.00327
Sr2 -0.00678 -0.00097 0.03753
Sn1 0.00565 -0.00067 -0.01115

B7 moved by -0.00477 -0.00293 -0.01392
B1 -0.00714 -0.00561 0.00993
B2 -0.00406 0.00303 -0.01851
B3 -0.00247 0.00735 -0.01222
B4 -0.02022 0.03436 0.03482
B5 -0.00469 -0.02806 -0.01476
B6 0.07532 -0.00982 -0.01889
B7 0.19510 0.05128 0.35925
B8 0.00102 0.00083 -0.00963
B9 -0.00175 -0.00130 -0.02090
B10 -0.00943 -0.00347 0.00807
B11 -0.00429 -0.00114 -0.01005
B12 -0.05120 0.00581 -0.05735
O1 0.01646 0.00955 0.00814
O2 -0.00150 0.00268 -0.02542
O3 0.00189 0.00347 -0.01468
O4 0.01189 -0.00563 0.00614
O5 0.00073 -0.00320 -0.00025
O6 0.00182 -0.00139 0.00901
O7 0.00090 0.00069 0.00682
O8 0.00273 -0.00608 -0.01185
O9 -0.00296 0.00081 0.00224
O10 0.00817 0.00485 0.01379
O11 -0.00014 0.00004 0.01213
O12 -0.02997 -0.03973 -0.06919
O13 -0.00835 0.00611 0.02432
O14 0.01585 -0.01251 0.00407
O15 -0.00421 -0.00322 0.00935
O16 -0.01695 -0.01152 0.00460
O17 0.00562 -0.00600 0.02185
O18 -0.03363 -0.00825 -0.04794
O19 0.00432 0.00573 0.00622
O20 -0.01545 -0.01496 -0.05712
O21 -0.11685 0.02304 -0.12584
Sr1 -0.00081 0.00003 0.00276
Sr2 0.00312 0.00213 -0.04038
Sn1 -0.00887 0.00007 0.01150

B8 moved by 0.01500 -0.00001 -0.00001
B1 -0.00269 0.00491 0.00156
B2 0.08275 -0.00495 -0.00642
B3 -0.01972 0.01779 0.06079
B4 0.00975 0.00139 0.00490
B5 0.01668 -0.00900 -0.02898
B6 -0.00296 -0.00813 -0.00662
B7 0.00195 -0.00032 0.00097
B8 -0.44238 0.05056 0.03424
B9 0.03226 0.01712 -0.02487
B10 -0.03345 0.01669 0.00396
B11 0.05877 -0.02894 0.00737
B12 0.01196 -0.00504 -0.00237
O1 -0.00348 -0.00072 0.00113
O2 0.00204 -0.00197 -0.00222
O3 0.00941 -0.00375 0.00698
O4 -0.00330 0.00049 -0.01362
O5 0.00460 -0.01296 -0.00718
O6 -0.02984 -0.01272 0.00584
O7 0.11962 -0.07773 -0.02669
O8 -0.00400 -0.00376 0.00205
O9 0.08576 -0.01683 -0.01077
O10 -0.01287 0.00507 0.00998
O11 0.06817 -0.00367 -0.01376
O12 0.00029 0.00748 0.00249
O13 0.00364 -0.00013 0.01522
O14 -0.00926 0.00461 -0.01659
O15 0.08900 0.04357 -0.01041
O16 0.01292 0.00501 -0.00728
O17 -0.02226 0.00587 0.00432
O18 -0.00285 0.00285 0.00058
O19 -0.01690 0.00418 -0.00284
O20 0.00399 -0.00801 0.00040
O21 -0.00338 0.00060 0.00197
Sr1 0.00467 0.00045 -0.01290
Sr2 -0.01067 0.00518 -0.00190
Sn1 0.00179 0.00479 0.03066

B8 moved by -0.01500 0.00001 0.00001
B1 -0.00041 -0.00455 -0.00194
B2 -0.08384 0.00162 0.00436
B3 0.01815 -0.01724 -0.06470
B4 -0.00908 -0.00183 -0.00352
B5 -0.01984 0.00425 0.02963
B6 0.00226 0.00599 0.00879
B7 0.00063 0.00596 -0.00084
B8 0.45119 -0.04987 -0.02666
B9 -0.03539 -0.01631 0.02540
B10 0.03505 -0.01939 -0.00048
B11 -0.05946 0.02737 -0.00806
B12 -0.00637 0.00413 0.00259
O1 0.00205 -0.00271 -0.00046
O2 -0.00004 0.00224 0.00082
O3 -0.00539 -0.00010 -0.01066
O4 0.00210 0.00148 0.01443
O5 -0.00533 0.01377 0.00630
O6 0.03140 0.01597 -0.00377
O7 -0.11620 0.07346 0.02752
O8 0.00415 0.00254 -0.00326
O9 -0.08630 0.01761 0.01037
O10 0.01822 -0.00788 -0.01051
O11 -0.07831 0.00632 0.01009
O12 -0.00234 -0.00649 -0.00301
O13 0.00069 -0.00315 -0.01838
O14 0.00940 -0.00172 0.02020
O15 -0.08832 -0.04206 0.01083
O16 -0.01253 -0.00191 0.00836
O17 0.02306 -0.00573 -0.00580
O18 0.00143 -0.00234 -0.00266
O19 0.01729 -0.00143 -0.00087
O20 -0.00588 0.01000 0.00127
O21 0.00452 0.00060 0.00281
Sr1 -0.00874 0.00099 0.01239
Sr2 0.00697 -0.00416 -0.00030
Sn1 -0.00478 -0.00545 -0.03030

B8 moved by 0.00023 0.01500 0.00001
B1 -0.00264 0.00537 -0.00123
B2 -0.00416 -0.02103 0.00463
B3 0.00863 -0.01088 -0.00420
B4 -0.00578 0.00567 -0.00569
B5 0.01196 -0.03032 0.00914
B6 -0.00102 -0.00147 -0.00686
B7 0.00133 0.00570 -0.00120
B8 0.03158 -0.54359 -0.04772
B9 0.03805 0.05264 -0.03608
B10 0.00318 0.01202 -0.02453
B11 -0.06152 0.04483 -0.02893
B12 0.00341 0.00501 -0.00463
O1 -0.00218 -0.00662 0.00143
O2 0.00271 -0.00369 0.00363
O3 0.00486 -0.00263 0.00479
O4 0.01008 -0.00076 0.01732
O5 -0.00444 0.00303 -0.00417
O6 0.02728 0.00919 0.00024
O7 -0.06910 0.17103 0.05549
O8 -0.00576 0.00137 0.00265
O9 -0.01669 0.07407 -0.01381
O10 0.00082 0.00593 -0.00481
O11 -0.00884 0.06043 0.00095
O12 0.00145 0.00842 -0.00166
O13 0.00088 -0.01478 0.01369
O14 0.00149 0.00131 0.00187
O15 0.05609 0.15672 0.00571
O16 -0.00201 0.00542 -0.00124
O17 -0.01360 0.00275 0.00959
O18 -0.00130 -0.00004 0.00207
O19 -0.00465 -0.03745 -0.00217
O20 -0.00195 -0.00672 0.00446
O21 0.00049 -0.00463 0.00460
Sr1 -0.00670 0.00080 0.01227
Sr2 0.00216 0.04084 -0.00162
Sn1 0.00592 0.01202 0.03601

B8 moved by -0.00023 -0.01500 -0.00001
B1 -0.00048 -0.00497 0.00082
B2 0.00435 0.01742 -0.00610
B3 -0.01018 0.01168 0.00099
B4 0.00640 -0.00607 0.00701
B5 -0.01535 0.02547 -0.00920
B6 0.00029 -0.00080 0.00889
B7 0.00119 -0.00004 0.00136
B8 -0.05443 0.54124 0.05131
B9 -0.04064 -0.05156 0.03668
B10 -0.00153 -0.01431 0.02823
B11 0.06130 -0.04602 0.02818
B12 0.00218 -0.00597 0.00489
O1 0.00076 0.00320 -0.00074
O2 -0.00069 0.00395 -0.00500
O3 -0.00078 -0.00126 -0.00832
O4 -0.01135 0.00268 -0.01661
O5 0.00375 -0.00236 0.00325
O6 -0.02605 -0.00607 0.00179
O7 0.08206 -0.18483 -0.05890
O8 0.00597 -0.00258 -0.00382
O9 0.01780 -0.07359 0.01206
O10 0.00448 -0.00859 0.00446
O11 0.00866 -0.05942 0.00214
O12 -0.00344 -0.00748 0.00111
O13 0.00339 0.01147 -0.01666
O14 -0.00142 0.00159 0.00170
O15 -0.04623 -0.14138 -0.00334
O16 0.00255 -0.00225 0.00217
O17 0.01423 -0.00255 -0.01101
O18 -0.00012 0.00056 -0.00416
O19 0.00500 0.04028 -0.00155
O20 0.00002 0.00869 -0.00287
O21 0.00068 0.00579 0.00019
Sr1 0.00269 0.00070 -0.01279
Sr2 -0.00639 -0.03990 -0.00064
Sn1 -0.00866 -0.01273 -0.03547

B8 moved by 0.00477 0.00293 0.01392
B1 0.00467 0.00566 0.01750
B2 0.05980 -0.01380 -0.04819
B3 0.00927 0.01026 0.06773
B4 -0.00220 -0.00474 0.00988
B5 -0.04953 0.02995 0.01438
B6 -0.00613 -0.01649 0.00723
B7 -0.00367 0.00627 0.01065
B8 -0.09671 -0.13714 -0.37307
B9 0.02330 0.00995 -0.03301
B10 0.02813 -0.03309 0.04606
B11 -0.00680 -0.00213 -0.03179
B12 0.00998 -0.00583 0.00746
O1 -0.00262 0.00095 -0.00513
O2 0.00164 0.00245 -0.00955
O3 -0.00612 -0.00255 -0.02179
O4 -0.00891 0.00613 0.00870
O5 -0.00301 -0.01665 -0.01682
O6 -0.00785 -0.00967 0.01467
O7 -0.00335 0.06390 0.10275
O8 0.01359 -0.00022 -0.01258
O9 0.01358 -0.00542 0.07819
O10 0.00789 -0.00068 0.02719
O11 0.00488 0.01775 0.07609
O12 0.00250 -0.00996 -0.00927
O13 0.00370 -0.00291 0.01037
O14 -0.00856 0.00479 -0.01454
O15 0.03534 0.05570 0.07932
O16 0.00890 0.00984 -0.01752
O17 -0.02229 0.00998 0.00645
O18 0.00001 0.00144 -0.00950
O19 -0.00288 -0.01854 0.00301
O20 -0.00246 0.01181 -0.00517
O21 0.00116 0.00157 0.00071
Sr1 -0.00647 0.00660 0.01466
Sr2 -0.00300 0.00914 -0.01851
Sn1 0.01423 0.01564 0.02346

B8 moved by -0.00477 -0.00293 -0.01392
B1 -0.00780 -0.00537 -0.01784
B2 -0.06046 0.01028 0.04693
B3 -0.01160 -0.00963 -0.07215
B4 0.00286 0.00431 -0.00853
B5 0.04590 -0.03451 -0.01411
B6 0.00552 0.01451 -0.00506
B7 0.00624 -0.00058 -0.01054
B8 0.11171 0.13511 0.37145
B9 -0.02639 -0.00964 0.03370
B10 -0.02652 0.02989 -0.04193
B11 0.00564 0.00155 0.03073
B12 -0.00442 0.00490 -0.00710
O1 0.00122 -0.00433 0.00573
O2 0.00037 -0.00221 0.00817
O3 0.01016 -0.00129 0.01813
O4 0.00765 -0.00415 -0.00780
O5 0.00233 0.01753 0.01592
O6 0.00958 0.01289 -0.01263
O7 0.00406 -0.06213 -0.09838
O8 -0.01338 -0.00101 0.01137
O9 -0.01626 0.00422 -0.07144
O10 -0.00250 -0.00219 -0.02764
O11 -0.01467 -0.01524 -0.08132
O12 -0.00450 0.01086 0.00875
O13 0.00059 -0.00044 -0.01357
O14 0.00872 -0.00192 0.01802
O15 -0.03581 -0.05552 -0.07933
O16 -0.00849 -0.00682 0.01866
O17 0.02324 -0.00982 -0.00808
O18 -0.00148 -0.00095 0.00739
O19 0.00321 0.02121 -0.00672
O20 0.00056 -0.00979 0.00684
O21 -0.00003 -0.00038 0.00411
Sr1 0.00248 -0.00517 -0.01509
Sr2 -0.00074 -0.00811 0.01641
Sn1 -0.01696 -0.01606 -0.02304

B9 moved by 0.01500 -0.00001 -0.00001
B1 0.01027 0.00351 -0.00453
B2 0.04538 -0.03619 0.02784
B3 0.01345 -0.00056 -0.00145
B4 0.00009 -0.00181 0.00784
B5 0.00869 -0.00645 0.00746
B6 0.00465 0.02208 0.04267
B7 0.00428 0.00129 -0.00051
B8 0.03519 0.03892 0.00712
B9 -0.41146 -0.02177 -0.06638
B10 -0.00525 -0.00023 0.00019
B11 -0.01052 0.02552 0.00138
B12 0.02349 0.00949 -0.06142
O1 -0.01519 -0.01431 0.01153
O2 -0.00707 0.00229 -0.00936
O3 0.00244 -0.00170 -0.00043
O4 0.00230 -0.00849 -0.00991
O5 -0.00656 0.00128 -0.00105
O6 -0.00427 0.01180 -0.00612
O7 0.00988 -0.01703 0.00167
O8 -0.00058 0.00085 -0.00361
O9 -0.01070 -0.00574 0.00479
O10 -0.00885 0.00119 -0.01785
O11 -0.02315 -0.00043 -0.00253
O12 -0.00319 -0.00030 -0.00053
O13 0.11283 -0.03398 0.06179
O14 -0.01568 0.00993 0.01632
O15 0.08348 0.02680 -0.01788
O16 -0.00444 -0.00975 -0.00335
O17 0.05623 -0.00739 0.00419
O18 0.01264 -0.00747 -0.00179
O19 0.08932 0.04067 0.03236
O20 -0.00003 0.00264 0.00096
O21 0.00063 0.00138 0.00093
Sr1 -0.01323 -0.00642 -0.00530
Sr2 0.04160 -0.00751 -0.00407
Sn1 -0.01665 -0.01216 -0.01098

B9 moved by -0.01500 0.00001 0.00001
B1 -0.01327 -0.00309 0.00408
B2 -0.04545 0.03223 -0.02955
B3 -0.01501 0.00113 -0.00222
B4 0.00042 0.00134 -0.00653
B5 -0.01207 0.00184 -0.00727
B6 -0.00546 -0.02413 -0.04074
B7 -0.00173 0.00436 0.00061
B8 -0.03252 -0.03871 -0.00691
B9 0.40710 0.02849 0.07094
B10 0.00721 -0.00251 0.00338
B11 0.00978 -0.02610 -0.00184
B12 -0.01778 -0.01077 0.06150
O1 0.01374 0.01085 -0.01075
O2 0.00897 -0.00201 0.00775
O3 0.00151 -0.00218 -0.00324
O4 -0.00361 0.01053 0.01082
O5 0.00581 -0.00058 0.00009
O6 0.00585 -0.00863 0.00814
O7 -0.00922 0.01886 0.00195
O8 0.00095 -0.00204 0.00233
O9 0.01105 0.00648 -0.00665
O10 0.01417 -0.00390 0.01734
O11 0.02267 0.00164 0.00542
O12 0.00115 0.00123 0.00000
O13 -0.11093 0.03278 -0.07096
O14 0.01596 -0.00710 -0.01276
O15 -0.08901 -0.03424 0.02190
O16 0.00490 0.01289 0.00440
O17 -0.04766 0.00209 -0.00885
O18 -0.01410 0.00804 -0.00012
O19 -0.08929 -0.03631 -0.03491
O20 -0.00195 -0.00062 0.00070
O21 0.00057 -0.00022 0.00387
Sr1 0.00916 0.00789 0.00490
Sr2 -0.04570 0.00899 0.00204
Sn1 0.01380 0.01147 0.01116

B9 moved by 0.00023 0.01500 0.00001
B1 -0.00522 0.00307 0.00125
B2 -0.02425 0.03619 -0.02596
B3 -0.00744 0.00775 0.00373
B4 0.00551 0.00346 0.00310
B5 0.00038 0.00175 -0.00795
B6 0.00974 -0.02921 -0.01142
B7 0.00285 -0.00231 0.00215
B8 0.01838 0.05270 -0.00573
B9 -0.03608 -0.43688 0.00568
B10 -0.00789 0.00340 0.00098
B11 0.00411 0.07975 0.01044
B12 -0.00577 -0.02682 0.04343
O1 0.00606 0.01219 -0.00353
O2 0.00344 -0.00088 0.00658
O3 0.00458 -0.00132 -0.00369
O4 0.00200 -0.01156 -0.00836
O5 0.00150 -0.00449 -0.00101
O6 -0.00931 -0.02911 0.00804
O7 0.01388 -0.03540 0.00457
O8 -0.00289 -0.00464 0.00152
O9 -0.00045 -0.01038 0.00595
O10 0.00604 -0.00063 0.01097
O11 0.00320 -0.00971 -0.00130
O12 -0.00142 0.00289 0.00388
O13 -0.02606 0.10189 -0.03670
O14 0.00785 -0.00467 -0.01006
O15 0.02731 0.08747 -0.01005
O16 0.00185 0.01169 0.00103
O17 0.00243 0.05806 -0.01561
O18 -0.00937 0.00767 -0.00303
O19 0.03708 0.14443 0.04681
O20 0.00014 0.00341 -0.00196
O21 -0.00383 0.00215 -0.00455
Sr1 0.00072 0.01843 -0.00753
Sr2 -0.00353 -0.00523 0.00080
Sn1 -0.01553 -0.02516 -0.00246

B9 moved by -0.00023 -0.01500 -0.00001
B1 0.00218 -0.00275 -0.00162
B2 0.02427 -0.03970 0.02434
B3 0.00582 -0.00718 -0.00733
B4 -0.00495 -0.00395 -0.00174
B5 -0.00380 -0.00630 0.00802
B6 -0.01032 0.02741 0.01367
B7 -0.00031 0.00796 -0.00201
B8 -0.01609 -0.05213 0.00628
B9 0.02758 0.43269 -0.01757
B10 0.00979 -0.00612 0.00262
B11 -0.00438 -0.07954 -0.01007
B12 0.01122 0.02593 -0.04312
O1 -0.00756 -0.01565 0.00424
O2 -0.00151 0.00115 -0.00815
O3 -0.00062 -0.00254 0.00000
O4 -0.00334 0.01363 0.00923
O5 -0.00222 0.00524 0.00004
O6 0.01070 0.03211 -0.00605
O7 -0.01306 0.03698 -0.00111
O8 0.00324 0.00344 -0.00276
O9 0.00083 0.01103 -0.00781
O10 -0.00074 -0.00215 -0.01138
O11 -0.00374 0.01080 0.00414
O12 -0.00060 -0.00197 -0.00438
O13 0.02978 -0.10542 0.03280
O14 -0.00759 0.00749 0.01369
O15 -0.03300 -0.09463 0.01434
O16 -0.00134 -0.00858 0.00006
O17 0.00243 -0.06159 0.01277
O18 0.00797 -0.00719 0.00092
O19 -0.03117 -0.12978 -0.04148
O20 -0.00209 -0.00136 0.00361
O21 0.00500 -0.00096 0.00933
Sr1 -0.00472 -0.01692 0.00683
Sr2 -0.00026 0.00613 -0.00300
Sn1 0.01262 0.02438 0.00267

B9 moved by 0.00477 0.00293 0.01392
B1 0.00765 -0.00625 0.01235
B2 0.00051 0.00967 -0.03619
B3 0.01131 0.00330 -0.01017
B4 0.00178 -0.00160 0.02029
B5 -0.00181 -0.00287 0.01035
B6 0.02242 0.02183 0.08717
B7 -0.00091 0.00460 0.02184
B8 -0.00775 -0.01052 -0.01724
B9 -0.19780 -0.09193 -0.50927
B10 -0.00231 0.00041 0.01233
B11 -0.00064 0.06052 0.00673
B12 -0.01908 0.01169 0.01257
O1 -0.00002 0.00339 -0.00101
O2 -0.00676 0.00491 -0.02292
O3 0.00152 0.00099 -0.01388
O4 -0.00121 -0.00623 -0.01486
O5 -0.00638 0.00524 -0.00072
O6 -0.01257 -0.02703 0.01205
O7 0.01277 -0.01017 0.01403
O8 0.00000 0.00197 -0.00877
O9 0.00213 0.00364 -0.00742
O10 -0.00112 0.00239 0.00179
O11 0.01121 -0.00265 0.01924
O12 0.00169 -0.00266 -0.00791
O13 0.08509 -0.02377 0.15492
O14 0.00003 -0.00061 -0.00129
O15 0.00659 0.00604 0.08609
O16 -0.01121 -0.01775 -0.01023
O17 0.03150 -0.01104 0.07925
O18 0.01038 -0.00702 -0.02660
O19 0.06933 0.09968 0.11858
O20 0.00487 0.00163 -0.00810
O21 -0.00273 -0.00040 -0.00765
Sr1 -0.01035 -0.00646 0.00298
Sr2 0.01405 -0.00245 -0.02350
Sn1 -0.01215 -0.01050 0.05515

B9 moved by -0.00477 -0.00293 -0.01392
B1 -0.01073 0.00655 -0.01264
B2 -0.00105 -0.01320 0.03455
B3 -0.01302 -0.00281 0.00664
B4 -0.00129 0.00114 -0.01894
B5 -0.00157 -0.00172 -0.01026
B6 -0.02383 -0.02355 -0.08642
B7 0.00346 0.00102 -0.02180
B8 0.01088 0.01129 0.01735
B9 0.20080 0.06961 0.51877
B10 0.00425 -0.00310 -0.00877
B11 0.00011 -0.06049 -0.00676
B12 0.02493 -0.01270 -0.01184
O1 -0.00133 -0.00671 0.00155
O2 0.00868 -0.00467 0.02116
O3 0.00244 -0.00480 0.01015
O4 -0.00011 0.00829 0.01579
O5 0.00567 -0.00447 -0.00028
O6 0.01403 0.02996 -0.01000
O7 -0.01199 0.01157 -0.01051
O8 0.00035 -0.00316 0.00752
O9 -0.00176 -0.00289 0.00557
O10 0.00644 -0.00515 -0.00215
O11 -0.01179 0.00382 -0.01643
O12 -0.00371 0.00361 0.00745
O13 -0.09234 0.02821 -0.17498
O14 0.00031 0.00338 0.00480
O15 -0.00894 -0.00930 -0.08601
O16 0.01178 0.02101 0.01131
O17 -0.03063 0.01134 -0.08167
O18 -0.01190 0.00758 0.02457
O19 -0.06297 -0.08255 -0.11351
O20 -0.00682 0.00038 0.00978
O21 0.00390 0.00156 0.01244
Sr1 0.00636 0.00794 -0.00341
Sr2 -0.01763 0.00341 0.02120
Sn1 0.00899 0.00957 -0.05424

B10 moved by 0.01500 -0.00001 -0.00001
B1 0.00096 0.01303 0.01871
B2 0.01114 0.00733 0.00211
B3 -0.00254 0.00235 0.00245
B4 0.08384 -0.00329 0.03817
B5 0.04165 -0.02590 -0.00881
B6 0.00957 -0.00865 0.00462
B7 0.02732 0.01926 -0.00113
B8 -0.03283 0.00305 0.04046
B9 -0.00783 -0.00865 0.00064
B10 -0.38503 -0.03174 0.00348
B11 -0.00265 -0.01819 -0.07849
B12 0.00027 -0.00171 -0.00402
O1 0.00032 0.00127 -0.00285
O2 -0.00529 0.00401 -0.01271
O3 0.07308 -0.01363 0.00652
O4 0.09798 0.00060 -0.00130
O5 0.00184 -0.00152 0.00311
O6 -0.01402 -0.00471 0.01757
O7 0.02003 -0.00825 0.00765
O8 -0.02786 -0.01237 -0.00054
O9 0.07019 -0.00696 -0.01966
O10 -0.00771 -0.00133 -0.00529
O11 -0.00430 0.00052 -0.01109
O12 -0.00614 0.00589 0.00552
O13 0.00157 0.00057 -0.00302
O14 0.00046 0.00039 0.00155
O15 0.01276 0.00849 -0.00816
O16 0.00015 0.00357 -0.00019
O17 0.00030 0.00110 -0.00041
O18 -0.00678 0.00117 0.00438
O19 0.00299 0.02023 0.00938
O20 0.09217 0.02803 -0.01117
O21 -0.02484 0.01127 -0.00162
Sr1 -0.00198 0.00076 -0.00584
Sr2 0.00462 0.00349 0.00811
Sn1 -0.02340 0.01048 0.00188

B10 moved by -0.01500 0.00001 0.00001
B1 -0.00456 -0.01254 -0.01892
B2 -0.01139 -0.01087 -0.00344
B3 0.00097 -0.00184 -0.00606
B4 -0.08210 0.00263 -0.03693
B5 -0.04518 0.02207 0.00850
B6 -0.01017 0.00641 -0.00239
B7 -0.02453 -0.01422 0.00132
B8 0.03565 -0.00266 -0.04069
B9 0.00463 0.00885 -0.00023
B10 0.37278 0.02978 0.01409
B11 0.00188 0.01747 0.07718
B12 0.00536 0.00085 0.00429
O1 -0.00174 -0.00477 0.00358
O2 0.00738 -0.00370 0.01118
O3 -0.06900 0.00830 -0.01347
O4 -0.08230 0.00041 -0.00439
O5 -0.00242 0.00228 -0.00402
O6 0.01553 0.00785 -0.01559
O7 -0.01930 0.01008 -0.00393
O8 0.02823 0.01097 -0.00069
O9 -0.07324 0.01097 0.01436
O10 0.01288 -0.00143 0.00494
O11 0.00359 0.00068 0.01383
O12 0.00392 -0.00527 -0.00598
O13 0.00277 -0.00381 -0.00020
O14 -0.00031 0.00249 0.00223
O15 -0.01447 -0.01164 0.00843
O16 0.00034 -0.00042 0.00119
O17 0.00065 -0.00096 -0.00115
O18 0.00526 -0.00064 -0.00646
O19 -0.00285 -0.01745 -0.01304
O20 -0.09400 -0.02691 0.01247
O21 0.02594 -0.00997 0.00644
Sr1 -0.00201 0.00076 0.00545
Sr2 -0.00837 -0.00245 -0.01035
Sn1 0.02019 -0.01131 -0.00154

B10 moved by 0.00023 0.01500 0.00001
B1 0.02130 -0.02079 0.01825
B2 -0.00694 -0.00030 -0.00192
B3 -0.00117 0.00507 -0.00761
B4 -0.00295 -0.01363 -0.00584
B5 -0.03591 0.03378 0.01478
B6 0.00741 -0.00073 -0.00151
B7 0.06468 0.03988 -0.02729
B8 0.01885 0.01309 -0.04226
B9 -0.00053 0.00473 0.00073
B10 -0.02900 -0.45732 -0.08664
B11 -0.00657 -0.00578 0.01071
B12 -0.00472 -0.00307 -0.01117
O1 0.00060 0.01105 -0.01153
O2 -0.00681 0.00961 0.00190
O3 -0.00663 0.11119 0.09633
O4 0.00205 0.05121 0.00093
O5 -0.00460 -0.00355 -0.00664
O6 0.00355 0.00311 -0.00167
O7 -0.00667 0.00921 0.00408
O8 0.01203 0.00097 -0.00233
O9 -0.00385 0.05288 0.00492
O10 0.01171 -0.00980 -0.00119
O11 0.00305 -0.00302 0.01303
O12 -0.00930 -0.03736 -0.00246
O13 0.00110 -0.00102 0.00122
O14 0.00348 -0.00287 0.00771
O15 -0.00825 -0.01401 -0.00005
O16 -0.00255 -0.00178 0.00323
O17 0.00270 -0.00070 0.00087
O18 -0.01148 0.00012 0.01568
O19 0.00257 0.00099 -0.00415
O20 0.03815 0.14469 0.00115
O21 -0.02597 0.00646 0.00160
Sr1 -0.00686 0.00373 0.00294
Sr2 0.00397 -0.00072 0.01331
Sn1 -0.01642 0.07464 0.00092

B10 moved by -0.00023 -0.01500 -0.00001
B1 -0.02439 0.02145 -0.01867
B2 0.00667 -0.00334 0.00067
B3 -0.00030 -0.00458 0.00412
B4 0.00313 0.01346 0.00685
B5 0.03224 -0.03846 -0.01501
B6 -0.00823 -0.00135 0.00369
B7 -0.06268 -0.03521 0.02752
B8 -0.01615 -0.01279 0.04208
B9 -0.00262 -0.00448 -0.00031
B10 0.04517 0.47633 0.08610
B11 0.00558 0.00556 -0.01094
B12 0.01028 0.00217 0.01158
O1 -0.00206 -0.01448 0.01204
O2 0.00886 -0.00945 -0.00323
O3 0.01053 -0.11401 -0.09395
O4 -0.00445 -0.04958 0.00042
O5 0.00396 0.00433 0.00571
O6 -0.00193 0.00004 0.00355
O7 0.00727 -0.00740 -0.00060
O8 -0.01169 -0.00214 0.00113
O9 0.00167 -0.04898 -0.00936
O10 -0.00663 0.00719 0.00081
O11 -0.00378 0.00424 -0.01037
O12 0.00712 0.03794 0.00203
O13 0.00327 -0.00227 -0.00443
O14 -0.00334 0.00577 -0.00404
O15 0.00664 0.01103 0.00031
O16 0.00303 0.00492 -0.00228
O17 -0.00173 0.00086 -0.00251
O18 0.01027 0.00040 -0.01801
O19 -0.00250 0.00151 0.00040
O20 -0.04975 -0.16712 0.00123
O21 0.02766 -0.00548 0.00324
Sr1 0.00280 -0.00229 -0.00338
Sr2 -0.00782 0.00183 -0.01561
Sn1 0.01394 -0.07564 -0.00079

B10 moved by 0.00477 0.00293 0.01392
B1 0.04326 -0.00892 0.08337
B2 0.00534 -0.00214 0.01033
B3 0.00033 0.01210 0.01224
B4 0.01968 0.00292 -0.03543
B5 0.03311 -0.02738 -0.03834
B6 0.00640 -0.00661 0.01232
B7 0.01825 0.00394 -0.00851
B8 -0.00404 -0.02055 0.05287
B9 -0.00482 -0.00248 0.01173
B10 -0.12928 -0.19254 -0.52684
B11 -0.02997 0.00359 0.00394
B12 -0.00772 -0.01194 0.00618
O1 0.00218 0.01341 -0.02264
O2 -0.02001 0.01211 -0.00035
O3 0.03076 0.09973 0.24904
O4 0.03027 0.01208 0.09466
O5 -0.01014 -0.01160 -0.01945
O6 -0.00117 0.00004 0.00047
O7 0.01013 -0.00181 -0.01233
O8 -0.00373 -0.00329 0.01907
O9 0.00475 0.01487 0.06721
O10 -0.01193 0.00603 -0.00487
O11 -0.00434 0.00109 -0.01432
O12 -0.00147 0.00146 0.01023
O13 -0.00018 -0.00017 -0.01109
O14 0.00056 -0.00192 0.00006
O15 0.01009 0.01305 -0.00675
O16 -0.00008 0.00181 -0.00268
O17 0.00305 0.00324 -0.00972
O18 -0.00402 0.00545 0.00636
O19 0.00294 -0.00113 -0.00118
O20 0.03115 0.04834 0.06197
O21 -0.00431 -0.00434 0.01015
Sr1 -0.01551 0.00845 0.01245
Sr2 0.00647 0.00851 0.01728
Sn1 -0.00600 0.02459 -0.02742

B10 moved by -0.00477 -0.00293 -0.01392
B1 -0.04574 0.00980 -0.08171
B2 -0.00561 -0.00144 -0.01149
B3 -0.00186 -0.01147 -0.01577
B4 -0.01912 -0.00344 0.03610
B5 -0.03671 0.02282 0.03836
B6 -0.00703 0.00438 -0.01005
B7 -0.01559 0.00171 0.00834
B8 0.00654 0.02168 -0.05309
B9 0.00165 0.00271 -0.01118
B10 0.13433 0.16917 0.50592
B11 0.02954 -0.00409 -0.00423
B12 0.01315 0.01084 -0.00584
O1 -0.00358 -0.01667 0.02296
O2 0.02178 -0.01169 -0.00099
O3 -0.02552 -0.08809 -0.22531
O4 -0.03206 -0.00985 -0.09334
O5 0.00954 0.01223 0.01847
O6 0.00274 0.00309 0.00136
O7 -0.00961 0.00348 0.01588
O8 0.00413 0.00206 -0.02019
O9 -0.00829 -0.01001 -0.07429
O10 0.01715 -0.00872 0.00442
O11 0.00365 0.00007 0.01689
O12 -0.00062 -0.00094 -0.01068
O13 0.00450 -0.00305 0.00782
O14 -0.00041 0.00482 0.00372
O15 -0.01171 -0.01609 0.00690
O16 0.00057 0.00133 0.00369
O17 -0.00206 -0.00307 0.00806
O18 0.00264 -0.00489 -0.00843
O19 -0.00287 0.00369 -0.00272
O20 -0.03304 -0.04613 -0.05947
O21 0.00553 0.00544 -0.00526
Sr1 0.01137 -0.00690 -0.01284
Sr2 -0.01042 -0.00757 -0.01951
Sn1 0.00308 -0.02525 0.02752

B11 moved by 0.01500 -0.00001 -0.00001
B1 0.00250 0.00252 -0.00377
B2 0.03553 0.06831 -0.00817
B3 0.00985 -0.00103 -0.00158
B4 -0.01868 0.00983 0.01588
B5 0.01252 -0.00961 0.00820
B6 -0.00264 -0.00202 0.00373
B7 0.01148 0.00267 0.00068
B8 0.06019 -0.06177 -0.01412
B9 -0.01156 0.00451 0.00239
B10 -0.00105 -0.00736 -0.02806
B11 -0.53232 0.00621 0.00025
B12 0.00361 -0.00081 -0.00609
O1 -0.00362 -0.00159 0.00447
O2 0.00274 -0.00137 0.00257
O3 0.00487 -0.00321 -0.00303
O4 0.09103 -0.00368 0.01155
O5 -0.00804 -0.00132 -0.00176
O6 0.16378 0.03975 -0.04433
O7 0.14893 -0.02762 0.05287
O8 0.00321 0.00136 -0.00070
O9 -0.01665 0.00907 0.01317
O10 -0.00666 -0.01707 -0.01244
O11 -0.03548 0.00200 0.00185
O12 -0.00391 0.00245 -0.00115
O13 0.00580 -0.00496 -0.00223
O14 -0.00274 0.00163 0.00406
O15 0.00558 0.02580 0.00450
O16 -0.00194 0.00328 -0.00263
O17 0.00918 -0.02089 0.00529
O18 -0.00047 0.00010 -0.00071
O19 0.06396 -0.00988 0.00311
O20 -0.00414 -0.00242 0.00546
O21 -0.00099 0.00237 -0.00445
Sr1 -0.01751 0.00117 0.00123
Sr2 0.04144 -0.00749 -0.00367
Sn1 -0.00782 0.00104 -0.00238

B11 moved by -0.01500 0.00001 0.00001
B1 -0.00558 -0.00216 0.00332
B2 -0.03518 -0.07147 0.00643
B3 -0.01136 0.00162 -0.00196
B4 0.01880 -0.01026 -0.01449
B5 -0.01607 0.00514 -0.00800
B6 0.00189 -0.00008 -0.00158
B7 -0.00888 0.00296 -0.00052
B8 -0.05798 0.06289 0.01347
B9 0.00876 -0.00419 -0.00184
B10 0.00342 0.00468 0.03203
B11 0.53136 -0.02721 0.01780
B12 0.00196 -0.00012 0.00637
O1 0.00219 -0.00183 -0.00376
O2 -0.00066 0.00159 -0.00387
O3 -0.00106 -0.00062 -0.00056
O4 -0.09242 0.00581 -0.01147
O5 0.00730 0.00204 0.00082
O6 -0.14592 -0.02712 0.03832
O7 -0.16421 0.03767 -0.05858
O8 -0.00277 -0.00255 -0.00061
O9 0.01718 -0.00824 -0.01535
O10 0.01200 0.01411 0.01201
O11 0.03480 -0.00043 0.00090
O12 0.00187 -0.00154 0.00061
O13 -0.00152 0.00172 -0.00100
O14 0.00289 0.00125 -0.00029
O15 -0.00733 -0.02910 -0.00433
O16 0.00243 -0.00019 0.00365
O17 -0.00816 0.02063 -0.00686
O18 -0.00094 0.00039 -0.00143
O19 -0.06457 0.01463 -0.00677
O20 0.00205 0.00444 -0.00384
O21 0.00224 -0.00119 0.00916
Sr1 0.01346 0.00024 -0.00157
Sr2 -0.04506 0.00818 0.00129
Sn1 0.00508 -0.00172 0.00251

B11 moved by 0.00023 0.01500 0.00001
B1 -0.00396 -0.00489 0.00124
B2 0.02476 0.04921 -0.01470
B3 -0.00087 0.00452 -0.01125
B4 0.01932 -0.00998 0.00942
B5 -0.00235 0.00551 0.00421
B6 0.00261 0.00407 0.01090
B7 0.00048 0.00572 0.00075
B8 -0.02615 0.04487 -0.00245
B9 0.02423 0.07856 0.03984
B10 -0.01679 -0.00688 0.01267
B11 0.00610 -0.46699 0.03366
B12 0.00028 0.00132 0.00325
O1 0.00225 0.00000 -0.00260
O2 -0.00309 0.00457 -0.01126
O3 0.00206 -0.00603 -0.00442
O4 -0.00418 0.05381 -0.00796
O5 0.00053 0.00292 0.00480
O6 0.03839 0.09419 -0.01201
O7 -0.03259 0.09037 -0.01440
O8 -0.00024 -0.00221 -0.00282
O9 0.00541 -0.00647 -0.00728
O10 0.00297 -0.01715 -0.00240
O11 -0.00412 -0.01071 0.00685
O12 -0.00399 -0.00312 -0.00158
O13 -0.01139 -0.00973 -0.02535
O14 0.00109 -0.00087 0.00509
O15 -0.01739 -0.03872 0.00183
O16 -0.00108 -0.00330 0.00256
O17 0.00991 -0.02692 -0.00645
O18 0.00005 -0.00106 -0.00216
O19 -0.01248 0.15938 0.01273
O20 0.00288 0.00687 0.00226
O21 0.00017 0.00621 0.00566
Sr1 -0.00188 -0.00704 -0.00503
Sr2 -0.00975 -0.01243 0.00421
Sn1 0.00883 0.02238 -0.02781

B11 moved by -0.00023 -0.01500 -0.00001
B1 0.00088 0.00534 -0.00163
B2 -0.02426 -0.05303 0.01302
B3 -0.00063 -0.00401 0.00782
B4 -0.01903 0.00971 -0.00834
B5 -0.00107 -0.01017 -0.00406
B6 -0.00335 -0.00630 -0.00893
B7 0.00205 -0.00007 -0.00064
B8 0.02828 -0.04489 0.00205
B9 -0.02721 -0.08003 -0.03954
B10 0.01905 0.00410 -0.00921
B11 -0.01061 0.49529 -0.02810
B12 0.00531 -0.00225 -0.00304
O1 -0.00372 -0.00347 0.00331
O2 0.00515 -0.00438 0.01001
O3 0.00179 0.00225 0.00086
O4 0.00296 -0.05183 0.00897
O5 -0.00128 -0.00222 -0.00583
O6 -0.03382 -0.08980 0.01252
O7 0.03190 -0.08841 0.01691
O8 0.00066 0.00107 0.00156
O9 -0.00495 0.00756 0.00536
O10 0.00229 0.01451 0.00202
O11 0.00349 0.01226 -0.00415
O12 0.00202 0.00407 0.00105
O13 0.01597 0.00668 0.02261
O14 -0.00093 0.00378 -0.00140
O15 0.01586 0.03589 -0.00165
O16 0.00157 0.00649 -0.00158
O17 -0.00903 0.02715 0.00481
O18 -0.00148 0.00158 0.00010
O19 0.01398 -0.18586 -0.02026
O20 -0.00485 -0.00490 -0.00061
O21 0.00101 -0.00512 -0.00088
Sr1 -0.00217 0.00855 0.00475
Sr2 0.00599 0.01376 -0.00643
Sn1 -0.01183 -0.02328 0.02855

B11 moved by 0.00477 0.00293 0.01392
B1 -0.00094 0.00276 0.02016
B2 0.01141 -0.00093 -0.00641
B3 0.00308 0.00098 0.00751
B4 0.05364 -0.00496 0.05879
B5 0.00455 0.00341 -0.00916
B6 0.00328 -0.00630 0.01870
B7 0.00436 -0.00358 0.01168
B8 0.02178 -0.03709 -0.03313
B9 0.00184 0.02628 0.01312
B10 -0.07557 0.00680 0.02114
B11 -0.16878 -0.06341 -0.35496
B12 0.00322 -0.00180 0.00900
O1 0.00192 -0.00010 -0.00800
O2 -0.00368 0.00621 -0.02320
O3 0.01249 -0.01070 -0.02678
O4 0.03394 0.01195 0.05654
O5 -0.00449 -0.00420 -0.00889
O6 0.01493 0.01655 0.06244
O7 0.09250 -0.00369 0.11413
O8 -0.01597 -0.01211 -0.00820
O9 0.00265 -0.00111 0.02405
O10 0.00338 -0.00375 0.01152
O11 -0.01359 0.00838 -0.00430
O12 -0.00249 0.00432 -0.00054
O13 -0.00241 -0.00823 -0.01515
O14 -0.00095 0.00204 -0.00244
O15 -0.00403 0.00389 0.01213
O16 -0.00063 0.00494 -0.00696
O17 0.00374 -0.00088 -0.00379
O18 -0.00126 0.00091 -0.01148
O19 0.02281 0.03397 0.07353
O20 0.01368 0.01326 -0.00177
O21 -0.01369 0.01346 -0.00185
Sr1 -0.00693 -0.00035 0.03746
Sr2 0.00875 0.00272 -0.01198
Sn1 -0.00253 0.00032 -0.01291

B11 moved by -0.00477 -0.00293 -0.01392
B1 -0.00217 -0.00241 -0.02053
B2 -0.01180 -0.00277 0.00489
B3 -0.00465 -0.00039 -0.01101
B4 -0.05310 0.00475 -0.05640
B5 -0.00807 -0.00783 0.00920
B6 -0.00401 0.00417 -0.01657
B7 -0.00172 0.00920 -0.01149
B8 -0.01903 0.03775 0.03264
B9 -0.00483 -0.02646 -0.01220
B10 0.07724 -0.00953 -0.01717
B11 0.17929 0.05599 0.33991
B12 0.00233 0.00088 -0.00859
O1 -0.00334 -0.00330 0.00860
O2 0.00578 -0.00602 0.02191
O3 -0.00871 0.00689 0.02318
O4 -0.03554 -0.00649 -0.04044
O5 0.00382 0.00493 0.00790
O6 -0.01580 -0.01439 -0.05884
O7 -0.10011 0.00952 -0.11343
O8 0.01636 0.01086 0.00689
O9 -0.00185 0.00187 -0.02618
O10 0.00203 0.00090 -0.01177
O11 0.01291 -0.00697 0.00700
O12 0.00046 -0.00339 0.00004
O13 0.00676 0.00506 0.01192
O14 0.00112 0.00080 0.00616
O15 0.00220 -0.00726 -0.01192
O16 0.00115 -0.00184 0.00798
O17 -0.00277 0.00099 0.00202
O18 -0.00019 -0.00040 0.00933
O19 -0.02285 -0.03108 -0.07730
O20 -0.01554 -0.01113 0.00340
O21 0.01471 -0.01218 0.00659
Sr1 0.00298 0.00193 -0.03854
Sr2 -0.01272 -0.00164 0.00979
Sn1 -0.00034 -0.00105 0.01302

B12 moved by 0.01500 -0.00001 -0.00001
B1 0.03814 0.02318 -0.03013
B2 -0.03596 0.01673 0.00030
B3 0.05582 -0.02617 0.00390
B4 0.01026 -0.00578 -0.00291
B5 -0.00203 0.00214 0.00144
B6 0.08099 -0.00443 -0.00602
B7 -0.01693 0.02140 0.06038
B8 0.01067 0.00071 0.00446
B9 0.01923 -0.00881 -0.02845
B10 -0.00158 -0.00884 -0.00700
B11 0.00037 -0.00280 0.00041
B12 -0.43002 0.01699 0.03261
O1 0.10713 0.06816 0.00167
O2 -0.02335 0.00652 0.00611
O3 0.00387 -0.00319 0.01865
O4 -0.00306 0.00386 0.00249
O5 -0.01791 0.00028 -0.00015
O6 0.00521 -0.00793 0.00034
O7 -0.00324 0.00179 0.00096
O8 -0.00225 0.00073 0.00033
O9 0.00150 -0.00107 -0.00198
O10 0.00942 -0.00319 0.00891
O11 -0.00236 0.00075 -0.01141
O12 0.00463 -0.01212 -0.00634
O13 -0.01413 0.00503 0.00786
O14 0.11462 -0.07157 -0.01909
O15 -0.00432 -0.00383 0.00487
O16 -0.03008 -0.01294 0.00589
O17 0.07796 -0.01851 -0.00044
O18 0.05388 -0.00260 -0.02511
O19 0.00010 0.00729 0.00288
O20 0.01027 0.00384 -0.00571
O21 -0.01040 0.00409 -0.01452
Sr1 -0.01112 0.00665 -0.00097
Sr2 0.00170 0.00251 0.01627
Sn1 0.00297 0.00110 -0.02054

B12 moved by -0.01500 0.00001 0.00001
B1 -0.04113 -0.02218 0.02978
B2 0.03531 -0.02019 -0.00176
B3 -0.05707 0.02571 -0.00755
B4 -0.00963 0.00527 0.00415
B5 -0.00148 -0.00667 -0.00137
B6 -0.08236 0.00250 0.00743
B7 0.01936 -0.01572 -0.06043
B8 -0.00768 -0.00024 -0.00457
B9 -0.02205 0.00879 0.02945
B10 0.00352 0.00605 0.01061
B11 -0.00129 0.00226 -0.00104
B12 0.44138 -0.01934 -0.02620
O1 -0.10606 -0.06580 -0.00058
O2 0.02517 -0.00624 -0.00738
O3 0.00006 -0.00071 -0.02230
O4 0.00179 -0.00189 -0.00162
O5 0.01744 0.00055 -0.00078
O6 -0.00364 0.01098 0.00171
O7 0.00385 0.00002 0.00260
O8 0.00259 -0.00195 -0.00156
O9 -0.00096 0.00203 -0.00003
O10 -0.00401 0.00039 -0.00928
O11 0.00172 0.00044 0.01420
O12 -0.00663 0.01309 0.00592
O13 0.01846 -0.00828 -0.01119
O14 -0.11233 0.06917 0.02045
O15 0.00245 0.00078 -0.00460
O16 0.03056 0.01616 -0.00484
O17 -0.07838 0.01847 0.00064
O18 -0.06387 0.00425 0.01731
O19 -0.00004 -0.00461 -0.00666
O20 -0.01226 -0.00179 0.00740
O21 0.01152 -0.00286 0.01916
Sr1 0.00715 -0.00521 0.00052
Sr2 -0.00558 -0.00141 -0.01838
Sn1 -0.00585 -0.00185 0.02081

B12 moved by 0.00023 0.01500 0.00001
B1 0.04387 0.06229 -0.04011
B2 0.00213 0.00943 -0.02402
B3 -0.06003 0.04436 -0.02693
B4 0.00186 0.00449 -0.00722
B5 -0.00251 0.00308 -0.00265
B6 -0.00325 -0.02028 0.00726
B7 0.01123 -0.00668 -0.00679
B8 -0.00297 0.00582 -0.00539
B9 0.00888 -0.02671 0.01497
B10 -0.00037 -0.00417 -0.00968
B11 -0.00084 0.00149 -0.00198
B12 -0.00004 -0.59166 -0.05892
O1 0.08301 0.19754 0.02185
O2 -0.01557 0.00227 0.01272
O3 0.00165 -0.01619 0.01927
O4 -0.00144 0.00092 0.00501
O5 -0.00486 -0.03847 -0.00156
O6 -0.00111 -0.00496 0.00321
O7 0.00088 -0.00296 0.00309
O8 -0.00133 -0.00568 0.00173
O9 0.00245 -0.00240 0.00465
O10 0.00594 -0.00252 0.00481
O11 0.00928 -0.00025 0.01553
O12 -0.00474 0.00272 -0.00261
O13 -0.00082 0.00548 -0.00803
O14 -0.06753 0.18238 0.05018
O15 -0.00695 -0.00010 -0.00094
O16 0.02385 0.00961 -0.00074
O17 -0.01622 0.07135 -0.01106
O18 -0.00340 0.05942 0.00324
O19 0.00245 0.00969 -0.00512
O20 -0.00287 0.00541 0.00146
O21 0.00038 0.00104 0.00633
Sr1 0.00090 0.04091 -0.00028
Sr2 0.00425 0.00398 0.01844
Sn1 -0.00615 -0.00065 0.02030

B12 moved by -0.00023 -0.01500 -0.00001
B1 -0.04619 -0.06100 0.03984
B2 -0.00277 -0.01247 0.02278
B3 0.05926 -0.04449 0.02317
B4 -0.00122 -0.00503 0.00848
B5 -0.00101 -0.00757 0.00267
B6 0.00306 0.01809 -0.00528
B7 -0.00874 0.01259 0.00731
B8 0.00593 -0.00532 0.00522
B9 -0.01190 0.02659 -0.01471
B10 0.00228 0.00126 0.01315
B11 -0.00016 -0.00202 0.00137
B12 -0.02222 0.58775 0.06283
O1 -0.07071 -0.18067 -0.01844
O2 0.01721 -0.00192 -0.01393
O3 0.00224 0.01226 -0.02271
O4 0.00018 0.00106 -0.00414
O5 0.00431 0.03935 0.00065
O6 0.00267 0.00796 -0.00125
O7 -0.00022 0.00474 0.00048
O8 0.00169 0.00447 -0.00293
O9 -0.00189 0.00333 -0.00663
O10 -0.00047 -0.00032 -0.00501
O11 -0.01000 0.00139 -0.01287
O12 0.00276 -0.00185 0.00217
O13 0.00509 -0.00859 0.00486
O14 0.08018 -0.19665 -0.05370
O15 0.00514 -0.00295 0.00125
O16 -0.02369 -0.00653 0.00176
O17 0.01763 -0.07182 0.00994
O18 0.00231 -0.05896 -0.00516
O19 -0.00231 -0.00705 0.00131
O20 0.00099 -0.00331 0.00010
O21 0.00066 0.00020 -0.00171
Sr1 -0.00540 -0.03953 -0.00023
Sr2 -0.00799 -0.00297 -0.02056
Sn1 0.00332 -0.00003 -0.02008

B12 moved by 0.00477 0.00293 0.01392
B1 0.02459 0.01290 -0.03414
B2 0.02649 -0.03475 0.04274
B3 -0.00824 -0.00153 -0.03082
B4 0.00827 -0.00624 0.00677
B5 0.00448 0.00208 0.01648
B6 0.06022 -0.01236 -0.04693
B7 0.00948 0.01391 0.06965
B8 0.00122 -0.00292 0.00931
B9 -0.05010 0.03312 0.01718
B10 -0.00392 -0.01471 0.00635
B11 -0.00605 0.00230 0.00972
B12 -0.09998 -0.16800 -0.33636
O1 0.05176 0.07860 0.08609
O2 -0.02371 0.00971 0.00782
O3 0.00400 -0.00409 0.01233
O4 -0.00037 0.00179 -0.00713
O5 -0.00297 -0.01936 0.00352
O6 -0.00014 0.01260 -0.00604
O7 0.00143 0.00204 -0.00020
O8 -0.00131 0.00240 -0.00564
O9 0.00079 0.00248 -0.00848
O10 -0.00469 -0.00154 -0.02096
O11 -0.00889 0.00627 0.00876
O12 -0.00139 -0.01557 -0.01601
O13 0.00683 -0.00116 0.02332
O14 -0.00024 0.06666 0.09778
O15 0.01108 -0.00290 -0.01519
O16 -0.00922 -0.00973 0.01406
O17 0.02003 -0.00069 0.05640
O18 -0.01062 0.01814 0.05909
O19 0.00579 -0.00796 -0.01345
O20 0.00865 0.00575 -0.01466
O21 -0.00919 0.00449 -0.01328
Sr1 -0.00345 0.00955 -0.01696
Sr2 0.00951 0.01080 0.01700
Sn1 -0.01009 0.00790 0.02187

B12 moved by -0.00477 -0.00293 -0.01392
B1 -0.02756 -0.01241 0.03402
B2 -0.02714 0.03076 -0.04358
B3 0.00657 0.00204 0.02678
B4 -0.00766 0.00571 -0.00540
B5 -0.00799 -0.00668 -0.01637
B6 -0.06123 0.01025 0.04915
B7 -0.00783 -0.00811 -0.07020
B8 0.00178 0.00338 -0.00944
B9 0.04681 -0.03294 -0.01657
B10 0.00592 0.01204 -0.00273
B11 0.00510 -0.00279 -0.01037
B12 0.11585 0.16402 0.33663
O1 -0.05174 -0.07822 -0.08615
O2 0.02570 -0.00941 -0.00923
O3 -0.00010 0.00014 -0.01602
O4 -0.00093 0.00016 0.00797
O5 0.00244 0.02013 -0.00445
O6 0.00171 -0.00951 0.00810
O7 -0.00082 -0.00023 0.00380
O8 0.00169 -0.00358 0.00434
O9 -0.00026 -0.00155 0.00648
O10 0.01013 -0.00122 0.02060
O11 0.00817 -0.00505 -0.00590
O12 -0.00058 0.01660 0.01558
O13 -0.00247 -0.00216 -0.02656
O14 0.00044 -0.06385 -0.09325
O15 -0.01289 -0.00018 0.01544
O16 0.00986 0.01293 -0.01304
O17 -0.02184 -0.00076 -0.05049
O18 0.00124 -0.01676 -0.06888
O19 -0.00564 0.01056 0.00966
O20 -0.01064 -0.00374 0.01640
O21 0.01032 -0.00327 0.01778
Sr1 -0.00056 -0.00810 0.01660
Sr2 -0.01319 -0.00956 -0.01910
Sn1 0.00734 -0.00870 -0.02158

O1 moved by 0.01500 -0.00001 -0.00001
B1 0.08711 0.03495 -0.03393
B2 0.01468 -0.00886 0.00661
B3 0.00614 -0.01725 -0.00426
B4 -0.00434 -0.00525 0.01788
B5 -0.00253 -0.00532 0.00133
B6 -0.02970 0.00867 0.00265
B7 0.00465 0.00191 -0.01933
B8 -0.00129 -0.00120 -0.00092
B9 -0.01607 0.00718 0.00432
B10 0.00200 -0.00015 0.00421
B11 -0.00340 0.00275 0.00288
B12 0.10810 0.07088 0.00317
O1 -0.32642 -0.24761 0.06409
O2 0.05133 0.00072 -0.05203
O3 -0.01337 -0.00548 -0.00250
O4 -0.00115 0.00082 -0.00297
O5 0.02493 0.06553 -0.00082
O6 -0.00197 0.00527 -0.00160
O7 0.00307 0.00110 0.00184
O8 0.00433 0.00390 -0.00306
O9 0.00017 0.00171 -0.00195
O10 0.00008 -0.00137 -0.00350
O11 -0.00305 0.00099 0.00455
O12 -0.00184 0.00422 0.00306
O13 0.02028 -0.00269 0.00131
O14 -0.01958 0.00469 0.00266
O15 0.00317 -0.00144 -0.00232
O16 0.01061 0.00706 -0.00148
O17 0.02476 0.04305 -0.03539
O18 0.05243 0.02875 0.03874
O19 0.00302 -0.00101 -0.00624
O20 -0.00274 -0.00039 0.00336
O21 0.00633 -0.00390 0.00316
Sr1 -0.00787 0.00337 -0.00218
Sr2 0.00833 0.00482 0.00517
Sn1 -0.00018 -0.00044 0.00351

O1 moved by -0.01500 0.00001 0.00001
B1 -0.08682 -0.02925 0.02859
B2 -0.01510 0.00533 -0.00792
B3 -0.00738 0.01779 0.00068
B4 0.00497 0.00468 -0.01644
B5 -0.00099 0.00080 -0.00120
B6 0.02903 -0.01068 -0.00048
B7 -0.00226 0.00376 0.01961
B8 0.00425 0.00165 0.00073
B9 0.01285 -0.00686 -0.00403
B10 -0.00007 -0.00278 -0.00075
B11 0.00241 -0.00331 -0.00351
B12 -0.10512 -0.07899 -0.00360
O1 0.32403 0.24636 -0.05708
O2 -0.04834 -0.00040 0.04928
O3 0.01727 0.00124 -0.00039
O4 -0.00016 0.00118 0.00383
O5 -0.02547 -0.06364 -0.00035
O6 0.00353 -0.00222 0.00362
O7 -0.00244 0.00072 0.00175
O8 -0.00394 -0.00507 0.00177
O9 0.00040 -0.00076 -0.00001
O10 0.00529 -0.00144 0.00312
O11 0.00231 0.00020 -0.00175
O12 -0.00013 -0.00335 -0.00360
O13 -0.01577 -0.00061 -0.00439
O14 0.01985 -0.00107 0.00127
O15 -0.00484 -0.00165 0.00257
O16 -0.01020 -0.00401 0.00250
O17 -0.02388 -0.04395 0.03457
O18 -0.05480 -0.02917 -0.04196
O19 -0.00292 0.00363 0.00255
O20 0.00085 0.00247 -0.00172
O21 -0.00514 0.00507 0.00153
Sr1 0.00352 -0.00176 0.00170
Sr2 -0.01213 -0.00370 -0.00715
Sn1 -0.00264 -0.00023 -0.00331

O1 moved by 0.00023 0.01500 0.00001
B1 0.03389 0.09797 -0.03186
B2 0.00924 -0.01615 0.01259
B3 0.02674 -0.03993 0.00092
B4 -0.00306 0.00151 0.00153
B5 -0.00037 -0.00667 0.00265
B6 -0.01101 0.00305 0.00289
B7 0.00369 0.00213 -0.01301
B8 0.00239 -0.00471 0.00340
B9 -0.01429 0.01419 0.00705
B10 0.00402 0.01133 0.01425
B11 -0.00039 0.00155 0.00102
B12 0.06471 0.17895 0.02055
O1 -0.24841 -0.49247 0.06328
O2 0.00419 -0.01170 0.00013
O3 0.00141 0.01222 -0.06274
O4 0.00200 -0.00158 -0.00391
O5 0.05295 0.09067 -0.00460
O6 -0.00048 0.01125 0.00141
O7 0.00078 0.00298 0.00243
O8 0.00012 -0.00033 -0.00262
O9 -0.00248 0.00251 -0.00666
O10 0.00019 -0.00008 -0.00492
O11 -0.00570 0.00944 -0.00185
O12 -0.00098 0.00378 0.00189
O13 0.00585 -0.00617 -0.00092
O14 -0.00256 0.08923 0.01964
O15 0.00372 -0.00170 -0.00334
O16 0.00177 0.01522 -0.00046
O17 0.04156 0.04072 -0.04315
O18 0.03130 0.00335 0.02070
O19 -0.00036 -0.00406 -0.00373
O20 -0.00327 -0.00290 0.00281
O21 0.00290 -0.00116 0.00549
Sr1 -0.00224 -0.00656 -0.00069
Sr2 0.00248 0.00855 0.00172
Sn1 -0.00028 -0.00444 -0.00190

O1 moved by -0.00023 -0.01500 -0.00001
B1 -0.03159 -0.09296 0.02562
B2 -0.00968 0.01271 -0.01407
B3 -0.02854 0.04058 -0.00465
B4 0.00368 -0.00185 -0.00044
B5 -0.00312 0.00219 -0.00258
B6 0.01050 -0.00541 -0.00069
B7 -0.00111 0.00349 0.01322
B8 0.00048 0.00518 -0.00365
B9 0.01127 -0.01424 -0.00662
B10 -0.00208 -0.01412 -0.01077
B11 -0.00055 -0.00200 -0.00170
B12 -0.07310 -0.19953 -0.02371
O1 0.25624 0.50614 -0.05314
O2 -0.00289 0.01193 -0.00082
O3 0.00260 -0.01647 0.05859
O4 -0.00324 0.00351 0.00481
O5 -0.05177 -0.08853 0.00330
O6 0.00200 -0.00821 0.00071
O7 -0.00014 -0.00122 0.00119
O8 0.00019 -0.00097 0.00138
O9 0.00302 -0.00159 0.00468
O10 0.00520 -0.00271 0.00460
O11 0.00508 -0.00835 0.00478
O12 -0.00104 -0.00285 -0.00243
O13 -0.00162 0.00300 -0.00233
O14 0.00264 -0.08899 -0.01676
O15 -0.00545 -0.00132 0.00359
O16 -0.00121 -0.01196 0.00144
O17 -0.04187 -0.04150 0.04290
O18 -0.03302 -0.00255 -0.02303
O19 0.00052 0.00671 -0.00011
O20 0.00133 0.00497 -0.00120
O21 -0.00180 0.00240 -0.00067
Sr1 -0.00198 0.00839 0.00018
Sr2 -0.00629 -0.00759 -0.00390
Sn1 -0.00263 0.00369 0.00227

O1 moved by 0.00477 0.00293 0.01392
B1 0.00160 0.00262 0.09571
B2 -0.00115 -0.00272 -0.00347
B3 0.00949 -0.01093 0.00622
B4 0.00023 0.00101 -0.00628
B5 -0.00427 -0.00201 -0.00671
B6 -0.01245 0.00129 0.02156
B7 0.00314 0.00054 -0.01619
B8 0.00150 -0.00020 -0.00555
B9 0.00168 0.00136 -0.00112
B10 -0.00112 -0.00942 -0.01451
B11 0.00244 -0.00176 -0.00808
B12 0.04995 0.07652 0.08830
O1 -0.09630 -0.12272 -0.27494
O2 -0.01829 -0.00258 0.00576
O3 -0.00720 -0.04250 0.05262
O4 -0.00289 0.00272 0.00784
O5 0.01713 0.03904 -0.01678
O6 -0.00192 0.00560 0.00444
O7 0.00114 0.00264 0.00318
O8 -0.00006 -0.00298 0.00203
O9 0.00256 0.00066 0.00639
O10 0.00304 -0.00214 0.00551
O11 0.00062 -0.00222 0.00095
O12 -0.00060 0.00298 0.00430
O13 0.00828 -0.00355 -0.00846
O14 -0.00578 0.03986 -0.00549
O15 -0.00027 -0.00257 0.00389
O16 0.00576 0.00909 -0.00518
O17 -0.01527 -0.01732 -0.00233
O18 0.05293 0.02471 0.01865
O19 -0.00425 0.00082 0.00452
O20 -0.00007 0.00283 0.00844
O21 0.00021 0.00007 0.01052
Sr1 -0.00405 0.00025 0.00924
Sr2 0.01265 0.00880 0.02538
Sn1 0.00162 0.00220 -0.01038

O1 moved by -0.00477 -0.00293 -0.01392
B1 -0.00314 -0.00117 -0.09518
B2 0.00084 -0.00085 0.00220
B3 -0.01098 0.01154 -0.00974
B4 0.00040 -0.00147 0.00742
B5 0.00079 -0.00249 0.00675
B6 0.01190 -0.00349 -0.01941
B7 -0.00057 0.00514 0.01631
B8 0.00141 0.00064 0.00537
B9 -0.00488 -0.00111 0.00162
B10 0.00304 0.00653 0.01798
B11 -0.00339 0.00122 0.00741
B12 -0.04626 -0.08173 -0.08613
O1 0.09508 0.12129 0.26996
O2 0.02017 0.00290 -0.00677
O3 0.01144 0.03976 -0.05687
O4 0.00164 -0.00075 -0.00693
O5 -0.01779 -0.03807 0.01553
O6 0.00341 -0.00241 -0.00240
O7 -0.00048 -0.00081 0.00039
O8 0.00040 0.00173 -0.00324
O9 -0.00201 0.00030 -0.00834
O10 0.00231 -0.00068 -0.00588
O11 -0.00131 0.00334 0.00184
O12 -0.00141 -0.00209 -0.00479
O13 -0.00384 0.00031 0.00520
O14 0.00609 -0.03713 0.00953
O15 -0.00137 -0.00051 -0.00367
O16 -0.00535 -0.00602 0.00620
O17 0.01601 0.01729 0.00088
O18 -0.05580 -0.02481 -0.02096
O19 0.00433 0.00178 -0.00828
O20 -0.00184 -0.00074 -0.00672
O21 0.00088 0.00116 -0.00562
Sr1 -0.00009 0.00130 -0.00967
Sr2 -0.01512 -0.00700 -0.02459
Sn1 -0.00452 -0.00292 0.01058

O2 moved by 0.01500 -0.00001 -0.00001
B1 0.03760 0.00849 0.01825
B2 -0.00022 0.00027 0.00195
B3 0.00754 0.01116 -0.00331
B4 0.08219 -0.01956 -0.00463
B5 -0.01191 -0.00443 0.00635
B6 0.07170 -0.00635 -0.01384
B7 -0.01472 0.00851 0.00732
B8 0.00249 0.00191 -0.00011
B9 -0.00959 0.00272 -0.00589
B10 -0.00544 -0.00910 -0.01686
B11 0.00123 -0.00443 -0.00517
B12 -0.02152 -0.01641 -0.01488
O1 0.04867 0.00116 -0.03752
O2 -0.35708 0.10846 0.05617
O3 0.05465 -0.03939 0.01759
O4 -0.00619 -0.00071 0.02488
O5 -0.00957 -0.02426 -0.01328
O6 -0.00028 0.00092 0.00066
O7 0.00088 0.00081 0.00350
O8 0.02454 0.04130 -0.03460
O9 0.00450 -0.00131 0.00156
O10 0.00208 -0.00055 -0.00513
O11 -0.00115 -0.00143 0.00053
O12 0.00423 -0.00278 -0.00119
O13 0.01076 -0.00560 0.03196
O14 0.00644 0.00055 0.00374
O15 -0.00068 -0.00364 0.00341
O16 -0.01318 -0.01744 0.01060
O17 0.00468 0.00192 -0.00146
O18 0.05785 -0.02167 0.01676
O19 0.00108 0.00306 -0.00027
O20 0.00910 0.00707 0.00276
O21 0.02876 -0.01849 -0.04691
Sr1 -0.01099 -0.00115 -0.00348
Sr2 -0.00080 -0.00007 0.00580
Sn1 0.00237 0.00045 -0.00527

O2 moved by -0.01500 0.00001 0.00001
B1 -0.04699 -0.00290 -0.01521
B2 -0.00011 -0.00379 -0.00330
B3 -0.00915 -0.01052 -0.00033
B4 -0.08064 0.01937 0.00375
B5 0.00845 0.00005 -0.00634
B6 -0.06964 0.00076 0.01924
B7 0.01741 -0.00286 -0.00696
B8 0.00040 -0.00146 -0.00007
B9 0.00645 -0.00249 0.00633
B10 0.00724 0.00636 0.02059
B11 -0.00215 0.00384 0.00442
B12 0.02704 0.01562 0.01501
O1 -0.05101 -0.00445 0.03929
O2 0.36262 -0.11069 -0.06132
O3 -0.05194 0.03684 -0.02187
O4 0.00503 0.00262 -0.02388
O5 0.00911 0.02462 0.01207
O6 0.00179 0.00219 0.00141
O7 -0.00023 0.00101 0.00011
O8 -0.02442 -0.04212 0.03293
O9 -0.00399 0.00226 -0.00357
O10 0.00328 -0.00225 0.00474
O11 0.00048 0.00256 0.00228
O12 -0.00626 0.00365 0.00063
O13 -0.00660 0.00232 -0.03505
O14 -0.00615 0.00214 0.00009
O15 -0.00097 0.00056 -0.00315
O16 0.01341 0.02089 -0.00985
O17 -0.00373 -0.00183 -0.00006
O18 -0.05745 0.02126 -0.01853
O19 -0.00099 -0.00043 -0.00348
O20 -0.01117 -0.00505 -0.00126
O21 -0.02773 0.01947 0.05090
Sr1 0.00699 0.00252 0.00298
Sr2 -0.00301 0.00111 -0.00807
Sn1 -0.00536 -0.00121 0.00556

O2 moved by 0.00023 0.01500 0.00001
B1 -0.00052 0.05558 -0.02360
B2 0.00088 -0.00310 0.00192
B3 -0.02111 -0.02792 0.00806
B4 -0.01664 0.07154 -0.01094
B5 -0.00659 -0.01447 0.00819
B6 -0.00405 0.05213 0.00622
B7 0.00892 -0.00254 -0.00416
B8 -0.00065 -0.00353 0.00392
B9 0.00045 -0.00091 0.00477
B10 0.00467 0.00800 0.01105
B11 -0.00193 0.00414 0.00568
B12 0.00881 0.00127 0.00761
O1 0.00067 -0.01349 -0.00100
O2 0.10526 -0.31846 0.06893
O3 -0.04008 0.01696 -0.01380
O4 -0.00294 -0.00237 -0.02020
O5 -0.01225 0.05981 0.03607
O6 0.00126 0.00173 0.00031
O7 0.00004 0.00181 -0.00129
O8 0.04331 0.04079 -0.04371
O9 0.00231 0.00136 -0.00711
O10 0.00123 0.00145 -0.00421
O11 0.00231 0.00537 0.00073
O12 0.00092 0.00850 0.00116
O13 -0.00128 -0.01104 -0.00847
O14 0.00046 0.00827 -0.00099
O15 0.00096 0.00044 0.00166
O16 -0.00805 0.06806 -0.03719
O17 -0.00157 0.00055 -0.00326
O18 -0.02707 0.00403 -0.00599
O19 -0.00057 -0.00114 -0.00408
O20 -0.00496 -0.00189 0.00212
O21 -0.02240 0.00179 0.03573
Sr1 -0.00278 -0.00652 -0.00647
Sr2 -0.00185 0.00256 -0.00331
Sn1 -0.00519 -0.00881 -0.00435

O2 moved by -0.00023 -0.01500 -0.00001
B1 -0.00672 -0.05250 0.02482
B2 -0.00114 -0.00045 -0.00326
B3 0.01973 0.02845 -0.01163
B4 0.01713 -0.07167 0.01106
B5 0.00322 0.00996 -0.00818
B6 0.00639 -0.05679 -0.00071
B7 -0.00630 0.00813 0.00437
B8 0.00354 0.00399 -0.00414
B9 -0.00360 0.00110 -0.00429
B10 -0.00284 -0.01069 -0.00740
B11 0.00096 -0.00470 -0.00643
B12 -0.00322 -0.00224 -0.00733
O1 -0.00187 0.01007 0.00144
O2 -0.10254 0.31814 -0.07471
O3 0.04326 -0.02078 0.00987
O4 0.00177 0.00411 0.02125
O5 0.01090 -0.05825 -0.03603
O6 0.00023 0.00137 0.00177
O7 0.00063 -0.00002 0.00493
O8 -0.04203 -0.04164 0.04160
O9 -0.00173 -0.00042 0.00508
O10 0.00412 -0.00425 0.00385
O11 -0.00305 -0.00415 0.00217
O12 -0.00297 -0.00755 -0.00167
O13 0.00548 0.00796 0.00486
O14 -0.00038 -0.00542 0.00476
O15 -0.00262 -0.00349 -0.00152
O16 0.00897 -0.06651 0.03932
O17 0.00254 -0.00039 0.00167
O18 0.02581 -0.00338 0.00386
O19 0.00068 0.00376 0.00031
O20 0.00302 0.00394 -0.00048
O21 0.02357 -0.00029 -0.03103
Sr1 -0.00133 0.00803 0.00601
Sr2 -0.00193 -0.00150 0.00105
Sn1 0.00235 0.00805 0.00474

O2 moved by 0.00477 0.00293 0.01392
B1 0.02066 -0.00408 0.08107
B2 0.00043 0.00102 -0.00960
B3 0.00475 -0.00700 -0.00453
B4 0.01881 -0.00237 0.06024
B5 -0.00101 0.00237 -0.00740
B6 0.00520 0.01130 0.07409
B7 0.01005 -0.00112 0.02285
B8 0.00001 0.00406 -0.00852
B9 -0.01169 0.00777 -0.02157
B10 -0.01132 0.00051 0.00116
B11 0.00269 -0.01057 -0.02205
B12 0.00251 0.00708 0.00074
O1 -0.03175 -0.00201 0.00991
O2 -0.04104 0.03915 -0.38688
O3 0.03149 -0.02346 -0.00953
O4 0.01059 -0.00956 0.05666
O5 -0.01521 0.04196 0.01450
O6 -0.00222 0.00026 0.00769
O7 0.00349 0.00105 0.01108
O8 -0.01612 -0.01864 -0.00230
O9 0.00114 -0.00237 0.00483
O10 0.00305 -0.00137 0.00647
O11 -0.00080 0.00176 0.00913
O12 -0.00160 -0.00067 -0.00339
O13 0.04756 -0.01731 0.08174
O14 -0.00156 0.00222 -0.00163
O15 -0.00127 -0.00601 0.01128
O16 0.00379 -0.02509 0.00128
O17 0.00403 -0.00500 0.00483
O18 0.01325 -0.00803 -0.01404
O19 0.00354 0.00810 0.01001
O20 0.00062 0.00443 -0.00041
O21 -0.03946 0.02193 0.03414
Sr1 -0.00956 -0.00406 0.00551
Sr2 0.00115 -0.00143 -0.01426
Sn1 -0.00417 -0.00484 -0.00308

O2 moved by -0.00477 -0.00293 -0.01392
B1 -0.02475 0.00495 -0.08080
B2 -0.00078 -0.00461 0.00831
B3 -0.00633 0.00767 0.00097
B4 -0.01456 0.00427 -0.06651
B5 -0.00239 -0.00680 0.00740
B6 -0.00229 -0.01775 -0.06773
B7 -0.00752 0.00683 -0.02283
B8 0.00299 -0.00360 0.00837
B9 0.00845 -0.00742 0.02207
B10 0.01336 -0.00337 0.00218
B11 -0.00374 0.01011 0.02158
B12 0.00291 -0.00805 -0.00036
O1 0.03032 -0.00146 -0.00966
O2 0.03628 -0.03765 0.38816
O3 -0.02760 0.01974 0.00611
O4 -0.01229 0.01216 -0.05766
O5 0.01413 -0.04082 -0.01555
O6 0.00380 0.00287 -0.00570
O7 -0.00293 0.00078 -0.00760
O8 0.01601 0.01686 0.00172
O9 -0.00067 0.00333 -0.00676
O10 0.00233 -0.00146 -0.00682
O11 0.00010 -0.00061 -0.00638
O12 -0.00044 0.00153 0.00290
O13 -0.04175 0.01359 -0.08235
O14 0.00176 0.00070 0.00538
O15 -0.00042 0.00289 -0.01104
O16 -0.00345 0.02833 -0.00062
O17 -0.00297 0.00512 -0.00647
O18 -0.01477 0.00855 0.01178
O19 -0.00338 -0.00550 -0.01375
O20 -0.00266 -0.00242 0.00204
O21 0.04137 -0.02095 -0.02984
Sr1 0.00547 0.00547 -0.00592
Sr2 -0.00490 0.00248 0.01212
Sn1 0.00134 0.00420 0.00328

O3 moved by 0.01500 -0.00001 -0.00001
B1 0.11229 -0.03015 0.06433
B2 -0.00106 -0.00332 -0.00306
B3 0.00303 -0.01426 -0.00442
B4 -0.01688 -0.00658 0.01108
B5 -0.01217 0.00227 -0.00404
B6 -0.01189 0.00754 -0.01140
B7 -0.00609 0.00573 0.00214
B8 0.00884 0.00294 -0.01201
B9 -0.00114 0.00272 -0.00102
B10 0.07189 -0.01065 0.01061
B11 0.00247 -0.00019 0.01001
B12 0.00462 -0.00080 0.00175
O1 -0.01607 -0.00197 -0.00464
O2 0.05499 -0.04312 0.02216
O3 -0.26585 0.06995 -0.14658
O4 0.01173 -0.01560 -0.04961
O5 0.01476 0.01593 0.03956
O6 0.00253 0.00305 -0.00134
O7 -0.00182 0.00293 0.00216
O8 0.01741 0.00378 0.00072
O9 0.00754 -0.00251 0.04499
O10 0.00550 -0.00221 0.00273
O11 -0.00028 0.00267 0.00827
O12 0.00493 -0.01145 0.00264
O13 0.00480 -0.00192 0.00136
O14 -0.00323 0.00230 0.00068
O15 -0.00381 -0.00469 0.00113
O16 0.00340 -0.00135 0.00226
O17 0.00052 -0.00109 -0.00017
O18 0.00719 0.00177 -0.00380
O19 -0.00035 -0.00085 -0.00471
O20 -0.01126 0.02847 0.01664
O21 0.00756 -0.00138 0.00104
Sr1 -0.00281 0.00086 0.00319
Sr2 -0.00241 0.00134 -0.00592
Sn1 0.01112 -0.00019 0.00329

O3 moved by -0.01500 0.00001 0.00001
B1 -0.11279 0.02817 -0.05697
B2 0.00076 -0.00023 0.00172
B3 -0.00448 0.01473 0.00079
B4 0.01762 0.00621 -0.00945
B5 0.00856 -0.00683 0.00423
B6 0.01116 -0.00966 0.01339
B7 0.00845 -0.00012 -0.00184
B8 -0.00594 -0.00249 0.01171
B9 -0.00207 -0.00247 0.00138
B10 -0.07020 0.00893 -0.00515
B11 -0.00347 -0.00036 -0.01082
B12 0.00083 -0.00014 -0.00151
O1 0.01457 -0.00131 0.00483
O2 -0.05159 0.04193 -0.02299
O3 0.26651 -0.07203 0.13308
O4 -0.01316 0.01744 0.04996
O5 -0.01531 -0.01501 -0.03985
O6 -0.00102 0.00005 0.00344
O7 0.00246 -0.00113 0.00149
O8 -0.01733 -0.00493 -0.00220
O9 -0.00684 0.00351 -0.04750
O10 -0.00015 -0.00059 -0.00311
O11 -0.00044 -0.00147 -0.00540
O12 -0.00698 0.01265 -0.00328
O13 -0.00042 -0.00134 -0.00448
O14 0.00340 0.00057 0.00306
O15 0.00216 0.00162 -0.00091
O16 -0.00297 0.00440 -0.00121
O17 0.00049 0.00123 -0.00139
O18 -0.00855 -0.00141 0.00170
O19 0.00046 0.00347 0.00099
O20 0.00971 -0.02605 -0.01481
O21 -0.00639 0.00255 0.00370
Sr1 -0.00172 0.00080 -0.00324
Sr2 -0.00139 -0.00027 0.00364
Sn1 -0.01389 -0.00048 -0.00301

O3 moved by 0.00023 0.01500 0.00001
B1 -0.02600 0.09406 -0.02592
B2 0.00190 -0.00162 0.00061
B3 -0.00268 -0.00814 -0.00427
B4 0.00789 0.00208 -0.00351
B5 0.00002 0.00027 0.00177
B6 -0.00027 -0.00908 0.00941
B7 -0.01234 -0.00880 0.00127
B8 -0.00024 -0.00038 -0.00020
B9 -0.00134 0.00078 0.00314
B10 -0.00890 0.11101 0.07976
B11 -0.00174 -0.00441 -0.00839
B12 0.00153 -0.01472 0.00129
O1 -0.00430 0.01288 -0.04567
O2 -0.03598 0.01897 -0.01462
O3 0.06832 -0.28676 -0.08000
O4 -0.01512 0.00234 0.02568
O5 0.01762 -0.00336 0.02688
O6 -0.00046 0.00106 0.00355
O7 0.00156 0.00068 0.00442
O8 -0.00277 -0.00370 -0.00059
O9 -0.00184 -0.00780 -0.01240
O10 0.00355 -0.00284 -0.00232
O11 -0.00093 0.00205 0.00163
O12 -0.00591 0.01897 -0.00699
O13 0.00131 -0.00229 -0.00459
O14 -0.00182 0.01298 0.00511
O15 -0.00180 -0.00230 -0.00105
O16 0.00241 0.00659 -0.00037
O17 0.00163 0.00261 -0.00240
O18 0.00009 0.00533 -0.00300
O19 0.00067 0.00509 -0.00688
O20 0.01176 0.06513 0.04413
O21 0.00464 0.00578 0.00352
Sr1 -0.00244 0.00479 0.00000
Sr2 -0.00204 0.00179 -0.00168
Sn1 0.00405 -0.01906 0.01266

O3 moved by -0.00023 -0.01500 -0.00001
B1 0.02374 -0.09237 0.02681
B2 -0.00220 -0.00192 -0.00187
B3 0.00117 0.00881 0.00070
B4 -0.00721 -0.00266 0.00476
B5 -0.00351 -0.00471 -0.00172
B6 -0.00034 0.00693 -0.00721
B7 0.01494 0.01444 -0.00130
B8 0.00317 0.00084 0.00003
B9 -0.00184 -0.00050 -0.00262
B10 0.01060 -0.11427 -0.08268
B11 0.00077 0.00382 0.00766
B12 0.00393 0.01366 -0.00105
O1 0.00292 -0.01588 0.04677
O2 0.03855 -0.01864 0.01337
O3 -0.06475 0.28201 0.08203
O4 0.01383 -0.00005 -0.02465
O5 -0.01819 0.00399 -0.02774
O6 0.00199 0.00206 -0.00152
O7 -0.00092 0.00113 -0.00085
O8 0.00314 0.00246 -0.00063
O9 0.00227 0.00880 0.01033
O10 0.00181 0.00000 0.00189
O11 0.00022 -0.00090 0.00114
O12 0.00361 -0.01783 0.00636
O13 0.00303 -0.00096 0.00135
O14 0.00201 -0.00987 -0.00118
O15 0.00014 -0.00080 0.00124
O16 -0.00196 -0.00351 0.00138
O17 -0.00062 -0.00246 0.00077
O18 -0.00152 -0.00485 0.00098
O19 -0.00054 -0.00239 0.00300
O20 -0.01439 -0.06435 -0.04374
O21 -0.00348 -0.00448 0.00131
Sr1 -0.00173 -0.00328 -0.00035
Sr2 -0.00175 -0.00073 -0.00044
Sn1 -0.00685 0.01843 -0.01232

O3 moved by 0.00477 0.00293 0.01392
B1 0.09044 -0.02120 0.16313
B2 -0.00132 0.00139 -0.01183
B3 -0.00032 -0.03010 -0.01225
B4 0.00393 -0.00627 0.02726
B5 -0.01931 0.00929 0.00357
B6 -0.00730 0.00100 -0.00352
B7 -0.01380 0.00020 0.01755
B8 0.01150 0.00689 -0.02775
B9 -0.00010 -0.00068 -0.01168
B10 0.03030 0.09771 0.22197
B11 -0.00095 -0.00341 -0.02269
B12 0.02220 0.01582 0.00459
O1 -0.00732 -0.05586 0.05702
O2 0.02857 -0.02073 -0.00825
O3 -0.20514 -0.09534 -0.66485
O4 -0.04094 0.02313 0.04863
O5 0.05227 0.02953 0.07100
O6 -0.00319 0.00007 0.01098
O7 0.00035 0.00319 0.01350
O8 0.00894 0.00075 -0.00875
O9 0.03067 -0.01089 0.08406
O10 0.00665 -0.00381 0.00650
O11 0.00094 0.00214 0.01919
O12 0.00410 -0.00475 -0.00602
O13 0.00529 -0.00346 0.00439
O14 -0.00372 0.00848 0.00060
O15 -0.00519 -0.00664 0.00539
O16 0.00361 0.00696 -0.00082
O17 -0.00438 -0.00424 0.00814
O18 -0.00034 -0.00166 -0.01239
O19 -0.00082 0.00689 0.00584
O20 0.01051 0.05935 0.02106
O21 0.00322 0.00086 -0.00313
Sr1 -0.00308 -0.00024 0.00846
Sr2 -0.00406 -0.00081 -0.02017
Sn1 0.00782 -0.00356 0.01129

O3 moved by -0.00477 -0.00293 -0.01392
B1 -0.08093 0.01372 -0.14694
B2 0.00109 -0.00499 0.01052
B3 -0.00116 0.03045 0.00880
B4 -0.00336 0.00583 -0.02618
B5 0.01600 -0.01404 -0.00374
B6 0.00663 -0.00324 0.00587
B7 0.01640 0.00548 -0.01748
B8 -0.00884 -0.00654 0.02780
B9 -0.00309 0.00088 0.01214
B10 -0.02946 -0.11663 -0.24561
B11 -0.00001 0.00297 0.02204
B12 -0.01655 -0.01677 -0.00414
O1 0.00569 0.05139 -0.05581
O2 -0.02698 0.02119 0.00644
O3 0.19684 0.11689 0.67310
O4 0.04067 -0.02150 -0.04811
O5 -0.05127 -0.02819 -0.07007
O6 0.00471 0.00304 -0.00897
O7 0.00039 -0.00144 -0.00996
O8 -0.00864 -0.00197 0.00762
O9 -0.03144 0.01221 -0.08912
O10 -0.00138 0.00109 -0.00683
O11 -0.00170 -0.00089 -0.01650
O12 -0.00605 0.00553 0.00569
O13 -0.00094 0.00022 -0.00767
O14 0.00382 -0.00550 0.00313
O15 0.00363 0.00371 -0.00517
O16 -0.00308 -0.00374 0.00175
O17 0.00531 0.00437 -0.00973
O18 -0.00110 0.00225 0.01023
O19 0.00092 -0.00434 -0.00953
O20 -0.01239 -0.05844 -0.01950
O21 -0.00207 0.00024 0.00799
Sr1 -0.00120 0.00179 -0.00868
Sr2 0.00029 0.00195 0.01793
Sn1 -0.01072 0.00303 -0.01128

O4 moved by 0.01500 -0.00001 -0.00001
B1 0.01183 -0.00863 0.00878
B2 -0.00751 -0.01452 -0.00011
B3 -0.00091 0.00130 -0.00262
B4 0.05814 -0.00504 -0.02265
B5 -0.02684 -0.00147 0.02184
B6 -0.00383 0.00301 -0.00281
B7 -0.03164 0.00116 -0.00180
B8 -0.00136 0.01103 -0.01024
B9 0.00129 0.00266 -0.00199
B10 0.08301 0.00087 0.00766
B11 0.09109 -0.00559 0.00661
B12 0.00035 -0.00121 0.00140
O1 -0.00122 0.00092 -0.00248
O2 -0.00470 -0.00212 0.01398
O3 0.01441 -0.01650 -0.04685
O4 -0.47837 0.02545 0.00947
O5 -0.00146 0.00072 -0.00158
O6 0.02091 0.00946 -0.04912
O7 0.00914 -0.00278 0.04639
O8 0.05584 0.03109 0.03141
O9 0.05764 -0.02529 0.00097
O10 0.00982 -0.00082 -0.00145
O11 0.00598 0.00028 0.00381
O12 0.00759 0.00303 -0.00126
O13 0.00230 -0.00205 0.00001
O14 0.00083 0.00134 0.00127
O15 -0.00330 -0.00694 0.00165
O16 -0.00014 -0.00018 0.00189
O17 -0.00029 0.00248 -0.00151
O18 0.00509 -0.00026 -0.00056
O19 -0.01085 -0.00694 -0.00614
O20 0.06957 0.05365 -0.02725
O21 0.06865 -0.04782 0.02703
Sr1 -0.00317 0.00047 -0.00328
Sr2 -0.00875 0.00077 -0.00060
Sn1 0.01086 -0.00156 0.00012

O4 moved by -0.01500 0.00001 0.00001
B1 -0.01493 0.00898 -0.00923
B2 0.00732 0.01115 -0.00115
B3 -0.00060 -0.00076 -0.00104
B4 -0.04990 0.00295 0.02994
B5 0.02349 -0.00317 -0.02180
B6 0.00318 -0.00518 0.00488
B7 0.03423 0.00427 0.00194
B8 0.00402 -0.01049 0.01031
B9 -0.00464 -0.00261 0.00232
B10 -0.09725 -0.00280 0.00328
B11 -0.09234 0.00443 -0.00761
B12 0.00520 0.00034 -0.00120
O1 -0.00023 -0.00435 0.00318
O2 0.00653 0.00243 -0.01543
O3 -0.01050 0.01280 0.04357
O4 0.48746 -0.02197 -0.02343
O5 0.00073 0.00003 0.00064
O6 -0.01960 -0.00627 0.05067
O7 -0.00818 0.00465 -0.04321
O8 -0.05481 -0.03174 -0.03170
O9 -0.05893 0.02706 -0.00334
O10 -0.00458 -0.00194 0.00091
O11 -0.00670 0.00085 -0.00101
O12 -0.00958 -0.00217 0.00076
O13 0.00210 -0.00117 -0.00312
O14 -0.00066 0.00152 0.00252
O15 0.00173 0.00392 -0.00150
O16 0.00059 0.00329 -0.00084
O17 0.00124 -0.00230 0.00000
O18 -0.00653 0.00079 -0.00146
O19 0.01099 0.01030 0.00279
O20 -0.07279 -0.05276 0.02954
O21 -0.06631 0.04785 -0.02165
Sr1 -0.00090 0.00101 0.00271
Sr2 0.00499 0.00027 -0.00153
Sn1 -0.01384 0.00075 0.00031

O4 moved by 0.00023 0.01500 0.00001
B1 -0.00853 0.00623 -0.00537
B2 0.00056 -0.00289 0.00369
B3 -0.00108 -0.00081 -0.00120
B4 -0.00187 0.05593 0.00768
B5 -0.00312 -0.01256 0.00008
B6 -0.00071 -0.00433 0.00135
B7 0.00064 -0.00590 0.00916
B8 0.00089 -0.00126 0.00583
B9 -0.01107 -0.01229 -0.00176
B10 0.00261 0.04920 0.00292
B11 -0.00366 0.05275 -0.00043
B12 0.00561 -0.00058 0.00008
O1 -0.00089 -0.00421 0.00275
O2 -0.00078 -0.00305 -0.01098
O3 -0.01443 -0.00082 0.02697
O4 0.01513 -0.20582 -0.03956
O5 0.00027 -0.00010 0.00023
O6 0.00386 -0.00746 -0.00575
O7 -0.00174 -0.00823 -0.00486
O8 0.02696 0.00279 0.01448
O9 -0.02027 0.00463 -0.00378
O10 0.00263 0.00308 -0.00283
O11 -0.00052 0.00099 -0.00001
O12 -0.00038 0.00932 0.00019
O13 0.00428 -0.00033 -0.00019
O14 -0.00112 0.00262 0.00239
O15 0.00061 0.00571 -0.00170
O16 0.00110 0.00343 0.00059
O17 -0.00164 0.00455 0.00059
O18 -0.00090 0.00040 -0.00456
O19 0.00153 0.04422 0.03838
O20 0.04313 0.02683 -0.01839
O21 -0.03599 0.01890 -0.01232
Sr1 -0.00117 0.00041 -0.00307
Sr2 -0.00071 0.00132 -0.00353
Sn1 0.00080 -0.02271 0.00294

O4 moved by -0.00023 -0.01500 -0.00001
B1 0.00542 -0.00585 0.00508
B2 -0.00084 -0.00056 -0.00499
B3 -0.00044 0.00137 -0.00245
B4 0.00272 -0.05593 -0.00644
B5 -0.00036 0.00811 -0.00003
B6 0.00007 0.00213 0.00084
B7 0.00187 0.01160 -0.00902
B8 0.00198 0.00182 -0.00601
B9 0.00789 0.01254 0.00220
B10 -0.00045 -0.05166 0.00040
B11 0.00293 -0.05288 -0.00139
B12 -0.00007 -0.00033 0.00022
O1 -0.00052 0.00080 -0.00211
O2 0.00271 0.00347 0.00938
O3 0.01827 -0.00325 -0.03054
O4 -0.01713 0.20734 0.04244
O5 -0.00102 0.00082 -0.00123
O6 -0.00246 0.01054 0.00796
O7 0.00248 0.00997 0.00863
O8 -0.02639 -0.00409 -0.01566
O9 0.02063 -0.00375 0.00174
O10 0.00280 -0.00586 0.00242
O11 -0.00019 0.00015 0.00283
O12 -0.00165 -0.00841 -0.00069
O13 0.00004 -0.00291 -0.00308
O14 0.00127 0.00024 0.00141
O15 -0.00232 -0.00870 0.00182
O16 -0.00062 -0.00032 0.00045
O17 0.00263 -0.00447 -0.00218
O18 -0.00053 0.00011 0.00246
O19 -0.00125 -0.04226 -0.04328
O20 -0.04577 -0.02479 0.02027
O21 0.03783 -0.01783 0.01730
Sr1 -0.00289 0.00106 0.00262
Sr2 -0.00309 -0.00029 0.00134
Sn1 -0.00354 0.02202 -0.00272

O4 moved by 0.00477 0.00293 0.01392
B1 0.00042 -0.00447 -0.02195
B2 0.00425 0.01281 0.00263
B3 -0.00010 -0.00095 -0.01158
B4 -0.00067 0.01183 0.06630
B5 -0.01506 -0.00792 0.02792
B6 -0.01260 0.01185 -0.01425
B7 -0.00851 0.00505 -0.00564
B8 -0.01244 0.01919 0.00700
B9 -0.01211 -0.00948 -0.01118
B10 0.03118 0.00897 0.09606
B11 0.03893 -0.00120 0.04139
B12 0.00447 0.00351 -0.00852
O1 -0.00407 -0.00536 0.00919
O2 0.02179 -0.02117 0.05633
O3 -0.04395 0.01787 0.04879
O4 -0.13951 -0.06712 -0.42459
O5 0.00147 0.00670 0.00908
O6 -0.02869 -0.00601 0.03031
O7 0.03712 -0.01068 0.07279
O8 0.05919 0.02927 0.01393
O9 0.03187 -0.01224 -0.01814
O10 0.00264 -0.00370 -0.01079
O11 0.00143 -0.00344 0.00562
O12 0.00216 0.00248 -0.00296
O13 0.00895 -0.00071 0.01379
O14 -0.00005 0.00124 0.00540
O15 0.00074 -0.00548 -0.00351
O16 -0.00006 -0.00311 0.00627
O17 -0.00092 0.00026 0.00653
O18 0.00313 -0.00175 0.00233
O19 -0.00150 0.05504 0.02908
O20 0.00968 0.00895 -0.01660
O21 0.02281 -0.01846 -0.00058
Sr1 -0.00027 -0.00315 -0.01719
Sr2 -0.00276 -0.00372 0.00015
Sn1 0.00110 -0.00491 0.01660

O4 moved by -0.00477 -0.00293 -0.01392
B1 -0.00326 0.00470 0.02181
B2 -0.00459 -0.01644 -0.00400
B3 -0.00134 0.00149 0.00800
B4 0.00915 -0.01397 -0.05863
B5 0.01145 0.00341 -0.02769
B6 0.01173 -0.01389 0.01644
B7 0.01082 0.00050 0.00597
B8 0.01547 -0.01884 -0.00754
B9 0.00898 0.00973 0.01162
B10 -0.02928 -0.01219 -0.09272
B11 -0.03883 -0.00273 -0.05628
B12 0.00107 -0.00440 0.00887
O1 0.00262 0.00197 -0.00859
O2 -0.01929 0.02079 -0.05602
O3 0.04691 -0.02141 -0.05223
O4 0.12825 0.07475 0.43454
O5 -0.00227 -0.00596 -0.01013
O6 0.03068 0.00921 -0.02854
O7 -0.03781 0.01280 -0.07161
O8 -0.05768 -0.02999 -0.01507
O9 -0.03105 0.01318 0.01640
O10 0.00275 0.00088 0.01047
O11 -0.00215 0.00466 -0.00277
O12 -0.00411 -0.00146 0.00243
O13 -0.00454 -0.00255 -0.01692
O14 0.00021 0.00163 -0.00167
O15 -0.00244 0.00238 0.00381
O16 0.00052 0.00618 -0.00527
O17 0.00192 -0.00017 -0.00815
O18 -0.00450 0.00225 -0.00452
O19 0.00186 -0.05336 -0.03340
O20 -0.01083 -0.00633 0.01810
O21 -0.02166 0.01955 0.00524
Sr1 -0.00385 0.00463 0.01683
Sr2 -0.00106 0.00481 -0.00242
Sn1 -0.00384 0.00418 -0.01637

O5 moved by 0.01500 -0.00001 -0.00001
B1 0.09063 0.03310 0.03266
B2 0.00228 0.00048 0.00144
B3 0.06676 -0.01474 0.00464
B4 0.00045 0.00216 0.00586
B5 -0.00469 -0.00433 0.00263
B6 -0.00716 -0.00677 0.00596
B7 -0.00141 0.00203 -0.00005
B8 0.00648 -0.00398 -0.00373
B9 -0.00777 0.00210 -0.00458
B10 0.00312 -0.00568 -0.00863
B11 -0.00814 0.00077 -0.00238
B12 -0.01490 -0.00470 0.00422
O1 0.02439 0.04975 -0.00043
O2 -0.00833 -0.01130 -0.01094
O3 0.01702 0.01556 0.04463
O4 -0.00172 0.00163 0.00266
O5 -0.20837 -0.06912 -0.09219
O6 0.00528 0.00065 -0.00264
O7 0.00773 0.00350 0.01454
O8 0.00301 -0.00096 -0.00606
O9 0.00115 0.00000 0.00273
O10 0.00202 -0.00106 -0.00083
O11 -0.01119 0.00080 0.00193
O12 0.00059 0.00134 -0.00048
O13 0.01028 -0.01003 0.00495
O14 0.01837 -0.04271 0.00886
O15 -0.00108 -0.00118 0.00131
O16 0.01288 0.05388 -0.00501
O17 0.00598 0.00042 -0.00410
O18 0.00882 0.00041 -0.00101
O19 0.00221 0.00099 -0.00074
O20 -0.00015 0.00443 0.00276
O21 0.00182 -0.00072 0.00167
Sr1 -0.02351 0.00266 0.00127
Sr2 0.00434 0.00033 0.00132
Sn1 0.00285 0.00027 -0.00224

O5 moved by -0.01500 0.00001 0.00001
B1 -0.09301 -0.03606 -0.03473
B2 -0.00273 -0.00407 -0.00271
B3 -0.06681 0.01429 -0.00802
B4 0.00017 -0.00257 -0.00458
B5 0.00120 -0.00023 -0.00248
B6 0.00652 0.00477 -0.00378
B7 0.00395 0.00361 0.00018
B8 -0.00346 0.00436 0.00364
B9 0.00461 -0.00182 0.00500
B10 -0.00112 0.00292 0.01218
B11 0.00720 -0.00127 0.00174
B12 0.02046 0.00390 -0.00388
O1 -0.02600 -0.05410 0.00109
O2 0.01032 0.01164 0.00953
O3 -0.01306 -0.01970 -0.04909
O4 0.00046 0.00031 -0.00181
O5 0.20446 0.07467 0.09384
O6 -0.00378 0.00252 0.00479
O7 -0.00705 -0.00162 -0.01076
O8 -0.00264 -0.00029 0.00472
O9 -0.00062 0.00096 -0.00478
O10 0.00335 -0.00173 0.00040
O11 0.01046 0.00007 0.00056
O12 -0.00258 -0.00040 -0.00005
O13 -0.00589 0.00658 -0.00810
O14 -0.01808 0.04611 -0.00529
O15 -0.00061 -0.00189 -0.00110
O16 -0.01254 -0.05040 0.00592
O17 -0.00498 -0.00030 0.00252
O18 -0.01026 0.00005 -0.00110
O19 -0.00211 0.00160 -0.00303
O20 -0.00180 -0.00239 -0.00111
O21 -0.00066 0.00189 0.00315
Sr1 0.02054 -0.00117 -0.00177
Sr2 -0.00817 0.00072 -0.00355
Sn1 -0.00573 -0.00099 0.00248

O5 moved by 0.00023 0.01500 0.00001
B1 0.03769 0.13379 0.05156
B2 0.01828 -0.00173 -0.00763
B3 -0.01599 0.21529 0.00547
B4 0.00719 0.00730 -0.01504
B5 -0.00221 0.00083 -0.00441
B6 0.00380 -0.04071 0.01192
B7 0.00369 -0.00101 0.00393
B8 -0.01197 0.00317 -0.01469
B9 -0.00074 -0.00477 0.00605
B10 -0.00087 -0.00541 -0.00986
B11 -0.00226 0.00231 -0.00524
B12 0.00223 -0.03950 -0.01283
O1 0.06351 0.08703 0.00103
O2 -0.02334 0.05895 0.03903
O3 0.01795 -0.00527 0.02596
O4 -0.00032 0.00054 0.00727
O5 -0.07047 -0.67506 -0.14510
O6 -0.00233 -0.00299 0.00320
O7 0.00647 -0.00390 0.00828
O8 -0.00248 -0.00601 0.00197
O9 0.00240 -0.00193 0.00713
O10 -0.00030 0.00031 0.00702
O11 -0.00926 0.04153 0.05303
O12 -0.00137 0.00054 -0.00129
O13 -0.00864 0.01839 -0.00779
O14 -0.05025 0.07248 -0.00806
O15 0.00279 0.00198 0.00046
O16 0.05145 0.09867 -0.01631
O17 -0.00232 0.00958 -0.00278
O18 0.00108 0.01067 -0.00143
O19 0.00109 0.00160 -0.00263
O20 -0.00118 0.00446 0.00092
O21 -0.00387 0.00307 0.00610
Sr1 -0.00649 0.01529 0.00266
Sr2 -0.00194 0.00219 0.00705
Sn1 -0.00101 -0.00171 0.00509

O5 moved by -0.00023 -0.01500 -0.00001
B1 -0.04871 -0.14668 -0.06247
B2 -0.01837 -0.00168 0.00621
B3 0.01203 -0.18377 -0.00597
B4 -0.00661 -0.00794 0.01642
B5 -0.00129 -0.00526 0.00443
B6 -0.00444 0.03837 -0.00983
B7 -0.00120 0.00666 -0.00366
B8 0.01463 -0.00252 0.01434
B9 -0.00242 0.00494 -0.00568
B10 0.00287 0.00252 0.01322
B11 0.00133 -0.00292 0.00461
B12 0.00310 0.03842 0.01310
O1 -0.06653 -0.09179 -0.00042
O2 0.02574 -0.05951 -0.04160
O3 -0.01353 0.00201 -0.02881
O4 -0.00098 0.00146 -0.00642
O5 0.08076 0.65590 0.15119
O6 0.00383 0.00601 -0.00119
O7 -0.00593 0.00554 -0.00486
O8 0.00282 0.00480 -0.00315
O9 -0.00181 0.00282 -0.00901
O10 0.00560 -0.00310 -0.00728
O11 0.00830 -0.03951 -0.04869
O12 -0.00064 0.00033 0.00076
O13 0.01324 -0.02170 0.00479
O14 0.04936 -0.06847 0.01145
O15 -0.00442 -0.00504 -0.00022
O16 -0.04955 -0.09323 0.01687
O17 0.00325 -0.00947 0.00131
O18 -0.00248 -0.01007 -0.00079
O19 -0.00098 0.00107 -0.00112
O20 -0.00073 -0.00231 0.00073
O21 0.00507 -0.00187 -0.00138
Sr1 0.00243 -0.01367 -0.00312
Sr2 -0.00194 -0.00141 -0.00901
Sn1 -0.00182 0.00107 -0.00475

O5 moved by 0.00477 0.00293 0.01392
B1 0.06732 0.07960 0.11537
B2 0.01509 -0.00544 -0.00690
B3 0.02307 0.04820 0.06717
B4 0.00451 0.00100 -0.01121
B5 -0.00315 0.00098 -0.00888
B6 0.00380 -0.01442 0.01483
B7 0.00018 0.00068 0.00096
B8 -0.00582 -0.00391 -0.01755
B9 -0.00389 -0.00067 -0.00002
B10 0.00452 -0.00921 -0.02250
B11 -0.00448 0.00556 -0.01091
B12 -0.00265 -0.01033 0.00309
O1 0.01969 0.02849 -0.01490
O2 -0.01819 0.04119 0.01577
O3 0.04574 0.02712 0.06982
O4 -0.00189 0.00176 0.01224
O5 -0.16282 -0.28062 -0.27407
O6 -0.00381 0.00035 0.00533
O7 0.01562 0.00296 0.02058
O8 -0.00274 -0.00364 0.00452
O9 0.00179 -0.00169 0.01269
O10 -0.00027 -0.00105 0.00980
O11 -0.00999 0.04854 0.03878
O12 0.00018 0.00048 0.00120
O13 0.00519 -0.00677 -0.00602
O14 0.00431 -0.01359 -0.00913
O15 0.00347 0.00191 0.00542
O16 0.01215 0.03358 -0.01853
O17 0.00105 0.00396 -0.00538
O18 0.00171 0.00319 -0.00387
O19 0.00034 -0.00057 0.00129
O20 0.00086 0.00654 0.00549
O21 -0.00247 0.00224 0.00729
Sr1 -0.01011 0.00605 0.01251
Sr2 0.00180 0.00445 -0.00374
Sn1 -0.00009 0.00305 -0.01053

O5 moved by -0.00477 -0.00293 -0.01392
B1 -0.07676 -0.09352 -0.12314
B2 -0.01540 0.00191 0.00570
B3 -0.02446 -0.04644 -0.07056
B4 -0.00402 -0.00149 0.01262
B5 -0.00030 -0.00558 0.00900
B6 -0.00455 0.01265 -0.01299
B7 0.00238 0.00501 -0.00097
B8 0.00878 0.00427 0.01750
B9 0.00073 0.00095 0.00059
B10 -0.00267 0.00659 0.02631
B11 0.00345 -0.00603 0.01037
B12 0.00805 0.00970 -0.00259
O1 -0.02114 -0.03188 0.01591
O2 0.02076 -0.04200 -0.01749
O3 -0.04367 -0.03205 -0.07579
O4 0.00071 0.00016 -0.01146
O5 0.16987 0.29675 0.28112
O6 0.00537 0.00279 -0.00335
O7 -0.01455 -0.00103 -0.01653
O8 0.00312 0.00246 -0.00579
O9 -0.00130 0.00270 -0.01486
O10 0.00559 -0.00176 -0.01022
O11 0.00897 -0.04628 -0.03543
O12 -0.00220 0.00047 -0.00166
O13 -0.00093 0.00351 0.00272
O14 -0.00367 0.01574 0.01309
O15 -0.00511 -0.00494 -0.00526
O16 -0.01223 -0.03135 0.01941
O17 -0.00008 -0.00387 0.00373
O18 -0.00306 -0.00278 0.00187
O19 -0.00024 0.00313 -0.00512
O20 -0.00283 -0.00462 -0.00386
O21 0.00369 -0.00108 -0.00251
Sr1 0.00620 -0.00468 -0.01306
Sr2 -0.00568 -0.00362 0.00201
Sn1 -0.00280 -0.00383 0.01072

O6 moved by 0.01500 -0.00001 -0.00001
B1 -0.00044 0.00230 0.00584
B2 0.09034 0.04596 -0.00719
B3 -0.00501 0.00309 0.01555
B4 0.01218 -0.00225 0.00580
B5 -0.00707 -0.00024 -0.00962
B6 -0.00089 -0.00410 0.00076
B7 -0.00103 0.00150 0.00001
B8 -0.02909 0.02716 -0.00477
B9 -0.00677 -0.00968 -0.01014
B10 -0.01379 0.00161 0.00410
B11 0.14658 0.02886 -0.03982
B12 0.00726 -0.00238 -0.00206
O1 -0.00351 -0.00293 -0.00133
O2 -0.00002 0.00066 -0.00368
O3 0.00374 -0.00318 -0.00643
O4 0.01966 0.00384 -0.03880
O5 0.00415 -0.00278 -0.00637
O6 -0.43357 -0.17940 0.10050
O7 0.10579 -0.00539 0.00010
O8 -0.00171 -0.00237 0.00151
O9 0.01202 -0.00251 -0.00094
O10 -0.00273 0.02065 0.01393
O11 0.07459 0.04847 -0.02149
O12 0.00056 0.00073 0.00130
O13 0.00539 0.00094 0.00090
O14 -0.00207 0.00294 -0.00179
O15 0.00909 -0.00032 0.00191
O16 0.00503 0.00254 -0.00345
O17 -0.01230 -0.00987 0.00939
O18 -0.00093 0.00098 -0.00115
O19 0.01341 0.05082 -0.00772
O20 0.00319 0.00367 -0.00012
O21 -0.00202 0.00090 0.00520
Sr1 0.00145 0.00120 -0.00517
Sr2 0.01034 -0.01841 -0.00014
Sn1 -0.00180 -0.00303 0.00540

O6 moved by -0.01500 0.00001 0.00001
B1 -0.00260 -0.00188 -0.00622
B2 -0.09045 -0.04696 0.00581
B3 0.00362 -0.00254 -0.01909
B4 -0.01174 0.00177 -0.00451
B5 0.00379 -0.00445 0.00989
B6 0.00015 0.00197 0.00140
B7 0.00361 0.00418 0.00007
B8 0.03210 -0.02712 0.00449
B9 0.00338 0.01013 0.01086
B10 0.01576 -0.00433 -0.00056
B11 -0.16314 -0.03887 0.04762
B12 -0.00160 0.00153 0.00215
O1 0.00200 -0.00053 0.00203
O2 0.00205 -0.00041 0.00233
O3 0.00020 -0.00068 0.00278
O4 -0.02086 -0.00194 0.04032
O5 -0.00490 0.00351 0.00530
O6 0.45217 0.19151 -0.10689
O7 -0.10880 0.00710 0.00345
O8 0.00209 0.00121 -0.00279
O9 -0.01148 0.00360 -0.00087
O10 0.00757 -0.02390 -0.01463
O11 -0.07388 -0.04562 0.02341
O12 -0.00262 0.00018 -0.00186
O13 -0.00096 -0.00424 -0.00413
O14 0.00215 -0.00006 0.00560
O15 -0.01072 -0.00270 -0.00169
O16 -0.00454 0.00058 0.00443
O17 0.01365 0.00916 -0.01071
O18 -0.00047 -0.00049 -0.00090
O19 -0.01340 -0.04933 0.00410
O20 -0.00515 -0.00166 0.00180
O21 0.00319 0.00028 -0.00041
Sr1 -0.00565 0.00022 0.00465
Sr2 -0.01338 0.01845 -0.00200
Sn1 -0.00110 0.00233 -0.00520

O6 moved by 0.00023 0.01500 0.00001
B1 0.00000 0.00039 -0.00002
B2 0.05200 0.21616 0.00874
B3 -0.00356 0.00756 0.01116
B4 0.00390 0.00346 0.00666
B5 -0.01306 0.00746 -0.01829
B6 0.00118 -0.00524 0.00122
B7 0.00303 -0.00181 0.00361
B8 -0.01352 0.00877 -0.00912
B9 0.00860 -0.03090 -0.02776
B10 -0.00567 0.00030 0.00204
B11 0.03300 0.09095 -0.01397
B12 -0.00670 -0.00680 0.01675
O1 0.00305 0.00799 0.00124
O2 0.00034 0.00035 -0.00202
O3 0.00352 -0.00248 -0.00398
O4 0.00780 -0.00803 -0.00950
O5 -0.00127 -0.00418 -0.00060
O6 -0.19658 -0.54025 0.05833
O7 0.01223 -0.02278 0.00315
O8 -0.00159 -0.00497 0.00328
O9 0.00653 -0.00419 0.00056
O10 0.02929 0.05479 0.03934
O11 0.05594 0.02135 -0.01418
O12 0.00255 0.00322 0.00469
O13 -0.00092 0.00430 0.00353
O14 0.00187 0.00121 -0.00301
O15 0.00516 0.01205 0.00360
O16 0.00279 0.00211 -0.00335
O17 -0.01929 0.07191 -0.03615
O18 -0.00207 0.00227 -0.00552
O19 0.05222 0.09566 -0.01274
O20 -0.00054 0.00260 -0.00164
O21 -0.00240 0.00452 -0.00435
Sr1 -0.00271 0.00624 -0.00463
Sr2 -0.01411 0.01324 -0.00403
Sn1 -0.00101 -0.00726 0.00698

O6 moved by -0.00023 -0.01500 -0.00001
B1 -0.00310 -0.00011 -0.00025
B2 -0.04126 -0.19320 -0.01072
B3 0.00202 -0.00682 -0.01459
B4 -0.00314 -0.00398 -0.00511
B5 0.00942 -0.01170 0.01811
B6 -0.00181 0.00308 0.00101
B7 -0.00049 0.00740 -0.00341
B8 0.01611 -0.00777 0.00880
B9 -0.01160 0.03088 0.02797
B10 0.00732 -0.00305 0.00165
B11 -0.03836 -0.09305 0.01531
B12 0.01207 0.00590 -0.01614
O1 -0.00437 -0.01131 -0.00071
O2 0.00165 -0.00004 0.00053
O3 0.00047 -0.00141 0.00015
O4 -0.00845 0.01011 0.00958
O5 0.00048 0.00488 -0.00034
O6 0.18837 0.51734 -0.05697
O7 -0.01016 0.02447 0.00043
O8 0.00192 0.00368 -0.00449
O9 -0.00590 0.00497 -0.00260
O10 -0.02324 -0.05625 -0.03849
O11 -0.05489 -0.01992 0.01656
O12 -0.00450 -0.00229 -0.00511
O13 0.00517 -0.00745 -0.00678
O14 -0.00168 0.00159 0.00672
O15 -0.00687 -0.01524 -0.00330
O16 -0.00228 0.00098 0.00429
O17 0.01965 -0.06961 0.03326
O18 0.00062 -0.00175 0.00329
O19 -0.05368 -0.09492 0.00979
O20 -0.00134 -0.00045 0.00325
O21 0.00351 -0.00324 0.00913
Sr1 -0.00138 -0.00474 0.00403
Sr2 0.01154 -0.01348 0.00193
Sn1 -0.00181 0.00650 -0.00679

O6 moved by 0.00477 0.00293 0.01392
B1 -0.00021 -0.00122 -0.00850
B2 0.02719 0.05265 0.06672
B3 0.00165 0.00425 0.00150
B4 -0.00121 0.00033 -0.01139
B5 -0.01051 0.00057 -0.01486
B6 -0.00091 -0.00007 -0.00302
B7 -0.00195 0.00224 -0.00644
B8 -0.00665 0.00961 0.00905
B9 -0.00785 -0.00241 0.00333
B10 0.01038 -0.00277 -0.00255
B11 0.01764 0.01751 0.05858
B12 0.00173 -0.00022 -0.00465
O1 -0.00328 0.00011 0.00416
O2 0.00020 -0.00034 0.00506
O3 0.00064 -0.00005 0.00650
O4 -0.03920 -0.00566 0.03271
O5 -0.00255 0.00058 0.00272
O6 -0.08067 -0.10878 -0.13055
O7 0.04437 -0.00480 -0.01343
O8 0.00173 -0.00003 0.00795
O9 0.00756 0.00013 -0.00314
O10 0.02157 0.05414 0.01585
O11 0.00666 0.00148 -0.01379
O12 0.00184 0.00101 0.00543
O13 0.00460 -0.00048 -0.00080
O14 -0.00192 -0.00005 0.00507
O15 0.00195 0.00011 -0.00359
O16 0.00150 -0.00040 0.00099
O17 0.00176 -0.02538 -0.00204
O18 0.00059 0.00051 0.00389
O19 0.00875 0.01857 -0.02030
O20 -0.00284 -0.00078 0.00217
O21 0.00238 -0.00367 0.00993
Sr1 -0.00479 -0.00033 -0.01065
Sr2 -0.00122 -0.00397 0.00848
Sn1 0.00107 -0.00241 -0.00037

O6 moved by -0.00477 -0.00293 -0.01392
B1 -0.00289 0.00161 0.00819
B2 -0.02729 -0.05574 -0.06968
B3 -0.00315 -0.00374 -0.00521
B4 0.00192 -0.00075 0.01274
B5 0.00701 -0.00514 0.01502
B6 0.00021 -0.00208 0.00514
B7 0.00445 0.00340 0.00657
B8 0.00949 -0.00911 -0.00910
B9 0.00460 0.00265 -0.00294
B10 -0.00852 0.00001 0.00621
B11 -0.01735 -0.01804 -0.06026
B12 0.00389 -0.00067 0.00481
O1 0.00185 -0.00363 -0.00351
O2 0.00180 0.00060 -0.00647
O3 0.00334 -0.00382 -0.01026
O4 0.03741 0.00745 -0.03160
O5 0.00183 0.00017 -0.00371
O6 0.08128 0.11041 0.13444
O7 -0.04370 0.00670 0.01734
O8 -0.00141 -0.00120 -0.00929
O9 -0.00690 0.00087 0.00114
O10 -0.01598 -0.05575 -0.01610
O11 -0.00743 -0.00039 0.01664
O12 -0.00383 -0.00008 -0.00596
O13 -0.00021 -0.00280 -0.00233
O14 0.00210 0.00296 -0.00131
O15 -0.00358 -0.00316 0.00376
O16 -0.00106 0.00355 0.00006
O17 -0.00071 0.02537 0.00081
O18 -0.00200 -0.00001 -0.00596
O19 -0.00858 -0.01580 0.01678
O20 0.00090 0.00282 -0.00054
O21 -0.00121 0.00476 -0.00502
Sr1 0.00046 0.00174 0.00966
Sr2 -0.00274 0.00518 -0.01076
Sn1 -0.00395 0.00167 0.00071

O7 moved by 0.01500 -0.00001 -0.00001
B1 -0.00285 -0.00551 -0.00304
B2 -0.02891 -0.03156 0.01039
B3 -0.00249 0.00143 -0.01737
B4 -0.01050 -0.00035 -0.00620
B5 -0.01770 0.00614 0.00267
B6 0.00035 0.00266 0.00184
B7 -0.00117 0.00461 -0.00010
B8 0.11771 -0.07349 -0.02684
B9 0.00815 0.01355 0.00743
B10 0.02065 -0.00866 0.00729
B11 0.16382 -0.03929 0.06228
B12 -0.00076 0.00016 0.00248
O1 0.00204 -0.00130 0.00014
O2 0.00156 -0.00018 0.00263
O3 -0.00017 -0.00066 -0.00142
O4 0.00785 -0.00129 0.03833
O5 0.00701 0.00642 0.01183
O6 0.10982 0.01113 0.00991
O7 -0.49307 0.23820 -0.06082
O8 0.00649 0.00166 -0.00358
O9 0.03012 -0.02775 -0.05447
O10 0.00976 0.00140 0.00042
O11 0.06885 -0.04000 0.01019
O12 -0.00012 -0.00428 -0.00277
O13 -0.00160 -0.00437 -0.00478
O14 0.00353 0.00062 0.00448
O15 -0.01920 -0.00658 0.00074
O16 -0.00280 -0.00164 0.00410
O17 0.00691 0.00184 -0.00470
O18 -0.00018 -0.00066 -0.00166
O19 0.01612 -0.05010 0.00963
O20 -0.00345 0.00272 -0.00070
O21 0.00386 -0.00121 0.00385
Sr1 0.00415 -0.00052 0.00216
Sr2 -0.00739 0.00388 0.00027
Sn1 0.00362 0.00293 -0.00460

O7 moved by -0.01500 0.00001 0.00001
B1 -0.00027 0.00588 0.00273
B2 0.02865 0.02768 -0.01165
B3 0.00086 -0.00086 0.01385
B4 0.01116 -0.00014 0.00753
B5 0.01412 -0.01060 -0.00260
B6 -0.00104 -0.00476 0.00026
B7 0.00368 0.00104 0.00022
B8 -0.11810 0.08126 0.02962
B9 -0.01100 -0.01313 -0.00707
B10 -0.01868 0.00591 -0.00359
B11 -0.14935 0.03044 -0.05282
B12 0.00633 -0.00104 -0.00213
O1 -0.00347 -0.00213 0.00046
O2 0.00046 0.00043 -0.00402
O3 0.00411 -0.00320 -0.00229
O4 -0.00947 0.00324 -0.03735
O5 -0.00777 -0.00573 -0.01304
O6 -0.10480 -0.00797 -0.00753
O7 0.47995 -0.23500 0.05053
O8 -0.00615 -0.00290 0.00231
O9 -0.02947 0.02910 0.05329
O10 -0.00439 -0.00416 -0.00070
O11 -0.07085 0.04276 -0.00793
O12 -0.00187 0.00523 0.00227
O13 0.00591 0.00119 0.00168
O14 -0.00335 0.00224 -0.00076
O15 0.01760 0.00244 -0.00090
O16 0.00333 0.00472 -0.00302
O17 -0.00606 -0.00162 0.00307
O18 -0.00126 0.00116 -0.00045
O19 -0.01606 0.05167 -0.01303
O20 0.00151 -0.00068 0.00233
O21 -0.00272 0.00240 0.00099
Sr1 -0.00805 0.00193 -0.00278
Sr2 0.00294 -0.00319 -0.00244
Sn1 -0.00641 -0.00363 0.00496

O7 moved by 0.00023 0.01500 0.00001
B1 -0.00164 0.00038 -0.00160
B2 0.01079 0.00430 -0.00947
B3 0.00063 0.00652 0.00980
B4 0.00397 -0.00019 0.00336
B5 0.00611 -0.00773 -0.00265
B6 -0.00240 -0.00760 -0.00276
B7 0.00131 0.00026 0.00082
B8 -0.07860 0.18575 0.05931
B9 -0.01951 -0.03567 0.00244
B10 -0.00798 0.00695 0.00042
B11 -0.02922 0.08877 -0.01362
B12 0.00360 -0.00432 0.00194
O1 -0.00047 0.00041 0.00165
O2 0.00090 0.00107 -0.00070
O3 0.00399 -0.00216 0.00001
O4 -0.00438 -0.00804 -0.00875
O5 0.00236 -0.00428 0.00205
O6 -0.00447 -0.02188 0.00199
O7 0.23497 -0.41296 -0.06476
O8 -0.00426 -0.00230 0.00124
O9 -0.01947 0.00137 0.02968
O10 -0.00045 0.00156 0.00045
O11 -0.04681 0.01900 -0.00726
O12 -0.00145 0.00283 0.00157
O13 0.00389 0.01258 0.00500
O14 -0.00183 0.00148 -0.00037
O15 0.00097 0.08503 0.02504
O16 0.00078 0.00632 -0.00495
O17 -0.00010 0.00743 -0.00057
O18 -0.00077 0.00172 -0.00091
O19 -0.04171 0.07157 -0.02014
O20 0.00015 0.00171 -0.00144
O21 0.00015 0.00093 0.00025
Sr1 -0.00276 0.00672 -0.00321
Sr2 0.00096 0.00041 -0.00097
Sn1 -0.00723 -0.00797 -0.00286

O7 moved by -0.00023 -0.01500 -0.00001
B1 -0.00146 -0.00008 0.00129
B2 -0.01088 -0.00742 0.00797
B3 -0.00213 -0.00582 -0.01327
B4 -0.00318 -0.00035 -0.00192
B5 -0.00965 0.00330 0.00272
B6 0.00173 0.00541 0.00503
B7 0.00127 0.00540 -0.00067
B8 0.06902 -0.17009 -0.05235
B9 0.01612 0.03574 -0.00182
B10 0.00972 -0.00972 0.00327
B11 0.03084 -0.08993 0.01421
B12 0.00195 0.00340 -0.00159
O1 -0.00094 -0.00378 -0.00104
O2 0.00108 -0.00075 -0.00079
O3 -0.00001 -0.00170 -0.00373
O4 0.00274 0.01011 0.00892
O5 -0.00300 0.00504 -0.00291
O6 0.00476 0.02487 -0.00007
O7 -0.22267 0.39953 0.05947
O8 0.00460 0.00106 -0.00249
O9 0.02018 -0.00102 -0.03169
O10 0.00580 -0.00444 -0.00080
O11 0.04479 -0.01753 0.00986
O12 -0.00058 -0.00196 -0.00209
O13 0.00047 -0.01608 -0.00848
O14 0.00196 0.00137 0.00411
O15 -0.00272 -0.08552 -0.02382
O16 -0.00034 -0.00321 0.00585
O17 0.00114 -0.00729 -0.00105
O18 -0.00064 -0.00122 -0.00123
O19 0.04327 -0.07019 0.01698
O20 -0.00208 0.00038 0.00312
O21 0.00097 0.00032 0.00454
Sr1 -0.00132 -0.00523 0.00272
Sr2 -0.00511 0.00019 -0.00118
Sn1 0.00431 0.00723 0.00292

O7 moved by 0.00477 0.00293 0.01392
B1 -0.00367 -0.00809 -0.01032
B2 -0.01106 -0.00981 0.01061
B3 -0.00755 0.00546 -0.00770
B4 -0.01713 0.00368 -0.01168
B5 0.00764 -0.01254 -0.00117
B6 -0.00012 0.00565 -0.00521
B7 0.00232 0.00353 -0.00565
B8 -0.00123 0.06413 0.09921
B9 -0.00216 0.00001 0.01462
B10 0.01094 0.00002 -0.01306
B11 0.09886 -0.01150 0.11554
B12 0.00106 0.00023 -0.00081
O1 0.00023 -0.00062 0.00181
O2 0.00276 -0.00273 0.00983
O3 0.00199 0.00085 0.00972
O4 0.04375 -0.00864 0.07135
O5 0.01400 0.00723 0.01696
O6 0.03211 0.00129 -0.01129
O7 -0.16372 -0.05829 -0.31310
O8 0.00137 0.00215 0.00635
O9 -0.04392 0.02800 0.03305
O10 0.00243 0.00062 -0.00573
O11 0.03597 -0.02377 -0.00558
O12 -0.00136 0.00301 0.00340
O13 0.00077 0.00562 -0.00102
O14 0.00205 -0.00068 0.00445
O15 -0.00610 0.02876 -0.00540
O16 0.00197 -0.00550 0.00897
O17 0.00272 -0.00174 -0.00498
O18 -0.00146 0.00001 0.00347
O19 0.00332 -0.01048 -0.01401
O20 -0.00404 -0.00246 0.00410
O21 0.00365 -0.00236 0.00400
Sr1 0.00089 -0.00063 -0.00248
Sr2 -0.00482 0.00010 0.00808
Sn1 -0.00245 -0.00055 -0.00633

O7 moved by -0.00477 -0.00293 -0.01392
B1 0.00061 0.00852 0.00996
B2 0.01067 0.00630 -0.01186
B3 0.00604 -0.00496 0.00389
B4 0.01744 -0.00410 0.01299
B5 -0.01125 0.00800 0.00139
B6 -0.00062 -0.00779 0.00731
B7 0.00020 0.00214 0.00578
B8 0.00341 -0.06328 -0.10066
B9 -0.00097 0.00034 -0.01430
B10 -0.00871 -0.00285 0.01684
B11 -0.09123 0.00630 -0.11385
B12 0.00449 -0.00109 0.00104
O1 -0.00168 -0.00285 -0.00113
O2 -0.00071 0.00295 -0.01111
O3 0.00192 -0.00472 -0.01351
O4 -0.04353 0.01023 -0.06786
O5 -0.01520 -0.00659 -0.01842
O6 -0.03051 0.00183 0.01307
O7 0.15663 0.06466 0.31444
O8 -0.00094 -0.00330 -0.00761
O9 0.04358 -0.02676 -0.03482
O10 0.00293 -0.00342 0.00528
O11 -0.03689 0.02512 0.00849
O12 -0.00063 -0.00211 -0.00396
O13 0.00361 -0.00901 -0.00214
O14 -0.00187 0.00356 -0.00066
O15 0.00428 -0.03188 0.00526
O16 -0.00155 0.00872 -0.00804
O17 -0.00177 0.00183 0.00345
O18 0.00005 0.00048 -0.00556
O19 -0.00337 0.01296 0.01019
O20 0.00205 0.00449 -0.00248
O21 -0.00243 0.00349 0.00078
Sr1 -0.00457 0.00203 0.00139
Sr2 0.00090 0.00089 -0.01029
Sn1 -0.00037 -0.00016 0.00673

O8 moved by 0.01500 -0.00001 -0.00001
B1 -0.01625 0.00806 0.00212
B2 0.00138 -0.00034 0.00201
B3 -0.00298 0.00302 0.00101
B4 0.10407 0.07684 0.00549
B5 0.09720 0.05223 -0.05033
B6 0.01352 -0.00883 0.00873
B7 0.00788 -0.01327 -0.00158
B8 -0.00258 -0.00566 0.01712
B9 -0.00237 -0.00291 0.00095
B10 -0.02702 0.01095 0.00456
B11 0.00241 -0.00074 -0.01857
B12 0.00038 -0.00190 -0.00034
O1 0.00341 -0.00182 -0.00131
O2 0.02541 0.04195 -0.03495
O3 0.01948 -0.00516 0.00241
O4 0.05418 0.02632 0.03843
O5 0.00245 -0.00231 -0.00402
O6 -0.00111 -0.00014 0.00372
O7 0.00665 -0.00363 0.00176
O8 -0.34071 -0.26114 0.08004
O9 0.05322 0.00053 -0.05556
O10 -0.01076 -0.00557 -0.00153
O11 -0.00086 0.00056 -0.00211
O12 0.02818 0.06092 -0.00307
O13 -0.00016 -0.00145 -0.00454
O14 0.00256 0.00187 0.00131
O15 0.00362 0.00382 -0.00059
O16 -0.00204 0.00618 -0.00128
O17 0.00020 0.00133 -0.00180
O18 -0.00326 0.00073 0.00156
O19 -0.00026 0.00463 0.00202
O20 0.01064 0.00404 -0.00130
O21 -0.01845 0.00572 0.00404
Sr1 0.00755 0.00500 0.00605
Sr2 -0.00123 0.00056 0.00145
Sn1 -0.01432 -0.00042 -0.00190

O8 moved by -0.01500 0.00001 0.00001
B1 0.01316 -0.00764 -0.00259
B2 -0.00171 -0.00339 -0.00349
B3 0.00146 -0.00252 -0.00463
B4 -0.10628 -0.08526 -0.00492
B5 -0.09787 -0.05116 0.04514
B6 -0.01434 0.00673 -0.00657
B7 -0.00507 0.01891 0.00174
B8 0.00555 0.00598 -0.01720
B9 -0.00084 0.00320 -0.00049
B10 0.02902 -0.01363 -0.00097
B11 -0.00354 0.00022 0.01809
B12 0.00522 0.00103 0.00063
O1 -0.00486 -0.00163 0.00198
O2 -0.02356 -0.04270 0.03428
O3 -0.01525 0.00129 -0.00601
O4 -0.05647 -0.02526 -0.03871
O5 -0.00320 0.00307 0.00310
O6 0.00268 0.00331 -0.00168
O7 -0.00598 0.00542 0.00170
O8 0.34072 0.26265 -0.07445
O9 -0.05167 0.00046 0.05210
O10 0.01604 0.00243 0.00189
O11 0.00011 0.00066 0.00495
O12 -0.02999 -0.05891 0.00238
O13 0.00453 -0.00181 0.00134
O14 -0.00242 0.00100 0.00246
O15 -0.00525 -0.00685 0.00079
O16 0.00254 -0.00313 0.00229
O17 0.00081 -0.00121 0.00026
O18 0.00181 -0.00020 -0.00369
O19 0.00041 -0.00208 -0.00584
O20 -0.01267 -0.00201 0.00296
O21 0.01972 -0.00374 0.00092
Sr1 -0.01164 -0.00347 -0.00627
Sr2 -0.00252 0.00055 -0.00370
Sn1 0.01134 -0.00035 0.00221

O8 moved by 0.00023 0.01500 0.00001
B1 -0.01431 0.01303 0.00707
B2 0.00344 0.01107 0.01152
B3 -0.00167 0.00226 0.00020
B4 0.06865 0.18012 0.02041
B5 0.05169 0.11487 -0.05595
B6 0.00906 -0.01455 0.01457
B7 0.03097 -0.03284 0.00299
B8 -0.00174 0.00222 0.00113
B9 -0.00016 -0.00397 0.00334
B10 -0.01103 0.00044 0.00264
B11 0.00153 -0.00195 -0.01326
B12 0.00406 -0.00555 0.00395
O1 0.00380 -0.00144 -0.00381
O2 0.04243 0.04093 -0.04258
O3 0.00651 -0.00510 -0.00120
O4 0.03155 0.00448 0.02147
O5 -0.00064 -0.00505 -0.00261
O6 -0.00106 -0.00275 0.00320
O7 0.00266 -0.00086 0.00433
O8 -0.26284 -0.51001 0.08253
O9 0.00442 -0.01170 -0.00141
O10 0.00096 0.01196 -0.05515
O11 0.00231 -0.00232 -0.00336
O12 0.05059 0.08229 -0.00656
O13 -0.00032 -0.00060 -0.00669
O14 0.00027 0.00327 0.00317
O15 -0.00036 -0.00198 -0.00251
O16 -0.00071 0.00984 -0.00064
O17 -0.00203 0.00203 -0.00634
O18 -0.00653 0.00901 -0.00451
O19 0.00070 0.00564 -0.00132
O20 -0.00249 0.01774 0.00018
O21 -0.00363 0.09315 0.02281
Sr1 0.00300 0.00815 0.00389
Sr2 -0.00083 -0.00287 -0.00177
Sn1 -0.00824 -0.00899 0.00025

O8 moved by -0.00023 -0.01500 -0.00001
B1 0.01136 -0.01293 -0.00741
B2 -0.00375 -0.01462 -0.01293
B3 0.00018 -0.00164 -0.00385
B4 -0.08255 -0.20015 -0.02248
B5 -0.04893 -0.11429 0.04877
B6 -0.00987 0.01252 -0.01256
B7 -0.02871 0.03854 -0.00299
B8 0.00468 -0.00165 -0.00153
B9 -0.00302 0.00425 -0.00292
B10 0.01315 -0.00340 0.00103
B11 -0.00245 0.00138 0.01270
B12 0.00145 0.00468 -0.00371
O1 -0.00529 -0.00194 0.00449
O2 -0.04169 -0.04153 0.04241
O3 -0.00274 0.00129 -0.00258
O4 -0.03303 -0.00222 -0.02079
O5 -0.00004 0.00582 0.00156
O6 0.00257 0.00589 -0.00119
O7 -0.00209 0.00271 -0.00072
O8 0.27209 0.52565 -0.07287
O9 -0.00459 0.01260 0.00010
O10 0.00440 -0.01515 0.05429
O11 -0.00299 0.00347 0.00622
O12 -0.05080 -0.08004 0.00572
O13 0.00471 -0.00264 0.00355
O14 -0.00010 -0.00044 0.00063
O15 -0.00134 -0.00117 0.00271
O16 0.00118 -0.00681 0.00172
O17 0.00302 -0.00192 0.00478
O18 0.00519 -0.00858 0.00251
O19 -0.00061 -0.00302 -0.00248
O20 0.00062 -0.01553 0.00143
O21 0.00466 -0.09473 -0.01899
Sr1 -0.00707 -0.00678 -0.00429
Sr2 -0.00300 0.00391 -0.00038
Sn1 0.00542 0.00842 0.00007

O8 moved by 0.00477 0.00293 0.01392
B1 0.00147 0.00185 -0.00075
B2 -0.00267 -0.00956 -0.01732
B3 0.00240 -0.00249 -0.00902
B4 0.05093 0.07826 0.08895
B5 -0.00225 -0.01058 0.10862
B6 -0.00123 -0.00126 -0.00128
B7 0.01190 -0.00595 0.00979
B8 0.00202 0.00174 -0.00797
B9 -0.00430 0.00040 -0.00661
B10 -0.01006 0.00122 0.02278
B11 0.00082 -0.00275 -0.01574
B12 0.00315 0.00024 -0.00500
O1 -0.00076 -0.00353 0.00277
O2 -0.01451 -0.01765 -0.00290
O3 0.00973 -0.00357 -0.00908
O4 0.05170 0.02300 0.01823
O5 -0.00456 0.00089 0.00433
O6 0.00182 0.00376 0.00952
O7 0.00000 0.00092 0.00989
O8 -0.08787 -0.11216 -0.28335
O9 -0.02270 -0.00176 0.00742
O10 -0.00574 -0.03850 0.04805
O11 -0.00278 0.00245 0.00884
O12 0.01635 0.03423 -0.01711
O13 0.00281 -0.00283 0.00365
O14 0.00146 0.00298 0.00197
O15 -0.00180 -0.00404 0.00178
O16 -0.00264 0.00485 0.00298
O17 0.00286 -0.00013 0.00623
O18 0.00003 -0.00323 -0.00233
O19 0.00135 0.00421 0.00194
O20 0.00393 0.00797 -0.00431
O21 -0.00587 0.04189 -0.00525
Sr1 0.01262 0.00890 0.02821
Sr2 0.00050 0.00130 -0.00725
Sn1 -0.00811 -0.00113 0.00934

O8 moved by -0.00477 -0.00293 -0.01392
B1 -0.00458 -0.00147 0.00050
B2 0.00232 0.00589 0.01592
B3 -0.00388 0.00301 0.00538
B4 -0.05236 -0.08307 -0.08569
B5 0.00044 0.00735 -0.10750
B6 0.00053 -0.00091 0.00349
B7 -0.00936 0.01163 -0.00954
B8 0.00092 -0.00130 0.00760
B9 0.00114 -0.00013 0.00697
B10 0.01216 -0.00403 -0.01916
B11 -0.00174 0.00226 0.01509
B12 0.00241 -0.00113 0.00530
O1 -0.00066 0.00008 -0.00214
O2 0.01629 0.01778 0.00159
O3 -0.00570 -0.00030 0.00529
O4 -0.05434 -0.02161 -0.01757
O5 0.00377 -0.00017 -0.00532
O6 -0.00027 -0.00060 -0.00741
O7 0.00055 0.00093 -0.00620
O8 0.08828 0.11279 0.27600
O9 0.02313 0.00276 -0.00899
O10 0.01136 0.03672 -0.04893
O11 0.00208 -0.00126 -0.00596
O12 -0.01822 -0.03306 0.01639
O13 0.00153 -0.00045 -0.00682
O14 -0.00127 -0.00009 0.00176
O15 0.00013 0.00095 -0.00149
O16 0.00307 -0.00167 -0.00196
O17 -0.00187 0.00027 -0.00776
O18 -0.00144 0.00368 0.00018
O19 -0.00125 -0.00163 -0.00567
O20 -0.00591 -0.00599 0.00596
O21 0.00719 -0.04087 0.01035
Sr1 -0.01537 -0.00664 -0.02557
Sr2 -0.00431 -0.00022 0.00496
Sn1 0.00519 0.00044 -0.00904

O9 moved by 0.01500 -0.00001 -0.00001
B1 -0.00995 0.00199 -0.00616
B2 -0.00746 -0.01017 -0.01885
B3 0.00149 -0.00405 -0.00795
B4 -0.02510 -0.01665 -0.01428
B5 0.02151 0.01657 0.02556
B6 -0.00043 0.00080 0.00386
B7 0.00837 0.01113 -0.00067
B8 0.08783 -0.01822 -0.01052
B9 -0.01245 -0.00028 0.00610
B10 0.07420 -0.00703 -0.01327
B11 -0.01732 0.00517 0.00685
B12 0.00400 0.00171 -0.00016
O1 -0.00083 -0.00447 0.00341
O2 0.00524 0.00208 -0.00156
O3 0.00908 -0.00412 0.02959
O4 0.05859 -0.02084 0.01909
O5 0.00051 0.00247 0.00044
O6 0.01245 0.00759 0.00345
O7 0.03002 -0.01950 -0.05178
O8 0.05221 0.00322 -0.04352
O9 -0.35104 0.10218 0.05814
O10 0.05606 -0.03999 0.02016
O11 -0.00620 -0.00157 0.02791
O12 -0.00971 -0.02222 -0.01126
O13 0.00214 -0.00130 -0.00680
O14 0.00060 0.00133 0.00396
O15 0.02077 0.03847 -0.02990
O16 -0.00103 0.00111 0.00080
O17 0.00445 -0.00190 0.00225
O18 -0.00138 -0.00158 -0.00223
O19 0.00514 -0.00231 -0.00259
O20 -0.01222 -0.01959 0.01034
O21 0.00774 0.00171 0.00269
Sr1 -0.00100 0.00029 0.00652
Sr2 0.00365 -0.00001 -0.00509
Sn1 -0.00991 -0.00204 -0.00452

O9 moved by -0.01500 0.00001 0.00001
B1 0.00691 -0.00164 0.00584
B2 0.00699 0.00666 0.01763
B3 -0.00296 0.00455 0.00421
B4 0.02563 0.01622 0.01543
B5 -0.03068 -0.01667 -0.02264
B6 -0.00029 -0.00290 -0.00173
B7 -0.00593 -0.00537 0.00076
B8 -0.08421 0.01895 0.00838
B9 0.00930 0.00066 -0.00575
B10 -0.06924 0.00074 0.02031
B11 0.01652 -0.00571 -0.00726
B12 0.00153 -0.00259 0.00045
O1 -0.00060 0.00103 -0.00275
O2 -0.00325 -0.00184 0.00022
O3 -0.00530 0.00023 -0.03324
O4 -0.05800 0.02190 -0.01785
O5 -0.00126 -0.00171 -0.00140
O6 -0.01106 -0.00448 -0.00155
O7 -0.02958 0.02103 0.05448
O8 -0.05271 -0.00426 0.04342
O9 0.35453 -0.10272 -0.06381
O10 -0.05189 0.03849 -0.02104
O11 0.00558 0.00269 -0.02497
O12 0.00795 0.02273 0.01053
O13 0.00222 -0.00196 0.00359
O14 -0.00043 0.00154 -0.00015
O15 -0.02271 -0.04117 0.02976
O16 0.00148 0.00200 0.00025
O17 -0.00349 0.00202 -0.00383
O18 -0.00001 0.00204 0.00010
O19 -0.00508 0.00488 -0.00124
O20 0.00999 0.02200 -0.00894
O21 -0.00647 -0.00068 0.00219
Sr1 -0.00306 0.00116 -0.00703
Sr2 -0.00755 0.00100 0.00285
Sn1 0.00715 0.00118 0.00477

O9 moved by 0.00023 0.01500 0.00001
B1 0.00001 -0.00212 0.00489
B2 0.00394 0.00983 0.00839
B3 -0.00256 0.00495 0.00344
B4 0.00632 0.00097 0.00857
B5 0.00906 0.04381 -0.02658
B6 0.00087 -0.00206 0.00360
B7 -0.01381 -0.02077 0.00989
B8 -0.01451 0.07418 -0.01564
B9 -0.00782 -0.01049 0.00812
B10 -0.00542 0.04850 0.00889
B11 0.00796 -0.00737 -0.00320
B12 0.00122 -0.00325 0.00342
O1 0.00052 0.00028 -0.00030
O2 -0.00072 0.00110 -0.00337
O3 -0.00097 -0.01014 -0.01118
O4 -0.02584 0.00532 -0.00502
O5 -0.00083 -0.00195 -0.00217
O6 -0.00211 -0.00287 0.00266
O7 -0.02764 0.00241 0.03984
O8 0.00112 -0.01268 -0.00129
O9 0.09735 -0.31508 0.07454
O10 -0.04200 0.01764 -0.01264
O11 -0.00217 -0.00384 -0.01844
O12 -0.00993 0.06188 0.03418
O13 0.00126 0.00127 -0.00583
O14 -0.00042 0.00190 0.00001
O15 0.04439 0.04194 -0.04133
O16 0.00102 0.00140 0.00003
O17 0.00204 0.00034 -0.00602
O18 0.00096 0.00469 -0.00145
O19 0.00062 0.01054 0.00008
O20 -0.01542 0.07440 -0.03529
O21 0.00162 0.00783 -0.00204
Sr1 -0.00177 0.00230 -0.00253
Sr2 -0.00492 -0.01034 -0.00641
Sn1 -0.00138 -0.01454 -0.00981

O9 moved by -0.00023 -0.01500 -0.00001
B1 -0.00305 0.00246 -0.00518
B2 -0.00438 -0.01331 -0.00967
B3 0.00106 -0.00445 -0.00718
B4 -0.00570 -0.00155 -0.00727
B5 -0.01626 -0.04580 0.02799
B6 -0.00152 -0.00008 -0.00146
B7 0.01643 0.02639 -0.00972
B8 0.01723 -0.07343 0.01428
B9 0.00473 0.01074 -0.00774
B10 0.01024 -0.05353 -0.00219
B11 -0.00884 0.00676 0.00266
B12 0.00429 0.00237 -0.00316
O1 -0.00194 -0.00369 0.00091
O2 0.00272 -0.00079 0.00196
O3 0.00478 0.00644 0.00708
O4 0.02469 -0.00320 0.00584
O5 0.00010 0.00270 0.00119
O6 0.00365 0.00601 -0.00062
O7 0.02832 -0.00022 -0.03639
O8 -0.00045 0.01151 -0.00023
O9 -0.09644 0.31514 -0.08036
O10 0.04655 -0.02033 0.01205
O11 0.00157 0.00480 0.02148
O12 0.00735 -0.05999 -0.03364
O13 0.00309 -0.00451 0.00264
O14 0.00062 0.00095 0.00381
O15 -0.04506 -0.04446 0.04058
O16 -0.00058 0.00169 0.00102
O17 -0.00101 -0.00023 0.00443
O18 -0.00240 -0.00413 -0.00057
O19 -0.00053 -0.00789 -0.00387
O20 0.01403 -0.07414 0.03807
O21 -0.00057 -0.00666 0.00689
Sr1 -0.00227 -0.00082 0.00203
Sr2 0.00113 0.01134 0.00425
Sn1 -0.00157 0.01388 0.01011

O9 moved by 0.00477 0.00293 0.01392
B1 -0.01397 0.00545 -0.02127
B2 -0.01294 0.00154 -0.00041
B3 0.00260 -0.01001 -0.02410
B4 0.00009 0.00757 0.00132
B5 0.02263 -0.00766 0.07604
B6 0.00033 0.00244 -0.00727
B7 0.00546 -0.00452 -0.00211
B8 0.01754 -0.00183 0.07038
B9 -0.00088 0.00426 -0.00607
B10 0.00820 0.01205 0.07450
B11 0.00907 -0.00599 0.02313
B12 0.00200 0.00494 -0.00757
O1 -0.00142 -0.00748 0.00997
O2 0.00443 -0.00476 0.00465
O3 0.04733 -0.01577 0.08179
O4 0.01471 -0.00748 -0.01231
O5 0.00334 0.00800 0.01049
O6 0.00381 0.00406 -0.00032
O7 -0.04529 0.02388 0.03713
O8 -0.03308 -0.00177 0.01067
O9 -0.03905 0.04285 -0.40034
O10 0.03270 -0.02493 -0.00706
O11 0.01114 -0.01216 0.05819
O12 -0.01294 0.04308 0.01449
O13 0.00264 -0.00150 0.00393
O14 0.00366 0.00101 0.01028
O15 -0.01686 -0.02014 -0.00198
O16 -0.00304 -0.00016 0.00698
O17 0.00172 -0.00332 0.00457
O18 -0.00130 0.00105 0.00580
O19 -0.00121 0.00126 -0.00678
O20 0.00325 -0.02409 -0.00153
O21 0.00034 0.00168 -0.00146
Sr1 0.00111 -0.00181 -0.01315
Sr2 -0.00390 -0.00555 -0.00170
Sn1 -0.01221 -0.00420 0.01111

O9 moved by -0.00477 -0.00293 -0.01392
B1 0.01082 -0.00499 0.02101
B2 0.01273 -0.00521 -0.00120
B3 -0.00419 0.01062 0.02066
B4 0.00036 -0.00815 0.00009
B5 -0.02723 0.00374 -0.07523
B6 -0.00107 -0.00461 0.00944
B7 -0.00299 0.01030 0.00228
B8 -0.01076 0.00491 -0.07916
B9 -0.00219 -0.00391 0.00639
B10 -0.00244 -0.01904 -0.06652
B11 -0.01005 0.00552 -0.02389
B12 0.00363 -0.00581 0.00789
O1 -0.00003 0.00398 -0.00928
O2 -0.00234 0.00503 -0.00611
O3 -0.04198 0.01138 -0.08292
O4 -0.01608 0.00945 0.01299
O5 -0.00403 -0.00726 -0.01147
O6 -0.00240 -0.00094 0.00235
O7 0.04680 -0.02231 -0.03412
O8 0.03343 0.00052 -0.01236
O9 0.03241 -0.04113 0.40186
O10 -0.02736 0.02229 0.00701
O11 -0.01229 0.01403 -0.05724
O12 0.01059 -0.04172 -0.01501
O13 0.00173 -0.00178 -0.00708
O14 -0.00357 0.00187 -0.00662
O15 0.01473 0.01651 0.00287
O16 0.00356 0.00329 -0.00601
O17 -0.00080 0.00345 -0.00607
O18 -0.00012 -0.00057 -0.00797
O19 0.00130 0.00128 0.00302
O20 -0.00535 0.02635 0.00282
O21 0.00086 -0.00041 0.00623
Sr1 -0.00512 0.00327 0.01277
Sr2 0.00010 0.00666 -0.00062
Sn1 0.00935 0.00336 -0.01079

O10 moved by 0.01500 -0.00001 -0.00001
B1 -0.00091 0.00237 -0.00174
B2 0.07091 -0.00038 0.01511
B3 0.00227 0.00065 0.01117
B4 0.00289 -0.00017 0.00123
B5 0.10441 -0.03197 0.06888
B6 -0.00110 -0.00210 -0.00083
B7 0.00314 -0.01152 -0.00346
B8 -0.01400 -0.00133 0.01130
B9 -0.01315 0.00367 -0.00062
B10 -0.00934 0.00794 -0.01239
B11 -0.00989 0.00019 0.00357
B12 0.00948 0.00266 -0.01083
O1 -0.00332 -0.00417 0.00214
O2 0.00043 -0.00129 0.00020
O3 0.00481 -0.00110 0.00135
O4 0.00660 0.00073 -0.00205
O5 -0.00104 -0.00256 -0.00279
O6 -0.00417 0.02797 0.01749
O7 0.00740 -0.00233 -0.00025
O8 -0.01326 -0.00199 -0.00519
O9 0.05491 -0.04539 0.02269
O10 -0.25419 0.06352 -0.15799
O11 0.01081 -0.01945 -0.05273
O12 0.02219 0.01691 0.04238
O13 0.00486 -0.00219 0.00028
O14 -0.00095 0.00299 -0.00025
O15 0.01369 0.00156 -0.00243
O16 0.00198 0.00292 -0.00251
O17 0.00964 -0.00413 0.04447
O18 -0.00022 0.00239 0.00582
O19 0.00737 -0.00776 -0.00185
O20 0.00591 -0.00580 0.00327
O21 -0.00163 0.00284 0.00252
Sr1 -0.00299 0.00117 -0.00519
Sr2 0.00529 0.00167 0.00138
Sn1 -0.01881 0.00347 0.00784

O10 moved by -0.01500 0.00001 0.00001
B1 -0.00219 -0.00199 0.00135
B2 -0.07126 -0.00227 -0.01526
B3 -0.00382 -0.00013 -0.01500
B4 -0.00243 -0.00040 0.00004
B5 -0.10616 0.02532 -0.06166
B6 0.00042 -0.00002 0.00297
B7 -0.00052 0.01713 0.00357
B8 0.01709 0.00187 -0.01120
B9 0.00985 -0.00344 0.00115
B10 0.01125 -0.01075 0.01584
B11 0.00873 -0.00079 -0.00405
B12 -0.00394 -0.00356 0.01103
O1 0.00189 0.00075 -0.00146
O2 0.00162 0.00158 -0.00159
O3 -0.00084 -0.00276 -0.00502
O4 -0.00779 0.00111 0.00291
O5 0.00030 0.00333 0.00184
O6 0.00613 -0.02458 -0.01534
O7 -0.00675 0.00414 0.00377
O8 0.01354 0.00098 0.00345
O9 -0.05304 0.04488 -0.02413
O10 0.25652 -0.06443 0.14951
O11 -0.01179 0.02056 0.05517
O12 -0.02399 -0.01582 -0.04215
O13 -0.00050 -0.00107 -0.00349
O14 0.00111 -0.00011 0.00410
O15 -0.01549 -0.00458 0.00250
O16 -0.00153 0.00017 0.00359
O17 -0.00857 0.00430 -0.04663
O18 -0.00122 -0.00186 -0.00790
O19 -0.00730 0.01066 -0.00204
O20 -0.00790 0.00783 -0.00159
O21 0.00280 -0.00164 0.00227
Sr1 -0.00106 0.00032 0.00470
Sr2 -0.00897 -0.00049 -0.00360
Sn1 0.01584 -0.00427 -0.00761

O10 moved by 0.00023 0.01500 0.00001
B1 -0.00246 -0.00107 0.00054
B2 -0.00058 0.12617 0.07710
B3 -0.00264 -0.00092 -0.01055
B4 -0.00017 -0.01463 0.00191
B5 -0.02742 0.09983 -0.03747
B6 0.00183 -0.00078 0.00155
B7 -0.00001 -0.00634 -0.00435
B8 0.00775 0.00731 -0.00284
B9 0.00077 0.00094 0.00323
B10 0.00091 -0.00974 0.01132
B11 -0.01617 -0.01585 0.00579
B12 0.00110 -0.00145 0.00063
O1 -0.00072 -0.00045 -0.00074
O2 0.00185 0.00295 -0.00153
O3 0.00120 -0.00332 -0.00389
O4 0.00004 0.00542 -0.00319
O5 -0.00004 0.00206 -0.00063
O6 0.02268 0.05649 0.04062
O7 0.00318 0.00385 0.00237
O8 -0.00401 0.01315 -0.04243
O9 -0.03781 0.01937 -0.01671
O10 0.06201 -0.30641 -0.06834
O11 -0.01635 -0.00040 0.02990
O12 0.01735 -0.00304 0.02919
O13 0.00215 -0.00184 -0.00325
O14 0.00145 0.00075 0.00585
O15 -0.00116 -0.00558 -0.00092
O16 -0.00142 0.00016 0.00367
O17 -0.00304 -0.00941 -0.01299
O18 -0.00155 0.00197 0.00003
O19 -0.00782 0.01997 -0.00736
O20 0.00041 0.00813 -0.00037
O21 -0.00335 0.01325 0.00740
Sr1 -0.00189 0.00209 -0.00252
Sr2 0.00062 -0.00332 0.00208
Sn1 0.00329 0.00068 -0.00313

O10 moved by -0.00023 -0.01500 -0.00001
B1 -0.00064 0.00144 -0.00082
B2 -0.00034 -0.13086 -0.08553
B3 0.00114 0.00145 0.00685
B4 0.00068 0.01403 -0.00064
B5 0.02483 -0.10302 0.03902
B6 -0.00252 -0.00134 0.00065
B7 0.00251 0.01211 0.00450
B8 -0.00474 -0.00696 0.00260
B9 -0.00394 -0.00062 -0.00283
B10 0.00113 0.00698 -0.00768
B11 0.01532 0.01533 -0.00660
B12 0.00445 0.00060 -0.00032
O1 -0.00071 -0.00300 0.00134
O2 0.00018 -0.00267 0.00011
O3 0.00274 -0.00054 0.00014
O4 -0.00130 -0.00350 0.00411
O5 -0.00069 -0.00127 -0.00039
O6 -0.02185 -0.05467 -0.03980
O7 -0.00260 -0.00197 0.00124
O8 0.00444 -0.01402 0.04167
O9 0.03896 -0.01843 0.01487
O10 -0.05732 0.30285 0.07450
O11 0.01567 0.00193 -0.02695
O12 -0.01917 0.00387 -0.02955
O13 0.00220 -0.00143 0.00002
O14 -0.00127 0.00211 -0.00210
O15 -0.00051 0.00249 0.00116
O16 0.00187 0.00295 -0.00267
O17 0.00389 0.00960 0.01133
O18 0.00013 -0.00149 -0.00218
O19 0.00764 -0.01717 0.00349
O20 -0.00235 -0.00612 0.00202
O21 0.00453 -0.01181 -0.00241
Sr1 -0.00215 -0.00062 0.00215
Sr2 -0.00406 0.00512 -0.00466
Sn1 -0.00613 -0.00137 0.00338

O10 moved by 0.00477 0.00293 0.01392
B1 -0.00026 -0.00031 -0.01266
B2 0.03582 0.09887 0.20671
B3 -0.00171 -0.00283 -0.02545
B4 0.01920 0.01449 0.00442
B5 0.09469 -0.03400 0.17953
B6 -0.00114 0.00285 -0.00990
B7 0.00401 -0.02452 -0.01222
B8 0.00731 -0.00338 0.02790
B9 -0.02098 0.01191 0.00572
B10 -0.00701 -0.00096 -0.00355
B11 -0.01779 -0.00501 0.01798
B12 0.01286 0.00475 -0.02769
O1 -0.00456 -0.00657 0.00834
O2 -0.00361 -0.00345 0.00840
O3 0.00543 -0.00393 0.00486
O4 0.00065 -0.00061 -0.01083
O5 -0.00108 0.00639 0.00756
O6 0.01676 0.05616 0.01792
O7 0.00363 0.00100 -0.00451
O8 -0.00654 -0.04967 0.04972
O9 0.02869 -0.02172 -0.00802
O10 -0.21458 -0.09102 -0.66642
O11 -0.04523 0.02725 0.05526
O12 0.05473 0.02936 0.07136
O13 0.00621 -0.00424 0.00388
O14 0.00003 0.00395 0.01467
O15 0.00661 -0.00181 -0.01103
O16 -0.00374 -0.00067 0.01032
O17 0.03350 -0.01126 0.08413
O18 0.00022 0.00196 0.01685
O19 0.00697 -0.00309 -0.00989
O20 0.00140 0.00854 0.00021
O21 -0.00459 0.00694 0.00300
Sr1 -0.00414 -0.00101 -0.01880
Sr2 0.00373 -0.00111 0.01093
Sn1 -0.00546 -0.00325 0.01128

O10 moved by -0.00477 -0.00293 -0.01392
B1 -0.00282 0.00065 0.01239
B2 -0.03867 -0.11937 -0.23402
B3 0.00024 0.00341 0.02181
B4 -0.01853 -0.01498 -0.00298
B5 -0.08600 0.02055 -0.16191
B6 0.00053 -0.00502 0.01208
B7 -0.00146 0.03003 0.01253
B8 -0.00437 0.00377 -0.02831
B9 0.01796 -0.01187 -0.00555
B10 0.00901 -0.00187 0.00730
B11 0.01689 0.00456 -0.01870
B12 -0.00756 -0.00569 0.02821
O1 0.00321 0.00323 -0.00772
O2 0.00558 0.00371 -0.00982
O3 -0.00148 0.00009 -0.00867
O4 -0.00194 0.00260 0.01165
O5 0.00033 -0.00567 -0.00854
O6 -0.01525 -0.05394 -0.01589
O7 -0.00298 0.00074 0.00814
O8 0.00673 0.04755 -0.05058
O9 -0.02847 0.02277 0.00563
O10 0.20917 0.11532 0.67577
O11 0.04560 -0.02645 -0.05280
O12 -0.05479 -0.02777 -0.06987
O13 -0.00192 0.00105 -0.00703
O14 0.00024 -0.00114 -0.01100
O15 -0.00837 -0.00124 0.01132
O16 0.00419 0.00378 -0.00937
O17 -0.03392 0.01176 -0.08872
O18 -0.00169 -0.00139 -0.01910
O19 -0.00676 0.00556 0.00626
O20 -0.00326 -0.00647 0.00138
O21 0.00573 -0.00567 0.00176
Sr1 0.00009 0.00254 0.01834
Sr2 -0.00753 0.00222 -0.01326
Sn1 0.00226 0.00261 -0.01074

O11 moved by 0.01500 -0.00001 -0.00001
B1 0.00205 0.00329 -0.00285
B2 0.07345 0.00061 0.00630
B3 0.08401 -0.00470 0.00521
B4 -0.00209 -0.00124 0.00246
B5 0.01233 -0.01163 0.01020
B6 -0.00765 -0.01534 0.00102
B7 0.00125 0.00390 -0.00043
B8 0.07887 -0.01065 -0.00920
B9 -0.02442 0.00390 0.01962
B10 -0.00295 0.00207 -0.00192
B11 -0.03561 -0.00364 -0.00187
B12 0.00062 0.00927 -0.01028
O1 -0.00335 -0.00704 0.00338
O2 0.00018 0.00285 -0.00144
O3 0.00207 -0.00250 -0.00030
O4 0.00570 0.00073 0.00028
O5 -0.01120 -0.00792 -0.00500
O6 0.07437 0.05532 -0.02792
O7 0.07076 -0.04659 0.02734
O8 -0.00031 0.00205 -0.00362
O9 -0.00573 -0.00129 0.01398
O10 0.01396 -0.01749 -0.04946
O11 -0.48725 0.02595 0.00067
O12 -0.00247 0.00063 -0.00119
O13 0.00966 -0.00185 -0.00219
O14 0.00930 -0.00279 0.04826
O15 0.05317 0.03293 0.03859
O16 0.02519 0.01297 -0.05184
O17 0.05481 -0.02586 0.00118
O18 0.00597 0.00039 0.00114
O19 0.00957 0.00312 -0.00313
O20 -0.00115 -0.00050 0.00217
O21 0.00143 0.00072 0.00140
Sr1 -0.00910 0.00119 -0.00021
Sr2 0.00812 0.00136 -0.00099
Sn1 -0.00355 -0.00225 -0.00939

O11 moved by -0.01500 0.00001 0.00001
B1 -0.00531 -0.00314 0.00240
B2 -0.08943 -0.00337 -0.00040
B3 -0.08577 0.00455 -0.00971
B4 0.00267 0.00078 -0.00124
B5 -0.01581 0.00708 -0.01020
B6 0.00707 0.01340 0.00117
B7 0.00129 0.00175 0.00050
B8 -0.06758 0.00919 0.01588
B9 0.02138 -0.00373 -0.01924
B10 0.00493 -0.00488 0.00544
B11 0.03467 0.00288 0.00124
B12 0.00469 -0.01007 0.01081
O1 0.00202 0.00366 -0.00279
O2 0.00180 -0.00253 0.00012
O3 0.00192 -0.00134 -0.00332
O4 -0.00698 0.00125 0.00066
O5 0.01047 0.00940 0.00445
O6 -0.07410 -0.05329 0.03062
O7 -0.06895 0.04722 -0.02314
O8 0.00065 -0.00328 0.00242
O9 0.00606 0.00227 -0.01601
O10 -0.00865 0.01485 0.04948
O11 0.49554 -0.02294 -0.01300
O12 0.00047 0.00030 0.00073
O13 -0.00543 -0.00136 -0.00115
O14 -0.00882 0.00571 -0.04489
O15 -0.05416 -0.03534 -0.03727
O16 -0.02496 -0.00978 0.05229
O17 -0.05555 0.02681 -0.00311
O18 -0.00740 0.00006 -0.00325
O19 -0.00945 -0.00060 -0.00062
O20 -0.00081 0.00255 -0.00050
O21 -0.00026 0.00047 0.00344
Sr1 0.00508 0.00026 -0.00017
Sr2 -0.01196 -0.00035 -0.00113
Sn1 0.00069 0.00153 0.00947

O11 moved by 0.00023 0.01500 0.00001
B1 -0.01209 -0.01444 -0.00149
B2 0.00266 0.05240 0.00036
B3 -0.00347 0.05084 -0.00944
B4 0.00323 -0.00038 0.00123
B5 -0.01025 0.00550 -0.00586
B6 0.00017 -0.00259 0.00560
B7 0.00125 0.00134 0.00096
B8 -0.00232 0.06036 0.00652
B9 -0.00299 -0.01003 -0.00047
B10 0.00085 -0.00498 0.00309
B11 0.00017 -0.01180 0.00994
B12 0.00288 -0.00106 0.00622
O1 -0.00040 0.00714 -0.00470
O2 -0.00099 0.00494 0.00024
O3 0.00404 -0.00049 -0.00124
O4 -0.00082 0.00140 -0.00393
O5 -0.00003 0.04048 0.04136
O6 0.04861 0.02232 -0.01862
O7 -0.03960 0.01902 -0.01389
O8 0.00013 -0.00347 0.00195
O9 -0.00198 -0.00376 -0.01329
O10 -0.01726 -0.00263 0.03517
O11 0.01610 -0.19849 -0.03032
O12 -0.00051 -0.00007 0.00060
O13 0.00288 0.00278 -0.00423
O14 -0.00199 -0.00779 -0.00414
O15 0.03038 0.00313 0.01940
O16 0.00473 -0.00833 -0.00753
O17 -0.01957 0.00349 -0.00287
O18 -0.00097 0.00061 -0.00270
O19 0.00047 0.01177 -0.00132
O20 -0.00072 0.00370 0.00020
O21 -0.00037 0.00211 0.00197
Sr1 -0.00069 0.00148 -0.00334
Sr2 -0.00173 -0.02226 -0.00079
Sn1 0.00025 -0.00227 -0.00465

O11 moved by -0.00023 -0.01500 -0.00001
B1 0.00900 0.01479 0.00119
B2 -0.00274 -0.05557 -0.00202
B3 0.00220 -0.04994 0.00478
B4 -0.00265 -0.00010 0.00010
B5 0.00674 -0.01002 0.00600
B6 -0.00084 0.00056 -0.00342
B7 0.00128 0.00433 -0.00084
B8 0.00532 -0.05933 -0.00696
B9 -0.00020 0.01034 0.00085
B10 0.00115 0.00216 0.00055
B11 -0.00118 0.01130 -0.01055
B12 0.00265 0.00028 -0.00590
O1 -0.00111 -0.01048 0.00522
O2 0.00302 -0.00472 -0.00165
O3 -0.00012 -0.00336 -0.00255
O4 -0.00045 0.00056 0.00478
O5 -0.00053 -0.04030 -0.04340
O6 -0.04770 -0.01918 0.02089
O7 0.04097 -0.01737 0.01767
O8 0.00025 0.00226 -0.00322
O9 0.00244 0.00488 0.01111
O10 0.02244 -0.00041 -0.03535
O11 -0.01737 0.19901 0.03512
O12 -0.00150 0.00098 -0.00111
O13 0.00156 -0.00602 0.00099
O14 0.00226 0.01056 0.00807
O15 -0.03175 -0.00629 -0.01907
O16 -0.00441 0.01137 0.00871
O17 0.02035 -0.00342 0.00125
O18 -0.00045 -0.00014 0.00059
O19 -0.00037 -0.00916 -0.00245
O20 -0.00123 -0.00165 0.00146
O21 0.00153 -0.00092 0.00285
Sr1 -0.00337 -0.00004 0.00290
Sr2 -0.00203 0.02348 -0.00149
Sn1 -0.00311 0.00155 0.00492

O11 moved by 0.00477 0.00293 0.01392
B1 -0.01244 -0.01075 -0.01292
B2 0.02900 0.00878 0.09151
B3 0.03717 -0.00462 0.00817
B4 0.00254 0.00314 -0.00786
B5 -0.00034 -0.00517 -0.02122
B6 0.00367 0.01327 0.00310
B7 0.00231 0.00126 -0.01066
B8 0.01726 0.00733 0.08336
B9 -0.01282 -0.00314 0.02591
B10 -0.01196 0.01011 -0.01307
B11 -0.01110 0.00148 -0.00559
B12 -0.00967 0.01580 0.00643
O1 0.00142 -0.00481 -0.00042
O2 -0.00044 0.00124 0.00740
O3 0.00878 -0.00172 0.01443
O4 0.00360 -0.00038 0.00319
O5 -0.00292 0.05228 0.03297
O6 0.01313 0.00907 -0.01726
O7 0.02286 -0.01845 -0.00163
O8 -0.00327 -0.00471 0.00835
O9 0.02281 -0.02021 0.05551
O10 -0.04821 0.02059 0.05673
O11 -0.15112 -0.05822 -0.41630
O12 0.00034 0.00627 0.00886
O13 0.00209 -0.00417 -0.01101
O14 0.03668 -0.01097 0.07774
O15 0.06032 0.03157 0.02238
O16 -0.03232 -0.00841 0.03158
O17 0.03011 -0.01251 -0.01649
O18 0.00070 -0.00346 0.00398
O19 0.00309 0.00327 -0.00380
O20 -0.00178 -0.00180 0.00576
O21 0.00002 0.00077 0.00616
Sr1 -0.00267 -0.00311 0.00013
Sr2 0.00102 -0.00347 0.00952
Sn1 0.00217 -0.00619 -0.02492

O11 moved by -0.00477 -0.00293 -0.01392
B1 0.00940 0.01114 0.01258
B2 -0.02955 -0.01282 -0.09318
B3 -0.03779 0.00251 -0.02364
B4 -0.00198 -0.00362 0.00922
B5 -0.00286 0.00048 0.02151
B6 -0.00439 -0.01543 -0.00097
B7 0.00029 0.00440 0.01080
B8 -0.00533 -0.00888 -0.07652
B9 0.00950 0.00342 -0.02531
B10 0.01371 -0.01277 0.01669
B11 0.00988 -0.00215 0.00514
B12 0.01530 -0.01672 -0.00647
O1 -0.00288 0.00134 0.00115
O2 0.00247 -0.00102 -0.00883
O3 -0.00478 -0.00215 -0.01807
O4 -0.00479 0.00233 -0.00242
O5 0.00245 -0.05239 -0.03451
O6 -0.01078 -0.00536 0.01917
O7 -0.02216 0.02010 0.00507
O8 0.00360 0.00353 -0.00965
O9 -0.02173 0.02049 -0.05574
O10 0.05245 -0.02299 -0.05683
O11 0.13960 0.06446 0.42498
O12 -0.00241 -0.00535 -0.00942
O13 0.00229 0.00088 0.00785
O14 -0.03777 0.01414 -0.07639
O15 -0.06071 -0.03404 -0.02196
O16 0.03318 0.01156 -0.03077
O17 -0.02887 0.01262 0.01514
O18 -0.00214 0.00399 -0.00605
O19 -0.00289 -0.00056 -0.00002
O20 -0.00016 0.00379 -0.00413
O21 0.00113 0.00043 -0.00138
Sr1 -0.00142 0.00460 -0.00063
Sr2 -0.00472 0.00457 -0.01169
Sn1 -0.00510 0.00545 0.02529

O12 moved by 0.01500 -0.00001 -0.00001
B1 -0.00561 0.00163 -0.00364
B2 0.00225 -0.00617 -0.00994
B3 -0.00553 0.00142 -0.00407
B4 -0.01776 -0.00581 0.00475
B5 0.08479 0.01286 0.02018
B6 -0.00109 -0.00010 0.00366
B7 0.07208 0.00226 0.00732
B8 0.00277 0.00266 0.00272
B9 -0.00376 -0.00026 0.00399
B10 -0.00406 -0.00944 0.00477
B11 -0.00337 -0.00324 -0.00030
B12 0.00848 -0.00430 -0.00133
O1 -0.00160 -0.00168 0.00103
O2 0.00627 0.00200 -0.00351
O3 0.00796 -0.00687 0.00262
O4 0.00795 0.00147 0.00076
O5 0.00121 -0.00003 0.00033
O6 0.00235 0.00506 0.00280
O7 0.00119 0.00045 0.00119
O8 0.02923 0.04919 -0.00252
O9 -0.00852 -0.00808 -0.00895
O10 0.02580 0.01631 0.04671
O11 -0.00182 0.00109 0.00328
O12 -0.22149 -0.06445 -0.08451
O13 0.00197 -0.00125 -0.00329
O14 0.00591 0.00363 0.01148
O15 0.00165 -0.00209 -0.00301
O16 0.00488 0.00148 0.00046
O17 0.00175 -0.00069 0.00211
O18 -0.01085 -0.00321 -0.00465
O19 0.00217 0.00389 -0.00605
O20 0.01510 0.05291 -0.00496
O21 0.02649 -0.04049 0.00882
Sr1 0.00205 -0.00046 0.00467
Sr2 0.00176 0.00083 -0.00143
Sn1 -0.03063 -0.00054 0.00853

O12 moved by -0.01500 0.00001 0.00001
B1 0.00256 -0.00125 0.00330
B2 -0.00248 0.00261 0.00857
B3 0.00407 -0.00086 0.00045
B4 0.01833 0.00539 -0.00339
B5 -0.08819 -0.02108 -0.02222
B6 0.00021 -0.00209 -0.00145
B7 -0.06790 0.00275 -0.00706
B8 0.00016 -0.00218 -0.00294
B9 0.00058 0.00051 -0.00349
B10 0.00602 0.00678 -0.00117
B11 0.00241 0.00268 -0.00034
B12 -0.00279 0.00336 0.00174
O1 0.00012 -0.00176 -0.00040
O2 -0.00423 -0.00173 0.00212
O3 -0.00396 0.00286 -0.00631
O4 -0.00921 0.00048 0.00010
O5 -0.00197 0.00075 -0.00132
O6 -0.00083 -0.00194 -0.00075
O7 -0.00056 0.00135 0.00239
O8 -0.02894 -0.05122 0.00131
O9 0.00912 0.00901 0.00684
O10 -0.02039 -0.01941 -0.04784
O11 0.00112 0.00006 -0.00047
O12 0.21606 0.07003 0.08755
O13 0.00242 -0.00199 0.00003
O14 -0.00572 -0.00068 -0.00751
O15 -0.00329 -0.00099 0.00314
O16 -0.00441 0.00169 0.00066
O17 -0.00079 0.00083 -0.00373
O18 0.00945 0.00331 0.00213
O19 -0.00206 -0.00124 0.00220
O20 -0.01709 -0.05029 0.00641
O21 -0.02514 0.04222 -0.00424
Sr1 -0.00617 0.00192 -0.00511
Sr2 -0.00557 0.00026 -0.00085
Sn1 0.02906 -0.00016 -0.00836

O12 moved by 0.00023 0.01500 0.00001
B1 -0.00037 -0.00380 0.00503
B2 -0.00197 -0.00568 -0.01143
B3 -0.00239 0.00268 -0.00622
B4 0.00006 -0.03554 -0.01146
B5 0.02929 0.11074 0.03920
B6 0.01711 -0.00060 -0.00528
B7 -0.01467 0.19543 0.01324
B8 0.00845 0.00802 -0.01527
B9 -0.00240 0.00261 -0.00340
B10 0.00649 -0.03931 0.00915
B11 0.00144 -0.00393 0.00398
B12 -0.00986 0.00208 -0.01351
O1 0.00308 0.00154 0.00111
O2 -0.00214 0.00822 -0.00249
O3 -0.00984 0.01649 -0.00702
O4 0.00213 0.00985 -0.00026
O5 0.00052 0.00048 -0.00079
O6 0.00108 0.00442 0.00097
O7 -0.00440 0.00337 0.00561
O8 0.05988 0.07981 -0.00188
O9 -0.02210 0.06109 0.03875
O10 0.01965 -0.00452 0.02694
O11 -0.00023 0.00009 0.00777
O12 -0.06639 -0.63205 -0.13471
O13 -0.00047 0.00007 0.00478
O14 0.00618 -0.00307 0.00774
O15 -0.00398 -0.00675 0.00085
O16 -0.00288 -0.00268 0.00245
O17 0.00261 -0.00230 0.00669
O18 -0.01026 0.03823 0.04749
O19 -0.00002 0.00111 -0.00270
O20 0.05651 0.10719 -0.01734
O21 -0.04818 0.06446 -0.00568
Sr1 -0.00245 0.00168 0.00763
Sr2 -0.00138 -0.00127 0.00496
Sn1 -0.00808 0.02181 0.00509

O12 moved by -0.00023 -0.01500 -0.00001
B1 -0.00272 0.00411 -0.00544
B2 0.00172 0.00199 0.00988
B3 0.00093 -0.00222 0.00261
B4 0.00030 0.03495 0.01277
B5 -0.04066 -0.12721 -0.04791
B6 -0.01760 -0.00142 0.00734
B7 0.01355 -0.16165 -0.00910
B8 -0.00556 -0.00777 0.01519
B9 -0.00080 -0.00228 0.00375
B10 -0.00450 0.03642 -0.00563
B11 -0.00247 0.00343 -0.00449
B12 0.01520 -0.00278 0.01364
O1 -0.00447 -0.00498 -0.00042
O2 0.00412 -0.00799 0.00118
O3 0.01405 -0.02052 0.00352
O4 -0.00334 -0.00782 0.00100
O5 -0.00126 0.00031 -0.00019
O6 0.00048 -0.00120 0.00108
O7 0.00509 -0.00155 -0.00211
O8 -0.06094 -0.08222 0.00056
O9 0.02303 -0.06119 -0.04200
O10 -0.01387 0.00233 -0.02650
O11 -0.00052 0.00113 -0.00494
O12 0.07576 0.61425 0.13918
O13 0.00479 -0.00332 -0.00785
O14 -0.00612 0.00579 -0.00414
O15 0.00229 0.00372 -0.00058
O16 0.00329 0.00572 -0.00146
O17 -0.00159 0.00237 -0.00815
O18 0.00856 -0.03702 -0.04829
O19 0.00014 0.00143 -0.00104
O20 -0.05673 -0.10231 0.01832
O21 0.04839 -0.06229 0.01019
Sr1 -0.00167 -0.00042 -0.00793
Sr2 -0.00238 0.00244 -0.00714
Sn1 0.00554 -0.02225 -0.00490

O12 moved by 0.00477 0.00293 0.01392
B1 -0.00355 -0.00086 0.00076
B2 0.00299 -0.01029 -0.02391
B3 -0.00452 0.00506 -0.01114
B4 -0.00537 -0.00919 0.00397
B5 0.06087 0.06087 0.09762
B6 0.01412 -0.00368 -0.00456
B7 0.02559 0.04934 0.06954
B8 0.00574 0.00121 -0.01174
B9 -0.00266 0.00429 -0.00771
B10 0.00576 -0.01334 0.01314
B11 -0.00182 -0.00310 0.00069
B12 -0.00357 -0.00335 -0.01634
O1 0.00286 0.00091 0.00374
O2 0.00120 0.00362 -0.00512
O3 0.00422 -0.00608 -0.00702
O4 0.00170 0.00325 -0.00201
O5 0.00010 -0.00071 0.00138
O6 0.00278 0.00767 0.00580
O7 -0.00264 0.00296 0.00647
O8 0.01866 0.02549 -0.01601
O9 -0.01677 0.04082 0.01579
O10 0.05150 0.02964 0.07040
O11 -0.00164 0.00143 0.01250
O12 -0.15997 -0.26163 -0.25317
O13 -0.00020 -0.00162 0.00726
O14 0.01605 0.00310 0.01879
O15 -0.00660 -0.00452 0.00446
O16 -0.00353 0.00021 0.00427
O17 0.00201 -0.00242 0.01235
O18 -0.01122 0.04579 0.03396
O19 0.00142 0.00200 -0.00228
O20 0.01122 0.03143 -0.01969
O21 0.00675 -0.01406 -0.00933
Sr1 0.00148 0.00417 -0.00301
Sr2 -0.00098 0.00493 -0.01026
Sn1 -0.01198 0.00664 0.02038

O12 moved by -0.00477 -0.00293 -0.01392
B1 0.00048 0.00126 -0.00096
B2 -0.00340 0.00687 0.02274
B3 0.00293 -0.00445 0.00761
B4 0.00579 0.00893 -0.00247
B5 -0.07062 -0.07774 -0.10357
B6 -0.01481 0.00156 0.00682
B7 -0.02295 -0.04226 -0.06910
B8 -0.00292 -0.00078 0.01165
B9 -0.00049 -0.00411 0.00815
B10 -0.00389 0.01092 -0.00979
B11 0.00087 0.00262 -0.00147
B12 0.00918 0.00236 0.01674
O1 -0.00427 -0.00430 -0.00315
O2 0.00081 -0.00338 0.00364
O3 -0.00034 0.00220 0.00320
O4 -0.00290 -0.00137 0.00296
O5 -0.00085 0.00141 -0.00243
O6 -0.00129 -0.00468 -0.00377
O7 0.00333 -0.00118 -0.00290
O8 -0.01821 -0.02652 0.01506
O9 0.01779 -0.04094 -0.01814
O10 -0.04815 -0.03352 -0.07295
O11 0.00100 -0.00029 -0.00972
O12 0.16574 0.27565 0.25934
O13 0.00453 -0.00165 -0.01048
O14 -0.01544 -0.00009 -0.01447
O15 0.00501 0.00149 -0.00428
O16 0.00404 0.00293 -0.00332
O17 -0.00108 0.00260 -0.01407
O18 0.00943 -0.04425 -0.03560
O19 -0.00132 0.00063 -0.00143
O20 -0.01375 -0.03028 0.02113
O21 -0.00520 0.01465 0.01427
Sr1 -0.00560 -0.00287 0.00297
Sr2 -0.00283 -0.00393 0.00800
Sn1 0.00939 -0.00749 -0.02024

O13 moved by 0.01500 -0.00001 -0.00001
B1 -0.01359 0.00295 -0.00315
B2 -0.01255 0.00630 -0.01358
B3 -0.01092 0.00175 0.00192
B4 0.00778 0.00241 -0.01101
B5 -0.00152 -0.00005 -0.00184
B6 0.07215 -0.00139 0.01163
B7 0.00410 0.00320 0.01020
B8 0.00286 -0.00109 0.00132
B9 0.11130 -0.03080 0.06715
B10 0.00038 -0.00246 -0.00028
B11 0.00320 -0.01400 -0.00362
B12 -0.01344 -0.00311 0.01143
O1 0.01724 0.00177 -0.00015
O2 0.00974 -0.00339 0.04487
O3 0.00459 -0.00283 0.00078
O4 -0.00053 0.00310 0.00722
O5 0.00768 -0.01056 0.00230
O6 0.00392 -0.00157 0.00321
O7 -0.00343 0.00266 0.00117
O8 -0.00216 -0.00309 0.00140
O9 0.00025 -0.00043 -0.00030
O10 0.00536 -0.00147 0.00331
O11 0.00723 0.00109 -0.00139
O12 -0.00122 -0.00215 -0.00216
O13 -0.26220 0.06578 -0.15517
O14 0.00716 -0.00174 0.00058
O15 -0.01544 -0.00013 -0.00776
O16 -0.00558 0.03011 0.01761
O17 0.05433 -0.04721 0.02331
O18 0.00975 -0.01820 -0.04945
O19 0.01313 0.01380 0.04175
O20 0.00063 0.00179 -0.00119
O21 -0.00132 0.00241 0.00253
Sr1 0.00623 0.00317 0.00132
Sr2 -0.00384 0.00126 0.00261
Sn1 -0.00126 0.00211 -0.00655

O13 moved by -0.01500 0.00001 0.00001
B1 0.01037 -0.00261 0.00292
B2 0.01220 -0.00986 0.01211
B3 0.00920 -0.00128 -0.00537
B4 -0.00721 -0.00287 0.01224
B5 -0.00199 -0.00448 0.00188
B6 -0.07284 0.00002 -0.00857
B7 -0.00160 0.00243 -0.01024
B8 -0.00007 0.00147 -0.00156
B9 -0.11247 0.02870 -0.05955
B10 0.00159 -0.00030 0.00388
B11 -0.00410 0.01343 0.00297
B12 0.01916 0.00232 -0.01087
O1 -0.01881 -0.00516 0.00059
O2 -0.00762 0.00368 -0.04683
O3 -0.00063 -0.00103 -0.00452
O4 -0.00074 -0.00112 -0.00635
O5 -0.00847 0.01160 -0.00343
O6 -0.00243 0.00462 -0.00112
O7 0.00407 -0.00086 0.00240
O8 0.00252 0.00186 -0.00263
O9 0.00033 0.00140 -0.00169
O10 0.00000 -0.00134 -0.00363
O11 -0.00785 -0.00001 0.00421
O12 -0.00077 0.00310 0.00169
O13 0.26357 -0.06694 0.14373
O14 -0.00699 0.00461 0.00312
O15 0.01375 -0.00271 0.00748
O16 0.00651 -0.02669 -0.01650
O17 -0.05208 0.04585 -0.02428
O18 -0.01140 0.01862 0.04698
O19 -0.01288 -0.01109 -0.04481
O20 -0.00259 0.00023 0.00288
O21 0.00248 -0.00122 0.00234
Sr1 -0.01018 -0.00156 -0.00179
Sr2 -0.00044 -0.00005 -0.00446
Sn1 -0.00159 -0.00281 0.00680

O13 moved by 0.00023 0.01500 0.00001
B1 0.00101 0.00170 0.00292
B2 0.00043 -0.01069 0.00815
B3 -0.01746 -0.01626 0.00451
B4 -0.00177 -0.00048 0.00158
B5 -0.00225 -0.00407 0.00133
B6 0.00000 0.12144 0.06712
B7 -0.00041 0.00171 -0.00731
B8 0.00296 -0.01300 0.00083
B9 -0.03260 0.10443 -0.03627
B10 0.00316 -0.00080 0.00246
B11 -0.00378 -0.00858 -0.00467
B12 0.00924 0.00640 -0.00289
O1 -0.00148 -0.00624 -0.00044
O2 -0.00286 -0.00935 -0.01325
O3 0.00173 -0.00261 -0.00358
O4 -0.00107 0.00230 0.00139
O5 -0.00868 0.02046 -0.00746
O6 0.00340 0.00734 0.00019
O7 -0.00251 0.01545 0.00770
O8 0.00031 0.00036 -0.00217
O9 0.00061 0.00336 -0.00157
O10 0.00215 -0.00159 -0.00276
O11 -0.00047 0.00499 -0.00217
O12 -0.00063 0.00214 -0.00075
O13 0.06374 -0.31788 -0.05591
O14 0.00279 0.00476 0.00249
O15 -0.00330 0.01153 -0.04322
O16 0.02409 0.06183 0.03892
O17 -0.03881 0.02054 -0.01732
O18 -0.01558 0.00007 0.02554
O19 0.01770 -0.00466 0.02970
O20 -0.00216 -0.00065 0.00356
O21 0.00218 -0.00052 0.00513
Sr1 0.00107 -0.00149 0.00197
Sr2 -0.00046 0.00451 -0.00293
Sn1 -0.00026 0.00354 -0.00085

O13 moved by -0.00023 -0.01500 -0.00001
B1 -0.00409 -0.00127 -0.00327
B2 -0.00065 0.00713 -0.00944
B3 0.01607 0.01681 -0.00829
B4 0.00237 0.00004 -0.00025
B5 -0.00126 -0.00047 -0.00119
B6 -0.00139 -0.12507 -0.07189
B7 0.00295 0.00394 0.00736
B8 -0.00012 0.01330 -0.00106
B9 0.03051 -0.10299 0.03830
B10 -0.00120 -0.00196 0.00119
B11 0.00280 0.00817 0.00404
B12 -0.00359 -0.00737 0.00313
O1 0.00005 0.00279 0.00110
O2 0.00476 0.00964 0.01182
O3 0.00223 -0.00127 -0.00018
O4 -0.00019 -0.00036 -0.00057
O5 0.00766 -0.01956 0.00636
O6 -0.00188 -0.00424 0.00186
O7 0.00316 -0.01336 -0.00390
O8 0.00004 -0.00159 0.00087
O9 -0.00005 -0.00238 -0.00046
O10 0.00319 -0.00120 0.00236
O11 -0.00022 -0.00383 0.00506
O12 -0.00137 -0.00117 0.00022
O13 -0.06015 0.31453 0.05887
O14 -0.00267 -0.00183 0.00129
O15 0.00170 -0.01422 0.04390
O16 -0.02437 -0.06016 -0.03917
O17 0.04050 -0.02047 0.01593
O18 0.01421 0.00073 -0.02756
O19 -0.01744 0.00718 -0.03332
O20 0.00020 0.00270 -0.00192
O21 -0.00101 0.00170 -0.00033
Sr1 -0.00472 0.00376 -0.00283
Sr2 -0.00341 -0.00342 0.00077
Sn1 -0.00259 -0.00427 0.00123

O13 moved by 0.00477 0.00293 0.01392
B1 -0.02021 0.01125 0.00321
B2 -0.00775 -0.00042 -0.00607
B3 -0.01899 -0.00369 0.01418
B4 0.01006 0.00542 -0.02636
B5 -0.00026 -0.00219 -0.01051
B6 0.03509 0.08291 0.17460
B7 0.00055 -0.00015 -0.02297
B8 0.01784 0.01107 0.00433
B9 0.09523 -0.02681 0.17209
B10 -0.00006 0.00101 -0.00828
B11 -0.00055 -0.02854 -0.01076
B12 0.00775 -0.00611 0.02615
O1 0.00741 -0.00088 -0.00775
O2 0.03345 -0.00942 0.08263
O3 0.00543 -0.00512 0.00436
O4 0.00075 0.00325 0.01726
O5 0.00667 -0.00519 -0.00605
O6 0.00463 0.00650 0.00047
O7 -0.00443 0.01062 0.00296
O8 -0.00322 -0.00586 0.00686
O9 -0.00451 -0.00312 0.00706
O10 0.00517 -0.00301 0.00553
O11 0.00149 -0.00076 -0.00895
O12 -0.00254 0.00582 0.00721
O13 -0.21261 -0.08047 -0.62882
O14 0.00211 0.00211 -0.00134
O15 -0.00815 -0.04726 0.05558
O16 0.01716 0.05947 0.01708
O17 0.02726 -0.02218 -0.00691
O18 -0.04137 0.02555 0.05121
O19 0.05063 0.02560 0.07892
O20 -0.00529 -0.00008 0.00967
O21 0.00128 0.00314 0.01369
Sr1 0.00339 -0.00078 0.01050
Sr2 -0.00259 -0.00015 0.00690
Sn1 -0.00078 -0.00157 -0.02770

O13 moved by -0.00477 -0.00293 -0.01392
B1 0.01727 -0.01109 -0.00383
B2 0.00749 -0.00323 0.00494
B3 0.01753 0.00431 -0.01785
B4 -0.00969 -0.00596 0.02786
B5 -0.00323 -0.00237 0.01066
B6 -0.03869 -0.10075 -0.19593
B7 0.00201 0.00585 0.02308
B8 -0.01487 -0.01066 -0.00437
B9 -0.08640 0.01824 -0.15491
B10 0.00208 -0.00382 0.01190
B11 -0.00038 0.02784 0.01032
B12 -0.00220 0.00517 -0.02610
O1 -0.00892 -0.00253 0.00851
O2 -0.03279 0.00996 -0.08694
O3 -0.00153 0.00131 -0.00802
O4 -0.00206 -0.00122 -0.01655
O5 -0.00731 0.00580 0.00523
O6 -0.00307 -0.00331 0.00150
O7 0.00502 -0.00872 0.00057
O8 0.00365 0.00474 -0.00813
O9 0.00502 0.00406 -0.00909
O10 0.00018 0.00021 -0.00601
O11 -0.00223 0.00198 0.01173
O12 0.00052 -0.00493 -0.00771
O13 0.20697 0.10300 0.63326
O14 -0.00192 0.00070 0.00516
O15 0.00627 0.04332 -0.05496
O16 -0.01667 -0.05719 -0.01604
O17 -0.02671 0.02252 0.00490
O18 0.04099 -0.02544 -0.05376
O19 -0.04874 -0.02245 -0.08045
O20 0.00334 0.00212 -0.00806
O21 -0.00003 -0.00199 -0.00892
Sr1 -0.00745 0.00227 -0.01106
Sr2 -0.00140 0.00126 -0.00889
Sn1 -0.00204 0.00094 0.02797

O14 moved by 0.01500 -0.00001 -0.00001
B1 0.00826 0.01480 0.00785
B2 0.01897 -0.00884 0.00507
B3 0.17006 -0.04282 0.06142
B4 -0.00360 0.00080 0.00203
B5 -0.00339 -0.00758 -0.00344
B6 -0.02814 -0.02870 0.01393
B7 -0.00051 0.00370 -0.01656
B8 -0.00784 0.00181 -0.00654
B9 -0.01747 0.00813 0.00380
B10 0.00136 0.00204 0.00146
B11 -0.00332 0.00079 -0.00069
B12 0.11493 -0.07270 -0.02200
O1 -0.02042 -0.00463 0.00100
O2 0.00723 0.00050 -0.00474
O3 -0.00136 -0.00378 -0.00436
O4 0.00011 -0.00023 0.00028
O5 0.01786 -0.05032 0.00831
O6 -0.00134 0.00337 -0.00082
O7 0.00375 -0.00104 0.00315
O8 0.00266 -0.00045 -0.00006
O9 0.00079 -0.00006 0.00283
O10 0.00163 -0.00002 -0.00024
O11 0.00855 -0.00169 0.03898
O12 0.00480 0.00650 0.01334
O13 0.00927 0.00101 -0.00235
O14 -0.48617 0.23680 -0.06834
O15 0.00336 -0.00066 -0.00633
O16 0.09807 0.01224 0.00871
O17 0.03037 -0.02756 -0.05252
O18 0.06801 -0.04189 0.00903
O19 0.00208 -0.00215 -0.00625
O20 -0.00413 -0.00099 0.00498
O21 0.00449 -0.00014 0.00549
Sr1 -0.00644 0.00451 0.00157
Sr2 0.00066 0.00228 -0.00429
Sn1 0.00683 -0.00305 0.00631

O14 moved by -0.01500 0.00001 0.00001
B1 -0.01096 -0.01419 -0.00828
B2 -0.01924 0.00528 -0.00630
B3 -0.15527 0.03463 -0.05515
B4 0.00420 -0.00126 -0.00064
B5 -0.00011 0.00304 0.00356
B6 0.02747 0.02621 -0.01170
B7 0.00294 0.00200 0.01679
B8 0.01080 -0.00139 0.00635
B9 0.01419 -0.00781 -0.00339
B10 0.00059 -0.00478 0.00211
B11 0.00231 -0.00132 0.00004
B12 -0.11200 0.07844 0.02491
O1 0.01901 0.00010 -0.00067
O2 -0.00535 -0.00015 0.00329
O3 0.00528 -0.00004 0.00072
O4 -0.00139 0.00219 0.00057
O5 -0.01858 0.04994 -0.00897
O6 0.00288 -0.00025 0.00284
O7 -0.00312 0.00285 0.00046
O8 -0.00231 -0.00074 -0.00124
O9 -0.00024 0.00100 -0.00482
O10 0.00370 -0.00277 -0.00013
O11 -0.00957 0.00288 -0.03593
O12 -0.00683 -0.00561 -0.01404
O13 -0.00489 -0.00422 -0.00074
O14 0.47134 -0.23135 0.05869
O15 -0.00501 -0.00242 0.00654
O16 -0.09447 -0.00901 -0.00731
O17 -0.02928 0.02807 0.05172
O18 -0.07069 0.04398 -0.01177
O19 -0.00195 0.00477 0.00250
O20 0.00222 0.00303 -0.00327
O21 -0.00334 0.00130 -0.00072
Sr1 0.00168 -0.00345 -0.00196
Sr2 -0.00441 -0.00120 0.00210
Sn1 -0.00955 0.00226 -0.00613

O14 moved by 0.00023 0.01500 0.00001
B1 -0.02294 -0.03848 0.00374
B2 -0.00912 0.00751 -0.00234
B3 -0.03185 0.09181 -0.01551
B4 0.00118 -0.00360 0.00311
B5 -0.00179 -0.00190 -0.00082
B6 0.01084 0.00390 -0.00803
B7 0.00227 0.00836 0.01349
B8 0.00454 0.00000 0.00243
B9 0.00669 -0.00593 -0.00354
B10 -0.00006 -0.00565 -0.00049
B11 -0.00031 -0.00257 0.00077
B12 -0.07212 0.19730 0.05794
O1 0.00189 0.08866 0.02255
O2 0.00035 0.00699 -0.00114
O3 0.00280 0.00934 0.00277
O4 -0.00070 0.00216 -0.00003
O5 -0.04372 0.07016 -0.01570
O6 0.00223 0.00139 -0.00107
O7 -0.00045 0.00097 -0.00021
O8 0.00066 0.00128 0.00047
O9 0.00016 0.00097 -0.00152
O10 0.00421 -0.00208 0.00219
O11 -0.00462 -0.00849 -0.00844
O12 0.00129 -0.00390 0.00194
O13 -0.00089 0.00172 -0.00043
O14 0.23232 -0.43035 -0.06425
O15 -0.00439 -0.00246 0.00345
O16 -0.00287 -0.01995 0.00231
O17 -0.02015 0.00169 0.03080
O18 -0.04850 0.01954 -0.01099
O19 -0.00116 0.00321 0.00146
O20 0.00094 0.00307 -0.00422
O21 -0.00171 0.00037 -0.00064
Sr1 0.00248 0.00161 -0.00065
Sr2 -0.00520 -0.00333 -0.00280
Sn1 -0.00228 0.00665 -0.00661

O14 moved by -0.00023 -0.01500 -0.00001
B1 0.01960 0.03865 -0.00384
B2 0.00859 -0.01104 0.00105
B3 0.03294 -0.09185 0.01304
B4 -0.00060 0.00309 -0.00170
B5 -0.00170 -0.00271 0.00096
B6 -0.01131 -0.00563 0.00996
B7 0.00028 -0.00256 -0.01315
B8 -0.00147 0.00034 -0.00251
B9 -0.00987 0.00625 0.00387
B10 0.00204 0.00284 0.00426
B11 -0.00061 0.00205 -0.00139
B12 0.06519 -0.18158 -0.05028
O1 -0.00339 -0.08939 -0.02091
O2 0.00173 -0.00672 -0.00031
O3 0.00116 -0.01342 -0.00681
O4 -0.00055 -0.00019 0.00083
O5 0.04447 -0.07063 0.01527
O6 -0.00069 0.00176 0.00316
O7 0.00105 0.00089 0.00379
O8 -0.00029 -0.00243 -0.00178
O9 0.00035 0.00004 -0.00059
O10 0.00115 -0.00071 -0.00255
O11 0.00355 0.00979 0.01061
O12 -0.00321 0.00484 -0.00234
O13 0.00524 -0.00505 -0.00269
O14 -0.22049 0.41634 0.05888
O15 0.00273 -0.00061 -0.00313
O16 0.00222 0.02290 -0.00141
O17 0.02122 -0.00210 -0.03224
O18 0.04567 -0.01868 0.00859
O19 0.00124 -0.00067 -0.00519
O20 -0.00290 -0.00105 0.00573
O21 0.00284 0.00079 0.00538
Sr1 -0.00691 -0.00060 0.00025
Sr2 0.00136 0.00441 0.00047
Sn1 -0.00061 -0.00736 0.00673

O14 moved by 0.00477 0.00293 0.01392
B1 -0.00337 0.00022 0.01478
B2 0.00950 -0.00088 -0.01813
B3 0.09604 -0.01040 0.10241
B4 -0.00212 0.00047 0.00165
B5 -0.00275 -0.01026 -0.00768
B6 -0.01179 -0.01074 0.01161
B7 -0.00350 0.00735 -0.00407
B8 -0.01808 0.00107 -0.01212
B9 0.00845 -0.00977 -0.00460
B10 0.00055 0.00431 -0.00167
B11 0.00066 0.00260 -0.00584
B12 0.00645 0.06135 0.09429
O1 -0.00583 0.03182 -0.00662
O2 0.00452 -0.00113 -0.00553
O3 0.00001 0.00259 -0.00320
O4 -0.00097 0.00128 0.00394
O5 0.00320 -0.01082 -0.01226
O6 -0.00307 -0.00238 0.00532
O7 0.00371 -0.00184 0.00398
O8 0.00051 0.00097 -0.00016
O9 0.00235 -0.00142 0.00835
O10 0.00062 0.00260 0.01295
O11 0.04569 -0.00849 0.07626
O12 0.00985 0.00682 0.01669
O13 0.00263 0.00044 -0.00463
O14 -0.16882 -0.06156 -0.29441
O15 0.00325 0.00377 0.01396
O16 0.03234 0.00320 -0.00829
O17 -0.04296 0.02715 0.03410
O18 0.03464 -0.02404 -0.00766
O19 -0.00110 0.00171 0.00575
O20 -0.00099 -0.00312 0.00603
O21 0.00164 -0.00250 0.00372
Sr1 -0.00333 0.00159 0.00813
Sr2 -0.00296 0.00065 -0.00786
Sn1 0.00501 -0.00265 -0.01918

O14 moved by -0.00477 -0.00293 -0.01392
B1 0.00034 0.00025 -0.01527
B2 -0.00954 -0.00272 0.01701
B3 -0.08939 0.00654 -0.10437
B4 0.00271 -0.00092 -0.00041
B5 -0.00072 0.00581 0.00773
B6 0.01103 0.00866 -0.00941
B7 0.00604 -0.00174 0.00399
B8 0.02076 -0.00057 0.01198
B9 -0.01178 0.01004 0.00519
B10 0.00135 -0.00709 0.00520
B11 -0.00166 -0.00313 0.00521
B12 -0.00173 -0.06171 -0.09526
O1 0.00425 -0.03528 0.00693
O2 -0.00254 0.00137 0.00420
O3 0.00398 -0.00656 -0.00047
O4 -0.00027 0.00066 -0.00307
O5 -0.00413 0.01148 0.01123
O6 0.00455 0.00549 -0.00332
O7 -0.00302 0.00360 -0.00042
O8 -0.00017 -0.00223 -0.00104
O9 -0.00176 0.00233 -0.01023
O10 0.00469 -0.00542 -0.01342
O11 -0.04493 0.00930 -0.07080
O12 -0.01233 -0.00602 -0.01773
O13 0.00173 -0.00369 0.00137
O14 0.16209 0.06845 0.29624
O15 -0.00486 -0.00679 -0.01381
O16 -0.03180 -0.00011 0.00908
O17 0.04317 -0.02678 -0.03552
O18 -0.03632 0.02477 0.00564
O19 0.00124 0.00090 -0.00962
O20 -0.00100 0.00525 -0.00448
O21 -0.00047 0.00371 0.00114
Sr1 -0.00086 -0.00020 -0.00858
Sr2 -0.00080 0.00041 0.00574
Sn1 -0.00783 0.00193 0.01936

O15 moved by 0.01500 -0.00001 -0.00001
B1 -0.00216 -0.00269 0.00051
B2 -0.02756 0.00716 -0.00045
B3 0.00154 0.00012 -0.02225
B4 -0.00235 -0.00240 0.00096
B5 -0.01524 0.00335 0.00501
B6 0.00043 -0.00022 0.00255
B7 -0.00078 0.00709 0.00352
B8 0.08903 0.04688 -0.00289
B9 0.08649 0.03157 -0.02958
B10 0.01454 -0.00901 0.01050
B11 0.00606 -0.01698 -0.00236
B12 -0.00059 -0.00649 0.01556
O1 0.00331 0.00283 -0.00143
O2 0.00116 0.00191 -0.00158
O3 -0.00100 -0.00286 -0.00539
O4 -0.00315 0.00248 0.00269
O5 -0.00058 0.00395 0.00342
O6 0.01064 0.00740 -0.00062
O7 -0.01804 0.00331 0.00212
O8 0.00460 -0.00019 -0.00327
O9 0.02201 0.04442 -0.03450
O10 0.01734 -0.00198 0.00307
O11 0.05286 0.03031 0.04130
O12 0.00143 -0.00268 -0.00664
O13 -0.01248 -0.00405 -0.00357
O14 0.00430 -0.00221 0.00551
O15 -0.31101 -0.22320 0.06712
O16 -0.00126 0.00019 0.00446
O17 0.04790 0.00059 -0.04866
O18 -0.00135 0.00000 -0.00444
O19 0.02661 0.06697 0.00039
O20 -0.00536 0.00616 -0.00274
O21 0.00351 0.00120 0.00168
Sr1 -0.00140 0.00093 0.00219
Sr2 -0.00655 0.00253 -0.00306
Sn1 0.01713 0.00360 0.00088

O15 moved by -0.01500 0.00001 0.00001
B1 -0.00096 0.00307 -0.00081
B2 0.02727 -0.01059 -0.00082
B3 -0.00317 0.00043 0.01877
B4 0.00295 0.00196 0.00035
B5 0.01174 -0.00778 -0.00507
B6 -0.00114 -0.00204 -0.00050
B7 0.00332 -0.00150 -0.00338
B8 -0.08833 -0.05225 0.00219
B9 -0.08599 -0.02608 0.02511
B10 -0.01268 0.00629 -0.00689
B11 -0.00679 0.01642 0.00175
B12 0.00617 0.00552 -0.01514
O1 -0.00471 -0.00622 0.00204
O2 0.00087 -0.00167 0.00020
O3 0.00497 -0.00102 0.00167
O4 0.00187 -0.00052 -0.00184
O5 -0.00012 -0.00326 -0.00445
O6 -0.00917 -0.00431 0.00266
O7 0.01875 -0.00082 0.00160
O8 -0.00427 -0.00104 0.00203
O9 -0.02147 -0.04442 0.03315
O10 -0.01184 -0.00088 -0.00333
O11 -0.05446 -0.03009 -0.03959
O12 -0.00350 0.00364 0.00624
O13 0.01671 0.00047 0.00103
O14 -0.00408 0.00505 -0.00187
O15 0.30770 0.22072 -0.06056
O16 0.00176 0.00296 -0.00348
O17 -0.04599 -0.00043 0.04578
O18 -0.00011 0.00055 0.00233
O19 -0.02619 -0.06302 -0.00435
O20 0.00345 -0.00417 0.00437
O21 -0.00239 -0.00003 0.00313
Sr1 -0.00261 0.00058 -0.00267
Sr2 0.00246 -0.00128 0.00080
Sn1 -0.02000 -0.00423 -0.00046

O15 moved by 0.00023 0.01500 0.00001
B1 -0.00047 -0.00347 0.00108
B2 -0.01071 0.00152 0.00155
B3 0.00124 -0.00048 -0.01680
B4 0.00127 -0.00440 0.00443
B5 -0.01477 0.01042 0.00862
B6 0.00285 0.01056 0.01121
B7 0.00091 0.00428 0.00176
B8 0.04000 0.14059 0.01261
B9 0.03271 0.09314 -0.02397
B10 0.01118 -0.01410 0.01676
B11 0.02690 -0.03819 0.00415
B12 0.00043 0.00100 -0.00070
O1 -0.00057 -0.00187 -0.00081
O2 -0.00109 0.00214 -0.00520
O3 -0.00121 -0.00264 -0.00621
O4 -0.00605 0.00823 -0.00339
O5 -0.00002 0.00392 0.00237
O6 0.00216 0.01535 -0.00055
O7 -0.00441 0.08504 0.01760
O8 0.00554 -0.00106 -0.00505
O9 0.03977 0.04322 -0.04323
O10 0.00592 -0.00545 -0.00067
O11 0.03443 0.00535 0.02464
O12 -0.00150 -0.00479 -0.00232
O13 0.00323 0.01102 -0.05374
O14 0.00101 0.00045 0.00749
O15 -0.22416 -0.45255 0.05751
O16 -0.00135 -0.00267 0.00432
O17 0.00081 -0.01117 0.00265
O18 0.00150 -0.00237 -0.00484
O19 0.05544 0.09213 -0.00315
O20 -0.00082 0.00816 0.00026
O21 0.00143 0.00286 0.00261
Sr1 -0.00108 -0.00240 -0.00206
Sr2 -0.00421 -0.00420 -0.00215
Sn1 0.00369 0.01241 -0.00679

O15 moved by -0.00023 -0.01500 -0.00001
B1 -0.00264 0.00390 -0.00142
B2 0.01058 -0.00529 -0.00283
B3 -0.00270 0.00098 0.01338
B4 -0.00075 0.00400 -0.00320
B5 0.01147 -0.01524 -0.00862
B6 -0.00355 -0.01271 -0.00913
B7 0.00166 0.00144 -0.00166
B8 -0.04883 -0.15772 -0.01560
B9 -0.03101 -0.08892 0.01937
B10 -0.00935 0.01150 -0.01335
B11 -0.02816 0.03777 -0.00493
B12 0.00514 -0.00174 0.00083
O1 -0.00090 -0.00164 0.00145
O2 0.00310 -0.00193 0.00382
O3 0.00520 -0.00121 0.00258
O4 0.00488 -0.00639 0.00438
O5 -0.00074 -0.00319 -0.00341
O6 -0.00055 -0.01209 0.00255
O7 0.00505 -0.08572 -0.01485
O8 -0.00526 -0.00011 0.00386
O9 -0.04050 -0.04332 0.04255
O10 -0.00066 0.00273 0.00025
O11 -0.03555 -0.00393 -0.02215
O12 -0.00045 0.00576 0.00176
O13 0.00115 -0.01464 0.05014
O14 -0.00088 0.00245 -0.00382
O15 0.22986 0.46474 -0.04939
O16 0.00180 0.00581 -0.00340
O17 -0.00048 0.01129 -0.00362
O18 -0.00291 0.00286 0.00277
O19 -0.05321 -0.08796 -0.00093
O20 -0.00108 -0.00622 0.00153
O21 -0.00030 -0.00176 0.00226
Sr1 -0.00300 0.00385 0.00169
Sr2 0.00019 0.00564 -0.00013
Sn1 -0.00661 -0.01303 0.00729

O15 moved by 0.00477 0.00293 0.01392
B1 -0.00234 0.00034 -0.00842
B2 -0.01106 0.00040 0.01877
B3 -0.00049 -0.00035 -0.02546
B4 0.00306 -0.00267 -0.00231
B5 -0.00179 -0.00001 0.00576
B6 -0.00492 -0.01226 -0.02026
B7 0.00216 0.00184 -0.00779
B8 0.02743 0.04731 0.08435
B9 0.01412 0.01638 0.08241
B10 -0.00045 -0.00637 0.00333
B11 0.01105 -0.01140 0.01027
B12 0.00566 -0.00314 -0.01187
O1 -0.00170 -0.00351 0.00481
O2 0.00370 0.00254 0.00799
O3 0.00136 -0.00343 0.00134
O4 -0.00102 0.00121 -0.00345
O5 0.00074 0.00248 0.00622
O6 0.00579 0.00926 -0.00472
O7 -0.00556 0.04090 -0.00518
O8 0.00200 -0.00300 0.00002
O9 -0.01284 -0.01477 -0.00502
O10 0.00566 -0.00329 -0.00950
O11 0.05789 0.02799 0.02511
O12 -0.00320 -0.00087 0.00253
O13 -0.00910 -0.03970 0.05353
O14 -0.00443 0.00325 0.01952
O15 -0.08350 -0.11141 -0.25599
O16 0.00316 0.00485 0.01445
O17 -0.02351 -0.00127 0.01115
O18 -0.00306 0.00279 0.00801
O19 0.01756 0.03911 -0.01667
O20 -0.00474 0.00593 -0.00023
O21 0.00462 0.00540 0.00202
Sr1 0.00018 0.00271 -0.00862
Sr2 -0.00615 0.00190 0.00796
Sn1 0.01375 0.00085 0.01595

O15 moved by -0.00477 -0.00293 -0.01392
B1 -0.00070 0.00005 0.00804
B2 0.01088 -0.00403 -0.02008
B3 -0.00096 0.00093 0.02175
B4 -0.00248 0.00217 0.00366
B5 -0.00172 -0.00450 -0.00558
B6 0.00415 0.00996 0.02226
B7 0.00039 0.00380 0.00789
B8 -0.02611 -0.05066 -0.08311
B9 -0.01590 -0.01523 -0.08128
B10 0.00236 0.00354 0.00033
B11 -0.01197 0.01088 -0.01081
B12 -0.00005 0.00224 0.01195
O1 0.00024 0.00005 -0.00411
O2 -0.00167 -0.00223 -0.00932
O3 0.00260 -0.00041 -0.00509
O4 -0.00023 0.00071 0.00426
O5 -0.00149 -0.00177 -0.00717
O6 -0.00432 -0.00616 0.00676
O7 0.00635 -0.03913 0.00904
O8 -0.00162 0.00176 -0.00130
O9 0.01314 0.01551 0.00310
O10 -0.00023 0.00050 0.00905
O11 -0.06000 -0.02746 -0.02243
O12 0.00115 0.00177 -0.00301
O13 0.01379 0.03743 -0.05707
O14 0.00448 -0.00033 -0.01555
O15 0.08195 0.10990 0.25096
O16 -0.00266 -0.00168 -0.01335
O17 0.02434 0.00145 -0.01229
O18 0.00164 -0.00227 -0.01004
O19 -0.01728 -0.03610 0.01255
O20 0.00276 -0.00381 0.00187
O21 -0.00342 -0.00418 0.00274
Sr1 -0.00425 -0.00120 0.00809
Sr2 0.00229 -0.00078 -0.01014
Sn1 -0.01542 -0.00079 -0.01254

O16 moved by 0.01500 -0.00001 -0.00001
B1 -0.00706 -0.01043 -0.01126
B2 -0.01657 0.00180 0.00092
B3 0.15625 0.03655 -0.03681
B4 0.00490 -0.00242 -0.00107
B5 -0.00107 -0.00120 0.00610
B6 0.09398 0.05584 -0.00706
B7 -0.00270 0.00698 0.01917
B8 0.01408 -0.00227 0.00543
B9 -0.00614 0.00171 -0.01081
B10 0.00085 -0.00416 0.00208
B11 -0.00265 -0.00153 -0.00028
B12 -0.02746 0.02359 -0.00490
O1 0.00970 -0.00036 0.00246
O2 -0.01210 -0.00860 0.00967
O3 0.00520 0.00018 0.00017
O4 -0.00098 0.00183 0.00008
O5 0.01228 0.05006 -0.00228
O6 0.00553 0.00400 0.00026
O7 -0.00274 0.00151 0.00460
O8 -0.00215 -0.00155 -0.00271
O9 -0.00097 0.00129 -0.00428
O10 0.00442 -0.00306 -0.00468
O11 0.02469 0.00478 -0.04291
O12 0.00364 -0.00269 -0.00529
O13 -0.00416 0.02236 0.01338
O14 0.09471 -0.00263 0.00427
O15 -0.00232 -0.00305 0.00407
O16 -0.43723 -0.19918 0.09699
O17 0.01307 -0.00199 0.00113
O18 0.07222 0.04647 -0.02776
O19 0.00114 0.00119 0.00080
O20 0.00387 0.00095 -0.00335
O21 -0.00178 0.00179 -0.00104
Sr1 0.01055 -0.01833 0.00037
Sr2 -0.00105 -0.00056 0.00187
Sn1 -0.00196 0.00114 -0.00734

O16 moved by -0.01500 0.00001 0.00001
B1 0.00377 0.01102 0.01123
B2 0.01633 -0.00531 -0.00230
B3 -0.17457 -0.04674 0.04075
B4 -0.00419 0.00198 0.00217
B5 -0.00240 -0.00329 -0.00607
B6 -0.09476 -0.05567 0.00903
B7 0.00534 -0.00131 -0.01897
B8 -0.01137 0.00269 -0.00565
B9 0.00320 -0.00163 0.01144
B10 0.00105 0.00141 0.00154
B11 0.00173 0.00105 -0.00040
B12 0.03314 -0.02489 0.00511
O1 -0.01112 -0.00301 -0.00183
O2 0.01447 0.00804 -0.01078
O3 -0.00118 -0.00408 -0.00396
O4 -0.00026 0.00011 0.00082
O5 -0.01313 -0.05047 0.00134
O6 -0.00405 -0.00093 0.00182
O7 0.00339 0.00030 -0.00104
O8 0.00243 0.00028 0.00150
O9 0.00154 -0.00035 0.00233
O10 0.00091 0.00028 0.00438
O11 -0.02547 -0.00368 0.04668
O12 -0.00564 0.00361 0.00472
O13 0.00793 -0.02615 -0.01691
O14 -0.09781 0.00539 -0.00063
O15 0.00070 0.00005 -0.00387
O16 0.45611 0.21295 -0.10357
O17 -0.01208 0.00228 -0.00251
O18 -0.07232 -0.04437 0.02469
O19 -0.00109 0.00142 -0.00464
O20 -0.00579 0.00108 0.00495
O21 0.00288 -0.00058 0.00588
Sr1 -0.01387 0.01877 -0.00078
Sr2 -0.00279 0.00165 -0.00413
Sn1 -0.00102 -0.00190 0.00768

O16 moved by 0.00023 0.01500 0.00001
B1 0.00733 -0.03275 -0.02859
B2 -0.00785 0.00092 -0.00013
B3 0.03967 0.09632 -0.01763
B4 -0.00854 -0.00599 0.01761
B5 -0.00069 -0.00210 0.00085
B6 0.05744 0.24497 -0.00194
B7 -0.00165 0.00999 0.01412
B8 0.00519 0.00392 0.00710
B9 -0.01307 0.01065 -0.01931
B10 0.00300 -0.00482 0.00214
B11 0.00121 -0.00524 0.00381
B12 -0.01239 0.00850 -0.00898
O1 0.00496 0.01175 0.00379
O2 -0.01862 0.06857 -0.03768
O3 -0.00089 0.00324 0.00380
O4 -0.00238 0.00291 -0.00446
O5 0.05122 0.09534 -0.00315
O6 0.00186 0.00220 -0.00159
O7 -0.00293 0.00578 -0.00575
O8 0.00486 0.00769 -0.00054
O9 -0.00021 0.00037 -0.00278
O10 0.00409 -0.00285 -0.00289
O11 0.01169 -0.00927 -0.01220
O12 -0.00104 -0.00381 -0.00086
O13 0.03097 0.06011 0.03970
O14 0.01284 -0.02024 0.00464
O15 -0.00225 -0.00582 0.00511
O16 -0.21766 -0.57438 0.07117
O17 0.00709 -0.00515 0.00130
O18 0.05620 0.01986 -0.01975
O19 0.00276 0.00369 0.00457
O20 0.00278 0.00014 -0.00300
O21 0.00174 0.00020 -0.00204
Sr1 -0.01441 0.01407 -0.00349
Sr2 0.00007 -0.00356 0.00150
Sn1 -0.00235 0.00474 -0.00443

O16 moved by -0.00023 -0.01500 -0.00001
B1 -0.01022 0.03284 0.02807
B2 0.00723 -0.00444 -0.00111
B3 -0.04647 -0.09788 0.01601
B4 0.00894 0.00549 -0.01595
B5 -0.00281 -0.00253 -0.00066
B6 -0.04663 -0.21830 0.00175
B7 0.00416 -0.00413 -0.01376
B8 -0.00211 -0.00355 -0.00704
B9 0.00973 -0.01005 0.01941
B10 -0.00098 0.00202 0.00156
B11 -0.00218 0.00464 -0.00437
B12 0.01763 -0.00884 0.00911
O1 -0.00645 -0.01530 -0.00307
O2 0.02007 -0.06632 0.03495
O3 0.00475 -0.00700 -0.00762
O4 0.00109 -0.00093 0.00517
O5 -0.05356 -0.09648 0.00279
O6 -0.00024 0.00102 0.00359
O7 0.00352 -0.00387 0.00932
O8 -0.00439 -0.00879 -0.00084
O9 0.00072 0.00062 0.00067
O10 0.00129 0.00002 0.00239
O11 -0.01172 0.01063 0.01418
O12 -0.00096 0.00468 0.00037
O13 -0.02579 -0.06174 -0.04150
O14 -0.01136 0.02306 -0.00083
O15 0.00056 0.00267 -0.00480
O16 0.20864 0.54961 -0.06901
O17 -0.00604 0.00507 -0.00289
O18 -0.05585 -0.01916 0.01706
O19 -0.00260 -0.00109 -0.00820
O20 -0.00466 0.00184 0.00456
O21 -0.00054 0.00093 0.00677
Sr1 0.01162 -0.01399 0.00311
Sr2 -0.00383 0.00461 -0.00378
Sn1 -0.00055 -0.00541 0.00457

O16 moved by 0.00477 0.00293 0.01392
B1 -0.00734 -0.00290 0.00180
B2 0.00868 -0.00289 -0.00561
B3 0.02464 0.01850 0.04707
B4 0.00072 -0.00034 -0.00383
B5 -0.00142 -0.00386 -0.00656
B6 0.02664 0.05046 0.05987
B7 0.00251 0.00658 0.00337
B8 -0.00101 -0.00124 -0.01224
B9 -0.00890 0.00315 -0.01666
B10 0.00069 -0.00037 -0.00159
B11 -0.00377 0.00032 -0.00639
B12 -0.00475 0.00764 0.00898
O1 0.00184 0.00050 -0.00323
O2 0.00255 -0.02498 0.00079
O3 0.00406 -0.00109 -0.00171
O4 0.00019 0.00166 0.00471
O5 0.00880 0.01970 -0.01555
O6 -0.00117 -0.00104 0.00271
O7 0.00203 -0.00309 0.00970
O8 -0.00131 -0.00039 0.00201
O9 0.00003 0.00024 0.00412
O10 0.00070 0.00076 0.00803
O11 -0.03870 -0.00695 0.03394
O12 0.00033 0.00046 0.00151
O13 0.02179 0.05449 0.01469
O14 0.04012 -0.00240 -0.00824
O15 0.00208 0.00065 0.01414
O16 -0.08961 -0.10978 -0.12051
O17 0.00816 0.00040 -0.00121
O18 0.00568 0.00043 -0.01593
O19 0.00192 0.00029 0.00617
O20 0.00132 -0.00266 0.00054
O21 0.00014 0.00055 0.00383
Sr1 -0.00239 -0.00260 0.00807
Sr2 0.00046 -0.00061 -0.00346
Sn1 -0.00570 0.00040 -0.01330

O16 moved by -0.00477 -0.00293 -0.01392
B1 0.00417 0.00326 -0.00216
B2 -0.00909 -0.00065 0.00433
B3 -0.02479 -0.01793 -0.05118
B4 -0.00008 -0.00012 0.00500
B5 -0.00205 -0.00064 0.00665
B6 -0.02731 -0.05294 -0.05914
B7 0.00007 -0.00097 -0.00334
B8 0.00408 0.00178 0.01209
B9 0.00570 -0.00297 0.01720
B10 0.00125 -0.00241 0.00514
B11 0.00277 -0.00088 0.00574
B12 0.01023 -0.00852 -0.00855
O1 -0.00324 -0.00392 0.00384
O2 -0.00046 0.02515 -0.00187
O3 -0.00006 -0.00278 -0.00193
O4 -0.00144 0.00028 -0.00382
O5 -0.00953 -0.01887 0.01477
O6 0.00271 0.00416 -0.00068
O7 -0.00139 0.00479 -0.00601
O8 0.00164 -0.00089 -0.00325
O9 0.00049 0.00071 -0.00613
O10 0.00470 -0.00358 -0.00845
O11 0.03749 0.00794 -0.03100
O12 -0.00240 0.00048 -0.00199
O13 -0.01720 -0.05659 -0.01785
O14 -0.04005 0.00536 0.01229
O15 -0.00381 -0.00374 -0.01409
O16 0.08909 0.11222 0.12245
O17 -0.00703 -0.00020 -0.00035
O18 -0.00720 0.00001 0.01380
O19 -0.00179 0.00235 -0.01001
O20 -0.00331 0.00477 0.00116
O21 0.00101 0.00065 0.00100
Sr1 -0.00182 0.00421 -0.00855
Sr2 -0.00425 0.00165 0.00129
Sn1 0.00293 -0.00118 0.01360

O17 moved by 0.01500 -0.00001 -0.00001
B1 -0.01299 -0.00190 0.00628
B2 0.06511 -0.00235 -0.02003
B3 -0.01779 0.00452 0.00587
B4 0.00147 0.00196 0.00007
B5 -0.00977 -0.00026 -0.00675
B6 -0.00719 -0.00896 -0.01739
B7 0.00302 -0.00117 -0.00523
B8 -0.02124 -0.01331 -0.01408
B9 0.04711 0.00209 0.01773
B10 0.00079 0.00085 0.00414
B11 0.00814 0.00913 -0.00176
B12 0.08149 -0.01849 -0.00129
O1 0.02347 0.03985 -0.03377
O2 0.00520 -0.00199 0.00208
O3 0.00200 -0.00080 -0.00733
O4 -0.00138 -0.00117 -0.00041
O5 0.00508 -0.00253 -0.00119
O6 -0.01234 -0.01756 0.01075
O7 0.00686 0.00010 0.00218
O8 -0.00012 -0.00314 0.00256
O9 0.00422 0.00193 -0.00128
O10 0.01169 -0.00504 0.03377
O11 0.05571 -0.02068 0.01888
O12 0.00026 0.00255 0.00055
O13 0.05480 -0.04144 0.01754
O14 0.02982 -0.01981 -0.05076
O15 0.04567 -0.00150 -0.04118
O16 0.01274 0.00792 0.00296
O17 -0.35811 0.11414 0.05873
O18 -0.00668 -0.00123 0.02243
O19 -0.00907 -0.02068 -0.01510
O20 -0.00205 0.00062 0.00073
O21 0.00107 0.00032 0.00435
Sr1 0.00387 0.00020 -0.00382
Sr2 -0.01105 -0.00146 -0.00401
Sn1 0.00024 -0.00073 0.01381

O17 moved by -0.01500 0.00001 0.00001
B1 0.00994 0.00242 -0.00670
B2 -0.06257 -0.00452 0.02168
B3 0.01645 -0.00398 -0.00926
B4 -0.00090 -0.00242 0.00125
B5 0.00632 -0.00430 0.00686
B6 0.00633 0.00687 0.01967
B7 -0.00043 0.00676 0.00523
B8 0.02412 0.01382 0.01375
B9 -0.05681 0.00383 -0.01383
B10 0.00113 -0.00359 -0.00056
B11 -0.00922 -0.00958 0.00110
B12 -0.07484 0.01780 -0.00056
O1 -0.02517 -0.04288 0.03401
O2 -0.00321 0.00225 -0.00348
O3 0.00196 -0.00306 0.00360
O4 0.00015 0.00309 0.00124
O5 -0.00587 0.00322 0.00014
O6 0.01361 0.02103 -0.00896
O7 -0.00611 0.00154 0.00147
O8 0.00048 0.00191 -0.00380
O9 -0.00371 -0.00100 -0.00067
O10 -0.00652 0.00220 -0.03408
O11 -0.05467 0.02098 -0.01570
O12 -0.00229 -0.00161 -0.00103
O13 -0.05162 0.03956 -0.02129
O14 -0.02983 0.02244 0.05367
O15 -0.04823 -0.00141 0.04256
O16 -0.01242 -0.00482 -0.00211
O17 0.36278 -0.11707 -0.06394
O18 0.00536 0.00168 -0.02433
O19 0.00947 0.02295 0.01112
O20 0.00009 0.00142 0.00094
O21 0.00010 0.00088 0.00049
Sr1 -0.00804 0.00120 0.00334
Sr2 0.00732 0.00243 0.00176
Sn1 -0.00314 -0.00005 -0.01361

O17 moved by 0.00023 0.01500 0.00001
B1 -0.00722 -0.01207 0.00801
B2 0.00185 0.04591 0.01052
B3 0.00720 -0.00655 -0.00537
B4 -0.00129 -0.00298 0.00508
B5 -0.00017 -0.00428 0.00574
B6 0.00383 0.01142 0.01107
B7 -0.00022 0.00715 0.00599
B8 0.00694 0.00254 0.00784
B9 -0.00775 0.06151 -0.02167
B10 0.00202 -0.00215 0.00504
B11 -0.02105 -0.02685 0.01140
B12 -0.01451 0.07131 -0.00915
O1 0.04359 0.03956 -0.04270
O2 0.00296 0.00054 -0.00685
O3 0.00081 0.00064 -0.00670
O4 0.00174 0.00544 -0.00107
O5 0.00006 0.00986 0.00157
O6 -0.00869 0.07131 -0.03730
O7 0.00210 0.00821 -0.00225
O8 0.00145 0.00132 -0.00165
O9 -0.00164 0.00083 -0.00405
O10 -0.00145 -0.01082 -0.00879
O11 -0.02576 0.00420 -0.00369
O12 -0.00175 -0.00181 -0.00219
O13 -0.04396 0.01904 -0.01407
O14 -0.02726 0.00360 0.03913
O15 0.00045 -0.01278 0.00013
O16 -0.00170 -0.00341 0.00267
O17 0.11109 -0.32092 0.05829
O18 -0.00234 -0.00447 -0.02048
O19 -0.01126 0.05727 0.03459
O20 -0.00034 0.00062 0.00017
O21 0.00022 0.00124 -0.00071
Sr1 -0.00513 -0.01033 -0.00602
Sr2 -0.00213 -0.00671 -0.00750
Sn1 -0.00069 0.00262 -0.00503

O17 moved by -0.00023 -0.01500 -0.00001
B1 0.00425 0.01245 -0.00842
B2 0.00071 -0.05190 -0.00880
B3 -0.00862 0.00702 0.00185
B4 0.00184 0.00252 -0.00380
B5 -0.00327 -0.00029 -0.00561
B6 -0.00465 -0.01346 -0.00885
B7 0.00277 -0.00154 -0.00598
B8 -0.00398 -0.00217 -0.00803
B9 0.00000 -0.05826 0.02384
B10 -0.00003 -0.00062 -0.00145
B11 0.02021 0.02632 -0.01202
B12 0.02000 -0.07184 0.00827
O1 -0.04410 -0.04259 0.04247
O2 -0.00091 -0.00029 0.00543
O3 0.00314 -0.00450 0.00300
O4 -0.00302 -0.00344 0.00200
O5 -0.00083 -0.00909 -0.00258
O6 0.01069 -0.06992 0.04049
O7 -0.00156 -0.00644 0.00587
O8 -0.00109 -0.00251 0.00037
O9 0.00216 0.00016 0.00204
O10 0.00665 0.00818 0.00799
O11 0.02520 -0.00288 0.00648
O12 -0.00027 0.00275 0.00169
O13 0.04739 -0.02214 0.01061
O14 0.02747 -0.00039 -0.03553
O15 -0.00191 0.00970 -0.00010
O16 0.00219 0.00654 -0.00166
O17 -0.10874 0.32018 -0.06403
O18 0.00101 0.00478 0.01861
O19 0.01078 -0.05393 -0.03736
O20 -0.00163 0.00141 0.00151
O21 0.00097 -0.00007 0.00557
Sr1 0.00107 0.01174 0.00562
Sr2 -0.00172 0.00780 0.00527
Sn1 -0.00215 -0.00332 0.00525

O17 moved by 0.00477 0.00293 0.01392
B1 -0.00063 0.00489 -0.00810
B2 -0.00120 0.01695 0.06524
B3 0.00716 -0.00471 0.01961
B4 -0.00029 0.00473 -0.00719
B5 -0.01227 0.00426 -0.02041
B6 -0.01237 0.00146 -0.00014
B7 0.00503 -0.00752 -0.02202
B8 0.00003 0.00586 0.00078
B9 0.01967 -0.00154 0.08215
B10 0.00144 0.00072 -0.00615
B11 0.00380 -0.00777 -0.00216
B12 0.02518 -0.00090 0.05036
O1 -0.01718 -0.02035 -0.00052
O2 0.00203 -0.00273 0.00536
O3 0.00234 -0.00257 0.00454
O4 -0.00110 0.00245 0.00714
O5 -0.00165 -0.00057 -0.00340
O6 0.00402 -0.02294 -0.00146
O7 -0.00087 0.00241 -0.00194
O8 -0.00064 -0.00621 0.00860
O9 0.00400 -0.00390 0.00366
O10 0.04779 -0.01665 0.08460
O11 0.01395 -0.00719 -0.01030
O12 0.00200 0.00751 0.01046
O13 0.03202 -0.02600 -0.00790
O14 -0.04381 0.02502 0.03751
O15 -0.02962 -0.00022 0.01271
O16 0.00543 0.00450 0.00030
O17 -0.03792 0.03048 -0.37283
O18 0.00925 -0.00973 0.05397
O19 -0.01509 0.04129 0.01516
O20 -0.00433 0.00069 0.00662
O21 0.00340 0.00018 0.01133
Sr1 -0.00357 -0.00475 -0.00127
Sr2 -0.00921 -0.00429 0.00444
Sn1 0.00322 -0.00290 -0.01874

O17 moved by -0.00477 -0.00293 -0.01392
B1 -0.00236 -0.00442 0.00767
B2 0.00415 -0.02430 -0.06271
B3 -0.00865 0.00532 -0.02333
B4 0.00096 -0.00518 0.00853
B5 0.00875 -0.00872 0.02057
B6 0.01176 -0.00371 0.00202
B7 -0.00257 0.01325 0.02232
B8 0.00278 -0.00548 -0.00087
B9 -0.02377 0.00221 -0.08122
B10 0.00047 -0.00352 0.00977
B11 -0.00485 0.00735 0.00158
B12 -0.01624 0.00214 -0.05734
O1 0.01527 0.01638 0.00183
O2 -0.00008 0.00301 -0.00669
O3 0.00164 -0.00132 -0.00822
O4 -0.00015 -0.00052 -0.00635
O5 0.00088 0.00123 0.00242
O6 -0.00263 0.02625 0.00315
O7 0.00155 -0.00055 0.00550
O8 0.00097 0.00493 -0.00982
O9 -0.00340 0.00484 -0.00572
O10 -0.04097 0.01333 -0.08240
O11 -0.01478 0.00839 0.01297
O12 -0.00395 -0.00658 -0.01095
O13 -0.02772 0.02294 0.00500
O14 0.04476 -0.02238 -0.03433
O15 0.02792 -0.00291 -0.01291
O16 -0.00512 -0.00140 0.00069
O17 0.03262 -0.02935 0.37407
O18 -0.01107 0.01085 -0.05788
O19 0.01488 -0.03821 -0.01897
O20 0.00244 0.00137 -0.00502
O21 -0.00232 0.00103 -0.00664
Sr1 -0.00049 0.00627 0.00072
Sr2 0.00537 0.00528 -0.00662
Sn1 -0.00605 0.00216 0.01916

O18 moved by 0.01500 -0.00001 -0.00001
B1 -0.02643 0.00178 0.02138
B2 -0.00386 0.00186 -0.00413
B3 -0.03653 -0.00474 -0.00491
B4 -0.00192 0.01023 -0.00911
B5 0.00184 0.00131 -0.00259
B6 0.05325 0.00085 0.01807
B7 0.09219 -0.00402 0.00549
B8 -0.00069 -0.00034 0.00152
B9 0.01180 -0.00877 0.00947
B10 -0.00501 -0.01210 0.00257
B11 -0.00025 0.00050 -0.00116
B12 0.06537 -0.00501 -0.02271
O1 0.05324 0.02990 0.03443
O2 0.05777 -0.02679 0.00027
O3 0.00980 -0.00121 -0.00436
O4 0.00518 0.00069 0.00259
O5 0.00917 0.00197 -0.00153
O6 0.00053 0.00022 0.00279
O7 0.00087 0.00083 0.00082
O8 -0.00232 -0.00641 0.00224
O9 -0.00043 0.00219 -0.00173
O10 0.00319 -0.00223 0.00089
O11 0.00633 0.00024 0.00077
O12 -0.01119 -0.00851 -0.00578
O13 0.01275 -0.01660 -0.04630
O14 0.07000 -0.04735 0.02685
O15 -0.00146 0.00069 -0.00267
O16 0.07191 0.05600 -0.02852
O17 -0.00562 -0.00151 0.01253
O18 -0.45157 0.02837 -0.00427
O19 -0.00099 0.00183 -0.00359
O20 0.02021 0.00607 -0.04632
O21 0.00923 -0.00378 0.04824
Sr1 0.00803 0.00094 -0.00012
Sr2 -0.00340 0.00019 -0.00438
Sn1 -0.01098 0.00269 0.00326

O18 moved by -0.01500 0.00001 0.00001
B1 0.02346 -0.00150 -0.02175
B2 0.00358 -0.00545 0.00272
B3 0.03505 0.00505 0.00132
B4 0.00225 -0.01061 0.01065
B5 -0.00549 -0.00604 0.00259
B6 -0.06785 -0.00230 -0.00962
B7 -0.09008 0.00911 -0.00553
B8 0.00359 0.00079 -0.00180
B9 -0.01497 0.00900 -0.00915
B10 0.00705 0.00948 0.00110
B11 -0.00072 -0.00102 0.00047
B12 -0.05236 0.00258 0.02896
O1 -0.05399 -0.03272 -0.03279
O2 -0.05750 0.02789 -0.00200
O3 -0.00594 -0.00257 0.00048
O4 -0.00644 0.00123 -0.00176
O5 -0.00991 -0.00129 0.00055
O6 0.00099 0.00290 -0.00072
O7 -0.00022 0.00097 0.00280
O8 0.00276 0.00523 -0.00354
O9 0.00094 -0.00119 -0.00021
O10 0.00221 -0.00054 -0.00117
O11 -0.00705 0.00096 0.00214
O12 0.00911 0.01009 0.00569
O13 -0.00841 0.01349 0.04347
O14 -0.06870 0.04902 -0.02246
O15 -0.00022 -0.00375 0.00293
O16 -0.07263 -0.05389 0.03025
O17 0.00643 0.00166 -0.01412
O18 0.45838 -0.02640 -0.01191
O19 0.00111 0.00080 -0.00012
O20 -0.02233 -0.00392 0.04747
O21 -0.00776 0.00506 -0.04384
Sr1 -0.01212 0.00047 -0.00025
Sr2 -0.00041 0.00089 0.00205
Sn1 0.00822 -0.00347 -0.00290

O18 moved by 0.00023 0.01500 0.00001
B1 -0.00364 -0.01061 -0.00047
B2 -0.00063 -0.00449 -0.00007
B3 -0.00014 -0.01148 0.00588
B4 0.00036 -0.00044 0.00725
B5 -0.01269 -0.01632 -0.00008
B6 0.00380 0.05198 0.00177
B7 -0.00269 0.05747 0.00108
B8 0.00402 -0.00013 0.00040
B9 -0.00915 0.00756 -0.00645
B10 0.00180 -0.00166 0.00713
B11 -0.00063 -0.00156 0.00069
B12 0.00038 0.05901 0.00727
O1 0.02923 0.00124 0.01712
O2 -0.01966 0.00371 -0.00316
O3 0.00374 0.00317 -0.00566
O4 -0.00106 0.00111 -0.00155
O5 -0.00005 0.01076 0.00045
O6 0.00149 0.00353 0.00067
O7 -0.00058 0.00239 0.00153
O8 0.00057 0.00814 -0.00639
O9 -0.00154 0.00493 -0.00046
O10 0.00480 0.00029 0.00052
O11 -0.00009 0.00096 -0.00274
O12 -0.00427 0.03775 0.04087
O13 -0.01616 -0.00201 0.03167
O14 -0.04140 0.02039 -0.01341
O15 -0.00111 -0.00411 0.00344
O16 0.04645 0.02124 -0.01912
O17 -0.00108 -0.00451 -0.01025
O18 0.01921 -0.20190 -0.03847
O19 0.00069 0.00065 -0.00042
O20 0.00182 -0.00782 -0.00529
O21 -0.00177 -0.00920 -0.00518
Sr1 -0.00177 -0.02137 -0.00018
Sr2 -0.00111 0.00028 -0.00453
Sn1 0.00287 0.00106 -0.00387

O18 moved by -0.00023 -0.01500 -0.00001
B1 0.00055 0.01104 0.00009
B2 0.00038 0.00089 -0.00122
B3 -0.00140 0.01204 -0.00947
B4 0.00018 0.00008 -0.00592
B5 0.00919 0.01177 0.00020
B6 -0.00442 -0.05378 0.00018
B7 0.00546 -0.05129 -0.00199
B8 -0.00112 0.00056 -0.00058
B9 0.00594 -0.00729 0.00692
B10 0.00016 -0.00104 -0.00349
B11 -0.00034 0.00105 -0.00134
B12 0.00534 -0.05937 -0.00708
O1 -0.03040 -0.00476 -0.01638
O2 0.02146 -0.00351 0.00171
O3 0.00032 -0.00699 0.00188
O4 -0.00019 0.00082 0.00239
O5 -0.00071 -0.01002 -0.00144
O6 0.00003 -0.00041 0.00139
O7 0.00122 -0.00058 0.00207
O8 -0.00029 -0.00926 0.00500
O9 0.00210 -0.00400 -0.00156
O10 0.00052 -0.00308 -0.00097
O11 -0.00062 0.00022 0.00556
O12 0.00248 -0.03732 -0.04238
O13 0.02036 -0.00144 -0.03464
O14 0.04230 -0.01769 0.01738
O15 -0.00053 0.00105 -0.00323
O16 -0.04654 -0.01808 0.02038
O17 0.00199 0.00477 0.00849
O18 -0.02127 0.20154 0.03805
O19 -0.00058 0.00196 -0.00336
O20 -0.00387 0.00986 0.00706
O21 0.00302 0.01031 0.01015
Sr1 -0.00226 0.02299 -0.00034
Sr2 -0.00269 0.00078 0.00232
Sn1 -0.00575 -0.00183 0.00417

O18 moved by 0.00477 0.00293 0.01392
B1 -0.01447 -0.00550 0.02839
B2 -0.01266 0.01038 -0.01639
B3 -0.01066 0.00156 -0.00809
B4 -0.01398 0.01741 0.00885
B5 -0.01236 -0.01236 -0.01132
B6 0.02996 0.00929 0.09146
B7 0.04195 0.00456 0.04637
B8 0.00277 0.00285 -0.00900
B9 0.00048 -0.00309 -0.02300
B10 0.00425 0.01067 0.00544
B11 -0.00008 -0.00133 -0.01065
B12 0.00528 0.01322 0.06659
O1 0.06006 0.02871 0.01707
O2 0.03165 -0.01260 -0.01819
O3 0.00224 -0.00254 -0.01338
O4 0.00153 -0.00233 0.00471
O5 0.00277 0.00267 -0.00347
O6 0.00072 -0.00259 0.00732
O7 -0.00025 0.00133 0.00608
O8 0.00188 -0.00406 -0.00218
O9 -0.00137 0.00147 0.00618
O10 0.00965 -0.00043 0.01591
O11 0.00388 -0.00102 0.00498
O12 -0.00780 0.04892 0.03229
O13 -0.04327 0.01905 0.05339
O14 0.02334 -0.01927 -0.00144
O15 -0.00423 -0.00481 0.01069
O16 0.00818 0.00632 -0.01571
O17 0.02023 -0.02016 0.05479
O18 -0.14169 -0.06319 -0.43146
O19 0.00182 0.00717 0.00856
O20 -0.03001 -0.00417 0.02781
O21 0.03713 -0.01277 0.07675
Sr1 0.00091 -0.00377 0.01010
Sr2 -0.00003 -0.00286 -0.01876
Sn1 0.00218 -0.00674 -0.00070

O18 moved by -0.00477 -0.00293 -0.01392
B1 0.01124 0.00591 -0.02858
B2 0.01217 -0.01384 0.01511
B3 0.00892 -0.00117 0.00463
B4 0.01467 -0.01796 -0.00792
B5 0.00894 0.00787 0.01143
B6 -0.03115 -0.01184 -0.08926
B7 -0.03839 -0.00237 -0.06102
B8 0.00012 -0.00242 0.00889
B9 -0.00341 0.00320 0.02362
B10 -0.00235 -0.01353 -0.00189
B11 -0.00083 0.00080 0.01005
B12 0.00845 -0.01579 -0.05962
O1 -0.06027 -0.03161 -0.01629
O2 -0.02930 0.01280 0.01705
O3 0.00174 -0.00136 0.00973
O4 -0.00280 0.00432 -0.00383
O5 -0.00345 -0.00183 0.00246
O6 0.00081 0.00567 -0.00530
O7 0.00088 0.00048 -0.00254
O8 -0.00155 0.00279 0.00103
O9 0.00193 -0.00055 -0.00823
O10 -0.00425 -0.00239 -0.01623
O11 -0.00452 0.00219 -0.00226
O12 0.00612 -0.04885 -0.03334
O13 0.04659 -0.02192 -0.05625
O14 -0.02322 0.02207 0.00507
O15 0.00255 0.00178 -0.01052
O16 -0.00685 -0.00255 0.01653
O17 -0.01880 0.01969 -0.05470
O18 0.13032 0.06900 0.43838
O19 -0.00177 -0.00457 -0.01240
O20 0.02855 0.00631 -0.02646
O21 -0.03727 0.01435 -0.07441
Sr1 -0.00488 0.00528 -0.01053
Sr2 -0.00383 0.00392 0.01665
Sn1 -0.00510 0.00606 0.00093

O19 moved by 0.01500 -0.00001 -0.00001
B1 -0.00459 -0.00189 0.00265
B2 -0.00762 -0.00800 0.00277
B3 -0.00391 -0.00068 -0.00127
B4 0.00476 -0.00446 -0.00321
B5 -0.00747 -0.00037 -0.00485
B6 0.00065 -0.00574 -0.00826
B7 -0.00639 0.00390 -0.00209
B8 -0.01564 -0.00428 0.00347
B9 0.08811 0.03119 0.03308
B10 0.00381 0.00108 0.00344
B11 0.06444 -0.01496 0.00535
B12 0.00286 0.00196 0.00577
O1 0.00226 -0.00220 -0.00527
O2 0.00203 -0.00050 0.00278
O3 0.00158 -0.00131 -0.00282
O4 -0.01156 0.00235 0.00183
O5 0.00179 0.00138 -0.00115
O6 0.01410 0.05444 -0.00540
O7 0.01650 -0.04164 0.00880
O8 -0.00018 0.00005 0.00074
O9 0.00539 0.00096 -0.00421
O10 0.01004 -0.00935 0.00637
O11 0.00915 0.00083 0.00132
O12 0.00112 0.00033 0.00053
O13 0.01523 0.01559 0.04346
O14 0.00210 0.00019 0.00018
O15 0.02544 0.05182 -0.00152
O16 0.00134 0.00422 0.00156
O17 -0.00879 -0.01082 -0.01150
O18 -0.00176 0.00090 0.00110
O19 -0.20095 -0.06934 -0.09549
O20 0.00338 0.00099 -0.00333
O21 0.00841 0.00287 0.01571
Sr1 0.00230 0.00051 0.00098
Sr2 -0.02394 0.00232 0.00030
Sn1 0.00600 -0.00238 0.00818

O19 moved by -0.01500 0.00001 0.00001
B1 0.00150 0.00224 -0.00293
B2 0.00738 0.00459 -0.00403
B3 0.00241 0.00120 -0.00234
B4 -0.00406 0.00393 0.00460
B5 0.00400 -0.00414 0.00492
B6 -0.00128 0.00361 0.01033
B7 0.00895 0.00179 0.00220
B8 0.01855 0.00480 -0.00361
B9 -0.09051 -0.03392 -0.03421
B10 -0.00200 -0.00390 0.00021
B11 -0.06410 0.01359 -0.00572
B12 0.00272 -0.00278 -0.00552
O1 -0.00368 -0.00125 0.00583
O2 -0.00003 0.00078 -0.00421
O3 0.00239 -0.00253 -0.00094
O4 0.01026 -0.00067 -0.00128
O5 -0.00253 -0.00062 0.00012
O6 -0.01271 -0.05096 0.00731
O7 -0.01569 0.04389 -0.00542
O8 0.00050 -0.00127 -0.00200
O9 -0.00483 -0.00002 0.00220
O10 -0.00464 0.00636 -0.00673
O11 -0.00987 0.00030 0.00150
O12 -0.00312 0.00057 -0.00103
O13 -0.01079 -0.01906 -0.04728
O14 -0.00194 0.00266 0.00358
O15 -0.02735 -0.05592 0.00173
O16 -0.00088 -0.00110 -0.00054
O17 0.00973 0.01103 0.00993
O18 0.00034 -0.00041 -0.00320
O19 0.19802 0.07630 0.09407
O20 -0.00538 0.00110 0.00512
O21 -0.00718 -0.00159 -0.01068
Sr1 -0.00636 0.00097 -0.00148
Sr2 0.02113 -0.00124 -0.00255
Sn1 -0.00894 0.00164 -0.00793

O19 moved by 0.00023 0.01500 0.00001
B1 -0.00151 0.00244 -0.00288
B2 0.00269 -0.04101 0.00698
B3 0.00170 -0.00403 0.00405
B4 -0.01359 0.00172 -0.01446
B5 -0.00088 -0.00772 0.00396
B6 -0.00251 -0.00425 -0.00841
B7 -0.00074 0.00669 -0.00490
B8 0.00387 -0.03884 -0.01425
B9 0.03493 0.13099 0.05179
B10 0.01997 -0.00183 -0.00718
B11 -0.01269 0.18671 0.00417
B12 0.00873 0.00780 -0.01351
O1 -0.00300 -0.00707 0.00168
O2 0.00279 -0.00239 0.00669
O3 -0.00021 0.00187 0.00418
O4 -0.00950 0.04485 0.05345
O5 -0.00064 0.00062 -0.00247
O6 0.05179 0.09805 -0.01795
O7 -0.05081 0.07250 -0.00862
O8 0.00355 0.00368 0.00051
O9 -0.00326 0.00976 -0.00172
O10 -0.00628 0.01714 -0.00546
O11 0.00166 0.01108 0.00057
O12 0.00161 0.00029 -0.00033
O13 0.01511 -0.00715 0.02253
O14 -0.00333 0.00341 0.00301
O15 0.06375 0.08762 -0.00048
O16 0.00016 0.00405 -0.00105
O17 -0.02127 0.05548 0.03704
O18 -0.00023 -0.00039 0.00528
O19 -0.07136 -0.63965 -0.14222
O20 -0.00417 -0.00369 0.00413
O21 0.00765 -0.00392 0.00973
Sr1 -0.00177 -0.00128 0.00710
Sr2 -0.00636 0.01438 0.00154
Sn1 -0.00581 0.00206 0.01750

O19 moved by -0.00023 -0.01500 -0.00001
B1 -0.00158 -0.00199 0.00252
B2 -0.00293 0.03724 -0.00837
B3 -0.00325 0.00456 -0.00750
B4 0.01394 -0.00202 0.01560
B5 -0.00259 0.00311 -0.00397
B6 0.00185 0.00196 0.01032
B7 0.00331 -0.00109 0.00503
B8 -0.00116 0.03909 0.01399
B9 -0.04524 -0.14302 -0.06173
B10 -0.01780 -0.00082 0.01065
B11 0.00974 -0.15849 -0.00207
B12 -0.00318 -0.00884 0.01387
O1 0.00156 0.00366 -0.00099
O2 -0.00074 0.00260 -0.00795
O3 0.00413 -0.00568 -0.00780
O4 0.00798 -0.04192 -0.05108
O5 -0.00009 0.00006 0.00144
O6 -0.04885 -0.09263 0.01939
O7 0.05039 -0.06949 0.01179
O8 -0.00316 -0.00489 -0.00173
O9 0.00376 -0.00881 -0.00016
O10 0.01189 -0.02004 0.00527
O11 -0.00236 -0.00981 0.00212
O12 -0.00357 0.00069 -0.00016
O13 -0.01026 0.00452 -0.02479
O14 0.00354 -0.00054 0.00064
O15 -0.06715 -0.09214 0.00062
O16 0.00035 -0.00083 0.00205
O17 0.02257 -0.05605 -0.03972
O18 -0.00123 0.00093 -0.00738
O19 0.08149 0.62356 0.14580
O20 0.00220 0.00567 -0.00251
O21 -0.00655 0.00497 -0.00507
Sr1 -0.00227 0.00284 -0.00746
Sr2 0.00254 -0.01317 -0.00376
Sn1 0.00276 -0.00320 -0.01690

O19 moved by 0.00477 0.00293 0.01392
B1 -0.00433 0.00460 -0.01123
B2 0.00474 -0.01367 0.01121
B3 -0.00329 -0.00150 -0.00310
B4 -0.00577 -0.00142 -0.01570
B5 -0.00337 -0.00271 0.00347
B6 0.00161 -0.01233 -0.02510
B7 -0.00150 0.00630 -0.01016
B8 -0.00444 -0.00899 0.00361
B9 0.06261 0.07051 0.11458
B10 0.01597 -0.00295 -0.00168
B11 0.02221 0.04468 0.07287
B12 0.00833 -0.00111 -0.01313
O1 -0.00428 -0.00452 0.00696
O2 0.00314 -0.00260 0.01354
O3 -0.00123 -0.00557 0.00855
O4 -0.01004 0.04845 0.03605
O5 0.00131 0.00004 0.00194
O6 0.00903 0.02591 -0.01913
O7 0.00622 -0.01639 -0.00989
O8 0.00439 0.00093 0.00244
O9 0.00056 0.00427 -0.00728
O10 0.00325 -0.00526 -0.00627
O11 0.00190 0.00321 -0.00032
O12 -0.00367 -0.00034 0.00098
O13 0.04800 0.03072 0.07598
O14 -0.00398 0.00456 0.00998
O15 0.02245 0.03198 -0.01545
O16 0.00308 0.00868 0.00652
O17 -0.01858 0.04056 0.01734
O18 -0.00251 0.00169 0.01156
O19 -0.16198 -0.26956 -0.27828
O20 -0.00451 -0.00136 0.00416
O21 0.01412 0.00166 0.02015
Sr1 -0.00031 0.00523 -0.01061
Sr2 -0.00901 0.00560 0.01131
Sn1 0.00992 0.01067 -0.00585

O19 moved by -0.00477 -0.00293 -0.01392
B1 0.00128 -0.00430 0.01092
B2 -0.00509 0.01053 -0.01279
B3 0.00182 0.00208 -0.00067
B4 0.00642 0.00089 0.01717
B5 -0.00009 -0.00180 -0.00323
B6 -0.00239 0.01037 0.02745
B7 0.00398 -0.00058 0.01039
B8 0.00717 0.00967 -0.00357
B9 -0.07200 -0.08454 -0.12247
B10 -0.01404 0.00022 0.00542
B11 -0.02313 -0.04391 -0.07309
B12 -0.00288 0.00022 0.01352
O1 0.00289 0.00113 -0.00633
O2 -0.00119 0.00291 -0.01513
O3 0.00516 0.00167 -0.01230
O4 0.00847 -0.04535 -0.03469
O5 -0.00207 0.00073 -0.00287
O6 -0.00810 -0.02386 0.02112
O7 -0.00510 0.01749 0.01368
O8 -0.00401 -0.00212 -0.00376
O9 -0.00003 -0.00337 0.00519
O10 0.00202 0.00246 0.00579
O11 -0.00254 -0.00213 0.00326
O12 0.00164 0.00123 -0.00155
O13 -0.04558 -0.03508 -0.08164
O14 0.00419 -0.00172 -0.00623
O15 -0.02415 -0.03500 0.01606
O16 -0.00265 -0.00571 -0.00550
O17 0.02011 -0.04149 -0.01925
O18 0.00116 -0.00123 -0.01375
O19 0.16994 0.28749 0.28333
O20 0.00259 0.00342 -0.00256
O21 -0.01251 -0.00033 -0.01488
Sr1 -0.00376 -0.00383 0.01010
Sr2 0.00536 -0.00465 -0.01364
Sn1 -0.01285 -0.01152 0.00653

O20 moved by 0.01500 -0.00001 -0.00001
B1 -0.00669 0.00346 -0.00892
B2 -0.00037 -0.00366 0.00077
B3 -0.00165 -0.00168 -0.00226
B4 -0.02705 0.02969 -0.00300
B5 -0.01202 -0.01218 -0.01058
B6 -0.01527 0.00093 0.00463
B7 0.10187 0.01293 -0.02159
B8 0.00644 -0.00081 -0.00328
B9 -0.00061 0.00124 0.00594
B10 0.09414 0.04198 -0.00442
B11 -0.00352 0.00363 0.01570
B12 0.01399 -0.00256 0.00711
O1 -0.00250 -0.00396 0.00235
O2 0.01115 -0.00396 -0.00145
O3 -0.00874 0.01095 0.01108
O4 0.07128 0.04521 -0.02249
O5 0.00043 0.00013 0.00123
O6 0.00494 0.00190 -0.00250
O7 -0.00220 0.00206 -0.00087
O8 0.01184 -0.00233 0.00104
O9 -0.01063 -0.01446 0.01061
O10 0.00961 -0.00014 -0.00032
O11 -0.00051 0.00084 0.00057
O12 0.01504 0.05625 -0.00412
O13 0.00378 -0.00283 -0.00653
O14 -0.00309 0.00340 0.00257
O15 -0.00527 -0.00135 -0.00247
O16 0.00506 0.00519 0.00058
O17 -0.00057 0.00072 -0.00420
O18 0.02057 0.00278 -0.04014
O19 0.00445 -0.00195 -0.00658
O20 -0.39926 -0.14766 0.08217
O21 0.10608 -0.00867 0.00179
Sr1 -0.00168 -0.00029 0.00232
Sr2 0.00039 0.00065 -0.00738
Sn1 0.02059 -0.01547 0.00267

O20 moved by -0.01500 0.00001 0.00001
B1 0.00378 -0.00324 0.00873
B2 0.00002 0.00010 -0.00210
B3 0.00016 0.00225 -0.00139
B4 0.02763 -0.03042 0.00425
B5 0.00839 0.00779 0.01092
B6 0.01459 -0.00300 -0.00251
B7 -0.11268 -0.01497 0.02860
B8 -0.00343 0.00131 0.00293
B9 -0.00254 -0.00095 -0.00554
B10 -0.09204 -0.04254 0.00810
B11 0.00265 -0.00415 -0.01625
B12 -0.00856 0.00167 -0.00686
O1 0.00109 0.00058 -0.00173
O2 -0.00911 0.00433 0.00021
O3 0.01224 -0.01537 -0.01515
O4 -0.07108 -0.04156 0.02243
O5 -0.00121 0.00061 -0.00227
O6 -0.00339 0.00123 0.00451
O7 0.00277 -0.00025 0.00448
O8 -0.01147 0.00116 -0.00231
O9 0.01156 0.01470 -0.01244
O10 -0.00421 -0.00268 -0.00007
O11 -0.00017 0.00033 0.00230
O12 -0.01715 -0.05640 0.00374
O13 0.00056 -0.00042 0.00338
O14 0.00327 -0.00054 0.00122
O15 0.00355 -0.00174 0.00267
O16 -0.00462 -0.00211 0.00044
O17 0.00157 -0.00061 0.00265
O18 -0.02198 -0.00234 0.03865
O19 -0.00431 0.00455 0.00270
O20 0.41175 0.15728 -0.08723
O21 -0.10848 0.00972 0.00300
Sr1 -0.00240 0.00177 -0.00280
Sr2 -0.00430 0.00036 0.00511
Sn1 -0.02243 0.01355 -0.00237

O20 moved by 0.00023 0.01500 0.00001
B1 -0.01245 0.00733 -0.01610
B2 0.00061 -0.00750 -0.00358
B3 -0.00092 -0.00420 0.00232
B4 -0.01510 0.00190 -0.00862
B5 0.01042 -0.03324 -0.02741
B6 -0.00498 0.00263 0.00081
B7 0.02405 0.09374 -0.00973
B8 -0.00756 -0.00739 0.01633
B9 0.00006 0.00246 -0.00006
B10 0.03484 0.16651 0.01034
B11 -0.00397 0.00582 0.01310
B12 0.00584 0.00381 0.00358
O1 -0.00219 -0.00569 0.00361
O2 0.00727 -0.00301 0.00153
O3 0.02949 0.06334 0.03952
O4 0.05448 0.02682 -0.01540
O5 0.00308 0.00370 0.00371
O6 0.00351 0.00304 -0.00223
O7 0.00199 0.00153 -0.00274
O8 0.00334 0.01588 0.00242
O9 -0.02099 0.07596 -0.03729
O10 -0.00408 0.00589 0.00866
O11 -0.00189 0.00330 -0.00172
O12 0.04988 0.10400 -0.00626
O13 0.00300 -0.00335 -0.00281
O14 -0.00199 0.00358 -0.00237
O15 0.00434 0.00562 0.00203
O16 0.00028 0.00081 -0.00331
O17 0.00006 -0.00029 -0.00102
O18 0.00487 -0.00858 -0.00746
O19 0.00003 -0.00343 -0.00350
O20 -0.16421 -0.51346 0.04518
O21 0.00398 -0.02256 0.00471
Sr1 0.00047 -0.00326 0.00338
Sr2 -0.00100 0.00656 -0.00299
Sn1 -0.00455 0.01173 -0.00664

O20 moved by -0.00023 -0.01500 -0.00001
B1 0.00928 -0.00673 0.01557
B2 -0.00085 0.00392 0.00234
B3 -0.00060 0.00469 -0.00586
B4 0.01539 -0.00187 0.00983
B5 -0.01373 0.02850 0.02738
B6 0.00400 -0.00473 0.00140
B7 -0.02527 -0.08976 0.01159
B8 0.01029 0.00778 -0.01621
B9 -0.00324 -0.00229 0.00055
B10 -0.02347 -0.14575 -0.00717
B11 0.00295 -0.00616 -0.01352
B12 -0.00013 -0.00475 -0.00309
O1 0.00072 0.00221 -0.00295
O2 -0.00516 0.00314 -0.00294
O3 -0.02486 -0.06571 -0.04204
O4 -0.05407 -0.02448 0.01581
O5 -0.00378 -0.00295 -0.00463
O6 -0.00195 0.00005 0.00421
O7 -0.00132 0.00022 0.00625
O8 -0.00308 -0.01723 -0.00360
O9 0.02090 -0.07277 0.03395
O10 0.00932 -0.00860 -0.00912
O11 0.00117 -0.00210 0.00442
O12 -0.05392 -0.10563 0.00657
O13 0.00140 0.00006 -0.00047
O14 0.00212 -0.00066 0.00613
O15 -0.00587 -0.00861 -0.00184
O16 0.00027 0.00239 0.00429
O17 0.00089 0.00046 -0.00064
O18 -0.00569 0.00917 0.00463
O19 0.00002 0.00601 -0.00023
O20 0.15364 0.49418 -0.04445
O21 -0.00136 0.02352 0.00008
Sr1 -0.00451 0.00473 -0.00389
Sr2 -0.00280 -0.00545 0.00067
Sn1 0.00332 -0.01482 0.00700

O20 moved by 0.00477 0.00293 0.01392
B1 -0.01000 0.00293 -0.01368
B2 -0.00065 -0.00076 -0.00380
B3 -0.00364 -0.00047 -0.00649
B4 -0.00662 0.00789 0.00864
B5 -0.00797 -0.00524 0.00074
B6 0.00910 -0.00168 -0.00308
B7 0.01901 0.02176 0.05624
B8 0.00089 0.00181 -0.00454
B9 -0.00086 -0.00163 -0.00646
B10 0.02516 0.04278 0.06526
B11 0.00218 0.00337 0.00294
B12 0.00088 0.00048 -0.01059
O1 0.00078 -0.00138 0.00795
O2 0.00734 -0.00056 -0.00263
O3 0.01869 0.05600 0.01704
O4 0.00600 0.00210 -0.01431
O5 0.00236 0.00101 0.00490
O6 0.00170 -0.00028 0.00144
O7 -0.00154 -0.00068 0.00429
O8 0.00251 0.00154 -0.00388
O9 0.00164 -0.02380 -0.00221
O10 0.00580 -0.00073 0.00043
O11 0.00054 0.00059 0.00521
O12 0.00893 0.02232 -0.01773
O13 0.00097 0.00022 0.00557
O14 0.00251 -0.00226 0.00626
O15 -0.00451 -0.00068 -0.00012
O16 -0.00209 -0.00090 0.00152
O17 -0.00002 -0.00043 0.00407
O18 -0.03671 -0.00584 0.02857
O19 -0.00246 0.00251 0.00036
O20 -0.08139 -0.10582 -0.12530
O21 0.04132 -0.00573 -0.01163
Sr1 0.00051 -0.00073 -0.00211
Sr2 -0.00393 -0.00036 -0.00976
Sn1 0.00359 -0.00735 0.01691

O20 moved by -0.00477 -0.00293 -0.01392
B1 0.00694 -0.00262 0.01345
B2 0.00034 -0.00281 0.00243
B3 0.00209 0.00100 0.00287
B4 0.00711 -0.00832 -0.00719
B5 0.00442 0.00070 -0.00069
B6 -0.00987 -0.00044 0.00529
B7 -0.01571 -0.01622 -0.05688
B8 0.00209 -0.00138 0.00422
B9 -0.00234 0.00191 0.00692
B10 -0.02295 -0.04495 -0.06313
B11 -0.00315 -0.00396 -0.00367
B12 0.00479 -0.00134 0.01091
O1 -0.00225 -0.00204 -0.00739
O2 -0.00520 0.00089 0.00124
O3 -0.01457 -0.05861 -0.02064
O4 -0.00734 -0.00019 0.01520
O5 -0.00310 -0.00026 -0.00593
O6 -0.00020 0.00343 0.00064
O7 0.00219 0.00253 -0.00070
O8 -0.00213 -0.00275 0.00258
O9 -0.00104 0.02462 0.00054
O10 -0.00044 -0.00208 -0.00073
O11 -0.00124 0.00059 -0.00234
O12 -0.01093 -0.02126 0.01753
O13 0.00341 -0.00349 -0.00880
O14 -0.00235 0.00503 -0.00237
O15 0.00287 -0.00251 0.00035
O16 0.00257 0.00401 -0.00052
O17 0.00100 0.00055 -0.00566
O18 0.03481 0.00621 -0.03047
O19 0.00261 0.00012 -0.00417
O20 0.07913 0.10613 0.12853
O21 -0.04008 0.00699 0.01674
Sr1 -0.00457 0.00220 0.00170
Sr2 -0.00015 0.00134 0.00697
Sn1 -0.00676 0.00693 -0.01684

O21 moved by 0.01500 -0.00001 -0.00001
B1 -0.01533 0.00741 0.00286
B2 0.00070 0.00227 0.00091
B3 -0.00230 0.00256 -0.00194
B4 0.10581 -0.07221 -0.02488
B5 0.00671 0.01136 0.00501
B6 0.01789 -0.00886 0.00498
B7 0.18164 -0.05206 0.07890
B8 -0.00248 0.00020 0.00194
B9 -0.00158 -0.00429 -0.00241
B10 -0.02437 -0.02792 0.01081
B11 -0.00217 -0.00064 -0.01494
B12 -0.00813 -0.00043 -0.00660
O1 0.00501 0.00054 -0.00248
O2 0.02929 -0.02309 -0.04866
O3 0.00895 0.00200 -0.00218
O4 0.06619 -0.03622 0.00901
O5 0.00087 -0.00411 -0.00329
O6 -0.00181 -0.00137 0.00450
O7 0.00361 0.00044 0.00402
O8 -0.01891 -0.00516 -0.00049
O9 0.00729 0.00149 -0.00394
O10 0.00045 -0.00528 -0.00413
O11 0.00048 -0.00037 0.00073
O12 0.02480 -0.04880 0.00779
O13 0.00027 0.00000 -0.00059
O14 0.00399 -0.00089 0.00219
O15 0.00212 -0.00071 0.00321
O16 -0.00209 0.00273 0.00058
O17 0.00098 -0.00032 0.00220
O18 0.00758 -0.00229 0.03666
O19 0.00783 0.00825 0.00819
O20 0.10813 0.00195 0.00788
O21 -0.48978 0.24625 -0.07635
Sr1 -0.00007 0.00268 -0.00306
Sr2 0.00382 -0.00134 0.00110
Sn1 -0.02537 0.00620 0.00249

O21 moved by -0.01500 0.00001 0.00001
B1 0.01215 -0.00696 -0.00322
B2 -0.00100 -0.00580 -0.00228
B3 0.00077 -0.00203 -0.00169
B4 -0.10832 0.07872 0.02910
B5 -0.00978 -0.01564 -0.00506
B6 -0.01858 0.00673 -0.00272
B7 -0.16343 0.04821 -0.06769
B8 0.00542 0.00027 -0.00207
B9 -0.00163 0.00454 0.00287
B10 0.02643 0.02495 -0.00714
B11 0.00107 0.00014 0.01439
B12 0.01377 -0.00049 0.00692
O1 -0.00646 -0.00399 0.00313
O2 -0.02720 0.02372 0.04801
O3 -0.00501 -0.00590 -0.00144
O4 -0.06876 0.03971 -0.00871
O5 -0.00160 0.00487 0.00231
O6 0.00340 0.00446 -0.00239
O7 -0.00297 0.00135 -0.00047
O8 0.01927 0.00267 -0.00110
O9 -0.00691 -0.00049 0.00190
O10 0.00488 0.00255 0.00383
O11 -0.00121 0.00155 0.00210
O12 -0.02681 0.04864 -0.00798
O13 0.00408 -0.00325 -0.00261
O14 -0.00384 0.00378 0.00161
O15 -0.00378 -0.00234 -0.00308
O16 0.00257 0.00038 0.00042
O17 0.00001 0.00044 -0.00378
O18 -0.00940 0.00279 -0.03869
O19 -0.00776 -0.00569 -0.01221
O20 -0.10645 -0.00010 -0.00597
O21 0.47621 -0.24221 0.06674
Sr1 -0.00394 -0.00120 0.00265
Sr2 -0.00746 0.00232 -0.00353
Sn1 0.02228 -0.00674 -0.00216

O21 moved by 0.00023 0.01500 0.00001
B1 0.00750 -0.00558 -0.00234
B2 -0.00144 -0.00741 -0.00282
B3 0.00061 -0.00225 -0.00069
B4 -0.07094 0.18066 0.05876
B5 -0.02441 -0.04054 0.00812
B6 -0.00994 0.00716 -0.00094
B7 -0.04399 0.10154 -0.02355
B8 0.00138 -0.00500 0.00213
B9 -0.00080 0.00157 -0.00147
B10 0.01127 0.00419 -0.00826
B11 0.00128 0.00543 0.01155
B12 0.00617 -0.00011 0.00300
O1 -0.00512 -0.00340 0.00160
O2 -0.01747 0.00085 0.02792
O3 0.00012 0.00326 -0.00193
O4 -0.04802 0.01963 -0.00768
O5 -0.00167 0.00277 0.00117
O6 0.00102 0.00538 -0.00444
O7 -0.00144 0.00122 -0.00080
O8 0.00463 0.09462 0.02309
O9 0.00161 0.00773 -0.00189
O10 0.00488 0.01093 0.00301
O11 -0.00021 0.00209 0.00120
O12 -0.04122 0.06316 -0.01469
O13 0.00398 -0.00274 0.00081
O14 -0.00060 0.00122 -0.00117
O15 -0.00015 0.00080 0.00459
O16 0.00139 0.00120 0.00015
O17 0.00020 0.00074 -0.00128
O18 -0.00517 -0.00939 -0.01181
O19 0.00247 -0.00305 -0.00042
O20 -0.00915 -0.02183 0.00199
O21 0.24212 -0.41851 -0.05535
Sr1 -0.00561 -0.00283 -0.00204
Sr2 -0.00343 0.00671 -0.00334
Sn1 0.00015 -0.00024 -0.00216

O21 moved by -0.00023 -0.01500 -0.00001
B1 -0.01063 0.00603 0.00196
B2 0.00118 0.00381 0.00162
B3 -0.00208 0.00280 -0.00290
B4 0.05967 -0.16602 -0.05004
B5 0.02071 0.03585 -0.00778
B6 0.00905 -0.00929 0.00315
B7 0.04964 -0.09645 0.02523
B8 0.00151 0.00542 -0.00224
B9 -0.00239 -0.00138 0.00193
B10 -0.00916 -0.00663 0.01170
B11 -0.00224 -0.00582 -0.01203
B12 -0.00043 -0.00084 -0.00260
O1 0.00367 -0.00005 -0.00095
O2 0.01965 -0.00111 -0.02931
O3 0.00384 -0.00718 -0.00174
O4 0.04550 -0.01739 0.00831
O5 0.00090 -0.00208 -0.00217
O6 0.00048 -0.00228 0.00637
O7 0.00206 0.00056 0.00434
O8 -0.00437 -0.09299 -0.02328
O9 -0.00101 -0.00675 -0.00018
O10 0.00045 -0.01394 -0.00366
O11 -0.00049 -0.00091 0.00158
O12 0.04064 -0.06337 0.01470
O13 0.00040 -0.00051 -0.00400
O14 0.00072 0.00169 0.00493
O15 -0.00148 -0.00382 -0.00443
O16 -0.00090 0.00194 0.00089
O17 0.00075 -0.00057 -0.00038
O18 0.00337 0.01005 0.00904
O19 -0.00225 0.00569 -0.00325
O20 0.00597 0.02393 -0.00044
O21 -0.23083 0.40379 0.05054
Sr1 0.00152 0.00431 0.00149
Sr2 -0.00038 -0.00563 0.00112
Sn1 -0.00300 -0.00086 0.00247

O21 moved by 0.00477 0.00293 0.01392
B1 0.00766 -0.01016 -0.00095
B2 0.00005 0.00521 -0.00573
B3 0.00074 0.00134 -0.00669
B4 -0.00237 0.06053 0.09956
B5 -0.00505 -0.00378 0.01463
B6 0.00991 0.00052 -0.01428
B7 0.11352 -0.01831 0.12954
B8 -0.00020 0.00125 -0.00107
B9 -0.00277 -0.00734 -0.00920
B10 -0.00879 -0.00935 0.01184
B11 -0.00697 0.00382 -0.00544
B12 -0.01579 0.00364 -0.01245
O1 0.00104 0.00155 0.00689
O2 -0.03945 0.02473 0.03063
O3 0.00258 0.00140 -0.00739
O4 0.03392 -0.02133 -0.00598
O5 -0.00091 0.00290 0.00333
O6 0.00257 -0.00487 0.00892
O7 0.00234 -0.00118 0.00360
O8 -0.00359 0.03585 -0.00856
O9 0.00296 -0.00196 -0.00511
O10 0.00255 0.00428 -0.00115
O11 -0.00099 0.00018 0.00535
O12 0.00510 -0.01004 -0.01298
O13 0.00200 0.00118 0.00990
O14 0.00410 -0.00221 0.00227
O15 -0.00044 -0.00067 0.00186
O16 -0.00350 -0.00220 0.00382
O17 0.00240 -0.00289 0.00912
O18 0.04463 -0.01048 0.07271
O19 0.01498 0.00927 0.01326
O20 0.03079 -0.00098 -0.01134
O21 -0.17580 -0.04818 -0.32101
Sr1 -0.00326 0.00015 -0.00572
Sr2 0.00007 -0.00065 -0.00198
Sn1 -0.01400 -0.00126 0.00984

O21 moved by -0.00477 -0.00293 -0.01392
B1 -0.01086 0.01052 0.00076
B2 -0.00040 -0.00877 0.00435
B3 -0.00227 -0.00078 0.00307
B4 0.00186 -0.06025 -0.09934
B5 0.00164 -0.00060 -0.01469
B6 -0.01032 -0.00272 0.01658
B7 -0.10179 0.01852 -0.12678
B8 0.00309 -0.00080 0.00081
B9 -0.00037 0.00768 0.00958
B10 0.01067 0.00660 -0.00817
B11 0.00599 -0.00440 0.00461
B12 0.02107 -0.00448 0.01273
O1 -0.00238 -0.00490 -0.00626
O2 0.04071 -0.02420 -0.03184
O3 0.00138 -0.00524 0.00359
O4 -0.03540 0.02348 0.00693
O5 0.00018 -0.00218 -0.00437
O6 -0.00110 0.00808 -0.00696
O7 -0.00170 0.00301 0.00003
O8 0.00377 -0.03712 0.00694
O9 -0.00247 0.00287 0.00317
O10 0.00283 -0.00722 0.00081
O11 0.00031 0.00099 -0.00251
O12 -0.00723 0.01078 0.01242
O13 0.00231 -0.00445 -0.01315
O14 -0.00387 0.00503 0.00147
O15 -0.00122 -0.00242 -0.00155
O16 0.00393 0.00529 -0.00282
O17 -0.00138 0.00298 -0.01057
O18 -0.04458 0.01057 -0.07210
O19 -0.01537 -0.00676 -0.01754
O20 -0.03265 0.00300 0.01272
O21 0.16876 0.05439 0.32333
Sr1 -0.00077 0.00133 0.00535
Sr2 -0.00345 0.00161 -0.00096
Sn1 0.01107 0.00057 -0.00964

Sr1 moved by 0.01500 -0.00001 -0.00001
B1 0.04264 -0.00027 0.00173
B2 0.00680 0.00459 0.00475
B3 0.04335 -0.00917 -0.00355
B4 0.00342 0.00597 0.01074
B5 -0.01014 -0.00872 0.00375
B6 -0.00879 -0.00487 0.00725
B7 -0.00291 0.00546 -0.00036
B8 0.00822 -0.00462 -0.00617
B9 -0.01277 0.00305 -0.00560
B10 0.00098 -0.00624 -0.01176
B11 -0.01599 0.00012 -0.00056
B12 -0.00652 0.00283 0.00104
O1 -0.00624 -0.00176 0.00013
O2 -0.00802 -0.00039 -0.00555
O3 0.00174 -0.00238 -0.00278
O4 -0.00178 0.00185 0.00258
O5 -0.02296 -0.00376 -0.00084
O6 0.00438 0.00086 -0.00281
O7 0.00631 0.00012 0.00296
O8 0.00974 0.00419 0.00990
O9 0.00130 0.00071 0.00198
O10 0.00171 -0.00124 -0.00219
O11 -0.00744 0.00201 0.00280
O12 0.00315 0.00003 0.00221
O13 0.01028 0.00101 0.00088
O14 -0.00364 0.00639 0.00091
O15 -0.00023 -0.00058 0.00211
O16 0.01199 -0.01122 -0.00119
O17 0.00649 -0.00310 -0.00383
O18 0.00938 0.00033 -0.00141
O19 0.00438 0.00147 -0.00151
O20 -0.00058 0.00353 0.00293
O21 0.00250 -0.00301 0.00116
Sr1 -0.08417 0.01556 -0.00608
Sr2 0.00656 0.00037 -0.00032
Sn1 0.00686 0.00084 -0.00330

Sr1 moved by -0.01500 0.00001 0.00001
B1 -0.04559 0.00001 -0.00235
B2 -0.00723 -0.00813 -0.00597
B3 -0.04501 0.01045 0.00007
B4 -0.00265 -0.00631 -0.00955
B5 0.00662 0.00416 -0.00343
B6 0.00834 0.00278 -0.00500
B7 0.00542 0.00010 0.00058
B8 -0.00520 0.00499 0.00607
B9 0.00961 -0.00273 0.00596
B10 0.00097 0.00341 0.01520
B11 0.01498 -0.00066 -0.00028
B12 0.01175 -0.00370 -0.00074
O1 0.00515 -0.00169 0.00049
O2 0.00996 0.00076 0.00425
O3 0.00284 -0.00168 -0.00126
O4 0.00048 0.00010 -0.00171
O5 0.02110 0.00451 -0.00008
O6 -0.00272 0.00229 0.00497
O7 -0.00589 0.00176 0.00090
O8 -0.00946 -0.00556 -0.01157
O9 -0.00075 0.00024 -0.00395
O10 0.00364 -0.00154 0.00174
O11 0.00674 -0.00089 -0.00010
O12 -0.00507 0.00095 -0.00280
O13 -0.00613 -0.00451 -0.00400
O14 0.00447 -0.00313 0.00281
O15 -0.00144 -0.00249 -0.00185
O16 -0.01244 0.01520 0.00224
O17 -0.00541 0.00326 0.00222
O18 -0.01077 0.00013 -0.00070
O19 -0.00428 0.00111 -0.00219
O20 -0.00131 -0.00143 -0.00126
O21 -0.00137 0.00418 0.00365
Sr1 0.08076 -0.01507 0.00598
Sr2 -0.01036 0.00062 -0.00172
Sn1 -0.00974 -0.00151 0.00340

Sr1 moved by 0.00023 0.01500 0.00001
B1 -0.00951 -0.00533 0.00101
B2 0.00325 -0.00243 0.00723
B3 -0.00863 -0.01357 0.00490
B4 0.00253 0.00381 0.01089
B5 -0.00644 -0.01440 0.00004
B6 0.00495 0.04514 0.00451
B7 0.00143 0.01657 -0.00240
B8 0.00129 0.00012 0.00626
B9 -0.00894 0.01795 -0.00878
B10 0.00099 0.00161 0.00926
B11 -0.00027 -0.00799 -0.00013
B12 0.00891 0.03976 -0.00077
O1 0.00178 -0.00941 0.00048
O2 -0.00090 -0.00718 -0.00370
O3 0.00205 0.00205 -0.00386
O4 -0.00093 0.00065 -0.00359
O5 0.00118 0.01475 0.00159
O6 0.00132 0.00707 -0.00147
O7 -0.00081 0.00690 -0.00046
O8 0.00457 0.00690 0.00488
O9 -0.00015 0.00206 -0.00389
O10 0.00307 -0.00003 -0.00262
O11 0.00000 0.00140 -0.00307
O12 -0.00210 0.00168 0.00367
O13 0.00450 -0.00465 -0.00331
O14 0.00418 0.00280 0.00123
O15 -0.00062 -0.00461 0.00281
O16 -0.01873 0.01636 0.00013
O17 0.00003 -0.01096 -0.00434
O18 -0.00035 -0.02199 -0.00124
O19 -0.00011 -0.00080 0.00346
O20 -0.00203 -0.00292 0.00050
O21 0.00257 -0.00309 0.00188
Sr1 0.01247 -0.07911 -0.00860
Sr2 -0.00175 0.00060 -0.00647
Sn1 0.00120 0.00026 -0.00604

Sr1 moved by -0.00023 -0.01500 -0.00001
B1 0.00641 0.00609 -0.00135
B2 -0.00347 -0.00133 -0.00840
B3 0.00706 0.01380 -0.00846
B4 -0.00194 -0.00405 -0.00969
B5 0.00292 0.00975 0.00026
B6 -0.00626 -0.04742 -0.00231
B7 0.00118 -0.01106 0.00202
B8 0.00164 0.00015 -0.00642
B9 0.00570 -0.01771 0.00951
B10 0.00099 -0.00426 -0.00561
B11 -0.00072 0.00761 -0.00070
B12 -0.00272 -0.04059 0.00120
O1 -0.00316 0.00562 0.00019
O2 0.00306 0.00734 0.00239
O3 0.00200 -0.00601 0.00006
O4 -0.00034 0.00126 0.00444
O5 -0.00199 -0.01403 -0.00259
O6 0.00023 -0.00388 0.00354
O7 0.00144 -0.00506 0.00407
O8 -0.00422 -0.00806 -0.00618
O9 0.00069 -0.00107 0.00188
O10 0.00226 -0.00272 0.00215
O11 -0.00071 -0.00016 0.00583
O12 0.00014 -0.00045 -0.00436
O13 -0.00049 0.00058 0.00038
O14 -0.00366 0.00057 0.00248
O15 -0.00099 0.00162 -0.00264
O16 0.01799 -0.01187 0.00084
O17 0.00087 0.01120 0.00264
O18 -0.00110 0.02237 -0.00068
O19 0.00021 0.00330 -0.00732
O20 0.00002 0.00495 0.00121
O21 -0.00137 0.00423 0.00301
Sr1 -0.01551 0.07982 0.00802
Sr2 -0.00205 0.00055 0.00426
Sn1 -0.00408 -0.00107 0.00632

Sr1 moved by 0.00477 0.00293 0.01392
B1 0.00774 0.00012 -0.02039
B2 0.01269 0.01565 0.01572
B3 0.00911 -0.00110 -0.01160
B4 0.01808 0.01952 0.01446
B5 -0.00758 -0.00928 0.03862
B6 0.00021 0.00746 -0.01601
B7 -0.00029 -0.00643 -0.00063
B8 -0.00821 0.01053 0.01562
B9 -0.01136 -0.00206 0.00268
B10 -0.00422 0.00068 0.01290
B11 -0.00406 -0.00631 0.03848
B12 0.00035 0.00846 -0.01639
O1 -0.00380 -0.00361 0.01046
O2 -0.00517 -0.00716 0.00503
O3 0.00489 -0.00119 0.00487
O4 -0.00380 -0.00139 -0.01523
O5 -0.00566 0.00451 0.01154
O6 -0.00247 -0.00151 -0.00817
O7 0.00419 -0.00093 -0.00012
O8 0.00924 0.00570 0.02639
O9 0.00675 -0.00134 -0.01526
O10 -0.00216 -0.00318 -0.01781
O11 -0.00255 -0.00171 0.00206
O12 0.00459 0.00767 -0.00493
O13 0.00671 0.00091 0.00869
O14 0.00123 0.00275 0.00934
O15 0.00165 -0.00363 -0.00746
O16 0.00107 -0.00294 0.00869
O17 -0.00102 -0.00849 -0.00107
O18 0.00260 -0.00398 0.00898
O19 0.00256 0.00778 -0.01290
O20 0.00131 0.00436 -0.00204
O21 -0.00108 -0.00280 -0.00240
Sr1 -0.03042 -0.01725 -0.10010
Sr2 0.00193 -0.00464 0.00689
Sn1 -0.00303 -0.00518 0.01111

Sr1 moved by -0.00477 -0.00293 -0.01392
B1 -0.01106 0.00041 0.02026
B2 -0.01282 -0.01899 -0.01699
B3 -0.01042 0.00162 0.00778
B4 -0.01773 -0.02028 -0.01326
B5 0.00423 0.00495 -0.03902
B6 -0.00084 -0.00976 0.01836
B7 0.00286 0.01209 0.00097
B8 0.01107 -0.01002 -0.01582
B9 0.00802 0.00233 -0.00251
B10 0.00623 -0.00343 -0.00913
B11 0.00296 0.00567 -0.03857
B12 0.00523 -0.00931 0.01651
O1 0.00241 0.00012 -0.00978
O2 0.00726 0.00754 -0.00660
O3 -0.00076 -0.00278 -0.00894
O4 0.00260 0.00335 0.01601
O5 0.00476 -0.00382 -0.01252
O6 0.00420 0.00469 0.01078
O7 -0.00379 0.00282 0.00438
O8 -0.01002 -0.00769 -0.03084
O9 -0.00629 0.00230 0.01329
O10 0.00749 0.00035 0.01748
O11 0.00180 0.00286 0.00090
O12 -0.00663 -0.00676 0.00403
O13 -0.00233 -0.00421 -0.01176
O14 -0.00103 0.00021 -0.00560
O15 -0.00330 0.00052 0.00773
O16 -0.00052 0.00601 -0.00765
O17 0.00204 0.00855 -0.00034
O18 -0.00403 0.00450 -0.01125
O19 -0.00239 -0.00503 0.00911
O20 -0.00326 -0.00235 0.00363
O21 0.00224 0.00408 0.00718
Sr1 0.02736 0.01934 0.10208
Sr2 -0.00563 0.00564 -0.00920
Sn1 0.00009 0.00447 -0.01071

Sr2 moved by 0.01500 -0.00001 -0.00001
B1 -0.01060 -0.00645 0.00275
B2 -0.00885 -0.00577 0.00491
B3 -0.00570 0.00306 -0.00211
B4 0.00673 -0.00488 -0.00553
B5 -0.01234 0.00053 -0.00547
B6 -0.00019 -0.00620 -0.01247
B7 -0.01314 0.00359 -0.00063
B8 -0.00753 0.00462 0.00079
B9 0.04215 -0.00249 0.00270
B10 0.00741 0.00441 0.00749
B11 0.04269 -0.00846 -0.00170
B12 0.00650 0.00566 0.00977
O1 0.00946 0.00243 0.01064
O2 0.00211 0.00015 0.00220
O3 0.00147 -0.00205 -0.00403
O4 -0.00749 0.00224 0.00153
O5 0.00592 0.00029 0.00137
O6 0.01217 -0.01102 0.00051
O7 -0.00454 0.00418 -0.00020
O8 0.00081 0.00047 0.00152
O9 0.00593 -0.00261 -0.00443
O10 0.00971 0.00071 0.00298
O11 0.00970 0.00057 0.00106
O12 0.00268 0.00089 -0.00058
O13 0.00078 -0.00020 -0.00211
O14 0.00260 -0.00188 0.00055
O15 -0.00516 -0.00372 -0.00248
O16 0.00113 0.00352 0.00235
O17 -0.00873 0.00006 -0.00544
O18 -0.00222 0.00106 0.00136
O19 -0.02298 -0.00279 -0.00104
O20 0.00144 0.00191 -0.00214
O21 0.00611 -0.00098 0.00286
Sr1 0.00643 0.00078 0.00086
Sr2 -0.08539 0.01991 -0.01247
Sn1 0.01091 -0.00162 0.00464

Sr2 moved by -0.01500 0.00001 0.00001
B1 0.00749 0.00682 -0.00285
B2 0.00881 0.00227 -0.00613
B3 0.00416 -0.00263 -0.00140
B4 -0.00602 0.00434 0.00693
B5 0.00887 -0.00500 0.00551
B6 -0.00052 0.00399 0.01446
B7 0.01563 0.00205 0.00055
B8 0.01011 -0.00414 -0.00097
B9 -0.04516 0.00213 -0.00253
B10 -0.00558 -0.00716 -0.00380
B11 -0.04380 0.00861 0.00119
B12 -0.00078 -0.00642 -0.00961
O1 -0.01100 -0.00600 -0.01043
O2 -0.00009 0.00011 -0.00357
O3 0.00249 -0.00178 0.00023
O4 0.00624 -0.00034 -0.00080
O5 -0.00659 0.00050 -0.00245
O6 -0.01157 0.01501 0.00152
O7 0.00579 -0.00206 0.00373
O8 -0.00048 -0.00169 -0.00276
O9 -0.00528 0.00359 0.00240
O10 -0.00456 -0.00375 -0.00331
O11 -0.01037 0.00055 0.00176
O12 -0.00466 0.00001 0.00012
O13 0.00418 -0.00319 -0.00135
O14 -0.00247 0.00474 0.00320
O15 0.00386 0.00054 0.00265
O16 -0.00061 -0.00035 -0.00133
O17 0.00964 0.00017 0.00396
O18 0.00076 -0.00056 -0.00344
O19 0.02210 0.00544 -0.00272
O20 -0.00326 0.00018 0.00391
O21 -0.00516 0.00225 0.00224
Sr1 -0.01049 0.00074 -0.00148
Sr2 0.08216 -0.01978 0.01065
Sn1 -0.01383 0.00078 -0.00409

Sr2 moved by 0.00023 0.01500 0.00001
B1 -0.00627 -0.01278 -0.00161
B2 0.00506 0.04400 0.00313
B3 -0.00035 0.01535 -0.00453
B4 0.00064 -0.00014 0.00692
B5 -0.00889 0.01531 -0.00767
B6 -0.00047 0.00152 0.00788
B7 0.00204 -0.00535 -0.00028
B8 0.00634 0.04062 -0.00081
B9 -0.00919 -0.00527 0.00107
B10 0.00410 -0.00270 0.00990
B11 -0.00769 -0.01351 0.00745
B12 0.00482 0.00322 0.00981
O1 0.00372 0.00638 0.00584
O2 0.00043 0.00218 -0.00301
O3 0.00275 -0.00067 -0.00397
O4 -0.00049 0.00182 -0.00443
O5 -0.00044 0.00235 0.00345
O6 -0.01806 0.01566 -0.00052
O7 0.00393 0.00124 0.00010
O8 0.00022 -0.00394 0.00090
O9 -0.00020 -0.01035 -0.00524
O10 0.00373 -0.00596 -0.00131
O11 0.00063 -0.02237 0.00171
O12 -0.00067 -0.00144 0.00476
O13 0.00285 0.00230 -0.00344
O14 0.00187 -0.00254 0.00226
O15 0.00106 -0.00672 0.00192
O16 -0.00089 -0.00250 0.00059
O17 -0.00153 -0.00722 -0.00378
O18 -0.00109 -0.00001 -0.00451
O19 0.00146 0.01497 0.00016
O20 -0.00077 0.00706 -0.00145
O21 -0.00117 0.00678 0.00052
Sr1 -0.00203 0.00072 -0.00570
Sr2 0.01705 -0.07601 -0.00841
Sn1 -0.00251 -0.00204 -0.00766

Sr2 moved by -0.00023 -0.01500 -0.00001
B1 0.00316 0.01305 0.00147
B2 -0.00598 -0.04770 -0.00439
B3 -0.00108 -0.01498 0.00041
B4 -0.00003 -0.00048 -0.00557
B5 0.00535 -0.01986 0.00806
B6 -0.00018 -0.00352 -0.00569
B7 0.00046 0.01115 0.00023
B8 -0.00278 -0.04011 0.00079
B9 0.00597 0.00590 -0.00065
B10 -0.00206 -0.00025 -0.00614
B11 0.00666 0.01270 -0.00803
B12 0.00074 -0.00387 -0.00964
O1 -0.00515 -0.00976 -0.00523
O2 0.00158 -0.00190 0.00160
O3 0.00117 -0.00316 0.00016
O4 -0.00078 0.00018 0.00523
O5 -0.00026 -0.00126 -0.00467
O6 0.01841 -0.01123 0.00248
O7 -0.00298 0.00104 0.00343
O8 0.00019 0.00280 -0.00222
O9 0.00066 0.01142 0.00312
O10 0.00134 0.00244 0.00113
O11 -0.00136 0.02339 0.00130
O12 -0.00135 0.00226 -0.00534
O13 0.00158 -0.00565 0.00019
O14 -0.00168 0.00536 0.00159
O15 -0.00261 0.00324 -0.00169
O16 0.00129 0.00557 0.00050
O17 0.00266 0.00725 0.00229
O18 -0.00034 0.00045 0.00241
O19 -0.00142 -0.01239 -0.00392
O20 -0.00113 -0.00497 0.00312
O21 0.00231 -0.00557 0.00431
Sr1 -0.00204 0.00067 0.00525
Sr2 -0.01994 0.07632 0.00617
Sn1 -0.00037 0.00145 0.00794

Sr2 moved by 0.00477 0.00293 0.01392
B1 -0.00679 -0.00574 0.03948
B2 -0.00002 0.00563 -0.01800
B3 -0.00233 -0.01086 -0.00205
B4 -0.01027 0.00843 0.01669
B5 -0.01115 -0.00489 0.00084
B6 -0.00558 0.00170 0.01279
B7 -0.00114 -0.00070 0.03880
B8 -0.00118 0.00908 -0.01718
B9 0.00770 0.00021 -0.02047
B10 0.01228 0.01357 0.01783
B11 0.00951 -0.00054 -0.01051
B12 0.02030 0.01985 0.01382
O1 0.00853 0.00334 0.02568
O2 0.00763 -0.00157 -0.01517
O3 -0.00249 -0.00224 -0.02033
O4 -0.00235 -0.00073 0.00153
O5 0.00382 0.00811 -0.00454
O6 0.00184 -0.00272 0.01049
O7 0.00065 0.00203 0.00959
O8 0.00278 -0.00162 -0.00640
O9 -0.00171 -0.00755 -0.00106
O10 0.00748 0.00154 0.01127
O11 0.00307 -0.00357 0.01178
O12 -0.00003 0.00593 -0.00961
O13 0.00514 -0.00220 0.00492
O14 -0.00175 -0.00180 -0.00395
O15 -0.00365 -0.00412 0.00954
O16 0.00307 0.00378 -0.00277
O17 -0.00545 -0.00720 0.00475
O18 -0.00422 -0.00266 -0.01703
O19 -0.00550 0.00510 0.01030
O20 -0.00590 0.00092 -0.00633
O21 0.00402 -0.00076 0.00170
Sr1 0.00123 -0.00422 0.00798
Sr2 -0.03491 -0.01444 -0.10320
Sn1 0.00740 -0.00912 0.00881

Sr2 moved by -0.00477 -0.00293 -0.01392
B1 0.00387 0.00633 -0.04029
B2 -0.00021 -0.00933 0.01686
B3 0.00087 0.01141 -0.00137
B4 0.01079 -0.00884 -0.01537
B5 0.00751 0.00038 -0.00099
B6 0.00496 -0.00383 -0.01048
B7 0.00356 0.00625 -0.03813
B8 0.00410 -0.00862 0.01681
B9 -0.01113 0.00020 0.02107
B10 -0.01018 -0.01615 -0.01418
B11 -0.01031 -0.00001 0.00966
B12 -0.01497 -0.02102 -0.01365
O1 -0.01113 -0.00750 -0.02812
O2 -0.00570 0.00184 0.01381
O3 0.00642 -0.00165 0.01667
O4 0.00106 0.00267 -0.00055
O5 -0.00460 -0.00737 0.00308
O6 -0.00023 0.00578 -0.00843
O7 0.00003 -0.00012 -0.00600
O8 -0.00241 0.00037 0.00520
O9 0.00230 0.00845 -0.00078
O10 -0.00212 -0.00440 -0.01153
O11 -0.00378 0.00475 -0.00910
O12 -0.00194 -0.00487 0.00908
O13 -0.00061 -0.00115 -0.00842
O14 0.00189 0.00475 0.00770
O15 0.00204 0.00101 -0.00926
O16 -0.00261 -0.00068 0.00373
O17 0.00651 0.00744 -0.00648
O18 0.00286 0.00317 0.01486
O19 0.00546 -0.00253 -0.01404
O20 0.00414 0.00123 0.00856
O21 -0.00313 0.00204 0.00384
Sr1 -0.00540 0.00575 -0.00836
Sr2 0.03219 0.01596 0.10327
Sn1 -0.01009 0.00826 -0.00867

Sn1 moved by 0.01500 -0.00001 -0.00001
B1 -0.01424 0.00225 -0.00513
B2 -0.00079 -0.00821 -0.01827
B3 -0.01640 0.00125 -0.00050
B4 -0.00440 0.00742 0.00370
B5 0.05458 0.01677 0.02014
B6 0.01072 0.00405 0.00453
B7 0.06510 -0.03443 -0.00584
B8 0.00492 0.00759 0.01397
B9 -0.01690 -0.01373 -0.00286
B10 -0.02070 -0.01627 0.00764
B11 -0.00698 0.01006 -0.00145
B12 0.00731 -0.00531 -0.00973
O1 0.00051 -0.00056 0.00299
O2 0.00497 -0.00368 -0.00424
O3 0.01438 0.00317 0.00278
O4 0.01180 0.00295 -0.00155
O5 0.00395 0.00070 -0.00055
O6 0.00047 0.00204 0.00380
O7 0.00531 -0.00496 0.00019
O8 -0.01258 -0.00714 -0.00206
O9 -0.00839 0.00081 -0.00971
O10 -0.01459 0.00369 0.00073
O11 -0.00254 0.00231 0.00577
O12 -0.03161 -0.00591 -0.00018
O13 0.00234 -0.00045 -0.00130
O14 0.00815 0.00051 0.00635
O15 0.01760 0.00318 0.00807
O16 -0.00018 0.00067 -0.00381
O17 0.00220 0.00075 0.00353
O18 -0.01034 0.00466 0.00512
O19 0.00764 -0.00304 0.00865
O20 0.01979 -0.00260 -0.00007
O21 -0.02323 0.00238 -0.00339
Sr1 0.00629 0.00321 -0.00517
Sr2 0.01051 -0.00068 0.00421
Sn1 -0.07464 0.02652 -0.02637

Sn1 moved by -0.01500 0.00001 0.00001
B1 0.01103 -0.00178 0.00467
B2 0.00038 0.00444 0.01643
B3 0.01469 -0.00073 -0.00335
B4 0.00434 -0.00779 -0.00229
B5 -0.05794 -0.02207 -0.02029
B6 -0.01152 -0.00608 -0.00220
B7 -0.06268 0.04117 0.00634
B8 -0.00163 -0.00681 -0.01432
B9 0.01354 0.01392 0.00373
B10 0.02291 0.01351 -0.00379
B11 0.00591 -0.01080 0.00088
B12 -0.00152 0.00430 0.01010
O1 -0.00196 -0.00288 -0.00230
O2 -0.00276 0.00396 0.00274
O3 -0.01064 -0.00735 -0.00641
O4 -0.01290 -0.00104 0.00244
O5 -0.00464 0.00003 -0.00039
O6 0.00117 0.00123 -0.00169
O7 -0.00472 0.00672 0.00340
O8 0.01309 0.00612 0.00070
O9 0.00867 0.00032 0.00780
O10 0.02006 -0.00627 -0.00071
O11 0.00168 -0.00112 -0.00283
O12 0.02809 0.00683 -0.00027
O13 0.00201 -0.00277 -0.00208
O14 -0.00823 0.00244 -0.00232
O15 -0.01954 -0.00653 -0.00856
O16 0.00076 0.00245 0.00477
O17 -0.00117 -0.00065 -0.00503
O18 0.00886 -0.00425 -0.00744
O19 -0.00731 0.00580 -0.01264
O20 -0.02325 0.00592 0.00174
O21 0.02443 -0.00150 0.00813
Sr1 -0.01031 -0.00183 0.00495
Sr2 -0.01424 0.00183 -0.00670
Sn1 0.07535 -0.02876 0.02679

Sn1 moved by 0.00023 0.01500 0.00001
B1 -0.01277 0.01705 -0.01082
B2 0.00158 0.00344 0.00810
B3 0.00065 -0.00563 -0.00146
B4 0.00601 0.03614 0.00282
B5 -0.00435 -0.00353 -0.00177
B6 0.00027 -0.00429 0.00821
B7 -0.02612 -0.02446 0.01487
B8 0.00669 0.01288 0.01271
B9 -0.01372 -0.02479 -0.00120
B10 0.01112 0.07320 0.00916
B11 0.00086 0.02257 -0.00528
B12 0.00432 -0.00099 0.00854
O1 -0.00077 -0.00568 0.00393
O2 0.00181 -0.00829 -0.00422
O3 0.00230 -0.02067 -0.00152
O4 -0.00166 -0.02134 0.00074
O5 0.00031 -0.00111 0.00322
O6 -0.00197 -0.00529 0.00128
O7 0.00369 -0.00689 0.00211
O8 -0.00015 -0.00953 0.00036
O9 -0.00137 -0.01377 -0.00156
O10 0.00631 -0.00046 -0.00489
O11 -0.00231 -0.00131 -0.00376
O12 -0.00178 0.02236 0.00281
O13 0.00462 0.00230 -0.00469
O14 -0.00247 0.00849 -0.00103
O15 0.00333 0.01109 -0.00305
O16 0.00177 0.00663 -0.00027
O17 0.00019 0.00307 -0.00399
O18 0.00222 0.00177 -0.00923
O19 -0.00180 0.00417 0.01027
O20 -0.01597 0.01572 -0.00476
O21 0.00671 0.00106 -0.00096
Sr1 -0.00075 0.00149 -0.00601
Sr2 -0.00291 -0.00128 -0.00960
Sn1 0.02610 -0.08416 -0.00905

Sn1 moved by -0.00023 -0.01500 -0.00001
B1 0.00980 -0.01674 0.01101
B2 -0.00182 -0.00682 -0.00940
B3 -0.00223 0.00641 -0.00233
B4 -0.00468 -0.03668 -0.00126
B5 0.00084 -0.00037 0.00185
B6 -0.00088 0.00189 -0.00587
B7 0.02853 0.02959 -0.01467
B8 -0.00371 -0.01198 -0.01321
B9 0.01043 0.02481 0.00196
B10 -0.01010 -0.07627 -0.00560
B11 -0.00172 -0.02333 0.00386
B12 0.00126 -0.00019 -0.00821
O1 -0.00061 0.00241 -0.00343
O2 0.00006 0.00871 0.00264
O3 0.00163 0.01665 -0.00238
O4 0.00030 0.02329 0.00035
O5 -0.00108 0.00168 -0.00433
O6 0.00340 0.00837 0.00088
O7 -0.00301 0.00860 0.00162
O8 0.00033 0.00808 -0.00161
O9 0.00213 0.01461 -0.00026
O10 -0.00090 -0.00255 0.00444
O11 0.00157 0.00239 0.00660
O12 -0.00051 -0.02151 -0.00330
O13 -0.00030 -0.00547 0.00136
O14 0.00258 -0.00557 0.00496
O15 -0.00509 -0.01438 0.00296
O16 -0.00125 -0.00345 0.00135
O17 0.00081 -0.00289 0.00239
O18 -0.00364 -0.00117 0.00707
O19 0.00197 -0.00102 -0.01421
O20 0.01240 -0.01115 0.00637
O21 -0.00550 0.00057 0.00570
Sr1 -0.00334 0.00012 0.00560
Sr2 -0.00088 0.00221 0.00740
Sn1 -0.02675 0.08113 0.00974

Sn1 moved by 0.00477 0.00293 0.01392
B1 -0.00790 -0.00175 0.00666
B2 -0.00522 -0.00006 0.00898
B3 0.00708 -0.00729 0.04172
B4 -0.00154 0.01029 -0.01559
B5 0.01416 0.00065 -0.02257
B6 0.01198 0.01470 0.02212
B7 0.00875 -0.00523 -0.00986
B8 0.03165 0.03742 0.01352
B9 -0.01886 -0.01118 0.05722
B10 -0.00224 0.00919 -0.02303
B11 -0.00453 -0.01860 -0.00809
B12 -0.01480 0.01713 0.02295
O1 0.00283 -0.00417 -0.00923
O2 -0.00263 -0.00696 -0.00296
O3 0.00895 0.00755 0.00769
O4 0.00301 -0.00016 0.01571
O5 -0.00105 0.00489 -0.01062
O6 0.00505 0.00666 -0.00169
O7 -0.00190 -0.00499 -0.00316
O8 -0.00582 -0.00436 0.00900
O9 -0.00702 -0.01133 0.01034
O10 0.00516 -0.00282 0.00814
O11 -0.01011 -0.00352 -0.01954
O12 -0.00291 0.00721 0.01703
O13 -0.00353 -0.00139 -0.02758
O14 0.00798 -0.00377 -0.01720
O15 0.00591 -0.00447 0.01581
O16 -0.00666 -0.00182 -0.01122
O17 0.01363 -0.00411 -0.02234
O18 -0.00034 -0.00185 -0.00154
O19 0.00947 0.01623 -0.00850
O20 0.00536 -0.00399 0.01690
O21 -0.00361 -0.00088 0.00944
Sr1 -0.00222 -0.00408 0.01014
Sr2 0.00578 -0.00748 0.00791
Sn1 -0.04388 -0.01567 -0.08656

Sn1 moved by -0.00477 -0.00293 -0.01392
B1 0.00454 0.00217 -0.00735
B2 0.00496 -0.00347 -0.00997
B3 -0.00862 0.00758 -0.04469
B4 0.00219 -0.01069 0.01655
B5 -0.01780 -0.00489 0.02293
B6 -0.01241 -0.01649 -0.01999
B7 -0.00579 0.01075 0.00959
B8 -0.02905 -0.03743 -0.01379
B9 0.01593 0.01177 -0.05745
B10 0.00420 -0.01225 0.02683
B11 0.00360 0.01807 0.00778
B12 0.02013 -0.01770 -0.02265
O1 -0.00423 0.00063 0.00995
O2 0.00464 0.00705 0.00175
O3 -0.00492 -0.01153 -0.01108
O4 -0.00423 0.00208 -0.01502
O5 0.00036 -0.00399 0.00964
O6 -0.00352 -0.00355 0.00362
O7 0.00251 0.00693 0.00667
O8 0.00616 0.00304 -0.01015
O9 0.00764 0.01245 -0.01262
O10 0.00031 -0.00009 -0.00892
O11 0.00949 0.00470 0.02218
O12 0.00046 -0.00637 -0.01754
O13 0.00782 -0.00194 0.02441
O14 -0.00770 0.00661 0.02110
O15 -0.00870 0.00057 -0.01909
O16 0.00700 0.00489 0.01221
O17 -0.01272 0.00419 0.02072
O18 -0.00115 0.00232 -0.00031
O19 -0.00945 -0.01371 0.00418
O20 -0.00733 0.00618 -0.01518
O21 0.00469 0.00218 -0.00455
Sr1 -0.00174 0.00546 -0.01075
Sr2 -0.00972 0.00862 -0.00998
Sn1 0.04245 0.01585 0.09096
```

### The modes' shifts

Each relaxed mode's eigenvector was applied to the two cells' dynamical matrices, which gives its frequency in each to first order and keeps the modes paired. The bulk modulus from the two cells is 4.0254/0.02400 = 167.7 GPa. For the highest mode the slope is (1262.48 − 1245.38)/4.0254 = 4.25 cm⁻¹ per GPa, and its Grüneisen parameter, the modulus times the slope over the frequency, is 167.7 × 4.25/1254.0 = 0.57. An error bar is half the difference between the slopes from squeezing and from stretching, so it holds both the noise and the curvature.

| cm⁻¹ | Symmetry | Squeezed | Stretched | Slope (cm⁻¹ per GPa) | Grüneisen parameter | Kinetic energy and motion |
| --- | --- | --- | --- | --- | --- | --- |
| 26.38 | A | 32.66 | 21.85 | 2.69 ± 0.38 | 17.07 | Sn 79%, O 16% |
| 97.55 | A | 99.77 | 95.41 | 1.08 ± 0.01 | 1.86 | Sn 61%, Sr 32% |
| 101.26 | A | 103.83 | 98.74 | 1.27 ± 0.02 | 2.10 | Sr 91% |
| 112.21 | A | 113.62 | 111.07 | 0.63 ± 0.06 | 0.95 | Sn 72%, Sr 19% |
| 117.74 | A | 121.70 | 113.90 | 1.94 ± 0.02 | 2.76 | Sr 59%, Sn 18%, O 17% |
| 127.38 | A | 131.97 | 123.01 | 2.23 ± 0.01 | 2.93 | Sr 93% |
| 131.84 | A | 136.20 | 127.70 | 2.11 ± 0.01 | 2.69 | Sr 83% |
| 149.36 | A | 153.84 | 145.09 | 2.18 ± 0.01 | 2.44 | Sr 58%, O 29% |
| 160.59 | A | 166.28 | 155.18 | 2.76 ± 0.01 | 2.88 | Sr 56%, O 31% |
| 176.90 | A | 179.93 | 174.23 | 1.42 ± 0.06 | 1.34 | O 77% |
| 180.90 | A | 184.03 | 178.08 | 1.48 ± 0.05 | 1.37 | O 79% |
| 219.29 | A | 221.93 | 217.03 | 1.22 ± 0.07 | 0.93 | O 88% |
| 221.30 | A | 224.05 | 218.87 | 1.29 ± 0.05 | 0.98 | O 88% |
| 250.96 | A | 253.76 | 248.46 | 1.32 ± 0.05 | 0.88 | O 86% |
| 255.43 | A | 257.89 | 253.28 | 1.14 ± 0.06 | 0.75 | O 86% |
| 262.52 | A | 266.94 | 258.52 | 2.09 ± 0.06 | 1.34 | O 96% |
| 268.92 | A | 272.57 | 265.51 | 1.75 ± 0.02 | 1.09 | O 88% |
| 295.74 | A | 298.77 | 292.87 | 1.47 ± 0.01 | 0.83 | O 84% |
| 300.91 | A | 304.42 | 297.60 | 1.69 ± 0.01 | 0.94 | O 84%, B 15% |
| 301.08 | A | 304.25 | 298.12 | 1.52 ± 0.02 | 0.85 | O 85% |
| 307.08 | A | 310.58 | 303.80 | 1.68 ± 0.02 | 0.92 | O 84%, B 15% |
| 318.32 | A | 321.14 | 315.76 | 1.34 ± 0.04 | 0.70 | O 94% |
| 348.87 | A | 353.08 | 344.89 | 2.03 ± 0.01 | 0.98 | O 84%, B 15% |
| 351.73 | A | 355.87 | 347.86 | 1.99 ± 0.02 | 0.95 | O 86% |
| 356.40 | A | 359.83 | 353.23 | 1.64 ± 0.03 | 0.77 | O 92% |
| 377.26 | A | 382.13 | 372.53 | 2.38 ± 0.03 | 1.06 | O 78%, B 21% |
| 382.00 | A | 386.58 | 377.58 | 2.24 ± 0.02 | 0.98 | O 78%, B 21% |
| 405.55 | A | 410.36 | 400.87 | 2.36 ± 0.03 | 0.98 | O 90% |
| 406.40 | A | 410.22 | 402.72 | 1.86 ± 0.01 | 0.77 | O 95% |
| 412.82 | A | 417.09 | 408.73 | 2.08 ± 0.01 | 0.84 | O 90% |
| 432.50 | A | 436.65 | 428.45 | 2.04 ± 0.03 | 0.79 | O 78%, B 22% |
| 437.48 | A | 441.04 | 434.01 | 1.75 ± 0.02 | 0.67 | O 79%, B 21% |
| 449.76 | A | 454.50 | 445.11 | 2.33 ± 0.04 | 0.87 | O 78%, B 22% |
| 471.31 | A | 475.64 | 467.08 | 2.13 ± 0.03 | 0.76 | O 83%, B 17% |
| 474.54 | A | 478.72 | 470.46 | 2.05 ± 0.03 | 0.73 | O 83%, B 17% |
| 479.55 | A | 484.45 | 474.84 | 2.39 ± 0.01 | 0.84 | O 87% |
| 496.93 | A | 501.85 | 492.14 | 2.41 ± 0.03 | 0.81 | O 73%, B 27% |
| 501.57 | A | 506.44 | 496.82 | 2.39 ± 0.03 | 0.80 | O 72%, B 28% |
| 509.77 | A | 513.62 | 506.01 | 1.89 ± 0.03 | 0.62 | O 94% |
| 519.82 | A | 524.72 | 514.99 | 2.42 ± 0.04 | 0.78 | O 83%, B 17% |
| 522.74 | A | 528.41 | 517.15 | 2.80 ± 0.05 | 0.90 | O 82%, B 18% |
| 547.02 | A | 551.87 | 542.16 | 2.41 ± 0.06 | 0.74 | O 58%, B 42% |
| 573.09 | A | 576.79 | 569.48 | 1.81 ± 0.02 | 0.53 | O 75%, B 24% |
| 580.22 | A | 584.08 | 576.46 | 1.89 ± 0.03 | 0.55 | O 77%, B 23% |
| 594.26 | A | 598.32 | 590.23 | 2.01 ± 0.04 | 0.57 | O 73%, B 27% |
| 596.31 | A | 600.65 | 592.05 | 2.14 ± 0.04 | 0.60 | O 74%, B 26% |
| 609.48 | A | 616.46 | 602.61 | 3.44 ± 0.06 | 0.95 | O 62%, B 38% |
| 614.01 | A | 619.62 | 608.45 | 2.77 ± 0.06 | 0.76 | O 77%, B 23% |
| 620.80 | A | 625.94 | 615.72 | 2.54 ± 0.05 | 0.69 | O 58%, B 42% |
| 623.83 | A | 628.73 | 619.00 | 2.42 ± 0.05 | 0.65 | O 69%, B 31% |
| 626.25 | A | 632.58 | 619.94 | 3.14 ± 0.07 | 0.84 | O 68%, B 32% |
| 632.03 | A | 637.24 | 626.83 | 2.59 ± 0.06 | 0.69 | O 61%, B 39% |
| 638.66 | A | 643.84 | 633.52 | 2.56 ± 0.06 | 0.67 | O 65%, B 35% |
| 648.56 | A | 652.78 | 644.40 | 2.08 ± 0.04 | 0.54 | O 67%, B 33% |
| 650.16 | A | 660.27 | 640.16 | 5.00 ± 0.10 | 1.29 | B 60%, O 40%; stretches B–O |
| 655.54 | A | 659.00 | 652.10 | 1.71 ± 0.04 | 0.44 | O 70%, B 30% |
| 659.26 | A | 664.51 | 654.08 | 2.59 ± 0.05 | 0.66 | O 67%, B 33% |
| 684.04 | A | 693.95 | 674.14 | 4.92 ± 0.12 | 1.21 | B 54%, O 46%; stretches B–O |
| 687.01 | A | 698.54 | 675.50 | 5.72 ± 0.14 | 1.40 | O 59%, B 41%; stretches B–O |
| 699.57 | A | 710.91 | 688.19 | 5.64 ± 0.15 | 1.35 | B 53%, O 47%; stretches B–O |
| 701.36 | A | 712.67 | 690.05 | 5.62 ± 0.14 | 1.34 | O 58%, B 41%; stretches B–O |
| 720.95 | A | 732.04 | 709.83 | 5.52 ± 0.14 | 1.28 | O 60%, B 40%; stretches B–O |
| 744.97 | A | 759.30 | 730.62 | 7.13 ± 0.18 | 1.60 | O 59%, B 41%; stretches B–O |
| 761.27 | A | 768.93 | 753.55 | 3.82 ± 0.11 | 0.84 | O 69%, B 31%; stretches B–O |
| 768.16 | A | 776.89 | 759.39 | 4.35 ± 0.12 | 0.95 | O 68%, B 32%; stretches B–O |
| 783.66 | A | 792.37 | 774.92 | 4.34 ± 0.11 | 0.93 | O 73%, B 27%; stretches B–O |
| 791.49 | A | 800.48 | 782.44 | 4.48 ± 0.12 | 0.95 | O 66%, B 34%; stretches B–O |
| 797.14 | A | 806.94 | 787.33 | 4.87 ± 0.12 | 1.02 | O 87%; stretches B–O |
| 803.62 | A | 814.57 | 792.60 | 5.46 ± 0.15 | 1.14 | O 54%, B 46%; stretches B–O |
| 818.16 | A | 824.96 | 811.28 | 3.40 ± 0.11 | 0.70 | O 88% |
| 826.46 | A | 836.33 | 816.57 | 4.91 ± 0.12 | 1.00 | O 69%, B 31%; stretches B–O |
| 833.99 | A | 843.15 | 824.81 | 4.56 ± 0.12 | 0.92 | O 69%, B 31%; stretches B–O |
| 848.26 | A | 857.36 | 839.13 | 4.53 ± 0.12 | 0.90 | O 60%, B 40%; stretches B–O |
| 872.27 | A | 881.44 | 863.07 | 4.56 ± 0.12 | 0.88 | O 53%, B 47%; stretches B–O |
| 874.60 | A | 883.81 | 865.32 | 4.59 ± 0.13 | 0.88 | O 55%, B 45%; stretches B–O |
| 881.83 | A | 889.71 | 873.87 | 3.93 ± 0.12 | 0.75 | O 51%, B 48%; stretches B–O |
| 886.09 | A | 893.79 | 878.34 | 3.84 ± 0.11 | 0.73 | O 55%, B 45%; stretches B–O |
| 895.22 | A | 903.69 | 886.67 | 4.23 ± 0.13 | 0.79 | O 50%, B 50%; stretches B–O |
| 920.30 | A | 928.86 | 911.68 | 4.27 ± 0.12 | 0.78 | B 61%, O 39%; stretches B–O |
| 929.16 | A | 936.52 | 921.69 | 3.68 ± 0.12 | 0.67 | B 52%, O 48%; stretches B–O |
| 945.95 | A | 953.60 | 938.17 | 3.83 ± 0.13 | 0.68 | B 66%, O 34%; stretches B–O |
| 970.38 | A | 980.97 | 959.61 | 5.31 ± 0.17 | 0.92 | B 51%, O 49%; stretches B–O |
| 985.24 | A | 996.79 | 973.61 | 5.76 ± 0.16 | 0.98 | B 59%, O 41%; stretches B–O |
| 1002.40 | A | 1012.83 | 991.83 | 5.22 ± 0.16 | 0.87 | B 59%, O 41%; stretches B–O |
| 1014.23 | A | 1022.51 | 1005.91 | 4.13 ± 0.11 | 0.68 | B 85%, O 15%; stretches B–O |
| 1020.05 | A | 1031.50 | 1008.49 | 5.72 ± 0.17 | 0.94 | B 59%, O 41%; stretches B–O |
| 1036.74 | A | 1045.82 | 1027.65 | 4.51 ± 0.11 | 0.73 | B 71%, O 29%; stretches B–O |
| 1042.53 | A | 1052.61 | 1032.29 | 5.05 ± 0.16 | 0.81 | B 57%, O 43%; stretches B–O |
| 1053.46 | A | 1062.28 | 1044.54 | 4.41 ± 0.13 | 0.70 | B 76%, O 24%; stretches B–O |
| 1069.55 | A | 1078.19 | 1060.75 | 4.33 ± 0.15 | 0.68 | B 53%, O 46%; stretches B–O |
| 1074.85 | A | 1084.36 | 1065.24 | 4.75 ± 0.14 | 0.74 | B 76%, O 24%; stretches B–O |
| 1088.33 | A | 1095.36 | 1081.20 | 3.52 ± 0.11 | 0.54 | B 70%, O 30%; stretches B–O |
| 1096.78 | A | 1104.02 | 1089.39 | 3.63 ± 0.13 | 0.56 | B 63%, O 37%; stretches B–O |
| 1107.41 | A | 1115.40 | 1099.33 | 3.99 ± 0.12 | 0.60 | B 68%, O 32%; stretches B–O |
| 1112.37 | A | 1118.38 | 1106.23 | 3.02 ± 0.11 | 0.45 | B 73%, O 27%; stretches B–O |
| 1128.71 | A | 1137.03 | 1120.31 | 4.15 ± 0.12 | 0.62 | B 67%, O 33%; stretches B–O |
| 1133.40 | A | 1141.28 | 1125.40 | 3.95 ± 0.13 | 0.58 | B 57%, O 42%; stretches B–O |
| 1157.18 | A | 1163.73 | 1150.56 | 3.27 ± 0.10 | 0.47 | B 52%, O 48%; stretches B–O |
| 1172.44 | A | 1179.44 | 1165.31 | 3.51 ± 0.12 | 0.50 | B 63%, O 36%; stretches B–O |
| 1185.29 | A | 1191.52 | 1178.99 | 3.11 ± 0.09 | 0.44 | B 71%, O 29%; stretches B–O |
| 1186.62 | A | 1195.25 | 1177.92 | 4.31 ± 0.13 | 0.61 | B 73%, O 27%; stretches B–O |
| 1206.95 | A | 1214.93 | 1198.87 | 3.99 ± 0.12 | 0.55 | B 60%, O 40%; stretches B–O |
| 1220.07 | A | 1227.66 | 1212.37 | 3.80 ± 0.12 | 0.52 | B 60%, O 40%; stretches B–O |
| 1225.20 | A | 1232.16 | 1218.09 | 3.49 ± 0.13 | 0.48 | B 57%, O 43%; stretches B–O |
| 1254.00 | A | 1262.48 | 1245.38 | 4.25 ± 0.14 | 0.57 | B 58%, O 42%; stretches B–O |

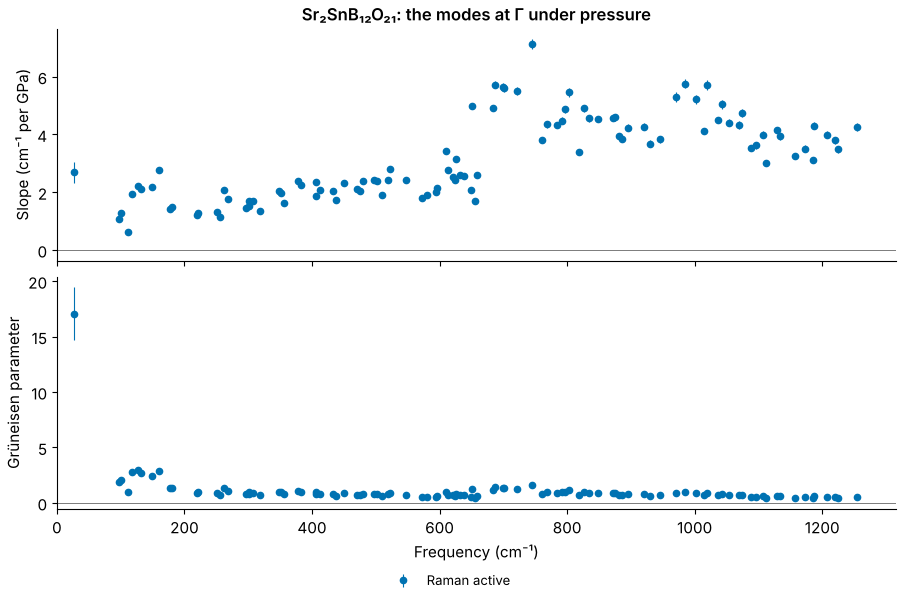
The slope with pressure (top) and the Grüneisen parameter (bottom) of each mode at Γ of polymorph F1 of Sr2SnB12O21. An error bar is half the difference between the slopes from squeezing and from stretching.

The error bars are numerical, and rounded up. They leave out the functional's own error, which is usually the larger, and all effects of temperature.


```
Our DFT code, r²SCAN+rVV10, the forces in the squeezed cell: 36 atoms (P1 at rest), 4×4×3 k-points, 500 eV, 4 s (median of 217 runs) on one NVIDIA H100 GPU
Our DFT code, r²SCAN+rVV10, the forces in the stretched cell: 36 atoms (P1 at rest), 4×4×3 k-points, 500 eV, 4 s (median of 217 runs) on one NVIDIA H100 GPU
```

## Optical properties of Sr2SnB12O21 in polymorph F1

Values are for ordering F1-1 (P1) alone. It stands for 100% of this polymorph's weight at 300 K, which includes any orderings that have no DFT of their own.

#### Set-up

The cell has 36 atoms, and these vectors in Å, which fix the axes x, y and z and all fractional coordinates: a₁ = (6.1284, -0.0013, 0.0000); a₂ = (0.0995, 6.1772, -0.0027); a₃ = (2.7503, 1.6856, 8.0043). The ground state is that of r²SCAN+rVV10 in VASP, at 600 eV on a 3×3×2 mesh, with 196 valence electrons.

```
       N       E                     dE             d eps       ncg     rms          rms(c)
DAV:   1    -0.369677002395E+03   -0.36968E+03   -0.94832E+00  4872   0.183E+01    0.171E+01
DAV:   2    -0.369575881295E+03    0.10112E+00   -0.41154E-01  4784   0.475E+00    0.101E+01
DAV:   3    -0.369580274138E+03   -0.43928E-02   -0.34630E-01  4880   0.547E+00    0.153E+00
DAV:   4    -0.369570119640E+03    0.10154E-01   -0.62960E-02  4940   0.194E+00    0.772E-01
DAV:   5    -0.369570625356E+03   -0.50572E-03   -0.81150E-03  5184   0.655E-01    0.499E-01
DAV:   6    -0.369570379170E+03    0.24619E-03   -0.13272E-03  4956   0.329E-01    0.111E-01
DAV:   7    -0.369570348874E+03    0.30296E-04   -0.28091E-04  4540   0.269E-01    0.684E-02
DAV:   8    -0.369570336989E+03    0.11885E-04   -0.73989E-05  3556   0.785E-02    0.341E-02
DAV:   9    -0.369570326254E+03    0.10735E-04   -0.18536E-05  2328   0.645E-02
   1 F= -.36957033E+03 E0= -.36957033E+03  d E =-.173089E-14
```

Its density was then held while many empty bands were found on other meshes. ε₂ is the sum of the squared dipoles of all the vertical transitions at each energy, integrated by tetrahedra, and ε₁ follows from it by the Kramers–Kronig relation. This treats electrons and holes as independent, so it has no excitons, no local fields and no transitions that need a phonon. These are the optical run's main settings.

```
ENCUT = 600
NBANDS = 197
ISMEAR = -5
SIGMA = 0.03
METAGGA = R2SCAN
LUSE_VDW = True
BPARAM = 11.95
CPARAM = 0.0093
ICHARG = 11
LOPTICS = True
OMEGAMAX = 120
NEDOS = 12001
CSHIFT = 1e-06
```

#### Convergence

On the 4×4×3 mesh VASP's real part begins with the static tensor:

```
  frequency dependent      REAL DIELECTRIC FUNCTION (independent particle, no local field effects) density-density
     E(ev)        X           Y           Z          XY          YZ          ZX
    0.000000    3.164090    3.177134    3.185359   -0.007843    0.016563   -0.003731
```

On the 5×5×4 mesh VASP's real part begins with the static tensor:

```
  frequency dependent      REAL DIELECTRIC FUNCTION (independent particle, no local field effects) density-density
     E(ev)        X           Y           Z          XY          YZ          ZX
    0.000000    3.186709    3.199614    3.208432   -0.007507    0.016758   -0.004595
```

| Mesh | Distinct points | Bands | Complete to (eV) | Least direct gap (eV) | ε₁(0) along x | Along y | Along z | Mean |
| --- | --- | --- | --- | --- | --- | --- | --- | --- |
| 4×4×3 | 26 | 200 | 22.97 | 5.143 | 3.164 | 3.177 | 3.185 | 3.176 |
| 5×5×4 | 51 | 208 | 24.45 | 5.183 | 3.187 | 3.200 | 3.208 | 3.198 |

A run is complete up to its top band's lowest level, measured from the valence top. VASP rounds the number of bands up to suit its processors, so two meshes can have unlike numbers. The finer mesh is the one used from here on. As a check, the static limit was also summed directly from the dipoles at the mesh's points, as ε = 1 + (8π e²/V) Σ w r²/ΔE, where r² is the squared dipole as a mean over x, y and z, with e² = 14.400 eV Å, V = 303.04 Å³ and w each point's weight with its spins. That gives 3.198, against 3.198 from VASP. Up to 20 eV, where both runs are complete, this sum is 2.837 on the coarser mesh and 2.837 on the finer. The table shows how this sum and the oscillator strengths build up with the transitions' energy.

| Up to (eV) | ε₁(0) so far | Electrons' worth of strength |
| --- | --- | --- |
| 6 | 1.107 | 0.71 |
| 7 | 1.267 | 2.17 |
| 8 | 1.356 | 3.29 |
| 9 | 1.444 | 4.69 |
| 10 | 1.547 | 6.74 |
| 11 | 1.691 | 10.23 |
| 12 | 1.853 | 14.96 |
| 13 | 2.007 | 20.22 |
| 14 | 2.162 | 26.45 |
| 16 | 2.465 | 41.44 |
| 18 | 2.685 | 55.32 |
| 20 | 2.837 | 67.30 |
| 22 | 2.941 | 77.32 |
| 24 | 3.052 | 90.34 |
| 26 | 3.130 | 100.78 |
| 28 | 3.160 | 105.65 |
| 30 | 3.173 | 108.01 |
| all | 3.198 | 114.92 |

A complete set of bands would give about the cell's 196 electrons, so 81 are missing, all in transitions above 24.45 eV. One electron's strength at the energy ΔE adds (4π e² ħ²/mV)/ΔE² = 4.55 eV²/ΔE² to the static permittivity. So the permittivity here is too low, by at most 81 × 4.55/24.45² = 0.62, and by less as far as those transitions lie higher.

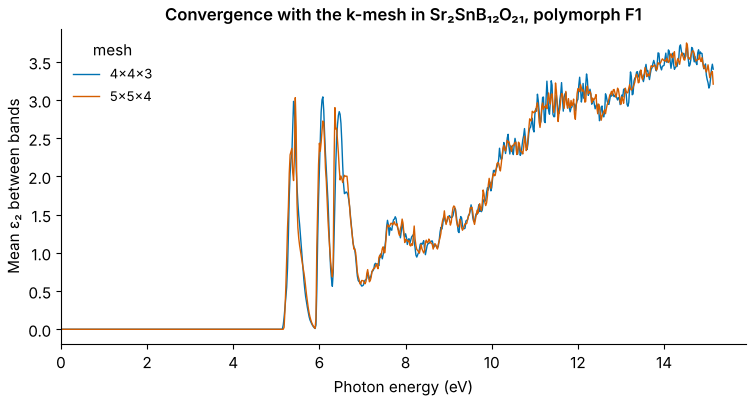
The mean ε₂ of transitions between bands on each k-mesh, as calculated, with no shift and no further smoothing.

#### The gap

The band edges were sought on the finer mesh and in a further run at the held density, at Γ and at the band edges' own points. These are VASP's levels in eV round the gap, where the edges and the least direct gap lie.

```
 k-point     2 :       0.5000    0.5000    0.3333
  band No.  band energies     occupation
     97       3.9811      2.00000
     98       5.0262      2.00000
     99      10.3273      0.00000
    100      10.9447      0.00000
 k-point     3 :       0.0000    0.5000    0.3333
  band No.  band energies     occupation
     97       4.0218      2.00000
     98       4.9595      2.00000
     99      10.1029      0.00000
    100      10.9950      0.00000
```

So r²SCAN+rVV10 has the valence top at (0.5, 0.5, 0.333) and the conduction bottom at (0, 0.5, 0.333), and its gap is 10.1029 − 5.0262 = 5.077 eV. The least direct gap is 5.143 eV, at (0, 0.5, 0.333).

A semilocal functional tends to make gaps too narrow, so the levels were calculated again in the hybrid HSE06. A gap needs fewer k-points than a spectrum does. It was run at 500 eV on a 3×2×2 mesh, with the band edges' own points added at no weight where the mesh lacks them. r²SCAN was run first with the same settings and no rVV10, to give the starting orbitals and a gap to compare with.

```
 k-point     9 :       0.5000    0.5000    0.3333
  band No.  band energies     occupation
     97       3.9922      2.00000
     98       5.0354      2.00000
     99      10.3712      0.00000
    100      10.9890      0.00000
 k-point     7 :       0.0000    0.5000    0.5000
  band No.  band energies     occupation
     97       4.0175      2.00000
     98       4.9857      2.00000
     99      10.1495      0.00000
    100      10.9887      0.00000
```

Its gap is 10.1495 − 5.0354 = 5.114 eV, and its least direct gap among these few points 5.164 eV. The hybrid then took these settings and cycles.

```
ENCUT = 500
NBANDS = 112
GGA = PE
LHFCALC = True
HFSCREEN = 0.20787
PRECFOCK = Fast
```

```
       N       E                     dE             d eps       ncg     rms          rms(c)
DAV:   1    -0.348426906191E+03   -0.34843E+03   -0.32224E+00  2720   0.131E+01    0.290E+00
DAV:   2    -0.348464010637E+03   -0.37104E-01   -0.36924E-01  4344   0.440E+00    0.541E+00
DAV:   3    -0.348452996763E+03    0.11014E-01   -0.31094E-02  4128   0.962E-01    0.489E+00
DAV:   4    -0.348451264574E+03    0.17322E-02   -0.14690E-02  4048   0.588E-01    0.400E+00
DAV:   5    -0.348451428821E+03   -0.16425E-03   -0.26471E-03  2416   0.352E-01    0.308E+00
DAV:   6    -0.348451490891E+03   -0.62070E-04   -0.55691E-04  1616   0.343E-01    0.234E+00
DAV:   7    -0.348451535254E+03   -0.44363E-04   -0.51845E-04  1672   0.356E-01
   1 F= -.34845154E+03 E0= -.34845154E+03  d E =-.311584E-11
```

These are its levels at every point that was run.

```
 k-point     1 :       0.0000    0.0000    0.0000
  band No.  band energies     occupation
     97       3.0549      2.00000
     98       4.0291      2.00000
     99      10.8545      0.00000
    100      11.4583      0.00000
 k-point     2 :       0.3333    0.0000    0.0000
  band No.  band energies     occupation
     97       3.0561      2.00000
     98       4.3459      2.00000
     99      10.7548      0.00000
    100      11.4021      0.00000
 k-point     3 :       0.0000    0.5000    0.0000
  band No.  band energies     occupation
     97       3.1482      2.00000
     98       4.3221      2.00000
     99      10.3606      0.00000
    100      11.4148      0.00000
 k-point     4 :       0.3333    0.5000    0.0000
  band No.  band energies     occupation
     97       3.0475      2.00000
     98       4.3949      2.00000
     99      10.5794      0.00000
    100      11.2519      0.00000
 k-point     5 :       0.0000    0.0000    0.5000
  band No.  band energies     occupation
     97       3.1540      2.00000
     98       4.2231      2.00000
     99      10.8052      0.00000
    100      11.2219      0.00000
 k-point     6 :       0.3333    0.0000    0.5000
  band No.  band energies     occupation
     97       3.0503      2.00000
     98       4.3591      2.00000
     99      10.7001      0.00000
    100      11.3018      0.00000
 k-point     7 :       0.0000    0.5000    0.5000
  band No.  band energies     occupation
     97       3.1140      2.00000
     98       4.3950      2.00000
     99      10.3580      0.00000
    100      11.1970      0.00000
 k-point     8 :       0.3333    0.5000    0.5000
  band No.  band energies     occupation
     97       3.0655      2.00000
     98       4.4332      2.00000
     99      10.5379      0.00000
    100      11.1920      0.00000
 k-point     9 :       0.5000    0.5000    0.3333
  band No.  band energies     occupation
     97       3.0690      2.00000
     98       4.4444      2.00000
     99      10.5843      0.00000
    100      11.1979      0.00000
 k-point    10 :       0.0000    0.5000    0.3333
  band No.  band energies     occupation
     97       3.1317      2.00000
     98       4.3760      2.00000
     99      10.3588      0.00000
    100      11.2498      0.00000
```

The valence top lies at (0.5, 0.5, 0.333) and the conduction bottom at (0, 0.5, 0.5), so the gap is 10.3580 − 4.4444 = 5.914 eV. Among these points the least direct gap is 5.963 eV, at (0, 0.5, 0.5). At the same settings the hybrid thus changes the gap by +0.800 eV. Those settings, with no rVV10, a lower cutoff and fewer points, take the gap from r²SCAN+rVV10's 5.077 to 5.114 eV, which no error bar here covers. Against the gap of the spectrum's own bands, HSE06's lies 5.9136 − 5.0767 = 0.8369 eV higher. Moving all their empty levels up by that puts their least direct gap at 5.143 + 0.837 = 5.98 eV.

For an error bar both were run again on a 2×2×2 mesh. First r²SCAN, then HSE06:

```
 k-point     8 :       0.5000    0.5000    0.5000
  band No.  band energies     occupation
     97       3.9975      2.00000
     98       5.0433      2.00000
     99      10.3572      0.00000
    100      10.9841      0.00000
 k-point     7 :       0.0000    0.5000    0.5000
  band No.  band energies     occupation
     97       4.0175      2.00000
     98       4.9860      2.00000
     99      10.1500      0.00000
    100      10.9891      0.00000
```

```
 k-point     8 :       0.5000    0.5000    0.5000
  band No.  band energies     occupation
     97       3.0738      2.00000
     98       4.4517      2.00000
     99      10.5693      0.00000
    100      11.1931      0.00000
 k-point     7 :       0.0000    0.5000    0.5000
  band No.  band energies     occupation
     97       3.1137      2.00000
     98       4.3958      2.00000
     99      10.3590      0.00000
    100      11.1974      0.00000
```

Here the gaps are 10.1500 − 5.0433 = 5.107 eV and 10.3590 − 4.4517 = 5.907 eV, so the hybrid's change is +0.801 eV. HSE06's gaps on the two meshes differ by |5.9136 − 5.9073| = 0.0063 eV.

Heavy atoms' orbitals make up part of the band edges, so r²SCAN was also run with spinors and spin–orbit coupling, self-consistently on a 2×2×2 mesh with the band edges' own points added. These are the edges without the coupling, and then with it, where each level holds one electron.

```
 k-point     8 :       0.5000    0.5000    0.5000
  band No.  band energies     occupation
     97       3.9975      2.00000
     98       5.0433      2.00000
     99      10.3572      0.00000
    100      10.9842      0.00000
 k-point     7 :       0.0000    0.5000    0.5000
  band No.  band energies     occupation
     97       4.0175      2.00000
     98       4.9860      2.00000
     99      10.1501      0.00000
    100      10.9891      0.00000
```

```
 k-point     8 :       0.5000    0.5000    0.5000
  band No.  band energies     occupation
    193       3.9973      1.00000
    194       3.9973      1.00000
    195       5.0442      1.00000
    196       5.0442      1.00000
    197      10.2563      0.00000
    198      10.2563      0.00000
    199      10.9870      0.00000
    200      10.9870      0.00000
 k-point    10 :       0.0000    0.5000    0.3333
  band No.  band energies     occupation
    193       4.0323      1.00000
    194       4.0341      1.00000
    195       4.9698      1.00000
    196       4.9713      1.00000
    197      10.0715      0.00000
    198      10.0809      0.00000
    199      11.0222      0.00000
    200      11.0375      0.00000
```

The gap goes from 10.1501 − 5.0433 = 5.107 eV to 10.0715 − 5.0442 = 5.027 eV, a change of -0.079 eV. Added to HSE06's gap, that gives 5.83 eV. The spectrum below leaves the coupling out.

#### Which transitions are allowed

A transition's oscillator strength along an axis is f = ΔE |r|² / (ħ²/2m), with r the dipole between its two states, read from VASP's file WAVEDER. It is added up over degenerate levels, for one spin. ħ²/2m is 3.810 eV Å². Here and below, physical constants are CODATA's. V1 is the highest filled band and C1 the lowest empty one. Here a transition counts as allowed if f reaches 0.05 along some axis, as forbidden if it stays under 0.001, and as weak in between. These are the lowest at the points of the further run, among those from at most the 11 highest filled bands to at most the 7 lowest empty ones, with r²SCAN+rVV10's own energies.

At (0, 0.4, 0.5):

| ΔE (eV) | From | To | r² along x, y, z (Å²) | f along x | f along y | f along z | Kind |
| --- | --- | --- | --- | --- | --- | --- | --- |
| 5.183 | V1 (O p 66% and Sn s 28%) | C1 (Sn p 71% and O p 16%) | 0.0301, 0.6199, 0.0054 | 0.0409 | 0.8433 | 0.0073 | allowed |
| 5.988 | V1 (O p 66% and Sn s 28%) | C2 (Sn p 62% and O p 17%) | 0.0512, 0.0149, 0.5844 | 0.0805 | 0.0234 | 0.9184 | allowed |
| 6.148 | V2 (O p 98%) | C1 (Sn p 71% and O p 16%) | 0.0176, 0.0034, 0.0017 | 0.0285 | 0.0055 | 0.0028 | weak |
| 6.270 | V3 (O p 96%) | C1 (Sn p 71% and O p 16%) | 0.0202, 0.0134, 0.0025 | 0.0333 | 0.0220 | 0.0041 | weak |
| 6.368 | V4 (O p 96%) | C1 (Sn p 71% and O p 16%) | 0.0100, 0.0032, 0.0063 | 0.0168 | 0.0053 | 0.0105 | weak |
| 6.461 | V5 (O p 95%) | C1 (Sn p 71% and O p 16%) | 0.0412, 0.0087, 0.0065 | 0.0699 | 0.0148 | 0.0110 | allowed |
| 6.532 | V6 (O p 95%) | C1 (Sn p 71% and O p 16%) | 0.0298, 0.0219, 0.0001 | 0.0511 | 0.0376 | 0.0002 | allowed |
| 6.656 | V1 (O p 66% and Sn s 28%) | C3 (Sn p 66% and O p 18%) | 0.4627, 0.0223, 0.1424 | 0.8084 | 0.0390 | 0.2488 | allowed |
| 6.769 | V7 (O p 95%) | C1 (Sn p 71% and O p 16%) | 0.0327, 0.0319, 0.0143 | 0.0581 | 0.0567 | 0.0254 | allowed |
| 6.834 | V8 (O p 95%) | C1 (Sn p 71% and O p 16%) | 0.0343, 0.0018, 0.0176 | 0.0614 | 0.0032 | 0.0316 | allowed |
| 6.951 | V9 (O p 95%) | C1 (Sn p 71% and O p 16%) | 0.0102, 0.0005, 0.0234 | 0.0186 | 0.0009 | 0.0428 | weak |
| 6.953 | V2 (O p 98%) | C2 (Sn p 62% and O p 17%) | 0.0065, 0.0038, 0.0072 | 0.0119 | 0.0069 | 0.0131 | weak |

At (0.5, 0.5, 0.333):

| ΔE (eV) | From | To | r² along x, y, z (Å²) | f along x | f along y | f along z | Kind |
| --- | --- | --- | --- | --- | --- | --- | --- |
| 5.301 | V1 (O p 66% and Sn s 28%) | C1 (Sn p 68% and O p 22%) | 0.1772, 0.4190, 0.0181 | 0.2465 | 0.5830 | 0.0252 | allowed |
| 5.918 | V1 (O p 66% and Sn s 28%) | C2 (Sn p 61% and O p 20%) | 0.2378, 0.2331, 0.1967 | 0.3695 | 0.3622 | 0.3056 | allowed |
| 6.346 | V2 (O p 96%) | C1 (Sn p 68% and O p 22%) | 0.0000, 0.0034, 0.0043 | 0.0000 | 0.0056 | 0.0072 | weak |
| 6.389 | V1 (O p 66% and Sn s 28%) | C3 (Sn p 68% and O p 18%) | 0.2427, 0.0163, 0.3593 | 0.4069 | 0.0273 | 0.6026 | allowed |
| 6.494 | V3 (O p 96%) | C1 (Sn p 68% and O p 22%) | 0.0016, 0.0022, 0.0223 | 0.0028 | 0.0038 | 0.0379 | weak |
| 6.581 | V4 (O p 95%) | C1 (Sn p 68% and O p 22%) | 0.0253, 0.0010, 0.0047 | 0.0436 | 0.0018 | 0.0081 | weak |
| 6.631 | V5 (O p 95%) | C1 (Sn p 68% and O p 22%) | 0.0187, 0.0101, 0.0036 | 0.0325 | 0.0175 | 0.0063 | weak |
| 6.678 | V6 (O p 95%) | C1 (Sn p 68% and O p 22%) | 0.0045, 0.0022, 0.0077 | 0.0078 | 0.0038 | 0.0134 | weak |
| 6.829 | V7 (O p 94%) | C1 (Sn p 68% and O p 22%) | 0.0111, 0.0018, 0.0207 | 0.0198 | 0.0033 | 0.0371 | weak |
| 6.919 | V8 (O p 94%) | C1 (Sn p 68% and O p 22%) | 0.0063, 0.0129, 0.0177 | 0.0115 | 0.0233 | 0.0321 | weak |
| 6.964 | V2 (O p 96%) | C2 (Sn p 61% and O p 20%) | 0.0047, 0.0011, 0.0003 | 0.0086 | 0.0021 | 0.0005 | weak |
| 6.991 | V9 (O p 94%) | C1 (Sn p 68% and O p 22%) | 0.0048, 0.0111, 0.0439 | 0.0088 | 0.0204 | 0.0805 | allowed |

At (0, 0.5, 0.333):

| ΔE (eV) | From | To | r² along x, y, z (Å²) | f along x | f along y | f along z | Kind |
| --- | --- | --- | --- | --- | --- | --- | --- |
| 5.143 | V1 (O p 66% and Sn s 28%) | C1 (Sn p 71% and O p 16%) | 0.0275, 0.6720, 0.0014 | 0.0372 | 0.9071 | 0.0019 | allowed |
| 6.035 | V1 (O p 66% and Sn s 28%) | C2 (Sn p 62% and O p 18%) | 0.0634, 0.0165, 0.4977 | 0.1005 | 0.0262 | 0.7883 | allowed |
| 6.081 | V2 (O p 97%) | C1 (Sn p 71% and O p 16%) | 0.0176, 0.0057, 0.0050 | 0.0281 | 0.0091 | 0.0080 | weak |
| 6.226 | V3 (O p 96%) | C1 (Sn p 71% and O p 16%) | 0.0189, 0.0063, 0.0080 | 0.0310 | 0.0103 | 0.0130 | weak |
| 6.340 | V4 (O p 95%) | C1 (Sn p 71% and O p 16%) | 0.0000, 0.0034, 0.0045 | 0.0001 | 0.0057 | 0.0074 | weak |
| 6.464 | V5 (O p 96%) | C1 (Sn p 71% and O p 16%) | 0.0039, 0.0359, 0.0129 | 0.0066 | 0.0609 | 0.0219 | allowed |
| 6.511 | V6 (O p 95%) | C1 (Sn p 71% and O p 16%) | 0.0901, 0.0116, 0.0017 | 0.1539 | 0.0199 | 0.0029 | allowed |
| 6.664 | V1 (O p 66% and Sn s 28%) | C3 (Sn p 66% and O p 18%) | 0.4694, 0.0215, 0.1494 | 0.8211 | 0.0375 | 0.2612 | allowed |
| 6.704 | V7 (O p 95%) | C1 (Sn p 71% and O p 16%) | 0.0141, 0.0257, 0.0193 | 0.0248 | 0.0452 | 0.0340 | weak |
| 6.786 | V8 (O p 95%) | C1 (Sn p 71% and O p 16%) | 0.0336, 0.0009, 0.0186 | 0.0599 | 0.0016 | 0.0332 | allowed |
| 6.892 | V9 (O p 95%) | C1 (Sn p 71% and O p 16%) | 0.0428, 0.0109, 0.0380 | 0.0775 | 0.0197 | 0.0688 | allowed |
| 6.973 | V2 (O p 97%) | C2 (Sn p 62% and O p 18%) | 0.0074, 0.0013, 0.0080 | 0.0135 | 0.0024 | 0.0146 | weak |

At Γ:

| ΔE (eV) | From | To | r² along x, y, z (Å²) | f along x | f along y | f along z | Kind |
| --- | --- | --- | --- | --- | --- | --- | --- |
| 5.946 | V1 (O p 64% and Sn s 26%) | C1 (Sn p 71% and O p 20%) | 0.0497, 0.3036, 0.0001 | 0.0775 | 0.4738 | 0.0001 | allowed |
| 6.564 | V1 (O p 64% and Sn s 26%) | C2 (Sn p 61% and O p 21%) | 0.0148, 0.0057, 0.4459 | 0.0255 | 0.0097 | 0.7682 | allowed |
| 6.625 | V2 (O p 97%) | C1 (Sn p 71% and O p 20%) | 0.0192, 0.0264, 0.0272 | 0.0333 | 0.0460 | 0.0472 | weak |
| 6.715 | V3 (O p 93%) | C1 (Sn p 71% and O p 20%) | 0.0048, 0.0098, 0.0001 | 0.0084 | 0.0173 | 0.0002 | weak |
| 6.942 | V4 (O p 96%) | C1 (Sn p 71% and O p 20%) | 0.1277, 0.0046, 0.0020 | 0.2327 | 0.0083 | 0.0036 | allowed |
| 7.022 | V5 (O p 96%) | C1 (Sn p 71% and O p 20%) | 0.0001, 0.0189, 0.0024 | 0.0002 | 0.0348 | 0.0044 | weak |
| 7.036 | V1 (O p 64% and Sn s 26%) | C3 (Sn p 63% and O p 20%) | 0.2642, 0.0288, 0.0585 | 0.4880 | 0.0532 | 0.1080 | allowed |
| 7.071 | V6 (O p 96%) | C1 (Sn p 71% and O p 20%) | 0.0066, 0.0195, 0.0003 | 0.0123 | 0.0361 | 0.0006 | weak |
| 7.104 | V7 (O p 94%) | C1 (Sn p 71% and O p 20%) | 0.0000, 0.0002, 0.0036 | 0.0001 | 0.0003 | 0.0067 | weak |
| 7.150 | V8 (O p 95%) | C1 (Sn p 71% and O p 20%) | 0.0003, 0.0046, 0.0042 | 0.0006 | 0.0087 | 0.0078 | weak |
| 7.243 | V2 (O p 97%) | C2 (Sn p 61% and O p 21%) | 0.0269, 0.0144, 0.0053 | 0.0512 | 0.0274 | 0.0102 | allowed |
| 7.291 | V9 (O p 94%) | C1 (Sn p 71% and O p 20%) | 0.0052, 0.0000, 0.0174 | 0.0100 | 0.0001 | 0.0333 | weak |

The lowest transition, at (0, 0.5, 0.333), goes from O p 66% and Sn s 28% to Sn p 71% and O p 16%. It is allowed, with f = 0.907 along y.

#### The spectrum

These are rows of VASP's imaginary part, every 0.1 eV and then every 0.5, on the 5×5×4 mesh, from just under the gap, before any shift.

```
  frequency dependent IMAGINARY DIELECTRIC FUNCTION (independent particle, no local field effects) density-density
     E(ev)      X         Y         Z        XY        YZ        ZX
    4.900000    0.000000    0.000000    0.000000    0.000000    0.000000    0.000000
    5.000000    0.000000    0.000000    0.000000    0.000000    0.000000    0.000000
    5.100000    0.000000    0.000000    0.000000    0.000000    0.000000    0.000000
    5.200000    0.046695    0.677318    0.005971    0.153172    0.053095    0.011638
    5.300000    1.117846    4.994677    0.095506    1.939876    0.496186    0.261796
    5.400000    1.780404    3.907837    0.132024    2.226754    0.571966    0.411821
    5.500000    1.230874    2.657796    0.102010    1.465528    0.397340    0.274470
    5.600000    0.669231    1.891328    0.076688    0.931975    0.288735    0.159966
    5.700000    0.294622    1.034473    0.031093    0.478632    0.124895    0.063660
    5.800000    0.072290    0.286820    0.004371    0.130221    0.019413    0.010547
    5.900000    0.007026    0.027863    0.000353    0.012669    0.001629    0.000917
    6.000000    2.040135    1.591253    3.611701   -1.746168   -1.995180    2.398538
    6.100000    1.932938    1.789836    4.483191   -1.789848   -2.151964    2.421552
    6.200000    0.687662    0.449774    3.104192   -0.511158   -0.887222    1.159407
    6.300000    0.307839    0.191123    1.554702   -0.194556   -0.370340    0.492249
    6.400000    3.006956    0.448910    4.497054   -0.980043    0.916522   -3.002705
    6.500000    2.598980    0.566233    2.773864   -0.717662    0.441668   -1.969920
    6.600000    3.318757    0.608644    2.066502   -0.868463    0.482686   -2.073936
    6.700000    2.857789    0.618996    1.356153   -0.645837    0.222459   -1.440291
    6.800000    1.729870    0.555178    0.812378   -0.233509   -0.002119   -0.683854
    6.900000    0.944326    0.358825    0.804250   -0.070201   -0.077294   -0.267970
    7.000000    0.637735    0.448736    0.739473   -0.044199   -0.101909   -0.109002
    7.100000    0.682319    0.691986    0.854050   -0.056066    0.107097    0.001965
    7.200000    0.656310    0.670724    0.673992    0.018555    0.079731    0.114478
    7.300000    0.802573    0.750938    0.943146   -0.016792    0.100808    0.280160
    7.400000    0.945893    0.979388    1.021263   -0.013805    0.107577    0.079200
    7.500000    1.013046    0.956176    0.984162   -0.076685    0.057724    0.042265
    7.600000    1.367223    1.136821    1.540947   -0.040179    0.072093    0.101147
    7.700000    1.310735    1.258663    1.539159   -0.096598   -0.043483   -0.253470
    7.800000    1.250520    1.364785    1.568533   -0.038765   -0.025902   -0.364198
    7.900000    1.268400    1.506401    1.302967    0.215034   -0.038520   -0.269680
    8.000000    1.141056    1.271838    1.141795    0.078061    0.050234   -0.169355
    8.100000    1.060653    1.130256    1.083938    0.046890   -0.076575   -0.053294
    8.200000    1.281894    1.244634    1.867287    0.043553    0.008782    0.116069
    8.300000    0.941850    0.952535    1.143517   -0.041160   -0.059323   -0.032738
    8.400000    0.998509    1.015428    1.111971   -0.052843   -0.013090   -0.021712
    8.500000    1.170283    1.069984    1.166329   -0.011578    0.008810   -0.063490
    8.600000    1.323769    0.904351    1.166597   -0.043090   -0.034813    0.029880
    8.700000    1.250406    0.924388    1.117159   -0.060025    0.008396   -0.050266
    8.800000    1.243809    1.122266    1.260649   -0.080219    0.040714   -0.133701
    8.900000    1.713218    1.499724    1.587881   -0.134191    0.108480   -0.062670
    9.000000    1.510800    1.504354    1.411512   -0.071581    0.133584    0.010176
    9.100000    1.480444    1.730696    1.547971   -0.048944    0.275973   -0.109961
    9.200000    1.256614    1.447136    1.394269   -0.054441    0.257932   -0.156657
    9.300000    1.334437    1.354920    1.302885    0.139275    0.126545   -0.171832
    9.400000    1.378102    1.448932    1.318463    0.261544    0.101972   -0.179470
    9.500000    1.593047    1.687285    1.506188    0.172016    0.197172   -0.136738
    9.600000    1.438470    1.364856    1.289303    0.046026    0.074629   -0.082893
    9.700000    1.564214    1.569558    1.697415   -0.013017    0.061526   -0.084632
    9.800000    1.946599    1.920690    1.683785    0.119424    0.090185   -0.114555
    9.900000    1.762810    1.744469    1.712927   -0.027393   -0.048855   -0.005271
   10.000000    2.017653    2.013167    1.797888   -0.039593   -0.017525    0.092291
   10.100000    2.162270    2.175088    1.898455    0.063002    0.019397   -0.052872
   10.200000    2.156372    2.152992    1.913623    0.162740   -0.003359    0.049253
   10.300000    2.355185    2.457315    2.227664    0.237218   -0.217756    0.034778
   10.400000    2.590148    2.465138    2.324709    0.178946   -0.107673    0.218671
   10.500000    2.418386    2.573710    2.206721    0.129471   -0.201931    0.121704
   10.600000    2.249263    2.535000    2.061907   -0.012292    0.005150    0.077671
   10.700000    2.159689    2.577487    2.244418    0.076400    0.102240   -0.016275
   10.800000    2.136831    2.452415    2.345754   -0.012463    0.059941   -0.067227
   10.900000    2.763767    2.861605    2.517331   -0.070928    0.053955   -0.073211
   11.000000    2.784245    3.009763    2.794637   -0.061224    0.060765   -0.004795
   11.100000    2.623560    2.645271    2.835008   -0.164166    0.112101    0.104809
   11.200000    2.742696    2.770738    3.038769   -0.225513    0.145703    0.186661
   11.300000    2.892515    2.897956    3.278034   -0.338693    0.271753    0.120458
   11.400000    2.990429    2.941577    3.341922   -0.238155    0.213357    0.086196
   11.500000    3.111436    3.192323    3.074353   -0.051637    0.124761    0.018651
   11.600000    2.886648    3.054614    2.999849   -0.212132    0.085130    0.025958
   11.700000    2.821278    3.018935    3.107716   -0.094411    0.090869    0.184318
   11.800000    2.848151    2.899699    3.014645   -0.073863    0.126698   -0.021114
   11.900000    3.175613    3.025437    3.008098    0.008698    0.043215    0.089026
   12.000000    3.274676    3.065465    3.111270   -0.049817    0.048551    0.040932
   12.100000    3.089686    3.156414    3.122631   -0.021455    0.009973    0.138908
   12.200000    3.143403    3.126096    3.167628   -0.186269   -0.088878    0.102783
   12.300000    3.169811    2.988022    3.165551   -0.180768    0.015953    0.052050
   12.400000    3.028421    2.852217    3.121349   -0.260436    0.309665   -0.028098
   12.500000    2.853542    2.612463    3.228978   -0.326099    0.269535   -0.099848
   12.600000    2.762490    2.657953    3.135578   -0.443529    0.209278   -0.097527
   12.700000    2.931986    2.681517    3.285995   -0.438664    0.227927   -0.094819
   12.800000    3.047624    2.728058    3.376486   -0.399698    0.166520   -0.131640
   12.900000    3.009491    2.747500    3.411015   -0.348031    0.218425   -0.141107
   13.000000    2.831051    2.635552    3.318362   -0.314244    0.239478   -0.159982
   13.100000    3.072787    2.952863    3.464299   -0.300246    0.313738   -0.197658
   13.200000    2.970694    3.101030    3.612422   -0.269977    0.277809   -0.135532
   13.300000    3.045557    3.017903    3.541462   -0.369689    0.312839   -0.178279
   13.400000    3.151198    3.035986    3.431774   -0.257193    0.343701   -0.163508
   13.500000    3.083089    3.132716    3.524926   -0.309067    0.330814   -0.036391
   13.600000    3.172412    3.237973    3.497996   -0.270002    0.221294    0.007529
   13.700000    3.439692    3.379354    3.518772   -0.209057    0.206473    0.072160
   13.800000    3.457355    3.427894    3.452739   -0.248739    0.120813    0.013474
   13.900000    3.453030    3.511064    3.480473   -0.132405    0.065541    0.047571
   14.000000    3.487496    3.598272    3.479737   -0.087439    0.092522   -0.050552
   14.100000    3.464542    3.628266    3.386611    0.100515    0.072868   -0.010422
   14.200000    3.505132    3.597606    3.596886    0.093491    0.092012    0.049995
   14.300000    3.545404    3.467010    3.557770   -0.005048    0.131602    0.093764
   14.400000    3.584113    3.650544    3.587118    0.113264   -0.024012    0.028470
   14.500000    3.476611    3.640458    3.572984   -0.037614   -0.048901    0.145378
   14.600000    3.577973    3.544076    3.403682    0.090869   -0.171301    0.174186
   14.700000    3.796670    3.561545    3.499690    0.012180   -0.273622    0.208945
   14.800000    3.659387    3.350503    3.556885    0.002785   -0.184442    0.092958
   14.900000    3.583914    3.423873    3.412888   -0.103956   -0.144680   -0.004698
   15.000000    3.427858    3.353125    3.396418   -0.057412   -0.088493   -0.002964
   15.100000    3.449911    3.214801    3.417212    0.014170   -0.159720   -0.035850
   15.500000    4.015527    3.446397    3.803452   -0.218013   -0.343561    0.449930
   16.000000    3.540837    3.214758    3.737830   -0.272821   -0.130733    0.137398
   16.500000    3.227017    2.989186    3.153190   -0.089126   -0.030762   -0.060744
   17.000000    2.656948    2.812707    2.808235    0.016581    0.086028   -0.065891
   17.500000    2.665268    2.990099    2.641358    0.125161    0.112960   -0.021986
   18.000000    2.567134    2.834107    2.504488    0.236625   -0.019355    0.005215
   18.500000    2.444435    2.592702    2.259597    0.201131   -0.083294   -0.012943
   19.000000    2.168188    2.497656    2.130116    0.145557    0.053586   -0.135063
   19.500000    2.140836    2.273134    2.083383    0.091386   -0.000082   -0.036133
   20.000000    1.915611    2.019440    1.952802   -0.019426    0.079156   -0.023365
   20.500000    1.881033    1.778703    1.921922   -0.002303   -0.017103    0.018565
   21.000000    1.690939    1.701275    1.695664   -0.002435   -0.126337    0.059980
   21.500000    1.641432    1.533266    1.580766   -0.032707   -0.058111    0.111563
   22.000000    1.546918    1.487634    1.504267   -0.095249   -0.053309    0.124066
   22.500000    1.510261    1.686874    1.413379    0.038139    0.074527    0.139236
   23.000000    2.216749    3.030896    2.198598   -0.046386   -0.007886    0.453317
   23.500000    2.123271    2.458155    2.302373    0.142645   -0.015551    0.208402
   24.000000    1.669796    1.779330    1.467709    0.050079    0.111439   -0.136608
```

Every transition under 30 eV was moved up by the 0.837 eV that brings the gap to HSE06's, with its dipole kept, and ε₁ was found again. That takes the mean static permittivity from 3.20 to 3.06, with principal values from 3.04 to 3.08.

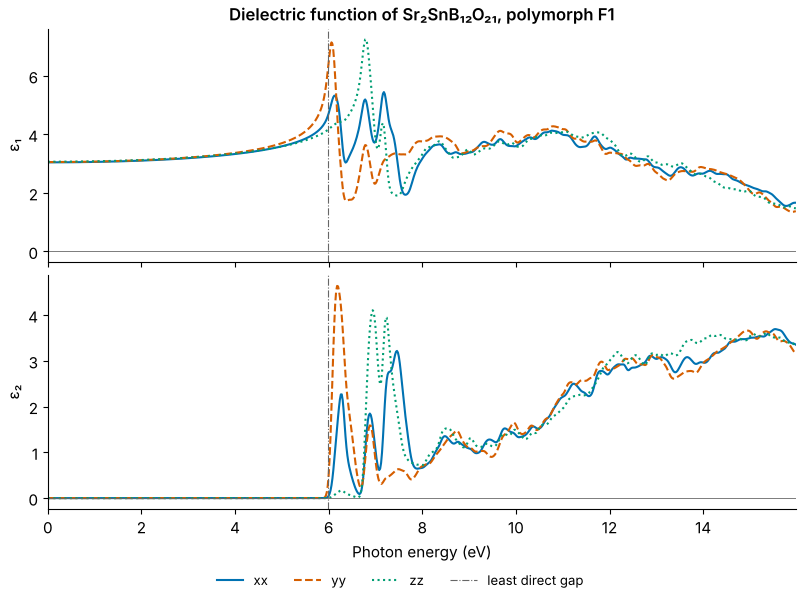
The real (top) and imaginary (bottom) diagonal parts of the dielectric tensor from independent transitions in r²SCAN+rVV10, moved up by 0.84 eV to HSE06's gap, smoothed by 0.05 eV.

The table gives the tensor that results, in the axes above, each value as a mean over 0.02 eV. The complex index is n + ik = √ε, the absorption coefficient is α = 4πk/λ, and the reflectance face on is |(√ε − 1)/(√ε + 1)|². In the table n, k and α are those of the mean of the tensor's diagonal, and R is the mean over its three principal polarisations.

| Energy (eV) | ε₁ xx | ε₁ yy | ε₁ zz | ε₁ xy | ε₁ xz | ε₁ yz | ε₂ xx | ε₂ yy | ε₂ zz | ε₂ xy | ε₂ xz | ε₂ yz | n | k | α (1/µm) | R (%) |
| --- | --- | --- | --- | --- | --- | --- | --- | --- | --- | --- | --- | --- | --- | --- | --- | --- |
| 0.0 | 3.05 | 3.06 | 3.07 | -0.01 | 0.00 | 0.02 | 0.00 | 0.00 | 0.00 | 0.00 | 0.00 | 0.00 | 1.748 | 0.000 | 0.00 | 7.4 |
| 0.5 | 3.05 | 3.06 | 3.07 | -0.01 | 0.00 | 0.02 | 0.00 | 0.00 | 0.00 | 0.00 | 0.00 | 0.00 | 1.749 | 0.000 | 0.00 | 7.4 |
| 1.0 | 3.06 | 3.07 | 3.08 | -0.01 | 0.00 | 0.02 | 0.00 | 0.00 | 0.00 | 0.00 | 0.00 | 0.00 | 1.752 | 0.000 | 0.00 | 7.5 |
| 1.5 | 3.08 | 3.09 | 3.10 | -0.01 | 0.00 | 0.02 | 0.00 | 0.00 | 0.00 | 0.00 | 0.00 | 0.00 | 1.757 | 0.000 | 0.00 | 7.5 |
| 2.0 | 3.10 | 3.12 | 3.12 | -0.01 | 0.00 | 0.02 | 0.00 | 0.00 | 0.00 | 0.00 | 0.00 | 0.00 | 1.765 | 0.000 | 0.00 | 7.7 |
| 2.5 | 3.14 | 3.16 | 3.16 | 0.00 | 0.00 | 0.02 | 0.00 | 0.00 | 0.00 | 0.00 | 0.00 | 0.00 | 1.775 | 0.000 | 0.00 | 7.8 |
| 3.0 | 3.19 | 3.21 | 3.21 | 0.00 | 0.00 | 0.02 | 0.00 | 0.00 | 0.00 | 0.00 | 0.00 | 0.00 | 1.789 | 0.000 | 0.00 | 8.0 |
| 3.5 | 3.25 | 3.28 | 3.27 | 0.00 | 0.00 | 0.02 | 0.00 | 0.00 | 0.00 | 0.00 | 0.00 | 0.00 | 1.807 | 0.000 | 0.00 | 8.3 |
| 4.0 | 3.33 | 3.37 | 3.35 | 0.01 | 0.00 | 0.02 | 0.00 | 0.00 | 0.00 | 0.00 | 0.00 | 0.00 | 1.830 | 0.000 | 0.00 | 8.6 |
| 4.5 | 3.44 | 3.50 | 3.45 | 0.03 | 0.00 | 0.02 | 0.00 | 0.00 | 0.00 | 0.00 | 0.00 | 0.00 | 1.860 | 0.000 | 0.00 | 9.0 |
| 5.0 | 3.59 | 3.70 | 3.59 | 0.06 | 0.01 | 0.02 | 0.00 | 0.00 | 0.00 | 0.00 | 0.00 | 0.00 | 1.904 | 0.000 | 0.00 | 9.7 |
| 5.1 | 3.63 | 3.76 | 3.62 | 0.07 | 0.01 | 0.02 | 0.00 | 0.00 | 0.00 | 0.00 | 0.00 | 0.00 | 1.916 | 0.000 | 0.00 | 9.9 |
| 5.2 | 3.68 | 3.82 | 3.66 | 0.09 | 0.02 | 0.03 | 0.00 | 0.00 | 0.00 | 0.00 | 0.00 | 0.00 | 1.928 | 0.000 | 0.00 | 10.0 |
| 5.3 | 3.73 | 3.90 | 3.70 | 0.11 | 0.02 | 0.03 | 0.00 | 0.00 | 0.00 | 0.00 | 0.00 | 0.00 | 1.943 | 0.000 | 0.00 | 10.3 |
| 5.4 | 3.78 | 3.99 | 3.74 | 0.13 | 0.03 | 0.03 | 0.00 | 0.00 | 0.00 | 0.00 | 0.00 | 0.00 | 1.959 | 0.000 | 0.00 | 10.5 |
| 5.5 | 3.85 | 4.10 | 3.79 | 0.16 | 0.03 | 0.04 | 0.00 | 0.00 | 0.00 | 0.00 | 0.00 | 0.00 | 1.978 | 0.000 | 0.00 | 10.8 |
| 5.6 | 3.93 | 4.24 | 3.85 | 0.20 | 0.04 | 0.04 | 0.00 | 0.00 | 0.00 | 0.00 | 0.00 | 0.00 | 2.001 | 0.000 | 0.00 | 11.1 |
| 5.7 | 4.03 | 4.43 | 3.91 | 0.26 | 0.06 | 0.06 | 0.00 | 0.00 | 0.00 | 0.00 | 0.00 | 0.00 | 2.030 | 0.000 | 0.00 | 11.5 |
| 5.8 | 4.15 | 4.70 | 3.98 | 0.36 | 0.08 | 0.08 | 0.00 | 0.00 | 0.00 | 0.00 | 0.00 | 0.00 | 2.068 | 0.000 | 0.00 | 12.1 |
| 5.9 | 4.33 | 5.16 | 4.06 | 0.52 | 0.11 | 0.11 | 0.00 | 0.00 | 0.00 | 0.00 | 0.00 | 0.00 | 2.126 | 0.000 | 0.00 | 12.9 |
| 6.0 | 4.66 | 6.35 | 4.17 | 0.93 | 0.17 | 0.21 | 0.00 | 0.01 | 0.00 | 0.00 | 0.00 | 0.00 | 2.249 | 0.001 | 0.05 | 14.5 |
| 6.1 | 5.42 | 7.51 | 4.32 | 1.75 | 0.34 | 0.39 | 0.42 | 3.66 | 0.04 | 0.99 | 0.08 | 0.22 | 2.415 | 0.285 | 17.59 | 17.3 |
| 6.2 | 4.97 | 3.63 | 4.39 | 0.37 | 0.24 | 0.05 | 1.80 | 5.03 | 0.13 | 2.58 | 0.40 | 0.64 | 2.150 | 0.539 | 33.89 | 17.7 |
| 6.3 | 2.61 | 1.47 | 4.38 | -1.93 | -0.33 | -0.56 | 3.00 | 4.27 | 0.20 | 3.05 | 0.66 | 0.77 | 1.814 | 0.686 | 43.79 | 20.2 |
| 6.4 | 3.15 | 1.81 | 4.59 | -1.60 | -0.17 | -0.51 | 0.83 | 2.12 | 0.08 | 1.08 | 0.19 | 0.32 | 1.806 | 0.280 | 18.18 | 14.6 |
| 6.5 | 3.43 | 1.71 | 4.84 | -1.68 | -0.10 | -0.63 | 0.44 | 1.44 | 0.05 | 0.68 | 0.10 | 0.20 | 1.832 | 0.176 | 11.59 | 13.3 |
| 6.6 | 3.88 | 2.09 | 5.26 | -1.65 | 0.08 | -0.71 | 0.13 | 0.49 | 0.01 | 0.22 | 0.02 | 0.04 | 1.935 | 0.054 | 3.61 | 10.5 |
| 6.7 | 4.56 | 2.95 | 6.07 | -1.73 | 0.49 | -0.97 | 0.02 | 0.09 | 0.00 | 0.04 | 0.00 | 0.01 | 2.128 | 0.009 | 0.61 | 12.2 |
| 6.8 | 5.53 | 3.90 | 7.94 | -2.13 | 1.31 | -1.60 | 1.64 | 1.33 | 2.16 | -1.44 | 1.76 | -1.55 | 2.432 | 0.352 | 24.26 | 16.8 |
| 6.9 | 4.17 | 2.94 | 5.94 | -0.68 | -0.64 | -0.03 | 1.99 | 1.82 | 4.04 | -1.83 | 2.42 | -2.15 | 2.171 | 0.602 | 42.13 | 17.5 |
| 7.0 | 3.63 | 2.22 | 3.46 | 0.21 | -2.16 | 1.26 | 0.93 | 0.67 | 4.09 | -0.74 | 1.53 | -1.24 | 1.836 | 0.517 | 36.68 | 16.5 |
| 7.1 | 4.52 | 2.76 | 3.51 | -0.18 | -2.82 | 1.40 | 0.38 | 0.24 | 1.98 | -0.27 | 0.68 | -0.52 | 1.910 | 0.227 | 16.34 | 14.1 |
| 7.2 | 5.77 | 3.15 | 4.23 | -0.52 | -3.22 | 1.25 | 2.71 | 0.55 | 5.32 | -1.07 | -2.94 | 1.06 | 2.192 | 0.652 | 47.56 | 15.1 |
| 7.3 | 4.09 | 3.30 | 1.96 | 0.00 | -0.49 | 0.22 | 2.68 | 0.47 | 3.10 | -0.80 | -2.24 | 0.60 | 1.852 | 0.562 | 41.58 | 13.0 |
| 7.4 | 4.01 | 3.38 | 1.96 | 0.03 | -0.22 | 0.13 | 3.10 | 0.57 | 2.26 | -0.85 | -2.06 | 0.51 | 1.845 | 0.536 | 40.19 | 12.7 |
| 7.5 | 2.53 | 3.30 | 1.85 | 0.41 | 0.75 | -0.11 | 3.29 | 0.67 | 1.64 | -0.77 | -1.78 | 0.30 | 1.692 | 0.551 | 41.91 | 13.2 |
| 7.6 | 1.86 | 3.36 | 2.20 | 0.58 | 1.07 | -0.18 | 2.08 | 0.62 | 0.93 | -0.32 | -0.91 | 0.09 | 1.617 | 0.374 | 28.77 | 11.2 |
| 7.7 | 1.90 | 3.28 | 2.58 | 0.44 | 0.92 | -0.03 | 1.31 | 0.48 | 0.83 | -0.14 | -0.41 | -0.10 | 1.630 | 0.268 | 20.89 | 8.5 |
| 7.8 | 2.49 | 3.63 | 2.95 | 0.26 | 0.70 | 0.07 | 0.65 | 0.39 | 0.76 | -0.01 | -0.19 | -0.13 | 1.747 | 0.172 | 13.59 | 8.0 |
| 7.9 | 2.92 | 3.77 | 3.15 | 0.20 | 0.56 | 0.23 | 0.60 | 0.54 | 0.66 | -0.06 | -0.02 | -0.02 | 1.818 | 0.165 | 13.21 | 8.7 |
| 8.0 | 3.15 | 3.71 | 3.28 | 0.18 | 0.47 | 0.09 | 0.60 | 0.65 | 0.62 | -0.01 | 0.06 | 0.10 | 1.846 | 0.169 | 13.71 | 9.1 |
| 8.1 | 3.38 | 3.76 | 3.56 | 0.08 | 0.31 | 0.06 | 0.75 | 0.76 | 0.88 | 0.02 | 0.28 | 0.13 | 1.901 | 0.209 | 17.20 | 10.1 |
| 8.2 | 3.60 | 3.95 | 3.59 | 0.05 | -0.04 | 0.08 | 0.76 | 0.74 | 0.95 | -0.03 | 0.19 | 0.05 | 1.939 | 0.210 | 17.47 | 10.7 |
| 8.3 | 3.64 | 3.93 | 3.67 | 0.08 | 0.03 | 0.01 | 1.11 | 0.96 | 1.10 | -0.06 | 0.02 | 0.08 | 1.954 | 0.271 | 22.82 | 11.2 |
| 8.4 | 3.75 | 3.95 | 3.85 | 0.09 | -0.04 | -0.02 | 1.31 | 1.08 | 1.52 | -0.07 | 0.14 | 0.11 | 1.989 | 0.328 | 27.88 | 12.1 |
| 8.5 | 3.40 | 3.90 | 3.51 | 0.05 | -0.24 | -0.09 | 1.41 | 1.25 | 1.51 | -0.08 | -0.19 | -0.02 | 1.933 | 0.359 | 30.91 | 11.5 |
| 8.6 | 3.31 | 3.80 | 3.28 | 0.18 | -0.06 | 0.01 | 1.23 | 1.38 | 1.50 | -0.06 | -0.30 | -0.06 | 1.895 | 0.361 | 31.45 | 11.0 |
| 8.7 | 3.44 | 3.73 | 3.21 | 0.22 | 0.11 | 0.06 | 1.11 | 1.45 | 1.16 | 0.13 | -0.28 | -0.06 | 1.889 | 0.329 | 28.97 | 10.7 |
| 8.8 | 3.23 | 3.28 | 3.15 | -0.05 | 0.26 | 0.11 | 1.21 | 1.39 | 1.13 | 0.16 | -0.24 | -0.01 | 1.826 | 0.341 | 30.37 | 10.0 |
| 8.9 | 3.33 | 3.38 | 3.40 | -0.03 | 0.27 | -0.02 | 1.17 | 1.20 | 1.08 | 0.07 | -0.11 | -0.02 | 1.861 | 0.309 | 27.88 | 10.1 |
| 9.0 | 3.41 | 3.49 | 3.61 | -0.03 | 0.18 | 0.04 | 1.03 | 1.06 | 1.26 | 0.08 | 0.00 | -0.06 | 1.895 | 0.295 | 26.92 | 10.5 |
| 9.1 | 3.40 | 3.42 | 3.28 | -0.13 | 0.08 | 0.13 | 0.98 | 1.01 | 1.15 | 0.01 | -0.02 | -0.12 | 1.856 | 0.281 | 25.91 | 9.9 |
| 9.2 | 3.58 | 3.56 | 3.41 | -0.05 | 0.11 | 0.14 | 1.05 | 1.11 | 1.14 | -0.02 | -0.07 | -0.01 | 1.898 | 0.290 | 27.03 | 10.5 |
| 9.3 | 3.82 | 3.65 | 3.54 | -0.02 | 0.10 | 0.10 | 1.21 | 1.08 | 1.14 | 0.05 | -0.08 | -0.04 | 1.938 | 0.295 | 27.82 | 11.1 |
| 9.4 | 3.69 | 3.60 | 3.49 | -0.07 | 0.11 | 0.11 | 1.30 | 0.93 | 1.24 | -0.03 | 0.03 | 0.00 | 1.919 | 0.301 | 28.66 | 10.9 |
| 9.5 | 3.67 | 3.85 | 3.60 | -0.05 | -0.02 | 0.18 | 1.27 | 0.88 | 1.14 | -0.06 | -0.03 | -0.07 | 1.945 | 0.282 | 27.11 | 11.1 |
| 9.6 | 3.78 | 4.09 | 3.76 | -0.05 | 0.01 | 0.18 | 1.18 | 1.02 | 1.17 | -0.06 | -0.11 | -0.01 | 1.989 | 0.282 | 27.43 | 11.7 |
| 9.7 | 3.88 | 4.14 | 3.74 | -0.05 | 0.09 | 0.27 | 1.51 | 1.36 | 1.43 | -0.12 | -0.11 | 0.00 | 2.012 | 0.356 | 34.96 | 12.5 |
| 9.8 | 3.67 | 4.06 | 3.68 | 0.08 | 0.10 | 0.23 | 1.54 | 1.38 | 1.39 | -0.10 | 0.03 | 0.13 | 1.983 | 0.362 | 35.95 | 12.2 |
| 9.9 | 3.65 | 4.06 | 3.82 | 0.09 | -0.05 | 0.23 | 1.40 | 1.54 | 1.32 | -0.06 | -0.05 | 0.22 | 1.992 | 0.356 | 35.71 | 12.2 |
| 10.0 | 3.52 | 3.64 | 3.51 | 0.12 | 0.04 | 0.00 | 1.37 | 1.68 | 1.52 | -0.09 | -0.16 | 0.37 | 1.928 | 0.395 | 40.07 | 11.7 |
| 10.1 | 3.74 | 3.79 | 3.57 | 0.25 | 0.03 | -0.08 | 1.38 | 1.43 | 1.50 | 0.02 | -0.14 | 0.16 | 1.959 | 0.366 | 37.47 | 11.9 |
| 10.2 | 3.83 | 3.93 | 3.75 | 0.10 | 0.10 | -0.02 | 1.39 | 1.42 | 1.24 | 0.29 | -0.20 | 0.06 | 1.989 | 0.340 | 35.15 | 12.1 |
| 10.3 | 3.92 | 4.00 | 3.88 | -0.11 | 0.18 | 0.02 | 1.50 | 1.59 | 1.36 | 0.26 | -0.17 | 0.11 | 2.018 | 0.368 | 38.38 | 12.7 |
| 10.4 | 3.75 | 3.79 | 3.76 | -0.15 | 0.20 | -0.09 | 1.61 | 1.51 | 1.42 | 0.10 | -0.12 | 0.13 | 1.979 | 0.382 | 40.30 | 12.3 |
| 10.5 | 3.91 | 4.09 | 4.04 | -0.12 | 0.19 | -0.06 | 1.51 | 1.56 | 1.58 | 0.00 | -0.06 | 0.09 | 2.039 | 0.381 | 40.52 | 13.1 |
| 10.6 | 4.14 | 4.21 | 3.93 | 0.01 | 0.23 | -0.08 | 1.55 | 1.64 | 1.53 | -0.02 | -0.14 | 0.07 | 2.060 | 0.381 | 40.94 | 13.4 |
| 10.7 | 4.06 | 4.16 | 4.04 | -0.12 | 0.24 | -0.10 | 1.66 | 1.66 | 1.55 | 0.04 | 0.01 | -0.02 | 2.060 | 0.394 | 42.76 | 13.4 |
| 10.8 | 4.06 | 4.22 | 3.96 | 0.05 | 0.20 | -0.03 | 1.93 | 1.96 | 1.79 | -0.08 | 0.05 | -0.05 | 2.070 | 0.457 | 49.99 | 14.0 |
| 10.9 | 4.08 | 4.19 | 4.04 | 0.03 | 0.10 | 0.00 | 2.10 | 2.09 | 1.84 | 0.10 | 0.03 | -0.01 | 2.083 | 0.483 | 53.31 | 14.4 |
| 11.0 | 3.95 | 4.06 | 4.04 | 0.06 | 0.23 | -0.05 | 2.24 | 2.27 | 1.98 | 0.09 | -0.02 | 0.00 | 2.071 | 0.523 | 58.26 | 14.6 |
| 11.1 | 3.98 | 4.16 | 4.14 | -0.04 | 0.20 | -0.12 | 2.34 | 2.62 | 2.16 | 0.21 | 0.07 | -0.16 | 2.100 | 0.564 | 63.49 | 15.4 |
| 11.2 | 3.87 | 3.90 | 4.01 | -0.17 | 0.23 | 0.10 | 2.54 | 2.72 | 2.14 | 0.18 | 0.10 | -0.19 | 2.069 | 0.597 | 67.73 | 15.4 |
| 11.3 | 3.63 | 3.92 | 3.90 | -0.23 | 0.06 | 0.10 | 2.44 | 2.42 | 2.15 | 0.23 | 0.15 | -0.12 | 2.037 | 0.574 | 65.74 | 14.8 |
| 11.4 | 3.52 | 3.77 | 3.76 | -0.29 | -0.03 | 0.28 | 2.29 | 2.66 | 2.32 | 0.02 | 0.17 | -0.04 | 2.011 | 0.603 | 69.63 | 14.7 |
| 11.5 | 3.49 | 3.74 | 3.89 | -0.23 | -0.09 | 0.27 | 2.27 | 2.49 | 2.28 | 0.08 | 0.06 | 0.06 | 2.011 | 0.583 | 67.94 | 14.5 |
| 11.6 | 3.75 | 3.69 | 4.10 | -0.29 | 0.01 | 0.10 | 2.31 | 2.79 | 2.46 | 0.04 | -0.02 | 0.15 | 2.055 | 0.612 | 71.99 | 15.3 |
| 11.7 | 4.06 | 3.90 | 4.10 | -0.27 | 0.11 | 0.10 | 2.63 | 2.77 | 2.54 | -0.07 | -0.12 | 0.05 | 2.101 | 0.630 | 74.65 | 16.1 |
| 11.8 | 3.61 | 3.61 | 4.06 | -0.29 | 0.20 | 0.14 | 2.77 | 3.04 | 2.71 | 0.02 | -0.03 | 0.04 | 2.058 | 0.690 | 82.52 | 16.3 |
| 11.9 | 3.47 | 3.25 | 3.88 | -0.29 | 0.19 | 0.17 | 2.83 | 3.03 | 2.99 | -0.20 | 0.12 | 0.09 | 2.017 | 0.731 | 88.22 | 16.3 |
| 12.0 | 3.62 | 3.47 | 3.91 | -0.28 | 0.17 | 0.15 | 2.75 | 2.92 | 3.09 | -0.13 | 0.14 | 0.21 | 2.044 | 0.715 | 86.91 | 16.3 |
| 12.1 | 3.44 | 3.36 | 3.70 | -0.22 | 0.04 | 0.14 | 2.86 | 2.82 | 3.10 | -0.29 | 0.12 | 0.20 | 2.007 | 0.729 | 89.40 | 16.1 |
| 12.2 | 3.33 | 3.36 | 3.47 | -0.03 | 0.03 | -0.01 | 2.90 | 2.85 | 3.16 | -0.30 | 0.11 | 0.18 | 1.987 | 0.747 | 92.40 | 16.2 |
| 12.3 | 3.41 | 3.45 | 3.36 | 0.05 | -0.03 | -0.02 | 2.97 | 3.05 | 2.93 | -0.14 | 0.11 | 0.05 | 1.992 | 0.749 | 93.43 | 16.3 |
| 12.4 | 3.28 | 3.20 | 3.38 | -0.16 | 0.00 | 0.01 | 2.62 | 3.03 | 2.87 | -0.05 | 0.10 | 0.07 | 1.953 | 0.727 | 91.31 | 15.5 |
| 12.5 | 3.10 | 2.94 | 3.22 | -0.03 | 0.05 | 0.02 | 2.81 | 3.07 | 3.06 | -0.08 | 0.19 | 0.07 | 1.920 | 0.775 | 98.25 | 15.9 |
| 12.6 | 3.21 | 2.95 | 3.09 | -0.05 | -0.16 | 0.08 | 2.84 | 2.83 | 3.08 | -0.10 | 0.15 | 0.06 | 1.915 | 0.761 | 97.17 | 15.6 |
| 12.7 | 3.17 | 2.94 | 3.03 | -0.07 | -0.01 | 0.02 | 2.89 | 2.97 | 2.94 | -0.01 | -0.02 | 0.09 | 1.907 | 0.769 | 98.95 | 15.6 |
| 12.8 | 3.30 | 3.10 | 3.38 | -0.16 | -0.01 | 0.01 | 3.01 | 2.88 | 2.94 | -0.11 | 0.08 | 0.04 | 1.957 | 0.752 | 97.54 | 15.9 |
| 12.9 | 2.96 | 2.91 | 3.10 | -0.20 | 0.04 | -0.04 | 3.13 | 3.23 | 3.24 | -0.01 | 0.06 | 0.08 | 1.919 | 0.833 | 108.92 | 16.7 |
| 13.0 | 2.86 | 2.68 | 2.99 | -0.29 | -0.07 | 0.10 | 2.94 | 2.97 | 3.02 | -0.12 | 0.12 | -0.07 | 1.866 | 0.797 | 105.02 | 15.7 |
| 13.1 | 2.86 | 2.54 | 2.93 | -0.24 | -0.11 | 0.23 | 3.09 | 3.07 | 3.16 | -0.21 | 0.01 | 0.02 | 1.863 | 0.834 | 110.77 | 16.2 |
| 13.2 | 2.70 | 2.46 | 3.00 | -0.29 | -0.14 | 0.27 | 3.01 | 2.92 | 3.06 | -0.16 | -0.02 | 0.25 | 1.840 | 0.815 | 109.03 | 15.7 |
| 13.3 | 2.59 | 2.47 | 2.98 | -0.27 | -0.12 | 0.11 | 2.85 | 2.57 | 3.10 | -0.36 | -0.08 | 0.29 | 1.815 | 0.783 | 105.49 | 14.9 |
| 13.4 | 2.75 | 2.70 | 2.93 | -0.25 | -0.06 | 0.01 | 2.70 | 2.61 | 3.09 | -0.39 | -0.10 | 0.26 | 1.837 | 0.762 | 103.45 | 14.8 |
| 13.5 | 2.94 | 2.74 | 3.04 | -0.13 | -0.06 | 0.04 | 2.88 | 2.69 | 3.12 | -0.44 | -0.14 | 0.22 | 1.873 | 0.774 | 105.85 | 15.3 |
| 13.6 | 2.84 | 2.74 | 2.94 | -0.03 | -0.05 | -0.02 | 3.09 | 2.77 | 3.42 | -0.42 | -0.11 | 0.17 | 1.876 | 0.824 | 113.53 | 16.1 |
| 13.7 | 2.61 | 2.70 | 2.75 | 0.05 | 0.02 | 0.00 | 3.07 | 2.77 | 3.42 | -0.46 | -0.13 | 0.28 | 1.841 | 0.838 | 116.34 | 16.1 |
| 13.8 | 2.54 | 2.66 | 2.57 | 0.08 | 0.01 | 0.03 | 2.93 | 2.78 | 3.44 | -0.38 | -0.17 | 0.16 | 1.815 | 0.840 | 117.51 | 15.9 |
| 13.9 | 2.70 | 2.92 | 2.66 | 0.12 | 0.03 | 0.02 | 2.90 | 2.71 | 3.31 | -0.31 | -0.19 | 0.23 | 1.846 | 0.805 | 113.48 | 15.7 |
| 14.0 | 2.65 | 2.88 | 2.69 | 0.08 | 0.13 | -0.02 | 2.93 | 2.91 | 3.48 | -0.28 | -0.20 | 0.24 | 1.855 | 0.838 | 118.88 | 16.2 |
| 14.1 | 2.78 | 2.78 | 2.56 | 0.05 | 0.10 | -0.04 | 3.00 | 3.03 | 3.42 | -0.32 | -0.15 | 0.24 | 1.852 | 0.850 | 121.50 | 16.4 |
| 14.2 | 2.76 | 2.77 | 2.37 | 0.16 | 0.21 | -0.07 | 3.21 | 3.16 | 3.63 | -0.32 | -0.17 | 0.36 | 1.855 | 0.899 | 129.36 | 17.3 |
| 14.3 | 2.58 | 2.72 | 2.36 | 0.12 | 0.28 | -0.19 | 3.20 | 3.33 | 3.61 | -0.31 | -0.06 | 0.38 | 1.843 | 0.917 | 132.89 | 17.5 |
| 14.4 | 2.62 | 2.70 | 2.21 | 0.22 | 0.21 | -0.25 | 3.31 | 3.33 | 3.61 | -0.27 | 0.00 | 0.21 | 1.838 | 0.930 | 135.70 | 17.7 |
| 14.5 | 2.69 | 2.66 | 2.21 | 0.27 | 0.23 | -0.25 | 3.27 | 3.29 | 3.43 | -0.27 | 0.01 | 0.23 | 1.830 | 0.910 | 133.70 | 17.4 |
| 14.6 | 2.50 | 2.59 | 2.14 | 0.23 | 0.15 | -0.30 | 3.44 | 3.42 | 3.49 | -0.21 | 0.04 | 0.15 | 1.818 | 0.948 | 140.35 | 17.9 |
| 14.7 | 2.46 | 2.54 | 2.14 | 0.37 | 0.15 | -0.25 | 3.44 | 3.53 | 3.49 | -0.25 | 0.04 | 0.07 | 1.817 | 0.960 | 142.99 | 18.1 |
| 14.8 | 2.34 | 2.42 | 2.06 | 0.36 | 0.10 | -0.24 | 3.50 | 3.60 | 3.51 | -0.08 | 0.01 | 0.11 | 1.800 | 0.983 | 147.43 | 18.4 |
| 14.9 | 2.28 | 2.24 | 2.05 | 0.34 | 0.19 | -0.21 | 3.49 | 3.67 | 3.47 | 0.09 | -0.03 | 0.01 | 1.783 | 0.994 | 150.13 | 18.4 |
| 15.0 | 2.21 | 2.02 | 2.09 | 0.18 | 0.18 | -0.24 | 3.54 | 3.70 | 3.56 | 0.12 | 0.00 | 0.15 | 1.771 | 1.016 | 154.44 | 18.7 |
| 15.1 | 2.12 | 1.88 | 1.83 | 0.09 | 0.18 | -0.28 | 3.43 | 3.47 | 3.53 | 0.07 | 0.06 | 0.11 | 1.722 | 1.011 | 154.66 | 18.4 |
| 15.2 | 2.09 | 2.09 | 1.87 | 0.17 | 0.13 | -0.37 | 3.47 | 3.47 | 3.49 | 0.03 | 0.04 | 0.03 | 1.738 | 1.001 | 154.20 | 18.3 |
| 15.3 | 2.02 | 1.91 | 1.81 | 0.04 | 0.24 | -0.36 | 3.45 | 3.60 | 3.53 | -0.02 | 0.08 | -0.02 | 1.722 | 1.024 | 158.85 | 18.7 |
| 15.4 | 1.98 | 1.67 | 1.55 | 0.10 | 0.18 | -0.42 | 3.58 | 3.53 | 3.54 | 0.12 | 0.15 | -0.10 | 1.686 | 1.053 | 164.31 | 19.1 |
| 15.5 | 1.96 | 1.59 | 1.65 | -0.05 | 0.15 | -0.28 | 3.70 | 3.65 | 3.58 | 0.05 | 0.16 | -0.29 | 1.698 | 1.073 | 168.59 | 19.5 |
| 15.6 | 1.77 | 1.51 | 1.66 | 0.01 | 0.04 | -0.14 | 3.65 | 3.41 | 3.51 | 0.00 | 0.13 | -0.21 | 1.663 | 1.059 | 167.42 | 19.0 |
| 15.7 | 1.60 | 1.56 | 1.50 | -0.05 | 0.03 | -0.14 | 3.62 | 3.46 | 3.46 | -0.06 | 0.02 | -0.14 | 1.642 | 1.069 | 170.15 | 19.2 |
| 15.8 | 1.55 | 1.40 | 1.52 | -0.01 | 0.10 | -0.13 | 3.45 | 3.39 | 3.34 | -0.06 | 0.01 | -0.09 | 1.612 | 1.053 | 168.59 | 18.7 |
| 15.9 | 1.67 | 1.30 | 1.51 | 0.00 | 0.18 | -0.19 | 3.30 | 3.21 | 3.39 | 0.02 | -0.04 | -0.15 | 1.599 | 1.031 | 166.20 | 18.3 |
| 16.0 | 1.80 | 1.49 | 1.61 | -0.12 | 0.33 | -0.15 | 3.31 | 3.14 | 3.21 | 0.00 | -0.04 | -0.11 | 1.620 | 0.994 | 161.26 | 17.6 |
| 16.5 | 0.76 | 1.10 | 0.89 | 0.06 | -0.11 | 0.05 | 3.95 | 3.28 | 3.99 | -0.32 | 0.50 | -0.36 | 1.544 | 1.211 | 202.55 | 22.0 |
| 17.0 | 0.63 | 0.96 | 0.47 | 0.27 | -0.15 | 0.15 | 3.37 | 3.09 | 3.47 | -0.12 | 0.12 | -0.03 | 1.426 | 1.160 | 199.94 | 21.2 |
| 17.5 | 0.17 | 0.71 | 0.11 | 0.29 | -0.17 | 0.12 | 2.99 | 3.00 | 3.04 | 0.03 | -0.05 | 0.00 | 1.297 | 1.162 | 206.04 | 22.0 |
| 18.0 | 0.36 | 0.67 | 0.14 | 0.27 | -0.03 | 0.00 | 2.74 | 3.00 | 2.78 | 0.13 | -0.09 | 0.00 | 1.276 | 1.113 | 203.06 | 20.8 |
| 18.5 | 0.41 | 0.60 | 0.25 | 0.16 | 0.01 | -0.01 | 2.69 | 3.04 | 2.64 | 0.20 | -0.02 | 0.05 | 1.273 | 1.095 | 205.36 | 20.1 |
| 19.0 | 0.16 | 0.19 | 0.09 | 0.10 | -0.04 | -0.06 | 2.45 | 2.75 | 2.46 | 0.19 | 0.02 | 0.04 | 1.162 | 1.097 | 211.33 | 21.0 |
| 19.5 | 0.14 | 0.15 | 0.15 | 0.00 | -0.07 | 0.06 | 2.39 | 2.39 | 2.22 | 0.15 | -0.07 | -0.06 | 1.115 | 1.047 | 206.86 | 19.9 |
| 20.0 | 0.04 | 0.09 | 0.17 | -0.04 | 0.09 | 0.01 | 2.18 | 2.38 | 2.20 | 0.13 | -0.13 | 0.07 | 1.086 | 1.039 | 210.55 | 20.0 |
| 20.5 | 0.05 | -0.01 | 0.09 | -0.09 | 0.05 | 0.03 | 1.97 | 2.09 | 2.00 | 0.05 | -0.02 | 0.06 | 1.015 | 0.994 | 206.58 | 19.6 |
| 21.0 | -0.03 | -0.05 | 0.03 | -0.07 | 0.14 | -0.06 | 1.87 | 1.93 | 1.87 | 0.00 | -0.01 | 0.03 | 0.968 | 0.977 | 207.87 | 19.8 |
| 21.5 | 0.09 | 0.08 | 0.03 | -0.02 | 0.14 | -0.09 | 1.82 | 1.77 | 1.79 | -0.01 | 0.06 | 0.01 | 0.964 | 0.928 | 202.22 | 18.4 |
| 22.0 | 0.15 | 0.17 | 0.11 | -0.02 | 0.13 | 0.00 | 1.69 | 1.59 | 1.60 | 0.00 | 0.12 | -0.09 | 0.942 | 0.863 | 192.39 | 16.7 |
| 22.5 | 0.12 | 0.35 | 0.15 | -0.02 | 0.11 | 0.06 | 1.63 | 1.60 | 1.56 | 0.01 | 0.13 | -0.04 | 0.952 | 0.837 | 190.86 | 15.8 |
| 23.0 | 0.25 | 0.57 | 0.27 | 0.06 | 0.08 | 0.07 | 1.39 | 1.47 | 1.46 | -0.08 | 0.14 | 0.01 | 0.961 | 0.749 | 174.64 | 13.0 |
| 23.5 | 0.96 | 1.45 | 0.96 | 0.05 | 0.33 | 0.07 | 1.89 | 2.26 | 1.82 | -0.08 | 0.37 | 0.15 | 1.305 | 0.762 | 181.54 | 11.7 |
| 24.0 | 0.23 | 0.05 | 0.14 | 0.30 | -0.29 | -0.25 | 2.24 | 2.99 | 2.23 | 0.28 | 0.40 | 0.13 | 1.147 | 1.083 | 263.44 | 20.5 |
| 24.5 | -0.32 | -0.66 | -0.26 | -0.08 | -0.41 | -0.07 | 2.40 | 2.33 | 2.03 | -0.19 | 0.11 | 0.05 | 0.969 | 1.162 | 288.60 | 25.9 |
| 25.0 | -0.16 | -0.18 | 0.09 | 0.02 | -0.32 | -0.08 | 2.23 | 2.14 | 2.39 | 0.12 | -0.17 | 0.15 | 1.042 | 1.081 | 273.97 | 22.4 |

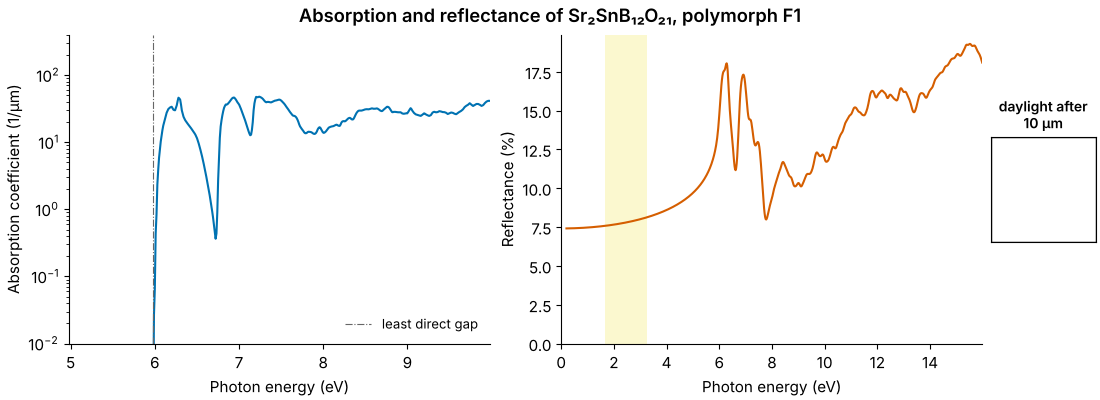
The absorption coefficient of the mean permittivity (left), and the reflectance face on as a mean over polarisations, smoothed by 0.05 eV (middle), moved up by 0.84 eV to HSE06's gap. Yellow marks the visible range. The square is the colour of daylight after 10 µm of the crystal, with no loss to reflection.

Daylight that has passed 10 µm of the crystal has the CIELAB coordinates L* 100, a* 0, b* 0, which is colourless. With no shift it has L* 100, a* 0, b* 0, which is colourless. Daylight and the eye are the CIE's standards, D65 and the observer of 1931.

These are the most prominent peaks of the mean ε₂ between bands below 16 eV, after smoothing by 0.1 eV. The shares are those of the transitions within 0.25 eV of each, by the shells on which they start and end.

| Energy (eV) | ε₂ | Largest shares |
| --- | --- | --- |
| 6.24 | 1.88 | O p → Sn p 46%, Sn s → Sn p 19% and O p → O p 13% |
| 6.92 | 1.99 | O p → Sn p 40%, Sn s → Sn p 17% and O p → O p 13% |
| 7.30 | 2.07 | O p → Sn p 47%, Sn s → Sn p 15% and O p → O p 13% |
| 8.58 | 1.35 | O p → Sn p 57% and O p → O p 17% |

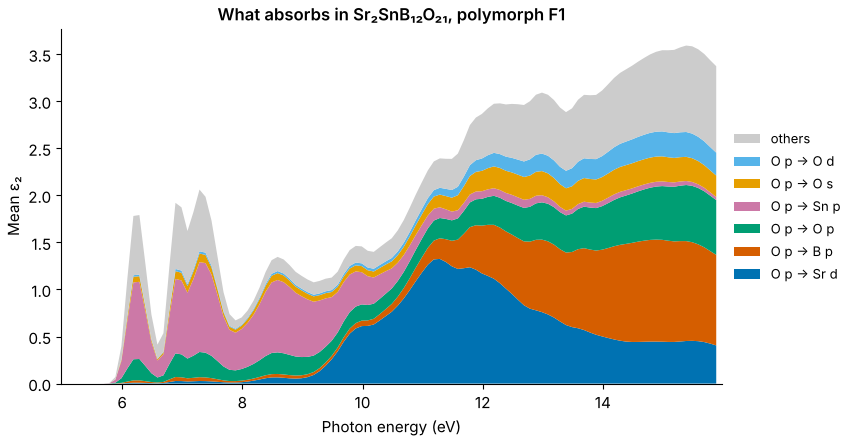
The mean ε₂, moved up by 0.84 eV to HSE06's gap, smoothed by 0.1 eV and split by the shells on which its transitions start and end. The shares are those at the coarser mesh's points, by the states' weights in the atoms' spheres.

#### Energy loss and films

A fast electron loses energy in proportion to −Im(1/ε), which peaks at a plasmon, where ε₁ passes through zero. A peak at which ε₁ stays far from zero comes from transitions between bands, and the main plasmon can lie above the range shown. Local fields, which are left out, move such peaks, and transitions above 30 eV count here only by their static part.

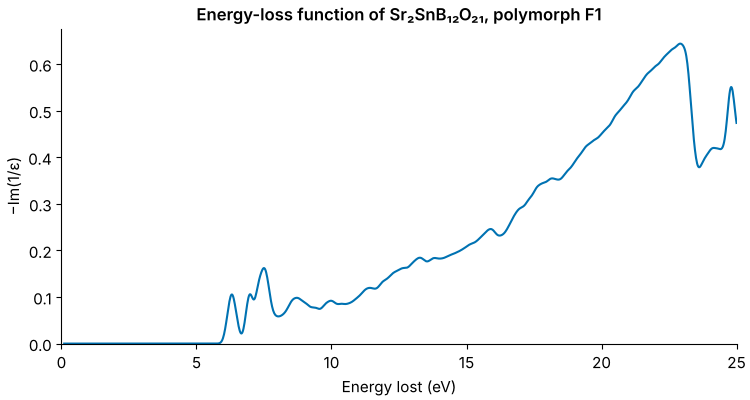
The loss function of the mean permittivity, as fast electrons would see it at small angles, moved up by 0.84 eV to HSE06's gap, smoothed by 0.1 eV.

| Peak (eV) | −Im(1/ε) | ε₁ there | ε₂ there |
| --- | --- | --- | --- |
| 6.32 | 0.11 | 2.67 | 1.60 |
| 7.50 | 0.16 | 2.56 | 1.87 |
| 22.92 | 0.64 | 0.36 | 1.45 |
| 24.80 | 0.55 | -0.21 | 1.64 |

A free-standing film of thickness d passes the share |(1 − r²) e^(iδ) / (1 − r² e^(2iδ))|² of the light, with r = (√ε − 1)/(√ε + 1) and δ = 2π √ε d/λ. The table gives it in %, for the mean permittivity.

| Wavelength (nm) | 50 nm | 200 nm | 1000 nm |
| --- | --- | --- | --- |
| 193 | 39.8 | 3.1 | 0.0 |
| 248 | 82.6 | 97.7 | 72.1 |
| 355 | 71.8 | 99.5 | 90.2 |
| 405 | 73.1 | 85.7 | 92.3 |
| 486 | 76.5 | 73.4 | 79.8 |
| 589 | 80.9 | 88.9 | 100.0 |
| 656 | 83.3 | 98.1 | 76.6 |
| 1064 | 92.1 | 78.8 | 81.6 |
| 1550 | 96.0 | 74.6 | 84.5 |
| 2500 | 98.4 | 83.0 | 76.2 |

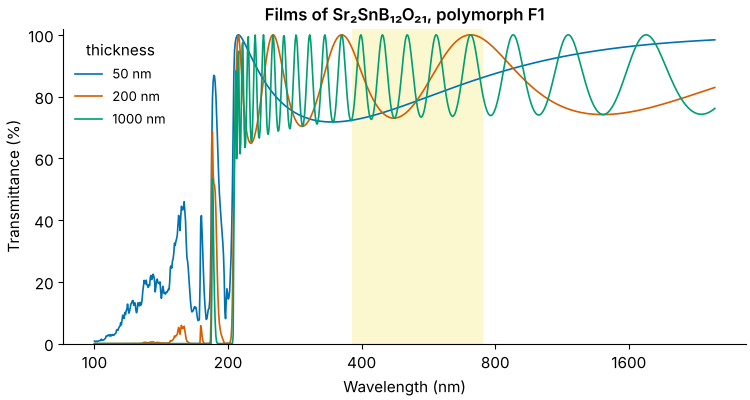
The transmittance of free-standing films of fine grains, with their interference fringes, moved up by 0.84 eV to HSE06's gap. Yellow marks the visible range.

#### Refractive index

Under the gap the principal indices are the roots of the tensor's eigenvalues, and the birefringence is the greatest less the least. The lattice's part, which lowers the index in the infrared, is left out.

| Wavelength (nm) | Least | Middle | Greatest | Mean | Birefringence |
| --- | --- | --- | --- | --- | --- |
| 248 | 1.888 | 1.893 | 1.932 | 1.904 | 0.044 |
| 355 | 1.801 | 1.804 | 1.813 | 1.806 | 0.012 |
| 405 | 1.787 | 1.788 | 1.798 | 1.791 | 0.011 |
| 486 | 1.773 | 1.774 | 1.783 | 1.777 | 0.010 |
| 589 | 1.763 | 1.764 | 1.774 | 1.767 | 0.011 |
| 656 | 1.759 | 1.761 | 1.770 | 1.763 | 0.011 |
| 1064 | 1.749 | 1.751 | 1.760 | 1.754 | 0.011 |
| 1550 | 1.746 | 1.749 | 1.757 | 1.751 | 0.012 |
| 2500 | 1.744 | 1.747 | 1.756 | 1.749 | 0.012 |
| 5000 | 1.743 | 1.746 | 1.755 | 1.748 | 0.012 |

The Abbe number is (n₅₈₉ − 1)/(n₄₈₆ − n₆₅₆) = 0.7670/0.01353 = 57. Infrared phonons and excitons, which are missing, would both lower it.

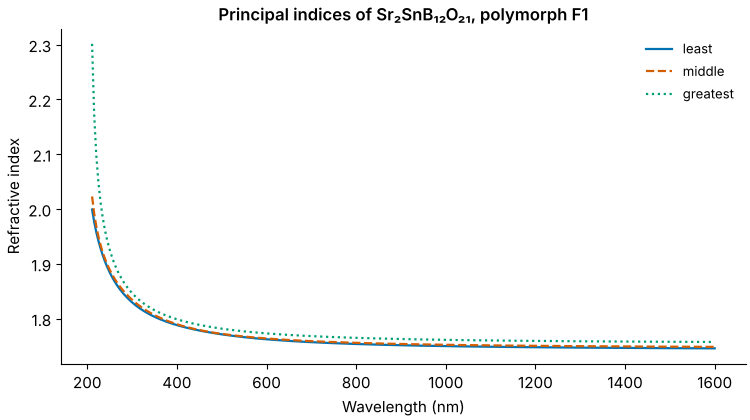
The three principal refractive indices where the crystal doesn't absorb by direct transitions, moved up by 0.84 eV to HSE06's gap. The lattice's part is left out.

Up to 4.49 eV the mean permittivity fits Sellmeier's form n² = 2.1216 + 0.9344 λ²/(λ² − 0.02289), with λ in µm, and misses by 4.4e-04 as a root mean square. From it come the group index, n − λ dn/dλ, and the dispersion of the group velocity, λ³/(2πc²) d²n/dλ². The lattice's part, which turns the dispersion negative in the infrared, is left out.

| Wavelength (nm) | Index | Group index | Dispersion (fs²/mm) |
| --- | --- | --- | --- |
| 355 | 1.806 | 1.947 | 336 |
| 405 | 1.791 | 1.889 | 253 |
| 486 | 1.777 | 1.839 | 183 |
| 589 | 1.767 | 1.807 | 136 |
| 656 | 1.763 | 1.795 | 117 |
| 1064 | 1.754 | 1.765 | 65 |
| 1550 | 1.751 | 1.756 | 43 |
| 2500 | 1.749 | 1.751 | 26 |

#### Excitons

The gap is indirect, so this is the exciton between the two band edges, and not the one that light makes directly. The band structure's run gave the edges' curvatures along x, y and z, as inverse masses in units of the free electron's: 0.231, 0.194, 0.052 for holes and 0.714, 1.097, 0.005 for electrons. Their means are 0.159 and 0.605, so the reduced mass is μ = 1/(0.159 + 0.605) = 1.308. With the electronic permittivity ε = 3.06, the hydrogen model binds an exciton by 13.606 eV × μ/ε² = 1907 meV, at a radius of 0.529 Å × ε/μ = 1.2 Å. That radius is under 8 Å, the least at which the model is trusted here, so the number only says that the exciton is tightly bound.

#### Error bars

Each value was found again from the coarser mesh's spectrum, and with the gap raised by its own error bar. Its error bar is the root of the sum of the two changes' squares. That covers the sampling of the Brillouin zone alone. The last column has each value with r²SCAN+rVV10's own gap, and so shows how much it hangs on the functional. Neither covers excitons, local fields or the lattice's motion.

|  | Finer mesh | Coarser mesh | Gap raised by its error bar | ± | With no shift |
| --- | --- | --- | --- | --- | --- |
| Mean electronic permittivity after the shift | 3.056 | 3.055 | 3.055 | 0.001 | 3.198 |
| Least principal permittivity | 3.038 | 3.038 | 3.037 | 0.001 | 3.183 |
| Greatest principal permittivity | 3.080 | 3.079 | 3.079 | 0.001 | 3.223 |
| Mean index at 589 nm | 1.7670 | 1.7668 | 1.7667 | 0.0004 | 1.8135 |
| Birefringence at 589 nm without local fields | 0.0107 | 0.0107 | 0.0107 | 0.0000 | 0.0108 |
| Abbe number | 56.7 | 56.8 | 56.8 | 0.1 | 44.2 |
| Energy at which absorption first reaches 1 per µm (eV) | 6.021 | 6.001 | 6.026 | 0.021 | 5.186 |
| Absorption 0.5 eV above the least direct gap (1/µm) | 13.08 | 11.51 | 13.06 | 1.57 | 11.29 |
| Absorption 1 eV above the least direct gap (1/µm) | 39.46 | 42.75 | 39.75 | 3.30 | 34.47 |
| Reflectance at 589 nm (%) | 7.68 | 7.68 | 7.68 | 0.01 | 8.36 |

The error bar of HSE06's gaps is the 0.0063 eV between its two meshes, and covers the mesh alone.

#### Limits

The least gap is 0.07 eV under the least direct one, and absorption between the two, which needs a phonon, is left out.

The shift rests on HSE06. Another hybrid can give another gap, which the error bars don't cover.

The exciton's radius is too small for the hydrogen model, so its binding is only a rough size.

Local fields differ between the axes, so they can change the birefringence by far more than its error bar here. A self-consistent response to a field includes them, and this spectrum doesn't.



Further known sources of error: the limited number of empty bands.

## Carrier masses, polarons and mobility of Sr2SnB12O21 (F1)

The bands are VASP's, in r²SCAN, with a Hubbard U where the polymorph has one.

The values are those of state F1-1, which stands for the polymorph.

### The bands

The cell, in Å, is the one relaxed in r²SCAN+rVV10, with 36 atoms. Tensors below are in its Cartesian frame, directions in square brackets are the nearest short multiples of its vectors, within 8°, and k-points are fractions of its reciprocal vectors.

```
    6.1284    -0.0013     0.0000
    0.0995     6.1772    -0.0027
    2.7503     1.6856     8.0043
```

The density was found in r²SCAN with spin–orbit coupling, in VASP, with plane waves to 500 eV on a 5×4×3 mesh. rVV10, which serves the forces, is left out.

VASP printed these iterations, with the energy, its change and the residuals:

```
       N       E                     dE             d eps       ncg     rms          rms(c)
DAV:   1    -0.374326862723E+03   -0.37433E+03   -0.69036E+00 54063   0.320E+01    0.132E+01
DAV:   2    -0.374367232083E+03   -0.40369E-01   -0.86870E-01 59067   0.581E+00    0.112E+01
DAV:   3    -0.374446177444E+03   -0.78945E-01   -0.15826E+00 61497   0.189E+01    0.666E+00
DAV:   4    -0.374341010132E+03    0.10517E+00   -0.25452E-01 59139   0.629E+00    0.138E+00
DAV:   5    -0.374340832994E+03    0.17714E-03   -0.16035E-02 47502   0.594E-01    0.241E+00
DAV:   6    -0.374320169248E+03    0.20664E-01   -0.11593E-01 60750   0.473E+00    0.207E-01
DAV:   7    -0.374320691394E+03   -0.52215E-03   -0.82323E-03 53775   0.571E-01    0.113E-01
DAV:   8    -0.374320639247E+03    0.52147E-04   -0.40676E-04 39789   0.236E-01    0.977E-02
DAV:   9    -0.374320595370E+03    0.43877E-04   -0.15655E-04 28404   0.215E-01    0.409E-02
DAV:  10    -0.374320579486E+03    0.15884E-04   -0.13624E-04 27198   0.201E-01    0.390E-02
DAV:  11    -0.374320581113E+03   -0.16269E-05   -0.12912E-04 27351   0.125E-01    0.110E-02
DAV:  12    -0.374320585513E+03   -0.44002E-05   -0.38552E-05 22887   0.102E-01
   1 F= -.37432059E+03 E0= -.37432059E+03  d E =-.129340E-37  mag=     0.0000    -0.0000     0.0000
```

Transport needs the bands' slopes within a few kT of each edge, which a uniform mesh smooths over where a valley is narrow. So the levels were found on an 8×8×6 mesh, and its spacing was then halved, up to three times, wherever a band bends sharply near an edge. That gave 269 distinct k-points, 196 of them on the uniform mesh. 6 valence and 4 conduction bands come within 1.2 eV of the edges, and BoltzTraP2 fitted each by a Fourier series that reaches 89 Å in real space.

These are the levels in eV that VASP returned at the 160 k-points that come nearest to either edge, with the nearest first. V1 is the highest valence level and C1 the lowest conduction level.

| k | V3 | V2 | V1 | C1 | C2 | C3 |
| --- | --- | --- | --- | --- | --- | --- |
| (0.5, 0.5, 0.5) | 3.9972 | 5.0438 | 5.0438 | 10.2560 | 10.2560 | 10.9867 |
| (0, 0.5, 0.417) | 4.0231 | 4.9819 | 4.9828 | 10.0710 | 10.0766 | 10.9921 |
| (0, 0.5, 0.333) | 4.0339 | 4.9696 | 4.9711 | 10.0712 | 10.0806 | 11.0220 |
| (0.062, 0.5, 0.417) | 4.0131 | 4.9809 | 4.9820 | 10.0724 | 10.0918 | 10.9911 |
| (0.062, 0.5, 0.333) | 4.0208 | 4.9673 | 4.9689 | 10.0725 | 10.0946 | 11.0253 |
| (0, 0.5, 0.5) | 4.0169 | 4.9869 | 4.9869 | 10.0730 | 10.0730 | 10.9845 |
| (0, 0.5, 0.25) | 4.0421 | 4.9536 | 4.9553 | 10.0732 | 10.0837 | 11.0665 |
| (0.062, 0.5, 0.25) | 4.0282 | 4.9512 | 4.9529 | 10.0750 | 10.0973 | 11.0704 |
| (0.062, 0.5, 0.5) | 4.0122 | 4.9877 | 4.9884 | 10.0750 | 10.0898 | 10.9765 |
| (0.5, 0.5, 0.333) | 3.9922 | 5.0360 | 5.0368 | 10.2657 | 10.2733 | 10.9899 |
| (0, 0.5, 0.167) | 4.0460 | 4.9383 | 4.9397 | 10.0765 | 10.0853 | 11.1139 |
| (0.062, 0.5, 0.167) | 4.0329 | 4.9371 | 4.9383 | 10.0791 | 10.0993 | 11.1142 |
| (0.062, 0.5, −0.417) | 4.0229 | 4.9856 | 4.9866 | 10.0792 | 10.0897 | 10.9847 |
| (0, 0.5, 0.083) | 4.0464 | 4.9275 | 4.9284 | 10.0800 | 10.0850 | 11.1513 |
| (0.375, 0.5, 0.5) | 3.9911 | 5.0317 | 5.0328 | 10.2228 | 10.2613 | 10.9643 |
| (0.5, 0.375, 0.5) | 3.9826 | 5.0316 | 5.0321 | 10.2649 | 10.2764 | 10.9876 |
| (0.375, 0.375, 0.5) | 3.9761 | 5.0311 | 5.0318 | 10.2401 | 10.2763 | 10.9802 |
| (0, 0.5, 0) | 4.0461 | 4.9241 | 4.9241 | 10.0831 | 10.0831 | 11.1685 |
| (0, 0.438, 0.417) | 4.0068 | 4.9785 | 4.9800 | 10.0832 | 10.0955 | 10.9903 |
| (0.062, 0.5, −0.333) | 4.0356 | 4.9754 | 4.9770 | 10.0833 | 10.0919 | 11.0122 |
| (0.375, 0.5, −0.333) | 3.9983 | 5.0283 | 5.0298 | 10.2418 | 10.2734 | 10.9658 |
| (0, 0.438, 0.333) | 4.0106 | 4.9679 | 4.9699 | 10.0837 | 10.1001 | 11.0177 |
| (0.062, 0.5, 0.083) | 4.0365 | 4.9284 | 4.9291 | 10.0837 | 10.1002 | 11.1448 |
| (0, 0.438, 0.5) | 4.0146 | 4.9800 | 4.9813 | 10.0843 | 10.0918 | 10.9846 |
| (0.375, 0.375, −0.333) | 3.9851 | 5.0263 | 5.0277 | 10.2608 | 10.2871 | 10.9832 |
| (0.5, 0.375, −0.333) | 3.9784 | 5.0272 | 5.0277 | 10.2779 | 10.2930 | 10.9888 |
| (0, 0.438, 0.25) | 4.0181 | 4.9516 | 4.9539 | 10.0857 | 10.1040 | 11.0602 |
| (0.062, 0.438, 0.333) | 4.0005 | 4.9669 | 4.9686 | 10.0859 | 10.1129 | 11.0224 |
| (0.062, 0.438, 0.417) | 3.9995 | 4.9799 | 4.9811 | 10.0859 | 10.1092 | 10.9897 |
| (0, 0.438, −0.417) | 4.0282 | 4.9720 | 4.9736 | 10.0860 | 10.0911 | 10.9985 |
| (0.062, 0.5, −0.25) | 4.0442 | 4.9604 | 4.9623 | 10.0866 | 10.0952 | 11.0531 |
| (0.062, 0.5, 0) | 4.0404 | 4.9269 | 4.9276 | 10.0875 | 10.1001 | 11.1530 |
| (0, 0.438, −0.333) | 4.0400 | 4.9570 | 4.9591 | 10.0876 | 10.0935 | 11.0310 |
| (0.062, −0.438, 0.417) | 4.0151 | 4.9684 | 4.9705 | 10.0876 | 10.1052 | 10.9975 |
| (0.5, 0.375, 0.333) | 3.9755 | 5.0241 | 5.0252 | 10.2769 | 10.2890 | 11.0004 |
| (0.062, 0.438, 0.25) | 4.0080 | 4.9496 | 4.9515 | 10.0882 | 10.1161 | 11.0673 |
| (0.062, −0.438, 0.333) | 4.0233 | 4.9530 | 4.9554 | 10.0883 | 10.1076 | 11.0325 |
| (0.062, 0.438, 0.5) | 4.0124 | 4.9844 | 4.9851 | 10.0884 | 10.1063 | 10.9778 |
| (0, 0.438, 0.167) | 4.0241 | 4.9343 | 4.9367 | 10.0887 | 10.1060 | 11.1067 |
| (0.062, 0.5, −0.167) | 4.0468 | 4.9448 | 4.9466 | 10.0889 | 10.0977 | 11.0986 |
| (0.062, 0.5, −0.083) | 4.0447 | 4.9327 | 4.9340 | 10.0894 | 10.0993 | 11.1361 |
| (0.062, −0.438, 0.5) | 4.0068 | 4.9784 | 4.9803 | 10.0894 | 10.1043 | 10.9807 |
| (0, 0.438, −0.25) | 4.0459 | 4.9397 | 4.9420 | 10.0901 | 10.0965 | 11.0763 |
| (0.5, 0.5, 0.167) | 3.9790 | 5.0222 | 5.0230 | 10.2918 | 10.2997 | 11.0040 |
| (0.062, −0.438, 0.25) | 4.0276 | 4.9367 | 4.9392 | 10.0912 | 10.1105 | 11.0763 |
| (0.125, 0.5, 0.417) | 3.9932 | 4.9832 | 4.9846 | 10.0912 | 10.1238 | 10.9892 |
| (0.125, 0.5, 0.333) | 3.9966 | 4.9695 | 4.9711 | 10.0916 | 10.1262 | 11.0240 |
| (0, 0.438, 0.083) | 4.0292 | 4.9208 | 4.9229 | 10.0917 | 10.1059 | 11.1445 |
| (0.062, 0.438, 0.167) | 4.0160 | 4.9329 | 4.9346 | 10.0921 | 10.1181 | 11.1128 |
| (0.062, −0.438, −0.417) | 4.0049 | 4.9799 | 4.9818 | 10.0926 | 10.1060 | 10.9853 |
| (0, 0.438, −0.167) | 4.0457 | 4.9248 | 4.9270 | 10.0931 | 10.0988 | 11.1220 |
| (0.375, 0.5, 0.333) | 3.9749 | 5.0188 | 5.0197 | 10.2271 | 10.2718 | 10.9871 |
| (0, 0.438, 0) | 4.0347 | 4.9142 | 4.9160 | 10.0940 | 10.1040 | 11.1625 |
| (0.125, 0.5, 0.5) | 3.9991 | 4.9913 | 4.9925 | 10.0942 | 10.1228 | 10.9705 |
| (0, 0.438, −0.083) | 4.0410 | 4.9156 | 4.9175 | 10.0947 | 10.1012 | 11.1543 |
| (0.125, 0.5, 0.25) | 4.0024 | 4.9543 | 4.9559 | 10.0950 | 10.1294 | 11.0655 |
| (0.062, −0.438, 0.167) | 4.0280 | 4.9238 | 4.9262 | 10.0954 | 10.1131 | 11.1166 |
| (0.5, 0.375, −0.167) | 3.9632 | 5.0166 | 5.0172 | 10.3045 | 10.3195 | 11.0038 |
| (0.062, 0.438, 0.083) | 4.0243 | 4.9212 | 4.9225 | 10.0964 | 10.1186 | 11.1469 |
| (0.375, 0.375, 0.333) | 3.9595 | 5.0156 | 5.0165 | 10.2422 | 10.2867 | 11.0092 |
| (0.5, 0.5, 0) | 3.9682 | 5.0162 | 5.0162 | 10.3085 | 10.3085 | 11.0140 |
| (0.062, 0.438, −0.333) | 4.0445 | 4.9655 | 4.9673 | 10.0977 | 10.1061 | 11.0222 |
| (0.375, 0.5, −0.167) | 3.9888 | 5.0131 | 5.0146 | 10.2645 | 10.2953 | 10.9902 |
| (0.062, −0.438, −0.25) | 4.0182 | 4.9582 | 4.9609 | 10.0991 | 10.1145 | 11.0460 |
| (0.5, 0.375, 0.167) | 3.9620 | 5.0130 | 5.0140 | 10.3045 | 10.3145 | 11.0192 |
| (0.5, 0, 0) | 3.9670 | 5.0139 | 5.0139 | 10.3530 | 10.3530 | 11.1227 |
| (0.062, −0.438, 0.083) | 4.0260 | 4.9174 | 4.9196 | 10.0995 | 10.1154 | 11.1420 |
| (0.125, 0.5, −0.417) | 4.0146 | 4.9916 | 4.9929 | 10.0996 | 10.1238 | 10.9724 |
| (0.125, 0.5, 0.167) | 4.0085 | 4.9420 | 4.9432 | 10.1004 | 10.1324 | 11.1026 |
| (0.062, 0.438, 0) | 4.0341 | 4.9169 | 4.9182 | 10.1004 | 10.1175 | 11.1602 |
| (0.375, 0.25, −0.333) | 3.9407 | 5.0091 | 5.0109 | 10.3044 | 10.3229 | 11.0288 |
| (0.375, 0.25, 0.5) | 3.9400 | 5.0092 | 5.0104 | 10.2818 | 10.3114 | 11.0177 |
| (0.5, 0.375, 0) | 3.9519 | 5.0099 | 5.0104 | 10.3196 | 10.3279 | 11.0220 |
| (0.062, −0.438, −0.083) | 4.0235 | 4.9275 | 4.9300 | 10.1030 | 10.1181 | 11.1256 |
| (0.062, 0.438, −0.167) | 4.0504 | 4.9323 | 4.9343 | 10.1034 | 10.1121 | 11.1147 |
| (0.25, 0.5, 0.5) | 3.9806 | 5.0080 | 5.0096 | 10.1619 | 10.2093 | 10.9613 |
| (0.375, −0.375, −0.333) | 3.9767 | 5.0079 | 5.0096 | 10.2678 | 10.3041 | 10.9746 |
| (0.5, 0.125, 0) | 3.9553 | 5.0084 | 5.0093 | 10.3504 | 10.3614 | 11.0982 |
| (0.5, 0.25, 0.5) | 3.9443 | 5.0084 | 5.0091 | 10.2849 | 10.3021 | 11.0092 |
| (0.125, 0.438, 0.417) | 3.9828 | 4.9846 | 4.9855 | 10.1041 | 10.1395 | 10.9889 |
| (0.375, 0.375, −0.167) | 3.9739 | 5.0071 | 5.0089 | 10.2827 | 10.3081 | 11.0182 |
| (0.125, 0.438, 0.333) | 3.9803 | 4.9707 | 4.9720 | 10.1043 | 10.1426 | 11.0234 |
| (0.5, 0.25, −0.333) | 3.9388 | 5.0080 | 5.0088 | 10.3004 | 10.3200 | 11.0086 |
| (0.5, 0, 0.167) | 3.9583 | 5.0079 | 5.0080 | 10.3306 | 10.3466 | 11.0981 |
| (0.25, 0.5, −0.333) | 4.0061 | 5.0058 | 5.0077 | 10.1784 | 10.2181 | 10.9664 |
| (0.25, 0.375, 0.5) | 3.9690 | 5.0067 | 5.0075 | 10.1972 | 10.2439 | 10.9760 |
| (0.125, −0.438, 0.417) | 3.9912 | 4.9690 | 4.9715 | 10.1057 | 10.1365 | 10.9948 |
| (0.125, 0.5, −0.333) | 4.0286 | 4.9838 | 4.9856 | 10.1059 | 10.1267 | 10.9942 |
| (0.5, 0.25, 0.333) | 3.9411 | 5.0061 | 5.0072 | 10.2945 | 10.3156 | 11.0240 |
| (0.125, 0.5, 0.083) | 4.0157 | 4.9355 | 4.9365 | 10.1064 | 10.1349 | 11.1250 |
| (0.5, 0.25, −0.167) | 3.9322 | 5.0056 | 5.0066 | 10.3283 | 10.3480 | 11.0290 |
| (0.125, −0.438, 0.333) | 3.9944 | 4.9544 | 4.9570 | 10.1066 | 10.1389 | 11.0285 |
| (0.375, −0.375, 0.5) | 3.9703 | 5.0051 | 5.0065 | 10.2499 | 10.2920 | 10.9657 |
| (0.125, 0.438, 0.5) | 4.0017 | 4.9913 | 4.9917 | 10.1070 | 10.1376 | 10.9719 |
| (0.5, 0.125, 0.167) | 3.9444 | 5.0052 | 5.0060 | 10.3288 | 10.3494 | 11.0833 |
| (0.125, 0.438, 0.25) | 3.9875 | 4.9536 | 4.9549 | 10.1075 | 10.1460 | 11.0666 |
| (0.5, 0.125, −0.167) | 3.9497 | 5.0044 | 5.0053 | 10.3354 | 10.3529 | 11.0731 |
| (0.125, −0.438, 0.5) | 3.9906 | 4.9799 | 4.9822 | 10.1081 | 10.1361 | 10.9753 |
| (0.5, 0.25, 0.167) | 3.9388 | 5.0036 | 5.0048 | 10.3231 | 10.3423 | 11.0480 |
| (0.5, 0.25, 0) | 3.9363 | 5.0035 | 5.0046 | 10.3421 | 10.3560 | 11.0548 |
| (0.375, 0.5, 0.167) | 3.9581 | 5.0034 | 5.0042 | 10.2492 | 10.2938 | 11.0114 |
| (0.375, −0.375, −0.167) | 3.9701 | 5.0017 | 5.0034 | 10.2912 | 10.3288 | 10.9944 |
| (0.125, −0.438, 0.25) | 3.9970 | 4.9400 | 4.9426 | 10.1105 | 10.1425 | 11.0671 |
| (0.375, 0.5, 0) | 3.9635 | 5.0012 | 5.0023 | 10.2676 | 10.3053 | 11.0132 |
| (0.125, 0.5, 0) | 4.0241 | 4.9360 | 4.9372 | 10.1114 | 10.1361 | 11.1265 |
| (0.188, 0.5, −0.417) | 4.0030 | 4.9997 | 5.0014 | 10.1320 | 10.1679 | 10.9629 |
| (0.188, 0.438, 0.5) | 3.9876 | 5.0007 | 5.0013 | 10.1367 | 10.1779 | 10.9678 |
| (0.125, 0.438, 0.167) | 3.9971 | 4.9384 | 4.9394 | 10.1126 | 10.1488 | 11.1071 |
| (0.125, −0.438, −0.417) | 3.9958 | 4.9836 | 4.9859 | 10.1132 | 10.1381 | 10.9752 |
| (0.188, 0.5, 0.5) | 3.9850 | 4.9981 | 4.9997 | 10.1256 | 10.1658 | 10.9654 |
| (0.25, 0.375, −0.333) | 4.0025 | 4.9977 | 4.9995 | 10.2135 | 10.2503 | 10.9896 |
| (0.125, 0.5, −0.167) | 4.0376 | 4.9559 | 4.9579 | 10.1140 | 10.1340 | 11.0710 |
| (0.5, 0.125, 0.333) | 3.9196 | 4.9974 | 4.9982 | 10.2996 | 10.3207 | 11.0569 |
| (0.5, 0.125, −0.333) | 3.9205 | 4.9969 | 4.9977 | 10.3063 | 10.3231 | 11.0469 |
| (0.125, −0.438, 0.167) | 3.9988 | 4.9299 | 4.9324 | 10.1161 | 10.1463 | 11.0999 |
| (0.375, 0.375, 0.167) | 3.9412 | 4.9960 | 4.9970 | 10.2635 | 10.3075 | 11.0426 |
| (0.375, 0.25, −0.167) | 3.9267 | 4.9944 | 4.9968 | 10.3255 | 10.3465 | 11.0707 |
| (0.375, −0.375, 0.333) | 3.9547 | 4.9956 | 4.9966 | 10.2558 | 10.3051 | 10.9754 |
| (0.375, 0.25, 0.333) | 3.9347 | 4.9945 | 4.9959 | 10.2807 | 10.3238 | 11.0425 |
| (0.5, 0, 0.333) | 3.9207 | 4.9958 | 4.9959 | 10.3012 | 10.3167 | 11.0702 |
| (0.375, 0.125, −0.333) | 3.9077 | 4.9926 | 4.9949 | 10.3347 | 10.3531 | 11.0714 |
| (0.125, 0.438, 0.083) | 4.0086 | 4.9288 | 4.9295 | 10.1183 | 10.1505 | 11.1341 |
| (0.375, −0.375, 0) | 3.9459 | 4.9930 | 4.9943 | 10.2961 | 10.3412 | 11.0027 |
| (0.5, 0.125, 0.5) | 3.9043 | 4.9933 | 4.9939 | 10.2913 | 10.3037 | 11.0458 |
| (0.375, 0.375, 0) | 3.9442 | 4.9922 | 4.9936 | 10.2834 | 10.3181 | 11.0487 |
| (0.188, −0.438, −0.417) | 3.9861 | 4.9899 | 4.9923 | 10.1447 | 10.1811 | 10.9662 |
| (0.375, 0.125, −0.167) | 3.9283 | 4.9887 | 4.9916 | 10.3581 | 10.3791 | 11.1152 |
| (0.188, 0.5, 0.417) | 3.9708 | 4.9897 | 4.9913 | 10.1226 | 10.1663 | 10.9851 |
| (0.375, −0.375, 0.167) | 3.9383 | 4.9897 | 4.9906 | 10.2785 | 10.3297 | 10.9927 |
| (0.25, 0.5, 0.333) | 3.9544 | 4.9888 | 4.9904 | 10.1617 | 10.2139 | 11.0048 |
| (0, 0.375, 0.5) | 4.0012 | 4.9620 | 4.9644 | 10.1235 | 10.1379 | 10.9904 |
| (0.5, 0, 0.5) | 3.8829 | 4.9896 | 4.9896 | 10.2937 | 10.2937 | 11.0669 |
| (0.188, 0.5, 0.333) | 3.9670 | 4.9768 | 4.9785 | 10.1238 | 10.1691 | 11.0167 |
| (0.375, 0, −0.167) | 3.9490 | 4.9859 | 4.9891 | 10.3713 | 10.4007 | 11.1210 |
| (0, 0.375, 0.333) | 3.9787 | 4.9519 | 4.9550 | 10.1244 | 10.1476 | 11.0199 |
| (0.375, −0.25, −0.167) | 3.9474 | 4.9858 | 4.9880 | 10.3393 | 10.3830 | 11.0293 |
| (0.25, 0.5, −0.167) | 4.0053 | 4.9854 | 4.9876 | 10.1935 | 10.2316 | 11.0151 |
| (0.25, −0.375, −0.333) | 3.9710 | 4.9837 | 4.9864 | 10.2197 | 10.2638 | 10.9780 |
| (0.25, 0.375, 0.333) | 3.9335 | 4.9850 | 4.9860 | 10.1957 | 10.2507 | 11.0220 |
| (0.375, −0.25, −0.333) | 3.9405 | 4.9834 | 4.9853 | 10.3134 | 10.3558 | 11.0073 |
| (0.375, 0.125, 0.5) | 3.9153 | 4.9832 | 4.9852 | 10.3128 | 10.3374 | 11.0595 |
| (0, 0.375, −0.333) | 4.0268 | 4.9327 | 4.9358 | 10.1280 | 10.1387 | 11.0416 |
| (0.375, −0.125, −0.167) | 3.9504 | 4.9818 | 4.9848 | 10.3684 | 10.4093 | 11.0835 |
| (0.188, 0.5, 0.25) | 3.9703 | 4.9634 | 4.9649 | 10.1286 | 10.1735 | 11.0518 |
| (0.375, 0, −0.333) | 3.9203 | 4.9807 | 4.9834 | 10.3438 | 10.3742 | 11.0812 |
| (0, 0.375, 0.167) | 3.9855 | 4.9134 | 4.9170 | 10.1301 | 10.1557 | 11.1056 |
| (0.375, 0.25, 0) | 3.9170 | 4.9800 | 4.9822 | 10.3227 | 10.3577 | 11.0930 |
| (0.375, 0.25, 0.167) | 3.9249 | 4.9801 | 4.9817 | 10.3004 | 10.3464 | 11.0778 |
| (0.125, 0.375, 0.5) | 3.9929 | 4.9792 | 4.9805 | 10.1448 | 10.1771 | 10.9800 |
| (0.188, 0.438, 0.333) | 3.9560 | 4.9793 | 4.9804 | 10.1345 | 10.1824 | 11.0196 |
| (0, 0.375, −0.167) | 4.0251 | 4.8966 | 4.9001 | 10.1337 | 10.1465 | 11.1284 |
| (0.375, 0.125, 0) | 3.9414 | 4.9759 | 4.9789 | 10.3553 | 10.3907 | 11.1277 |
| (0, 0.375, 0) | 4.0029 | 4.8874 | 4.8908 | 10.1345 | 10.1543 | 11.1612 |
| (0.375, −0.25, 0) | 3.9429 | 4.9766 | 4.9786 | 10.3469 | 10.3988 | 11.0277 |
| (0.188, 0.5, 0.167) | 3.9779 | 4.9530 | 4.9543 | 10.1356 | 10.1782 | 11.0808 |
| (0.188, −0.438, 0.417) | 3.9638 | 4.9747 | 4.9773 | 10.1362 | 10.1786 | 10.9885 |
| (0.375, −0.125, −0.333) | 3.9308 | 4.9748 | 4.9771 | 10.3400 | 10.3815 | 11.0533 |
| (0.375, 0, 0) | 3.9698 | 4.9731 | 4.9766 | 10.3744 | 10.4130 | 11.1271 |
| (0.25, 0.25, 0.5) | 3.9194 | 4.9742 | 4.9763 | 10.2830 | 10.3228 | 11.0182 |
| (0.25, −0.375, 0.5) | 3.9513 | 4.9737 | 4.9763 | 10.2043 | 10.2530 | 10.9714 |

BoltzTraP2 returned 5.0438 eV for the valence band's top and 10.0694 eV for the conduction band's bottom. Their difference is a gap of 5.026 eV, against 5.076 eV in the run that relaxed the cell, which had rVV10 and other settings, and no spin–orbit coupling. A semilocal gap is too narrow, and a hybrid functional widens it by mixing in exact exchange. In separate runs in our DFT code, the dielectric-dependent hybrid of r²SCAN made this state's gap 2.246 eV wider than r²SCAN did, so for transport the two sides were moved that much further apart. That matters only for carriers that heat excites across it, and leaves the masses as they are.

A series can swing between its points, so 40 further k-points beside the edges were calculated and kept out of the fit:

| k | V1 calculated | V1 fitted | C1 calculated | C1 fitted |
| --- | --- | --- | --- | --- |
| (−0.004, −0.495, 0.012) | 4.9241 | 4.9241 | 10.0830 | 10.0831 |
| (0.02, 0.486, 0.009) | 4.9239 | 4.9240 | 10.0822 | 10.0836 |
| (0.012, −0.465, −0.032) | 4.9234 | 4.9234 | 10.0853 | 10.0855 |
| (0.051, 0.472, −0.059) | 4.9269 | 4.9270 | 10.0893 | 10.0894 |
| (−0.004, −0.495, 0.178) | 4.9415 | 4.9415 | 10.0768 | 10.0767 |
| (0.02, 0.486, 0.175) | 4.9408 | 4.9408 | 10.0750 | 10.0752 |
| (0.012, −0.465, 0.135) | 4.9292 | 4.9292 | 10.0830 | 10.0832 |
| (0.051, 0.472, 0.108) | 4.9301 | 4.9301 | 10.0824 | 10.0825 |
| (−0.004, −0.495, 0.345) | 4.9729 | 4.9728 | 10.0718 | 10.0717 |
| (0.02, 0.486, 0.342) | 4.9724 | 4.9725 | 10.0698 | 10.0700 |
| (0.012, −0.465, 0.301) | 4.9588 | 4.9588 | 10.0765 | 10.0769 |
| (0.051, 0.472, 0.274) | 4.9591 | 4.9592 | 10.0747 | 10.0747 |
| (−0.004, −0.495, −0.488) | 4.9868 | 4.9868 | 10.0722 | 10.0729 |
| (0.02, 0.486, −0.491) | 4.9868 | 4.9869 | 10.0724 | 10.0736 |
| (0.012, −0.465, 0.468) | 4.9834 | 4.9834 | 10.0758 | 10.0759 |
| (0.051, 0.472, 0.441) | 4.9852 | 4.9852 | 10.0738 | 10.0739 |
| (0.121, −0.495, 0.345) | 4.9723 | 4.9723 | 10.0900 | 10.0900 |
| (0.145, 0.486, 0.342) | 4.9759 | 4.9758 | 10.1008 | 10.1008 |
| (0.137, −0.465, 0.301) | 4.9601 | 4.9601 | 10.1034 | 10.1033 |
| (0.176, 0.472, 0.274) | 4.9686 | 4.9685 | 10.1220 | 10.1220 |
| (0.371, 0.38, −0.488) | 5.0323 | 5.0324 | 10.2384 | 10.2384 |
| (0.395, 0.361, −0.491) | 5.0324 | 5.0324 | 10.2495 | 10.2497 |
| (0.387, 0.41, 0.468) | 5.0347 | 5.0348 | 10.2335 | 10.2342 |
| (0.426, 0.347, 0.441) | 5.0289 | 5.0289 | 10.2573 | 10.2584 |
| (0.371, −0.495, −0.488) | 5.0319 | 5.0320 | 10.2224 | 10.2222 |
| (0.395, 0.486, −0.491) | 5.0372 | 5.0372 | 10.2299 | 10.2309 |
| (0.387, −0.465, 0.468) | 5.0287 | 5.0286 | 10.2293 | 10.2303 |
| (0.426, 0.472, 0.441) | 5.0388 | 5.0386 | 10.2385 | 10.2421 |
| (0.496, 0.38, −0.488) | 5.0335 | 5.0335 | 10.2641 | 10.2640 |
| (−0.48, 0.361, −0.491) | 5.0267 | 5.0268 | 10.2670 | 10.2678 |
| (−0.488, 0.41, 0.468) | 5.0361 | 5.0359 | 10.2604 | 10.2611 |
| (−0.449, 0.347, 0.441) | 5.0180 | 5.0179 | 10.2715 | 10.2723 |
| (0.496, −0.495, 0.345) | 5.0376 | 5.0376 | 10.2635 | 10.2640 |
| (−0.48, 0.486, 0.342) | 5.0374 | 5.0374 | 10.2678 | 10.2653 |
| (−0.488, −0.465, 0.301) | 5.0346 | 5.0346 | 10.2728 | 10.2714 |
| (−0.449, 0.472, 0.274) | 5.0303 | 5.0303 | 10.2744 | 10.2736 |
| (0.496, −0.495, −0.488) | 5.0438 | 5.0437 | 10.2557 | 10.2560 |
| (−0.48, 0.486, −0.491) | 5.0431 | 5.0430 | 10.2522 | 10.2551 |
| (−0.488, −0.465, 0.468) | 5.0431 | 5.0430 | 10.2556 | 10.2562 |
| (−0.449, 0.472, 0.441) | 5.0397 | 5.0396 | 10.2505 | 10.2527 |

Over all the bands, weighted by how near each level is to its edge, the root mean square miss is 0.5 meV. The series overshoots the calculated edges by 2 meV at most.

### Valleys and band edges

A valley is a minimum of a band's distance from the gap. Minima with a barrier of under 15 meV between them count as one valley, which is placed at a point of symmetry if it holds one, and its depth is that of its lowest point. These lie within 0.3 eV of their edge. Copies are those that symmetry makes, less any that are joined in that way, and more copies or bands hold more carriers at the same energy. Each band here holds one electron to a cell, since the two spins are counted apart.

| Carriers | k | Depth (eV) | Copies | Bands |
| --- | --- | --- | --- | --- |
| holes | (0.5, 0.5, 0.5) | 0.000 | 1 | 2 |
| electrons | (0, 0.5, 0.5) | 0.000 | 1 | 2 |

The highest valence band is 0.40 eV wide among the calculated points, and the lowest conduction band 0.43 eV.

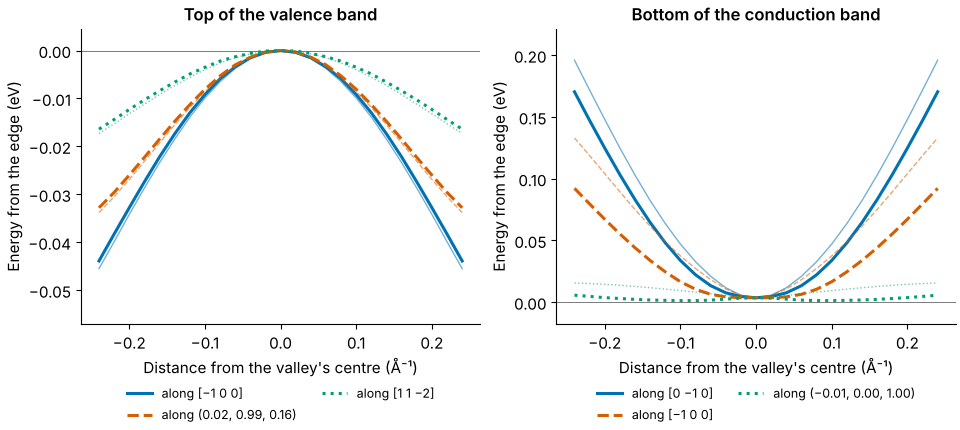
The interpolated bands of Sr2SnB12O21 (F1) near each edge, in r²SCAN with spin–orbit coupling, along the three principal axes of that side's conductivity. Thick lines are the band at the edge, and thin ones any of the next three that come into view. The two panels have their own scales.

The band at the holes' edge, in eV from that edge, through k = (0.5, 0.5, 0.5):

| Distance (Å⁻¹) | Along [−1 0 0] | Along (0.02, 0.99, 0.16) | Along [1 1 −2] |
| --- | --- | --- | --- |
| −0.24 | −0.0439 | −0.0328 | −0.0164 |
| −0.22 | −0.0383 | −0.0296 | −0.0144 |
| −0.20 | −0.0328 | −0.0260 | −0.0123 |
| −0.18 | −0.0274 | −0.0223 | −0.0103 |
| −0.16 | −0.0222 | −0.0185 | −0.0084 |
| −0.14 | −0.0174 | −0.0148 | −0.0066 |
| −0.12 | −0.0130 | −0.0113 | −0.0049 |
| −0.10 | −0.0092 | −0.0081 | −0.0035 |
| −0.08 | −0.0059 | −0.0053 | −0.0022 |
| −0.06 | −0.0034 | −0.0030 | −0.0013 |
| −0.04 | −0.0015 | −0.0014 | −0.0006 |
| −0.02 | −0.0004 | −0.0003 | −0.0001 |
| 0.00 | 0.0000 | 0.0000 | 0.0000 |
| 0.02 | −0.0004 | −0.0003 | −0.0001 |
| 0.04 | −0.0015 | −0.0014 | −0.0006 |
| 0.06 | −0.0034 | −0.0030 | −0.0013 |
| 0.08 | −0.0059 | −0.0053 | −0.0022 |
| 0.10 | −0.0092 | −0.0081 | −0.0035 |
| 0.12 | −0.0130 | −0.0113 | −0.0049 |
| 0.14 | −0.0174 | −0.0148 | −0.0066 |
| 0.16 | −0.0222 | −0.0185 | −0.0084 |
| 0.18 | −0.0274 | −0.0223 | −0.0103 |
| 0.20 | −0.0328 | −0.0260 | −0.0123 |
| 0.22 | −0.0383 | −0.0296 | −0.0144 |
| 0.24 | −0.0439 | −0.0328 | −0.0164 |

Its rise is its mean move away from the gap at ±0.04 Å⁻¹, and a parabola has m/mₑ = 3.81 eV Å² × k² over that rise. These masses are the fitted series' at this one point, and the next section's average over all the warm carriers.

| Along | Rise (meV) | Mass (mₑ) |
| --- | --- | --- |
| [−1 0 0] | 1.50 | 4.1 |
| (0.02, 0.99, 0.16) | 1.40 | 4.4 |
| [1 1 −2] | 0.60 | 10 |

The band at the electrons' edge, in eV from that edge, through k = (0, 0.5, 0.5):

| Distance (Å⁻¹) | Along [0 −1 0] | Along [−1 0 0] | Along (−0.01, 0.00, 1.00) |
| --- | --- | --- | --- |
| −0.24 | 0.1704 | 0.0922 | 0.0057 |
| −0.22 | 0.1472 | 0.0796 | 0.0047 |
| −0.20 | 0.1248 | 0.0672 | 0.0037 |
| −0.18 | 0.1033 | 0.0553 | 0.0030 |
| −0.16 | 0.0831 | 0.0441 | 0.0023 |
| −0.14 | 0.0646 | 0.0338 | 0.0018 |
| −0.12 | 0.0481 | 0.0246 | 0.0015 |
| −0.10 | 0.0338 | 0.0166 | 0.0013 |
| −0.08 | 0.0222 | 0.0105 | 0.0013 |
| −0.06 | 0.0134 | 0.0064 | 0.0017 |
| −0.04 | 0.0076 | 0.0043 | 0.0025 |
| −0.02 | 0.0046 | 0.0037 | 0.0033 |
| 0.00 | 0.0036 | 0.0036 | 0.0036 |
| 0.02 | 0.0046 | 0.0037 | 0.0033 |
| 0.04 | 0.0076 | 0.0043 | 0.0025 |
| 0.06 | 0.0134 | 0.0064 | 0.0017 |
| 0.08 | 0.0222 | 0.0105 | 0.0013 |
| 0.10 | 0.0338 | 0.0166 | 0.0013 |
| 0.12 | 0.0481 | 0.0246 | 0.0015 |
| 0.14 | 0.0646 | 0.0338 | 0.0018 |
| 0.16 | 0.0831 | 0.0441 | 0.0023 |
| 0.18 | 0.1033 | 0.0553 | 0.0030 |
| 0.20 | 0.1248 | 0.0672 | 0.0037 |
| 0.22 | 0.1472 | 0.0796 | 0.0047 |
| 0.24 | 0.1704 | 0.0922 | 0.0057 |

Its rises and masses are found in the same way.

| Along | Rise (meV) | Mass (mₑ) |
| --- | --- | --- |
| [0 −1 0] | 4.00 | 1.5 |
| [−1 0 0] | 0.70 | 8.7 |
| (−0.01, 0.00, 1.00) | −1.10 | bends towards the gap |

### Effective masses

The mass that counts for conduction averages over every valley and band that the carriers occupy. With one time τ between collisions, σ = ne²τ/m, so the calculated σ/τ and n give the tensor 1/m without any knowledge of τ.

For holes at 300 K, BoltzTraP2 returned these densities and conductivities, with σ/τ in 10¹⁶ S/(m s):

| Fermi level into the band (eV) | Holes per cm³ | xx | xy | xz | yy | yz | zz |
| --- | --- | --- | --- | --- | --- | --- | --- |
| −0.280 | 1.29×10¹⁶ | 0.0080 | −0.0002 | 0.0004 | 0.0034 | 0.0003 | 0.0016 |
| −0.260 | 2.80×10¹⁶ | 0.0174 | −0.0003 | 0.0008 | 0.0074 | 0.0006 | 0.0036 |
| −0.240 | 6.06×10¹⁶ | 0.0377 | −0.0007 | 0.0018 | 0.0160 | 0.0013 | 0.0077 |
| −0.220 | 1.31×10¹⁷ | 0.0817 | −0.0016 | 0.0038 | 0.0347 | 0.0029 | 0.0168 |
| −0.200 | 2.85×10¹⁷ | 0.1771 | −0.0035 | 0.0083 | 0.0752 | 0.0063 | 0.0364 |
| −0.180 | 6.17×10¹⁷ | 0.3838 | −0.0075 | 0.0181 | 0.1629 | 0.0137 | 0.0788 |
| −0.160 | 1.34×10¹⁸ | 0.8316 | −0.0163 | 0.0391 | 0.3529 | 0.0297 | 0.1707 |
| −0.140 | 2.90×10¹⁸ | 1.8011 | −0.0351 | 0.0847 | 0.7641 | 0.0642 | 0.3696 |
| −0.120 | 6.27×10¹⁸ | 3.8973 | −0.0752 | 0.1827 | 1.6525 | 0.1387 | 0.7994 |
| −0.100 | 1.35×10¹⁹ | 8.4161 | −0.1593 | 0.3921 | 3.5649 | 0.2988 | 1.7239 |
| −0.080 | 2.91×10¹⁹ | 18.0957 | −0.3283 | 0.8319 | 7.6481 | 0.6389 | 3.6964 |
| −0.060 | 6.21×10¹⁹ | 38.5570 | −0.6365 | 1.7235 | 16.2224 | 1.3457 | 7.8308 |

Between those rows, the 1.0×10¹⁷ holes per cm³ of a net doping of 10¹⁷ have this σ/τ, in the same unit:

```
    0.062168    -0.001219     0.002929
   -0.001219     0.026384     0.002218
    0.002929     0.002218     0.012765
```

Dividing by ne²/mₑ = 0.2818, also in that unit, gives 1/m in 1/mₑ:

```
    0.22061    -0.00433     0.01040
   -0.00433     0.09363     0.00787
    0.01040     0.00787     0.04530
```

Its principal masses are 4.5 along [1 0 0], 11 along (0.02, 0.99, 0.16) and 23 along [−1 −1 2]. The conductivity mass of grains side by side is their harmonic mean, 8.34 mₑ. The Fermi level lies 0.227 eV from the edge, inside the gap, where one parabolic band of free electrons would hold 3.85×10¹⁵ per cm³. The density-of-states mass is therefore (1.00×10¹⁷/3.85×10¹⁵)^(2/3) = 8.78 mₑ.

With four different tenths of the k-points left out of the fit, though never the two at the edges, the conductivity mass is 8.345, 8.345, 8.343 and 8.350. Its largest change, 0.0058 mₑ, is taken as the error from the sampling.

For electrons at 300 K, BoltzTraP2 returned these densities and conductivities, with σ/τ in 10¹⁶ S/(m s):

| Fermi level into the band (eV) | Electrons per cm³ | xx | xy | xz | yy | yz | zz |
| --- | --- | --- | --- | --- | --- | --- | --- |
| −0.240 | 1.29×10¹⁶ | 0.0184 | 0.0009 | 0.0002 | 0.0325 | 0.0001 | 0.0005 |
| −0.220 | 2.81×10¹⁶ | 0.0400 | 0.0020 | 0.0005 | 0.0706 | 0.0001 | 0.0010 |
| −0.200 | 6.08×10¹⁶ | 0.0866 | 0.0043 | 0.0010 | 0.1529 | 0.0003 | 0.0022 |
| −0.180 | 1.32×10¹⁷ | 0.1877 | 0.0092 | 0.0022 | 0.3314 | 0.0007 | 0.0047 |
| −0.160 | 2.86×10¹⁷ | 0.4067 | 0.0200 | 0.0047 | 0.7180 | 0.0015 | 0.0102 |
| −0.140 | 6.18×10¹⁷ | 0.8807 | 0.0434 | 0.0102 | 1.5549 | 0.0032 | 0.0221 |
| −0.120 | 1.34×10¹⁸ | 1.9048 | 0.0940 | 0.0221 | 3.3634 | 0.0069 | 0.0478 |
| −0.100 | 2.89×10¹⁸ | 4.1098 | 0.2030 | 0.0475 | 7.2579 | 0.0149 | 0.1029 |
| −0.080 | 6.20×10¹⁸ | 8.8200 | 0.4370 | 0.1012 | 15.5815 | 0.0320 | 0.2199 |
| −0.060 | 1.32×10¹⁹ | 18.7196 | 0.9332 | 0.2110 | 33.0945 | 0.0675 | 0.4625 |
| −0.040 | 2.75×10¹⁹ | 38.8538 | 1.9614 | 0.4233 | 68.7981 | 0.1388 | 0.9435 |
| −0.020 | 5.51×10¹⁹ | 77.3553 | 4.0003 | 0.7916 | 137.4280 | 0.2706 | 1.8222 |

Between those rows, the 1.0×10¹⁷ electrons per cm³ of a net doping of 10¹⁷ have this σ/τ, in the same unit:

```
    0.1424     0.0070     0.0017
    0.0070     0.2514     0.0005
    0.0017     0.0005     0.0036
```

Dividing by ne²/mₑ = 0.2818, also in that unit, gives 1/m in 1/mₑ:

```
    0.505     0.025     0.006
    0.025     0.892     0.002
    0.006     0.002     0.013
```

Its principal masses are 1.1 along [0 1 0], 2.0 along [1 0 0] and over 30 along (−0.01, 0.00, 1.00). The conductivity mass of grains side by side is their harmonic mean, 2.13 mₑ. The Fermi level lies 0.187 eV from the edge, inside the gap, where one parabolic band of free electrons would hold 1.80×10¹⁶ per cm³. The density-of-states mass is therefore (1.00×10¹⁷/1.80×10¹⁶)^(2/3) = 3.13 mₑ.

With four different tenths of the k-points left out of the fit, though never the two at the edges, the conductivity mass is 2.127, 2.127, 2.127 and 2.126. Its largest change, 6.6×10⁻⁴ mₑ, is taken as the error from the sampling. BoltzTraP2's four fits and sums, for both carriers, took 16 s on 4 CPUs (AMD EPYC).

Hotter carriers reach further from the edge, where a band is no longer a parabola and other valleys begin:

| Carriers | T (K) | Lightest | Middle | Heaviest | Conductivity mass | Density-of-states mass |
| --- | --- | --- | --- | --- | --- | --- |
| holes | 300 | 4.52 | 10.5 | 23.1 | 8.34 | 8.78 |
| holes | 600 | 5.49 | 12.2 | 28.3 | 10.0 | 7.78 |
| holes | 900 | 6.60 | 13.7 | over 30 | 11.7 | 6.68 |
| electrons | 300 | 1.12 | 1.98 | over 30 | 2.13 | 3.13 |
| electrons | 600 | 1.36 | 2.78 | over 30 | 2.71 | 2.99 |
| electrons | 900 | 1.77 | 4.05 | over 30 | 3.64 | 2.99 |

### Polarons

A carrier in a polar crystal polarises the ions round it, and drags that cloud along. The coupling comes from the gap between the electronic permittivity ε∞ and the static one ε₀, which were calculated with the infrared response:

```
    3.284    -0.012    -0.016
   -0.012     3.280     0.016
   -0.016     0.016     3.302
```

```
   44.697    18.211   -33.112
   18.211    19.743   -17.234
  -33.112   -17.234    41.720
```

For long waves along x, y and z the longitudinal modes are the zeros of ε(ω), and each contributes a part of 1/ε∞ − 1/ε₀, here divided by three for the mean over the directions. The strongest are:

| Wave along | Energy (meV) | Frequency (THz) | Part of 1/ε∞ − 1/ε₀ |
| --- | --- | --- | --- |
| y | 164.1 | 39.69 | 0.0295 |
| x | 6.7 | 1.62 | 0.0218 |
| z | 6.5 | 1.56 | 0.0214 |
| x | 153.7 | 37.15 | 0.0202 |
| z | 157.5 | 38.08 | 0.0185 |
| y | 23.5 | 5.67 | 0.0172 |
| z | 24.0 | 5.81 | 0.0169 |
| y | 4.5 | 1.10 | 0.0152 |
| x | 22.2 | 5.38 | 0.0139 |
| z | 148.3 | 35.86 | 0.0044 |
| x | 155.7 | 37.66 | 0.0037 |
| x | 105.7 | 25.56 | 0.0034 |
| y | 15.9 | 3.84 | 0.0031 |
| y | 141.8 | 34.30 | 0.0028 |
| z | 155.1 | 37.51 | 0.0024 |
| x | 139.7 | 33.78 | 0.0022 |
| x | 15.4 | 3.72 | 0.0020 |
| x | 21.9 | 5.29 | 0.0020 |
| y | 147.9 | 35.77 | 0.0019 |
| z | 118.5 | 28.65 | 0.0019 |
| x | 151.1 | 36.53 | 0.0019 |
| y | 82.7 | 19.99 | 0.0018 |
| x | 141.2 | 34.15 | 0.0016 |
| z | 146.5 | 35.43 | 0.0016 |
| x | 119.2 | 28.82 | 0.0016 |
| z | 12.6 | 3.05 | 0.0016 |
| z | 112.9 | 27.29 | 0.0015 |
| z | 102.9 | 24.89 | 0.0015 |
| z | 103.8 | 25.10 | 0.0015 |
| x | 133.5 | 32.29 | 0.0015 |

All of them add up to 0.2717. They are replaced by the one phonon that a slow carrier would absorb as often, which is 25.6 meV at 300 K.

For holes, with their conductivity mass at 300 K, Fröhlich's coupling is α = (1/ε∞ − 1/ε₀) √(m Ry/ħω) = 0.2717 × √(8.34 × 13.606/0.0256) = 18.10. Feynman's model ties the carrier by a spring to a second particle that stands for the cloud, and chooses its two frequencies v and w, in units of ω, to make the energy least. At 0 K they are 44.57 and 1.05, which binds the polaron by 962 meV. At 300 K the free energy is least for 49.02 and 1.80. The length √(ħ/mω) is 6.0 Å, so the radius is 6.0 × √(3v/(2(v² − w²))) = 1.0 Å. That is under 5 Å, no more than a few bonds, so the continuum fails: its binding isn't to be believed, and its mass and mobility aren't given. Such a carrier is likely to trap itself on one site and move by hopping.

For electrons, with their conductivity mass at 300 K, Fröhlich's coupling is α = (1/ε∞ − 1/ε₀) √(m Ry/ħω) = 0.2717 × √(2.13 × 13.606/0.0256) = 9.14. Feynman's model ties the carrier by a spring to a second particle that stands for the cloud, and chooses its two frequencies v and w, in units of ω, to make the energy least. At 0 K they are 10.19 and 1.27, which binds the polaron by 301 meV. At 300 K the free energy is least for 16.04 and 3.50. The length √(ħ/mω) is 11.8 Å, so the radius is 11.8 × √(3v/(2(v² − w²))) = 3.7 Å. That is under 5 Å, no more than a few bonds, so the continuum fails: its binding isn't to be believed, and its mass and mobility aren't given. Such a carrier is likely to trap itself on one site and move by hopping.

| Carriers | T (K) | Phonon (meV) | α | v | w | Radius (Å) |
| --- | --- | --- | --- | --- | --- | --- |
| holes | 300 | 25.6 | 18.10 | 49.02 | 1.80 | 1.0 |
| holes | 600 | 29.2 | 16.93 | 46.31 | 3.92 | 1.0 |
| holes | 900 | 30.0 | 16.73 | 49.27 | 7.09 | 0.97 |
| electrons | 300 | 25.6 | 9.14 | 16.04 | 3.50 | 3.7 |
| electrons | 600 | 29.2 | 8.55 | 19.83 | 7.64 | 3.3 |
| electrons | 900 | 30.0 | 8.45 | 25.46 | 12.31 | 3.0 |

The model takes one round, parabolic band, with its mass at 300 K in every row, and one phonon, and leaves out the short-range pull of the lattice, which can trap a carrier even where the radius is large. Unlike the Boltzmann solver below, it allows for a collision that only deflects a carrier slightly, and doesn't follow hot carriers into other parts of the bands.

### Deformation potentials

A sound wave scatters a carrier by moving its level. So the cell was stretched and sheared by 1% in each of the six ways, which takes 6 distinct runs, and every level was followed on a 4×4×3 mesh, without spin–orbit coupling. The atoms shift with each strain, as they would in a sound wave, by the linear response of the potential PET-MAD, at most 0.036 Å here. Without rVV10 the cell isn't quite at rest, so a strain can lower the energy. A periodic cell has no vacuum to measure from, so levels are measured from the mean electrostatic potential at the atoms' cores. The table has the highest valence and lowest conduction levels on that mesh.

For the unstrained cell VASP printed:

```
       N       E                     dE             d eps       ncg     rms          rms(c)
DAV:   1    -0.374206343385E+03   -0.37421E+03   -0.84303E+00 11088   0.169E+01    0.122E+01
DAV:   2    -0.374160742293E+03    0.45601E-01   -0.43768E-01 11704   0.495E+00    0.766E+00
DAV:   3    -0.374166310483E+03   -0.55682E-02   -0.27853E-01 12280   0.521E+00    0.193E+00
DAV:   4    -0.374157311775E+03    0.89987E-02   -0.52550E-02 12208   0.130E+00    0.595E-01
DAV:   5    -0.374157820944E+03   -0.50917E-03   -0.61146E-03 12672   0.578E-01    0.384E-01
DAV:   6    -0.374157628358E+03    0.19259E-03   -0.13374E-03 12248   0.340E-01    0.190E-01
DAV:   7    -0.374157589867E+03    0.38491E-04   -0.16313E-04  6472   0.180E-01    0.227E-02
DAV:   8    -0.374157587214E+03    0.26537E-05   -0.56159E-05  5976   0.948E-02
   1 F= -.37415759E+03 E0= -.37415759E+03  d E =-.775668E-17
```

Its potentials at the cores, in eV, are B −28.2803, B −28.5871, B −28.2284, B −28.5475, B −28.2981, B −28.5705, B −28.4420, B −28.6864, B −28.4503, B −28.6922, B −28.3762, B −28.6188, O −118.2706, O −119.2256, O −118.2373, O −119.3219, O −117.8422, O −118.3204, O −118.2946, O −118.1231, O −119.3095, O −118.1772, O −119.2363, O −118.1690, O −118.2803, O −118.2484, O −118.7111, O −118.1118, O −119.3216, O −119.3120, O −118.1042, O −118.7456, O −118.1965, Sr −58.4285, Sr −58.5408 and Sn −79.7673. A shift in the table is the change in a level less the change in their mean.

| Strain | Energy change (meV) | Core potential (eV) | Valence top (eV) | Conduction bottom (eV) | Top's shift (meV) | Bottom's shift (meV) |
| --- | --- | --- | --- | --- | --- | --- |
| none | 0.0 | −84.1132 | 5.0361 | 10.1505 | 0.0 | 0.0 |
| +xx | −0.2 | −84.2191 | 4.8897 | 10.0151 | −40.5 | −29.5 |
| +yy | 4.0 | −84.2211 | 4.9019 | 10.0128 | −26.2 | −29.7 |
| +zz | 0.4 | −84.2156 | 4.8863 | 9.9961 | −47.3 | −51.9 |
| +yz | 9.2 | −84.1114 | 5.0378 | 10.1741 | −0.1 | +21.8 |
| +xz | 13.5 | −84.1154 | 5.0435 | 10.1526 | +9.6 | +4.3 |
| +xy | 14.4 | −84.1143 | 5.0410 | 10.1383 | +6.0 | −11.1 |

A deformation potential is the size of a level's shift over the strain. AMSET takes each level's own. To sum them up, each level counts by exp(−ΔE/30 meV), where ΔE is its distance from the edge. These levels have 87% of the weight at the holes' edge, with their potentials in eV:

| Level | k | ΔE (meV) | Weight | xx | yy | zz | yz | xz | xy |
| --- | --- | --- | --- | --- | --- | --- | --- | --- | --- |
| V1 | (0.5, 0.5, 0.333) | 0 | 0.126 | 4.05 | 2.62 | 4.73 | 0.01 | 0.96 | 0.60 |
| V1 | (0.5, 0.5, −0.333) | 0 | 0.126 | 4.05 | 2.62 | 4.73 | 0.01 | 0.96 | 0.60 |
| V1 | (0.5, 0.5, 0) | 20 | 0.064 | 4.42 | 2.59 | 4.58 | 0.05 | 1.12 | 0.78 |
| V1 | (0.5, 0, 0) | 22 | 0.060 | 4.51 | 2.37 | 4.25 | 0.66 | 1.59 | 0.37 |
| V1 | (0.5, 0.25, −0.333) | 28 | 0.050 | 4.25 | 2.47 | 4.66 | 0.39 | 1.42 | 0.42 |
| V1 | (0.5, −0.25, 0.333) | 28 | 0.050 | 4.25 | 2.47 | 4.66 | 0.39 | 1.42 | 0.42 |
| V1 | (0.5, 0.25, 0.333) | 30 | 0.047 | 4.20 | 2.38 | 4.69 | 0.27 | 1.25 | 0.37 |
| V1 | (0.5, −0.25, −0.333) | 30 | 0.047 | 4.20 | 2.38 | 4.69 | 0.27 | 1.25 | 0.37 |
| V1 | (0.25, 0.5, −0.333) | 30 | 0.047 | 3.52 | 2.71 | 4.85 | 0.15 | 1.09 | 0.70 |
| V1 | (−0.25, 0.5, 0.333) | 30 | 0.047 | 3.52 | 2.71 | 4.85 | 0.15 | 1.09 | 0.70 |
| V1 | (0.5, 0.25, 0) | 32 | 0.043 | 4.57 | 2.43 | 4.54 | 0.40 | 1.43 | 0.61 |
| V1 | (0.5, −0.25, 0) | 32 | 0.043 | 4.57 | 2.43 | 4.54 | 0.40 | 1.43 | 0.61 |
| V1 | (0.5, 0, 0.333) | 41 | 0.033 | 4.29 | 2.34 | 4.37 | 0.63 | 1.58 | 0.14 |
| V1 | (0.5, 0, −0.333) | 41 | 0.033 | 4.29 | 2.34 | 4.37 | 0.63 | 1.58 | 0.14 |
| V1 | (0.25, 0.5, 0.333) | 47 | 0.026 | 3.21 | 2.77 | 4.63 | 0.12 | 1.02 | 0.58 |
| V1 | (−0.25, 0.5, −0.333) | 47 | 0.026 | 3.21 | 2.77 | 4.63 | 0.12 | 1.02 | 0.58 |

The mean over all the levels is:

```
    3.98     0.53     1.22
    0.53     2.53     0.25
    1.22     0.25     4.66
```

These levels have 100% of the weight at the electrons' edge, with their potentials in eV:

| Level | k | ΔE (meV) | Weight | xx | yy | zz | yz | xz | xy |
| --- | --- | --- | --- | --- | --- | --- | --- | --- | --- |
| C1 | (0, 0.5, 0.333) | 0 | 0.333 | 2.95 | 2.97 | 5.19 | 2.18 | 0.43 | 1.11 |
| C1 | (0, 0.5, −0.333) | 0 | 0.333 | 2.95 | 2.97 | 5.19 | 2.18 | 0.43 | 1.11 |
| C1 | (0, 0.5, 0) | 2 | 0.309 | 3.02 | 3.01 | 5.25 | 2.14 | 0.45 | 1.14 |
| C1 | (0.25, 0.5, 0.333) | 124 | 0.005 | 4.04 | 3.01 | 4.88 | 2.02 | 0.18 | 1.98 |
| C1 | (−0.25, 0.5, −0.333) | 124 | 0.005 | 4.04 | 3.01 | 4.88 | 2.02 | 0.18 | 1.98 |
| C1 | (0.25, 0.5, −0.333) | 138 | 0.003 | 3.93 | 3.08 | 4.94 | 2.08 | 0.19 | 1.97 |
| C1 | (−0.25, 0.5, 0.333) | 138 | 0.003 | 3.93 | 3.08 | 4.94 | 2.08 | 0.19 | 1.97 |
| C1 | (0.25, 0.5, 0) | 149 | 0.002 | 3.93 | 3.20 | 4.92 | 2.15 | 0.21 | 2.01 |
| C1 | (−0.25, 0.5, 0) | 149 | 0.002 | 3.93 | 3.20 | 4.92 | 2.15 | 0.21 | 2.01 |

The mean over all the levels is:

```
    2.99     1.14     0.43
    1.14     2.99     2.17
    0.43     2.17     5.20
```

### Mobility from the Boltzmann equation

AMSET 0.6.0 sums each state's rate of scattering into all the others, weighted by the overlaps of their orbitals (from the strained runs' mesh, without spin–orbit coupling), and then solves the Boltzmann equation with each state's own time. It counts polar optical phonons, from the permittivities and the one effective phonon above; sound waves, from the deformation potentials and the elastic constants; their piezoelectric fields; and ionised dopants, screened by the carriers. The carriers aren't allowed to screen the phonons' fields. To shorten its table of energies, AMSET is given a gap of 25 kT at most, which shows in the Fermi levels that it prints and lets heat excite too many carriers. That can spoil the conductivity and the Seebeck coefficient of the lightest doping, of which only the mobility is used. The elastic constants from the calculation of the elasticity, in GPa, were:

```
  323.6   118.9    73.4   -20.2     2.6    -7.9
  118.9   383.1    56.5    -6.0    -2.7    43.8
   73.4    56.5   338.0    -5.1    27.3    15.1
  -20.2    -6.0    -5.1   106.2    -3.0     1.8
    2.6    -2.7    27.3    -3.0   137.7   -16.4
   -7.9    43.8    15.1     1.8   -16.4   159.8
```

The piezoelectric constants from the calculation of the infrared response, in C/m², with rows for x, y and z and columns for the strains xx, yy, zz, yz, xz and xy, were:

```
   -1.380    -0.901     0.240    -0.303     0.658     0.261
    0.040    -0.053    -0.038     0.030    -0.049    -0.285
    1.025     0.492    -1.410    -0.005    -0.249    -0.182
```

For electrons at 300 K the rates were summed on a 21×19×15 mesh. Its first doping is so light that it stands for the pure crystal, and a negative one means electrons. AMSET printed:

```
DOS parameters:
  ├── emin: -0.40 eV
  ├── emax: 1.09 eV
  ├── dos weight: 1
  └── n points: 345
Generating tetrahedral DOS:
  └── time: 0.4000 s
Intrinsic DOS Fermi level: 0.3231 eV
Calculated Fermi levels:
  conc [cm⁻³]    temp [K]    E_fermi [eV]
-------------  ----------  --------------
    -1.00e+15         300          0.3537
    -3.00e+17         300          0.4869
    -1.00e+18         300          0.5181
    -3.00e+18         300          0.5466
    -1.00e+19         300          0.5782
    -3.00e+19         300          0.6081
    -1.00e+20         300          0.6442
    -3.00e+20         300          0.6876
    -1.00e+21         300          0.7689
Calculated Fermi–Dirac cut-offs:
  ├── min: -0.146 eV
  └── max: 0.994 eV
Scattering mechanisms to be calculated: ADP, IMP, PIE, POP
Initializing deformation potential interpolator
Inverse screening length (β) and impurity concentration (Nᵢᵢ):
  conc [cm⁻³]    temp [K]    β² [a₀⁻²]    Nᵢᵢ [cm⁻³]
-------------  ----------  -----------  ------------
    -1.00e+15         300     1.37e-07      1.00e+15
    -3.00e+17         300     1.66e-05      3.00e+17
    -1.00e+18         300     5.52e-05      1.00e+18
    -3.00e+18         300     1.65e-04      3.00e+18
    -1.00e+19         300     5.39e-04      1.00e+19
    -3.00e+19         300     1.53e-03      3.00e+19
    -1.00e+20         300     4.32e-03      1.00e+20
    -3.00e+20         300     8.82e-03      3.00e+20
    -1.00e+21         300     1.62e-02      1.00e+21
Initializing POP scattering
  ├── average N_po: 0.5910
  ├── ω_po: 38.89 2π THz
  └── ħω: 0.0256 eV
Forking 16 processes to calculate scattering
  └── time: 1.1607 s
Scattering information:
  └── # ir k-points: 2993
Calculating rates for spin-up band 1
  ├── # k-points within Fermi–Dirac cut-offs: 5040
  └── time: 359.6760 s
Calculating rates for spin-up band 2
  ├── # k-points within Fermi–Dirac cut-offs: 5884
  └── time: 371.5665 s
Calculating rates for spin-down band 1
  ├── # k-points within Fermi–Dirac cut-offs: 5076
  └── time: 335.1195 s
Calculating rates for spin-down band 2
  ├── # k-points within Fermi–Dirac cut-offs: 5598
  └── time: 381.7729 s
Interpolating missing scattering rates
  └── time: 0.2585 s
Filling spin-up scattering rates [s⁻¹] outside FD cutoffs with:
  conc [cm⁻³]    temp [K]       ADP       IMP       PIE       POP
-------------  ----------  --------  --------  --------  --------
    -1.00e+15         300  4.90e+13  4.54e+10  4.26e+12  1.70e+15
    -3.00e+17         300  4.90e+13  1.48e+12  4.26e+12  1.70e+15
    -1.00e+18         300  4.90e+13  3.01e+12  4.26e+12  1.70e+15
    -3.00e+18         300  4.90e+13  5.96e+12  4.26e+12  1.70e+15
    -1.00e+19         300  4.90e+13  1.29e+13  4.26e+12  1.70e+15
    -3.00e+19         300  4.90e+13  2.63e+13  4.26e+12  1.70e+15
    -1.00e+20         300  4.90e+13  5.54e+13  4.26e+12  1.70e+15
    -3.00e+20         300  4.90e+13  1.12e+14  4.26e+12  1.70e+15
    -1.00e+21         300  4.90e+13  2.47e+14  4.26e+12  1.69e+15
Filling spin-down scattering rates [s⁻¹] outside FD cutoffs with:
  conc [cm⁻³]    temp [K]       ADP       IMP       PIE       POP
-------------  ----------  --------  --------  --------  --------
    -1.00e+15         300  4.82e+13  4.65e+10  4.33e+12  1.68e+15
    -3.00e+17         300  4.82e+13  1.54e+12  4.33e+12  1.68e+15
    -1.00e+18         300  4.82e+13  3.13e+12  4.33e+12  1.68e+15
    -3.00e+18         300  4.82e+13  6.20e+12  4.33e+12  1.68e+15
    -1.00e+19         300  4.82e+13  1.34e+13  4.33e+12  1.68e+15
    -3.00e+19         300  4.82e+13  2.72e+13  4.33e+12  1.68e+15
    -1.00e+20         300  4.82e+13  5.70e+13  4.33e+12  1.68e+15
    -3.00e+20         300  4.82e+13  1.15e+14  4.33e+12  1.68e+15
    -1.00e+21         300  4.82e+13  2.52e+14  4.33e+12  1.68e+15
Calculating conductivity, Seebeck, and electronic thermal conductivity
  └── time: 0.4529 s
Calculating overall mobility
  └── time: 0.2547 s
Average conductivity (σ), Seebeck (S) and mobility (μ) results:
  conc [cm⁻³]    temp [K]    σ [S/m]    S [µV/K]    μ [cm²/Vs]
-------------  ----------  ---------  ----------  ------------
    -1.00e+15         300   2.91e-02   -6.79e+02           1.0
    -3.00e+17         300   4.70e+00   -6.70e+02           1.0
    -1.00e+18         300   1.55e+01   -5.68e+02           1.0
    -3.00e+18         300   4.57e+01   -4.75e+02           1.0
    -1.00e+19         300   1.48e+02   -3.73e+02           0.9
    -3.00e+19         300   4.22e+02   -2.83e+02           0.9
    -1.00e+20         300   1.27e+03   -1.89e+02           0.8
    -3.00e+20         300   3.27e+03   -1.19e+02           0.7
    -1.00e+21         300   7.51e+03   -5.35e+01           0.5
```

Without the dopants' scattering, the mobility that it returned for the pure crystal is, in cm²/(V s):

```
    1.02     0.09     0.02
    0.09     1.93     0.00
    0.02     0.00     0.03
```

Its mean is 0.994, and a coarser mesh of 15×15×11 gives 0.999. Single entries are less sure, and any that symmetry forbids come from the mesh. By how much the mobility falls as each cause's rates rise, the scattering is 96% by polar optical phonons, 3% by sound waves' deformation of the bands and 1% by sound waves' piezoelectric fields. With a mass of 2.13 mₑ the time between collisions is τ = μm/e = 1.2 fs. The thermal speed √(3kT/m) is 0.80 Å/fs, so the free path is 0.96 Å. That is no more than an atomic spacing, so the Boltzmann equation has failed here, and the value shows only that the mobility is low. AMSET's two meshes together took 1863 s on 16 CPUs (AMD EPYC).

| Electrons per cm³ | Fermi level into the band (eV) | μ xx | μ yy | μ zz | Mean μ | Mean without the dopants' scattering |
| --- | --- | --- | --- | --- | --- | --- |
| 3×10¹⁷ | −0.159 | 1.00 | 1.90 | 0.0286 | 0.979 | 0.994 |
| 10¹⁸ | −0.128 | 0.993 | 1.88 | 0.0279 | 0.968 | 0.992 |
| 3×10¹⁸ | −0.100 | 0.975 | 1.85 | 0.0270 | 0.952 | 0.988 |
| 10¹⁹ | −0.068 | 0.945 | 1.80 | 0.0256 | 0.923 | 0.976 |
| 3×10¹⁹ | −0.038 | 0.900 | 1.71 | 0.0236 | 0.877 | 0.943 |
| 10²⁰ | −0.002 | 0.818 | 1.54 | 0.0192 | 0.792 | 0.855 |
| 3×10²⁰ | +0.041 | 0.698 | 1.33 | 0.0144 | 0.680 | 0.733 |
| 10²¹ | +0.123 | 0.415 | 0.977 | 0.0137 | 0.469 | 0.520 |

For electrons at 600 K the rates were summed on a 19×19×15 mesh. Its first doping is so light that it stands for the pure crystal, and a negative one means electrons. AMSET printed:

```
Average conductivity (σ), Seebeck (S) and mobility (μ) results:
  conc [cm⁻³]    temp [K]    σ [S/m]    S [µV/K]    μ [cm²/Vs]
-------------  ----------  ---------  ----------  ------------
    -1.00e+15         600   1.92e-02   -4.59e+02           0.3
    -3.00e+17         600   1.52e+00   -7.66e+02           0.3
    -1.00e+18         600   5.05e+00   -6.62e+02           0.3
    -3.00e+18         600   1.51e+01   -5.69e+02           0.3
    -1.00e+19         600   4.96e+01   -4.66e+02           0.3
    -3.00e+19         600   1.46e+02   -3.73e+02           0.3
    -1.00e+20         600   4.60e+02   -2.73e+02           0.3
    -3.00e+20         600   1.23e+03   -1.85e+02           0.3
    -1.00e+21         600   2.90e+03   -9.18e+01           0.2
```

Without the dopants' scattering, the mobility that it returned for the pure crystal is, in cm²/(V s):

```
    0.31     0.03     0.00
    0.03     0.64     0.00
    0.00     0.00     0.01
```

Its mean is 0.318, and a coarser mesh of 15×15×11 gives 0.308. By how much the mobility falls as each cause's rates rise, the scattering is 97% by polar optical phonons, 3% by sound waves' deformation of the bands and under 1% by sound waves' piezoelectric fields. With a mass of 2.71 mₑ the time between collisions is τ = μm/e = 0.49 fs. The thermal speed √(3kT/m) is 1.0 Å/fs, so the free path is 0.49 Å. That is no more than an atomic spacing, so the Boltzmann equation has failed here, and the value shows only that the mobility is low. AMSET's two meshes together took 1928 s on 16 CPUs (AMD EPYC).

| Electrons per cm³ | Fermi level into the band (eV) | μ xx | μ yy | μ zz | Mean μ | Mean without the dopants' scattering |
| --- | --- | --- | --- | --- | --- | --- |
| 3×10¹⁷ | −0.369 | 0.306 | 0.634 | 0.00928 | 0.316 | 0.318 |
| 10¹⁸ | −0.307 | 0.304 | 0.632 | 0.00921 | 0.315 | 0.318 |
| 3×10¹⁸ | −0.250 | 0.302 | 0.628 | 0.00912 | 0.313 | 0.317 |
| 10¹⁹ | −0.188 | 0.298 | 0.621 | 0.00898 | 0.310 | 0.316 |
| 3×10¹⁹ | −0.130 | 0.291 | 0.608 | 0.00877 | 0.303 | 0.312 |
| 10²⁰ | −0.064 | 0.274 | 0.578 | 0.00838 | 0.287 | 0.299 |
| 3×10²⁰ | +0.003 | 0.239 | 0.520 | 0.00782 | 0.256 | 0.268 |
| 10²¹ | +0.099 | 0.151 | 0.384 | 0.00753 | 0.181 | 0.192 |

For electrons at 900 K the rates were summed on a 19×19×15 mesh. Its first doping is so light that it stands for the pure crystal, and a negative one means electrons. AMSET printed:

```
Average conductivity (σ), Seebeck (S) and mobility (μ) results:
  conc [cm⁻³]    temp [K]    σ [S/m]    S [µV/K]    μ [cm²/Vs]
-------------  ----------  ---------  ----------  ------------
    -1.00e+15         900   1.41e-02   -3.54e+02           0.1
    -3.00e+17         900   7.01e-01   -8.06e+02           0.1
    -1.00e+18         900   2.33e+00   -7.03e+02           0.1
    -3.00e+18         900   6.97e+00   -6.08e+02           0.1
    -1.00e+19         900   2.31e+01   -5.05e+02           0.1
    -3.00e+19         900   6.82e+01   -4.11e+02           0.1
    -1.00e+20         900   2.18e+02   -3.08e+02           0.1
    -3.00e+20         900   5.95e+02   -2.15e+02           0.1
    -1.00e+21         900   1.48e+03   -1.11e+02           0.1
```

Without the dopants' scattering, the mobility that it returned for the pure crystal is, in cm²/(V s):

```
    0.13     0.02     0.00
    0.02     0.30     0.00
    0.00     0.00     0.01
```

Its mean is 0.146, and a coarser mesh of 15×15×11 gives 0.144. By how much the mobility falls as each cause's rates rise, the scattering is 97% by polar optical phonons, 3% by sound waves' deformation of the bands and under 1% by sound waves' piezoelectric fields. With a mass of 3.64 mₑ the time between collisions is τ = μm/e = 0.30 fs. The thermal speed √(3kT/m) is 1.1 Å/fs, so the free path is 0.32 Å. That is no more than an atomic spacing, so the Boltzmann equation has failed here, and the value shows only that the mobility is low. AMSET's two meshes together took 1916 s on 16 CPUs (Intel Xeon).

| Electrons per cm³ | Fermi level into the band (eV) | μ xx | μ yy | μ zz | Mean μ | Mean without the dopants' scattering |
| --- | --- | --- | --- | --- | --- | --- |
| 3×10¹⁷ | −0.600 | 0.132 | 0.300 | 0.00542 | 0.146 | 0.146 |
| 10¹⁸ | −0.506 | 0.132 | 0.299 | 0.00541 | 0.145 | 0.146 |
| 3×10¹⁸ | −0.421 | 0.131 | 0.298 | 0.00538 | 0.145 | 0.146 |
| 10¹⁹ | −0.327 | 0.130 | 0.296 | 0.00535 | 0.144 | 0.145 |
| 3×10¹⁹ | −0.241 | 0.128 | 0.292 | 0.00529 | 0.142 | 0.144 |
| 10²⁰ | −0.145 | 0.122 | 0.281 | 0.00518 | 0.136 | 0.140 |
| 3×10²⁰ | −0.052 | 0.108 | 0.258 | 0.00500 | 0.124 | 0.128 |
| 10²¹ | +0.068 | 0.0745 | 0.198 | 0.00468 | 0.0922 | 0.0968 |

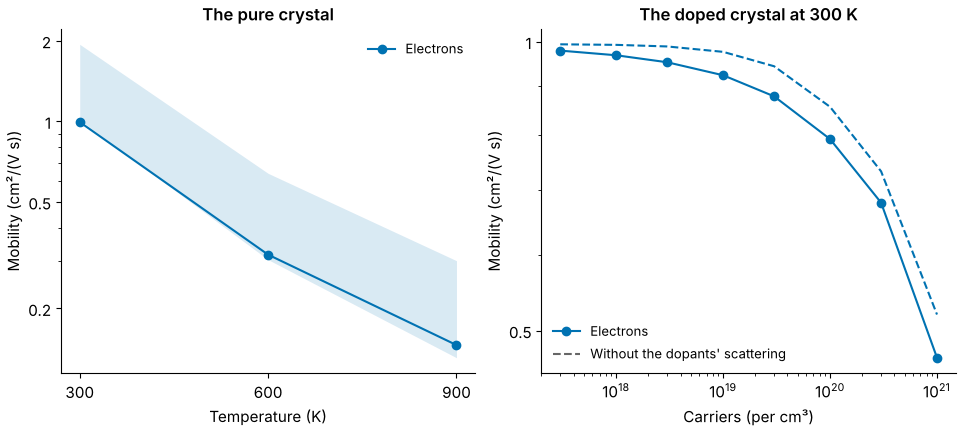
The mobility of electrons in Sr2SnB12O21 (F1), from the Boltzmann equation with calculated scattering rates. Lines are means over the three directions, and the shading on the left runs from the worst direction to the best, leaving out any along which the mass is over 3 at 300 K. On the right each carrier comes from one singly charged dopant. The free path is too short for the Boltzmann equation for electrons at 300, 600 and 900 K.

### Rates of scattering

A carrier can emit a polar phonon only once it has that much energy, so that rate steps up there. Dopants scatter slow carriers most.

At 300 K AMSET returned these rates for electrons, per ps, averaged over the states in each range of energy. The dopants' are for 10¹⁹ per cm³.

| Energy from the edge (eV) | States | Deformation | Dopants | Piezoelectric | Polar phonons |
| --- | --- | --- | --- | --- | --- |
| 0.004 | 70 | 16.7 | 167 | 9.91 | 478 |
| 0.015 | 106 | 22.1 | 101 | 6.95 | 440 |
| 0.024 | 116 | 24.2 | 43.3 | 4.66 | 561 |
| 0.034 | 144 | 23.0 | 22.8 | 3.37 | 1090 |
| 0.044 | 120 | 21.0 | 19.3 | 2.94 | 1300 |
| 0.053 | 108 | 23.9 | 13.1 | 2.50 | 1340 |
| 0.063 | 132 | 23.2 | 9.46 | 2.30 | 1270 |
| 0.072 | 166 | 23.6 | 8.69 | 2.14 | 1240 |
| 0.083 | 156 | 24.6 | 7.19 | 1.94 | 1220 |
| 0.092 | 130 | 24.3 | 6.79 | 1.88 | 1200 |
| 0.101 | 138 | 26.2 | 6.29 | 1.78 | 1200 |
| 0.112 | 174 | 28.8 | 4.88 | 1.69 | 1200 |
| 0.121 | 176 | 29.8 | 4.63 | 1.77 | 1210 |
| 0.131 | 214 | 31.5 | 4.54 | 1.70 | 1220 |
| 0.141 | 170 | 33.8 | 4.38 | 1.71 | 1240 |
| 0.150 | 226 | 34.9 | 4.58 | 1.78 | 1270 |
| 0.160 | 202 | 39.0 | 4.83 | 1.86 | 1380 |
| 0.170 | 250 | 43.3 | 6.56 | 2.23 | 1430 |
| 0.179 | 286 | 51.3 | 18.0 | 3.49 | 1480 |
| 0.189 | 372 | 57.0 | 35.0 | 4.98 | 1480 |
| 0.199 | 402 | 59.3 | 19.5 | 4.39 | 1590 |
| 0.208 | 402 | 61.3 | 15.0 | 4.12 | 1750 |
| 0.218 | 496 | 71.5 | 35.2 | 5.67 | 1860 |
| 0.228 | 558 | 85.2 | 36.0 | 6.78 | 1790 |

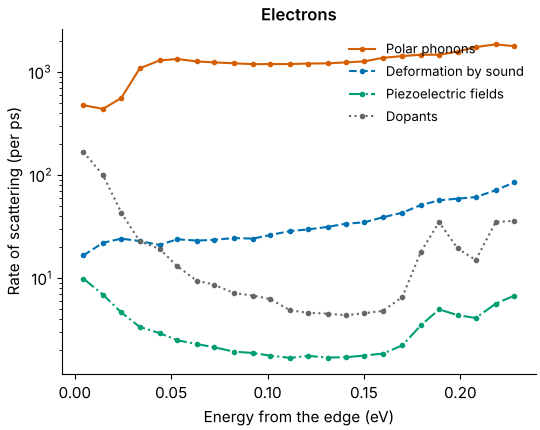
The rates at which electrons in Sr2SnB12O21 (F1) are scattered at 300 K, by cause, averaged over the states at each energy. The dopants' rate is for the doping that the table gives.

### The undoped crystal, and its dopants

A band holds carriers as N = 2(m kT/2πħ²)^(3/2) levels at its edge would, with m the density-of-states mass above. Heat then excites nᵢ = √(N_c N_v) exp(−E_g/2kT) of each kind. The gap is 5.026 + 2.246 = 7.272 eV, with the correction from the dielectric-dependent hybrid of r²SCAN, and is kept at its value for atoms at rest. Hybrids differ in how much exact exchange they mix in, and so in the gap. In the calculation of this polymorph's optics, HSE06 widens it by 5.914 − 5.077 = 0.837 eV. That would multiply nᵢ at 300 K by exp((2.246 − 0.837) eV/2kT), which is about 6.8×10¹¹, and shows how uncertain nᵢ is.

| T (K) | N_c (per cm³) | N_v (per cm³) | E_g/2kT | nᵢ (per cm³) | Fermi level above the valence top (eV) |
| --- | --- | --- | --- | --- | --- |
| 300 | 1.39×10²⁰ | 6.52×10²⁰ | 140.64 | 2.51×10⁻⁴¹ | 3.656 |
| 600 | 3.67×10²⁰ | 1.54×10²¹ | 70.32 | 2.17×10⁻¹⁰ | 3.673 |
| 900 | 6.76×10²⁰ | 2.25×10²¹ | 46.88 | 5.39 | 3.682 |

A singly charged acceptor that kept the band's shape would hold one of its holes as a hydrogen atom does. With the mean static permittivity of 35.39, it is bound by 13.606 eV × 8.34/35.39² = 90.7 meV, at a radius of 0.529 Å × 35.39/8.34 = 2.2 Å. That is under 5 Å, too small for this picture, so the real level depends on the dopant and is likely to be deep.

A singly charged donor that kept the band's shape would hold one of its electrons as a hydrogen atom does. With the mean static permittivity of 35.39, it is bound by 13.606 eV × 2.13/35.39² = 23.1 meV, at a radius of 0.529 Å × 35.39/2.13 = 8.8 Å. The band is far from round, and a carrier that can't spread along one axis is bound more tightly, so this is rough.

Doping fills the band, which moves the absorption edge up once the Fermi level is inside it, and the free carriers reflect light below their plasma energy ħ√((σ/τ)/(ε_vac ε∞)), where ε_vac is the vacuum's permittivity. Carriers with a mass over 3 are left out. With a mean ε∞ of 3.29, at 300 K:

| Carriers | Per cm³ | Fermi level into the band (eV) | Mean σ/τ (10¹⁶ S/(m s)) | Plasma energy (eV) |
| --- | --- | --- | --- | --- |
| electrons | 10¹⁸ | −0.128 | 1.32 | 0.0140 |
| electrons | 10¹⁹ | −0.067 | 13.2 | 0.0444 |
| electrons | 10²⁰ | −0.001 | 130 | 0.139 |
| electrons | 10²¹ | +0.125 | 944 | 0.375 |

### The Hall effect

With one kind of carrier alone, a Hall measurement gives n/r in place of the carriers' density n. With one time between collisions, the factor r is 1 for a single parabolic band, and departs from it where bands are warped or where light and heavy carriers conduct together. The sums were taken on a mesh of 99×81×63. For each carrier, S is the sum of v²(−∂f/∂E) along an axis, in 1/mₑ, and A is that of the slopes times the band's curvature in the plane of two axes, in 1/mₑ². For a field along axis 3, r₃ = A₁₂/(S₁S₂), and likewise for the others. None is given where the carriers would have to move along an axis with a mass over 3, since they would hop. A time that changes with energy would raise r.

For electrons, axes 1, 2 and 3 lie along [0 −1 0], [−1 0 0] and (−0.01, 0.00, 1.00).

| T (K) | Per cm³ | S₁ | S₂ | S₃ | A₂₃ | A₁₃ | A₁₂ | r₃ |
| --- | --- | --- | --- | --- | --- | --- | --- | --- |
| 300 | 10¹⁷ | 0.8940 | 0.5039 | 0.01263 | 0.003684 | 0.009999 | 0.4694 | 1.04 |
| 300 | 10¹⁹ | 0.8928 | 0.5027 | 0.01244 | 0.003538 | 0.009778 | 0.4677 | 1.04 |
| 300 | 10²⁰ | 0.8805 | 0.4898 | 0.01108 | 0.002412 | 0.008121 | 0.4506 | 1.04 |
| 600 | 10¹⁷ | 0.7331 | 0.3603 | 0.01195 | 4.223×10⁻⁴ | 0.004762 | 0.3100 | 1.17 |
| 600 | 10¹⁹ | 0.7315 | 0.3588 | 0.01195 | 3.892×10⁻⁴ | 0.004709 | 0.3084 | 1.18 |
| 600 | 10²⁰ | 0.7162 | 0.3453 | 0.01193 | 1.136×10⁻⁴ | 0.004259 | 0.2935 | 1.19 |
| 900 | 10¹⁷ | 0.5651 | 0.2475 | 0.01239 | −2.575×10⁻⁴ | 0.002046 | 0.1958 | 1.40 |
| 900 | 10¹⁹ | 0.5637 | 0.2465 | 0.01239 | −2.665×10⁻⁴ | 0.002021 | 0.1948 | 1.40 |
| 900 | 10²⁰ | 0.5515 | 0.2377 | 0.01244 | −3.420×10⁻⁴ | 0.001800 | 0.1857 | 1.42 |

### Limits

A mass's error bar is its largest change when a tenth of the k-points is left out of the fit. An error bar on a value with calculated scattering is its change on a coarser mesh. That covers the sampling alone, and not the functional or the model. The electrons' coupling to polar phonons is α = 9.1, and AMSET's rates are only of the first order in it, so their mobility from the Boltzmann equation is rough. Along (−0.01, 0.00, 1.00) the electrons' mass is over 3, so their motion that way would be by hopping, and band transport's values along it aren't to be believed. At 300, 600 and 900 K the electrons' free path is no more than an atomic spacing, so the Boltzmann equation fails there, with all that rests on it. No Boltzmann mobility is given for holes. The holes' conductivity mass is over 3 electron masses, so they would go only about an atomic spacing between collisions, and band transport doesn't describe them. Scattering by optical phonons' short-range forces, by other defects and by grain boundaries is left out, which makes a mobility too high. AMSET counts each collision with a polar phonon in full, though most only deflect a carrier slightly, which makes it too low. These mobilities are of carriers that stay in their bands. One that traps itself on a site hops in every direction, and its band's mobility then doesn't apply. AMSET can't tell whether that happens. Whether the crystal can be doped is a question for its defects.

## The gap against temperature of Sr2SnB12O21 in polymorph F1

Structure: F1-1 (P1), 36 atoms; these results are for that ordering alone

Atoms move even at 0 K, and that moves the band edges. The shift is found here by freezing the motion. In a supercell every phonon is given its root mean square amplitude at a temperature, with a random sign, and DFT gives the levels of that one arrangement. Each pattern of signs is calculated forward and reversed, which cancels every term that is odd in the displacements, and several patterns show how much is left of the cross terms between modes. The same signs serve at every temperature. Freezing the atoms is sound between levels that lie far more than a phonon's energy apart, and is rough for closer ones.

The levels are from VASP with r²SCAN+rVV10 at a cutoff of 500 eV. The density is summed at the one wave vector (¼, ¼, ¼) of the supercell, which can split degenerate levels a little, and the wave vectors of the band edges are added with no weight. The weighted point alone sets the Fermi level, so the occupations that VASP prints at the others mean nothing, and the edges are found by counting bands. Only differences from the same supercell at rest are used. A single edge's shift is measured from the cell's mean electrostatic potential, and only the gap's is free of that reference.

### The supercells and their phonons

A displaced supercell samples only the phonons whose waves fit it, so it should be wide in every direction. Among the multiples of the cell of its size, the roundest was taken, and a smaller one to show how much the size matters.

| Supercell | Atoms | Rows, in the cell's vectors | Lengths (Å) | Volume (Å³) |
| --- | --- | --- | --- | --- |
| Main | 144 | 1 1 −1; 1 −1 −1; −2 0 0 | 9.82, 11.69, 12.26 | 1212 |
| Small | 72 | 1 −1 0; 1 1 0; −1 0 1 | 8.63, 8.77, 8.85 | 606 |

The phonons come from PET-MAD, a potential learned from r²SCAN, which is the one meant here unless another is named, by displacements of 0.02 Å at DFT's lattice. Its atoms were first relaxed, and moved by at most 0.106 Å. The modes are then laid on DFT's own positions. The main supercell has 429 modes besides the translations, all real. Their frequencies in THz are:

```
0.67 0.77 1.14 1.31 2.63 2.74 2.77 2.90 2.94 2.97 3.04 3.07 3.08 3.11 3.15 3.24
3.25 3.29 3.57 3.58 3.63 3.66 3.67 3.71 3.73 3.79 3.82 3.84 3.91 3.92 3.93 3.97
4.03 4.18 4.32 4.48 4.87 4.91 5.06 5.06 5.22 5.25 5.27 5.30 5.30 5.42 5.46 5.48
5.63 5.88 6.06 6.06 6.23 6.29 6.33 6.43 6.45 6.48 6.55 6.61 6.64 6.85 6.93 6.94
7.05 7.06 7.07 7.21 7.41 7.50 7.71 7.79 7.81 7.85 8.06 8.10 8.15 8.23 8.24 8.70
8.74 8.77 8.77 8.80 8.84 8.88 8.93 8.97 9.06 9.09 9.33 9.35 9.39 9.41 9.42 9.61
9.68 9.69 9.71 10.01 10.04 10.22 10.24 10.29 10.38 10.41 10.56 10.59 10.72 10.81 10.91 10.97
11.04 11.05 11.21 11.24 11.35 11.36 11.37 11.41 11.42 11.60 11.87 11.90 11.92 12.01 12.03 12.05
12.17 12.20 12.21 12.22 12.26 12.57 12.62 12.68 12.68 12.76 12.78 12.90 12.96 13.10 13.20 13.21
13.49 13.65 13.89 14.04 14.09 14.10 14.18 14.32 14.50 14.56 14.66 14.67 14.70 14.75 14.87 14.89
15.02 15.05 15.11 15.12 15.28 15.35 15.43 15.44 15.45 15.71 15.83 15.88 15.98 16.13 16.14 16.18
16.34 16.43 16.49 16.63 16.65 16.72 16.88 16.91 16.98 17.15 17.22 17.28 17.38 17.50 17.51 17.52
17.54 17.62 17.64 17.73 17.74 17.78 17.90 17.93 18.00 18.03 18.05 18.14 18.14 18.25 18.37 18.43
18.44 18.49 18.50 18.55 18.59 18.67 18.78 18.88 18.89 18.95 19.00 19.03 19.10 19.17 19.19 19.26
19.41 19.42 19.47 19.55 19.65 19.68 19.90 20.00 20.05 20.07 20.08 20.22 20.29 20.38 20.39 20.41
20.43 20.60 20.61 20.63 20.65 20.67 20.69 20.74 20.81 21.23 21.28 21.35 21.35 21.41 21.48 21.70
21.80 21.89 21.90 22.09 22.12 22.16 22.23 22.26 22.30 22.44 22.55 22.57 22.62 22.76 22.90 23.03
23.15 23.30 23.34 23.35 23.45 23.46 23.54 23.60 23.68 23.69 23.87 23.90 24.01 24.04 24.09 24.16
24.22 24.32 24.48 24.50 24.54 24.74 24.79 24.82 24.93 25.00 25.06 25.10 25.15 25.17 25.32 25.78
25.84 25.88 25.98 26.02 26.14 26.21 26.37 26.48 26.54 26.55 26.62 26.64 26.67 27.12 27.13 27.15
27.25 27.29 27.40 27.46 27.47 27.61 27.74 27.95 27.95 28.14 28.39 28.58 28.59 28.62 28.72 28.73
29.13 29.30 29.34 29.37 29.51 29.58 29.59 29.74 29.87 29.94 29.96 30.00 30.00 30.25 30.28 30.36
30.51 30.62 30.73 30.79 30.84 30.90 31.02 31.06 31.09 31.12 31.12 31.16 31.34 31.41 31.67 31.68
31.72 31.85 31.96 31.96 32.07 32.14 32.18 32.19 32.28 32.44 32.46 32.65 32.78 32.79 32.81 32.90
32.92 33.07 33.23 33.23 33.24 33.32 33.35 33.37 33.41 33.86 34.09 34.11 34.14 34.15 34.39 34.41
34.54 34.56 34.56 34.70 34.76 34.84 34.86 35.02 35.04 35.11 35.38 35.42 35.69 35.73 35.84 35.89
35.99 36.08 36.12 36.12 36.14 36.51 36.53 36.88 37.13 37.17 37.25 37.28 39.61
```

A mode of angular frequency ω has the mean square amplitude σ² = (ħ/2ω) coth(ħω/2kT), in coordinates weighted by the square root of the mass. Summed over the modes, that gives each element's root mean square displacement along one axis, in pm:

| T (K) | B | O | Sr | Sn |
| --- | --- | --- | --- | --- |
| 0 | 4.8 | 4.9 | 3.9 | 4.8 |
| 75 | 4.9 | 5.0 | 4.5 | 8.1 |
| 150 | 5.1 | 5.5 | 5.6 | 11.2 |
| 300 | 5.8 | 6.6 | 7.7 | 15.7 |
| 600 | 7.3 | 8.7 | 10.8 | 22.1 |

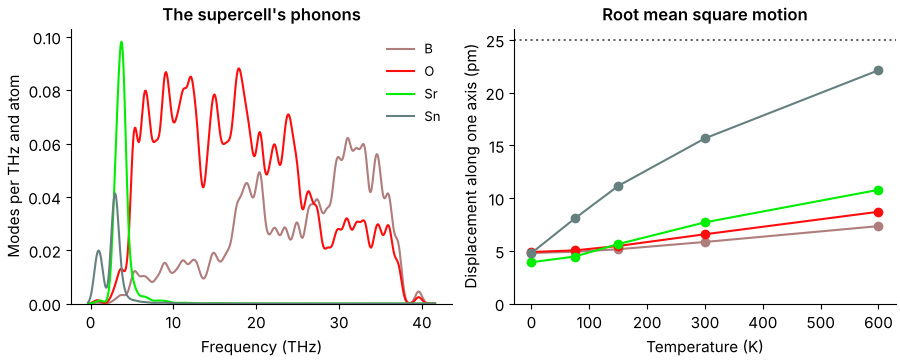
The phonons from which the supercell of 144 atoms is displaced, divided among the elements by their shares of each mode's kinetic energy (left), and each element's harmonic motion (right). Temperatures at which any element passes the dotted line aren't used.

Harmonic motion is taken as a guide only up to 25 pm, and the supercells are displaced as at 0, 300 and 600 K.

### The main supercell, of 144 atoms

At rest its 784 electrons fill 392 bands. VASP's settings, its cycles and its levels round the gap were:

```
ENCUT = 500
EDIFF = 4.32e-05
NBANDS = 522
ISMEAR = 0
SIGMA = 0.02
METAGGA = R2SCAN
LUSE_VDW = True
BPARAM = 11.95
CPARAM = 0.0093
ISYM = -1
```

```
       N       E                     dE             d eps       ncg     rms          rms(c)
DAV:   1    -0.147853028726E+04   -0.14785E+04   -0.36711E+01  5730   0.185E+01    0.286E+01
DAV:   2    -0.147838607717E+04    0.14421E+00   -0.33097E+00  6170   0.836E+00    0.194E+01
DAV:   3    -0.147841813573E+04   -0.32059E-01   -0.20392E+00  6210   0.839E+00    0.846E+00
DAV:   4    -0.147832002315E+04    0.98113E-01   -0.49050E-01  6000   0.273E+00    0.163E+00
DAV:   5    -0.147832214458E+04   -0.21214E-02   -0.91990E-02  6270   0.140E+00    0.145E+00
DAV:   6    -0.147832049419E+04    0.16504E-02   -0.18565E-02  6250   0.727E-01    0.523E-01
DAV:   7    -0.147832047295E+04    0.21240E-04   -0.34199E-03  5740   0.417E-01    0.144E-01
DAV:   8    -0.147832038568E+04    0.87274E-04   -0.11923E-03  5910   0.143E-01    0.202E-01
DAV:   9    -0.147832027913E+04    0.10655E-03   -0.38873E-04  4450   0.128E-01    0.123E-01
DAV:  10    -0.147832022583E+04    0.53299E-04   -0.80166E-05  2730   0.627E-02    0.418E-02
DAV:  11    -0.147832021537E+04    0.10462E-04   -0.26237E-05  2670   0.644E-02    0.721E-03
DAV:  12    -0.147832021696E+04   -0.15934E-05   -0.21600E-05  2610   0.422E-02
   1 F= -.14783202E+04 E0= -.14783202E+04  d E =-.214300E-16
```

```
 k-point     2 :      -0.3333   -0.3333    0.0000
  band No.  band energies     occupation
    387       4.0252      2.00000
    388       4.0367      2.00000
    389       4.7764      2.00000
    390       4.9306      2.00000
    391       4.9999      2.00000
    392       5.0289      2.00000
    393      10.1052      0.00000
    394      10.3283      0.00000
    395      10.3995      0.00000
    396      10.5447      0.00000
    397      10.9450      0.00000
    398      11.0221      0.00000
 k-point     3 :       0.1667    0.1667    0.0000
  band No.  band energies     occupation
    387       3.9818      2.00000
    388       4.0242      2.00000
    389       4.6859      2.00000
    390       4.9621      2.00000
    391       4.9879      2.00000
    392       5.0147      2.00000
    393      10.1036      0.00000
    394      10.3573      0.00000
    395      10.3669      0.00000
    396      10.5692      0.00000
    397      10.9546      0.00000
    398      10.9952      0.00000
```

In the supercell's zone the valence edge lies at (−0.333, −0.333, 0), and the conduction edge at (0.167, 0.167, 0). The gap at rest is 10.1036 − 5.0289 = 5.0747 eV, the energy is −1478.3202 eV, and the root mean square force 0.005 eV/Å.

Vibrations mix levels that are closer than a phonon's energy, which here reaches 164 meV. So each edge is followed as the mean of a group of levels, cut off at the widest spacing that starts within 100 meV of the edge and ends beyond 35 meV. That is the mean of 3 levels within 0.098 eV for the valence edge, at 4.9865 eV, and one level for the conduction edge, at 10.1036 eV. Their separation at rest is 5.1171 eV, and its change is taken as the gap's shift.

#### Main supercell at 0 K

Pattern 1, forward: 12 cycles, energy −1469.6679 eV, root mean square force 1.234 eV/Å.

```
 k-point     2 :      -0.3333   -0.3333    0.0000
  band No.  band energies     occupation
    387       4.2918      2.00000
    388       4.3071      2.00000
    389       4.8094      2.00000
    390       4.9739      2.00000
    391       4.9932      2.00000
    392       5.1787      2.00000
    393      10.1729      0.00000
    394      10.3166      0.00000
    395      10.3696      0.00000
    396      10.5963      0.00000
    397      10.9950      0.00000
    398      11.0556      0.00000
 k-point     3 :       0.1667    0.1667    0.0000
  band No.  band energies     occupation
    387       4.2804      2.00000
    388       4.3068      2.00000
    389       4.7348      2.00000
    390       4.9628      2.00000
    391       5.0046      2.00000
    392       5.1691      2.00000
    393      10.1669      0.00000
    394      10.3211      0.00000
    395      10.3757      0.00000
    396      10.6225      0.00000
    397      10.9827      0.00000
    398      11.0248      0.00000
```

Pattern 1, reversed: 12 cycles, energy −1469.7388 eV, root mean square force 1.240 eV/Å.

```
 k-point     2 :      -0.3333   -0.3333    0.0000
  band No.  band energies     occupation
    387       4.2445      2.00000
    388       4.3457      2.00000
    389       4.7733      2.00000
    390       4.9213      2.00000
    391       5.0051      2.00000
    392       5.2010      2.00000
    393       9.9770      0.00000
    394      10.2294      0.00000
    395      10.4477      0.00000
    396      10.5299      0.00000
    397      10.7558      0.00000
    398      10.8761      0.00000
 k-point     3 :       0.1667    0.1667    0.0000
  band No.  band energies     occupation
    387       4.2482      2.00000
    388       4.3499      2.00000
    389       4.6847      2.00000
    390       4.9067      2.00000
    391       5.0257      2.00000
    392       5.1936      2.00000
    393       9.9758      0.00000
    394      10.2440      0.00000
    395      10.4330      0.00000
    396      10.5391      0.00000
    397      10.7670      0.00000
    398      10.8667      0.00000
```

Pattern 2, forward: 12 cycles, energy −1469.8546 eV, root mean square force 1.181 eV/Å.

```
 k-point     2 :      -0.3333   -0.3333    0.0000
  band No.  band energies     occupation
    387       4.5353      2.00000
    388       4.6602      2.00000
    389       4.7146      2.00000
    390       4.9535      2.00000
    391       5.0609      2.00000
    392       5.1828      2.00000
    393       9.8115      0.00000
    394      10.2668      0.00000
    395      10.3685      0.00000
    396      10.4882      0.00000
    397      10.7170      0.00000
    398      10.9560      0.00000
 k-point     3 :       0.1667    0.1667    0.0000
  band No.  band energies     occupation
    387       4.5007      2.00000
    388       4.6617      2.00000
    389       4.7170      2.00000
    390       4.9328      2.00000
    391       5.0569      2.00000
    392       5.1760      2.00000
    393       9.8142      0.00000
    394      10.2422      0.00000
    395      10.3905      0.00000
    396      10.4936      0.00000
    397      10.7390      0.00000
    398      10.9647      0.00000
```

Pattern 2, reversed: 12 cycles, energy −1469.5881 eV, root mean square force 1.235 eV/Å.

```
 k-point     2 :      -0.3333   -0.3333    0.0000
  band No.  band energies     occupation
    387       4.4758      2.00000
    388       4.5708      2.00000
    389       4.8357      2.00000
    390       4.9722      2.00000
    391       5.0837      2.00000
    392       5.3381      2.00000
    393       9.9080      0.00000
    394      10.3285      0.00000
    395      10.4985      0.00000
    396      10.7153      0.00000
    397      10.9430      0.00000
    398      11.0236      0.00000
 k-point     3 :       0.1667    0.1667    0.0000
  band No.  band energies     occupation
    387       4.4549      2.00000
    388       4.5835      2.00000
    389       4.7623      2.00000
    390       4.9683      2.00000
    391       5.0767      2.00000
    392       5.3315      2.00000
    393       9.9107      0.00000
    394      10.3246      0.00000
    395      10.5165      0.00000
    396      10.7135      0.00000
    397      10.9329      0.00000
    398      11.0456      0.00000
```

Pattern 3, forward: 12 cycles, energy −1469.8449 eV, root mean square force 1.190 eV/Å.

```
 k-point     2 :      -0.3333   -0.3333    0.0000
  band No.  band energies     occupation
    387       4.2150      2.00000
    388       4.2779      2.00000
    389       4.8055      2.00000
    390       4.9584      2.00000
    391       5.1837      2.00000
    392       5.3282      2.00000
    393      10.1115      0.00000
    394      10.3287      0.00000
    395      10.5627      0.00000
    396      10.7823      0.00000
    397      10.9046      0.00000
    398      11.0872      0.00000
 k-point     3 :       0.1667    0.1667    0.0000
  band No.  band energies     occupation
    387       4.2063      2.00000
    388       4.2856      2.00000
    389       4.7395      2.00000
    390       4.9619      2.00000
    391       5.1738      2.00000
    392       5.3195      2.00000
    393      10.1083      0.00000
    394      10.3481      0.00000
    395      10.5421      0.00000
    396      10.8021      0.00000
    397      10.9143      0.00000
    398      11.0647      0.00000
```

Pattern 3, reversed: 12 cycles, energy −1469.6283 eV, root mean square force 1.277 eV/Å.

```
 k-point     2 :      -0.3333   -0.3333    0.0000
  band No.  band energies     occupation
    387       4.2897      2.00000
    388       4.4738      2.00000
    389       4.6862      2.00000
    390       4.8201      2.00000
    391       5.0165      2.00000
    392       5.1386      2.00000
    393       9.9172      0.00000
    394      10.1287      0.00000
    395      10.2853      0.00000
    396      10.5220      0.00000
    397      10.7884      0.00000
    398      10.9381      0.00000
 k-point     3 :       0.1667    0.1667    0.0000
  band No.  band energies     occupation
    387       4.2647      2.00000
    388       4.4824      2.00000
    389       4.6269      2.00000
    390       4.8143      2.00000
    391       5.0011      2.00000
    392       5.1334      2.00000
    393       9.9143      0.00000
    394      10.1511      0.00000
    395      10.2573      0.00000
    396      10.5574      0.00000
    397      10.8042      0.00000
    398      10.8661      0.00000
```

| Pattern | Separation, forward (eV) | Reversed (eV) | Their mean (eV) | Less that at rest (meV) | Valence edge's shift (meV) | Conduction edge's shift (meV) |
| --- | --- | --- | --- | --- | --- | --- |
| 1 | 5.1183 | 4.9333 | 5.0258 | −91.3 | +59.1 | −32.3 |
| 2 | 4.7485 | 4.7794 | 4.7639 | −353.2 | +112.1 | −241.2 |
| 3 | 4.9515 | 4.9226 | 4.9371 | −180.1 | +87.8 | −92.3 |

The mean shift of the gap is −208.2 meV, with a standard error of 76.9 meV over the 3 patterns.

#### Main supercell at 300 K

Pattern 1, forward: 12 cycles, energy −1467.7927 eV, root mean square force 1.281 eV/Å.

```
 k-point     2 :      -0.3333   -0.3333    0.0000
  band No.  band energies     occupation
    387       4.3535      2.00000
    388       4.3951      2.00000
    389       5.0163      2.00000
    390       5.1999      2.00000
    391       5.2276      2.00000
    392       5.3284      2.00000
    393      10.4473      0.00000
    394      10.5013      0.00000
    395      10.7760      0.00000
    396      10.8769      0.00000
    397      11.2010      0.00000
    398      11.2992      0.00000
 k-point     3 :       0.1667    0.1667    0.0000
  band No.  band energies     occupation
    387       4.3412      2.00000
    388       4.3982      2.00000
    389       4.9436      2.00000
    390       5.2061      2.00000
    391       5.2297      2.00000
    392       5.3175      2.00000
    393      10.4490      0.00000
    394      10.4930      0.00000
    395      10.7813      0.00000
    396      10.9304      0.00000
    397      11.1493      0.00000
    398      11.2742      0.00000
```

Pattern 1, reversed: 12 cycles, energy −1468.3588 eV, root mean square force 1.263 eV/Å.

```
 k-point     2 :      -0.3333   -0.3333    0.0000
  band No.  band energies     occupation
    387       4.2693      2.00000
    388       4.3887      2.00000
    389       4.8173      2.00000
    390       4.9919      2.00000
    391       5.0409      2.00000
    392       5.3300      2.00000
    393      10.0023      0.00000
    394      10.3159      0.00000
    395      10.4974      0.00000
    396      10.7181      0.00000
    397      10.8600      0.00000
    398      10.9736      0.00000
 k-point     3 :       0.1667    0.1667    0.0000
  band No.  band energies     occupation
    387       4.2599      2.00000
    388       4.3905      2.00000
    389       4.7290      2.00000
    390       4.9773      2.00000
    391       5.0661      2.00000
    392       5.3259      2.00000
    393      10.0025      0.00000
    394      10.3240      0.00000
    395      10.5073      0.00000
    396      10.7048      0.00000
    397      10.8549      0.00000
    398      10.9835      0.00000
```

Pattern 2, forward: 27 cycles, energy −1468.2319 eV, root mean square force 1.225 eV/Å.

```
 k-point     2 :      -0.3333   -0.3333    0.0000
  band No.  band energies     occupation
    387       4.5223      2.00000
    388       4.6163      2.00000
    389       4.7023      2.00000
    390       4.9222      2.00000
    391       5.1059      2.00000
    392       5.3771      2.00000
    393       9.8168      0.00000
    394      10.2593      0.00000
    395      10.4025      0.00000
    396      10.7201      0.00000
    397      10.7655      0.00000
    398      11.0205      0.00000
 k-point     3 :       0.1667    0.1667    0.0000
  band No.  band energies     occupation
    387       4.5028      2.00000
    388       4.6053      2.00000
    389       4.7019      2.00000
    390       4.9074      2.00000
    391       5.1097      2.00000
    392       5.3683      2.00000
    393       9.8182      0.00000
    394      10.2759      0.00000
    395      10.3717      0.00000
    396      10.7485      0.00000
    397      10.7843      0.00000
    398      10.9884      0.00000
```

Pattern 2, reversed: 12 cycles, energy −1467.1447 eV, root mean square force 1.335 eV/Å.

```
 k-point     2 :      -0.3333   -0.3333    0.0000
  band No.  band energies     occupation
    387       4.4979      2.00000
    388       4.5681      2.00000
    389       4.8789      2.00000
    390       5.0185      2.00000
    391       5.3898      2.00000
    392       5.8129      2.00000
    393       9.9501      0.00000
    394      10.4968      0.00000
    395      10.7255      0.00000
    396      11.0547      0.00000
    397      11.1503      0.00000
    398      11.2174      0.00000
 k-point     3 :       0.1667    0.1667    0.0000
  band No.  band energies     occupation
    387       4.4834      2.00000
    388       4.5787      2.00000
    389       4.8196      2.00000
    390       5.0175      2.00000
    391       5.3775      2.00000
    392       5.8027      2.00000
    393       9.9537      0.00000
    394      10.4907      0.00000
    395      10.7432      0.00000
    396      11.0410      0.00000
    397      11.1295      0.00000
    398      11.2729      0.00000
```

Pattern 3, forward: 12 cycles, energy −1467.9221 eV, root mean square force 1.244 eV/Å.

```
 k-point     2 :      -0.3333   -0.3333    0.0000
  band No.  band energies     occupation
    387       4.2298      2.00000
    388       4.2760      2.00000
    389       4.8681      2.00000
    390       5.0073      2.00000
    391       5.2329      2.00000
    392       5.9469      2.00000
    393      10.1623      0.00000
    394      10.4243      0.00000
    395      10.7696      0.00000
    396      10.9623      0.00000
    397      11.0428      0.00000
    398      11.1046      0.00000
 k-point     3 :       0.1667    0.1667    0.0000
  band No.  band energies     occupation
    387       4.2098      2.00000
    388       4.2899      2.00000
    389       4.8099      2.00000
    390       5.0122      2.00000
    391       5.2244      2.00000
    392       5.9357      2.00000
    393      10.1602      0.00000
    394      10.4396      0.00000
    395      10.7577      0.00000
    396      10.9715      0.00000
    397      11.0500      0.00000
    398      11.0918      0.00000
```

Pattern 3, reversed: 12 cycles, energy −1468.1007 eV, root mean square force 1.302 eV/Å.

```
 k-point     2 :      -0.3333   -0.3333    0.0000
  band No.  band energies     occupation
    387       4.2831      2.00000
    388       4.4518      2.00000
    389       4.7348      2.00000
    390       5.0010      2.00000
    391       5.0521      2.00000
    392       5.2021      2.00000
    393       9.8532      0.00000
    394      10.2518      0.00000
    395      10.4251      0.00000
    396      10.6780      0.00000
    397      10.8037      0.00000
    398      11.0315      0.00000
 k-point     3 :       0.1667    0.1667    0.0000
  band No.  band energies     occupation
    387       4.2733      2.00000
    388       4.4587      2.00000
    389       4.6695      2.00000
    390       4.9799      2.00000
    391       5.0620      2.00000
    392       5.1941      2.00000
    393       9.8566      0.00000
    394      10.2396      0.00000
    395      10.4394      0.00000
    396      10.7004      0.00000
    397      10.7900      0.00000
    398      11.0233      0.00000
```

| Pattern | Separation, forward (eV) | Reversed (eV) | Their mean (eV) | Less that at rest (meV) | Valence edge's shift (meV) | Conduction edge's shift (meV) |
| --- | --- | --- | --- | --- | --- | --- |
| 1 | 5.1970 | 4.8816 | 5.0393 | −77.8 | +200.0 | +122.1 |
| 2 | 4.6831 | 4.5466 | 4.6149 | −502.3 | +284.6 | −217.7 |
| 3 | 4.7645 | 4.7715 | 4.7680 | −349.1 | +253.9 | −95.2 |

The mean shift of the gap is −309.7 meV, with a standard error of 124.1 meV over the 3 patterns.

#### Main supercell at 600 K

Pattern 1, forward: 12 cycles, energy −1462.8815 eV, root mean square force 1.470 eV/Å.

```
 k-point     2 :      -0.3333   -0.3333    0.0000
  band No.  band energies     occupation
    387       4.3986      2.00000
    388       4.5239      2.00000
    389       5.1127      2.00000
    390       5.3701      2.00000
    391       5.5111      2.00000
    392       5.6839      2.00000
    393      10.5102      0.00000
    394      10.6593      0.00000
    395      11.0927      0.00000
    396      11.1370      0.00000
    397      11.3605      0.00000
    398      11.4265      0.00000
 k-point     3 :       0.1667    0.1667    0.0000
  band No.  band energies     occupation
    387       4.3893      2.00000
    388       4.5290      2.00000
    389       5.0648      2.00000
    390       5.3555      2.00000
    391       5.5105      2.00000
    392       5.6780      2.00000
    393      10.5106      0.00000
    394      10.6533      0.00000
    395      11.1021      0.00000
    396      11.2040      0.00000
    397      11.3084      0.00000
    398      11.4135      0.00000
```

Pattern 1, reversed: 12 cycles, energy −1464.3109 eV, root mean square force 1.408 eV/Å.

```
 k-point     2 :      -0.3333   -0.3333    0.0000
  band No.  band energies     occupation
    387       4.3524      2.00000
    388       4.4771      2.00000
    389       4.8816      2.00000
    390       5.0887      2.00000
    391       5.1475      2.00000
    392       5.5424      2.00000
    393      10.0475      0.00000
    394      10.3997      0.00000
    395      10.5848      0.00000
    396      10.8643      0.00000
    397      11.0030      0.00000
    398      11.0851      0.00000
 k-point     3 :       0.1667    0.1667    0.0000
  band No.  band energies     occupation
    387       4.3415      2.00000
    388       4.4773      2.00000
    389       4.7995      2.00000
    390       5.0681      2.00000
    391       5.1734      2.00000
    392       5.5401      2.00000
    393      10.0496      0.00000
    394      10.4067      0.00000
    395      10.6011      0.00000
    396      10.8449      0.00000
    397      10.9793      0.00000
    398      11.1063      0.00000
```

Pattern 2, forward: 12 cycles, energy −1463.7462 eV, root mean square force 1.390 eV/Å.

```
 k-point     2 :      -0.3333   -0.3333    0.0000
  band No.  band energies     occupation
    387       4.5932      2.00000
    388       4.6217      2.00000
    389       4.7625      2.00000
    390       4.9217      2.00000
    391       5.1618      2.00000
    392       5.7817      2.00000
    393       9.7357      0.00000
    394      10.2234      0.00000
    395      10.3900      0.00000
    396      10.6606      0.00000
    397      10.8729      0.00000
    398      11.0689      0.00000
 k-point     3 :       0.1667    0.1667    0.0000
  band No.  band energies     occupation
    387       4.5766      2.00000
    388       4.6122      2.00000
    389       4.7628      2.00000
    390       4.9105      2.00000
    391       5.1647      2.00000
    392       5.7752      2.00000
    393       9.7377      0.00000
    394      10.2354      0.00000
    395      10.3657      0.00000
    396      10.6907      0.00000
    397      10.8650      0.00000
    398      11.0772      0.00000
```

Pattern 2, reversed: 12 cycles, energy −1459.8039 eV, root mean square force 2.032 eV/Å.

```
 k-point     2 :      -0.3333   -0.3333    0.0000
  band No.  band energies     occupation
    387       4.5641      2.00000
    388       4.6587      2.00000
    389       4.8957      2.00000
    390       5.0642      2.00000
    391       5.5144      2.00000
    392       6.5775      2.00000
    393       9.8988      0.00000
    394      10.5778      0.00000
    395      10.7936      0.00000
    396      11.1297      0.00000
    397      11.2067      0.00000
    398      11.3404      0.00000
 k-point     3 :       0.1667    0.1667    0.0000
  band No.  band energies     occupation
    387       4.5540      2.00000
    388       4.6654      2.00000
    389       4.8443      2.00000
    390       5.0591      2.00000
    391       5.5040      2.00000
    392       6.5668      2.00000
    393       9.9016      0.00000
    394      10.5720      0.00000
    395      10.8076      0.00000
    396      11.1027      0.00000
    397      11.2313      0.00000
    398      11.3568      0.00000
```

Pattern 3, forward: 12 cycles, energy −1462.8423 eV, root mean square force 1.454 eV/Å.

```
 k-point     2 :      -0.3333   -0.3333    0.0000
  band No.  band energies     occupation
    387       4.2957      2.00000
    388       4.3546      2.00000
    389       4.9023      2.00000
    390       5.0599      2.00000
    391       5.3098      2.00000
    392       6.6184      2.00000
    393      10.1327      0.00000
    394      10.4923      0.00000
    395      10.8114      0.00000
    396      10.9767      0.00000
    397      11.0339      0.00000
    398      11.1384      0.00000
 k-point     3 :       0.1667    0.1667    0.0000
  band No.  band energies     occupation
    387       4.2890      2.00000
    388       4.3719      2.00000
    389       4.8525      2.00000
    390       5.0610      2.00000
    391       5.3029      2.00000
    392       6.6076      2.00000
    393      10.1320      0.00000
    394      10.5051      0.00000
    395      10.8113      0.00000
    396      10.9603      0.00000
    397      11.0717      0.00000
    398      11.1158      0.00000
```

Pattern 3, reversed: 12 cycles, energy −1463.4161 eV, root mean square force 1.496 eV/Å.

```
 k-point     2 :      -0.3333   -0.3333    0.0000
  band No.  band energies     occupation
    387       4.3073      2.00000
    388       4.4913      2.00000
    389       4.7051      2.00000
    390       5.0891      2.00000
    391       5.1817      2.00000
    392       5.5639      2.00000
    393       9.7493      0.00000
    394      10.2577      0.00000
    395      10.4940      0.00000
    396      10.7278      0.00000
    397      10.9810      0.00000
    398      11.1155      0.00000
 k-point     3 :       0.1667    0.1667    0.0000
  band No.  band energies     occupation
    387       4.3163      2.00000
    388       4.4975      2.00000
    389       4.6504      2.00000
    390       5.0621      2.00000
    391       5.1865      2.00000
    392       5.5588      2.00000
    393       9.7537      0.00000
    394      10.2455      0.00000
    395      10.5193      0.00000
    396      10.7117      0.00000
    397      10.9923      0.00000
    398      11.1103      0.00000
```

| Pattern | Separation, forward (eV) | Reversed (eV) | Their mean (eV) | Less that at rest (meV) | Valence edge's shift (meV) | Conduction edge's shift (meV) |
| --- | --- | --- | --- | --- | --- | --- |
| 1 | 4.9889 | 4.7901 | 4.8895 | −227.7 | +404.1 | +176.5 |
| 2 | 4.4493 | 4.1829 | 4.3161 | −801.0 | +517.1 | −284.0 |
| 3 | 4.4693 | 4.4755 | 4.4724 | −644.8 | +484.0 | −160.8 |

The mean shift of the gap is −557.8 meV, with a standard error of 171.1 meV over the 3 patterns.

### The small supercell, of 72 atoms

At rest its 392 electrons fill 196 bands. VASP's settings, its cycles and its levels round the gap were:

```
ENCUT = 500
EDIFF = 2.16e-05
NBANDS = 261
ISMEAR = 0
SIGMA = 0.02
METAGGA = R2SCAN
LUSE_VDW = True
BPARAM = 11.95
CPARAM = 0.0093
ISYM = -1
```

```
       N       E                     dE             d eps       ncg     rms          rms(c)
DAV:   1    -0.739371975839E+03   -0.73937E+03   -0.16926E+01  2775   0.171E+01    0.178E+01
DAV:   2    -0.739201443169E+03    0.17053E+00   -0.97861E-01  2700   0.494E+00    0.111E+01
DAV:   3    -0.739221929713E+03   -0.20487E-01   -0.73761E-01  2880   0.581E+00    0.265E+00
DAV:   4    -0.739192241047E+03    0.29689E-01   -0.18967E-01  2955   0.195E+00    0.159E+00
DAV:   5    -0.739193446896E+03   -0.12058E-02   -0.17103E-02  2745   0.641E-01    0.458E-01
DAV:   6    -0.739193098520E+03    0.34838E-03   -0.20440E-03  3000   0.445E-01    0.272E-01
DAV:   7    -0.739193081843E+03    0.16677E-04   -0.28460E-04  2535   0.168E-01    0.555E-02
DAV:   8    -0.739193074496E+03    0.73471E-05   -0.50650E-05  1680   0.783E-02    0.260E-02
DAV:   9    -0.739193047769E+03    0.26727E-04   -0.35532E-05  1440   0.603E-02    0.483E-03
DAV:  10    -0.739193042445E+03    0.53243E-05   -0.14490E-05  1275   0.304E-02    0.467E-03
DAV:  11    -0.739193035147E+03    0.72982E-05   -0.92546E-06  1155   0.437E-02    0.198E-03
DAV:  12    -0.739193032840E+03    0.23062E-05   -0.56225E-06  1200   0.250E-02
   1 F= -.73919303E+03 E0= -.73919303E+03  d E =-.329166E-31
```

```
 k-point     2 :       0.0000    0.0000   -0.1667
  band No.  band energies     occupation
    191       3.8340      2.00000
    192       3.8504      2.00000
    193       3.9808      2.00000
    194       3.9820      2.00000
    195       4.6851      2.00000
    196       5.0278      2.00000
    197      10.3278      0.00000
    198      10.5688      0.00000
    199      10.9443      0.00000
    200      11.1325      0.00000
    201      11.4160      0.00000
    202      11.6678      0.00000
 k-point     3 :      -0.5000   -0.5000    0.3333
  band No.  band energies     occupation
    191       3.7716      2.00000
    192       3.8785      2.00000
    193       3.9471      2.00000
    194       4.0227      2.00000
    195       4.9611      2.00000
    196       4.9989      2.00000
    197      10.1033      0.00000
    198      10.3988      0.00000
    199      10.9950      0.00000
    200      11.0947      0.00000
    201      11.3123      0.00000
    202      11.6236      0.00000
```

In the supercell's zone the valence edge lies at (0, 0, −0.167), and the conduction edge at (−0.5, −0.5, 0.333). The gap at rest is 10.1033 − 5.0278 = 5.0755 eV, the energy is −739.1930 eV, and the root mean square force 0.007 eV/Å.

Vibrations mix levels that are closer than a phonon's energy, which here reaches 155 meV. So each edge is followed as the mean of a group of levels, cut off at the widest spacing that starts within 100 meV of the edge and ends beyond 35 meV. That is one level for the valence edge, at 5.0278 eV, and one level for the conduction edge, at 10.1033 eV. Their separation at rest is 5.0755 eV, and its change is taken as the gap's shift.

#### Small supercell at 300 K

Pattern 1, forward: 12 cycles, energy −734.2101 eV, root mean square force 1.242 eV/Å.

```
 k-point     2 :       0.0000    0.0000   -0.1667
  band No.  band energies     occupation
    191       3.9512      2.00000
    192       4.0145      2.00000
    193       4.0968      2.00000
    194       4.3159      2.00000
    195       4.8004      2.00000
    196       5.3136      2.00000
    197      10.3630      0.00000
    198      10.7899      0.00000
    199      10.9874      0.00000
    200      11.4209      0.00000
    201      11.7009      0.00000
    202      12.0615      0.00000
 k-point     3 :      -0.5000   -0.5000    0.3333
  band No.  band energies     occupation
    191       4.0039      2.00000
    192       4.0382      2.00000
    193       4.1158      2.00000
    194       4.3024      2.00000
    195       5.0097      2.00000
    196       5.3784      1.99387
    197      10.1022      0.00000
    198      10.6193      0.00000
    199      11.0847      0.00000
    200      11.3785      0.00000
    201      11.6590      0.00000
    202      12.0653      0.00000
```

Pattern 1, reversed: 12 cycles, energy −734.0056 eV, root mean square force 1.248 eV/Å.

```
 k-point     2 :       0.0000    0.0000   -0.1667
  band No.  band energies     occupation
    191       4.1286      2.00000
    192       4.2431      2.00000
    193       4.3206      2.00000
    194       4.3875      2.00000
    195       4.9238      2.00000
    196       5.2979      1.99993
    197      10.4943      0.00000
    198      10.7741      0.00000
    199      11.1344      0.00000
    200      11.3194      0.00000
    201      11.6300      0.00000
    202      12.0059      0.00000
 k-point     3 :      -0.5000   -0.5000    0.3333
  band No.  band energies     occupation
    191       4.1453      2.00000
    192       4.1764      2.00000
    193       4.2291      2.00000
    194       4.4064      2.00000
    195       5.1492      2.00000
    196       5.2754      2.00000
    197      10.3766      0.00000
    198      10.5898      0.00000
    199      11.0436      0.00000
    200      11.3570      0.00000
    201      11.4552      0.00000
    202      12.0118      0.00000
```

Pattern 2, forward: 12 cycles, energy −734.0188 eV, root mean square force 1.257 eV/Å.

```
 k-point     2 :       0.0000    0.0000   -0.1667
  band No.  band energies     occupation
    191       3.9445      2.00000
    192       4.0477      2.00000
    193       4.0876      2.00000
    194       4.3238      2.00000
    195       4.9824      2.00000
    196       5.4726      2.00000
    197      10.4352      0.00000
    198      10.9510      0.00000
    199      11.0651      0.00000
    200      11.5480      0.00000
    201      11.7935      0.00000
    202      12.1903      0.00000
 k-point     3 :      -0.5000   -0.5000    0.3333
  band No.  band energies     occupation
    191       3.9427      2.00000
    192       3.9621      2.00000
    193       4.1291      2.00000
    194       4.3428      2.00000
    195       5.1460      2.00000
    196       5.5509      2.00000
    197      10.3169      0.00000
    198      10.7376      0.00000
    199      11.0904      0.00000
    200      11.5385      0.00000
    201      11.6390      0.00000
    202      12.2963      0.00000
```

Pattern 2, reversed: 12 cycles, energy −734.0541 eV, root mean square force 1.332 eV/Å.

```
 k-point     2 :       0.0000    0.0000   -0.1667
  band No.  band energies     occupation
    191       3.9661      2.00000
    192       4.0288      2.00000
    193       4.1249      2.00000
    194       4.2016      2.00000
    195       4.6802      2.00000
    196       5.1757      2.00000
    197      10.2160      0.00000
    198      10.7039      0.00000
    199      10.9426      0.00000
    200      11.3060      0.00000
    201      11.5282      0.00000
    202      11.6403      0.00000
 k-point     3 :      -0.5000   -0.5000    0.3333
  band No.  band energies     occupation
    191       3.9414      2.00000
    192       4.0571      2.00000
    193       4.1661      2.00000
    194       4.2047      2.00000
    195       4.8569      2.00000
    196       5.1962      2.00000
    197       9.9450      0.00000
    198      10.5610      0.00000
    199      10.9459      0.00000
    200      11.2754      0.00000
    201      11.5298      0.00000
    202      11.6348      0.00000
```

| Pattern | Separation, forward (eV) | Reversed (eV) | Their mean (eV) | Less that at rest (meV) | Valence edge's shift (meV) | Conduction edge's shift (meV) |
| --- | --- | --- | --- | --- | --- | --- |
| 1 | 4.7886 | 5.0787 | 4.9337 | −141.9 | +277.9 | +136.1 |
| 2 | 4.8443 | 4.7693 | 4.8068 | −268.7 | +296.3 | +27.6 |

The mean shift of the gap is −205.3 meV, with a standard error of 63.4 meV over the 2 patterns.

### Wider groups of levels

Displacements also make the edge's levels repel those a little further out. That narrows the gap in the real crystal too, but a supercell holds only a few of those levels, and one that happens to lie close can push far too hard. In a flat band the outermost level is also just that of the site which the displacements favour most. The mean of a wider group, cut off at the widest spacing between 0.15 and 0.35 eV from the edge, has none of these effects among its own levels, real or not, though it keeps those with deeper ones, and may take in other bands that move differently. Its difference from the edge's own shift is counted as an error. In the main supercell the wide groups have 4 and 1 of the valence and conduction levels, whose means lie 5.1696 eV apart at rest. In the small supercell the wide groups have 2 and 2 of the valence and conduction levels, whose means lie 5.3946 eV apart at rest.

| Supercell | T (K) | Pattern | Separation, forward (eV) | Reversed (eV) | Their mean less that at rest (meV) |
| --- | --- | --- | --- | --- | --- |
| Main | 0 | 1 | 5.1781 | 5.0006 | −80.3 |
| Main | 0 | 2 | 4.8362 | 4.8533 | −324.9 |
| Main | 0 | 3 | 5.0393 | 4.9990 | −150.5 |
| Main | 300 | 1 | 5.2559 | 4.9575 | −62.9 |
| Main | 300 | 2 | 4.7913 | 4.6787 | −434.7 |
| Main | 300 | 3 | 4.8964 | 4.8591 | −291.9 |
| Main | 600 | 1 | 5.0911 | 4.8845 | −181.8 |
| Main | 600 | 2 | 4.5808 | 4.3887 | −684.9 |
| Main | 600 | 3 | 4.6594 | 4.6188 | −530.6 |
| Small | 300 | 1 | 5.3037 | 5.3723 | −56.5 |
| Small | 300 | 2 | 5.2998 | 5.3251 | −82.2 |

### The amplitudes against DFT's forces

The displaced supercells also test the amplitudes. DFT's forces F do the work W = −F·u against the displacements u, which for harmonic motion is twice the energy E above rest. So 2E − W/2 is the quadratic part of DFT's energy, which should equal the potential's harmonic energy, and W/2 − E is the quartic part.

| T (K) | Pattern | Potential's harmonic energy (eV) | E, mean of the pair (eV) | W, mean of the pair (eV) | Quadratic part (eV) | Quartic part (eV) |
| --- | --- | --- | --- | --- | --- | --- |
| 0 | 1 | 8.448 | 8.617 | 17.269 | 8.599 | 0.018 |
| 0 | 2 | 8.448 | 8.599 | 17.235 | 8.580 | 0.019 |
| 0 | 3 | 8.448 | 8.584 | 17.209 | 8.563 | 0.021 |
| 300 | 1 | 9.809 | 10.244 | 20.836 | 10.071 | 0.174 |
| 300 | 2 | 9.809 | 10.632 | 22.544 | 9.992 | 0.640 |
| 300 | 3 | 9.809 | 10.309 | 21.272 | 9.982 | 0.327 |
| 600 | 1 | 13.622 | 14.724 | 30.801 | 14.047 | 0.677 |
| 600 | 2 | 13.622 | 16.545 | 39.371 | 13.405 | 3.140 |
| 600 | 3 | 13.622 | 15.191 | 33.164 | 13.800 | 1.391 |

The mean work over twice the potential's mean harmonic energy is r = 1.020 at 0 K, r = 1.098 at 300 K and r = 1.264 at 600 K. A ratio above 1, from either part, means that DFT's own amplitudes would be smaller. Their squares, and with them the shift, go as 1/√r at 0 K and nearer to 1/r when warm.

### Polar waves longer than the supercell

A periodic supercell holds no wave longer than itself, and so misses the long-range field of those longitudinal optical phonons, which binds a free electron and a free hole. That part is added by Fröhlich's model, to lowest order, over a sphere of wave vectors with the volume of the supercell's zone. Its radius is q = (6π²/1212)^(1/3) = 0.3656 Å⁻¹. A phonon of energy ħω and strength s moves an edge of mass m into the gap by s (e²k/π) [(n + 1) arctan(q/k) + (n/2) ln|(q − k)/(q + k)|], where k = √(2mω/ħ), n is its Bose occupation and e² = 14.400 eV Å. The second term, for absorption, works against the first, so this part need not grow on warming. Its singularity at q = k is rounded off over a tenth of k.

The phonons and strengths are the poles of the inverse of the direction-averaged permittivity, from this structure's Born charges, modes at Γ and electronic permittivity, ε∞ = 3.289. Those three are taken from the calculation of the permittivity and Born charges, by perturbation theory and finite displacements. The strengths add up to 0.2746, which is 1/ε∞ less the inverse of the static permittivity. The bands' curvatures are second differences of VASP's r²SCAN levels in the relaxed structure, at each edge and 0.05 Å⁻¹ to either side of it:

| Inverse mass (1/mₑ) | Along x | Along y | Along z |
| --- | --- | --- | --- |
| Holes | 0.231 | 0.194 | 0.052 |
| Electrons | 0.714 | 1.097 | 0.005 |

The masses are the inverses of these, and are capped at 50 electron masses. An inverse mass under 0.1 means that the level moves by under 1 meV over that step, or the wrong way, so it shows little more than that the band is flat there. The formula is averaged over 400 directions d, along each of which the inverse mass is the sum of d²/m over x, y and z.

| Phonon (meV) | Strength s | Hole at 0 K (meV) | Electron at 0 K (meV) | Hole at 300 K (meV) | Electron at 300 K (meV) | Hole at 600 K (meV) | Electron at 600 K (meV) |
| --- | --- | --- | --- | --- | --- | --- | --- |
| 6.00 | 0.0624 | 38.3 | 23.6 | 149.8 | 99.6 | 274.9 | 184.8 |
| 12.24 | 0.0014 | 1.2 | 0.7 | 2.3 | 1.6 | 3.8 | 2.8 |
| 12.63 | 0.0011 | 0.9 | 0.6 | 1.7 | 1.2 | 2.7 | 2.0 |
| 13.98 | 0.0005 | 0.4 | 0.2 | 0.7 | 0.5 | 1.1 | 0.8 |
| 15.33 | 0.0073 | 6.3 | 4.1 | 10.5 | 7.6 | 16.1 | 12.4 |
| 15.82 | 0.0006 | 0.5 | 0.3 | 0.8 | 0.6 | 1.3 | 1.0 |
| 16.42 | 0.0011 | 1.0 | 0.6 | 1.5 | 1.1 | 2.3 | 1.8 |
| 19.03 | 0.0022 | 2.0 | 1.3 | 2.9 | 2.1 | 4.1 | 3.3 |
| 21.88 | 0.0014 | 1.4 | 0.9 | 1.8 | 1.4 | 2.4 | 2.0 |
| 22.36 | 0.0025 | 2.5 | 1.6 | 3.1 | 2.4 | 4.1 | 3.6 |
| 23.35 | 0.0479 | 47.3 | 31.4 | 58.1 | 44.7 | 75.2 | 65.7 |
| 27.20 | 0.0001 | 0.1 | 0.1 | 0.2 | 0.1 | 0.2 | 0.2 |
| 27.44 | 0.0001 | 0.1 | 0.1 | 0.1 | 0.1 | 0.2 | 0.2 |
| 31.12 | 0.0001 | 0.1 | 0.1 | 0.1 | 0.1 | 0.1 | 0.1 |
| 32.67 | 0.0013 | 1.4 | 1.0 | 1.5 | 1.2 | 1.6 | 1.6 |
| 33.45 | 0.0015 | 1.6 | 1.1 | 1.7 | 1.3 | 1.8 | 1.8 |
| 39.50 | 0.0003 | 0.3 | 0.2 | 0.3 | 0.3 | 0.3 | 0.3 |
| 43.63 | 0.0002 | 0.2 | 0.1 | 0.2 | 0.2 | 0.2 | 0.2 |
| 44.26 | 0.0006 | 0.7 | 0.5 | 0.7 | 0.5 | 0.6 | 0.7 |
| 47.38 | 0.0001 | 0.1 | 0.1 | 0.1 | 0.1 | 0.1 | 0.1 |
| 50.41 | 0.0002 | 0.2 | 0.1 | 0.2 | 0.2 | 0.2 | 0.2 |
| 54.27 | 0.0001 | 0.2 | 0.1 | 0.2 | 0.1 | 0.1 | 0.1 |
| 55.83 | 0.0004 | 0.4 | 0.3 | 0.4 | 0.3 | 0.4 | 0.4 |
| 63.27 | 0.0003 | 0.3 | 0.2 | 0.3 | 0.2 | 0.3 | 0.3 |
| 67.91 | 0.0003 | 0.4 | 0.3 | 0.4 | 0.3 | 0.3 | 0.3 |
| 76.22 | 0.0002 | 0.2 | 0.1 | 0.2 | 0.2 | 0.2 | 0.2 |
| 77.56 | 0.0002 | 0.2 | 0.2 | 0.2 | 0.2 | 0.2 | 0.2 |
| 77.76 | 0.0004 | 0.6 | 0.4 | 0.5 | 0.4 | 0.5 | 0.5 |
| 78.41 | 0.0001 | 0.2 | 0.1 | 0.2 | 0.1 | 0.1 | 0.1 |
| 81.17 | 0.0001 | 0.2 | 0.1 | 0.2 | 0.1 | 0.1 | 0.1 |
| 82.59 | 0.0044 | 5.8 | 4.3 | 5.6 | 4.4 | 4.9 | 4.6 |
| 84.86 | 0.0001 | 0.2 | 0.1 | 0.1 | 0.1 | 0.1 | 0.1 |
| 85.32 | 0.0005 | 0.6 | 0.5 | 0.6 | 0.5 | 0.5 | 0.5 |
| 87.29 | 0.0009 | 1.2 | 0.9 | 1.2 | 0.9 | 1.1 | 1.0 |
| 94.21 | 0.0010 | 1.3 | 1.0 | 1.3 | 1.0 | 1.1 | 1.0 |
| 94.86 | 0.0029 | 3.9 | 3.0 | 3.9 | 3.0 | 3.4 | 3.1 |
| 95.29 | 0.0005 | 0.7 | 0.5 | 0.6 | 0.5 | 0.6 | 0.5 |
| 98.28 | 0.0002 | 0.2 | 0.2 | 0.2 | 0.2 | 0.2 | 0.2 |
| 98.99 | 0.0001 | 0.2 | 0.1 | 0.2 | 0.1 | 0.2 | 0.1 |
| 101.13 | 0.0008 | 1.1 | 0.8 | 1.1 | 0.8 | 0.9 | 0.8 |
| 102.40 | 0.0004 | 0.6 | 0.5 | 0.6 | 0.5 | 0.5 | 0.5 |
| 103.09 | 0.0033 | 4.6 | 3.5 | 4.5 | 3.5 | 4.1 | 3.6 |
| 103.77 | 0.0045 | 6.2 | 4.8 | 6.2 | 4.8 | 5.6 | 4.9 |
| 105.31 | 0.0009 | 1.2 | 0.9 | 1.2 | 0.9 | 1.1 | 0.9 |
| 108.21 | 0.0001 | 0.2 | 0.1 | 0.2 | 0.1 | 0.1 | 0.1 |
| 109.49 | 0.0001 | 0.2 | 0.1 | 0.2 | 0.1 | 0.2 | 0.1 |
| 110.72 | 0.0009 | 1.2 | 1.0 | 1.2 | 1.0 | 1.1 | 1.0 |
| 111.59 | 0.0031 | 4.3 | 3.3 | 4.3 | 3.3 | 4.0 | 3.4 |
| 114.33 | 0.0004 | 0.6 | 0.5 | 0.6 | 0.5 | 0.6 | 0.5 |
| 115.76 | 0.0013 | 1.9 | 1.4 | 1.8 | 1.4 | 1.7 | 1.5 |
| 117.88 | 0.0014 | 2.0 | 1.5 | 2.0 | 1.5 | 1.9 | 1.6 |
| 121.07 | 0.0010 | 1.4 | 1.1 | 1.4 | 1.1 | 1.3 | 1.1 |
| 123.03 | 0.0017 | 2.4 | 1.9 | 2.4 | 1.9 | 2.3 | 1.9 |
| 124.44 | 0.0003 | 0.4 | 0.3 | 0.4 | 0.3 | 0.4 | 0.3 |
| 128.21 | 0.0008 | 1.1 | 0.9 | 1.1 | 0.9 | 1.1 | 0.9 |
| 128.73 | 0.0003 | 0.4 | 0.3 | 0.4 | 0.3 | 0.4 | 0.4 |
| 130.49 | 0.0003 | 0.4 | 0.3 | 0.4 | 0.3 | 0.4 | 0.3 |
| 131.75 | 0.0020 | 2.8 | 2.2 | 2.8 | 2.2 | 2.7 | 2.2 |
| 134.66 | 0.0019 | 2.8 | 2.2 | 2.7 | 2.2 | 2.6 | 2.2 |
| 135.22 | 0.0015 | 2.1 | 1.7 | 2.1 | 1.7 | 2.0 | 1.7 |
| 137.12 | 0.0010 | 1.4 | 1.1 | 1.4 | 1.1 | 1.4 | 1.1 |
| 137.56 | 0.0008 | 1.2 | 1.0 | 1.2 | 1.0 | 1.2 | 1.0 |
| 139.46 | 0.0036 | 5.2 | 4.1 | 5.2 | 4.1 | 5.0 | 4.1 |
| 140.07 | 0.0006 | 0.8 | 0.6 | 0.8 | 0.6 | 0.8 | 0.6 |
| 141.97 | 0.0051 | 7.4 | 5.9 | 7.4 | 5.9 | 7.2 | 5.9 |
| 145.22 | 0.0010 | 1.4 | 1.1 | 1.4 | 1.1 | 1.4 | 1.1 |
| 146.43 | 0.0042 | 6.1 | 4.8 | 6.0 | 4.8 | 5.9 | 4.8 |
| 148.51 | 0.0110 | 15.9 | 12.6 | 15.8 | 12.6 | 15.4 | 12.6 |
| 149.81 | 0.0014 | 2.0 | 1.6 | 2.0 | 1.6 | 1.9 | 1.6 |
| 151.52 | 0.0003 | 0.5 | 0.4 | 0.5 | 0.4 | 0.5 | 0.4 |
| 155.28 | 0.0024 | 3.4 | 2.8 | 3.4 | 2.8 | 3.4 | 2.7 |
| 159.24 | 0.0706 | 103.0 | 82.7 | 102.9 | 82.7 | 101.0 | 82.5 |
| Sum | 0.2746 | 309.7 | 229.5 | 440.5 | 327.7 | 587.6 | 447.2 |

Both edges move into the gap, so its shift is minus their sum. A band isn't parabolic over the whole sphere, so the sum is repeated with every mass halved and doubled, and the larger change is its error bar.

| T (K) | Shift of the gap (meV) | With the masses halved | Doubled | Error bar |
| --- | --- | --- | --- | --- |
| 0 | −539.2 | −450.9 | −624.1 | 88.3 |
| 300 | −768.2 | −650.1 | −846.6 | 118.1 |
| 600 | −1034.9 | −890.0 | −1093.7 | 144.8 |

Fröhlich's coupling constant, the sum of s e²k/2ħω averaged over directions, is 16.18 for holes and 9.36 for electrons with these masses. The carriers' calculation uses its own bands' thermally averaged masses and one effective phonon, so its constants differ.

### Thermal expansion

The supercells keep the static lattice. In the calculation of compression and biaxial strain, VASP's relaxations under pressure changed this polymorph's gap by dE/d ln V = −0.10 eV. The calculation of thermal expansion and heat capacity works to first order in the phonons' Grüneisen tensors, in the structure search's learned potential, which isn't PET-MAD. It gave the volume's expansion coefficient, in 10⁻⁶/K, as 6.3 at 100 K, 11.4 at 200 K, 15.6 at 300 K, 18.6 at 400 K and 22.1 at 600 K. That is joined by straight lines from zero at 0 K and integrated. This leaves out the expansion by zero-point motion, and takes the cell to swell in the shape in which it shrinks under pressure.

| T (K) | ΔV/V | Shift of the gap (meV) |
| --- | --- | --- |
| 300 | 0.00255 | −0.10 eV × 0.00255 = −0.3 |
| 600 | 0.00833 | −0.10 eV × 0.00833 = −0.8 |

### Error bars and the sum

The sampling error is the standard error over the patterns. The error from the choice of levels is the difference from the wide groups' mean shifts, of −185.2 meV at 0 K, −263.2 meV at 300 K and −465.8 meV at 600 K. The error from the size is the difference between the two supercells' wide groups at 300 K, |−263.2 − (−69.4)| = 193.8 meV, or that difference's standard error of 109.0 meV if it is more. It includes the smaller supercell's sampling noise and its coarser sum over the electrons' wave vectors, and tests no direction in which the two are equally long. At another temperature it is multiplied by the ratio of the wide groups' shifts, capped at 2. The error from the amplitudes is the shift times |1/√r − 1| at 0 K, and times |1/r − 1| above.

| T (K) | Sampling (meV) | Choice of levels (meV) | Supercell's size, by the wider groups (meV) | Amplitudes (meV) | In quadrature (meV) | DFT's restoring work over the harmonic one |
| --- | --- | --- | --- | --- | --- | --- |
| 0 | 76.9 | 23.0 | 136.4 | 2.1 | 158.3 | 1.02 |
| 300 | 124.1 | 46.6 | 193.8 | 27.8 | 236.4 | 1.10 |
| 600 | 171.1 | 92.0 | 343.0 | 116.6 | 411.1 | 1.26 |

The parts add up as follows, and their bars in quadrature.

| T (K) | In the supercell (meV) | By longer polar waves (meV) | By expansion (meV) | In all (meV) |
| --- | --- | --- | --- | --- |
| 0 | −208 ± 158 | −539 ± 88 | 0 | −747 ± 181 |
| 300 | −310 ± 236 | −768 ± 118 | 0 | −1078 ± 264 |
| 600 | −558 ± 411 | −1035 ± 145 | −1 | −1594 ± 436 |

Between 300 and 600 K the slope is (−1594 − (−1078))/300 = −1.720 meV/K. The patterns' own slopes in the supercell are −0.499, −0.996 and −0.985 meV/K, with a standard error of 0.164. The errors from the levels, the size and the amplitudes change between those temperatures by 0.152, 0.497 and 0.296 meV/K, and all four in quadrature give ±0.620 meV/K.

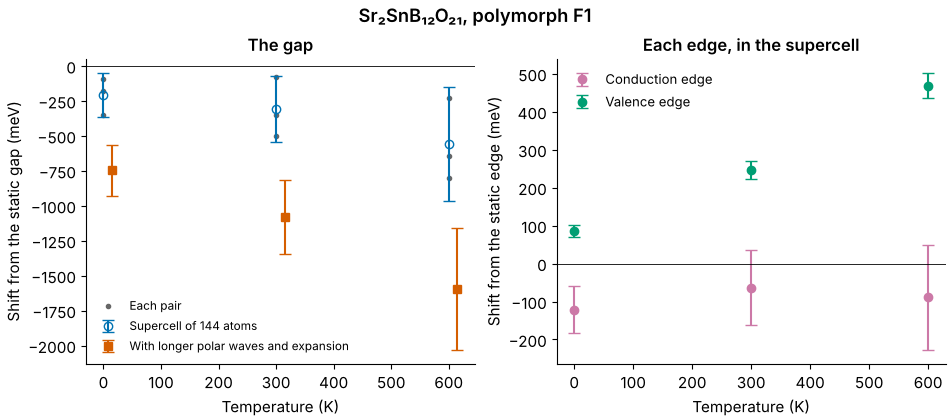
The gap's shift from its value with the atoms at rest, with its error bars (left), and each edge's shift in the main supercell, with its standard error (right). Points of one temperature are set a little apart.

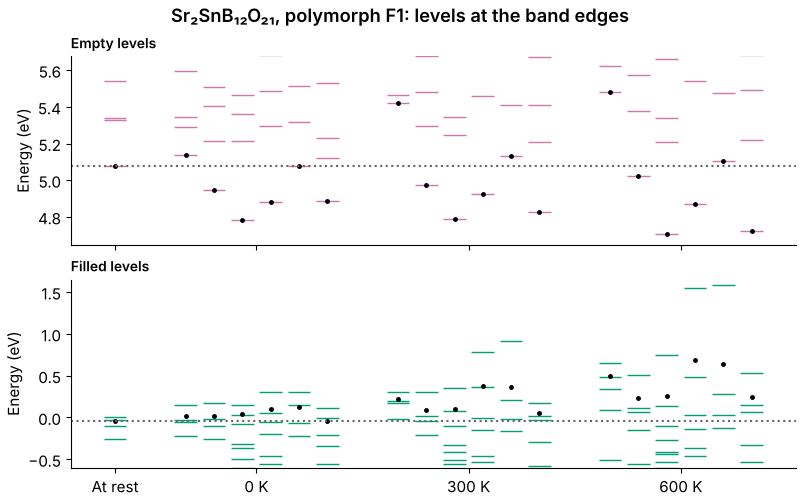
The levels at each band edge's wave vector in the main supercell, at rest and in each displaced arrangement that is used, measured from the highest filled level at rest. Black dots are the means that stand for the edges, and the dotted lines are those at rest.

### Limits

No bar covers the functional's error in the coupling, or the error of the expansion's part. Self-trapping and spin–orbit coupling are left out. Each edge is followed at one wave vector, and another may pass it.

The phonons are those of the potential's own structure, whose atoms lie up to 0.11 Å from DFT's.

At 600 K DFT's restoring work is over 1.25 times the harmonic one. The amplitudes' error is then one-sided, towards a smaller shift.

Fröhlich's coupling constant is 16.2 for holes and 9.4 for electrons, from the masses at the very edges and summed over all polar phonons (thermally averaged masses and one effective phonon, as used for mobility, give other values). The longer polar waves are taken only to lowest order, which no bar covers.

The longer polar waves' part is for a free electron and a free hole, and would be smaller for a bound pair. Its bar is from halving and doubling the masses.

The expansion by zero-point motion is left out.

### Wall time and hardware

Phonons by finite displacements in PET-MAD, supercells of 144 and 72 atoms: 196 s of wall time on 16 virtual x86-64 CPUs (AMD EPYC), loading included

## Molecular dynamics of Sr2SnB12O21, polymorph F1

Classical molecular dynamics in a learned interatomic potential, by velocity Verlet with stochastic rescaling of the velocities and of the cell, which sample the constant-temperature, constant-pressure ensemble. It asks whether the structure survives heat, where it melts, and how its atoms move. The nuclei are classical, which overstates the heat capacity and the expansion of light or stiffly bound atoms near room temperature, and understates their motion. The potential has no explicit electrons. The runs last tens of picoseconds in small boxes, so surviving them shows that nothing happens quickly, and says nothing of slow decomposition.

Polymorph F1 has several orderings. Only F1-1 was run, and it stands for orderings that have 100% of the weight at 300 K. No run is long enough for the orderings to come to equilibrium, so each keeps the one that it began with unless atoms are seen to move.

### The box

Relaxed again in the learned potential, the cell has 36 atoms, with a = 6.110, b = 6.167 and c = 8.608 Å, α = 78.4°, β = 71.4° and γ = 89.1°. Its volume is 8.355 Å³ per atom, 0.8% less than in r²SCAN+rVV10. This is the smallest cell with its shortest edges, and all directions below refer to it.

| Atom | Element | x | y | z |
| --- | --- | --- | --- | --- |
| 1 | B | 0.8468 | 0.6265 | 0.3256 |
| 2 | B | 0.4943 | 0.9999 | 0.7013 |
| 3 | B | 0.8643 | 0.9999 | 0.4375 |
| 4 | B | 0.2322 | 0.6105 | 0.0811 |
| 5 | B | 0.5100 | 0.9588 | 0.9925 |
| 6 | B | 0.1607 | 0.3348 | 0.3678 |
| 7 | B | 0.5265 | 0.3336 | 0.1059 |
| 8 | B | 0.8933 | 0.9407 | 0.7467 |
| 9 | B | 0.1812 | 0.2955 | 0.6580 |
| 10 | B | 0.8311 | 0.6698 | 0.0336 |
| 11 | B | 0.1947 | 0.6675 | 0.7743 |
| 12 | B | 0.5636 | 0.2759 | 0.4135 |
| 13 | O | 0.6660 | 0.4650 | 0.4401 |
| 14 | O | 0.0647 | 0.5022 | 0.2514 |
| 15 | O | 0.7745 | 0.7386 | 0.1876 |
| 16 | O | 0.0915 | 0.6808 | 0.9599 |
| 17 | O | 0.8942 | 0.7727 | 0.4227 |
| 18 | O | 0.4220 | 0.7792 | 0.7049 |
| 19 | O | 0.0393 | 0.7723 | 0.6898 |
| 20 | O | 0.3381 | 0.7971 | 0.1072 |
| 21 | O | 0.7312 | 0.8333 | 0.9174 |
| 22 | O | 0.4478 | 0.0762 | 0.8524 |
| 23 | O | 0.7556 | 0.0108 | 0.6266 |
| 24 | O | 0.5715 | 0.1084 | 0.0845 |
| 25 | O | 0.1174 | 0.4150 | 0.5191 |
| 26 | O | 0.7043 | 0.1042 | 0.3570 |
| 27 | O | 0.9946 | 0.1358 | 0.7725 |
| 28 | O | 0.0886 | 0.1137 | 0.3793 |
| 29 | O | 0.3953 | 0.1687 | 0.5854 |
| 30 | O | 0.4249 | 0.3453 | 0.2913 |
| 31 | O | 0.2224 | 0.4376 | 0.7608 |
| 32 | O | 0.7598 | 0.4457 | 0.0362 |
| 33 | O | 0.3773 | 0.4424 | 0.0207 |
| 34 | Sr | 0.3590 | 0.8088 | 0.3882 |
| 35 | Sr | 0.6924 | 0.4739 | 0.7212 |
| 36 | Sn | 0.9963 | 0.1560 | 0.0405 |

It was repeated 3×2×2 times, which gives 432 atoms and a box 12.1 Å wide at its narrowest. The time step was 2 fs, set by the lightest atom.

### Heating until it flows

Three independent runs began at 100 K and were heated at 20 K/ps at zero pressure, with the cell free to change size and shape. The first run's table has every element. Each row is a mean over 2 ps. An element's order is the projection of its 20 strongest Bragg amplitudes on those of the crystal at rest, Re Σ F(hkl) F₀(hkl)* / Σ |F₀(hkl)|². Vibration lowers it gently, and melting takes it to 0. Its move is the mean squared shift, in Å², of its atoms' mean positions since two rows before. The order counts as lost from where its mean over the atoms stays under 0.25, which sliding layers or turning groups can bring about too. The box flows from where every element's move stays over 1.5 Å².

| T (K) | Enthalpy (meV/atom) | V (Å³/atom) | B order | O order | Sr order | Sn order | Mean order | B move | O move | Sr move | Sn move |
| --- | --- | --- | --- | --- | --- | --- | --- | --- | --- | --- | --- |
| 120 | 0.0 | 8.384 | 1.00 | 0.99 | 0.99 | 0.99 | 0.99 | 0.00 | 0.00 | 0.00 | 0.00 |
| 160 | 10.2 | 8.392 | 0.99 | 0.99 | 0.99 | 0.99 | 0.99 | 0.00 | 0.00 | 0.00 | 0.00 |
| 200 | 21.1 | 8.399 | 0.99 | 0.99 | 0.99 | 0.99 | 0.99 | 0.00 | 0.00 | 0.00 | 0.00 |
| 240 | 31.3 | 8.407 | 0.99 | 0.99 | 0.99 | 0.99 | 0.99 | 0.00 | 0.00 | 0.00 | 0.00 |
| 280 | 43.2 | 8.419 | 0.99 | 0.99 | 0.99 | 0.98 | 0.99 | 0.00 | 0.00 | 0.00 | 0.00 |
| 320 | 52.0 | 8.434 | 0.99 | 0.98 | 0.99 | 0.98 | 0.99 | 0.00 | 0.00 | 0.00 | 0.00 |
| 360 | 60.6 | 8.445 | 0.99 | 0.98 | 0.98 | 0.98 | 0.98 | 0.00 | 0.00 | 0.00 | 0.00 |
| 400 | 72.3 | 8.453 | 0.99 | 0.98 | 0.98 | 0.98 | 0.98 | 0.00 | 0.00 | 0.00 | 0.00 |
| 440 | 83.2 | 8.474 | 0.99 | 0.98 | 0.98 | 0.97 | 0.98 | 0.00 | 0.00 | 0.00 | 0.00 |
| 480 | 95.8 | 8.470 | 0.98 | 0.98 | 0.98 | 0.97 | 0.98 | 0.00 | 0.00 | 0.00 | 0.00 |
| 520 | 108.1 | 8.485 | 0.98 | 0.97 | 0.97 | 0.97 | 0.97 | 0.00 | 0.00 | 0.00 | 0.00 |
| 560 | 118.3 | 8.489 | 0.98 | 0.97 | 0.97 | 0.97 | 0.97 | 0.00 | 0.00 | 0.00 | 0.00 |
| 600 | 136.4 | 8.527 | 0.98 | 0.97 | 0.97 | 0.97 | 0.97 | 0.00 | 0.00 | 0.00 | 0.00 |
| 640 | 137.2 | 8.517 | 0.98 | 0.97 | 0.97 | 0.97 | 0.97 | 0.00 | 0.00 | 0.00 | 0.00 |
| 680 | 150.8 | 8.524 | 0.98 | 0.96 | 0.97 | 0.97 | 0.97 | 0.00 | 0.00 | 0.00 | 0.00 |
| 720 | 155.2 | 8.519 | 0.97 | 0.96 | 0.96 | 0.97 | 0.97 | 0.00 | 0.00 | 0.00 | 0.00 |
| 760 | 164.0 | 8.552 | 0.97 | 0.96 | 0.96 | 0.96 | 0.96 | 0.00 | 0.00 | 0.00 | 0.00 |
| 800 | 179.6 | 8.564 | 0.97 | 0.96 | 0.97 | 0.96 | 0.96 | 0.00 | 0.00 | 0.00 | 0.00 |
| 840 | 189.1 | 8.571 | 0.97 | 0.95 | 0.96 | 0.95 | 0.96 | 0.00 | 0.00 | 0.00 | 0.00 |
| 880 | 204.7 | 8.591 | 0.97 | 0.95 | 0.95 | 0.95 | 0.96 | 0.00 | 0.00 | 0.00 | 0.00 |
| 920 | 217.3 | 8.588 | 0.97 | 0.95 | 0.95 | 0.95 | 0.96 | 0.00 | 0.00 | 0.00 | 0.00 |
| 960 | 227.4 | 8.600 | 0.97 | 0.95 | 0.95 | 0.95 | 0.95 | 0.00 | 0.00 | 0.00 | 0.00 |
| 1000 | 240.3 | 8.608 | 0.96 | 0.94 | 0.95 | 0.96 | 0.95 | 0.00 | 0.00 | 0.00 | 0.00 |
| 1040 | 245.8 | 8.651 | 0.96 | 0.94 | 0.95 | 0.96 | 0.95 | 0.00 | 0.00 | 0.00 | 0.00 |
| 1080 | 255.3 | 8.657 | 0.96 | 0.94 | 0.95 | 0.95 | 0.95 | 0.00 | 0.00 | 0.00 | 0.00 |
| 1120 | 269.2 | 8.661 | 0.96 | 0.94 | 0.95 | 0.94 | 0.94 | 0.00 | 0.00 | 0.00 | 0.00 |
| 1160 | 282.0 | 8.691 | 0.96 | 0.93 | 0.93 | 0.94 | 0.94 | 0.00 | 0.00 | 0.00 | 0.01 |
| 1200 | 300.9 | 8.687 | 0.95 | 0.93 | 0.93 | 0.94 | 0.94 | 0.00 | 0.00 | 0.00 | 0.00 |
| 1240 | 302.1 | 8.707 | 0.95 | 0.93 | 0.93 | 0.94 | 0.93 | 0.00 | 0.00 | 0.00 | 0.00 |
| 1280 | 321.2 | 8.731 | 0.95 | 0.92 | 0.92 | 0.93 | 0.93 | 0.00 | 0.00 | 0.00 | 0.00 |
| 1320 | 324.0 | 8.738 | 0.95 | 0.92 | 0.94 | 0.94 | 0.93 | 0.00 | 0.00 | 0.00 | 0.00 |
| 1360 | 345.3 | 8.762 | 0.94 | 0.91 | 0.93 | 0.94 | 0.92 | 0.00 | 0.00 | 0.00 | 0.01 |
| 1400 | 344.3 | 8.787 | 0.94 | 0.92 | 0.93 | 0.94 | 0.93 | 0.00 | 0.00 | 0.00 | 0.00 |
| 1440 | 367.9 | 8.769 | 0.94 | 0.91 | 0.92 | 0.92 | 0.92 | 0.00 | 0.00 | 0.00 | 0.01 |
| 1480 | 377.4 | 8.785 | 0.93 | 0.91 | 0.92 | 0.92 | 0.92 | 0.00 | 0.00 | 0.00 | 0.01 |
| 1520 | 377.0 | 8.793 | 0.94 | 0.91 | 0.92 | 0.93 | 0.92 | 0.00 | 0.00 | 0.00 | 0.01 |
| 1560 | 392.8 | 8.823 | 0.93 | 0.91 | 0.91 | 0.94 | 0.91 | 0.00 | 0.00 | 0.00 | 0.01 |
| 1600 | 411.3 | 8.875 | 0.92 | 0.90 | 0.91 | 0.94 | 0.91 | 0.00 | 0.00 | 0.00 | 0.00 |
| 1640 | 408.9 | 8.824 | 0.93 | 0.90 | 0.91 | 0.93 | 0.91 | 0.00 | 0.00 | 0.00 | 0.01 |
| 1680 | 437.6 | 8.877 | 0.92 | 0.90 | 0.91 | 0.93 | 0.91 | 0.00 | 0.00 | 0.00 | 0.01 |
| 1720 | 443.6 | 8.964 | 0.91 | 0.89 | 0.89 | 0.92 | 0.90 | 0.00 | 0.00 | 0.00 | 0.01 |
| 1760 | 471.1 | 8.993 | 0.90 | 0.88 | 0.88 | 0.91 | 0.88 | 0.00 | 0.00 | 0.00 | 0.01 |
| 1800 | 472.3 | 8.932 | 0.91 | 0.88 | 0.90 | 0.90 | 0.89 | 0.00 | 0.00 | 0.00 | 0.01 |
| 1840 | 485.4 | 8.979 | 0.90 | 0.88 | 0.89 | 0.89 | 0.89 | 0.00 | 0.00 | 0.00 | 0.01 |
| 1880 | 486.6 | 8.992 | 0.90 | 0.87 | 0.89 | 0.91 | 0.88 | 0.00 | 0.00 | 0.00 | 0.01 |
| 1920 | 521.5 | 9.035 | 0.89 | 0.87 | 0.88 | 0.91 | 0.87 | 0.00 | 0.00 | 0.00 | 0.01 |
| 1960 | 543.7 | 9.122 | 0.88 | 0.85 | 0.88 | 0.90 | 0.86 | 0.00 | 0.00 | 0.00 | 0.01 |
| 2000 | 540.2 | 9.155 | 0.87 | 0.84 | 0.88 | 0.90 | 0.85 | 0.00 | 0.00 | 0.00 | 0.02 |
| 2040 | 535.8 | 9.143 | 0.88 | 0.85 | 0.87 | 0.89 | 0.86 | 0.00 | 0.00 | 0.00 | 0.01 |
| 2080 | 550.0 | 9.111 | 0.88 | 0.85 | 0.87 | 0.89 | 0.86 | 0.00 | 0.00 | 0.00 | 0.01 |
| 2120 | 595.3 | 9.413 | 0.84 | 0.80 | 0.85 | 0.87 | 0.82 | 0.01 | 0.01 | 0.01 | 0.04 |
| 2160 | 587.3 | 9.251 | 0.85 | 0.81 | 0.87 | 0.90 | 0.83 | 0.01 | 0.01 | 0.01 | 0.03 |
| 2200 | 616.2 | 9.509 | 0.81 | 0.78 | 0.82 | 0.86 | 0.79 | 0.02 | 0.01 | 0.02 | 0.05 |
| 2240 | 638.7 | 9.557 | 0.78 | 0.74 | 0.83 | 0.87 | 0.76 | 0.03 | 0.02 | 0.02 | 0.11 |
| 2280 | 679.0 | 10.307 | 0.55 | 0.47 | 0.67 | 0.79 | 0.52 | 0.26 | 0.24 | 0.17 | 0.23 |
| 2320 | 730.2 | 11.877 | 0.19 | 0.13 | 0.32 | 0.59 | 0.17 | 1.32 | 1.56 | 1.59 | 1.06 |
| 2360 | 771.4 | 13.352 | 0.07 | 0.02 | 0.19 | 0.28 | 0.05 | 2.63 | 3.67 | 3.79 | 4.06 |
| 2400 | 837.3 | 14.336 | 0.01 | 0.01 | 0.02 | 0.19 | 0.02 | 4.45 | 5.60 | 4.55 | 5.64 |
| 2440 | 836.9 | 15.285 | 0.00 | -0.01 | 0.00 | 0.10 | 0.00 | 7.34 | 8.32 | 10.30 | 12.54 |
| 2480 | 844.1 | 15.221 | 0.00 | 0.00 | -0.01 | 0.03 | 0.00 | 6.41 | 7.83 | 9.47 | 10.21 |
| 2520 | 853.3 | 15.213 | 0.00 | 0.00 | -0.04 | 0.02 | 0.00 | 4.70 | 6.09 | 11.07 | 9.88 |
| 2560 | 875.8 | 15.734 | 0.01 | 0.00 | -0.02 | 0.05 | 0.00 | 7.58 | 9.77 | 11.79 | 14.66 |

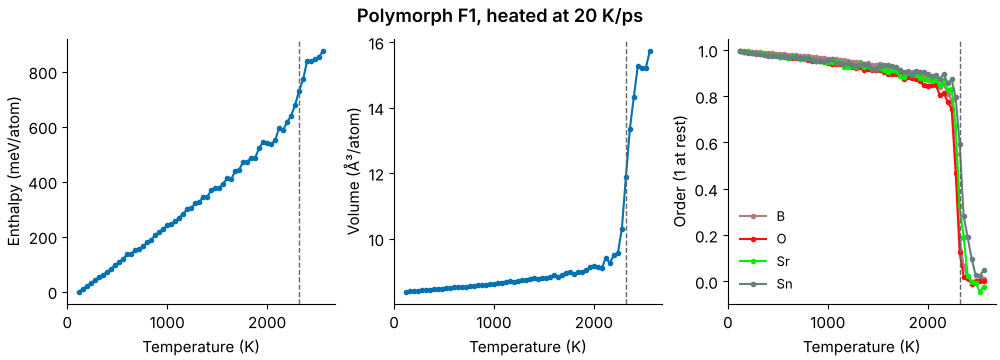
The enthalpy (from the first point), volume and each element's order as polymorph F1 is heated at 20 K/ps in the learned potential. The dashed line, at 2320 K, is where the order's mean over the atoms falls under 0.25 for good.

Heated at 20 K/ps, the crystal lost its order at about 2320 K, and all its atoms flowed from about 2360 K. A perfect crystal with no surface superheats at this rate, so it would melt below where it flowed.

Another run, with the order's mean over the atoms, and the least move among the elements:

| T (K) | Enthalpy (meV/atom) | V (Å³/atom) | Mean order | Move |
| --- | --- | --- | --- | --- |
| 120 | 0.0 | 8.379 | 0.99 | 0.00 |
| 160 | 9.8 | 8.401 | 0.99 | 0.00 |
| 200 | 21.1 | 8.399 | 0.99 | 0.00 |
| 240 | 31.8 | 8.419 | 0.99 | 0.00 |
| 280 | 41.2 | 8.429 | 0.99 | 0.00 |
| 320 | 52.3 | 8.436 | 0.99 | 0.00 |
| 360 | 63.5 | 8.447 | 0.98 | 0.00 |
| 400 | 71.9 | 8.441 | 0.98 | 0.00 |
| 440 | 81.3 | 8.458 | 0.98 | 0.00 |
| 480 | 94.3 | 8.471 | 0.98 | 0.00 |
| 520 | 103.0 | 8.497 | 0.98 | 0.00 |
| 560 | 113.2 | 8.508 | 0.97 | 0.00 |
| 600 | 123.3 | 8.470 | 0.97 | 0.00 |
| 640 | 134.4 | 8.508 | 0.97 | 0.00 |
| 680 | 150.0 | 8.537 | 0.97 | 0.00 |
| 720 | 161.5 | 8.530 | 0.97 | 0.00 |
| 760 | 175.3 | 8.552 | 0.96 | 0.00 |
| 800 | 182.4 | 8.547 | 0.96 | 0.00 |
| 840 | 186.8 | 8.573 | 0.96 | 0.00 |
| 880 | 198.1 | 8.575 | 0.96 | 0.00 |
| 920 | 209.1 | 8.604 | 0.96 | 0.00 |
| 960 | 229.4 | 8.617 | 0.95 | 0.00 |
| 1000 | 235.1 | 8.610 | 0.95 | 0.00 |
| 1040 | 250.0 | 8.616 | 0.95 | 0.00 |
| 1080 | 253.5 | 8.667 | 0.94 | 0.00 |
| 1120 | 266.0 | 8.664 | 0.94 | 0.00 |
| 1160 | 287.3 | 8.682 | 0.94 | 0.00 |
| 1200 | 285.0 | 8.686 | 0.94 | 0.00 |
| 1240 | 309.7 | 8.702 | 0.93 | 0.00 |
| 1280 | 319.2 | 8.752 | 0.93 | 0.00 |
| 1320 | 326.9 | 8.729 | 0.93 | 0.00 |
| 1360 | 333.0 | 8.737 | 0.93 | 0.00 |
| 1400 | 342.2 | 8.781 | 0.93 | 0.00 |
| 1440 | 368.3 | 8.806 | 0.92 | 0.00 |
| 1480 | 383.1 | 8.849 | 0.91 | 0.00 |
| 1520 | 387.6 | 8.828 | 0.91 | 0.00 |
| 1560 | 387.1 | 8.854 | 0.92 | 0.00 |
| 1600 | 397.6 | 8.823 | 0.92 | 0.00 |
| 1640 | 411.1 | 8.869 | 0.91 | 0.00 |
| 1680 | 429.7 | 8.831 | 0.91 | 0.00 |
| 1720 | 452.4 | 8.903 | 0.90 | 0.00 |
| 1760 | 454.4 | 8.921 | 0.90 | 0.00 |
| 1800 | 467.6 | 8.958 | 0.89 | 0.00 |
| 1840 | 476.3 | 8.979 | 0.89 | 0.00 |
| 1880 | 496.3 | 9.063 | 0.88 | 0.00 |
| 1920 | 519.5 | 9.057 | 0.87 | 0.00 |
| 1960 | 534.3 | 9.070 | 0.86 | 0.00 |
| 2000 | 537.2 | 9.118 | 0.86 | 0.00 |
| 2040 | 562.2 | 9.246 | 0.84 | 0.00 |
| 2080 | 572.5 | 9.292 | 0.84 | 0.00 |
| 2120 | 568.1 | 9.212 | 0.85 | 0.01 |
| 2160 | 589.1 | 9.232 | 0.84 | 0.00 |
| 2200 | 630.3 | 9.463 | 0.80 | 0.01 |
| 2240 | 634.7 | 9.654 | 0.76 | 0.01 |
| 2280 | 674.2 | 10.323 | 0.54 | 0.17 |
| 2320 | 745.9 | 12.026 | 0.13 | 1.56 |
| 2360 | 780.5 | 13.419 | 0.04 | 4.00 |
| 2400 | 835.8 | 14.336 | 0.03 | 4.83 |
| 2440 | 833.7 | 14.712 | 0.01 | 4.71 |
| 2480 | 850.9 | 15.122 | 0.00 | 5.27 |
| 2520 | 855.4 | 15.023 | 0.00 | 7.25 |

Another run, with the order's mean over the atoms, and the least move among the elements:

| T (K) | Enthalpy (meV/atom) | V (Å³/atom) | Mean order | Move |
| --- | --- | --- | --- | --- |
| 120 | 0.0 | 8.383 | 0.99 | 0.00 |
| 160 | 10.8 | 8.391 | 0.99 | 0.00 |
| 200 | 21.4 | 8.402 | 0.99 | 0.00 |
| 240 | 31.4 | 8.419 | 0.99 | 0.00 |
| 280 | 41.9 | 8.420 | 0.99 | 0.00 |
| 320 | 52.1 | 8.424 | 0.98 | 0.00 |
| 360 | 62.7 | 8.442 | 0.98 | 0.00 |
| 400 | 74.8 | 8.446 | 0.98 | 0.00 |
| 440 | 86.5 | 8.471 | 0.98 | 0.00 |
| 480 | 95.7 | 8.480 | 0.98 | 0.00 |
| 520 | 105.3 | 8.479 | 0.98 | 0.00 |
| 560 | 118.5 | 8.479 | 0.97 | 0.00 |
| 600 | 129.7 | 8.508 | 0.97 | 0.00 |
| 640 | 136.5 | 8.528 | 0.97 | 0.00 |
| 680 | 152.7 | 8.539 | 0.97 | 0.00 |
| 720 | 157.3 | 8.537 | 0.97 | 0.00 |
| 760 | 167.0 | 8.510 | 0.96 | 0.00 |
| 800 | 181.5 | 8.551 | 0.96 | 0.00 |
| 840 | 192.7 | 8.566 | 0.96 | 0.00 |
| 880 | 197.2 | 8.592 | 0.96 | 0.00 |
| 920 | 220.8 | 8.593 | 0.96 | 0.00 |
| 960 | 224.3 | 8.612 | 0.95 | 0.00 |
| 1000 | 238.1 | 8.643 | 0.95 | 0.00 |
| 1040 | 243.7 | 8.646 | 0.95 | 0.00 |
| 1080 | 261.7 | 8.652 | 0.95 | 0.00 |
| 1120 | 271.1 | 8.662 | 0.94 | 0.00 |
| 1160 | 282.3 | 8.674 | 0.94 | 0.00 |
| 1200 | 291.4 | 8.704 | 0.94 | 0.00 |
| 1240 | 297.2 | 8.686 | 0.94 | 0.00 |
| 1280 | 306.8 | 8.699 | 0.94 | 0.00 |
| 1320 | 316.3 | 8.702 | 0.94 | 0.00 |
| 1360 | 327.7 | 8.730 | 0.93 | 0.00 |
| 1400 | 353.1 | 8.776 | 0.93 | 0.00 |
| 1440 | 360.7 | 8.803 | 0.92 | 0.00 |
| 1480 | 373.7 | 8.776 | 0.92 | 0.00 |
| 1520 | 382.2 | 8.835 | 0.92 | 0.00 |
| 1560 | 398.9 | 8.871 | 0.91 | 0.00 |
| 1600 | 407.4 | 8.849 | 0.91 | 0.00 |
| 1640 | 409.0 | 8.789 | 0.91 | 0.00 |
| 1680 | 441.6 | 8.846 | 0.91 | 0.00 |
| 1720 | 440.3 | 8.909 | 0.90 | 0.00 |
| 1760 | 461.9 | 8.926 | 0.89 | 0.00 |
| 1800 | 475.7 | 8.974 | 0.89 | 0.00 |
| 1840 | 491.3 | 9.063 | 0.87 | 0.00 |
| 1880 | 499.5 | 9.048 | 0.88 | 0.00 |
| 1920 | 518.4 | 9.003 | 0.88 | 0.00 |
| 1960 | 532.3 | 9.098 | 0.87 | 0.00 |
| 2000 | 546.2 | 9.209 | 0.85 | 0.00 |
| 2040 | 544.2 | 9.111 | 0.85 | 0.00 |
| 2080 | 569.1 | 9.194 | 0.85 | 0.00 |
| 2120 | 571.7 | 9.074 | 0.86 | 0.00 |
| 2160 | 584.5 | 9.216 | 0.84 | 0.00 |
| 2200 | 605.5 | 9.217 | 0.83 | 0.00 |
| 2240 | 601.2 | 9.274 | 0.83 | 0.00 |
| 2280 | 651.5 | 9.464 | 0.79 | 0.01 |
| 2320 | 667.9 | 9.675 | 0.74 | 0.02 |
| 2360 | 700.8 | 10.103 | 0.64 | 0.06 |
| 2400 | 742.1 | 11.710 | 0.21 | 0.77 |
| 2440 | 822.0 | 13.130 | 0.07 | 2.32 |
| 2480 | 851.1 | 14.030 | 0.01 | 5.20 |
| 2520 | 859.9 | 14.035 | 0.01 | 5.22 |
| 2560 | 867.8 | 15.141 | 0.00 | 5.42 |
| 2600 | 892.7 | 16.060 | 0.01 | 6.90 |
| 2640 | 932.0 | 16.546 | 0.00 | 7.45 |

Read in the same way, the runs give:

| Run | Order lost (K) | Flows (K) |
| --- | --- | --- |
| 1 | 2320 | 2360 |
| 2 | 2320 | 2320 |
| 3 | 2400 | 2440 |

Over 3 independent heating runs the order was lost at 2347 ± 27 K. That error is the runs' scatter, and leaves out the potential's own. It is the standard error of the mean, or half the step between rows if that is larger.

### The crystal beside its own melt

A second copy of the box was melted, and cooled to 1680 K. That melt and the crystal were each followed there for 8 ps at zero pressure. The enthalpy is from the crystal at rest. Errors are from five blocks, and are doubled, since blocks so short are correlated.

|  | Enthalpy (meV/atom) | V (Å³/atom) |
| --- | --- | --- |
| Crystal | 465.9 ± 9.4 | 8.916 ± 0.023 |
| Melt | 605.9 ± 11.4 | 13.543 ± 0.261 |

So the heat of melting at that temperature is 605.9 − 465.9 = 140 ± 15 meV per atom, and the volume changes by 13.543/8.916 − 1 = 52%. A melt that is thick at that temperature may not have had time to settle, which those errors leave out.

A surface takes away the barrier to melting, so such a melt was stacked on a slab of the crystal 35.6 Å thick, cut across the a axis where that leaves the least dipole. That gave 1296 atoms, 64.2 Å long, with two interfaces of 215 Å². Copies settled for 4 ps at each temperature and then ran for 40 ps at zero pressure. Melting takes up heat and freezing gives it out, so the enthalpy shows which side grows. The table has it in meV per atom, from the mean of each run's first three values.

| Time (ps) | 1340 K | 1510 K | 1680 K | 1850 K | 2020 K | 2180 K |
| --- | --- | --- | --- | --- | --- | --- |
| 1 | 1.8 | -1.0 | -1.2 | -5.0 | -2.1 | -14.8 |
| 3 | -3.7 | 0.7 | -5.2 | -1.0 | -7.2 | 2.3 |
| 5 | 1.9 | 0.3 | 6.4 | 5.9 | 9.3 | 12.5 |
| 7 | 2.2 | 1.1 | 4.4 | 11.9 | 2.8 | 10.4 |
| 9 | 1.3 | 0.0 | 3.3 | 7.7 | 11.0 | 24.6 |
| 11 | -8.0 | -3.6 | 0.1 | 10.2 | 24.1 | 31.2 |
| 13 | -2.4 | -7.4 | -3.2 | 9.3 | 36.0 | 24.2 |
| 15 | -0.6 | -7.9 | -2.4 | 5.3 | 44.5 | 21.3 |
| 17 | -1.6 | -1.9 | -3.1 | 14.3 | 50.2 | 34.3 |
| 19 | -2.8 | 2.9 | -2.4 | 22.6 | 54.2 | 38.6 |
| 21 | -2.2 | -1.3 | -3.7 | 29.9 | 46.5 | 43.4 |
| 23 | -7.7 | 0.7 | -2.8 | 36.6 | 52.6 | 39.4 |
| 25 | -10.7 | -3.8 | -0.4 | 53.1 | 63.2 | 43.7 |
| 27 | -9.6 | -6.6 | 1.2 | 57.8 | 50.2 | 51.2 |
| 29 | -3.6 | 3.4 | 6.9 | 57.2 | 56.8 | 46.8 |
| 31 | 0.8 | -3.6 | 1.0 | 55.9 | 62.5 | 52.3 |
| 33 | -4.3 | 1.0 | 5.6 | 66.6 | 62.7 | 37.7 |
| 35 | -8.0 | 3.8 | 5.1 | 66.9 | 54.7 | 31.9 |
| 37 | -4.4 | -1.8 | 10.3 | 60.6 | 56.4 | 42.3 |
| 39 | -2.9 | 1.9 | 9.1 | 68.3 | 58.9 | 40.7 |

The mean of the last three values, over the heat of melting of 140 meV per atom, is the run's rise, which is about the share of the box that melted between those times. It misses what melted sooner, so it can be small in a hot run whose slab has gone. Its error is from the scatter between successive values, taken 1.6 times since they are correlated. The table also gives the share of each element's atoms in the slab that ended within 1.5 Å of where they began, and the share of the melt's atoms within 0.7 Å of the crystal's lattice, carried on beyond its faces, at the start and at the end. A run melts if its rise is over 6% and over twice its error. If instead no element kept 30% of its places, its slab counts as gone, by melting while it settled, provided that a colder run melted. Otherwise it has only left its places, as sliding would do too. It grows if half the melt ends on the lattice, or if the enthalpy fell by 6% and the share on the lattice rose by 10 points, since a cold melt also gives out heat by relaxing.

| T (K) | Rise (%) | B kept (%) | O kept (%) | Sr kept (%) | Sn kept (%) | Melt on the lattice (%) | Verdict |
| --- | --- | --- | --- | --- | --- | --- | --- |
| 1340 | -4 ± 3 | 95 | 94 | 96 | 96 | 6 to 7 | steady |
| 1510 | 1 ± 3 | 94 | 93 | 94 | 100 | 6 to 9 | steady |
| 1680 | 6 ± 3 | 80 | 79 | 81 | 75 | 8 to 9 | steady |
| 1850 | 47 ± 4 | 5 | 5 | 10 | 4 | 9 to 5 | melts |
| 2020 | 40 ± 5 | 1 | 2 | 8 | 0 | 5 to 6 | melts |
| 2180 | 27 ± 5 | 1 | 0 | 0 | 0 | 8 to 6 | melts |

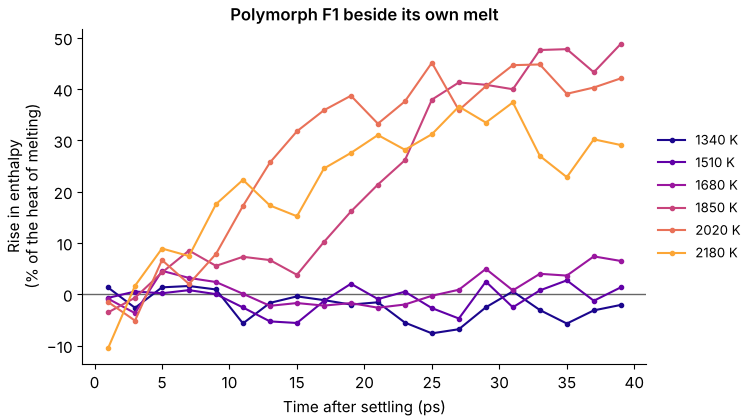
The enthalpy of a box of polymorph F1 and its melt against time, at 6 temperatures, from each run's start and as a share of the heat of melting. A rising line is melting, and a falling one is growth or a relaxing melt. A level line is a slab that neither melts nor grows, or one that has already gone.

Beside its own melt it melted from 1850 K, and at 1680 K did not clearly melt in 40 ps. It was never seen to grow, so the melting point may be well below 1850 K, and below runs in which the slab stood. A complex crystal grows far more slowly than it melts, and a slab this thin can melt a little below the bulk. This is melting to a liquid of the same composition, and a real sample may first split into other compounds, which takes longer than any of these runs.

### Runs at fixed temperatures

Independent runs began from the crystal at rest. Each settled for 10 ps and was measured for 20 ps at zero pressure, and then ran for 20 ps in its mean cell with a weak thermostat, so that the vibrations are undisturbed. The temperatures were chosen from the runs above. The enthalpy is measured from the crystal at rest, and errors are from five blocks.

| T set (K) | T found (K) | Enthalpy (meV/atom) | V (Å³/atom) | a (Å) | b (Å) | c (Å) | α (°) | β (°) | γ (°) |
| --- | --- | --- | --- | --- | --- | --- | --- | --- | --- |
| 300 | 298 | 78.4 ± 0.6 | 8.432 ± 0.002 | 6.131 ± 0.002 | 6.179 ± 0.001 | 8.635 ± 0.002 | 78.42 ± 0.02 | 71.53 ± 0.02 | 89.07 ± 0.02 |
| 650 | 656 | 173.8 ± 1.0 | 8.523 ± 0.002 | 6.155 ± 0.003 | 6.195 ± 0.002 | 8.666 ± 0.002 | 78.49 ± 0.03 | 71.62 ± 0.03 | 89.18 ± 0.03 |
| 1000 | 1009 | 270.4 ± 0.6 | 8.629 ± 0.005 | 6.184 ± 0.002 | 6.211 ± 0.003 | 8.701 ± 0.003 | 78.53 ± 0.02 | 71.76 ± 0.04 | 89.27 ± 0.04 |
| 1350 | 1345 | 365.7 ± 1.6 | 8.749 ± 0.003 | 6.216 ± 0.004 | 6.222 ± 0.003 | 8.756 ± 0.007 | 78.59 ± 0.02 | 71.87 ± 0.06 | 89.31 ± 0.03 |
| 1700 | 1696 | 468.2 ± 2.0 | 8.889 ± 0.005 | 6.246 ± 0.007 | 6.250 ± 0.004 | 8.805 ± 0.008 | 78.70 ± 0.07 | 72.01 ± 0.05 | 89.65 ± 0.05 |

A run that is still changing shows a drift. These are successive tenths of each measured stretch, as the enthalpy in meV per atom and V in Å³ per atom.

| Tenth | 300 K | 650 K | 1000 K | 1350 K | 1700 K |
| --- | --- | --- | --- | --- | --- |
| 1 | 79.9, 8.435 | 176.7, 8.526 | 269.0, 8.625 | 361.6, 8.732 | 463.1, 8.912 |
| 2 | 77.5, 8.422 | 174.0, 8.526 | 274.0, 8.612 | 368.6, 8.757 | 457.5, 8.861 |
| 3 | 76.8, 8.436 | 171.5, 8.510 | 266.4, 8.638 | 368.6, 8.738 | 470.8, 8.922 |
| 4 | 75.6, 8.439 | 172.2, 8.519 | 271.7, 8.643 | 364.0, 8.772 | 469.9, 8.895 |
| 5 | 78.7, 8.417 | 174.8, 8.530 | 272.1, 8.646 | 355.4, 8.748 | 472.9, 8.896 |
| 6 | 79.7, 8.442 | 167.6, 8.513 | 271.5, 8.595 | 365.8, 8.732 | 467.6, 8.866 |
| 7 | 79.5, 8.436 | 175.1, 8.514 | 270.1, 8.620 | 366.4, 8.755 | 467.3, 8.851 |
| 8 | 78.0, 8.424 | 178.0, 8.533 | 270.8, 8.624 | 365.0, 8.762 | 472.0, 8.927 |
| 9 | 79.6, 8.432 | 177.0, 8.529 | 263.8, 8.649 | 370.1, 8.737 | 468.9, 8.861 |
| 10 | 78.3, 8.433 | 171.2, 8.527 | 275.0, 8.639 | 370.9, 8.756 | 472.4, 8.897 |

Straight lines were put through the runs at 300, 650, 1000, 1350 and 1700 K. They take the two coldest runs, and further ones for as long as the framework stands, no element diffuses and the relaxed frame stays within 3 meV per atom of the coldest's (below). A line's slope is Σ (T − T̄) y / Σ (T − T̄)², where T is the temperature found and Σ (T − T̄)² = 1214659 K². With y = ln V, the volume's expansion is 45.898/1214659 = 38 ± 2 × 10⁻⁶/K. The same for a, b and c gives 13 ± 1, 8 ± 1 and 14 ± 1 × 10⁻⁶/K. With y the enthalpy in meV, the heat capacity is 338595/1214659 = 0.2788 meV/K per atom, or 3.23 ± 0.03 k. The errors are from the blocks' errors, or from the points' scatter about the line where that is larger. These are means over that range with classical nuclei, and a classical harmonic crystal has exactly 3 k.

### Whether it survives

The last frame of each run was relaxed at 0 K, cell and all. A crystal that only vibrated returns to its starting energy, one that gathered defects ends above it, and an end below it is a lower structure or distortion that this box can hold. The framework counts as standing if the order's mean over the atoms is over 0.2 and some element's is over 0.3.

| T (K) | B order | O order | Sr order | Sn order | Mean order | Relaxed energy (meV/atom) | Relaxed V (Å³/atom) | Atoms off their sites |
| --- | --- | --- | --- | --- | --- | --- | --- | --- |
| 300 | 0.99 | 0.98 | 0.98 | 0.98 | 0.99 | 0.0 | 8.355 | 0 |
| 650 | 0.98 | 0.96 | 0.97 | 0.97 | 0.97 | 0.0 | 8.355 | 0 |
| 1000 | 0.96 | 0.94 | 0.95 | 0.95 | 0.95 | 0.0 | 8.355 | 0 |
| 1350 | 0.94 | 0.92 | 0.92 | 0.94 | 0.93 | 0.0 | 8.355 | 0 |
| 1700 | 0.92 | 0.90 | 0.91 | 0.92 | 0.91 | 0.0 | 8.354 | 0 |

The framework stood for 50 ps at 300, 650, 1000, 1350 and 1700 K. Relaxed at 0 K, the last frame from 300, 650, 1000, 1350 and 1700 K returned to the starting structure. No element's own diffusion was resolved while the framework stood.

### Thermal motion

The atoms' paths were followed over the last 40 ps of each run.

The mean squared displacement of B, in Å²:

| Time (ps) | 300 K | 650 K | 1000 K | 1350 K | 1700 K |
| --- | --- | --- | --- | --- | --- |
| 0.05 | 0.014 | 0.032 | 0.053 | 0.077 | 0.107 |
| 0.10 | 0.015 | 0.035 | 0.057 | 0.087 | 0.127 |
| 0.15 | 0.013 | 0.031 | 0.053 | 0.081 | 0.121 |
| 0.25 | 0.014 | 0.031 | 0.053 | 0.080 | 0.118 |
| 0.45 | 0.013 | 0.031 | 0.051 | 0.076 | 0.110 |
| 0.75 | 0.012 | 0.029 | 0.050 | 0.077 | 0.114 |
| 1.35 | 0.014 | 0.031 | 0.050 | 0.077 | 0.113 |
| 2.30 | 0.013 | 0.031 | 0.052 | 0.077 | 0.114 |
| 4.00 | 0.013 | 0.031 | 0.051 | 0.077 | 0.114 |
| 6.00 | 0.013 | 0.031 | 0.050 | 0.076 | 0.116 |
| 8.00 | 0.014 | 0.030 | 0.051 | 0.078 | 0.113 |
| 10.00 | 0.013 | 0.029 | 0.050 | 0.078 | 0.117 |
| 12.00 | 0.013 | 0.030 | 0.050 | 0.076 | 0.119 |
| 14.00 | 0.013 | 0.030 | 0.051 | 0.076 | 0.117 |
| 16.00 | 0.013 | 0.030 | 0.053 | 0.080 | 0.112 |

The mean squared displacement of O, in Å²:

| Time (ps) | 300 K | 650 K | 1000 K | 1350 K | 1700 K |
| --- | --- | --- | --- | --- | --- |
| 0.05 | 0.024 | 0.054 | 0.085 | 0.116 | 0.154 |
| 0.10 | 0.024 | 0.054 | 0.086 | 0.125 | 0.173 |
| 0.15 | 0.019 | 0.042 | 0.070 | 0.103 | 0.147 |
| 0.25 | 0.021 | 0.047 | 0.076 | 0.108 | 0.149 |
| 0.45 | 0.020 | 0.045 | 0.073 | 0.101 | 0.139 |
| 0.75 | 0.018 | 0.042 | 0.071 | 0.104 | 0.145 |
| 1.35 | 0.020 | 0.044 | 0.070 | 0.103 | 0.143 |
| 2.30 | 0.019 | 0.045 | 0.072 | 0.102 | 0.143 |
| 4.00 | 0.020 | 0.045 | 0.072 | 0.103 | 0.143 |
| 6.00 | 0.019 | 0.045 | 0.070 | 0.103 | 0.144 |
| 8.00 | 0.020 | 0.044 | 0.071 | 0.102 | 0.143 |
| 10.00 | 0.020 | 0.044 | 0.071 | 0.103 | 0.144 |
| 12.00 | 0.019 | 0.045 | 0.069 | 0.104 | 0.146 |
| 14.00 | 0.019 | 0.045 | 0.072 | 0.100 | 0.145 |
| 16.00 | 0.020 | 0.044 | 0.072 | 0.104 | 0.143 |

The mean squared displacement of Sr, in Å²:

| Time (ps) | 300 K | 650 K | 1000 K | 1350 K | 1700 K |
| --- | --- | --- | --- | --- | --- |
| 0.05 | 0.020 | 0.042 | 0.062 | 0.088 | 0.109 |
| 0.10 | 0.054 | 0.117 | 0.173 | 0.248 | 0.313 |
| 0.15 | 0.065 | 0.143 | 0.216 | 0.321 | 0.416 |
| 0.25 | 0.024 | 0.052 | 0.085 | 0.146 | 0.214 |
| 0.45 | 0.044 | 0.101 | 0.153 | 0.230 | 0.292 |
| 0.75 | 0.031 | 0.075 | 0.115 | 0.183 | 0.244 |
| 1.35 | 0.036 | 0.075 | 0.112 | 0.171 | 0.234 |
| 2.30 | 0.035 | 0.077 | 0.124 | 0.176 | 0.246 |
| 4.00 | 0.038 | 0.081 | 0.122 | 0.174 | 0.246 |
| 6.00 | 0.038 | 0.083 | 0.121 | 0.182 | 0.247 |
| 8.00 | 0.039 | 0.079 | 0.120 | 0.177 | 0.226 |
| 10.00 | 0.039 | 0.081 | 0.122 | 0.180 | 0.248 |
| 12.00 | 0.036 | 0.079 | 0.127 | 0.179 | 0.241 |
| 14.00 | 0.036 | 0.085 | 0.111 | 0.173 | 0.246 |
| 16.00 | 0.037 | 0.082 | 0.132 | 0.181 | 0.247 |

The mean squared displacement of Sn, in Å²:

| Time (ps) | 300 K | 650 K | 1000 K | 1350 K | 1700 K |
| --- | --- | --- | --- | --- | --- |
| 0.05 | 0.016 | 0.034 | 0.049 | 0.069 | 0.088 |
| 0.10 | 0.053 | 0.111 | 0.161 | 0.227 | 0.291 |
| 0.15 | 0.088 | 0.185 | 0.271 | 0.384 | 0.497 |
| 0.25 | 0.110 | 0.222 | 0.327 | 0.474 | 0.630 |
| 0.45 | 0.111 | 0.176 | 0.229 | 0.279 | 0.339 |
| 0.75 | 0.048 | 0.106 | 0.171 | 0.271 | 0.392 |
| 1.35 | 0.080 | 0.139 | 0.214 | 0.313 | 0.411 |
| 2.30 | 0.084 | 0.160 | 0.228 | 0.300 | 0.424 |
| 4.00 | 0.082 | 0.157 | 0.217 | 0.309 | 0.407 |
| 6.00 | 0.074 | 0.155 | 0.212 | 0.330 | 0.402 |
| 8.00 | 0.087 | 0.159 | 0.216 | 0.325 | 0.399 |
| 10.00 | 0.081 | 0.153 | 0.230 | 0.298 | 0.414 |
| 12.00 | 0.083 | 0.136 | 0.207 | 0.309 | 0.418 |
| 14.00 | 0.083 | 0.157 | 0.212 | 0.298 | 0.395 |
| 16.00 | 0.072 | 0.167 | 0.222 | 0.304 | 0.406 |

U is the variance of an atom's position along one direction, for the atoms that kept to one site, with their mean position over each picosecond within 1 Å of it, and B = 8π²U is the thermal factor that diffraction would measure. Their errors are from the scatter among copies of one site, and from how far the run was off its temperature, and are doubled, since the copies don't move independently. The counts and the furthest move compare an atom's mean position in the last picosecond with that in the first, so they leave out vibration and fast turning. D is a sixth of the slope of the mean squared displacement, between a tenth and four tenths of the run. It is resolved if it's over three times its error, from resampling the atoms, and ten atoms went beyond 2 Å, or if it's over twice its error and five went beyond 6 Å. The element then diffuses if two went beyond 6 Å, and otherwise D is an upper limit. Short of that, it changes place if any atom went beyond 2 Å, and strays if over a quarter of its atoms didn't keep to one site. Otherwise it vibrates, off its site if half its atoms ended over 0.5 Å from any.

| T (K) | Element | Atoms | Kept one site | Median from a site (Å) | U (Å²) | B (Å²) | Over 2 Å | Over 6 Å | Furthest (Å) | D (cm²/s) | Verdict |
| --- | --- | --- | --- | --- | --- | --- | --- | --- | --- | --- | --- |
| 300 | B | 144 | 144 | 0.01 | 0.0022 ± 0.0001 | 0.17 ± 0.01 | 0 | 0 | 0.0 | not resolved | vibrates |
| 300 | O | 252 | 252 | 0.01 | 0.0033 ± 0.0001 | 0.26 ± 0.01 | 0 | 0 | 0.0 | not resolved | vibrates |
| 300 | Sr | 24 | 24 | 0.01 | 0.0061 ± 0.0002 | 0.48 ± 0.01 | 0 | 0 | 0.0 | not resolved | vibrates |
| 300 | Sn | 12 | 12 | 0.07 | 0.0133 ± 0.0009 | 1.05 ± 0.07 | 0 | 0 | 0.1 | not resolved | vibrates |
| 650 | B | 144 | 144 | 0.02 | 0.0051 ± 0.0001 | 0.40 ± 0.01 | 0 | 0 | 0.1 | not resolved | vibrates |
| 650 | O | 252 | 252 | 0.02 | 0.0074 ± 0.0001 | 0.58 ± 0.01 | 0 | 0 | 0.1 | not resolved | vibrates |
| 650 | Sr | 24 | 24 | 0.02 | 0.0133 ± 0.0005 | 1.05 ± 0.04 | 0 | 0 | 0.0 | not resolved | vibrates |
| 650 | Sn | 12 | 12 | 0.05 | 0.0253 ± 0.0012 | 2.00 ± 0.10 | 0 | 0 | 0.2 | not resolved | vibrates |
| 1000 | B | 144 | 144 | 0.02 | 0.0085 ± 0.0002 | 0.67 ± 0.01 | 0 | 0 | 0.1 | not resolved | vibrates |
| 1000 | O | 252 | 252 | 0.03 | 0.0119 ± 0.0002 | 0.94 ± 0.02 | 0 | 0 | 0.1 | not resolved | vibrates |
| 1000 | Sr | 24 | 24 | 0.03 | 0.0202 ± 0.0006 | 1.60 ± 0.05 | 0 | 0 | 0.1 | not resolved | vibrates |
| 1000 | Sn | 12 | 12 | 0.07 | 0.0369 ± 0.0013 | 2.92 ± 0.11 | 0 | 0 | 0.2 | not resolved | vibrates |
| 1350 | B | 144 | 144 | 0.03 | 0.0128 ± 0.0001 | 1.01 ± 0.01 | 0 | 0 | 0.1 | not resolved | vibrates |
| 1350 | O | 252 | 252 | 0.04 | 0.0170 ± 0.0001 | 1.35 ± 0.01 | 0 | 0 | 0.1 | not resolved | vibrates |
| 1350 | Sr | 24 | 24 | 0.03 | 0.0303 ± 0.0007 | 2.39 ± 0.06 | 0 | 0 | 0.1 | not resolved | vibrates |
| 1350 | Sn | 12 | 12 | 0.13 | 0.0520 ± 0.0020 | 4.10 ± 0.16 | 0 | 0 | 0.2 | not resolved | vibrates |
| 1700 | B | 144 | 144 | 0.04 | 0.0189 ± 0.0002 | 1.49 ± 0.01 | 0 | 0 | 0.2 | not resolved | vibrates |
| 1700 | O | 252 | 252 | 0.06 | 0.0238 ± 0.0002 | 1.88 ± 0.01 | 0 | 0 | 0.1 | not resolved | vibrates |
| 1700 | Sr | 24 | 24 | 0.05 | 0.0401 ± 0.0011 | 3.16 ± 0.09 | 0 | 0 | 0.1 | not resolved | vibrates |
| 1700 | Sn | 12 | 12 | 0.10 | 0.0686 ± 0.0025 | 5.42 ± 0.20 | 0 | 0 | 0.3 | not resolved | vibrates |

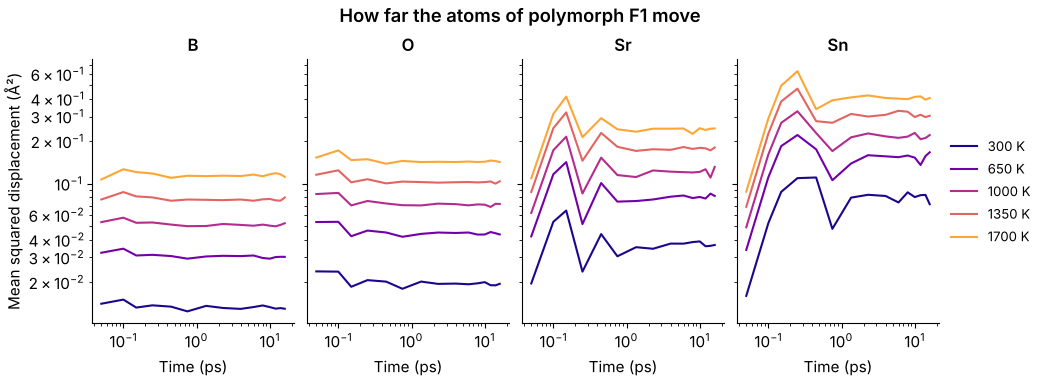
Each element's mean squared displacement against time in polymorph F1, with no defects put in. A level line is bounded motion, such as vibration or a group's turning, and one that keeps rising is hopping, diffusion or the sliding of layers or chains.

### Radial distributions

g(r) is the density of one element's atoms at a distance r from another's, over their mean density. It was gathered in the mean cell in steps of 0.05 Å, and is printed in steps of 0.1 Å from the first that isn't empty.

At 300 K:

| r (Å) | B–B | B–O | B–Sr | B–Sn | O–O | O–Sr | O–Sn | Sr–Sr | Sr–Sn | Sn–Sn |
| --- | --- | --- | --- | --- | --- | --- | --- | --- | --- | --- |
| 1.35 | 0 | 2.13 | 0 | 0 | 0 | 0 | 0 | 0 | 0 | 0 |
| 1.45 | 0 | 12.43 | 0 | 0 | 0 | 0 | 0 | 0 | 0 | 0 |
| 1.55 | 0 | 5.80 | 0 | 0 | 0 | 0 | 0 | 0 | 0 | 0 |
| 1.65 | 0 | 0.76 | 0 | 0 | 0 | 0 | 0 | 0 | 0 | 0 |
| 1.75 | 0 | 0.02 | 0 | 0 | 0 | 0 | 0 | 0 | 0 | 0 |
| 1.85 | 0 | 0 | 0 | 0 | 0 | 0 | 0 | 0 | 0 | 0 |
| 1.95 | 0 | 0 | 0 | 0 | 0 | 0 | 0 | 0 | 0 | 0 |
| 2.05 | 0 | 0 | 0 | 0 | 0 | 0 | 0 | 0 | 0 | 0 |
| 2.15 | 0 | 0 | 0 | 0 | 0 | 0 | 0.18 | 0 | 0 | 0 |
| 2.25 | 0 | 0 | 0 | 0 | 0.73 | 0 | 1.50 | 0 | 0 | 0 |
| 2.35 | 0.02 | 0 | 0 | 0 | 5.61 | 0.29 | 2.16 | 0 | 0 | 0 |
| 2.45 | 1.41 | 0 | 0 | 0 | 5.96 | 1.71 | 1.64 | 0 | 0 | 0 |
| 2.55 | 4.46 | 0 | 0 | 0 | 1.28 | 2.35 | 1.45 | 0 | 0 | 0 |
| 2.65 | 7.63 | 0.22 | 0 | 0 | 0.32 | 3.24 | 1.67 | 0 | 0 | 0 |
| 2.75 | 2.46 | 1.01 | 0 | 0.02 | 0.52 | 3.83 | 1.71 | 0 | 0 | 0 |
| 2.85 | 0.11 | 0.91 | 0.02 | 0.45 | 0.39 | 2.84 | 1.64 | 0 | 0 | 0 |
| 2.95 | 0 | 0.92 | 0.45 | 1.47 | 0.61 | 1.48 | 1.75 | 0 | 0 | 0 |
| 3.05 | 0 | 1.57 | 2.45 | 2.18 | 1.03 | 1.18 | 2.21 | 0 | 0 | 0 |
| 3.15 | 0 | 2.05 | 4.42 | 2.97 | 1.06 | 1.55 | 2.44 | 0 | 0 | 0 |
| 3.25 | 0 | 1.88 | 3.65 | 4.40 | 0.83 | 1.62 | 1.57 | 0 | 0 | 0 |
| 3.35 | 0 | 0.99 | 2.93 | 4.13 | 0.54 | 1.20 | 0.71 | 0 | 0 | 0 |
| 3.45 | 0.14 | 0.83 | 4.77 | 2.98 | 0.21 | 0.73 | 0.44 | 0 | 0 | 0 |
| 3.55 | 0.88 | 0.92 | 4.48 | 2.79 | 0.05 | 0.25 | 0.55 | 0 | 0 | 0 |
| 3.65 | 0.56 | 0.81 | 2.90 | 3.18 | 0.15 | 0.04 | 0.60 | 0 | 0 | 0 |
| 3.75 | 0.61 | 1.86 | 1.55 | 2.24 | 0.38 | 0.06 | 0.61 | 0 | 0.18 | 0 |
| 3.85 | 0.70 | 1.85 | 0.41 | 1.00 | 0.62 | 0.52 | 0.51 | 0 | 0.80 | 0 |
| 3.95 | 0.07 | 1.01 | 0.34 | 0.57 | 0.89 | 1.23 | 0.54 | 0.01 | 2.71 | 0 |
| 4.05 | 0.04 | 0.54 | 0.89 | 0.97 | 0.94 | 1.06 | 1.07 | 0.34 | 2.89 | 0 |
| 4.15 | 0.67 | 0.65 | 0.93 | 0.78 | 1.02 | 1.11 | 1.93 | 1.95 | 1.79 | 0 |
| 4.25 | 1.52 | 0.69 | 0.23 | 0.27 | 1.38 | 1.12 | 1.97 | 3.39 | 2.61 | 0 |
| 4.35 | 1.82 | 0.57 | 0.02 | 0.03 | 1.67 | 0.95 | 1.34 | 3.11 | 3.58 | 0 |
| 4.45 | 3.09 | 0.39 | 0 | 0 | 2.55 | 1.34 | 1.09 | 2.33 | 4.94 | 0 |
| 4.55 | 2.59 | 0.27 | 0 | 0 | 1.97 | 1.72 | 1.09 | 1.32 | 3.97 | 0 |
| 4.65 | 0.92 | 0.39 | 0 | 0 | 1.20 | 1.88 | 1.06 | 0.38 | 1.76 | 0 |
| 4.75 | 0.25 | 1.00 | 0 | 0 | 0.96 | 1.63 | 0.92 | 0.03 | 0.50 | 0 |
| 4.85 | 1.11 | 1.01 | 0 | 0.03 | 0.81 | 1.11 | 0.93 | 0 | 0.14 | 0 |
| 4.95 | 1.58 | 1.16 | 0 | 0.17 | 0.58 | 0.73 | 0.93 | 0 | 0.02 | 0 |
| 5.05 | 1.41 | 1.58 | 0.02 | 0.58 | 0.85 | 0.40 | 0.68 | 0 | 0 | 0 |
| 5.15 | 0.60 | 1.29 | 0.26 | 0.87 | 1.31 | 0.10 | 0.43 | 0 | 0 | 0 |
| 5.25 | 0.09 | 0.83 | 1.24 | 0.92 | 1.31 | 0.09 | 0.31 | 0 | 0 | 0 |
| 5.35 | 0.21 | 1.09 | 2.27 | 1.16 | 0.81 | 0.41 | 0.46 | 0 | 0 | 0 |
| 5.45 | 0.27 | 1.45 | 1.68 | 1.43 | 0.59 | 0.96 | 0.65 | 0 | 0 | 0 |
| 5.55 | 0.32 | 1.42 | 1.13 | 1.48 | 0.56 | 1.17 | 0.74 | 0 | 0.01 | 0 |
| 5.65 | 0.69 | 1.36 | 1.54 | 1.50 | 0.32 | 1.01 | 0.94 | 0 | 0.09 | 0.05 |
| 5.75 | 0.58 | 1.49 | 1.80 | 1.71 | 0.27 | 1.05 | 1.10 | 0.02 | 0.29 | 0.39 |
| 5.85 | 0.16 | 1.26 | 2.15 | 1.64 | 0.43 | 0.83 | 1.20 | 0.23 | 0.92 | 1.10 |
| 5.95 | 0.33 | 0.92 | 1.46 | 1.33 | 0.61 | 0.60 | 1.37 | 1.63 | 2.08 | 2.22 |

At 650 K:

| r (Å) | B–B | B–O | B–Sr | B–Sn | O–O | O–Sr | O–Sn | Sr–Sr | Sr–Sn | Sn–Sn |
| --- | --- | --- | --- | --- | --- | --- | --- | --- | --- | --- |
| 1.25 | 0 | 0.03 | 0 | 0 | 0 | 0 | 0 | 0 | 0 | 0 |
| 1.35 | 0 | 3.30 | 0 | 0 | 0 | 0 | 0 | 0 | 0 | 0 |
| 1.45 | 0 | 10.87 | 0 | 0 | 0 | 0 | 0 | 0 | 0 | 0 |
| 1.55 | 0 | 5.47 | 0 | 0 | 0 | 0 | 0 | 0 | 0 | 0 |
| 1.65 | 0 | 1.37 | 0 | 0 | 0 | 0 | 0 | 0 | 0 | 0 |
| 1.75 | 0 | 0.21 | 0 | 0 | 0 | 0 | 0 | 0 | 0 | 0 |
| 1.85 | 0 | 0.02 | 0 | 0 | 0 | 0 | 0 | 0 | 0 | 0 |
| 1.95 | 0 | 0 | 0 | 0 | 0 | 0 | 0 | 0 | 0 | 0 |
| 2.05 | 0 | 0 | 0 | 0 | 0 | 0 | 0.05 | 0 | 0 | 0 |
| 2.15 | 0 | 0 | 0 | 0 | 0.07 | 0 | 0.49 | 0 | 0 | 0 |
| 2.25 | 0.01 | 0 | 0 | 0 | 1.23 | 0.06 | 1.43 | 0 | 0 | 0 |
| 2.35 | 0.16 | 0 | 0 | 0 | 4.84 | 0.51 | 1.74 | 0 | 0 | 0 |
| 2.45 | 1.58 | 0 | 0 | 0 | 5.31 | 1.59 | 1.74 | 0 | 0 | 0 |
| 2.55 | 4.30 | 0.04 | 0 | 0 | 2.00 | 2.57 | 1.66 | 0 | 0 | 0 |
| 2.65 | 6.08 | 0.27 | 0 | 0 | 0.53 | 3.06 | 1.47 | 0 | 0 | 0 |
| 2.75 | 3.32 | 0.80 | 0.01 | 0.12 | 0.46 | 3.10 | 1.53 | 0 | 0 | 0 |
| 2.85 | 0.64 | 0.96 | 0.15 | 0.62 | 0.52 | 2.60 | 1.72 | 0 | 0 | 0 |
| 2.95 | 0.06 | 1.08 | 0.82 | 1.51 | 0.64 | 1.89 | 1.89 | 0 | 0 | 0 |
| 3.05 | 0 | 1.43 | 2.35 | 2.15 | 0.87 | 1.56 | 2.04 | 0 | 0 | 0 |
| 3.15 | 0 | 1.85 | 3.59 | 2.78 | 0.93 | 1.50 | 2.06 | 0 | 0 | 0 |
| 3.25 | 0 | 1.75 | 3.65 | 3.94 | 0.83 | 1.49 | 1.66 | 0 | 0 | 0 |
| 3.35 | 0.03 | 1.21 | 3.63 | 4.01 | 0.56 | 1.13 | 1.06 | 0 | 0 | 0 |
| 3.45 | 0.23 | 0.91 | 4.21 | 3.33 | 0.31 | 0.77 | 0.67 | 0 | 0 | 0 |
| 3.55 | 0.62 | 0.90 | 3.97 | 2.82 | 0.16 | 0.39 | 0.52 | 0 | 0 | 0 |
| 3.65 | 0.66 | 1.05 | 2.91 | 2.74 | 0.20 | 0.17 | 0.58 | 0 | 0.03 | 0 |
| 3.75 | 0.60 | 1.61 | 1.84 | 2.12 | 0.36 | 0.24 | 0.57 | 0 | 0.30 | 0 |
| 3.85 | 0.58 | 1.65 | 0.89 | 1.38 | 0.57 | 0.54 | 0.55 | 0.08 | 1.08 | 0 |
| 3.95 | 0.23 | 1.15 | 0.58 | 0.89 | 0.81 | 0.97 | 0.72 | 0.21 | 2.11 | 0 |
| 4.05 | 0.15 | 0.73 | 0.71 | 0.89 | 0.96 | 1.07 | 1.13 | 0.90 | 2.54 | 0 |
| 4.15 | 0.62 | 0.64 | 0.70 | 0.74 | 1.08 | 1.12 | 1.62 | 1.84 | 2.44 | 0 |
| 4.25 | 1.32 | 0.62 | 0.39 | 0.36 | 1.35 | 1.07 | 1.70 | 2.50 | 2.85 | 0 |
| 4.35 | 1.99 | 0.54 | 0.13 | 0.14 | 1.73 | 1.11 | 1.40 | 2.64 | 3.49 | 0 |
| 4.45 | 2.56 | 0.44 | 0.03 | 0.03 | 2.17 | 1.32 | 1.27 | 2.14 | 3.71 | 0 |
| 4.55 | 2.42 | 0.37 | 0 | 0.01 | 1.96 | 1.58 | 1.12 | 1.43 | 3.18 | 0 |
| 4.65 | 1.33 | 0.47 | 0 | 0 | 1.35 | 1.71 | 1.06 | 0.70 | 2.31 | 0 |
| 4.75 | 0.64 | 0.81 | 0 | 0.01 | 1.03 | 1.58 | 0.90 | 0.35 | 1.27 | 0 |
| 4.85 | 0.96 | 1.02 | 0 | 0.07 | 0.87 | 1.20 | 0.95 | 0.09 | 0.48 | 0 |
| 4.95 | 1.41 | 1.17 | 0.01 | 0.24 | 0.72 | 0.79 | 0.83 | 0.03 | 0.14 | 0 |
| 5.05 | 1.25 | 1.38 | 0.10 | 0.53 | 0.82 | 0.48 | 0.73 | 0.01 | 0.02 | 0 |
| 5.15 | 0.78 | 1.30 | 0.45 | 0.77 | 1.10 | 0.25 | 0.48 | 0 | 0.02 | 0 |
| 5.25 | 0.32 | 1.04 | 1.04 | 0.96 | 1.17 | 0.22 | 0.43 | 0 | 0 | 0 |
| 5.35 | 0.21 | 1.07 | 1.67 | 1.09 | 0.95 | 0.43 | 0.51 | 0 | 0 | 0 |
| 5.45 | 0.25 | 1.32 | 1.69 | 1.24 | 0.68 | 0.78 | 0.63 | 0 | 0.01 | 0 |
| 5.55 | 0.36 | 1.41 | 1.50 | 1.45 | 0.54 | 0.97 | 0.74 | 0.01 | 0.06 | 0.08 |
| 5.65 | 0.54 | 1.40 | 1.57 | 1.60 | 0.44 | 1.06 | 0.85 | 0.04 | 0.15 | 0.36 |
| 5.75 | 0.55 | 1.41 | 1.74 | 1.61 | 0.36 | 0.98 | 1.00 | 0.27 | 0.51 | 0.57 |
| 5.85 | 0.32 | 1.27 | 1.79 | 1.49 | 0.43 | 0.88 | 1.19 | 0.79 | 1.07 | 1.69 |
| 5.95 | 0.45 | 1.02 | 1.44 | 1.35 | 0.68 | 0.82 | 1.31 | 2.27 | 2.18 | 2.73 |

At 1000 K:

| r (Å) | B–B | B–O | B–Sr | B–Sn | O–O | O–Sr | O–Sn | Sr–Sr | Sr–Sn | Sn–Sn |
| --- | --- | --- | --- | --- | --- | --- | --- | --- | --- | --- |
| 1.25 | 0 | 0.12 | 0 | 0 | 0 | 0 | 0 | 0 | 0 | 0 |
| 1.35 | 0 | 3.99 | 0 | 0 | 0 | 0 | 0 | 0 | 0 | 0 |
| 1.45 | 0 | 9.60 | 0 | 0 | 0 | 0 | 0 | 0 | 0 | 0 |
| 1.55 | 0 | 5.45 | 0 | 0 | 0 | 0 | 0 | 0 | 0 | 0 |
| 1.65 | 0 | 1.67 | 0 | 0 | 0 | 0 | 0 | 0 | 0 | 0 |
| 1.75 | 0 | 0.41 | 0 | 0 | 0 | 0 | 0 | 0 | 0 | 0 |
| 1.85 | 0 | 0.10 | 0 | 0 | 0 | 0 | 0 | 0 | 0 | 0 |
| 1.95 | 0 | 0.02 | 0 | 0 | 0 | 0 | 0.01 | 0 | 0 | 0 |
| 2.05 | 0 | 0.01 | 0 | 0 | 0 | 0 | 0.17 | 0 | 0 | 0 |
| 2.15 | 0 | 0.01 | 0 | 0 | 0.17 | 0.01 | 0.59 | 0 | 0 | 0 |
| 2.25 | 0.02 | 0 | 0 | 0 | 1.46 | 0.14 | 1.19 | 0 | 0 | 0 |
| 2.35 | 0.28 | 0 | 0 | 0 | 4.32 | 0.70 | 1.77 | 0 | 0 | 0 |
| 2.45 | 1.66 | 0.01 | 0 | 0 | 4.75 | 1.60 | 1.77 | 0 | 0 | 0 |
| 2.55 | 4.12 | 0.06 | 0 | 0.01 | 2.44 | 2.36 | 1.71 | 0 | 0 | 0 |
| 2.65 | 5.15 | 0.29 | 0 | 0.02 | 0.80 | 2.79 | 1.53 | 0 | 0 | 0 |
| 2.75 | 3.43 | 0.69 | 0.05 | 0.20 | 0.50 | 2.91 | 1.53 | 0 | 0 | 0 |
| 2.85 | 1.20 | 0.96 | 0.30 | 0.80 | 0.57 | 2.54 | 1.57 | 0 | 0 | 0 |
| 2.95 | 0.26 | 1.11 | 1.00 | 1.67 | 0.67 | 2.13 | 1.85 | 0 | 0 | 0 |
| 3.05 | 0.06 | 1.40 | 2.15 | 2.10 | 0.79 | 1.72 | 1.95 | 0 | 0 | 0 |
| 3.15 | 0.01 | 1.68 | 3.15 | 2.85 | 0.84 | 1.48 | 1.86 | 0 | 0 | 0 |
| 3.25 | 0.02 | 1.71 | 3.71 | 3.49 | 0.78 | 1.37 | 1.59 | 0 | 0 | 0 |
| 3.35 | 0.07 | 1.31 | 3.82 | 3.58 | 0.59 | 1.11 | 1.21 | 0 | 0 | 0 |
| 3.45 | 0.24 | 1.00 | 3.85 | 3.31 | 0.38 | 0.74 | 0.85 | 0 | 0.02 | 0 |
| 3.55 | 0.51 | 0.93 | 3.64 | 2.89 | 0.24 | 0.51 | 0.63 | 0 | 0.02 | 0 |
| 3.65 | 0.64 | 1.12 | 2.87 | 2.61 | 0.25 | 0.32 | 0.58 | 0 | 0.20 | 0 |
| 3.75 | 0.63 | 1.48 | 2.12 | 2.13 | 0.36 | 0.33 | 0.59 | 0.01 | 0.45 | 0 |
| 3.85 | 0.53 | 1.51 | 1.22 | 1.59 | 0.54 | 0.52 | 0.67 | 0.11 | 0.76 | 0 |
| 3.95 | 0.33 | 1.18 | 0.78 | 1.14 | 0.75 | 0.87 | 0.84 | 0.34 | 1.99 | 0 |
| 4.05 | 0.27 | 0.86 | 0.68 | 0.83 | 0.93 | 1.01 | 1.06 | 0.91 | 2.38 | 0 |
| 4.15 | 0.60 | 0.68 | 0.60 | 0.70 | 1.09 | 1.10 | 1.39 | 1.60 | 2.56 | 0 |
| 4.25 | 1.20 | 0.61 | 0.42 | 0.46 | 1.35 | 1.10 | 1.51 | 2.09 | 3.13 | 0 |
| 4.35 | 1.79 | 0.55 | 0.23 | 0.21 | 1.66 | 1.16 | 1.51 | 2.59 | 3.20 | 0 |
| 4.45 | 2.32 | 0.46 | 0.10 | 0.11 | 1.98 | 1.34 | 1.27 | 1.89 | 3.26 | 0 |
| 4.55 | 2.30 | 0.41 | 0.02 | 0.04 | 1.89 | 1.51 | 1.19 | 1.57 | 2.99 | 0 |
| 4.65 | 1.56 | 0.51 | 0 | 0.01 | 1.48 | 1.59 | 1.05 | 0.91 | 2.16 | 0 |
| 4.75 | 0.96 | 0.74 | 0 | 0.03 | 1.14 | 1.54 | 0.93 | 0.54 | 1.40 | 0 |
| 4.85 | 0.99 | 0.96 | 0.01 | 0.11 | 0.92 | 1.19 | 0.88 | 0.29 | 0.81 | 0 |
| 4.95 | 1.23 | 1.14 | 0.04 | 0.25 | 0.80 | 0.87 | 0.85 | 0.06 | 0.49 | 0 |
| 5.05 | 1.21 | 1.29 | 0.17 | 0.49 | 0.83 | 0.58 | 0.73 | 0.02 | 0.18 | 0 |
| 5.15 | 0.85 | 1.27 | 0.44 | 0.67 | 0.99 | 0.38 | 0.60 | 0 | 0.06 | 0 |
| 5.25 | 0.45 | 1.12 | 0.89 | 0.84 | 1.09 | 0.31 | 0.48 | 0 | 0.01 | 0 |
| 5.35 | 0.27 | 1.12 | 1.34 | 1.12 | 0.95 | 0.42 | 0.55 | 0 | 0.01 | 0.03 |
| 5.45 | 0.26 | 1.26 | 1.63 | 1.33 | 0.77 | 0.64 | 0.62 | 0.01 | 0.05 | 0.08 |
| 5.55 | 0.34 | 1.36 | 1.62 | 1.36 | 0.60 | 0.87 | 0.70 | 0.01 | 0.09 | 0.13 |
| 5.65 | 0.46 | 1.41 | 1.66 | 1.53 | 0.49 | 1.01 | 0.86 | 0.10 | 0.32 | 0.44 |
| 5.75 | 0.52 | 1.39 | 1.70 | 1.51 | 0.41 | 1.00 | 0.98 | 0.45 | 0.67 | 0.82 |
| 5.85 | 0.44 | 1.28 | 1.67 | 1.40 | 0.47 | 0.91 | 1.13 | 1.07 | 1.32 | 1.44 |
| 5.95 | 0.55 | 1.08 | 1.39 | 1.31 | 0.69 | 0.87 | 1.22 | 2.11 | 2.13 | 2.61 |

At 1350 K:

| r (Å) | B–B | B–O | B–Sr | B–Sn | O–O | O–Sr | O–Sn | Sr–Sr | Sr–Sn | Sn–Sn |
| --- | --- | --- | --- | --- | --- | --- | --- | --- | --- | --- |
| 1.25 | 0 | 0.29 | 0 | 0 | 0 | 0 | 0 | 0 | 0 | 0 |
| 1.35 | 0 | 4.36 | 0 | 0 | 0 | 0 | 0 | 0 | 0 | 0 |
| 1.45 | 0 | 8.91 | 0 | 0 | 0 | 0 | 0 | 0 | 0 | 0 |
| 1.55 | 0 | 5.17 | 0 | 0 | 0 | 0 | 0 | 0 | 0 | 0 |
| 1.65 | 0 | 1.89 | 0 | 0 | 0 | 0 | 0 | 0 | 0 | 0 |
| 1.75 | 0 | 0.60 | 0 | 0 | 0 | 0 | 0 | 0 | 0 | 0 |
| 1.85 | 0 | 0.19 | 0 | 0 | 0 | 0 | 0 | 0 | 0 | 0 |
| 1.95 | 0 | 0.06 | 0 | 0 | 0 | 0 | 0.03 | 0 | 0 | 0 |
| 2.05 | 0 | 0.03 | 0 | 0 | 0.02 | 0 | 0.25 | 0 | 0 | 0 |
| 2.15 | 0 | 0.02 | 0 | 0 | 0.27 | 0.04 | 0.74 | 0 | 0 | 0 |
| 2.25 | 0.05 | 0.01 | 0 | 0 | 1.61 | 0.20 | 1.14 | 0 | 0 | 0 |
| 2.35 | 0.44 | 0.01 | 0 | 0 | 3.90 | 0.80 | 1.62 | 0 | 0 | 0 |
| 2.45 | 1.74 | 0.02 | 0 | 0 | 4.36 | 1.59 | 1.75 | 0 | 0 | 0 |
| 2.55 | 3.67 | 0.10 | 0.01 | 0.03 | 2.60 | 2.33 | 1.59 | 0 | 0 | 0 |
| 2.65 | 4.60 | 0.30 | 0.02 | 0.12 | 1.14 | 2.74 | 1.62 | 0 | 0 | 0 |
| 2.75 | 3.39 | 0.61 | 0.11 | 0.37 | 0.60 | 2.62 | 1.51 | 0 | 0 | 0 |
| 2.85 | 1.55 | 0.87 | 0.42 | 0.84 | 0.58 | 2.43 | 1.63 | 0 | 0 | 0 |
| 2.95 | 0.53 | 1.12 | 1.11 | 1.44 | 0.67 | 1.99 | 1.71 | 0 | 0 | 0 |
| 3.05 | 0.18 | 1.39 | 2.07 | 2.26 | 0.72 | 1.83 | 1.83 | 0 | 0 | 0 |
| 3.15 | 0.07 | 1.58 | 2.95 | 2.85 | 0.78 | 1.57 | 1.75 | 0 | 0 | 0 |
| 3.25 | 0.04 | 1.59 | 3.56 | 3.31 | 0.71 | 1.39 | 1.53 | 0 | 0 | 0 |
| 3.35 | 0.09 | 1.39 | 3.70 | 3.39 | 0.60 | 1.09 | 1.29 | 0 | 0 | 0 |
| 3.45 | 0.24 | 1.11 | 3.59 | 3.18 | 0.44 | 0.79 | 0.96 | 0 | 0 | 0 |
| 3.55 | 0.42 | 1.02 | 3.45 | 2.80 | 0.33 | 0.61 | 0.81 | 0 | 0.10 | 0 |
| 3.65 | 0.60 | 1.18 | 2.90 | 2.42 | 0.30 | 0.44 | 0.66 | 0.02 | 0.26 | 0 |
| 3.75 | 0.64 | 1.39 | 2.17 | 2.21 | 0.38 | 0.41 | 0.60 | 0.06 | 0.59 | 0 |
| 3.85 | 0.54 | 1.41 | 1.48 | 1.67 | 0.52 | 0.59 | 0.69 | 0.11 | 1.04 | 0 |
| 3.95 | 0.38 | 1.18 | 1.04 | 1.27 | 0.71 | 0.81 | 0.91 | 0.48 | 1.57 | 0 |
| 4.05 | 0.37 | 0.91 | 0.75 | 0.96 | 0.90 | 0.97 | 1.06 | 1.08 | 2.25 | 0 |
| 4.15 | 0.62 | 0.73 | 0.58 | 0.72 | 1.09 | 1.00 | 1.25 | 1.19 | 2.53 | 0 |
| 4.25 | 1.12 | 0.64 | 0.44 | 0.54 | 1.34 | 1.14 | 1.53 | 1.81 | 3.06 | 0 |
| 4.35 | 1.64 | 0.55 | 0.27 | 0.29 | 1.60 | 1.18 | 1.35 | 2.18 | 2.78 | 0 |
| 4.45 | 2.09 | 0.48 | 0.16 | 0.16 | 1.84 | 1.37 | 1.31 | 2.14 | 2.90 | 0 |
| 4.55 | 2.13 | 0.47 | 0.06 | 0.09 | 1.82 | 1.41 | 1.18 | 1.45 | 2.75 | 0 |
| 4.65 | 1.70 | 0.52 | 0.03 | 0.05 | 1.54 | 1.49 | 1.06 | 1.04 | 2.13 | 0 |
| 4.75 | 1.22 | 0.71 | 0.01 | 0.06 | 1.20 | 1.44 | 0.96 | 0.80 | 1.69 | 0 |
| 4.85 | 1.07 | 0.91 | 0.03 | 0.18 | 0.99 | 1.22 | 0.92 | 0.35 | 1.15 | 0 |
| 4.95 | 1.17 | 1.08 | 0.07 | 0.30 | 0.87 | 0.91 | 0.82 | 0.18 | 0.61 | 0 |
| 5.05 | 1.09 | 1.20 | 0.19 | 0.45 | 0.85 | 0.66 | 0.73 | 0.07 | 0.39 | 0 |
| 5.15 | 0.88 | 1.24 | 0.44 | 0.64 | 0.93 | 0.46 | 0.64 | 0.02 | 0.18 | 0 |
| 5.25 | 0.58 | 1.19 | 0.80 | 0.79 | 0.99 | 0.42 | 0.59 | 0.01 | 0.10 | 0 |
| 5.35 | 0.36 | 1.15 | 1.21 | 1.03 | 0.94 | 0.44 | 0.57 | 0 | 0.11 | 0.03 |
| 5.45 | 0.30 | 1.22 | 1.45 | 1.25 | 0.82 | 0.60 | 0.60 | 0.03 | 0.06 | 0.11 |
| 5.55 | 0.35 | 1.31 | 1.60 | 1.33 | 0.66 | 0.79 | 0.71 | 0.09 | 0.27 | 0.30 |
| 5.65 | 0.40 | 1.38 | 1.71 | 1.41 | 0.55 | 0.89 | 0.79 | 0.21 | 0.44 | 0.60 |
| 5.75 | 0.47 | 1.38 | 1.65 | 1.46 | 0.50 | 0.95 | 0.94 | 0.69 | 0.88 | 1.19 |
| 5.85 | 0.50 | 1.28 | 1.57 | 1.39 | 0.53 | 0.94 | 1.06 | 1.30 | 1.37 | 2.07 |
| 5.95 | 0.65 | 1.13 | 1.39 | 1.24 | 0.69 | 0.95 | 1.17 | 2.21 | 2.17 | 2.24 |

At 1700 K:

| r (Å) | B–B | B–O | B–Sr | B–Sn | O–O | O–Sr | O–Sn | Sr–Sr | Sr–Sn | Sn–Sn |
| --- | --- | --- | --- | --- | --- | --- | --- | --- | --- | --- |
| 1.25 | 0 | 0.53 | 0 | 0 | 0 | 0 | 0 | 0 | 0 | 0 |
| 1.35 | 0 | 4.95 | 0 | 0 | 0 | 0 | 0 | 0 | 0 | 0 |
| 1.45 | 0 | 8.13 | 0 | 0 | 0 | 0 | 0 | 0 | 0 | 0 |
| 1.55 | 0 | 4.88 | 0 | 0 | 0 | 0 | 0 | 0 | 0 | 0 |
| 1.65 | 0 | 2.00 | 0 | 0 | 0 | 0 | 0 | 0 | 0 | 0 |
| 1.75 | 0 | 0.71 | 0 | 0 | 0 | 0 | 0 | 0 | 0 | 0 |
| 1.85 | 0 | 0.27 | 0 | 0 | 0 | 0 | 0 | 0 | 0 | 0 |
| 1.95 | 0 | 0.14 | 0 | 0 | 0 | 0 | 0.06 | 0 | 0 | 0 |
| 2.05 | 0 | 0.08 | 0 | 0 | 0.05 | 0.01 | 0.33 | 0 | 0 | 0 |
| 2.15 | 0.01 | 0.04 | 0 | 0 | 0.40 | 0.04 | 0.85 | 0 | 0 | 0 |
| 2.25 | 0.11 | 0.03 | 0 | 0 | 1.74 | 0.30 | 1.14 | 0 | 0 | 0 |
| 2.35 | 0.56 | 0.03 | 0 | 0 | 3.57 | 0.86 | 1.48 | 0 | 0 | 0 |
| 2.45 | 1.77 | 0.04 | 0 | 0 | 3.97 | 1.47 | 1.64 | 0 | 0 | 0 |
| 2.55 | 3.41 | 0.11 | 0.01 | 0.04 | 2.63 | 2.21 | 1.63 | 0 | 0 | 0 |
| 2.65 | 4.00 | 0.29 | 0.04 | 0.18 | 1.34 | 2.52 | 1.57 | 0 | 0 | 0 |
| 2.75 | 3.18 | 0.56 | 0.20 | 0.40 | 0.77 | 2.58 | 1.55 | 0 | 0 | 0 |
| 2.85 | 1.77 | 0.87 | 0.51 | 1.01 | 0.65 | 2.42 | 1.75 | 0 | 0 | 0 |
| 2.95 | 0.82 | 1.10 | 1.20 | 1.61 | 0.66 | 2.09 | 1.56 | 0 | 0 | 0 |
| 3.05 | 0.39 | 1.32 | 1.91 | 2.24 | 0.71 | 1.85 | 1.72 | 0 | 0 | 0 |
| 3.15 | 0.19 | 1.47 | 2.84 | 2.83 | 0.72 | 1.59 | 1.59 | 0 | 0 | 0 |
| 3.25 | 0.10 | 1.53 | 3.33 | 2.89 | 0.68 | 1.28 | 1.58 | 0 | 0 | 0 |
| 3.35 | 0.14 | 1.40 | 3.46 | 3.32 | 0.58 | 1.10 | 1.18 | 0 | 0 | 0 |
| 3.45 | 0.26 | 1.24 | 3.62 | 2.92 | 0.47 | 0.88 | 1.08 | 0 | 0.09 | 0 |
| 3.55 | 0.40 | 1.10 | 3.26 | 2.81 | 0.40 | 0.71 | 0.97 | 0 | 0.13 | 0 |
| 3.65 | 0.51 | 1.22 | 2.93 | 2.33 | 0.35 | 0.54 | 0.76 | 0.06 | 0.36 | 0 |
| 3.75 | 0.58 | 1.36 | 2.24 | 2.05 | 0.41 | 0.53 | 0.71 | 0.08 | 0.63 | 0 |
| 3.85 | 0.53 | 1.31 | 1.67 | 1.76 | 0.52 | 0.58 | 0.78 | 0.23 | 0.97 | 0 |
| 3.95 | 0.47 | 1.14 | 1.13 | 1.45 | 0.68 | 0.76 | 0.85 | 0.58 | 1.47 | 0 |
| 4.05 | 0.46 | 0.93 | 0.84 | 1.09 | 0.89 | 0.93 | 1.08 | 0.92 | 2.04 | 0 |
| 4.15 | 0.64 | 0.79 | 0.68 | 0.85 | 1.08 | 1.00 | 1.25 | 1.33 | 2.50 | 0 |
| 4.25 | 1.03 | 0.67 | 0.43 | 0.56 | 1.31 | 1.07 | 1.27 | 1.50 | 2.78 | 0 |
| 4.35 | 1.53 | 0.59 | 0.32 | 0.37 | 1.55 | 1.21 | 1.38 | 1.80 | 2.99 | 0 |
| 4.45 | 1.89 | 0.52 | 0.23 | 0.22 | 1.73 | 1.31 | 1.32 | 1.69 | 2.51 | 0 |
| 4.55 | 1.94 | 0.50 | 0.13 | 0.15 | 1.74 | 1.40 | 1.19 | 1.63 | 2.37 | 0 |
| 4.65 | 1.74 | 0.55 | 0.05 | 0.11 | 1.56 | 1.45 | 1.06 | 1.50 | 2.12 | 0 |
| 4.75 | 1.38 | 0.69 | 0.04 | 0.10 | 1.28 | 1.40 | 0.96 | 0.78 | 1.93 | 0 |
| 4.85 | 1.21 | 0.87 | 0.04 | 0.17 | 1.04 | 1.21 | 0.93 | 0.51 | 1.25 | 0 |
| 4.95 | 1.16 | 1.02 | 0.09 | 0.30 | 0.90 | 0.98 | 0.79 | 0.29 | 0.88 | 0 |
| 5.05 | 1.04 | 1.16 | 0.23 | 0.46 | 0.87 | 0.73 | 0.76 | 0.12 | 0.56 | 0 |
| 5.15 | 0.89 | 1.20 | 0.42 | 0.61 | 0.91 | 0.55 | 0.68 | 0.05 | 0.38 | 0 |
| 5.25 | 0.64 | 1.20 | 0.73 | 0.71 | 0.93 | 0.48 | 0.65 | 0.02 | 0.20 | 0.03 |
| 5.35 | 0.48 | 1.19 | 1.01 | 1.01 | 0.91 | 0.49 | 0.63 | 0.07 | 0.16 | 0.24 |
| 5.45 | 0.38 | 1.21 | 1.32 | 1.12 | 0.84 | 0.55 | 0.62 | 0.05 | 0.13 | 0.31 |
| 5.55 | 0.37 | 1.29 | 1.56 | 1.25 | 0.74 | 0.70 | 0.71 | 0.12 | 0.26 | 0.60 |
| 5.65 | 0.42 | 1.35 | 1.60 | 1.37 | 0.63 | 0.82 | 0.77 | 0.31 | 0.60 | 0.64 |
| 5.75 | 0.47 | 1.34 | 1.66 | 1.39 | 0.58 | 0.90 | 0.91 | 0.68 | 0.97 | 0.98 |
| 5.85 | 0.53 | 1.28 | 1.59 | 1.34 | 0.59 | 0.96 | 1.05 | 1.21 | 1.45 | 1.51 |
| 5.95 | 0.70 | 1.18 | 1.39 | 1.21 | 0.71 | 0.97 | 1.06 | 2.03 | 1.76 | 2.40 |

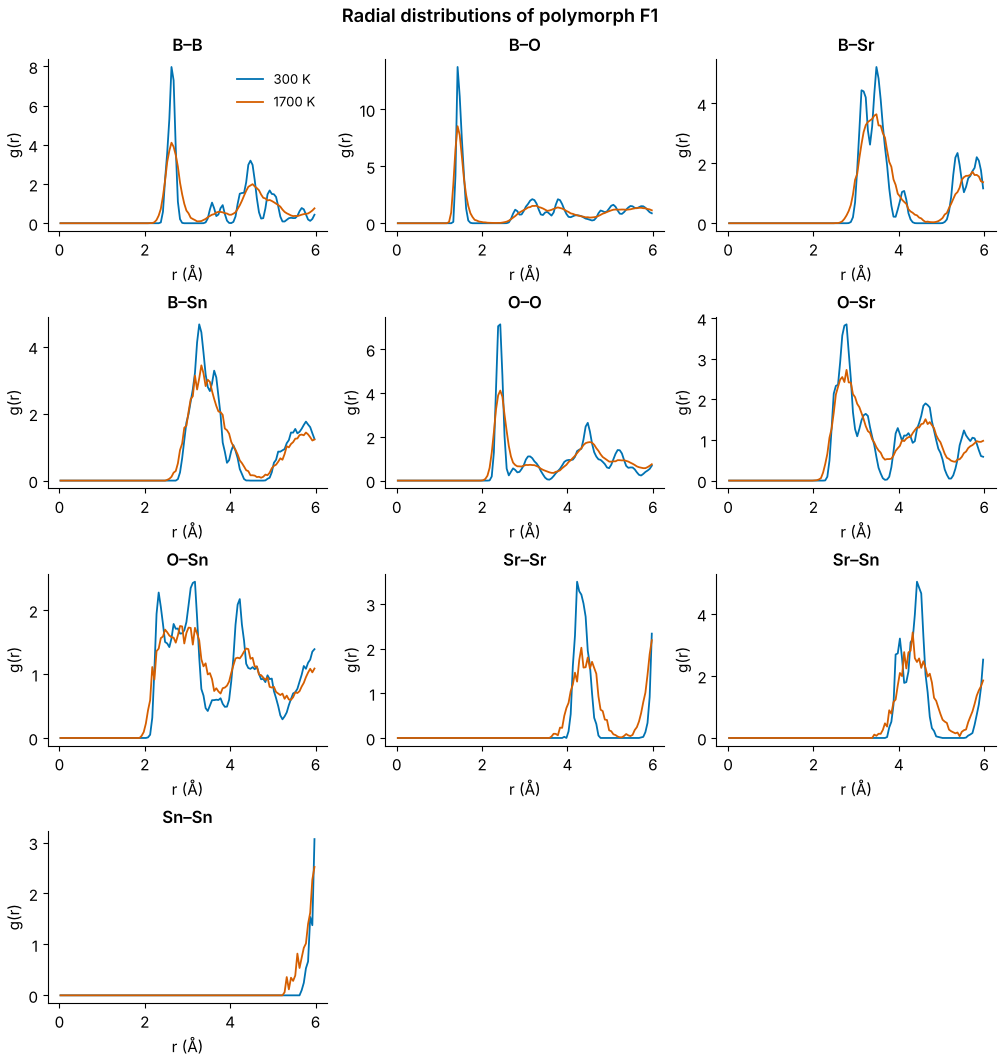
The radial distribution of each pair of elements in polymorph F1, at 300 and 1700 K.

The number of neighbours is the integral of 4πr²ρ g(r) out to the minimum after the first peak, on the finer steps. A peak under 0.8 doesn't count, and a pair is left out unless g(r), smoothed, then falls to under 1 and under 0.6 of the peak within the range gathered.

| T (K) | Pair | Peak (Å) | Height | Minimum (Å) | Of the second round the first | Of the first round the second |
| --- | --- | --- | --- | --- | --- | --- |
| 300 | B–B | 2.62 | 8.0 | 3.05 | 5.50 | 5.50 |
| 650 | B–B | 2.62 | 6.3 | 3.20 | 5.50 | 5.50 |
| 1000 | B–B | 2.68 | 5.2 | 3.20 | 5.50 | 5.50 |
| 1350 | B–B | 2.62 | 4.7 | 3.25 | 5.50 | 5.50 |
| 1700 | B–B | 2.62 | 4.1 | 3.30 | 5.50 | 5.50 |
| 300 | B–O | 1.43 | 13.7 | 1.95 | 4.00 | 2.29 |
| 650 | B–O | 1.43 | 11.0 | 2.35 | 4.00 | 2.29 |
| 1000 | B–O | 1.43 | 9.7 | 2.30 | 4.00 | 2.29 |
| 1350 | B–O | 1.43 | 9.1 | 2.35 | 4.00 | 2.28 |
| 1700 | B–O | 1.43 | 8.5 | 2.35 | 3.99 | 2.28 |
| 300 | B–Sr | 3.48 | 5.2 | 3.95 | 2.68 | 16.07 |
| 650 | B–Sr | 3.48 | 4.3 | 4.70 | 3.00 | 18.00 |
| 1000 | B–Sr | 3.48 | 3.9 | 4.75 | 3.00 | 18.00 |
| 1350 | B–Sr | 3.38 | 3.8 | 4.80 | 3.00 | 18.00 |
| 1700 | B–Sr | 3.48 | 3.6 | 4.80 | 3.00 | 18.00 |
| 300 | B–Sn | 3.28 | 4.7 | 4.60 | 1.50 | 18.00 |
| 650 | B–Sn | 3.33 | 4.4 | 4.65 | 1.50 | 18.00 |
| 1000 | B–Sn | 3.38 | 3.7 | 4.70 | 1.50 | 18.00 |
| 1350 | B–Sn | 3.33 | 3.4 | 4.70 | 1.50 | 17.99 |
| 1700 | B–Sn | 3.33 | 3.4 | 4.70 | 1.50 | 17.99 |
| 300 | O–O | 2.43 | 7.1 | 2.70 | 7.05 | 7.05 |
| 650 | O–O | 2.43 | 6.0 | 3.60 | 11.45 | 11.45 |
| 1000 | O–O | 2.43 | 5.2 | 3.65 | 11.53 | 11.53 |
| 1350 | O–O | 2.43 | 4.6 | 3.65 | 11.49 | 11.49 |
| 1700 | O–O | 2.43 | 4.1 | 3.65 | 11.40 | 11.40 |
| 300 | O–Sr | 2.78 | 3.8 | 3.70 | 1.52 | 16.00 |
| 650 | O–Sr | 2.73 | 3.2 | 3.70 | 1.52 | 15.98 |
| 1000 | O–Sr | 2.73 | 3.0 | 3.75 | 1.53 | 16.10 |
| 1350 | O–Sr | 2.68 | 2.8 | 3.75 | 1.53 | 16.07 |
| 1700 | O–Sr | 2.78 | 2.7 | 3.75 | 1.52 | 16.00 |
| 1350 | O–Sn | 2.43 | 1.8 | 3.75 | 0.76 | 15.96 |
| 1700 | O–Sn | 2.48 | 1.7 | 3.75 | 0.76 | 15.88 |
| 300 | Sr–Sr | 4.23 | 3.5 | 4.90 | 2.00 | 2.00 |
| 650 | Sr–Sr | 4.38 | 2.8 | 5.20 | 2.00 | 2.00 |
| 1000 | Sr–Sr | 4.38 | 2.6 | 5.25 | 2.00 | 2.00 |
| 1350 | Sr–Sr | 4.38 | 2.3 | 5.35 | 2.00 | 2.00 |
| 1700 | Sr–Sr | 4.33 | 2.0 | 5.25 | 2.00 | 2.00 |
| 300 | Sr–Sn | 4.42 | 5.0 | 5.15 | 2.00 | 4.00 |
| 650 | Sr–Sn | 4.42 | 3.8 | 5.35 | 2.00 | 4.00 |
| 1000 | Sr–Sn | 4.38 | 3.5 | 5.35 | 2.00 | 4.00 |
| 1350 | Sr–Sn | 4.23 | 3.1 | 5.40 | 2.00 | 4.01 |
| 1700 | Sr–Sn | 4.33 | 3.4 | 5.45 | 2.01 | 4.02 |

### Vibrational spectra

Each element's spectrum is the power of the Fourier transform of its velocities, in overlapping windows of 4 ps, with the frequencies corrected for the time step. For comparison the 1296 harmonic modes of the same box were found at 0 K by finite displacements, up to 41.0 THz, and none is imaginary beyond 0.3i THz. The difference between the two is from expansion and anharmonic motion.

The spectrum of B in 1/THz, smoothed by a Gaussian of σ = 0.45 THz, up to 46.9 THz and without the empty rows:

| THz | Harmonic | 300 K | 650 K | 1000 K | 1350 K | 1700 K |
| --- | --- | --- | --- | --- | --- | --- |
| 0.38 | 0.001 | 0.000 | 0.000 | 0.000 | 0.000 | 0.000 |
| 1.12 | 0.000 | 0.000 | 0.000 | 0.000 | 0.000 | 0.001 |
| 1.88 | 0.000 | 0.001 | 0.001 | 0.001 | 0.001 | 0.002 |
| 2.62 | 0.002 | 0.002 | 0.002 | 0.002 | 0.003 | 0.004 |
| 3.38 | 0.003 | 0.003 | 0.003 | 0.004 | 0.005 | 0.006 |
| 4.12 | 0.004 | 0.005 | 0.005 | 0.005 | 0.007 | 0.009 |
| 4.88 | 0.007 | 0.009 | 0.009 | 0.009 | 0.011 | 0.013 |
| 5.62 | 0.011 | 0.012 | 0.012 | 0.012 | 0.014 | 0.015 |
| 6.38 | 0.011 | 0.011 | 0.012 | 0.012 | 0.014 | 0.015 |
| 7.12 | 0.011 | 0.011 | 0.012 | 0.012 | 0.013 | 0.015 |
| 7.88 | 0.009 | 0.011 | 0.011 | 0.013 | 0.014 | 0.015 |
| 8.62 | 0.011 | 0.012 | 0.012 | 0.014 | 0.014 | 0.016 |
| 9.38 | 0.011 | 0.012 | 0.013 | 0.014 | 0.015 | 0.017 |
| 10.12 | 0.012 | 0.013 | 0.014 | 0.015 | 0.016 | 0.018 |
| 10.88 | 0.013 | 0.014 | 0.015 | 0.016 | 0.017 | 0.018 |
| 11.62 | 0.015 | 0.015 | 0.016 | 0.015 | 0.017 | 0.017 |
| 12.38 | 0.014 | 0.014 | 0.014 | 0.015 | 0.016 | 0.018 |
| 13.12 | 0.012 | 0.014 | 0.014 | 0.015 | 0.018 | 0.019 |
| 13.88 | 0.013 | 0.015 | 0.016 | 0.017 | 0.019 | 0.020 |
| 14.62 | 0.014 | 0.016 | 0.018 | 0.019 | 0.020 | 0.022 |
| 15.38 | 0.015 | 0.018 | 0.019 | 0.021 | 0.023 | 0.026 |
| 16.12 | 0.017 | 0.020 | 0.022 | 0.024 | 0.029 | 0.031 |
| 16.88 | 0.020 | 0.022 | 0.026 | 0.031 | 0.035 | 0.035 |
| 17.62 | 0.024 | 0.028 | 0.034 | 0.038 | 0.039 | 0.037 |
| 18.38 | 0.033 | 0.035 | 0.039 | 0.040 | 0.039 | 0.036 |
| 19.12 | 0.033 | 0.036 | 0.039 | 0.039 | 0.036 | 0.033 |
| 19.88 | 0.033 | 0.037 | 0.041 | 0.037 | 0.033 | 0.031 |
| 20.62 | 0.040 | 0.041 | 0.037 | 0.032 | 0.029 | 0.028 |
| 21.38 | 0.042 | 0.034 | 0.031 | 0.029 | 0.028 | 0.028 |
| 22.12 | 0.030 | 0.030 | 0.030 | 0.027 | 0.027 | 0.027 |
| 22.88 | 0.029 | 0.031 | 0.028 | 0.026 | 0.026 | 0.026 |
| 23.62 | 0.031 | 0.028 | 0.026 | 0.025 | 0.026 | 0.027 |
| 24.38 | 0.029 | 0.024 | 0.026 | 0.026 | 0.027 | 0.028 |
| 25.12 | 0.025 | 0.025 | 0.027 | 0.029 | 0.029 | 0.030 |
| 25.88 | 0.027 | 0.028 | 0.028 | 0.031 | 0.032 | 0.032 |
| 26.62 | 0.033 | 0.032 | 0.032 | 0.033 | 0.033 | 0.033 |
| 27.38 | 0.036 | 0.032 | 0.034 | 0.035 | 0.035 | 0.036 |
| 28.12 | 0.034 | 0.032 | 0.036 | 0.037 | 0.038 | 0.038 |
| 28.88 | 0.034 | 0.036 | 0.039 | 0.042 | 0.041 | 0.040 |
| 29.62 | 0.037 | 0.043 | 0.045 | 0.046 | 0.044 | 0.041 |
| 30.38 | 0.049 | 0.052 | 0.049 | 0.049 | 0.046 | 0.043 |
| 31.12 | 0.056 | 0.056 | 0.052 | 0.049 | 0.047 | 0.044 |
| 31.88 | 0.059 | 0.056 | 0.053 | 0.048 | 0.047 | 0.044 |
| 32.62 | 0.057 | 0.053 | 0.050 | 0.048 | 0.046 | 0.042 |
| 33.38 | 0.050 | 0.053 | 0.050 | 0.048 | 0.043 | 0.039 |
| 34.12 | 0.053 | 0.050 | 0.047 | 0.045 | 0.039 | 0.036 |
| 34.88 | 0.049 | 0.047 | 0.045 | 0.041 | 0.036 | 0.031 |
| 35.62 | 0.048 | 0.044 | 0.040 | 0.035 | 0.031 | 0.027 |
| 36.38 | 0.043 | 0.038 | 0.032 | 0.028 | 0.024 | 0.022 |
| 37.12 | 0.039 | 0.031 | 0.024 | 0.021 | 0.018 | 0.018 |
| 37.88 | 0.028 | 0.020 | 0.015 | 0.014 | 0.013 | 0.014 |
| 38.62 | 0.013 | 0.013 | 0.009 | 0.009 | 0.009 | 0.011 |
| 39.38 | 0.008 | 0.007 | 0.005 | 0.006 | 0.007 | 0.008 |
| 40.12 | 0.002 | 0.003 | 0.004 | 0.004 | 0.005 | 0.006 |
| 40.88 | 0.001 | 0.002 | 0.003 | 0.003 | 0.004 | 0.005 |
| 41.62 | 0.000 | 0.001 | 0.002 | 0.003 | 0.003 | 0.004 |
| 42.38 | 0.000 | 0.001 | 0.001 | 0.002 | 0.003 | 0.004 |
| 43.12 | 0.000 | 0.001 | 0.001 | 0.002 | 0.002 | 0.003 |
| 43.88 | 0.000 | 0.001 | 0.001 | 0.002 | 0.002 | 0.003 |
| 44.62 | 0.000 | 0.000 | 0.001 | 0.001 | 0.002 | 0.002 |
| 45.38 | 0.000 | 0.000 | 0.001 | 0.001 | 0.002 | 0.002 |
| 46.12 | 0.000 | 0.000 | 0.001 | 0.001 | 0.001 | 0.002 |
| 46.88 | 0.000 | 0.000 | 0.001 | 0.001 | 0.001 | 0.002 |

The spectrum of O in 1/THz, smoothed by a Gaussian of σ = 0.45 THz, up to 46.9 THz and without the empty rows:

| THz | Harmonic | 300 K | 650 K | 1000 K | 1350 K | 1700 K |
| --- | --- | --- | --- | --- | --- | --- |
| 0.38 | 0.001 | 0.000 | 0.000 | 0.000 | 0.000 | 0.000 |
| 1.12 | 0.000 | 0.000 | 0.000 | 0.000 | 0.000 | 0.001 |
| 1.88 | 0.001 | 0.001 | 0.001 | 0.001 | 0.002 | 0.003 |
| 2.62 | 0.003 | 0.003 | 0.003 | 0.004 | 0.005 | 0.007 |
| 3.38 | 0.006 | 0.006 | 0.007 | 0.008 | 0.009 | 0.011 |
| 4.12 | 0.009 | 0.011 | 0.012 | 0.013 | 0.016 | 0.020 |
| 4.88 | 0.021 | 0.025 | 0.026 | 0.026 | 0.030 | 0.034 |
| 5.62 | 0.035 | 0.035 | 0.036 | 0.036 | 0.039 | 0.041 |
| 6.38 | 0.039 | 0.040 | 0.043 | 0.040 | 0.045 | 0.044 |
| 7.12 | 0.044 | 0.041 | 0.044 | 0.042 | 0.042 | 0.041 |
| 7.88 | 0.037 | 0.040 | 0.038 | 0.041 | 0.038 | 0.039 |
| 8.62 | 0.038 | 0.041 | 0.037 | 0.040 | 0.040 | 0.041 |
| 9.38 | 0.039 | 0.041 | 0.040 | 0.041 | 0.043 | 0.045 |
| 10.12 | 0.039 | 0.041 | 0.042 | 0.045 | 0.045 | 0.046 |
| 10.88 | 0.042 | 0.043 | 0.045 | 0.047 | 0.045 | 0.044 |
| 11.62 | 0.047 | 0.045 | 0.046 | 0.043 | 0.042 | 0.041 |
| 12.38 | 0.042 | 0.039 | 0.038 | 0.037 | 0.038 | 0.038 |
| 13.12 | 0.031 | 0.037 | 0.034 | 0.036 | 0.039 | 0.039 |
| 13.88 | 0.035 | 0.040 | 0.038 | 0.039 | 0.041 | 0.041 |
| 14.62 | 0.039 | 0.043 | 0.043 | 0.041 | 0.041 | 0.041 |
| 15.38 | 0.040 | 0.042 | 0.041 | 0.039 | 0.039 | 0.038 |
| 16.12 | 0.037 | 0.038 | 0.037 | 0.036 | 0.038 | 0.039 |
| 16.88 | 0.037 | 0.035 | 0.037 | 0.038 | 0.041 | 0.043 |
| 17.62 | 0.037 | 0.038 | 0.042 | 0.044 | 0.045 | 0.044 |
| 18.38 | 0.046 | 0.044 | 0.044 | 0.044 | 0.044 | 0.041 |
| 19.12 | 0.040 | 0.039 | 0.038 | 0.039 | 0.038 | 0.036 |
| 19.88 | 0.031 | 0.032 | 0.036 | 0.036 | 0.034 | 0.034 |
| 20.62 | 0.031 | 0.033 | 0.033 | 0.032 | 0.031 | 0.032 |
| 21.38 | 0.032 | 0.029 | 0.031 | 0.032 | 0.032 | 0.032 |
| 22.12 | 0.027 | 0.031 | 0.034 | 0.033 | 0.032 | 0.032 |
| 22.88 | 0.030 | 0.034 | 0.034 | 0.033 | 0.031 | 0.030 |
| 23.62 | 0.034 | 0.035 | 0.034 | 0.031 | 0.029 | 0.027 |
| 24.38 | 0.041 | 0.035 | 0.031 | 0.027 | 0.025 | 0.024 |
| 25.12 | 0.037 | 0.028 | 0.025 | 0.025 | 0.023 | 0.022 |
| 25.88 | 0.025 | 0.023 | 0.021 | 0.022 | 0.021 | 0.021 |
| 26.62 | 0.022 | 0.021 | 0.020 | 0.020 | 0.019 | 0.018 |
| 27.38 | 0.022 | 0.019 | 0.018 | 0.018 | 0.017 | 0.017 |
| 28.12 | 0.018 | 0.015 | 0.016 | 0.016 | 0.016 | 0.016 |
| 28.88 | 0.015 | 0.014 | 0.015 | 0.016 | 0.016 | 0.015 |
| 29.62 | 0.012 | 0.013 | 0.015 | 0.015 | 0.015 | 0.014 |
| 30.38 | 0.014 | 0.015 | 0.015 | 0.015 | 0.015 | 0.014 |
| 31.12 | 0.016 | 0.016 | 0.015 | 0.015 | 0.014 | 0.013 |
| 31.88 | 0.017 | 0.016 | 0.015 | 0.015 | 0.014 | 0.013 |
| 32.62 | 0.017 | 0.015 | 0.015 | 0.015 | 0.014 | 0.013 |
| 33.38 | 0.015 | 0.016 | 0.015 | 0.014 | 0.013 | 0.012 |
| 34.12 | 0.016 | 0.015 | 0.014 | 0.013 | 0.012 | 0.011 |
| 34.88 | 0.014 | 0.014 | 0.014 | 0.013 | 0.012 | 0.010 |
| 35.62 | 0.014 | 0.014 | 0.013 | 0.012 | 0.011 | 0.009 |
| 36.38 | 0.015 | 0.014 | 0.012 | 0.010 | 0.009 | 0.008 |
| 37.12 | 0.015 | 0.012 | 0.009 | 0.007 | 0.006 | 0.006 |
| 37.88 | 0.011 | 0.007 | 0.006 | 0.005 | 0.005 | 0.005 |
| 38.62 | 0.005 | 0.004 | 0.003 | 0.003 | 0.003 | 0.004 |
| 39.38 | 0.003 | 0.002 | 0.002 | 0.002 | 0.003 | 0.003 |
| 40.12 | 0.001 | 0.001 | 0.001 | 0.002 | 0.002 | 0.002 |
| 40.88 | 0.000 | 0.001 | 0.001 | 0.001 | 0.002 | 0.002 |
| 41.62 | 0.000 | 0.000 | 0.001 | 0.001 | 0.001 | 0.002 |
| 42.38 | 0.000 | 0.000 | 0.001 | 0.001 | 0.001 | 0.001 |
| 43.12 | 0.000 | 0.000 | 0.000 | 0.001 | 0.001 | 0.001 |
| 43.88 | 0.000 | 0.000 | 0.000 | 0.001 | 0.001 | 0.001 |
| 44.62 | 0.000 | 0.000 | 0.000 | 0.001 | 0.001 | 0.001 |
| 45.38 | 0.000 | 0.000 | 0.000 | 0.000 | 0.001 | 0.001 |
| 46.12 | 0.000 | 0.000 | 0.000 | 0.000 | 0.001 | 0.001 |
| 46.88 | 0.000 | 0.000 | 0.000 | 0.000 | 0.000 | 0.001 |

The spectrum of Sr in 1/THz, smoothed by a Gaussian of σ = 0.45 THz, up to 46.9 THz and without the empty rows:

| THz | Harmonic | 300 K | 650 K | 1000 K | 1350 K | 1700 K |
| --- | --- | --- | --- | --- | --- | --- |
| 0.38 | 0.008 | 0.001 | 0.001 | 0.001 | 0.001 | 0.001 |
| 1.12 | 0.008 | 0.006 | 0.005 | 0.006 | 0.007 | 0.010 |
| 1.88 | 0.020 | 0.034 | 0.032 | 0.044 | 0.054 | 0.070 |
| 2.62 | 0.190 | 0.209 | 0.200 | 0.244 | 0.270 | 0.305 |
| 3.38 | 0.435 | 0.442 | 0.471 | 0.486 | 0.502 | 0.479 |
| 4.12 | 0.434 | 0.405 | 0.405 | 0.344 | 0.306 | 0.265 |
| 4.88 | 0.131 | 0.131 | 0.117 | 0.098 | 0.085 | 0.084 |
| 5.62 | 0.035 | 0.035 | 0.032 | 0.034 | 0.033 | 0.035 |
| 6.38 | 0.018 | 0.018 | 0.018 | 0.018 | 0.019 | 0.022 |
| 7.12 | 0.012 | 0.012 | 0.012 | 0.013 | 0.013 | 0.015 |
| 7.88 | 0.009 | 0.010 | 0.010 | 0.011 | 0.010 | 0.010 |
| 8.62 | 0.008 | 0.008 | 0.007 | 0.008 | 0.007 | 0.007 |
| 9.38 | 0.005 | 0.005 | 0.004 | 0.005 | 0.005 | 0.005 |
| 10.12 | 0.002 | 0.003 | 0.003 | 0.004 | 0.004 | 0.004 |
| 10.88 | 0.002 | 0.002 | 0.002 | 0.003 | 0.003 | 0.003 |
| 11.62 | 0.002 | 0.002 | 0.002 | 0.002 | 0.002 | 0.002 |
| 12.38 | 0.001 | 0.001 | 0.001 | 0.002 | 0.002 | 0.002 |
| 13.12 | 0.001 | 0.001 | 0.001 | 0.001 | 0.001 | 0.002 |
| 13.88 | 0.001 | 0.001 | 0.001 | 0.001 | 0.001 | 0.001 |
| 14.62 | 0.001 | 0.001 | 0.001 | 0.001 | 0.001 | 0.001 |
| 15.38 | 0.001 | 0.001 | 0.001 | 0.001 | 0.001 | 0.001 |
| 16.12 | 0.000 | 0.001 | 0.001 | 0.001 | 0.001 | 0.001 |
| 16.88 | 0.000 | 0.000 | 0.000 | 0.001 | 0.001 | 0.001 |
| 17.62 | 0.000 | 0.000 | 0.000 | 0.001 | 0.001 | 0.001 |
| 18.38 | 0.000 | 0.000 | 0.000 | 0.001 | 0.001 | 0.001 |

The spectrum of Sn in 1/THz, smoothed by a Gaussian of σ = 0.45 THz, up to 46.9 THz and without the empty rows:

| THz | Harmonic | 300 K | 650 K | 1000 K | 1350 K | 1700 K |
| --- | --- | --- | --- | --- | --- | --- |
| 0.38 | 0.071 | 0.025 | 0.016 | 0.014 | 0.013 | 0.014 |
| 1.12 | 0.241 | 0.177 | 0.147 | 0.129 | 0.125 | 0.120 |
| 1.88 | 0.134 | 0.247 | 0.277 | 0.312 | 0.356 | 0.383 |
| 2.62 | 0.312 | 0.389 | 0.420 | 0.448 | 0.447 | 0.451 |
| 3.38 | 0.369 | 0.322 | 0.296 | 0.258 | 0.219 | 0.191 |
| 4.12 | 0.116 | 0.096 | 0.090 | 0.079 | 0.073 | 0.065 |
| 4.88 | 0.028 | 0.028 | 0.029 | 0.028 | 0.030 | 0.031 |
| 5.62 | 0.013 | 0.012 | 0.014 | 0.015 | 0.017 | 0.018 |
| 6.38 | 0.008 | 0.008 | 0.010 | 0.010 | 0.011 | 0.013 |
| 7.12 | 0.006 | 0.006 | 0.007 | 0.008 | 0.008 | 0.009 |
| 7.88 | 0.006 | 0.005 | 0.006 | 0.007 | 0.006 | 0.006 |
| 8.62 | 0.004 | 0.004 | 0.004 | 0.004 | 0.004 | 0.005 |
| 9.38 | 0.003 | 0.002 | 0.003 | 0.003 | 0.003 | 0.004 |
| 10.12 | 0.002 | 0.002 | 0.002 | 0.002 | 0.002 | 0.003 |
| 10.88 | 0.001 | 0.001 | 0.001 | 0.002 | 0.002 | 0.002 |
| 11.62 | 0.001 | 0.001 | 0.001 | 0.001 | 0.002 | 0.002 |
| 12.38 | 0.001 | 0.001 | 0.001 | 0.001 | 0.001 | 0.001 |
| 13.12 | 0.000 | 0.000 | 0.001 | 0.001 | 0.001 | 0.001 |
| 13.88 | 0.000 | 0.000 | 0.001 | 0.001 | 0.001 | 0.001 |
| 14.62 | 0.000 | 0.000 | 0.001 | 0.001 | 0.001 | 0.001 |
| 15.38 | 0.000 | 0.000 | 0.000 | 0.001 | 0.001 | 0.001 |
| 16.12 | 0.000 | 0.000 | 0.000 | 0.000 | 0.001 | 0.001 |
| 16.88 | 0.000 | 0.000 | 0.000 | 0.000 | 0.001 | 0.001 |
| 17.62 | 0.000 | 0.000 | 0.000 | 0.000 | 0.001 | 0.001 |
| 18.38 | 0.000 | 0.000 | 0.000 | 0.000 | 0.001 | 0.001 |
| 19.12 | 0.000 | 0.000 | 0.000 | 0.000 | 0.000 | 0.001 |

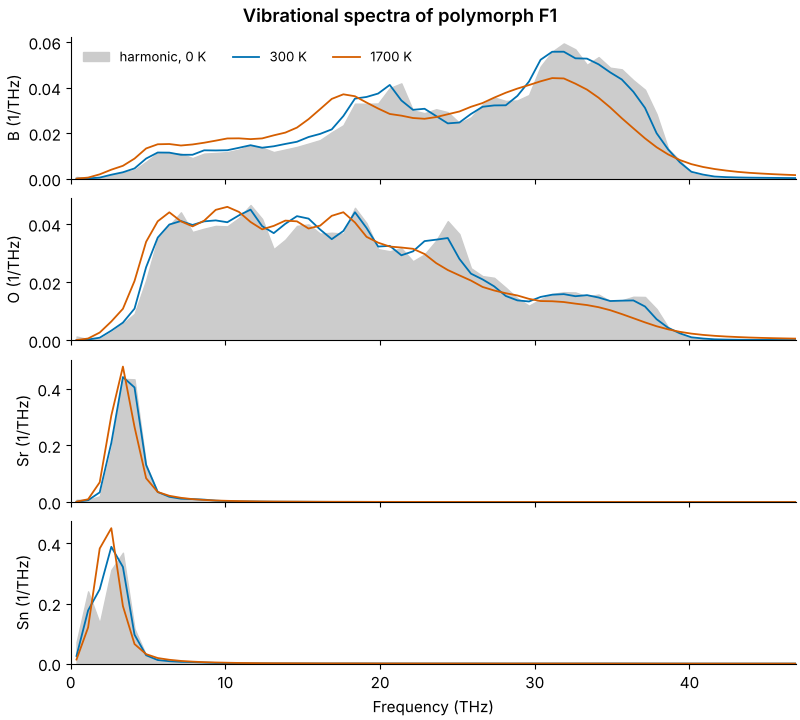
Each element's vibrational spectrum in polymorph F1, from its velocities at 300 and 1700 K, over the harmonic spectrum of the same box at 0 K (grey). Each curve has an area of 1.

Each element's mean frequency is the first moment of its spectrum before smoothing, from 0.2 THz to a quarter above the highest harmonic mode. Broad tails count in it, so it can rise while the peaks fall. The table has it in THz, with the error from the scatter between parts of the run, and its change from the harmonic one.

| Element | Harmonic | 300 K | 650 K | 1000 K | 1350 K | 1700 K |
| --- | --- | --- | --- | --- | --- | --- |
| B | 25.89 | 25.48 ± 0.12 (−1.6%) | 25.06 ± 0.08 (−3.2%) | 24.75 ± 0.08 (−4.4%) | 24.27 ± 0.05 (−6.3%) | 23.90 ± 0.03 (−7.7%) |
| O | 18.21 | 17.89 ± 0.03 (−1.7%) | 17.75 ± 0.08 (−2.5%) | 17.62 ± 0.04 (−3.2%) | 17.32 ± 0.04 (−4.9%) | 17.06 ± 0.07 (−6.3%) |
| Sr | 3.95 | 3.97 ± 0.02 (+0.5%) | 3.96 ± 0.01 (+0.2%) | 3.91 ± 0.02 (−1.2%) | 3.84 ± 0.03 (−2.9%) | 3.82 ± 0.02 (−3.5%) |
| Sn | 2.82 | 2.85 ± 0.04 (+0.9%) | 2.92 ± 0.04 (+3.4%) | 2.92 ± 0.03 (+3.4%) | 2.90 ± 0.02 (+2.6%) | 2.90 ± 0.02 (+2.7%) |

## NMR shieldings of Sr2SnB12O21, polymorph F1

A magnetic field drives currents in the electrons, whose own field at a nucleus is −σB. The shielding tensor σ has principal values σ₁₁ ≤ σ₂₂ ≤ σ₃₃. Their mean is the isotropic shielding, which places a line under fast spinning. The span σ₃₃ − σ₁₁ and the skew, 3(mean − σ₂₂)/span, give the shape of a powder's line at rest. A spectrum shows shifts and not shieldings, δ = σ(reference) − σ, so each reference here is calculated too.

VASP finds the currents by linear response with gauge-including projectors (GIPAW), at a cutoff of 600 eV and with scalar relativity. It has that response neither for hybrids nor with the kinetic-energy density, so the functional is r²SCAN-L, the form of r²SCAN that takes the density's Laplacian in its place, on the structures as r²SCAN+rVV10 relaxed them. Its gaps are too narrow, which tends to stretch the differences between sites. The k-meshes are moved off Γ, which makes them converge faster, and each crystal is run on two. Their difference is the error bar, which leaves out the functional's error, vibrations and spin–orbit coupling. That last omission matters at and beside Sn.

VASP lists each atom's tensor without and with the field of the sample's own magnetisation. The first is used here, and that field is added for a sphere from the valence electrons' susceptibility, since spherical cores add nothing to another nucleus's isotropic shielding. VASP has two approximations to that susceptibility, and this is the one called vGv, whereas its own second column takes pGv. The tensors are then averaged over the crystal's symmetry, of which VASP may use only a part.

Ordering of polymorph F1: F1-1, P1, 36 atoms, standing for orderings with 100% of the polymorph's weight at 300 K. Sr has a softer PAW file than is usual for shieldings, and ± leaves out any error from that.

For reference, SrB4O7 and SnB4O7 are relaxed in the same way and put through the same calculation. They made up the lowest mixture of competing phases at 0 K in the learned potential of the structure search. DFT may favour another mixture, so a sample that split could hold other phases, with other spectra.

### Sr2SnB12O21, polymorph F1, ordering F1-1

Within 0.02 Å its space group is P1, and its cell of 36 atoms has these vectors in Å, which fix x, y and z: a₁ = (6.1284, 0.0000, 0.0000); a₂ = (0.0982, 6.1773, 0.0000); a₃ = (2.7500, 1.6827, 8.0050). Each atom's number in VASP's tables for this cell (a supercell has its own), its site and its fractional coordinates are:

```
  1 B1    0.84615 0.62679 0.32577
  2 B2    0.49425 0.99968 0.70168
  3 B3    0.86469 0.00004 0.43684
  4 B4    0.23256 0.61042 0.08100
  5 B5    0.50886 0.95919 0.99291
  6 B6    0.16030 0.33448 0.36806
  7 B7    0.52675 0.33357 0.10549
  8 B8    0.89366 0.94066 0.74673
  9 B9    0.18064 0.29562 0.65813
 10 B10   0.83098 0.66951 0.03375
 11 B11   0.19524 0.66785 0.77368
 12 B12   0.56398 0.27595 0.41343
 13 O1    0.66604 0.46490 0.44006
 14 O2    0.06467 0.50190 0.25140
 15 O3    0.77415 0.73793 0.18771
 16 O4    0.09155 0.68090 0.95982
 17 O5    0.89386 0.77307 0.42235
 18 O6    0.42219 0.77934 0.70512
 19 O7    0.04014 0.77323 0.68944
 20 O8    0.33816 0.79679 0.10715
 21 O9    0.73123 0.83302 0.91733
 22 O10   0.44721 0.07567 0.85272
 23 O11   0.75575 0.01137 0.62679
 24 O12   0.57000 0.10847 0.08482
 25 O13   0.11647 0.41417 0.51942
 26 O14   0.70446 0.10444 0.35721
 27 O15   0.99462 0.13576 0.77269
 28 O16   0.08853 0.11371 0.37937
 29 O17   0.39503 0.16837 0.58544
 30 O18   0.42496 0.34574 0.29126
 31 O19   0.22293 0.43845 0.75977
 32 O20   0.75980 0.44575 0.03604
 33 O21   0.37792 0.44292 0.02055
 34 Sr1   0.35896 0.80847 0.38851
 35 Sr2   0.69266 0.47385 0.72123
 36 Sn1   0.99804 0.15495 0.04102
```

| Site | Atoms in the cell | Neighbours (within 1.2 times either atom's nearest, as they are or scaled by covalent radii, with no atom but hydrogen between; a cation among anions lists only those) |
| --- | --- | --- |
| B1 | 1 | 4 O at 1.44–1.56 Å |
| B2 | 1 | 4 O at 1.42–1.55 Å |
| B3 | 1 | 4 O at 1.44–1.58 Å |
| B4 | 1 | 4 O at 1.42–1.55 Å |
| B5 | 1 | 4 O at 1.43–1.58 Å |
| B6 | 1 | 4 O at 1.41–1.54 Å |
| B7 | 1 | 4 O at 1.43–1.54 Å |
| B8 | 1 | 4 O at 1.42–1.53 Å |
| B9 | 1 | 4 O at 1.44–1.54 Å |
| B10 | 1 | 4 O at 1.41–1.54 Å |
| B11 | 1 | 4 O at 1.44–1.55 Å |
| B12 | 1 | 4 O at 1.42–1.55 Å |
| O1 | 1 | 2 B at 1.42–1.46 Å; 1 Sr at 2.49 Å; 1 Sr at 2.88 Å |
| O2 | 1 | 3 B at 1.53–1.56 Å |
| O3 | 1 | 2 B at 1.41–1.44 Å; 1 Sr at 2.67 Å |
| O4 | 1 | 3 B at 1.52–1.55 Å |
| O5 | 1 | 2 B at 1.44 Å; 2 Sr at 2.78 Å |
| O6 | 1 | 2 B at 1.43–1.45 Å; 2 Sr at 2.50–2.85 Å |
| O7 | 1 | 2 B at 1.42–1.44 Å; 2 Sr at 2.68–2.75 Å |
| O8 | 1 | 2 B at 1.42–1.43 Å; 1 Sr at 2.49 Å |
| O9 | 1 | 3 B at 1.52–1.58 Å; 1 Sr at 3.10 Å |
| O10 | 1 | 2 B at 1.42–1.43 Å; 1 Sr at 2.74 Å |
| O11 | 1 | 3 B at 1.52–1.58 Å; 1 Sr at 3.11 Å |
| O12 | 1 | 2 B at 1.45–1.45 Å; 1 Sn at 2.54 Å; 1 Sr at 2.82 Å |
| O13 | 1 | 2 B at 1.43 Å; 2 Sr at 2.69–2.71 Å |
| O14 | 1 | 2 B at 1.42–1.44 Å; 1 Sn at 2.71 Å; 1 Sr at 2.73 Å |
| O15 | 1 | 2 B at 1.45–1.48 Å; 1 Sn at 2.35 Å; 1 Sr at 2.83 Å |
| O16 | 1 | 2 B at 1.41–1.44 Å; 1 Sr at 2.50 Å |
| O17 | 1 | 3 B at 1.54–1.55 Å; 1 Sr at 3.11 Å |
| O18 | 1 | 3 B at 1.54–1.55 Å; 1 Sr at 3.12 Å |
| O19 | 1 | 2 B at 1.44–1.45 Å; 1 Sn at 2.66 Å; 1 Sr at 2.80 Å |
| O20 | 1 | 2 B at 1.45–1.48 Å; 1 Sn at 2.30 Å; 1 Sr at 2.85 Å |
| O21 | 1 | 2 B at 1.42 Å; 1 Sr at 2.66 Å |
| Sr1 | 1 | 12 O at 2.49–3.12 Å |
| Sr2 | 1 | 12 O at 2.49–3.11 Å |
| Sn1 | 1 | 5 O at 2.30–2.71 Å |

The main mesh makes the crystal repeat after at least 18.4 Å, with 27 k-points. On it r²SCAN-L's least direct gap is 4.95 eV. VASP's susceptibility, in 10⁻⁶ cm³ per mole of cells, and its tensors, in ppm, are:

```
Approximate magnetic susceptibility, vGv (10^-6 cm^3/mole)
     1       -226.349855          0.669631          0.650358
     2          0.331301       -225.252382         -0.184873
     3          0.565367         -0.001194       -226.367361

CSA tensor (J. Mason, Solid State Nucl. Magn. Reson. 2, 285 (1993))
  for chemical shielding  (including the isotropic core contribution)
  BDIR labels direction of applied magnetic field (i.e. B0)
  For BDIR==1, B0 along x-axis, etc.
  Induced field listed along cartesian directions for each BDIR
 ------------------------------------------------------------------------------------------
                 EXCLUDING G=0 CONTRIBUTION              INCLUDING G=0 CONTRIBUTION
 ------------------------------------------------------------------------------------------
  ion  BDIR            X           Y           Z                X           Y           Z
          (   iso_shield        span        skew ) (   iso_shield        span        skew )
 ------------------------------------------------------------------------------------------
    1     1      90.0087      2.7373      2.2182         101.3455      2.6986      2.1771
          2       6.8483     90.8171      2.3462           6.8655    102.1196      2.3906
          3       4.9208      0.5917     91.8612           4.9115      0.6285    103.2081
          (      90.8957     12.3667      0.1980 ) (     102.2244     12.3362      0.2061 )
    2     1      83.2047      6.9103      2.8280          94.5415      6.8715      2.7869
          2       1.9690     95.4301      4.7344           1.9861    106.7325      4.7789
          3       1.6023      4.9320     90.2349           1.5929      4.9688    101.5818
          (      89.6232     18.0894      0.3741 ) (     100.9519     18.0795      0.3784 )
    3     1      91.7929      0.2365      0.4814         103.1297      0.1977      0.4403
          2      -0.5264     96.6620     -5.0659          -0.5092    107.9644     -5.0215
          3      -0.3687     -0.3505     84.1605          -0.3780     -0.3136     95.5074
          (      90.8718     13.6288     -0.2018 ) (     102.2005     13.5561     -0.2046 )
    4     1      87.5916      0.9462      0.7459          98.9284      0.9074      0.7048
          2       1.5390     98.4628      6.1495           1.5562    109.7652      6.1940
          3      -0.4956      0.9236     83.2429          -0.5049      0.9604     94.5898
          (      89.7657     16.9179      0.4079 ) (     101.0945     16.9105      0.4058 )
    5     1      88.7503      3.2458      1.3065         100.0871      3.2070      1.2654
          2       7.1788     89.8839     -2.2236           7.1960    101.1864     -2.1791
          3       3.9724     -3.2385     92.7160           3.9631     -3.2017    104.0629
          (      90.4501     12.0320     -0.8908 ) (     101.7788     11.9630     -0.8955 )
    6     1      83.7496      7.3389      2.7465          95.0863      7.3002      2.7054
          2       2.3405     97.4358      3.3360           2.3577    108.7383      3.3805
          3       1.6011      3.3507     88.0617           1.5917      3.3876     99.4086
          (      89.7490     18.2032      0.4443 ) (     101.0777     18.1711      0.4480 )
    7     1      90.1182     -2.7323      2.9183         101.4550     -2.7710      2.8772
          2      -4.8694     94.3660     -4.7445          -4.8522    105.6685     -4.7000
          3       1.7896     -0.0810     86.9887           1.7803     -0.0442     98.3356
          (      90.4910     11.9052      0.5882 ) (     101.8197     11.8327      0.5940 )
    8     1      89.2442     -2.1991      0.0715         100.5810     -2.2379      0.0304
          2      -1.4606     96.5034      5.8738          -1.4434    107.8059      5.9183
          3      -0.8917      1.5394     83.6410          -0.9010      1.5762     94.9880
          (      89.7962     15.2523      0.1882 ) (     101.1250     15.2618      0.1880 )
    9     1      90.6393      0.6013      3.2201         101.9761      0.5625      3.1790
          2       4.8252     89.3155      2.4260           4.8423    100.6180      2.4705
          3       5.4276     -0.0335     92.1193           5.4183      0.0034    103.4662
          (      90.6914     10.4859      0.4633 ) (     102.0201     10.4424      0.4784 )
   10     1      83.3315      5.1223      2.5084          94.6682      5.0835      2.4673
          2       0.4425     92.5026      4.5095           0.4597    103.8051      4.5540
          3       1.0733      4.9970     93.3602           1.0640      5.0338    104.7072
          (      89.7314     15.8569      0.2751 ) (     101.0602     15.8683      0.2826 )
   11     1      92.0615      0.4651      0.3475         103.3983      0.4264      0.3064
          2      -0.4440     94.5064     -5.2494          -0.4268    105.8089     -5.2050
          3      -0.5171     -0.0687     85.7711          -0.5264     -0.0318     97.1180
          (      90.7797     10.2281     -0.3761 ) (     102.1084     10.1486     -0.3817 )
   12     1      86.6927      0.2198      0.9841          98.0295      0.1810      0.9430
          2       0.9171     99.5255      6.5309           0.9343    110.8280      6.5754
          3      -0.3772      1.4575     81.8985          -0.3865      1.4944     93.2454
          (      89.3722     19.3862      0.4181 ) (     100.7010     19.3767      0.4171 )
   13     1     168.9555    -19.5053      9.9037         180.2923    -19.5441      9.8626
          2      -9.4253    168.8688      0.3695          -9.4081    180.1713      0.4140
          3       6.7420     11.2632    180.5127           6.7327     11.3000    191.8596
          (     172.7790     34.3128     -0.8004 ) (     184.1077     34.3087     -0.8047 )
   14     1     186.0216     -2.9160     -6.4929         197.3584     -2.9548     -6.5340
          2      -0.6936    179.6249      1.2403          -0.6764    190.9274      1.2847
          3      -9.7297     -5.2888    184.7159          -9.7390     -5.2520    196.0628
          (     183.4541     18.0424      0.3429 ) (     194.7829     18.0754      0.3493 )
   15     1     191.2917      5.5948    -13.9019         202.6284      5.5560    -13.9430
          2       6.7231    188.7831     -8.6371           6.7402    200.0856     -8.5926
          3     -12.7023     -8.3311    168.6949         -12.7116     -8.2943    180.0418
          (     182.9232     41.9343     -0.0663 ) (     194.2519     41.9107     -0.0664 )
   16     1     179.3991      5.7443     -2.1817         190.7359      5.7055     -2.2228
          2      -2.4677    179.4876     -2.9807          -2.4505    190.7901     -2.9362
          3      -4.3554     -2.2424    184.8759          -4.3647     -2.2055    196.2228
          (     181.2542      9.8852      0.8291 ) (     192.5829      9.8948      0.8261 )
   17     1     202.0448      0.2228     -6.5963         213.3815      0.1841     -6.6374
          2      -1.3127    187.6168     -5.8013          -1.2955    198.9192     -5.7568
          3      -6.1146     -7.8010    204.4211          -6.1239     -7.7642    215.7680
          (     198.0275     26.0361     -0.0556 ) (     209.3563     26.0529     -0.0532 )
   18     1     173.3860    -16.1572      4.5985         184.7227    -16.1959      4.5574
          2     -11.5203    174.1201      3.6089         -11.5031    185.4225      3.6533
          3      16.7705     10.2423    180.3802          16.7611     10.2792    191.7271
          (     175.9621     35.3443     -0.7341 ) (     187.2908     35.3358     -0.7381 )
   19     1     186.4879     10.0388     -6.0137         197.8246     10.0000     -6.0548
          2      10.0820    189.9565     -4.2054          10.0991    201.2590     -4.1610
          3      -6.8055     -2.9730    200.8370          -6.8148     -2.9361    212.1839
          (     192.4271     29.0587     -0.0425 ) (     203.7558     29.0573     -0.0437 )
   20     1     166.5220    -30.7733     12.9186         177.8588    -30.8121     12.8775
          2     -19.2743    166.5247      2.6616         -19.2571    177.8272      2.7060
          3       7.1622     10.1172    178.6924           7.1529     10.1540    190.0393
          (     170.5797     54.0043     -0.6020 ) (     181.9084     54.0100     -0.6040 )
   21     1     184.4582     -2.1399     -3.5386         195.7950     -2.1787     -3.5798
          2       0.1393    177.4380      2.6036           0.1565    188.7405      2.6481
          3      -6.4885     -4.8358    176.5977          -6.4978     -4.7990    187.9446
          (     179.4980     13.3039      0.3457 ) (     190.8267     13.3220      0.3556 )
   22     1     199.4556     -7.6666    -11.8514         210.7923     -7.7054    -11.8925
          2      -7.8347    182.7711     -2.8827          -7.8175    194.0736     -2.8382
          3     -13.4407     -1.2897    171.1291         -13.4500     -1.2529    182.4760
          (     184.4519     41.1542      0.1607 ) (     195.7806     41.1739      0.1640 )
   23     1     184.5028      6.9172     -6.0789         195.8396      6.8785     -6.1200
          2      -0.1524    169.8835     -0.4010          -0.1352    181.1860     -0.3565
          3      -5.7469      2.1631    190.2530          -5.7562      2.1999    201.5999
          (     181.5464     25.0947     -0.0225 ) (     192.8751     25.1576     -0.0217 )
   24     1     206.0459     -1.9101    -13.1829         217.3827     -1.9489    -13.2240
          2       0.1881    165.9407     -4.1178           0.2053    177.2432     -4.0733
          3     -14.9875    -13.2788    164.4011         -14.9969    -13.2420    175.7480
          (     178.7959     56.4922      0.3600 ) (     190.1246     56.4855      0.3627 )
   25     1     204.6608      2.3250     -6.6552         215.9975      2.2862     -6.6963
          2       4.0669    187.3709      3.4128           4.0841    198.6734      3.4573
          3      -9.1174     -1.0694    176.1218          -9.1268     -1.0326    187.4687
          (     189.3845     33.2882      0.1923 ) (     200.7132     33.3084      0.1928 )
   26     1     172.7335      7.6157     -7.2746         184.0703      7.5769     -7.3157
          2       8.7261    167.1730     -3.3272           8.7433    178.4755     -3.2827
          3      -5.0671     -4.8680    205.4606          -5.0764     -4.8312    216.8075
          (     181.7890     46.0454      0.3328 ) (     193.1178     46.0657      0.3334 )
   27     1     145.8112     -2.3671     10.0877         157.1480     -2.4059     10.0466
          2      11.3068    154.7258      2.2507          11.3240    166.0282      2.2952
          3      10.6476      9.0742    177.0048          10.6383      9.1110    188.3517
          (     159.1806     39.7398      0.4168 ) (     170.5093     39.7298      0.4203 )
   28     1     166.2992    -19.5514      3.9377         177.6360    -19.5902      3.8965
          2     -14.9799    157.3967      6.7950         -14.9627    168.6992      6.8395
          3      15.9768     12.7758    185.3288          15.9675     12.8127    196.6757
          (     169.6749     50.0450     -0.5811 ) (     181.0036     50.0841     -0.5818 )
   29     1     185.4254     -5.9715     -6.3609         196.7622     -6.0103     -6.4021
          2      -1.8554    179.8055     -4.5963          -1.8382    191.1079     -4.5518
          3      -9.2198     -9.5409    185.4388          -9.2291     -9.5041    196.7857
          (     183.5566     22.9266     -0.3418 ) (     194.8853     22.9403     -0.3381 )
   30     1     192.1122      6.4792     -5.4297         203.4490      6.4404     -5.4708
          2      -0.3564    174.2986     -0.5741          -0.3392    185.6011     -0.5297
          3      -2.8589      1.2725    189.4035          -2.8682      1.3093    200.7504
          (     185.2714     21.6528     -0.2020 ) (     196.6001     21.7075     -0.2015 )
   31     1     181.5175     12.8549     -6.7773         192.8543     12.8162     -6.8184
          2       5.1251    163.3660    -16.5966           5.1423    174.6685    -16.5522
          3      -9.8921    -14.7053    198.1297          -9.9015    -14.6685    209.4766
          (     181.0044     52.6058      0.1575 ) (     192.3331     52.5944      0.1581 )
   32     1     164.4518    -16.0536     -3.4146         175.7886    -16.0924     -3.4558
          2     -13.6972    165.9935     -2.4600         -13.6800    177.2960     -2.4155
          3       6.5748     11.5862    141.5732           6.5654     11.6230    152.9201
          (     157.3395     40.5295      0.3913 ) (     168.6682     40.5345      0.3918 )
   33     1     176.2327     17.6298     -7.0829         187.5695     17.5910     -7.1240
          2      14.0501    180.9611     -6.8751          14.0673    192.2636     -6.8306
          3      -7.3479     -4.8684    192.2604          -7.3572     -4.8316    203.6073
          (     183.1514     40.2155     -0.0836 ) (     194.4801     40.1998     -0.0849 )
   34     1    3073.0966    -21.5319      3.6132        3084.4333    -21.5707      3.5721
          2     -21.5393   3057.4333      6.5899         -21.5221   3068.7357      6.6344
          3       5.0200      8.7418   3093.7353           5.0106      8.7787   3105.0822
          (    3074.7550     54.3896     -0.7349 ) (    3086.0838     54.4526     -0.7339 )
   35     1    3072.2227    -29.5403      7.4928        3083.5595    -29.5790      7.4517
          2     -28.0868   3052.6965      9.5017         -28.0696   3063.9990      9.5462
          3       6.5232      9.4209   3096.3946           6.5139      9.4577   3107.7415
          (    3073.7713     68.5352     -0.8363 ) (    3085.1000     68.5859     -0.8361 )
   36     1    4091.0299   -159.8277    132.6731        4102.3667   -159.8665    132.6320
          2    -189.2216   3972.4158     23.1903        -189.2044   3983.7183     23.2348
          3     119.9478    -12.3003   4101.3354         119.9385    -12.2635   4112.6823
          (    4054.9270    453.9217     -0.0612 ) (    4066.2557    453.9235     -0.0615 )
```

The susceptibility's mean is -226.0. For a cell of 303.0 Å³ that is -1.238×10⁻⁶ by volume, so the sample's own field adds −(8π/3) × (-1.238) = 10.37 ppm. Atom 1's tensor without that term has the diagonal 90.01, 90.82, 91.86, whose mean is 90.90. With the term, and averaged over like atoms, B1 has 101.27 ppm. Like atoms differ by at most 0.00 ppm before they are averaged.

| Site | σ₁₁ | σ₂₂ | σ₃₃ | Isotropic |
| --- | --- | --- | --- | --- |
| B1 | 95.5 | 100.5 | 107.8 | 101.3 |
| B2 | 92.1 | 97.7 | 110.1 | 100.0 |
| B3 | 94.0 | 102.2 | 107.6 | 101.2 |
| B4 | 92.8 | 97.9 | 109.7 | 100.1 |
| B5 | 93.1 | 104.4 | 105.0 | 100.8 |
| B6 | 92.4 | 97.4 | 110.5 | 100.1 |
| B7 | 96.1 | 98.5 | 108.0 | 100.9 |
| B8 | 93.0 | 99.2 | 108.3 | 100.2 |
| B9 | 96.7 | 99.4 | 107.1 | 101.1 |
| B10 | 92.9 | 98.6 | 108.7 | 100.1 |
| B11 | 95.4 | 102.5 | 105.6 | 101.2 |
| B12 | 91.4 | 97.1 | 110.8 | 99.7 |
| O1 | 161.4 | 192.3 | 195.7 | 183.2 |
| O2 | 185.8 | 191.8 | 203.9 | 193.8 |
| O3 | 171.9 | 194.2 | 213.8 | 193.3 |
| O4 | 188.1 | 188.9 | 198.0 | 191.6 |
| O5 | 195.1 | 208.9 | 221.2 | 208.4 |
| O6 | 164.3 | 195.0 | 199.7 | 186.3 |
| O7 | 188.1 | 203.2 | 217.1 | 202.8 |
| O8 | 148.5 | 191.8 | 202.5 | 181.0 |
| O9 | 184.0 | 188.3 | 197.3 | 189.9 |
| O10 | 175.3 | 192.6 | 216.5 | 194.8 |
| O11 | 179.3 | 192.1 | 204.4 | 191.9 |
| O12 | 164.3 | 182.4 | 220.8 | 189.2 |
| O13 | 184.2 | 197.6 | 217.5 | 199.8 |
| O14 | 171.7 | 187.0 | 217.8 | 192.2 |
| O15 | 152.5 | 164.0 | 192.2 | 169.6 |
| O16 | 150.2 | 189.8 | 200.2 | 180.0 |
| O17 | 181.1 | 196.5 | 204.1 | 193.9 |
| O18 | 184.1 | 197.1 | 205.8 | 195.6 |
| O19 | 166.4 | 188.6 | 219.1 | 191.4 |
| O20 | 150.1 | 162.4 | 190.6 | 167.7 |
| O21 | 172.9 | 194.6 | 213.1 | 193.5 |
| Sr1 | 3051.2 | 3098.5 | 3105.7 | 3085.1 |
| Sr2 | 3040.3 | 3103.3 | 3108.9 | 3084.1 |
| Sn1 | 3833.7 | 4074.6 | 4287.6 | 4065.3 |

The coarser mesh makes the crystal repeat after at least 17.3 Å, with 18 k-points. On it r²SCAN-L's least direct gap is 4.98 eV. VASP's susceptibility, in 10⁻⁶ cm³ per mole of cells, and its tensors, in ppm, are:

```
Approximate magnetic susceptibility, vGv (10^-6 cm^3/mole)
     1       -225.898821          0.291250          0.441738
     2          0.470773       -223.809583         -0.279057
     3          0.495677         -0.358851       -226.190198

CSA tensor (J. Mason, Solid State Nucl. Magn. Reson. 2, 285 (1993))
  for chemical shielding  (including the isotropic core contribution)
  BDIR labels direction of applied magnetic field (i.e. B0)
  For BDIR==1, B0 along x-axis, etc.
  Induced field listed along cartesian directions for each BDIR
 ------------------------------------------------------------------------------------------
                 EXCLUDING G=0 CONTRIBUTION              INCLUDING G=0 CONTRIBUTION
 ------------------------------------------------------------------------------------------
  ion  BDIR            X           Y           Z                X           Y           Z
          (   iso_shield        span        skew ) (   iso_shield        span        skew )
 ------------------------------------------------------------------------------------------
    1     1      90.0042      2.7438      2.2216         101.2828      2.7329      2.2146
          2       6.8490     90.8080      2.3453           6.8306    101.9990      2.3808
          3       4.9210      0.5903     91.8553           4.9124      0.6576    103.1683
          (      90.8892     12.3738      0.1976 ) (     102.1500     12.3658      0.2075 )
    2     1      83.2042      6.9111      2.8333          94.4829      6.9002      2.8263
          2       1.9701     95.4369      4.7226           1.9516    106.6279      4.7581
          3       1.6018      4.9260     90.2352           1.5931      4.9933    101.5482
          (      89.6254     18.0894      0.3729 ) (     100.8863     18.0647      0.3770 )
    3     1      91.7883      0.2435      0.4847         103.0670      0.2326      0.4777
          2      -0.5328     96.6214     -5.0706          -0.5513    107.8124     -5.0351
          3      -0.3640     -0.3480     84.1621          -0.3727     -0.2807     95.4751
          (      90.8573     13.5911     -0.2046 ) (     102.1182     13.4391     -0.2106 )
    4     1      87.5993      0.9431      0.7458          98.8779      0.9322      0.7388
          2       1.5394     98.4651      6.1489           1.5210    109.6561      6.1844
          3      -0.4987      0.9232     83.2403          -0.5073      0.9905     94.5533
          (      89.7682     16.9218      0.4069 ) (     101.0291     16.8529      0.4048 )
    5     1      88.7441      3.2372      1.3084         100.0227      3.2263      1.3014
          2       7.1749     89.8848     -2.2187           7.1564    101.0758     -2.1832
          3       3.9723     -3.2363     92.7113           3.9636     -3.1690    104.0243
          (      90.4467     12.0196     -0.8915 ) (     101.7076     11.9250     -0.9091 )
    6     1      83.7290      7.3415      2.7517          95.0076      7.3305      2.7447
          2       2.3400     97.4338      3.3352           2.3216    108.6248      3.3707
          3       1.6074      3.3523     88.0583           1.5988      3.4196     99.3713
          (      89.7404     18.2226      0.4428 ) (     101.0013     18.1625      0.4438 )
    7     1      90.1186     -2.7345      2.9192         101.3973     -2.7454      2.9122
          2      -4.8666     94.3608     -4.7420          -4.8851    105.5518     -4.7064
          3       1.7860     -0.0753     86.9842           1.7774     -0.0080     98.2972
          (      90.4879     11.9009      0.5878 ) (     101.7488     11.7917      0.5948 )
    8     1      89.2529     -2.2127      0.0431         100.5315     -2.2237      0.0361
          2      -1.4616     96.5032      5.8850          -1.4800    107.6942      5.9206
          3      -0.8899      1.5427     83.6462          -0.8985      1.6100     94.9592
          (      89.8008     15.2592      0.1882 ) (     101.0616     15.2149      0.1870 )
    9     1      90.6197      0.6038      3.2369         101.8983      0.5929      3.2300
          2       4.8326     89.3121      2.4280           4.8141    100.5031      2.4635
          3       5.4379     -0.0325     92.1150           5.4293      0.0348    103.4280
          (      90.6822     10.5151      0.4614 ) (     101.9431     10.5076      0.4837 )
   10     1      83.3359      5.1244      2.5083          94.6146      5.1135      2.5014
          2       0.4399     92.5071      4.5053           0.4215    103.6981      4.5408
          3       1.0755      4.9973     93.3592           1.0668      5.0646    104.6722
          (      89.7341     15.8526      0.2750 ) (     100.9949     15.8694      0.2861 )
   11     1      92.0704      0.4702      0.3435         103.3490      0.4593      0.3365
          2      -0.4405     94.5074     -5.2471          -0.4590    105.6984     -5.2116
          3      -0.5192     -0.0699     85.7716          -0.5279     -0.0026     97.0846
          (      90.7831     10.2281     -0.3777 ) (     102.0440     10.0705     -0.3891 )
   12     1      86.6813      0.2158      0.9805          97.9600      0.2049      0.9735
          2       0.9155     99.5267      6.5338           0.8970    110.7177      6.5693
          3      -0.3685      1.4585     81.9013          -0.3771      1.5258     93.2143
          (      89.3698     19.3863      0.4194 ) (     100.6307     19.3165      0.4181 )
   13     1     169.0244    -19.4740      9.9169         180.3031    -19.4850      9.9099
          2      -9.4637    168.7897      0.3599          -9.4822    179.9807      0.3954
          3       6.7126     11.2359    180.5046           6.7040     11.3032    191.8176
          (     172.7729     34.3257     -0.7971 ) (     184.0338     34.3790     -0.7997 )
   14     1     186.3037     -3.0190     -6.8244         197.5824     -3.0299     -6.8313
          2      -0.7227    179.6805      1.3055          -0.7411    190.8715      1.3411
          3      -9.8262     -5.2718    184.7940          -9.8348     -5.2045    196.1070
          (     183.5927     18.4705      0.3510 ) (     194.8536     18.4870      0.3615 )
   15     1     191.4860      5.5125    -13.9509         202.7647      5.5016    -13.9579
          2       6.6283    188.9133     -8.5996           6.6098    200.1043     -8.5641
          3     -12.7635     -8.3151    168.7029         -12.7721     -8.2478    180.0159
          (     183.0341     42.0308     -0.0754 ) (     194.2950     41.9448     -0.0739 )
   16     1     179.4691      5.6712     -2.3069         190.7477      5.6603     -2.3139
          2      -2.4721    179.5605     -3.0178          -2.4906    190.7515     -2.9823
          3      -4.3793     -2.2426    184.9047          -4.3880     -2.1753    196.2177
          (     181.3114      9.9098      0.8410 ) (     192.5723      9.9099      0.8422 )
   17     1     202.1147      0.1683     -6.4940         213.3933      0.1573     -6.5009
          2      -1.3795    187.5837     -5.8268          -1.3980    198.7747     -5.7913
          3      -6.1321     -7.8269    204.4040          -6.1407     -7.7596    215.7170
          (     198.0341     26.0603     -0.0677 ) (     209.2950     26.1029     -0.0677 )
   18     1     173.3687    -16.1602      4.5701         184.6474    -16.1711      4.5631
          2     -11.5227    174.1766      3.6039         -11.5411    185.3676      3.6394
          3      16.7780     10.2033    180.3705          16.7694     10.2706    191.6835
          (     175.9719     35.3186     -0.7340 ) (     187.2328     35.3535     -0.7375 )
   19     1     186.4650     10.0288     -6.0979         197.7436     10.0179     -6.1049
          2      10.0635    189.9937     -4.2027          10.0451    201.1847     -4.1672
          3      -6.8162     -2.9819    200.8759          -6.8249     -2.9146    212.1889
          (     192.4448     29.1093     -0.0399 ) (     203.7057     29.1047     -0.0422 )
   20     1     166.5599    -30.7475     12.9752         177.8386    -30.7584     12.9682
          2     -19.2543    166.5219      2.6512         -19.2727    177.7129      2.6867
          3       7.1650     10.1240    178.7316           7.1564     10.1913    190.0445
          (     170.6044     53.9840     -0.6027 ) (     181.8653     54.0111     -0.6063 )
   21     1     184.5560     -2.1607     -3.5591         195.8347     -2.1716     -3.5661
          2       0.1382    177.5367      2.5700           0.1198    188.7277      2.6055
          3      -6.5164     -4.8402    176.6194          -6.5251     -4.7729    187.9324
          (     179.5707     13.3933      0.3368 ) (     190.8316     13.3752      0.3562 )
   22     1     199.5706     -7.6512    -11.8716         210.8492     -7.6621    -11.8786
          2      -7.7478    183.0413     -2.7110          -7.7663    194.2323     -2.6755
          3     -13.5118     -1.3495    171.0641         -13.5204     -1.2823    182.3771
          (     184.5586     41.2820      0.1527 ) (     195.8195     41.2629      0.1593 )
   23     1     184.8857      6.5129     -6.0544         196.1643      6.5020     -6.0613
          2      -0.6614    170.6725     -0.4155          -0.6799    181.8635     -0.3800
          3      -5.7433      2.1410    190.2275          -5.7520      2.2083    201.5405
          (     181.9286     24.1870      0.0105 ) (     193.1894     24.3005      0.0076 )
   24     1     206.1342     -1.8479    -13.2030         217.4129     -1.8588    -13.2100
          2       0.1811    166.0910     -4.1586           0.1626    177.2820     -4.1231
          3     -15.0171    -13.3378    164.4092         -15.0258    -13.2705    175.7222
          (     178.8781     56.5778      0.3567 ) (     190.1390     56.5510      0.3607 )
   25     1     205.7156      2.1572     -6.8722         216.9943      2.1463     -6.8792
          2       3.6165    187.4616      3.3555           3.5980    198.6526      3.3910
          3      -9.4035     -1.0097    176.1739          -9.4122     -0.9424    187.4869
          (     189.7837     34.2893      0.2075 ) (     201.0446     34.2740      0.2117 )
   26     1     172.7149      7.6174     -7.3512         183.9935      7.6065     -7.3582
          2       9.0800    167.6420     -3.1922           9.0615    178.8330     -3.1566
          3      -5.1463     -4.9828    205.4633          -5.1549     -4.9155    216.7763
          (     181.9400     45.9680      0.3253 ) (     193.2009     46.0296      0.3256 )
   27     1     145.8728     -2.2964     10.0917         157.1515     -2.3073     10.0847
          2      11.3441    154.7923      2.1898          11.3257    165.9833      2.2253
          3      10.6470      9.0687    177.0144          10.6384      9.1360    188.3274
          (     159.2265     39.7198      0.4133 ) (     170.4874     39.7475      0.4198 )
   28     1     166.2850    -19.4719      3.9193         177.5636    -19.4828      3.9123
          2     -15.0724    157.2316      6.8148         -15.0909    168.4226      6.8503
          3      15.9656     12.7463    185.3266          15.9569     12.8136    196.6396
          (     169.6144     50.1255     -0.5796 ) (     180.8753     50.2398     -0.5788 )
   29     1     185.4601     -5.9491     -6.3885         196.7388     -5.9600     -6.3955
          2      -1.6452    179.9956     -4.7389          -1.6637    191.1866     -4.7034
          3      -9.2910     -9.5970    185.4556          -9.2997     -9.5297    196.7686
          (     183.6371     23.0022     -0.3344 ) (     194.8980     23.0042     -0.3297 )
   30     1     192.2414      6.4319     -5.4683         203.5201      6.4210     -5.4753
          2      -0.5026    174.3254     -0.5634          -0.5210    185.5164     -0.5279
          3      -2.8740      1.2709    189.4085          -2.8826      1.3382    200.7215
          (     185.3251     21.6867     -0.1947 ) (     196.5860     21.7819     -0.1997 )
   31     1     181.7109     12.6577     -6.8985         192.9896     12.6468     -6.9055
          2       5.0095    163.6384    -16.5560           4.9910    174.8294    -16.5205
          3      -9.9615    -14.7204    198.1686          -9.9702    -14.6531    209.4816
          (     181.1727     52.3760      0.1639 ) (     192.4335     52.3940      0.1628 )
   32     1     164.4682    -16.0995     -3.3973         175.7468    -16.1104     -3.4042
          2     -13.7680    166.0189     -2.4708         -13.7864    177.2099     -2.4353
          3       6.5994     11.5889    141.6099           6.5907     11.6562    152.9229
          (     157.3657     40.5874      0.3940 ) (     168.6266     40.5659      0.3945 )
   33     1     176.2366     17.6604     -7.0618         187.5153     17.6495     -7.0687
          2      14.1235    180.8542     -6.9207          14.1050    192.0452     -6.8852
          3      -7.3925     -4.8553    192.2726          -7.4011     -4.7881    203.5856
          (     183.1212     40.3306     -0.0840 ) (     194.3820     40.3052     -0.0872 )
   34     1    3072.8696    -21.4510      3.3219        3084.1483    -21.4619      3.3149
          2     -21.5722   3057.2173      6.7073         -21.5906   3068.4083      6.7428
          3       4.8908      8.6738   3093.7119           4.8822      8.7410   3105.0249
          (    3074.5996     54.5340     -0.7256 ) (    3085.8605     54.6668     -0.7236 )
   35     1    3072.0758    -29.6818      7.4081        3083.3545    -29.6927      7.4011
          2     -28.1090   3052.4818      9.5757         -28.1275   3063.6728      9.6113
          3       6.4506      9.4872   3096.2961           6.4420      9.5545   3107.6091
          (    3073.6179     68.6986     -0.8372 ) (    3084.8788     68.8232     -0.8358 )
   36     1    4091.7119   -159.7389    132.5104        4102.9906   -159.7498    132.5034
          2    -189.2816   3972.8704     23.1033        -189.3001   3984.0614     23.1388
          3     119.7252    -12.5195   4101.4626         119.7166    -12.4522   4112.7756
          (    4055.3483    453.6607     -0.0598 ) (    4066.6092    453.7119     -0.0602 )
```

The susceptibility's mean is -225.3. For a cell of 303.0 Å³ that is -1.235×10⁻⁶ by volume, so the sample's own field adds −(8π/3) × (-1.235) = 10.34 ppm. Atom 1's tensor without that term has the diagonal 90.00, 90.81, 91.86, whose mean is 90.89. With the term, and averaged over like atoms, B1 has 101.23 ppm. Like atoms differ by at most 0.00 ppm before they are averaged.

| Site | σ₁₁ | σ₂₂ | σ₃₃ | Isotropic |
| --- | --- | --- | --- | --- |
| B1 | 95.5 | 100.4 | 107.8 | 101.2 |
| B2 | 92.1 | 97.7 | 110.1 | 100.0 |
| B3 | 94.0 | 102.2 | 107.5 | 101.2 |
| B4 | 92.8 | 97.8 | 109.7 | 100.1 |
| B5 | 93.0 | 104.4 | 105.0 | 100.8 |
| B6 | 92.4 | 97.4 | 110.5 | 100.1 |
| B7 | 96.1 | 98.5 | 107.9 | 100.8 |
| B8 | 93.0 | 99.2 | 108.2 | 100.1 |
| B9 | 96.6 | 99.4 | 107.1 | 101.0 |
| B10 | 92.9 | 98.6 | 108.7 | 100.1 |
| B11 | 95.4 | 102.4 | 105.5 | 101.1 |
| B12 | 91.4 | 97.0 | 110.7 | 99.7 |
| O1 | 161.4 | 192.3 | 195.7 | 183.1 |
| O2 | 185.8 | 191.7 | 204.3 | 193.9 |
| O3 | 171.9 | 194.4 | 213.9 | 193.4 |
| O4 | 188.1 | 188.8 | 198.0 | 191.7 |
| O5 | 195.0 | 209.0 | 221.2 | 208.4 |
| O6 | 164.3 | 195.0 | 199.7 | 186.3 |
| O7 | 188.0 | 203.2 | 217.2 | 202.8 |
| O8 | 148.5 | 191.8 | 202.5 | 180.9 |
| O9 | 184.0 | 188.3 | 197.4 | 189.9 |
| O10 | 175.3 | 192.7 | 216.6 | 194.9 |
| O11 | 180.2 | 192.2 | 204.5 | 192.3 |
| O12 | 164.3 | 182.5 | 220.9 | 189.2 |
| O13 | 184.2 | 197.7 | 218.5 | 200.1 |
| O14 | 171.8 | 187.3 | 217.8 | 192.3 |
| O15 | 152.5 | 164.0 | 192.2 | 169.6 |
| O16 | 150.0 | 189.7 | 200.2 | 180.0 |
| O17 | 181.2 | 196.5 | 204.2 | 194.0 |
| O18 | 184.1 | 197.1 | 205.9 | 195.7 |
| O19 | 166.7 | 188.7 | 219.2 | 191.5 |
| O20 | 150.1 | 162.4 | 190.7 | 167.7 |
| O21 | 172.7 | 194.6 | 213.1 | 193.5 |
| Sr1 | 3051.0 | 3098.1 | 3105.7 | 3084.9 |
| Sr2 | 3040.0 | 3103.1 | 3108.8 | 3084.0 |
| Sn1 | 3834.3 | 4074.8 | 4288.0 | 4065.7 |

| Site | Atoms | Isotropic shielding (ppm) | Span (ppm) | Skew |
| --- | --- | --- | --- | --- |
| B1 | 1 | 101.3 ± <0.1 | 12.3 ± <0.1 | +0.20 |
| B2 | 1 | 100.0 ± <0.1 | 18.0 ± <0.1 | +0.37 |
| B3 | 1 | 101.2 ± <0.1 | 13.6 ± 0.1 | -0.21 |
| B4 | 1 | 100.1 ± <0.1 | 16.9 ± <0.1 | +0.40 |
| B5 | 1 | 100.8 ± <0.1 | 12.0 ± <0.1 | -0.89 |
| B6 | 1 | 100.1 ± <0.1 | 18.1 ± <0.1 | +0.45 |
| B7 | 1 | 100.9 ± <0.1 | 11.9 ± <0.1 | +0.60 |
| B8 | 1 | 100.2 ± <0.1 | 15.2 ± <0.1 | +0.19 |
| B9 | 1 | 101.1 ± <0.1 | 10.4 ± 0.1 | +0.47 |
| B10 | 1 | 100.1 ± <0.1 | 15.8 ± <0.1 | +0.28 |
| B11 | 1 | 101.2 ± <0.1 | 10.2 ± 0.1 | -0.38 |
| B12 | 1 | 99.7 ± <0.1 | 19.3 ± <0.1 | +0.42 |
| O1 | 1 | 183.2 ± <0.1 | 34.3 ± <0.1 | -0.80 |
| O2 | 1 | 193.8 ± 0.1 | 18.1 ± 0.4 | +0.34 |
| O3 | 1 | 193.3 ± 0.1 | 41.9 ± 0.1 | -0.07 |
| O4 | 1 | 191.6 ± <0.1 | 9.9 ± <0.1 | +0.84 |
| O5 | 1 | 208.4 ± <0.1 | 26.1 ± <0.1 | -0.06 |
| O6 | 1 | 186.3 ± <0.1 | 35.3 ± <0.1 | -0.73 |
| O7 | 1 | 202.8 ± <0.1 | 29.1 ± 0.1 | -0.04 |
| O8 | 1 | 181.0 ± <0.1 | 54.0 ± <0.1 | -0.60 |
| O9 | 1 | 189.9 ± <0.1 | 13.4 ± 0.1 | +0.35 |
| O10 | 1 | 194.8 ± 0.1 | 41.2 ± 0.1 | +0.16 |
| O11 | 1 | 191.9 ± 0.4 | 25.2 ± 0.9 | -0.02 |
| O12 | 1 | 189.2 ± 0.1 | 56.5 ± 0.1 | +0.36 |
| O13 | 1 | 199.8 ± 0.4 | 33.3 ± 1.0 | +0.19 |
| O14 | 1 | 192.2 ± 0.1 | 46.1 ± <0.1 | +0.33 |
| O15 | 1 | 169.6 ± <0.1 | 39.7 ± <0.1 | +0.42 |
| O16 | 1 | 180.0 ± 0.1 | 50.1 ± 0.1 | -0.58 |
| O17 | 1 | 193.9 ± <0.1 | 23.0 ± 0.1 | -0.34 |
| O18 | 1 | 195.6 ± <0.1 | 21.7 ± 0.1 | -0.20 |
| O19 | 1 | 191.4 ± 0.1 | 52.6 ± 0.2 | +0.16 |
| O20 | 1 | 167.7 ± <0.1 | 40.5 ± <0.1 | +0.39 |
| O21 | 1 | 193.5 ± 0.1 | 40.2 ± 0.1 | -0.08 |
| Sr1 | 1 | 3085.1 ± 0.2 | 54.4 ± 0.2 | -0.74 |
| Sr2 | 1 | 3084.1 ± 0.2 | 68.6 ± 0.2 | -0.84 |
| Sn1 | 1 | 4065.3 ± 0.4 | 453.9 ± 0.2 | -0.06 |

### SrB4O7, a competing phase

Within 0.02 Å its space group is Pmn21, and its cell of 24 atoms has these vectors in Å, which fix x, y and z: a₁ = (0.0000, 0.0000, 4.2271); a₂ = (0.0000, 4.4167, 0.0000); a₃ = (-10.6752, 0.0000, 0.0000). Each atom's number in VASP's tables for this cell (a supercell has its own), its site and its fractional coordinates are:

```
  1 B1    0.99372 0.17911 0.75084
  2 B1    0.49372 0.82089 0.74916
  3 B2    0.96923 0.67350 0.62153
  4 B2    0.46923 0.32650 0.87847
  5 B2    0.46923 0.32650 0.12153
  6 B2    0.96923 0.67350 0.37847
  7 B1    0.49372 0.82089 0.25084
  8 B1    0.99372 0.17911 0.24916
  9 O1    0.04239 0.35585 0.64037
 10 O2    0.13155 0.27632 0.13533
 11 O2    0.63155 0.72368 0.36467
 12 O2    0.63155 0.72368 0.63533
 13 O3    0.63540 0.13350 0.22338
 14 O3    0.13540 0.86650 0.27662
 15 O3    0.13540 0.86650 0.72338
 16 O3    0.63540 0.13350 0.77662
 17 O1    0.54239 0.64415 0.14037
 18 O1    0.04239 0.35585 0.35963
 19 O4    0.07490 0.77562 0.50000
 20 O4    0.57490 0.22438 0.00000
 21 O2    0.13155 0.27632 0.86467
 22 O1    0.54239 0.64415 0.85963
 23 Sr1   0.50252 0.20963 0.50000
 24 Sr1   0.00252 0.79037 0.00000
```

| Site | Atoms in the cell | Neighbours (within 1.2 times either atom's nearest, as they are or scaled by covalent radii, with no atom but hydrogen between; a cation among anions lists only those) |
| --- | --- | --- |
| B1 | 4 | 4 O at 1.41–1.55 Å |
| B2 | 4 | 4 O at 1.44–1.55 Å |
| O1 | 4 | 2 B at 1.43–1.45 Å; 2 Sr at 2.54–2.81 Å |
| O2 | 4 | 2 B at 1.41–1.45 Å; 2 Sr at 2.64–2.75 Å |
| O3 | 4 | 3 B at 1.53–1.55 Å; 1 Sr at 3.02 Å |
| O4 | 2 | 2 B at 1.44 Å; 1 Sr at 2.63 Å |
| Sr1 | 2 | 11 O at 2.54–3.02 Å |

The main mesh makes the crystal repeat after at least 25.4 Å, with 108 k-points. On it r²SCAN-L's least direct gap is 8.01 eV. VASP's susceptibility, in 10⁻⁶ cm³ per mole of cells, and its tensors, in ppm, are:

```
Approximate magnetic susceptibility, vGv (10^-6 cm^3/mole)
     1       -155.196596          0.000000          0.000000
     2          0.000000       -155.472933          0.000000
     3          0.000000          0.000000       -155.913825

CSA tensor (J. Mason, Solid State Nucl. Magn. Reson. 2, 285 (1993))
  for chemical shielding  (including the isotropic core contribution)
  BDIR labels direction of applied magnetic field (i.e. B0)
  For BDIR==1, B0 along x-axis, etc.
  Induced field listed along cartesian directions for each BDIR
 ------------------------------------------------------------------------------------------
                 EXCLUDING G=0 CONTRIBUTION              INCLUDING G=0 CONTRIBUTION
 ------------------------------------------------------------------------------------------
  ion  BDIR            X           Y           Z                X           Y           Z
          (   iso_shield        span        skew ) (   iso_shield        span        skew )
 ------------------------------------------------------------------------------------------
    1     1      98.6872      1.7121     -1.8314         110.5521      1.7121     -1.8314
          2       5.1376     84.7400      2.6509           5.1376     96.5876      2.6509
          3      -5.4829      1.3606     84.1148          -5.4829      1.3606     95.9969
          (      89.1807     19.1241      0.4276 ) (     101.0455     19.1222      0.4280 )
    2     1      98.6872      1.7121      1.8314         110.5521      1.7121      1.8314
          2       5.1376     84.7400     -2.6509           5.1376     96.5876     -2.6509
          3       5.4829     -1.3606     84.1148           5.4829     -1.3606     95.9969
          (      89.1807     19.1241      0.4276 ) (     101.0455     19.1222      0.4280 )
    3     1      91.3888      6.6749      5.5400         103.2538      6.6749      5.5400
          2       2.5576     90.0775     -1.5292           2.5576    101.9251     -1.5292
          3       1.7610     -0.8118     89.0166           1.7610     -0.8118    100.8987
          (      90.1610     12.2127     -0.1023 ) (     102.0259     12.2094     -0.1032 )
    4     1      91.3888      6.6749     -5.5400         103.2538      6.6749     -5.5400
          2       2.5576     90.0775      1.5292           2.5576    101.9251      1.5292
          3      -1.7610      0.8118     89.0166          -1.7610      0.8118    100.8987
          (      90.1610     12.2127     -0.1023 ) (     102.0259     12.2094     -0.1032 )
    5     1      91.3888     -6.6749      5.5400         103.2538     -6.6749      5.5400
          2      -2.5576     90.0775      1.5292          -2.5576    101.9251      1.5292
          3       1.7610      0.8118     89.0166           1.7610      0.8118    100.8987
          (      90.1610     12.2127     -0.1023 ) (     102.0259     12.2094     -0.1032 )
    6     1      91.3888     -6.6749     -5.5400         103.2538     -6.6749     -5.5400
          2      -2.5576     90.0775     -1.5292          -2.5576    101.9251     -1.5292
          3      -1.7610     -0.8118     89.0166          -1.7610     -0.8118    100.8987
          (      90.1610     12.2127     -0.1023 ) (     102.0259     12.2094     -0.1032 )
    7     1      98.6872     -1.7121     -1.8314         110.5521     -1.7121     -1.8314
          2      -5.1376     84.7400     -2.6509          -5.1376     96.5876     -2.6509
          3      -5.4829     -1.3606     84.1148          -5.4829     -1.3606     95.9969
          (      89.1807     19.1241      0.4276 ) (     101.0455     19.1222      0.4280 )
    8     1      98.6872     -1.7121      1.8314         110.5521     -1.7121      1.8314
          2      -5.1376     84.7400      2.6509          -5.1376     96.5876      2.6509
          3       5.4829      1.3606     84.1148           5.4829      1.3606     95.9969
          (      89.1807     19.1241      0.4276 ) (     101.0455     19.1222      0.4280 )
    9     1     176.6466     -1.6405     -3.8075         188.5115     -1.6405     -3.8075
          2     -10.4368    162.5318     -2.5853         -10.4368    174.3793     -2.5853
          3      -0.2628    -10.4710    195.7587          -0.2628    -10.4710    207.6408
          (     178.3124     38.0042     -0.0441 ) (     190.1772     38.0344     -0.0439 )
   10     1     185.8095      0.7799     -4.7704         197.6744      0.7799     -4.7704
          2      -1.7425    194.7400    -11.3513          -1.7425    206.5875    -11.3513
          3     -10.6440    -10.3946    184.9306         -10.6440    -10.3946    196.8127
          (     188.4934     28.7900     -0.0372 ) (     200.3582     28.7783     -0.0369 )
   11     1     185.8095      0.7799      4.7704         197.6744      0.7799      4.7704
          2      -1.7425    194.7400     11.3513          -1.7425    206.5875     11.3513
          3      10.6440     10.3946    184.9306          10.6440     10.3946    196.8127
          (     188.4934     28.7900     -0.0372 ) (     200.3582     28.7783     -0.0369 )
   12     1     185.8095     -0.7799     -4.7704         197.6744     -0.7799     -4.7704
          2       1.7425    194.7400     11.3513           1.7425    206.5875     11.3513
          3     -10.6440     10.3946    184.9306         -10.6440     10.3946    196.8127
          (     188.4934     28.7900     -0.0372 ) (     200.3582     28.7783     -0.0369 )
   13     1     177.2873      5.6366     -2.4205         189.1522      5.6366     -2.4205
          2       3.9954    194.1927      0.2419           3.9954    206.0402      0.2419
          3      -9.2662      3.4038    188.3236          -9.2662      3.4038    200.2057
          (     186.6012     21.9919     -0.5771 ) (     198.4661     21.9742     -0.5796 )
   14     1     177.2873      5.6366      2.4205         189.1522      5.6366      2.4205
          2       3.9954    194.1927     -0.2419           3.9954    206.0402     -0.2419
          3       9.2662     -3.4038    188.3236           9.2662     -3.4038    200.2057
          (     186.6012     21.9919     -0.5771 ) (     198.4661     21.9742     -0.5796 )
   15     1     177.2873     -5.6366     -2.4205         189.1522     -5.6366     -2.4205
          2      -3.9954    194.1927     -0.2419          -3.9954    206.0402     -0.2419
          3      -9.2662     -3.4038    188.3236          -9.2662     -3.4038    200.2057
          (     186.6012     21.9919     -0.5771 ) (     198.4661     21.9742     -0.5796 )
   16     1     177.2873     -5.6366      2.4205         189.1522     -5.6366      2.4205
          2      -3.9954    194.1927      0.2419          -3.9954    206.0402      0.2419
          3       9.2662      3.4038    188.3236           9.2662      3.4038    200.2057
          (     186.6012     21.9919     -0.5771 ) (     198.4661     21.9742     -0.5796 )
   17     1     176.6466      1.6405     -3.8075         188.5115      1.6405     -3.8075
          2      10.4368    162.5318      2.5853          10.4368    174.3793      2.5853
          3      -0.2628     10.4710    195.7587          -0.2628     10.4710    207.6408
          (     178.3124     38.0042     -0.0441 ) (     190.1772     38.0344     -0.0439 )
   18     1     176.6466      1.6405      3.8075         188.5115      1.6405      3.8075
          2      10.4368    162.5318     -2.5853          10.4368    174.3793     -2.5853
          3       0.2628    -10.4710    195.7587           0.2628    -10.4710    207.6408
          (     178.3124     38.0042     -0.0441 ) (     190.1772     38.0344     -0.0439 )
   19     1     178.5706      0.0000      0.0000         190.4355      0.0000      0.0000
          2       0.0000    204.4513     14.2521           0.0000    216.2988     14.2521
          3       0.0000     17.2895    200.3684           0.0000     17.2895    212.2505
          (     194.4634     39.7416      0.6006 ) (     206.3283     39.7394      0.6004 )
   20     1     178.5706      0.0000      0.0000         190.4355      0.0000      0.0000
          2       0.0000    204.4513    -14.2521           0.0000    216.2988    -14.2521
          3       0.0000    -17.2895    200.3684           0.0000    -17.2895    212.2505
          (     194.4634     39.7416      0.6006 ) (     206.3283     39.7394      0.6004 )
   21     1     185.8095     -0.7799      4.7704         197.6744     -0.7799      4.7704
          2       1.7425    194.7400    -11.3513           1.7425    206.5875    -11.3513
          3      10.6440    -10.3946    184.9306          10.6440    -10.3946    196.8127
          (     188.4934     28.7900     -0.0372 ) (     200.3582     28.7783     -0.0369 )
   22     1     176.6466     -1.6405      3.8075         188.5115     -1.6405      3.8075
          2     -10.4368    162.5318      2.5853         -10.4368    174.3793      2.5853
          3       0.2628     10.4710    195.7587           0.2628     10.4710    207.6408
          (     178.3124     38.0042     -0.0441 ) (     190.1772     38.0344     -0.0439 )
   23     1    3062.4228      0.0000      0.0000        3074.2877      0.0000      0.0000
          2       0.0000   3071.4038     -3.6264           0.0000   3083.2514     -3.6264
          3       0.0000      1.3800   3081.9629           0.0000      1.3800   3093.8449
          (    3071.9298     19.6582      0.0983 ) (    3083.7947     19.6750      0.1008 )
   24     1    3062.4228      0.0000      0.0000        3074.2877      0.0000      0.0000
          2       0.0000   3071.4038      3.6264           0.0000   3083.2514      3.6264
          3       0.0000     -1.3800   3081.9629           0.0000     -1.3800   3093.8449
          (    3071.9298     19.6582      0.0983 ) (    3083.7947     19.6750      0.1008 )
```

The susceptibility's mean is -155.5. For a cell of 199.3 Å³ that is -1.296×10⁻⁶ by volume, so the sample's own field adds −(8π/3) × (-1.296) = 10.86 ppm. Atom 1's tensor without that term has the diagonal 98.69, 84.74, 84.11, whose mean is 89.18. With the term, and averaged over like atoms, B1 has 100.04 ppm. Like atoms differ by at most 0.00 ppm before they are averaged.

| Site | σ₁₁ | σ₂₂ | σ₃₃ | Isotropic |
| --- | --- | --- | --- | --- |
| B1 | 91.8 | 97.3 | 110.9 | 100.0 |
| B2 | 94.7 | 101.4 | 106.9 | 101.0 |
| O1 | 169.9 | 189.7 | 207.9 | 189.2 |
| O2 | 184.8 | 199.7 | 213.6 | 199.3 |
| O3 | 184.3 | 201.7 | 206.3 | 197.5 |
| O4 | 189.4 | 197.4 | 229.2 | 205.3 |
| Sr1 | 3073.3 | 3082.1 | 3093.0 | 3082.8 |

The coarser mesh makes the crystal repeat after at least 16.9 Å, with 32 k-points. On it r²SCAN-L's least direct gap is 8.04 eV. VASP's susceptibility, in 10⁻⁶ cm³ per mole of cells, and its tensors, in ppm, are:

```
Approximate magnetic susceptibility, vGv (10^-6 cm^3/mole)
     1       -150.627491          0.000000          0.000000
     2          0.000000       -151.133546          0.000000
     3          0.000000          0.000000       -150.900549

CSA tensor (J. Mason, Solid State Nucl. Magn. Reson. 2, 285 (1993))
  for chemical shielding  (including the isotropic core contribution)
  BDIR labels direction of applied magnetic field (i.e. B0)
  For BDIR==1, B0 along x-axis, etc.
  Induced field listed along cartesian directions for each BDIR
 ------------------------------------------------------------------------------------------
                 EXCLUDING G=0 CONTRIBUTION              INCLUDING G=0 CONTRIBUTION
 ------------------------------------------------------------------------------------------
  ion  BDIR            X           Y           Z                X           Y           Z
          (   iso_shield        span        skew ) (   iso_shield        span        skew )
 ------------------------------------------------------------------------------------------
    1     1      98.6827      1.7100     -1.8322         110.1910      1.7100     -1.8322
          2       5.1295     84.7418      2.6489           5.1295     96.2615      2.6489
          3      -5.4883      1.3640     84.1240          -5.4883      1.3640     95.6164
          (      89.1828     19.1145      0.4273 ) (     100.6896     19.1180      0.4270 )
    2     1      98.6827      1.7100      1.8322         110.1910      1.7100      1.8322
          2       5.1295     84.7418     -2.6489           5.1295     96.2615     -2.6489
          3       5.4883     -1.3640     84.1240           5.4883     -1.3640     95.6164
          (      89.1828     19.1145      0.4273 ) (     100.6896     19.1180      0.4270 )
    3     1      91.3981      6.6771      5.5398         102.9064      6.6771      5.5398
          2       2.5662     90.0861     -1.5289           2.5662    101.6058     -1.5289
          3       1.7629     -0.8136     89.0187           1.7629     -0.8136    100.5112
          (      90.1676     12.2237     -0.1018 ) (     101.6745     12.2269     -0.1009 )
    4     1      91.3981      6.6771     -5.5398         102.9064      6.6771     -5.5398
          2       2.5662     90.0861      1.5289           2.5662    101.6058      1.5289
          3      -1.7629      0.8136     89.0187          -1.7629      0.8136    100.5112
          (      90.1676     12.2237     -0.1018 ) (     101.6745     12.2269     -0.1009 )
    5     1      91.3981     -6.6771      5.5398         102.9064     -6.6771      5.5398
          2      -2.5662     90.0861      1.5289          -2.5662    101.6058      1.5289
          3       1.7629      0.8136     89.0187           1.7629      0.8136    100.5112
          (      90.1676     12.2237     -0.1018 ) (     101.6745     12.2269     -0.1009 )
    6     1      91.3981     -6.6771     -5.5398         102.9064     -6.6771     -5.5398
          2      -2.5662     90.0861     -1.5289          -2.5662    101.6058     -1.5289
          3      -1.7629     -0.8136     89.0187          -1.7629     -0.8136    100.5112
          (      90.1676     12.2237     -0.1018 ) (     101.6745     12.2269     -0.1009 )
    7     1      98.6827     -1.7100     -1.8322         110.1910     -1.7100     -1.8322
          2      -5.1295     84.7418     -2.6489          -5.1295     96.2615     -2.6489
          3      -5.4883     -1.3640     84.1240          -5.4883     -1.3640     95.6164
          (      89.1828     19.1145      0.4273 ) (     100.6896     19.1180      0.4270 )
    8     1      98.6827     -1.7100      1.8322         110.1910     -1.7100      1.8322
          2      -5.1295     84.7418      2.6489          -5.1295     96.2615      2.6489
          3       5.4883      1.3640     84.1240           5.4883      1.3640     95.6164
          (      89.1828     19.1145      0.4273 ) (     100.6896     19.1180      0.4270 )
    9     1     176.7937     -1.6393     -3.8111         188.3020     -1.6393     -3.8111
          2     -10.3875    162.6718     -2.5796         -10.3875    174.1914     -2.5796
          3      -0.2643    -10.4694    195.8059          -0.2643    -10.4694    207.2984
          (     178.4238     37.8995     -0.0457 ) (     189.9306     37.8754     -0.0460 )
   10     1     185.9320      0.8184     -4.7617         197.4403      0.8184     -4.7617
          2      -1.7684    194.8235    -11.3633          -1.7684    206.3432    -11.3633
          3     -10.5994    -10.3792    185.0281         -10.5994    -10.3792    196.5206
          (     188.5945     28.7481     -0.0364 ) (     200.1014     28.7569     -0.0367 )
   11     1     185.9320      0.8184      4.7617         197.4403      0.8184      4.7617
          2      -1.7684    194.8235     11.3633          -1.7684    206.3432     11.3633
          3      10.5994     10.3792    185.0281          10.5994     10.3792    196.5206
          (     188.5945     28.7481     -0.0364 ) (     200.1014     28.7569     -0.0367 )
   12     1     185.9320     -0.8184     -4.7617         197.4403     -0.8184     -4.7617
          2       1.7684    194.8235     11.3633           1.7684    206.3432     11.3633
          3     -10.5994     10.3792    185.0281         -10.5994     10.3792    196.5206
          (     188.5945     28.7481     -0.0364 ) (     200.1014     28.7569     -0.0367 )
   13     1     177.3718      5.6145     -2.3849         188.8801      5.6145     -2.3849
          2       4.0126    194.3050      0.2469           4.0126    205.8246      0.2469
          3      -9.2379      3.4010    188.3862          -9.2379      3.4010    199.8787
          (     186.6877     21.9968     -0.5711 ) (     198.1945     22.0090     -0.5692 )
   14     1     177.3718      5.6145      2.3849         188.8801      5.6145      2.3849
          2       4.0126    194.3050     -0.2469           4.0126    205.8246     -0.2469
          3       9.2379     -3.4010    188.3862           9.2379     -3.4010    199.8787
          (     186.6877     21.9968     -0.5711 ) (     198.1945     22.0090     -0.5692 )
   15     1     177.3718     -5.6145     -2.3849         188.8801     -5.6145     -2.3849
          2      -4.0126    194.3050     -0.2469          -4.0126    205.8246     -0.2469
          3      -9.2379     -3.4010    188.3862          -9.2379     -3.4010    199.8787
          (     186.6877     21.9968     -0.5711 ) (     198.1945     22.0090     -0.5692 )
   16     1     177.3718     -5.6145      2.3849         188.8801     -5.6145      2.3849
          2      -4.0126    194.3050      0.2469          -4.0126    205.8246      0.2469
          3       9.2379      3.4010    188.3862           9.2379      3.4010    199.8787
          (     186.6877     21.9968     -0.5711 ) (     198.1945     22.0090     -0.5692 )
   17     1     176.7937      1.6393     -3.8111         188.3020      1.6393     -3.8111
          2      10.3875    162.6718      2.5796          10.3875    174.1914      2.5796
          3      -0.2643     10.4694    195.8059          -0.2643     10.4694    207.2984
          (     178.4238     37.8995     -0.0457 ) (     189.9306     37.8754     -0.0460 )
   18     1     176.7937      1.6393      3.8111         188.3020      1.6393      3.8111
          2      10.3875    162.6718     -2.5796          10.3875    174.1914     -2.5796
          3       0.2643    -10.4694    195.8059           0.2643    -10.4694    207.2984
          (     178.4238     37.8995     -0.0457 ) (     189.9306     37.8754     -0.0460 )
   19     1     178.7189      0.0000      0.0000         190.2273      0.0000      0.0000
          2       0.0000    204.6677     14.2799           0.0000    216.1874     14.2799
          3       0.0000     17.2757    200.4111           0.0000     17.2757    211.9035
          (     194.5993     39.7412      0.6024 ) (     206.1061     39.7408      0.6026 )
   20     1     178.7189      0.0000      0.0000         190.2273      0.0000      0.0000
          2       0.0000    204.6677    -14.2799           0.0000    216.1874    -14.2799
          3       0.0000    -17.2757    200.4111           0.0000    -17.2757    211.9035
          (     194.5993     39.7412      0.6024 ) (     206.1061     39.7408      0.6026 )
   21     1     185.9320     -0.8184      4.7617         197.4403     -0.8184      4.7617
          2       1.7684    194.8235    -11.3633           1.7684    206.3432    -11.3633
          3      10.5994    -10.3792    185.0281          10.5994    -10.3792    196.5206
          (     188.5945     28.7481     -0.0364 ) (     200.1014     28.7569     -0.0367 )
   22     1     176.7937     -1.6393      3.8111         188.3020     -1.6393      3.8111
          2     -10.3875    162.6718      2.5796         -10.3875    174.1914      2.5796
          3       0.2643     10.4694    195.8059           0.2643     10.4694    207.2984
          (     178.4238     37.8995     -0.0457 ) (     189.9306     37.8754     -0.0460 )
   23     1    3062.7484      0.0000      0.0000        3074.2567      0.0000      0.0000
          2       0.0000   3071.7181     -3.5998           0.0000   3083.2378     -3.5998
          3       0.0000      1.3968   3081.9602           0.0000      1.3968   3093.4527
          (    3072.1422     19.3290      0.0840 ) (    3083.6490     19.3134      0.0821 )
   24     1    3062.7484      0.0000      0.0000        3074.2567      0.0000      0.0000
          2       0.0000   3071.7181      3.5998           0.0000   3083.2378      3.5998
          3       0.0000     -1.3968   3081.9602           0.0000     -1.3968   3093.4527
          (    3072.1422     19.3290      0.0840 ) (    3083.6490     19.3134      0.0821 )
```

The susceptibility's mean is -150.9. For a cell of 199.3 Å³ that is -1.257×10⁻⁶ by volume, so the sample's own field adds −(8π/3) × (-1.257) = 10.53 ppm. Atom 1's tensor without that term has the diagonal 98.68, 84.74, 84.12, whose mean is 89.18. With the term, and averaged over like atoms, B1 has 99.71 ppm. Like atoms differ by at most 0.00 ppm before they are averaged.

| Site | σ₁₁ | σ₂₂ | σ₃₃ | Isotropic |
| --- | --- | --- | --- | --- |
| B1 | 91.5 | 97.0 | 110.6 | 99.7 |
| B2 | 94.4 | 101.1 | 106.6 | 100.7 |
| O1 | 169.7 | 189.5 | 207.6 | 189.0 |
| O2 | 184.6 | 199.5 | 213.3 | 199.1 |
| O3 | 184.1 | 201.4 | 206.1 | 197.2 |
| O4 | 189.2 | 197.2 | 229.0 | 205.1 |
| Sr1 | 3073.3 | 3082.1 | 3092.6 | 3082.7 |

| Site | Atoms | Isotropic shielding (ppm) | Span (ppm) | Skew |
| --- | --- | --- | --- | --- |
| B1 | 4 | 100.0 ± 0.3 | 19.1 ± <0.1 | +0.43 |
| B2 | 4 | 101.0 ± 0.3 | 12.2 ± <0.1 | -0.11 |
| O1 | 4 | 189.2 ± 0.2 | 38.0 ± 0.1 | -0.04 |
| O2 | 4 | 199.3 ± 0.2 | 28.8 ± <0.1 | -0.04 |
| O3 | 4 | 197.5 ± 0.2 | 22.0 ± <0.1 | -0.58 |
| O4 | 2 | 205.3 ± 0.2 | 39.8 ± <0.1 | +0.60 |
| Sr1 | 2 | 3082.8 ± 0.1 | 19.7 ± 0.4 | +0.10 |

### SnB4O7, a competing phase

Within 0.02 Å its space group is Pmn21, and its cell of 24 atoms has these vectors in Å, which fix x, y and z: a₁ = (0.0000, 0.0000, 4.2245); a₂ = (0.0000, 4.4375, 0.0000); a₃ = (-10.8301, 0.0000, 0.0000). Each atom's number in VASP's tables for this cell (a supercell has its own), its site and its fractional coordinates are:

```
  1 B1    0.44331 0.82791 0.62233
  2 B2    0.97334 0.67685 0.25109
  3 B2    0.47334 0.32315 0.24891
  4 B1    0.94331 0.17209 0.87767
  5 B1    0.94331 0.17209 0.12233
  6 B1    0.44331 0.82791 0.37767
  7 B2    0.97334 0.67685 0.74891
  8 B2    0.47334 0.32315 0.75109
  9 O1    0.05340 0.27009 0.00000
 10 O1    0.55340 0.72991 0.50000
 11 O2    0.61808 0.63004 0.71994
 12 O2    0.11808 0.36996 0.78006
 13 O2    0.11808 0.36996 0.21994
 14 O2    0.61808 0.63004 0.28006
 15 O3    0.52501 0.14183 0.64234
 16 O3    0.02501 0.85817 0.85766
 17 O3    0.02501 0.85817 0.14234
 18 O3    0.52501 0.14183 0.35766
 19 O4    0.11207 0.77470 0.63764
 20 O4    0.61207 0.22530 0.86236
 21 O4    0.61207 0.22530 0.13764
 22 O4    0.11207 0.77470 0.36236
 23 Sn1   0.39619 0.67545 0.00000
 24 Sn1   0.89619 0.32455 0.50000
```

| Site | Atoms in the cell | Neighbours (within 1.2 times either atom's nearest, as they are or scaled by covalent radii, with no atom but hydrogen between; a cation among anions lists only those) |
| --- | --- | --- |
| B1 | 4 | 4 O at 1.43–1.56 Å |
| B2 | 4 | 4 O at 1.41–1.55 Å |
| O1 | 2 | 2 B at 1.47 Å; 1 Sn at 2.31 Å |
| O2 | 4 | 3 B at 1.53–1.56 Å |
| O3 | 4 | 2 B at 1.44–1.45 Å; 1 Sn at 2.34 Å |
| O4 | 4 | 2 B at 1.41–1.43 Å; 1 Sn at 2.65 Å |
| Sn1 | 2 | 5 O at 2.31–2.65 Å |

The main mesh makes the crystal repeat after at least 29.6 Å, with 147 k-points. On it r²SCAN-L's least direct gap is 4.66 eV. VASP's susceptibility, in 10⁻⁶ cm³ per mole of cells, and its tensors, in ppm, are:

```
Approximate magnetic susceptibility, vGv (10^-6 cm^3/mole)
     1       -142.953351          0.000000          0.000000
     2          0.000000       -143.818582          0.000000
     3          0.000000          0.000000       -142.462083

CSA tensor (J. Mason, Solid State Nucl. Magn. Reson. 2, 285 (1993))
  for chemical shielding  (including the isotropic core contribution)
  BDIR labels direction of applied magnetic field (i.e. B0)
  For BDIR==1, B0 along x-axis, etc.
  Induced field listed along cartesian directions for each BDIR
 ------------------------------------------------------------------------------------------
                 EXCLUDING G=0 CONTRIBUTION              INCLUDING G=0 CONTRIBUTION
 ------------------------------------------------------------------------------------------
  ion  BDIR            X           Y           Z                X           Y           Z
          (   iso_shield        span        skew ) (   iso_shield        span        skew )
 ------------------------------------------------------------------------------------------
    1     1      88.5468     -4.4946      5.0509          99.1915     -4.4946      5.0509
          2      -1.8523     90.1459      3.2922          -1.8523    100.8290      3.2922
          3       1.4127      3.1694     93.4878           1.4127      3.1694    104.1182
          (      90.7269     11.8046     -0.4614 ) (     101.3796     11.7889     -0.4650 )
    2     1      97.2753      0.1779     -2.6623         107.9199      0.1779     -2.6623
          2       3.9068     85.1852      2.9925           3.9068     95.8682      2.9925
          3      -6.0689      1.9223     86.0374          -6.0689      1.9223     96.6679
          (      89.4993     17.0459      0.2986 ) (     100.1520     17.0343      0.2976 )
    3     1      97.2753      0.1779      2.6623         107.9199      0.1779      2.6623
          2       3.9068     85.1852     -2.9925           3.9068     95.8682     -2.9925
          3       6.0689     -1.9223     86.0374           6.0689     -1.9223     96.6679
          (      89.4993     17.0459      0.2986 ) (     100.1520     17.0343      0.2976 )
    4     1      88.5468     -4.4946     -5.0509          99.1915     -4.4946     -5.0509
          2      -1.8523     90.1459     -3.2922          -1.8523    100.8290     -3.2922
          3      -1.4127     -3.1694     93.4878          -1.4127     -3.1694    104.1182
          (      90.7269     11.8046     -0.4614 ) (     101.3796     11.7889     -0.4650 )
    5     1      88.5468      4.4946      5.0509          99.1915      4.4946      5.0509
          2       1.8523     90.1459     -3.2922           1.8523    100.8290     -3.2922
          3       1.4127     -3.1694     93.4878           1.4127     -3.1694    104.1182
          (      90.7269     11.8046     -0.4614 ) (     101.3796     11.7889     -0.4650 )
    6     1      88.5468      4.4946     -5.0509          99.1915      4.4946     -5.0509
          2       1.8523     90.1459      3.2922           1.8523    100.8290      3.2922
          3      -1.4127      3.1694     93.4878          -1.4127      3.1694    104.1182
          (      90.7269     11.8046     -0.4614 ) (     101.3796     11.7889     -0.4650 )
    7     1      97.2753     -0.1779      2.6623         107.9199     -0.1779      2.6623
          2      -3.9068     85.1852      2.9925          -3.9068     95.8682      2.9925
          3       6.0689      1.9223     86.0374           6.0689      1.9223     96.6679
          (      89.4993     17.0459      0.2986 ) (     100.1520     17.0343      0.2976 )
    8     1      97.2753     -0.1779     -2.6623         107.9199     -0.1779     -2.6623
          2      -3.9068     85.1852     -2.9925          -3.9068     95.8682     -2.9925
          3      -6.0689     -1.9223     86.0374          -6.0689     -1.9223     96.6679
          (      89.4993     17.0459      0.2986 ) (     100.1520     17.0343      0.2976 )
    9     1     153.1397      0.0000      0.0000         163.7844      0.0000      0.0000
          2       0.0000    189.0486     24.1076           0.0000    199.7317     24.1076
          3       0.0000     24.4243    173.6048           0.0000     24.4243    184.2352
          (     171.9311     53.6519      0.8985 ) (     182.5838     53.6720      0.8984 )
   10     1     153.1397      0.0000      0.0000         163.7844      0.0000      0.0000
          2       0.0000    189.0486    -24.1076           0.0000    199.7317    -24.1076
          3       0.0000    -24.4243    173.6048           0.0000    -24.4243    184.2352
          (     171.9311     53.6519      0.8985 ) (     182.5838     53.6720      0.8984 )
   11     1     173.7753      1.4770      4.6982         184.4199      1.4770      4.6982
          2      -0.5183    184.9845     -1.0938          -0.5183    195.6675     -1.0938
          3      -0.9550      3.6640    172.5447          -0.9550      3.6640    183.1752
          (     177.1015     14.0088      0.4497 ) (     187.7542     14.0558      0.4508 )
   12     1     173.7753      1.4770     -4.6982         184.4199      1.4770     -4.6982
          2      -0.5183    184.9845      1.0938          -0.5183    195.6675      1.0938
          3       0.9550     -3.6640    172.5447           0.9550     -3.6640    183.1752
          (     177.1015     14.0088      0.4497 ) (     187.7542     14.0558      0.4508 )
   13     1     173.7753     -1.4770      4.6982         184.4199     -1.4770      4.6982
          2       0.5183    184.9845      1.0938           0.5183    195.6675      1.0938
          3      -0.9550     -3.6640    172.5447          -0.9550     -3.6640    183.1752
          (     177.1015     14.0088      0.4497 ) (     187.7542     14.0558      0.4508 )
   14     1     173.7753     -1.4770     -4.6982         184.4199     -1.4770     -4.6982
          2       0.5183    184.9845     -1.0938           0.5183    195.6675     -1.0938
          3       0.9550      3.6640    172.5447           0.9550      3.6640    183.1752
          (     177.1015     14.0088      0.4497 ) (     187.7542     14.0558      0.4508 )
   15     1     157.6410      5.0937      7.2141         168.2856      5.0937      7.2141
          2       8.9672    147.7654     12.7111           8.9672    158.4484     12.7111
          3      10.5395     17.6841    175.1417          10.5395     17.6841    185.7721
          (     160.1827     45.7059      0.4092 ) (     170.8354     45.6715      0.4102 )
   16     1     157.6410      5.0937     -7.2141         168.2856      5.0937     -7.2141
          2       8.9672    147.7654    -12.7111           8.9672    158.4484    -12.7111
          3     -10.5395    -17.6841    175.1417         -10.5395    -17.6841    185.7721
          (     160.1827     45.7059      0.4092 ) (     170.8354     45.6715      0.4102 )
   17     1     157.6410     -5.0937      7.2141         168.2856     -5.0937      7.2141
          2      -8.9672    147.7654    -12.7111          -8.9672    158.4484    -12.7111
          3      10.5395    -17.6841    175.1417          10.5395    -17.6841    185.7721
          (     160.1827     45.7059      0.4092 ) (     170.8354     45.6715      0.4102 )
   18     1     157.6410     -5.0937     -7.2141         168.2856     -5.0937     -7.2141
          2      -8.9672    147.7654     12.7111          -8.9672    158.4484     12.7111
          3     -10.5395     17.6841    175.1417         -10.5395     17.6841    185.7721
          (     160.1827     45.7059      0.4092 ) (     170.8354     45.6715      0.4102 )
   19     1     168.4354     -5.5498    -14.7390         179.0800     -5.5498    -14.7390
          2      -8.6151    188.7577    -11.2344          -8.6151    199.4408    -11.2344
          3     -17.4762     -8.7412    169.2334         -17.4762     -8.7412    179.8638
          (     175.4755     43.9119     -0.6099 ) (     186.1282     43.9462     -0.6087 )
   20     1     168.4354     -5.5498     14.7390         179.0800     -5.5498     14.7390
          2      -8.6151    188.7577     11.2344          -8.6151    199.4408     11.2344
          3      17.4762      8.7412    169.2334          17.4762      8.7412    179.8638
          (     175.4755     43.9119     -0.6099 ) (     186.1282     43.9462     -0.6087 )
   21     1     168.4354      5.5498    -14.7390         179.0800      5.5498    -14.7390
          2       8.6151    188.7577     11.2344           8.6151    199.4408     11.2344
          3     -17.4762      8.7412    169.2334         -17.4762      8.7412    179.8638
          (     175.4755     43.9119     -0.6099 ) (     186.1282     43.9462     -0.6087 )
   22     1     168.4354      5.5498     14.7390         179.0800      5.5498     14.7390
          2       8.6151    188.7577    -11.2344           8.6151    199.4408    -11.2344
          3      17.4762     -8.7412    169.2334          17.4762     -8.7412    179.8638
          (     175.4755     43.9119     -0.6099 ) (     186.1282     43.9462     -0.6087 )
   23     1    3897.3973      0.0000      0.0000        3908.0419      0.0000      0.0000
          2       0.0000   3869.8689     49.0356           0.0000   3880.5520     49.0356
          3       0.0000     64.3175   4170.5045           0.0000     64.3175   4181.1349
          (    3979.2569    321.2953      0.7643 ) (    3989.9096    321.2461      0.7645 )
   24     1    3897.3973      0.0000      0.0000        3908.0419      0.0000      0.0000
          2       0.0000   3869.8689    -49.0356           0.0000   3880.5520    -49.0356
          3       0.0000    -64.3175   4170.5045           0.0000    -64.3175   4181.1349
          (    3979.2569    321.2953      0.7643 ) (    3989.9096    321.2461      0.7645 )
```

The susceptibility's mean is -143.1. For a cell of 203.0 Å³ that is -1.170×10⁻⁶ by volume, so the sample's own field adds −(8π/3) × (-1.170) = 9.80 ppm. Atom 1's tensor without that term has the diagonal 88.55, 90.15, 93.49, whose mean is 90.73. With the term, and averaged over like atoms, B1 has 100.53 ppm. Like atoms differ by at most 0.00 ppm before they are averaged.

| Site | σ₁₁ | σ₂₂ | σ₃₃ | Isotropic |
| --- | --- | --- | --- | --- |
| B1 | 93.7 | 102.4 | 105.5 | 100.5 |
| B2 | 91.6 | 97.6 | 108.7 | 99.3 |
| O1 | 162.9 | 165.7 | 216.6 | 181.7 |
| O2 | 180.9 | 184.8 | 195.0 | 186.9 |
| O3 | 150.3 | 163.7 | 195.9 | 170.0 |
| O4 | 158.8 | 194.2 | 202.8 | 185.3 |
| Sn1 | 3869.4 | 3907.2 | 4190.6 | 3989.1 |

The coarser mesh makes the crystal repeat after at least 21.1 Å, with 50 k-points. On it r²SCAN-L's least direct gap is 4.76 eV. VASP's susceptibility, in 10⁻⁶ cm³ per mole of cells, and its tensors, in ppm, are:

```
Approximate magnetic susceptibility, vGv (10^-6 cm^3/mole)
     1       -141.631679          0.000000          0.000000
     2          0.000000       -141.989251          0.000000
     3          0.000000          0.000000       -141.724235

CSA tensor (J. Mason, Solid State Nucl. Magn. Reson. 2, 285 (1993))
  for chemical shielding  (including the isotropic core contribution)
  BDIR labels direction of applied magnetic field (i.e. B0)
  For BDIR==1, B0 along x-axis, etc.
  Induced field listed along cartesian directions for each BDIR
 ------------------------------------------------------------------------------------------
                 EXCLUDING G=0 CONTRIBUTION              INCLUDING G=0 CONTRIBUTION
 ------------------------------------------------------------------------------------------
  ion  BDIR            X           Y           Z                X           Y           Z
          (   iso_shield        span        skew ) (   iso_shield        span        skew )
 ------------------------------------------------------------------------------------------
    1     1      88.5460     -4.4956      5.0519          99.0921     -4.4956      5.0519
          2      -1.8531     90.1413      3.2916          -1.8531    100.6939      3.2916
          3       1.4116      3.1689     93.4857           1.4116      3.1689    104.0864
          (      90.7243     11.8044     -0.4616 ) (     101.2908     11.8368     -0.4563 )
    2     1      97.2708      0.1783     -2.6608         107.8169      0.1783     -2.6608
          2       3.9032     85.1816      2.9944           3.9032     95.7342      2.9944
          3      -6.0680      1.9238     86.0336          -6.0680      1.9238     96.6344
          (      89.4953     17.0447      0.2983 ) (     100.0618     17.0214      0.2974 )
    3     1      97.2708      0.1783      2.6608         107.8169      0.1783      2.6608
          2       3.9032     85.1816     -2.9944           3.9032     95.7342     -2.9944
          3       6.0680     -1.9238     86.0336           6.0680     -1.9238     96.6344
          (      89.4953     17.0447      0.2983 ) (     100.0618     17.0214      0.2974 )
    4     1      88.5460     -4.4956     -5.0519          99.0921     -4.4956     -5.0519
          2      -1.8531     90.1413     -3.2916          -1.8531    100.6939     -3.2916
          3      -1.4116     -3.1689     93.4857          -1.4116     -3.1689    104.0864
          (      90.7243     11.8044     -0.4616 ) (     101.2908     11.8368     -0.4563 )
    5     1      88.5460      4.4956      5.0519          99.0921      4.4956      5.0519
          2       1.8531     90.1413     -3.2916           1.8531    100.6939     -3.2916
          3       1.4116     -3.1689     93.4857           1.4116     -3.1689    104.0864
          (      90.7243     11.8044     -0.4616 ) (     101.2908     11.8368     -0.4563 )
    6     1      88.5460      4.4956     -5.0519          99.0921      4.4956     -5.0519
          2       1.8531     90.1413      3.2916           1.8531    100.6939      3.2916
          3      -1.4116      3.1689     93.4857          -1.4116      3.1689    104.0864
          (      90.7243     11.8044     -0.4616 ) (     101.2908     11.8368     -0.4563 )
    7     1      97.2708     -0.1783      2.6608         107.8169     -0.1783      2.6608
          2      -3.9032     85.1816      2.9944          -3.9032     95.7342      2.9944
          3       6.0680      1.9238     86.0336           6.0680      1.9238     96.6344
          (      89.4953     17.0447      0.2983 ) (     100.0618     17.0214      0.2974 )
    8     1      97.2708     -0.1783     -2.6608         107.8169     -0.1783     -2.6608
          2      -3.9032     85.1816     -2.9944          -3.9032     95.7342     -2.9944
          3      -6.0680     -1.9238     86.0336          -6.0680     -1.9238     96.6344
          (      89.4953     17.0447      0.2983 ) (     100.0618     17.0214      0.2974 )
    9     1     153.1287      0.0000      0.0000         163.6748      0.0000      0.0000
          2       0.0000    189.0984     24.1027           0.0000    199.6509     24.1027
          3       0.0000     24.4152    173.6707           0.0000     24.4152    184.2715
          (     171.9659     53.7116      0.8957 ) (     182.5324     53.7349      0.8944 )
   10     1     153.1287      0.0000      0.0000         163.6748      0.0000      0.0000
          2       0.0000    189.0984    -24.1027           0.0000    199.6509    -24.1027
          3       0.0000    -24.4152    173.6707           0.0000    -24.4152    184.2715
          (     171.9659     53.7116      0.8957 ) (     182.5324     53.7349      0.8944 )
   11     1     173.7882      1.4997      4.6739         184.3343      1.4997      4.6739
          2      -0.5005    184.9839     -1.1022          -0.5005    195.5365     -1.1022
          3      -0.9620      3.6743    172.5554          -0.9620      3.6743    183.1562
          (     177.1092     13.9836      0.4535 ) (     187.6756     13.9541      0.4551 )
   12     1     173.7882      1.4997     -4.6739         184.3343      1.4997     -4.6739
          2      -0.5005    184.9839      1.1022          -0.5005    195.5365      1.1022
          3       0.9620     -3.6743    172.5554           0.9620     -3.6743    183.1562
          (     177.1092     13.9836      0.4535 ) (     187.6756     13.9541      0.4551 )
   13     1     173.7882     -1.4997      4.6739         184.3343     -1.4997      4.6739
          2       0.5005    184.9839      1.1022           0.5005    195.5365      1.1022
          3      -0.9620     -3.6743    172.5554          -0.9620     -3.6743    183.1562
          (     177.1092     13.9836      0.4535 ) (     187.6756     13.9541      0.4551 )
   14     1     173.7882     -1.4997     -4.6739         184.3343     -1.4997     -4.6739
          2       0.5005    184.9839     -1.1022           0.5005    195.5365     -1.1022
          3       0.9620      3.6743    172.5554           0.9620      3.6743    183.1562
          (     177.1092     13.9836      0.4535 ) (     187.6756     13.9541      0.4551 )
   15     1     157.6826      5.1067      7.2073         168.2287      5.1067      7.2073
          2       8.9661    147.7904     12.7178           8.9661    158.3429     12.7178
          3      10.5648     17.7111    175.1600          10.5648     17.7111    185.7608
          (     160.2110     45.7340      0.4088 ) (     170.7775     45.7616      0.4093 )
   16     1     157.6826      5.1067     -7.2073         168.2287      5.1067     -7.2073
          2       8.9661    147.7904    -12.7178           8.9661    158.3429    -12.7178
          3     -10.5648    -17.7111    175.1600         -10.5648    -17.7111    185.7608
          (     160.2110     45.7340      0.4088 ) (     170.7775     45.7616      0.4093 )
   17     1     157.6826     -5.1067      7.2073         168.2287     -5.1067      7.2073
          2      -8.9661    147.7904    -12.7178          -8.9661    158.3429    -12.7178
          3      10.5648    -17.7111    175.1600          10.5648    -17.7111    185.7608
          (     160.2110     45.7340      0.4088 ) (     170.7775     45.7616      0.4093 )
   18     1     157.6826     -5.1067     -7.2073         168.2287     -5.1067     -7.2073
          2      -8.9661    147.7904     12.7178          -8.9661    158.3429     12.7178
          3     -10.5648     17.7111    175.1600         -10.5648     17.7111    185.7608
          (     160.2110     45.7340      0.4088 ) (     170.7775     45.7616      0.4093 )
   19     1     168.4669     -5.5469    -14.7326         179.0130     -5.5469    -14.7326
          2      -8.6220    188.7622    -11.2313          -8.6220    199.3147    -11.2313
          3     -17.4930     -8.7555    169.1971         -17.4930     -8.7555    179.7978
          (     175.4754     43.9246     -0.6102 ) (     186.0419     43.9119     -0.6105 )
   20     1     168.4669     -5.5469     14.7326         179.0130     -5.5469     14.7326
          2      -8.6220    188.7622     11.2313          -8.6220    199.3147     11.2313
          3      17.4930      8.7555    169.1971          17.4930      8.7555    179.7978
          (     175.4754     43.9246     -0.6102 ) (     186.0419     43.9119     -0.6105 )
   21     1     168.4669      5.5469    -14.7326         179.0130      5.5469    -14.7326
          2       8.6220    188.7622     11.2313           8.6220    199.3147     11.2313
          3     -17.4930      8.7555    169.1971         -17.4930      8.7555    179.7978
          (     175.4754     43.9246     -0.6102 ) (     186.0419     43.9119     -0.6105 )
   22     1     168.4669      5.5469     14.7326         179.0130      5.5469     14.7326
          2       8.6220    188.7622    -11.2313           8.6220    199.3147    -11.2313
          3      17.4930     -8.7555    169.1971          17.4930     -8.7555    179.7978
          (     175.4754     43.9246     -0.6102 ) (     186.0419     43.9119     -0.6105 )
   23     1    3897.3437      0.0000      0.0000        3907.8898      0.0000      0.0000
          2       0.0000   3869.8839     48.9401           0.0000   3880.4364     48.9401
          3       0.0000     64.0899   4170.5363           0.0000     64.0899   4181.1370
          (    3979.2546    321.1972      0.7651 ) (    3989.8211    321.2423      0.7651 )
   24     1    3897.3437      0.0000      0.0000        3907.8898      0.0000      0.0000
          2       0.0000   3869.8839    -48.9401           0.0000   3880.4364    -48.9401
          3       0.0000    -64.0899   4170.5363           0.0000    -64.0899   4181.1370
          (    3979.2546    321.1972      0.7651 ) (    3989.8211    321.2423      0.7651 )
```

The susceptibility's mean is -141.8. For a cell of 203.0 Å³ that is -1.160×10⁻⁶ by volume, so the sample's own field adds −(8π/3) × (-1.160) = 9.72 ppm. Atom 1's tensor without that term has the diagonal 88.55, 90.14, 93.49, whose mean is 90.72. With the term, and averaged over like atoms, B1 has 100.44 ppm. Like atoms differ by at most 0.00 ppm before they are averaged.

| Site | σ₁₁ | σ₂₂ | σ₃₃ | Isotropic |
| --- | --- | --- | --- | --- |
| B1 | 93.6 | 102.3 | 105.4 | 100.4 |
| B2 | 91.5 | 97.5 | 108.6 | 99.2 |
| O1 | 162.8 | 165.6 | 216.6 | 181.7 |
| O2 | 180.9 | 184.7 | 194.9 | 186.8 |
| O3 | 150.2 | 163.7 | 195.9 | 169.9 |
| O4 | 158.8 | 194.1 | 202.7 | 185.2 |
| Sn1 | 3869.3 | 3907.0 | 4190.5 | 3989.0 |

| Site | Atoms | Isotropic shielding (ppm) | Span (ppm) | Skew |
| --- | --- | --- | --- | --- |
| B1 | 4 | 100.5 ± 0.1 | 11.8 ± <0.1 | -0.47 |
| B2 | 4 | 99.3 ± 0.1 | 17.0 ± <0.1 | +0.30 |
| O1 | 2 | 181.7 ± 0.1 | 53.7 ± 0.1 | +0.90 |
| O2 | 4 | 186.9 ± 0.1 | 14.1 ± 0.1 | +0.45 |
| O3 | 4 | 170.0 ± 0.1 | 45.6 ± 0.1 | +0.41 |
| O4 | 4 | 185.3 ± 0.1 | 44.0 ± <0.1 | -0.61 |
| Sn1 | 2 | 3989.1 ± 0.1 | 321.2 ± <0.1 | +0.76 |

### Shifts

B's mean shielding in SrB4O7 is 100.5 ppm, so B1 has a shift of 100.5 − (101.3) = -0.7 ppm. The others follow in the same way.

| Element | Reference | Its mean shielding (ppm) |
| --- | --- | --- |
| B | SrB4O7 | 100.5 |
| O | SrB4O7 | 196.8 |
| Sr | SrB4O7 | 3082.8 |
| Sn | SnB4O7 | 3989.1 |

| Phase | Site | Reference | Shift (ppm) |
| --- | --- | --- | --- |
| F1-1 | B1 | SrB4O7 | -0.7 ± 0.3 |
| F1-1 | B2 | SrB4O7 | +0.5 ± 0.3 |
| F1-1 | B3 | SrB4O7 | -0.7 ± 0.3 |
| F1-1 | B4 | SrB4O7 | +0.4 ± 0.3 |
| F1-1 | B5 | SrB4O7 | -0.3 ± 0.3 |
| F1-1 | B6 | SrB4O7 | +0.4 ± 0.3 |
| F1-1 | B7 | SrB4O7 | -0.3 ± 0.3 |
| F1-1 | B8 | SrB4O7 | +0.4 ± 0.3 |
| F1-1 | B9 | SrB4O7 | -0.5 ± 0.3 |
| F1-1 | B10 | SrB4O7 | +0.4 ± 0.3 |
| F1-1 | B11 | SrB4O7 | -0.6 ± 0.3 |
| F1-1 | B12 | SrB4O7 | +0.8 ± 0.3 |
| SrB4O7 | B1 | SrB4O7 | +0.5 ± <0.1 |
| SrB4O7 | B2 | SrB4O7 | -0.5 ± <0.1 |
| SnB4O7 | B1 | SrB4O7 | +0.0 ± 0.2 |
| SnB4O7 | B2 | SrB4O7 | +1.2 ± 0.2 |
| F1-1 | O1 | SrB4O7 | +13.6 ± 0.2 |
| F1-1 | O2 | SrB4O7 | +2.9 ± 0.3 |
| F1-1 | O3 | SrB4O7 | +3.5 ± 0.3 |
| F1-1 | O4 | SrB4O7 | +5.1 ± 0.2 |
| F1-1 | O5 | SrB4O7 | -11.6 ± 0.2 |
| F1-1 | O6 | SrB4O7 | +10.4 ± 0.2 |
| F1-1 | O7 | SrB4O7 | -6.0 ± 0.2 |
| F1-1 | O8 | SrB4O7 | +15.8 ± 0.2 |
| F1-1 | O9 | SrB4O7 | +6.9 ± 0.3 |
| F1-1 | O10 | SrB4O7 | +1.9 ± 0.3 |
| F1-1 | O11 | SrB4O7 | +4.8 ± 0.6 |
| F1-1 | O12 | SrB4O7 | +7.6 ± 0.3 |
| F1-1 | O13 | SrB4O7 | -3.0 ± 0.6 |
| F1-1 | O14 | SrB4O7 | +4.6 ± 0.3 |
| F1-1 | O15 | SrB4O7 | +27.2 ± 0.2 |
| F1-1 | O16 | SrB4O7 | +16.7 ± 0.1 |
| F1-1 | O17 | SrB4O7 | +2.8 ± 0.3 |
| F1-1 | O18 | SrB4O7 | +1.1 ± 0.2 |
| F1-1 | O19 | SrB4O7 | +5.4 ± 0.4 |
| F1-1 | O20 | SrB4O7 | +29.0 ± 0.2 |
| F1-1 | O21 | SrB4O7 | +3.2 ± 0.2 |
| SrB4O7 | O1 | SrB4O7 | +7.6 ± <0.1 |
| SrB4O7 | O2 | SrB4O7 | -2.6 ± <0.1 |
| SrB4O7 | O3 | SrB4O7 | -0.7 ± <0.1 |
| SrB4O7 | O4 | SrB4O7 | -8.6 ± <0.1 |
| SnB4O7 | O1 | SrB4O7 | +15.0 ± 0.2 |
| SnB4O7 | O2 | SrB4O7 | +9.8 ± 0.1 |
| SnB4O7 | O3 | SrB4O7 | +26.8 ± 0.2 |
| SnB4O7 | O4 | SrB4O7 | +11.5 ± 0.1 |
| F1-1 | Sr1 | SrB4O7 | -2.3 ± 0.1 |
| F1-1 | Sr2 | SrB4O7 | -1.4 ± 0.1 |
| F1-1 | Sn1 | SnB4O7 | -76.2 ± 0.5 |

### Pictures

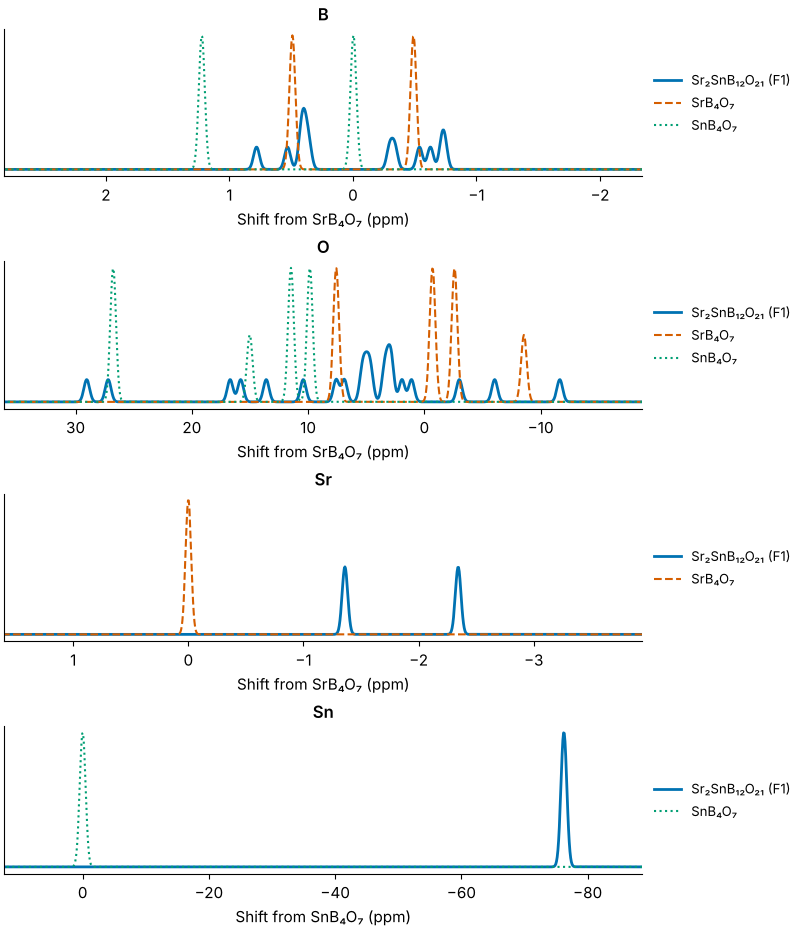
The isotropic NMR lines of Sr2SnB12O21 (F1) and of its competing phases, as fast spinning would leave them, in r²SCAN-L. Areas follow the numbers of atoms. The widths are only for drawing, and quadrupolar shifts and broadening are left out.

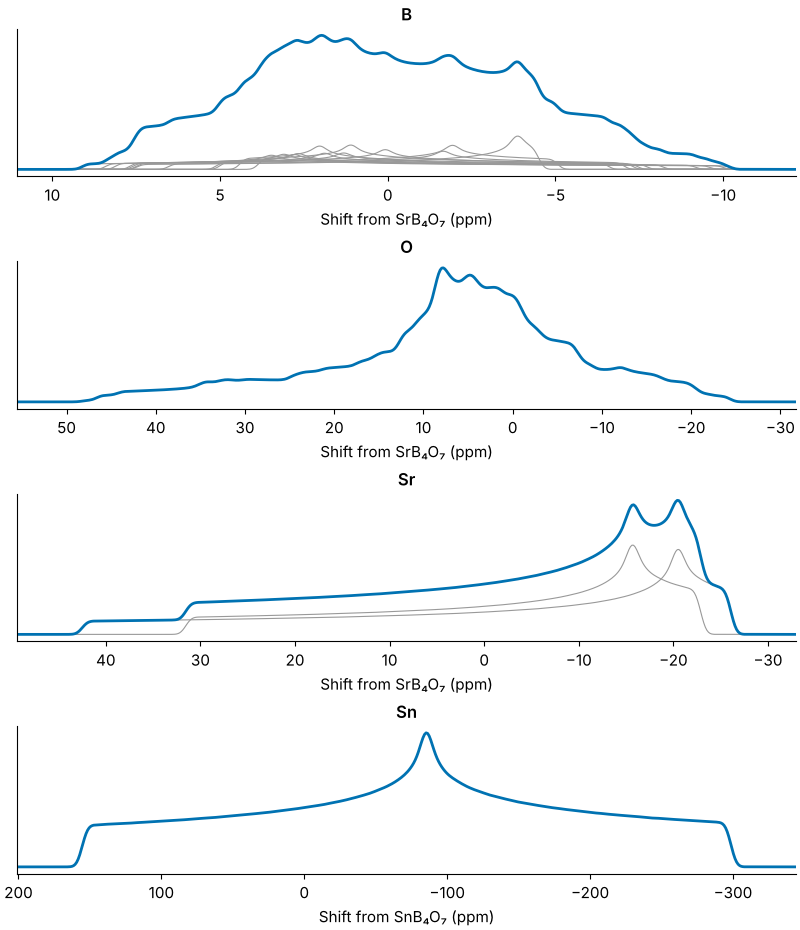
The lines of a powder of Sr2SnB12O21 (F1-1) at rest, from the shieldings' anisotropy alone. Thick lines are the sums, and thin ones single sites. Quadrupolar and dipolar broadening are left out.


Each is the whole time from the start to the converged result. Like runs can differ several times over from one machine to another.

```
```

## Core-level photoemission of Sr2SnB12O21, polymorph F1

A core electron's binding energy is the cost of taking it out, and has two parts. The first is the depth of its level in the ground state, which follows the electrostatic potential at the atom. The second is the energy that the other electrons gain as they screen the hole. The second's change between crystals can outweigh the first's, so both are calculated. What the hole adds to the depth is E(hole) − E(ground) + the level in that supercell + the images' correction, or in a metal less the Fermi level in place of that correction. Softer PAW files move the zero of all levels, so a supercell's level differs from that in the crystal's own cell.

The depths come from the crystal's own cell, in r²SCAN at a cutoff of 500 eV, on the structure that r²SCAN+rVV10 relaxed. They are repeated in LAK, a meta-GGA of another design, for an error bar. A level includes exchange and correlation, and feels the potential over its own shell, so its shifts differ from shell to shell, and from those of the electrostatic potential at the core. The holes are made one at a time in supercells, in the same functional at 450 eV with the atoms held, and with softer PAW files for the atoms that only screen. They are made on sites that are picked to differ in depth and in neighbours, and each other site takes the screening of the one that is most like it in both.

Every energy with a hole holds a constant of that atom's PAW file, so the sums below aren't binding energies, and only their differences between crystals or sites have meaning. Each crystal's energies are counted from its own valence top, or from its Fermi level if it has no gap. A spectrometer counts from the Fermi level, whose place in a gap depends on the sample, so a measurement would shift all of one insulator's lines together, and their spacings are the safer test. Spin–orbit partners, multiplets and satellites aren't calculated.

Ordering of polymorph F1: F1-1, P1, 36 atoms, standing for orderings with 100% of the polymorph's weight at 300 K.

For reference, SrB4O7 and SnB4O7 are relaxed in the same way and put through the same calculation. They made up the lowest mixture of competing phases at 0 K in the learned potential of the structure search. DFT may favour another mixture, so a sample that split could hold other phases, with other spectra.

### Sr2SnB12O21, polymorph F1, ordering F1-1

Within 0.02 Å its space group is P1, and its cell of 36 atoms has these vectors in Å, which fix x, y and z: a₁ = (6.1284, -0.0013, 0.0000); a₂ = (0.0995, 6.1772, -0.0027); a₃ = (2.7503, 1.6856, 8.0043). Each atom's number in VASP's tables for this cell (a supercell has its own), its site and its fractional coordinates are:

```
  1 B1    0.84615 0.62679 0.32577
  2 B2    0.49425 0.99968 0.70168
  3 B3    0.86470 0.00004 0.43684
  4 B4    0.23256 0.61042 0.08100
  5 B5    0.50886 0.95919 0.99291
  6 B6    0.16030 0.33448 0.36806
  7 B7    0.52675 0.33357 0.10549
  8 B8    0.89366 0.94066 0.74673
  9 B9    0.18064 0.29562 0.65813
 10 B10   0.83098 0.66951 0.03375
 11 B11   0.19524 0.66785 0.77368
 12 B12   0.56398 0.27595 0.41343
 13 O1    0.66604 0.46490 0.44006
 14 O2    0.06467 0.50190 0.25140
 15 O3    0.77415 0.73793 0.18771
 16 O4    0.09155 0.68090 0.95982
 17 O5    0.89386 0.77307 0.42235
 18 O6    0.42219 0.77934 0.70512
 19 O7    0.04014 0.77322 0.68944
 20 O8    0.33816 0.79679 0.10715
 21 O9    0.73123 0.83302 0.91733
 22 O10   0.44721 0.07567 0.85272
 23 O11   0.75575 0.01137 0.62679
 24 O12   0.57000 0.10847 0.08482
 25 O13   0.11647 0.41417 0.51942
 26 O14   0.70446 0.10444 0.35721
 27 O15   0.99462 0.13576 0.77269
 28 O16   0.08853 0.11371 0.37937
 29 O17   0.39503 0.16837 0.58544
 30 O18   0.42496 0.34574 0.29126
 31 O19   0.22293 0.43845 0.75977
 32 O20   0.75980 0.44574 0.03604
 33 O21   0.37792 0.44292 0.02055
 34 Sr1   0.35896 0.80847 0.38851
 35 Sr2   0.69266 0.47385 0.72123
 36 Sn1   0.99804 0.15495 0.04102
```

(This table is printed above, under “NMR shieldings of Sr2SnB12O21, polymorph F1”.)

The ground state in r²SCAN, on a 4×4×3 mesh, where the highest filled level is at 5.0353 and the lowest empty one at 10.1501 eV. Its core levels, by atom, are:

```
       N       E                     dE             d eps       ncg     rms          rms(c)
DAV:   8    -0.374157591809E+03    0.26729E-05   -0.49997E-05  8688   0.531E-02
   1 F= -.37415759E+03 E0= -.37415759E+03  d E =-.536536E-20

the core state eigenenergies are
   1-  1s   -175.9690
   2-  1s   -176.2429
   3-  1s   -175.9114
   4-  1s   -176.2233
   5-  1s   -175.9719
   6-  1s   -176.2456
   7-  1s   -176.1154
   8-  1s   -176.3555
   9-  1s   -176.1282
  10-  1s   -176.3574
  11-  1s   -176.0507
  12-  1s   -176.2811
  13-  1s   -512.6146
  14-  1s   -513.6338
  15-  1s   -512.5697
  16-  1s   -513.7223
  17-  1s   -512.1959
  18-  1s   -512.6579
  19-  1s   -512.6305
  20-  1s   -512.4334
  21-  1s   -513.7066
  22-  1s   -512.5121
  23-  1s   -513.6272
  24-  1s   -512.5521
  25-  1s   -512.6233
  26-  1s   -512.5913
  27-  1s   -513.0956
  28-  1s   -512.4259
  29-  1s   -513.7322
  30-  1s   -513.7250
  31-  1s   -512.4777
  32-  1s   -513.1168
  33-  1s   -512.5302
  34-  1s -16007.3503  2s  -2174.2303  2p  -1935.4284  3s   -333.6839  3p   -255.3351
       3d   -125.5921
  35-  1s -16007.4645  2s  -2174.3440  2p  -1935.5422  3s   -333.7971  3p   -255.4483
       3d   -125.7053
  36-  1s -29114.6254  2s  -4411.3240  2p  -3965.1364  3s   -853.5151  3p   -706.4909
       3d   -480.2220  4s   -130.7642  4p    -85.8590
```

The ground state in LAK, on a 4×4×3 mesh, where the highest filled level is at 5.1806 and the lowest empty one at 10.5053 eV. Its core levels, by atom, are:

```
       N       E                     dE             d eps       ncg     rms          rms(c)
DAV:  25    -0.221016501372E+03   -0.50626E-05   -0.27765E-05  6978   0.266E-02
   1 F= -.22101650E+03 E0= -.22101650E+03  d E =-.164125E-26

the core state eigenenergies are
   1-  1s   -175.7729
   2-  1s   -176.0421
   3-  1s   -175.7080
   4-  1s   -176.0226
   5-  1s   -175.7679
   6-  1s   -176.0440
   7-  1s   -175.9168
   8-  1s   -176.1640
   9-  1s   -175.9310
  10-  1s   -176.1613
  11-  1s   -175.8523
  12-  1s   -176.0818
  13-  1s   -513.2045
  14-  1s   -514.2528
  15-  1s   -513.1439
  16-  1s   -514.3465
  17-  1s   -512.7907
  18-  1s   -513.2516
  19-  1s   -513.2240
  20-  1s   -513.0182
  21-  1s   -514.3281
  22-  1s   -513.0927
  23-  1s   -514.2423
  24-  1s   -513.1328
  25-  1s   -513.2116
  26-  1s   -513.1667
  27-  1s   -513.6740
  28-  1s   -513.0099
  29-  1s   -514.3511
  30-  1s   -514.3474
  31-  1s   -513.0539
  32-  1s   -513.6924
  33-  1s   -513.1065
  34-  1s -16023.7385  2s  -2182.7470  2p  -1944.8553  3s   -337.5913  3p   -259.0290
       3d   -128.7983
  35-  1s -16023.8584  2s  -2182.8665  2p  -1944.9749  3s   -337.7104  3p   -259.1481
       3d   -128.9174
  36-  1s -29136.5705  2s  -4423.4172  2p  -3978.2625  3s   -858.1202  3p   -711.1817
       3d   -485.3989  4s   -132.7025  4p    -87.6913
```

A level's depth is the highest filled level less its own energy:

| Site | Shell | Depth in r²SCAN (eV) | Depth in LAK (eV) |
| --- | --- | --- | --- |
| B1 | 1s | 181.004 | 180.953 |
| B2 | 1s | 181.278 | 181.223 |
| B3 | 1s | 180.947 | 180.889 |
| B4 | 1s | 181.259 | 181.203 |
| B5 | 1s | 181.007 | 180.948 |
| B6 | 1s | 181.281 | 181.225 |
| B7 | 1s | 181.151 | 181.097 |
| B8 | 1s | 181.391 | 181.345 |
| B9 | 1s | 181.163 | 181.112 |
| B10 | 1s | 181.393 | 181.342 |
| B11 | 1s | 181.086 | 181.033 |
| B12 | 1s | 181.316 | 181.262 |
| O1 | 1s | 517.650 | 518.385 |
| O2 | 1s | 518.669 | 519.433 |
| O3 | 1s | 517.605 | 518.325 |
| O4 | 1s | 518.758 | 519.527 |
| O5 | 1s | 517.231 | 517.971 |
| O6 | 1s | 517.693 | 518.432 |
| O7 | 1s | 517.666 | 518.405 |
| O8 | 1s | 517.469 | 518.199 |
| O9 | 1s | 518.742 | 519.509 |
| O10 | 1s | 517.547 | 518.273 |
| O11 | 1s | 518.663 | 519.423 |
| O12 | 1s | 517.587 | 518.313 |
| O13 | 1s | 517.659 | 518.392 |
| O14 | 1s | 517.627 | 518.347 |
| O15 | 1s | 518.131 | 518.855 |
| O16 | 1s | 517.461 | 518.191 |
| O17 | 1s | 518.768 | 519.532 |
| O18 | 1s | 518.760 | 519.528 |
| O19 | 1s | 517.513 | 518.235 |
| O20 | 1s | 518.152 | 518.873 |
| O21 | 1s | 517.566 | 518.287 |
| Sr1 | 3d | 130.627 | 133.979 |
| Sr2 | 3d | 130.741 | 134.098 |
| Sn1 | 3d | 485.257 | 490.580 |

Its holes are made in a supercell of 72 atoms, in which a hole's images lie at least 8.6 Å away. The electron leaves the cell, whose charge a uniform background cancels.

The charge's images are screened by the electrons' permittivity, which r²SCAN gives, for independent particles and at zero frequency, as:

```
  frequency dependent      REAL DIELECTRIC FUNCTION (independent particle, no local field effects) density-density
     E(ev)        X           Y           Z
  ------------------------------------------------
    0.000000    3.282408    3.290687    3.302571
```

Only the diagonal is shown and used.

With it, Ewald's sum for a point charge in this supercell gives 0.739 eV, which the images have taken off the hole's energy and is added back.

A hole in B3's 1s shell, on a 2×2×2 mesh. The settings with the hole are below, and then the last cycles without it and with it.

```
ENCUT = 450
LREAL = Auto
NBANDS = 197
ISMEAR = 0
SIGMA = 0.03
METAGGA = R2SCAN
ICORELEVEL = 2
CLNT = 1
CLN = 1
CLL = 0
CLZ = 1
NELECT = 372.0

       N       E                     dE             d eps       ncg     rms          rms(c)
DAV:  10    -0.729474601248E+03   -0.26622E-04   -0.11530E-03  3128   0.107E-01    0.522E-02
DAV:  11    -0.729474586458E+03    0.14791E-04   -0.18703E-04  1936   0.440E-02
   1 F= -.72947459E+03 E0= -.72947459E+03  d E =-.846495E-27
the core state eigenenergies are
   1-  1s   -177.1439

       N       E                     dE             d eps       ncg     rms          rms(c)
DAV:  13    -0.751866515758E+03    0.85062E-04   -0.14913E-04  2280   0.697E-02    0.338E-02
DAV:  14    -0.751866532243E+03   -0.16486E-04   -0.47110E-04  2984   0.682E-02
   1 F= -.75186653E+03 E0= -.75186653E+03  d E =-.105212E-33
```

VASP's list of core levels for the supercell without the hole has it at -177.1439 eV. So the hole adds (-751.867) − (-729.475) + (-177.144) + 0.739 = -198.797 eV to the level's depth.

A hole in B9's 1s shell, on a 2×2×2 mesh. The settings with the hole are below, and then the last cycles without it and with it.

```
ENCUT = 450
LREAL = Auto
NBANDS = 197
ISMEAR = 0
SIGMA = 0.03
METAGGA = R2SCAN
ICORELEVEL = 2
CLNT = 1
CLN = 1
CLL = 0
CLZ = 1
NELECT = 372.0

       N       E                     dE             d eps       ncg     rms          rms(c)
DAV:  10    -0.729473492328E+03   -0.33746E-04   -0.11108E-03  3136   0.104E-01    0.518E-02
DAV:  11    -0.729473478104E+03    0.14224E-04   -0.15052E-04  1720   0.401E-02
   1 F= -.72947348E+03 E0= -.72947348E+03  d E =-.262305E-28
the core state eigenenergies are
   1-  1s   -177.3626

       N       E                     dE             d eps       ncg     rms          rms(c)
DAV:  13    -0.751689884302E+03    0.79785E-04   -0.14418E-04  2224   0.646E-02    0.306E-02
DAV:  14    -0.751689896902E+03   -0.12600E-04   -0.35873E-04  2840   0.588E-02
   1 F= -.75168990E+03 E0= -.75168990E+03  d E =-.100900E-35
```

VASP's list of core levels for the supercell without the hole has it at -177.3626 eV. So the hole adds (-751.690) − (-729.473) + (-177.363) + 0.739 = -198.840 eV to the level's depth.

A hole in B10's 1s shell, on a 2×2×2 mesh. The settings with the hole are below, and then the last cycles without it and with it.

```
ENCUT = 450
LREAL = Auto
NBANDS = 197
ISMEAR = 0
SIGMA = 0.03
METAGGA = R2SCAN
ICORELEVEL = 2
CLNT = 1
CLN = 1
CLL = 0
CLZ = 1
NELECT = 372.0

       N       E                     dE             d eps       ncg     rms          rms(c)
DAV:  10    -0.729474278134E+03   -0.14285E-04   -0.10009E-03  3128   0.102E-01    0.467E-02
DAV:  11    -0.729474270339E+03    0.77957E-05   -0.13292E-04  1696   0.373E-02
   1 F= -.72947427E+03 E0= -.72947427E+03  d E =-.129910E-27
the core state eigenenergies are
   1-  1s   -177.6011

       N       E                     dE             d eps       ncg     rms          rms(c)
DAV:  11    -0.751524823584E+03    0.14774E-03   -0.11011E-03  3888   0.120E-01    0.579E-02
DAV:  12    -0.751524886693E+03   -0.63108E-04   -0.44139E-04  3040   0.767E-02
   1 F= -.75152489E+03 E0= -.75152489E+03  d E =-.933662E-17
```

VASP's list of core levels for the supercell without the hole has it at -177.6011 eV. So the hole adds (-751.525) − (-729.474) + (-177.601) + 0.739 = -198.913 eV to the level's depth.

A hole in O2's 1s shell, on a 2×2×2 mesh. The settings with the hole are below, and then the last cycles without it and with it.

```
ENCUT = 450
LREAL = Auto
NBANDS = 197
ISMEAR = 0
SIGMA = 0.03
METAGGA = R2SCAN
ICORELEVEL = 2
CLNT = 2
CLN = 1
CLL = 0
CLZ = 1
NELECT = 372.0

       N       E                     dE             d eps       ncg     rms          rms(c)
DAV:   8    -0.729503730638E+03   -0.30369E-04   -0.29658E-03  3680   0.165E-01    0.640E-02
DAV:   9    -0.729503664408E+03    0.66230E-04   -0.40944E-04  2896   0.670E-02
   1 F= -.72950366E+03 E0= -.72950366E+03  d E =-.270499E-28
the core state eigenenergies are
  25-  1s   -514.9645

       N       E                     dE             d eps       ncg     rms          rms(c)
DAV:  12    -0.859089109083E+03   -0.62434E-04   -0.89278E-04  3107   0.765E-02    0.552E-02
DAV:  13    -0.859089081505E+03    0.27578E-04   -0.21982E-04  2208   0.577E-02
   1 F= -.85908908E+03 E0= -.85908908E+03  d E =-.400294E-19
```

VASP's list of core levels for the supercell without the hole has it at -514.9645 eV. So the hole adds (-859.089) − (-729.504) + (-514.965) + 0.739 = -643.811 eV to the level's depth.

A hole in O3's 1s shell, on a 2×2×2 mesh. The settings with the hole are below, and then the last cycles without it and with it.

```
ENCUT = 450
LREAL = Auto
NBANDS = 197
ISMEAR = 0
SIGMA = 0.03
METAGGA = R2SCAN
ICORELEVEL = 2
CLNT = 2
CLN = 1
CLL = 0
CLZ = 1
NELECT = 372.0

       N       E                     dE             d eps       ncg     rms          rms(c)
DAV:   8    -0.729516453135E+03   -0.28419E-04   -0.23729E-03  3192   0.143E-01    0.502E-02
DAV:   9    -0.729516419559E+03    0.33576E-04   -0.18954E-04  1936   0.482E-02
   1 F= -.72951642E+03 E0= -.72951642E+03  d E =-.280735E-27
the core state eigenenergies are
  25-  1s   -513.8969

       N       E                     dE             d eps       ncg     rms          rms(c)
DAV:  15    -0.860101398121E+03    0.23005E-03   -0.62669E-04  2816   0.112E-01    0.582E-02
DAV:  16    -0.860101363342E+03    0.34779E-04   -0.19007E-04  2371   0.402E-02
   1 F= -.86010136E+03 E0= -.86010136E+03  d E =-.164251E-11
```

VASP's list of core levels for the supercell without the hole has it at -513.8969 eV. So the hole adds (-860.101) − (-729.516) + (-513.897) + 0.739 = -643.743 eV to the level's depth.

A hole in O5's 1s shell, on a 2×2×2 mesh. The settings with the hole are below, and then the last cycles without it and with it.

```
ENCUT = 450
LREAL = Auto
NBANDS = 197
ISMEAR = 0
SIGMA = 0.03
METAGGA = R2SCAN
ICORELEVEL = 2
CLNT = 2
CLN = 1
CLL = 0
CLZ = 1
NELECT = 372.0

       N       E                     dE             d eps       ncg     rms          rms(c)
DAV:   8    -0.729508112337E+03   -0.27594E-04   -0.20701E-03  3248   0.133E-01    0.483E-02
DAV:   9    -0.729508078618E+03    0.33718E-04   -0.16413E-04  1888   0.474E-02
   1 F= -.72950808E+03 E0= -.72950808E+03  d E =-.675922E-30
the core state eigenenergies are
  25-  1s   -513.5092

       N       E                     dE             d eps       ncg     rms          rms(c)
DAV:  27    -0.860376792223E+03    0.11431E-03   -0.20333E-04  2112   0.540E-02    0.613E-02
DAV:  28    -0.860376736275E+03    0.55948E-04   -0.30261E-04  2488   0.648E-02
   1 F= -.86037674E+03 E0= -.86037674E+03  d E =-.527013E-21
```

VASP's list of core levels for the supercell without the hole has it at -513.5092 eV. So the hole adds (-860.377) − (-729.508) + (-513.509) + 0.739 = -643.639 eV to the level's depth.

A hole in O6's 1s shell, on a 2×2×2 mesh. The settings with the hole are below, and then the last cycles without it and with it.

```
ENCUT = 450
LREAL = Auto
NBANDS = 197
ISMEAR = 0
SIGMA = 0.03
METAGGA = R2SCAN
ICORELEVEL = 2
CLNT = 2
CLN = 1
CLL = 0
CLZ = 1
NELECT = 372.0

       N       E                     dE             d eps       ncg     rms          rms(c)
DAV:   8    -0.729510106617E+03   -0.11672E-04   -0.22371E-03  3200   0.141E-01    0.480E-02
DAV:   9    -0.729510076008E+03    0.30608E-04   -0.18705E-04  1944   0.492E-02
   1 F= -.72951008E+03 E0= -.72951008E+03  d E =-.431625E-27
the core state eigenenergies are
  25-  1s   -513.9808

       N       E                     dE             d eps       ncg     rms          rms(c)
DAV:  16    -0.859941274644E+03    0.16786E-03   -0.38989E-04  2488   0.733E-02    0.690E-02
DAV:  17    -0.859941208888E+03    0.65756E-04   -0.27074E-04  2440   0.559E-02
   1 F= -.85994121E+03 E0= -.85994121E+03  d E =-.185727E-11
```

VASP's list of core levels for the supercell without the hole has it at -513.9808 eV. So the hole adds (-859.941) − (-729.510) + (-513.981) + 0.739 = -643.673 eV to the level's depth.

A hole in O17's 1s shell, on a 2×2×2 mesh. The settings with the hole are below, and then the last cycles without it and with it.

```
ENCUT = 450
LREAL = Auto
NBANDS = 197
ISMEAR = 0
SIGMA = 0.03
METAGGA = R2SCAN
ICORELEVEL = 2
CLNT = 2
CLN = 1
CLL = 0
CLZ = 1
NELECT = 372.0

       N       E                     dE             d eps       ncg     rms          rms(c)
DAV:   8    -0.729503446510E+03   -0.30581E-04   -0.30291E-03  3528   0.167E-01    0.641E-02
DAV:   9    -0.729503379756E+03    0.66754E-04   -0.42270E-04  2960   0.686E-02
   1 F= -.72950338E+03 E0= -.72950338E+03  d E =-.970362E-28
the core state eigenenergies are
  25-  1s   -515.0630

       N       E                     dE             d eps       ncg     rms          rms(c)
DAV:  11    -0.858986010862E+03    0.84407E-03   -0.80842E-03  4832   0.349E-01    0.749E-02
DAV:  12    -0.858985974659E+03    0.36202E-04   -0.49968E-04  2816   0.819E-02
   1 F= -.85898597E+03 E0= -.85898597E+03  d E =-.104713E-34
```

VASP's list of core levels for the supercell without the hole has it at -515.0630 eV. So the hole adds (-858.986) − (-729.503) + (-515.063) + 0.739 = -643.807 eV to the level's depth.

A hole in O19's 1s shell, on a 2×2×2 mesh. The settings with the hole are below, and then the last cycles without it and with it.

```
ENCUT = 450
LREAL = Auto
NBANDS = 197
ISMEAR = 0
SIGMA = 0.03
METAGGA = R2SCAN
ICORELEVEL = 2
CLNT = 2
CLN = 1
CLL = 0
CLZ = 1
NELECT = 372.0

       N       E                     dE             d eps       ncg     rms          rms(c)
DAV:   8    -0.729508649316E+03   -0.22467E-04   -0.26030E-03  3288   0.153E-01    0.551E-02
DAV:   9    -0.729508605011E+03    0.44305E-04   -0.24449E-04  2288   0.563E-02
   1 F= -.72950861E+03 E0= -.72950861E+03  d E =-.371385E-28
the core state eigenenergies are
  25-  1s   -513.7944

       N       E                     dE             d eps       ncg     rms          rms(c)
DAV:  16    -0.860253950728E+03    0.82135E-04   -0.10365E-03  3104   0.147E-01    0.561E-02
DAV:  17    -0.860253946607E+03    0.41212E-05   -0.31815E-04  2504   0.522E-02
   1 F= -.86025395E+03 E0= -.86025395E+03  d E =-.831056E-27
```

VASP's list of core levels for the supercell without the hole has it at -513.7944 eV. So the hole adds (-860.254) − (-729.509) + (-513.794) + 0.739 = -643.801 eV to the level's depth.

A hole in O20's 1s shell, on a 2×2×2 mesh. The settings with the hole are below, and then the last cycles without it and with it.

```
ENCUT = 450
LREAL = Auto
NBANDS = 197
ISMEAR = 0
SIGMA = 0.03
METAGGA = R2SCAN
ICORELEVEL = 2
CLNT = 2
CLN = 1
CLL = 0
CLZ = 1
NELECT = 372.0

       N       E                     dE             d eps       ncg     rms          rms(c)
DAV:   8    -0.729505891515E+03   -0.35712E-04   -0.22882E-03  3192   0.138E-01    0.490E-02
DAV:   9    -0.729505858234E+03    0.33280E-04   -0.18109E-04  1920   0.465E-02
   1 F= -.72950586E+03 E0= -.72950586E+03  d E =-.212277E-28
the core state eigenenergies are
  25-  1s   -514.4453

       N       E                     dE             d eps       ncg     rms          rms(c)
DAV:  17    -0.859815973872E+03    0.44180E-03   -0.21484E-03  4208   0.177E-01    0.312E-02
DAV:  18    -0.859815976563E+03   -0.26912E-05   -0.15366E-04  2168   0.416E-02
   1 F= -.85981598E+03 E0= -.85981598E+03  d E =-.425525E-21
```

VASP's list of core levels for the supercell without the hole has it at -514.4453 eV. So the hole adds (-859.816) − (-729.506) + (-514.445) + 0.739 = -644.017 eV to the level's depth.

A hole in Sr1's 3d shell, on a 2×2×2 mesh. The settings with the hole are below, and then the last cycles without it and with it.

```
ENCUT = 450
LREAL = Auto
NBANDS = 197
ISMEAR = 0
SIGMA = 0.03
METAGGA = R2SCAN
ICORELEVEL = 2
CLNT = 3
CLN = 3
CLL = 2
CLZ = 1
NELECT = 372.0

       N       E                     dE             d eps       ncg     rms          rms(c)
DAV:   9    -0.734249233294E+03    0.77835E-05   -0.87916E-04  3112   0.837E-02    0.204E-02
DAV:  10    -0.734249255074E+03   -0.21780E-04   -0.82276E-05  1696   0.313E-02
   1 F= -.73424926E+03 E0= -.73424926E+03  d E =-.109505E-27
the core state eigenenergies are
  67-  1s -16008.4722  2s  -2175.3510  2p  -1936.5492  3s   -334.8025  3p   -256.4537
       3d   -126.7107

       N       E                     dE             d eps       ncg     rms          rms(c)
DAV:  11    -0.861646957579E+03    0.46385E-03   -0.35216E-03  3280   0.185E-01    0.251E-01
DAV:  12    -0.861646941805E+03    0.15774E-04   -0.32871E-04  2265   0.557E-02
   1 F= -.86164694E+03 E0= -.86164694E+03  d E =-.182648E-28
```

VASP's list of core levels for the supercell without the hole has it at -126.7107 eV. So the hole adds (-861.647) − (-734.249) + (-126.711) + 0.739 = -253.370 eV to the level's depth.

A hole in Sn1's 3d shell, on a 2×2×2 mesh. The settings with the hole are below, and then the last cycles without it and with it.

```
ENCUT = 450
LREAL = Auto
NBANDS = 202
ISMEAR = 0
SIGMA = 0.03
NELECT = 382.0
METAGGA = R2SCAN
ICORELEVEL = 2
CLNT = 4
CLN = 3
CLL = 2
CLZ = 1

       N       E                     dE             d eps       ncg     rms          rms(c)
DAV:   9    -0.729470135938E+03    0.75069E-03   -0.39002E-03  4792   0.363E-01    0.380E-02
DAV:  10    -0.729470153801E+03   -0.17863E-04   -0.59132E-04  3296   0.751E-02
   1 F= -.72947015E+03 E0= -.72947015E+03  d E =-.183788E-19
the core state eigenenergies are
  71-  1s -29115.8142  2s  -4412.5130  2p  -3966.3253  3s   -854.7046  3p   -707.6804
       3d   -481.4114  4s   -131.9544  4p    -87.0493

       N       E                     dE             d eps       ncg     rms          rms(c)
DAV:  11    -0.981510879331E+03    0.26630E-03   -0.20244E-03  4768   0.216E-01    0.945E-02
DAV:  12    -0.981510848105E+03    0.31226E-04   -0.65499E-04  4640   0.970E-02
   1 F= -.98151085E+03 E0= -.98151085E+03  d E =-.128194E-33
```

VASP's list of core levels for the supercell without the hole has it at -481.4114 eV. So the hole adds (-981.511) − (-729.470) + (-481.411) + 0.739 = -732.713 eV to the level's depth.

| Site | Depth (eV) | Hole taken from | What it adds (eV) | Sum (eV) |
| --- | --- | --- | --- | --- |
| B1 | 181.004 | B3 | -198.797 | -17.793 |
| B2 | 181.278 | B10 | -198.913 | -17.635 |
| B3 | 180.947 | B3 | -198.797 | -17.850 |
| B4 | 181.259 | B9 | -198.840 | -17.582 |
| B5 | 181.007 | B3 | -198.797 | -17.790 |
| B6 | 181.281 | B10 | -198.913 | -17.632 |
| B7 | 181.151 | B9 | -198.840 | -17.689 |
| B8 | 181.391 | B10 | -198.913 | -17.522 |
| B9 | 181.163 | B9 | -198.840 | -17.677 |
| B10 | 181.393 | B10 | -198.913 | -17.520 |
| B11 | 181.086 | B9 | -198.840 | -17.754 |
| B12 | 181.316 | B10 | -198.913 | -17.596 |
| O1 | 517.650 | O6 | -643.673 | -126.023 |
| O2 | 518.669 | O2 | -643.811 | -125.142 |
| O3 | 517.605 | O3 | -643.743 | -126.138 |
| O4 | 518.758 | O2 | -643.811 | -125.053 |
| O5 | 517.231 | O5 | -643.639 | -126.408 |
| O6 | 517.693 | O6 | -643.673 | -125.980 |
| O7 | 517.666 | O6 | -643.673 | -126.007 |
| O8 | 517.469 | O3 | -643.743 | -126.274 |
| O9 | 518.742 | O17 | -643.807 | -125.065 |
| O10 | 517.547 | O3 | -643.743 | -126.196 |
| O11 | 518.663 | O17 | -643.807 | -125.144 |
| O12 | 517.587 | O19 | -643.801 | -126.214 |
| O13 | 517.659 | O6 | -643.673 | -126.014 |
| O14 | 517.627 | O19 | -643.801 | -126.174 |
| O15 | 518.131 | O20 | -644.017 | -125.886 |
| O16 | 517.461 | O3 | -643.743 | -126.282 |
| O17 | 518.768 | O17 | -643.807 | -125.039 |
| O18 | 518.760 | O17 | -643.807 | -125.046 |
| O19 | 517.513 | O19 | -643.801 | -126.288 |
| O20 | 518.152 | O20 | -644.017 | -125.864 |
| O21 | 517.566 | O3 | -643.743 | -126.178 |
| Sr1 | 130.627 | Sr1 | -253.370 | -122.742 |
| Sr2 | 130.741 | Sr1 | -253.370 | -122.629 |
| Sn1 | 485.257 | Sn1 | -732.713 | -247.456 |

### SrB4O7, a competing phase

Within 0.02 Å its space group is Pmn21, and its cell of 24 atoms has these vectors in Å, which fix x, y and z: a₁ = (0.0000, 0.0000, -4.2271); a₂ = (0.0000, -4.4167, 0.0000); a₃ = (-10.6752, 0.0000, 0.0000). Each atom's number in VASP's tables for this cell (a supercell has its own), its site and its fractional coordinates are:

(This output is printed above, under “NMR shieldings of Sr2SnB12O21, polymorph F1”.)

(This table is printed above, under “NMR shieldings of Sr2SnB12O21, polymorph F1”.)

The ground state in r²SCAN, on a 6×5×2 mesh, where the highest filled level is at 4.2416 and the lowest empty one at 12.3383 eV. Its core levels, by atom, are:

```
       N       E                     dE             d eps       ncg     rms          rms(c)
DAV:  10    -0.250051729234E+03   -0.98671E-06   -0.55933E-06  3312   0.211E-02
   1 F= -.25005173E+03 E0= -.25005173E+03  d E =-.135964E-12

the core state eigenenergies are
   1-  1s   -176.1962
   2-  1s   -176.1962
   3-  1s   -175.8335
   4-  1s   -175.8335
   5-  1s   -175.8335
   6-  1s   -175.8335
   7-  1s   -176.1962
   8-  1s   -176.1962
   9-  1s   -512.5468
  10-  1s   -512.4332
  11-  1s   -512.4332
  12-  1s   -512.4332
  13-  1s   -513.6513
  14-  1s   -513.6513
  15-  1s   -513.6513
  16-  1s   -513.6513
  17-  1s   -512.5468
  18-  1s   -512.5468
  19-  1s   -512.1749
  20-  1s   -512.1749
  21-  1s   -512.4332
  22-  1s   -512.5468
  23-  1s -16007.2049  2s  -2174.0866  2p  -1935.2845  3s   -333.5430  3p   -255.1943
       3d   -125.4513
  24-  1s -16007.2049  2s  -2174.0866  2p  -1935.2845  3s   -333.5430  3p   -255.1943
       3d   -125.4513
```

The ground state in LAK, on a 6×5×2 mesh, where the highest filled level is at 4.3485 and the lowest empty one at 12.5495 eV. Its core levels, by atom, are:

```
       N       E                     dE             d eps       ncg     rms          rms(c)
DAV:  14    -0.159683143651E+03    0.24664E-05   -0.26267E-06  2728   0.111E-02
   1 F= -.15968314E+03 E0= -.15968314E+03  d E =-.180753E-29

the core state eigenenergies are
   1-  1s   -176.0047
   2-  1s   -176.0047
   3-  1s   -175.6470
   4-  1s   -175.6470
   5-  1s   -175.6470
   6-  1s   -175.6470
   7-  1s   -176.0047
   8-  1s   -176.0047
   9-  1s   -513.1482
  10-  1s   -513.0306
  11-  1s   -513.0306
  12-  1s   -513.0306
  13-  1s   -514.2798
  14-  1s   -514.2798
  15-  1s   -514.2798
  16-  1s   -514.2798
  17-  1s   -513.1482
  18-  1s   -513.1482
  19-  1s   -512.7722
  20-  1s   -512.7722
  21-  1s   -513.0306
  22-  1s   -513.1482
  23-  1s -16023.6151  2s  -2182.6247  2p  -1944.7329  3s   -337.4707  3p   -258.9084
       3d   -128.6777
  24-  1s -16023.6151  2s  -2182.6247  2p  -1944.7329  3s   -337.4707  3p   -258.9084
       3d   -128.6777
```

A level's depth is the highest filled level less its own energy:

| Site | Shell | Depth in r²SCAN (eV) | Depth in LAK (eV) |
| --- | --- | --- | --- |
| B1 | 1s | 180.438 | 180.353 |
| B2 | 1s | 180.075 | 179.995 |
| O1 | 1s | 516.788 | 517.497 |
| O2 | 1s | 516.675 | 517.379 |
| O3 | 1s | 517.893 | 518.628 |
| O4 | 1s | 516.416 | 517.121 |
| Sr1 | 3d | 129.693 | 133.026 |

Its holes are made in a supercell of 96 atoms, in which a hole's images lie at least 8.8 Å away. The electron leaves the cell, whose charge a uniform background cancels.

The charge's images are screened by the electrons' permittivity, which r²SCAN gives, for independent particles and at zero frequency, as:

```
  frequency dependent      REAL DIELECTRIC FUNCTION (independent particle, no local field effects) density-density
     E(ev)        X           Y           Z
  ------------------------------------------------
    0.000000    3.042863    3.031112    3.041214
```

Only the diagonal is shown and used.

With it, Ewald's sum for a point charge in this supercell gives 0.720 eV, which the images have taken off the hole's energy and is added back.

A hole in B1's 1s shell, on a 2×2×2 mesh. The settings with the hole are below, and then the last cycles without it and with it.

```
ENCUT = 450
LREAL = Auto
NBANDS = 271
ISMEAR = 0
SIGMA = 0.03
METAGGA = R2SCAN
ICORELEVEL = 2
CLNT = 1
CLN = 1
CLL = 0
CLZ = 1
NELECT = 512.0

       N       E                     dE             d eps       ncg     rms          rms(c)
DAV:   8    -0.962251373492E+03   -0.68577E-04   -0.18050E-03  4352   0.982E-02    0.549E-02
DAV:   9    -0.962251328153E+03    0.45339E-04   -0.16481E-04  2568   0.458E-02
   1 F= -.96225133E+03 E0= -.96225133E+03  d E =-.471979E-12
the core state eigenenergies are
   1-  1s   -177.5940

       N       E                     dE             d eps       ncg     rms          rms(c)
DAV:  13    -0.984185465344E+03    0.41185E-04   -0.10986E-03  3960   0.107E-01    0.568E-02
DAV:  14    -0.984185412536E+03    0.52808E-04   -0.32592E-04  3456   0.618E-02
   1 F= -.98418541E+03 E0= -.98418541E+03  d E =-.137635E-23
```

VASP's list of core levels for the supercell without the hole has it at -177.5940 eV. So the hole adds (-984.185) − (-962.251) + (-177.594) + 0.720 = -198.808 eV to the level's depth.

A hole in B2's 1s shell, on a 2×2×2 mesh. The settings with the hole are below, and then the last cycles without it and with it.

```
ENCUT = 450
LREAL = Auto
NBANDS = 271
ISMEAR = 0
SIGMA = 0.03
METAGGA = R2SCAN
ICORELEVEL = 2
CLNT = 1
CLN = 1
CLL = 0
CLZ = 1
NELECT = 512.0

       N       E                     dE             d eps       ncg     rms          rms(c)
DAV:   8    -0.962250406289E+03   -0.69440E-04   -0.17651E-03  4360   0.968E-02    0.538E-02
DAV:   9    -0.962250362445E+03    0.43844E-04   -0.15683E-04  2552   0.447E-02
   1 F= -.96225036E+03 E0= -.96225036E+03  d E =-.113003E-36
the core state eigenenergies are
   1-  1s   -177.2318

       N       E                     dE             d eps       ncg     rms          rms(c)
DAV:  13    -0.984496132777E+03    0.16697E-03   -0.98730E-04  4344   0.124E-01    0.468E-02
DAV:  14    -0.984496164196E+03   -0.31419E-04   -0.55483E-04  3816   0.552E-02
   1 F= -.98449616E+03 E0= -.98449616E+03  d E =-.794152E-12
```

VASP's list of core levels for the supercell without the hole has it at -177.2318 eV. So the hole adds (-984.496) − (-962.250) + (-177.232) + 0.720 = -198.757 eV to the level's depth.

A hole in O1's 1s shell, on a 2×2×2 mesh. The settings with the hole are below, and then the last cycles without it and with it.

```
ENCUT = 450
LREAL = Auto
NBANDS = 271
ISMEAR = 0
SIGMA = 0.03
METAGGA = R2SCAN
ICORELEVEL = 2
CLNT = 2
CLN = 1
CLL = 0
CLZ = 1
NELECT = 512.0

       N       E                     dE             d eps       ncg     rms          rms(c)
DAV:   7    -0.962288332377E+03    0.66967E-03   -0.39799E-03  4952   0.192E-01    0.506E-02
DAV:   8    -0.962288400834E+03   -0.68457E-04   -0.88066E-04  4056   0.669E-02
   1 F= -.96228840E+03 E0= -.96228840E+03  d E =-.234565E-33
the core state eigenenergies are
  33-  1s   -514.0228

       N       E                     dE             d eps       ncg     rms          rms(c)
DAV:  14    -0.109257966312E+04    0.10990E-03   -0.11913E-03  3960   0.148E-01    0.358E-02
DAV:  15    -0.109257967843E+04   -0.15313E-04   -0.25607E-04  3016   0.560E-02
   1 F= -.10925797E+04 E0= -.10925797E+04  d E =-.192429E-27
```

VASP's list of core levels for the supercell without the hole has it at -514.0228 eV. So the hole adds (-1092.580) − (-962.288) + (-514.023) + 0.720 = -643.594 eV to the level's depth.

A hole in O3's 1s shell, on a 2×2×2 mesh. The settings with the hole are below, and then the last cycles without it and with it.

```
ENCUT = 450
LREAL = Auto
NBANDS = 271
ISMEAR = 0
SIGMA = 0.03
METAGGA = R2SCAN
ICORELEVEL = 2
CLNT = 2
CLN = 1
CLL = 0
CLZ = 1
NELECT = 512.0

       N       E                     dE             d eps       ncg     rms          rms(c)
DAV:   8    -0.962279927933E+03   -0.86363E-04   -0.18999E-03  4704   0.105E-01    0.549E-02
DAV:   9    -0.962279880084E+03    0.47849E-04   -0.22409E-04  2872   0.522E-02
   1 F= -.96227988E+03 E0= -.96227988E+03  d E =-.131601E-13
the core state eigenenergies are
  33-  1s   -515.1417

       N       E                     dE             d eps       ncg     rms          rms(c)
DAV:  13    -0.109159366500E+04   -0.68306E-04   -0.10802E-03  4728   0.975E-02    0.695E-02
DAV:  14    -0.109159359123E+04    0.73773E-04   -0.19644E-04  2720   0.553E-02
   1 F= -.10915936E+04 E0= -.10915936E+04  d E =-.358003E-27
```

VASP's list of core levels for the supercell without the hole has it at -515.1417 eV. So the hole adds (-1091.594) − (-962.280) + (-515.142) + 0.720 = -643.735 eV to the level's depth.

A hole in O4's 1s shell, on a 2×2×2 mesh. The settings with the hole are below, and then the last cycles without it and with it.

```
ENCUT = 450
LREAL = Auto
NBANDS = 271
ISMEAR = 0
SIGMA = 0.03
METAGGA = R2SCAN
ICORELEVEL = 2
CLNT = 2
CLN = 1
CLL = 0
CLZ = 1
NELECT = 512.0

       N       E                     dE             d eps       ncg     rms          rms(c)
DAV:   7    -0.962288892566E+03    0.59433E-03   -0.39426E-03  4728   0.187E-01    0.495E-02
DAV:   8    -0.962288956050E+03   -0.63484E-04   -0.82996E-04  4024   0.653E-02
   1 F= -.96228896E+03 E0= -.96228896E+03  d E =-.630271E-13
the core state eigenenergies are
  33-  1s   -513.6461

       N       E                     dE             d eps       ncg     rms          rms(c)
DAV:  16    -0.109294783311E+04    0.83180E-04   -0.11576E-03  4624   0.895E-02    0.343E-02
DAV:  17    -0.109294781128E+04    0.21826E-04   -0.11144E-04  2656   0.373E-02
   1 F= -.10929478E+04 E0= -.10929478E+04  d E =-.794328E-25
```

VASP's list of core levels for the supercell without the hole has it at -513.6461 eV. So the hole adds (-1092.948) − (-962.289) + (-513.646) + 0.720 = -643.585 eV to the level's depth.

A hole in Sr1's 3d shell, on a 2×2×2 mesh. The settings with the hole are below, and then the last cycles without it and with it.

```
ENCUT = 450
LREAL = Auto
NBANDS = 271
ISMEAR = 0
SIGMA = 0.03
METAGGA = R2SCAN
ICORELEVEL = 2
CLNT = 3
CLN = 3
CLL = 2
CLZ = 1
NELECT = 512.0

       N       E                     dE             d eps       ncg     rms          rms(c)
DAV:   7    -0.967025452735E+03    0.20311E-03   -0.21826E-03  4096   0.133E-01    0.512E-02
DAV:   8    -0.967025460413E+03   -0.76773E-05   -0.42414E-04  3520   0.449E-02
   1 F= -.96702546E+03 E0= -.96702546E+03  d E =-.635492E-37
the core state eigenenergies are
  89-  1s -16008.5060  2s  -2175.3864  2p  -1936.5844  3s   -334.8405  3p   -256.4917
       3d   -126.7487

       N       E                     dE             d eps       ncg     rms          rms(c)
DAV:  11    -0.109432146670E+04    0.38758E-03   -0.47266E-03  4528   0.172E-01    0.863E-02
DAV:  12    -0.109432149082E+04   -0.24125E-04   -0.37643E-04  3168   0.456E-02
   1 F= -.10943215E+04 E0= -.10943215E+04  d E =-.257328E-36
```

VASP's list of core levels for the supercell without the hole has it at -126.7487 eV. So the hole adds (-1094.321) − (-967.025) + (-126.749) + 0.720 = -253.325 eV to the level's depth.

| Site | Depth (eV) | Hole taken from | What it adds (eV) | Sum (eV) |
| --- | --- | --- | --- | --- |
| B1 | 180.438 | B1 | -198.808 | -18.370 |
| B2 | 180.075 | B2 | -198.757 | -18.682 |
| O1 | 516.788 | O1 | -643.594 | -126.805 |
| O2 | 516.675 | O1 | -643.594 | -126.919 |
| O3 | 517.893 | O3 | -643.735 | -125.842 |
| O4 | 516.416 | O4 | -643.585 | -127.168 |
| Sr1 | 129.693 | Sr1 | -253.325 | -123.632 |

### SnB4O7, a competing phase

Within 0.02 Å its space group is Pmn21, and its cell of 24 atoms has these vectors in Å, which fix x, y and z: a₁ = (0.0000, 0.0000, -4.2245); a₂ = (0.0000, -4.4375, 0.0000); a₃ = (-10.8301, 0.0000, 0.0000). Each atom's number in VASP's tables for this cell (a supercell has its own), its site and its fractional coordinates are:

(This output is printed above, under “NMR shieldings of Sr2SnB12O21, polymorph F1”.)

(This table is printed above, under “NMR shieldings of Sr2SnB12O21, polymorph F1”.)

The ground state in r²SCAN, on a 6×5×2 mesh, where the highest filled level is at 5.5182 and the lowest empty one at 9.6522 eV. Its core levels, by atom, are:

```
       N       E                     dE             d eps       ncg     rms          rms(c)
DAV:  13    -0.248997073800E+03    0.38017E-05   -0.25289E-06  3384   0.366E-02
   1 F= -.24899707E+03 E0= -.24899707E+03  d E =-.927355E-17

the core state eigenenergies are
   1-  1s   -176.1589
   2-  1s   -176.3855
   3-  1s   -176.3855
   4-  1s   -176.1589
   5-  1s   -176.1589
   6-  1s   -176.1589
   7-  1s   -176.3855
   8-  1s   -176.3855
   9-  1s   -512.8943
  10-  1s   -512.8943
  11-  1s   -513.7969
  12-  1s   -513.7969
  13-  1s   -513.7969
  14-  1s   -513.7969
  15-  1s   -512.9678
  16-  1s   -512.9678
  17-  1s   -512.9678
  18-  1s   -512.9678
  19-  1s   -512.5362
  20-  1s   -512.5362
  21-  1s   -512.5362
  22-  1s   -512.5362
  23-  1s -29114.4992  2s  -4411.1995  2p  -3965.0114  3s   -853.3943  3p   -706.3701
       3d   -480.1008  4s   -130.6491  4p    -85.7441
  24-  1s -29114.4992  2s  -4411.1995  2p  -3965.0114  3s   -853.3943  3p   -706.3701
       3d   -480.1008  4s   -130.6491  4p    -85.7441
```

The ground state in LAK, on a 6×5×2 mesh, where the highest filled level is at 5.6987 and the lowest empty one at 10.0532 eV. Its core levels, by atom, are:

```
       N       E                     dE             d eps       ncg     rms          rms(c)
DAV:  13    -0.123436608213E+03   -0.86487E-07   -0.22119E-06  3336   0.405E-02
   1 F= -.12343661E+03 E0= -.12343661E+03  d E =-.279267E-22

the core state eigenenergies are
   1-  1s   -175.9352
   2-  1s   -176.1649
   3-  1s   -176.1649
   4-  1s   -175.9352
   5-  1s   -175.9352
   6-  1s   -175.9352
   7-  1s   -176.1649
   8-  1s   -176.1649
   9-  1s   -513.4492
  10-  1s   -513.4492
  11-  1s   -514.3902
  12-  1s   -514.3902
  13-  1s   -514.3902
  14-  1s   -514.3902
  15-  1s   -513.5194
  16-  1s   -513.5194
  17-  1s   -513.5194
  18-  1s   -513.5194
  19-  1s   -513.0800
  20-  1s   -513.0800
  21-  1s   -513.0800
  22-  1s   -513.0800
  23-  1s -29136.4154  2s  -4423.2638  2p  -3978.1087  3s   -857.9717  3p   -711.0331
       3d   -485.2500  4s   -132.5632  4p    -87.5524
  24-  1s -29136.4154  2s  -4423.2638  2p  -3978.1087  3s   -857.9717  3p   -711.0331
       3d   -485.2500  4s   -132.5632  4p    -87.5524
```

A level's depth is the highest filled level less its own energy:

| Site | Shell | Depth in r²SCAN (eV) | Depth in LAK (eV) |
| --- | --- | --- | --- |
| B1 | 1s | 181.677 | 181.634 |
| B2 | 1s | 181.904 | 181.864 |
| O1 | 1s | 518.413 | 519.148 |
| O2 | 1s | 519.315 | 520.089 |
| O3 | 1s | 518.486 | 519.218 |
| O4 | 1s | 518.054 | 518.779 |
| Sn1 | 3d | 485.619 | 490.949 |

Its holes are made in a supercell of 96 atoms, in which a hole's images lie at least 8.9 Å away. The electron leaves the cell, whose charge a uniform background cancels.

The charge's images are screened by the electrons' permittivity, which r²SCAN gives, for independent particles and at zero frequency, as:

```
  frequency dependent      REAL DIELECTRIC FUNCTION (independent particle, no local field effects) density-density
     E(ev)        X           Y           Z
  ------------------------------------------------
    0.000000    3.825122    3.769145    3.710762
```

Only the diagonal is shown and used.

With it, Ewald's sum for a point charge in this supercell gives 0.577 eV, which the images have taken off the hole's energy and is added back.

A hole in B1's 1s shell, on a 2×2×2 mesh. The settings with the hole are below, and then the last cycles without it and with it.

```
ENCUT = 450
LREAL = Auto
NBANDS = 247
ISMEAR = 0
SIGMA = 0.03
METAGGA = R2SCAN
ICORELEVEL = 2
CLNT = 1
CLN = 1
CLL = 0
CLZ = 1
NELECT = 464.0

       N       E                     dE             d eps       ncg     rms          rms(c)
DAV:  10    -0.996392257840E+03   -0.29721E-04   -0.14602E-03  4152   0.114E-01    0.383E-02
DAV:  11    -0.996392257394E+03    0.44627E-06   -0.19916E-04  2352   0.413E-02
   1 F= -.99639226E+03 E0= -.99639226E+03  d E =-.932325E-15
the core state eigenenergies are
   1-  1s   -177.1180

       N       E                     dE             d eps       ncg     rms          rms(c)
DAV:  12    -0.101886550091E+04   -0.36194E-04   -0.24495E-03  4264   0.144E-01    0.835E-02
DAV:  13    -0.101886541434E+04    0.86572E-04   -0.87454E-04  4136   0.100E-01
   1 F= -.10188654E+04 E0= -.10188654E+04  d E =-.365033E-21
```

VASP's list of core levels for the supercell without the hole has it at -177.1180 eV. So the hole adds (-1018.865) − (-996.392) + (-177.118) + 0.577 = -199.014 eV to the level's depth.

A hole in B2's 1s shell, on a 2×2×2 mesh. The settings with the hole are below, and then the last cycles without it and with it.

```
ENCUT = 450
LREAL = Auto
NBANDS = 247
ISMEAR = 0
SIGMA = 0.03
METAGGA = R2SCAN
ICORELEVEL = 2
CLNT = 1
CLN = 1
CLL = 0
CLZ = 1
NELECT = 464.0

       N       E                     dE             d eps       ncg     rms          rms(c)
DAV:  10    -0.996392989021E+03   -0.26728E-04   -0.14344E-03  4152   0.114E-01    0.338E-02
DAV:  11    -0.996392990209E+03   -0.11879E-05   -0.18112E-04  2320   0.393E-02
   1 F= -.99639299E+03 E0= -.99639299E+03  d E =-.558934E-16
the core state eigenenergies are
   1-  1s   -177.3429

       N       E                     dE             d eps       ncg     rms          rms(c)
DAV:  13    -0.101867368100E+04    0.14875E-03   -0.11657E-03  4424   0.112E-01    0.315E-02
DAV:  14    -0.101867368049E+04    0.50971E-06   -0.15796E-04  2568   0.365E-02
   1 F= -.10186737E+04 E0= -.10186737E+04  d E =-.218575E-16
```

VASP's list of core levels for the supercell without the hole has it at -177.3429 eV. So the hole adds (-1018.674) − (-996.393) + (-177.343) + 0.577 = -199.047 eV to the level's depth.

A hole in O2's 1s shell, on a 2×2×2 mesh. The settings with the hole are below, and then the last cycles without it and with it.

```
ENCUT = 450
LREAL = Auto
NBANDS = 247
ISMEAR = 0
SIGMA = 0.03
METAGGA = R2SCAN
ICORELEVEL = 2
CLNT = 2
CLN = 1
CLL = 0
CLZ = 1
NELECT = 464.0

       N       E                     dE             d eps       ncg     rms          rms(c)
DAV:   9    -0.996421683041E+03    0.82757E-03   -0.45509E-03  4176   0.205E-01    0.430E-02
DAV:  10    -0.996421757957E+03   -0.74916E-04   -0.80867E-04  4024   0.749E-02
   1 F= -.99642176E+03 E0= -.99642176E+03  d E =-.137934E-15
the core state eigenenergies are
  33-  1s   -514.8512

       N       E                     dE             d eps       ncg     rms          rms(c)
DAV:  12    -0.112612815775E+04    0.26734E-03   -0.57804E-03  5456   0.227E-01    0.649E-02
DAV:  13    -0.112612817178E+04   -0.14021E-04   -0.38289E-04  3120   0.533E-02
   1 F= -.11261282E+04 E0= -.11261282E+04  d E =-.230087E-25
```

VASP's list of core levels for the supercell without the hole has it at -514.8512 eV. So the hole adds (-1126.128) − (-996.422) + (-514.851) + 0.577 = -643.981 eV to the level's depth.

A hole in O3's 1s shell, on a 2×2×2 mesh. The settings with the hole are below, and then the last cycles without it and with it.

```
ENCUT = 450
LREAL = Auto
NBANDS = 247
ISMEAR = 0
SIGMA = 0.03
METAGGA = R2SCAN
ICORELEVEL = 2
CLNT = 2
CLN = 1
CLL = 0
CLZ = 1
NELECT = 464.0

       N       E                     dE             d eps       ncg     rms          rms(c)
DAV:   9    -0.996427317996E+03    0.97990E-03   -0.41750E-03  4240   0.206E-01    0.534E-02
DAV:  10    -0.996427359994E+03   -0.41998E-04   -0.86216E-04  3768   0.788E-02
   1 F= -.99642736E+03 E0= -.99642736E+03  d E =-.143183E-17
the core state eigenenergies are
  33-  1s   -514.0187

       N       E                     dE             d eps       ncg     rms          rms(c)
DAV:  24    -0.112709207017E+04    0.17099E-03   -0.15176E-03  4840   0.114E-01    0.510E-02
DAV:  25    -0.112709206609E+04    0.40822E-05   -0.77506E-05  2368   0.248E-02
   1 F= -.11270921E+04 E0= -.11270921E+04  d E =-.936548E-22
```

VASP's list of core levels for the supercell without the hole has it at -514.0187 eV. So the hole adds (-1127.092) − (-996.427) + (-514.019) + 0.577 = -644.106 eV to the level's depth.

A hole in O4's 1s shell, on a 2×2×2 mesh. The settings with the hole are below, and then the last cycles without it and with it.

```
ENCUT = 450
LREAL = Auto
NBANDS = 247
ISMEAR = 0
SIGMA = 0.03
METAGGA = R2SCAN
ICORELEVEL = 2
CLNT = 2
CLN = 1
CLL = 0
CLZ = 1
NELECT = 464.0

       N       E                     dE             d eps       ncg     rms          rms(c)
DAV:   9    -0.996437526895E+03    0.96181E-03   -0.45736E-03  4296   0.216E-01    0.396E-02
DAV:  10    -0.996437587686E+03   -0.60791E-04   -0.77765E-04  3592   0.719E-02
   1 F= -.99643759E+03 E0= -.99643759E+03  d E =-.509477E-16
the core state eigenenergies are
  33-  1s   -513.5892

       N       E                     dE             d eps       ncg     rms          rms(c)
DAV:  15    -0.112735384976E+04   -0.40354E-03   -0.56223E-03  4192   0.188E-01    0.129E-01
DAV:  16    -0.112735376060E+04    0.89155E-04   -0.28188E-04  2592   0.866E-02
   1 F= -.11273538E+04 E0= -.11273538E+04  d E =-.180355E-18
```

VASP's list of core levels for the supercell without the hole has it at -513.5892 eV. So the hole adds (-1127.354) − (-996.438) + (-513.589) + 0.577 = -643.928 eV to the level's depth.

A hole in Sn1's 3d shell, on a 2×2×2 mesh. The settings with the hole are below, and then the last cycles without it and with it.

```
ENCUT = 450
LREAL = Auto
NBANDS = 252
ISMEAR = 0
SIGMA = 0.03
NELECT = 474.0
METAGGA = R2SCAN
ICORELEVEL = 2
CLNT = 3
CLN = 3
CLL = 2
CLZ = 1

       N       E                     dE             d eps       ncg     rms          rms(c)
DAV:  10    -0.996386871118E+03    0.14582E-03   -0.19607E-03  5444   0.202E-01    0.280E-02
DAV:  11    -0.996386896655E+03   -0.25536E-04   -0.25541E-04  3020   0.459E-02
   1 F= -.99638690E+03 E0= -.99638690E+03  d E =-.243630E-11
the core state eigenenergies are
  89-  1s -29115.4112  2s  -4412.1112  2p  -3965.9232  3s   -854.3059  3p   -707.2817
       3d   -481.0125  4s   -131.5602  4p    -86.6552

       N       E                     dE             d eps       ncg     rms          rms(c)
DAV:  10    -0.124874013992E+04   -0.28128E-04   -0.20995E-03  4424   0.123E-01    0.867E-02
DAV:  11    -0.124874007883E+04    0.61090E-04   -0.87572E-05  2292   0.797E-02
   1 F= -.12487401E+04 E0= -.12487401E+04  d E =-.145334E-24
```

VASP's list of core levels for the supercell without the hole has it at -481.0125 eV. So the hole adds (-1248.740) − (-996.387) + (-481.012) + 0.577 = -732.789 eV to the level's depth.

| Site | Depth (eV) | Hole taken from | What it adds (eV) | Sum (eV) |
| --- | --- | --- | --- | --- |
| B1 | 181.677 | B1 | -199.014 | -17.337 |
| B2 | 181.904 | B2 | -199.047 | -17.143 |
| O1 | 518.413 | O3 | -644.106 | -125.694 |
| O2 | 519.315 | O2 | -643.981 | -124.666 |
| O3 | 518.486 | O3 | -644.106 | -125.620 |
| O4 | 518.054 | O4 | -643.928 | -125.874 |
| Sn1 | 485.619 | Sn1 | -732.789 | -247.170 |

### Shifts

The mean of B's sums in SrB4O7, weighted by atoms, is -18.526 eV. So B1's line lies at -17.793 − (-18.526) = +0.73 eV from it. The column without the hole is the same difference of the depths alone, and the error bar is how much that changes in LAK.

| Element | Reference | Mean of its sums (eV) |
| --- | --- | --- |
| B | SrB4O7 | -18.526 |
| O | SrB4O7 | -126.615 |
| Sr | SrB4O7 | -123.632 |
| Sn | SnB4O7 | -247.170 |

| Line | Phase | Site | Atoms | Reference | Shift (eV) | That shell's level, without the hole (eV) | Own hole |
| --- | --- | --- | --- | --- | --- | --- | --- |
| B 1s | F1-1 | B1 | 1 | SrB4O7 | +0.73 ± 0.03 | +0.75 | no |
| B 1s | F1-1 | B2 | 1 | SrB4O7 | +0.89 ± 0.03 | +1.02 | no |
| B 1s | F1-1 | B3 | 1 | SrB4O7 | +0.68 ± 0.02 | +0.69 | yes |
| B 1s | F1-1 | B4 | 1 | SrB4O7 | +0.94 ± 0.03 | +1.00 | no |
| B 1s | F1-1 | B5 | 1 | SrB4O7 | +0.74 ± 0.02 | +0.75 | no |
| B 1s | F1-1 | B6 | 1 | SrB4O7 | +0.89 ± 0.03 | +1.02 | no |
| B 1s | F1-1 | B7 | 1 | SrB4O7 | +0.84 ± 0.03 | +0.89 | no |
| B 1s | F1-1 | B8 | 1 | SrB4O7 | +1.00 ± 0.04 | +1.13 | no |
| B 1s | F1-1 | B9 | 1 | SrB4O7 | +0.85 ± 0.03 | +0.91 | yes |
| B 1s | F1-1 | B10 | 1 | SrB4O7 | +1.01 ± 0.03 | +1.14 | yes |
| B 1s | F1-1 | B11 | 1 | SrB4O7 | +0.77 ± 0.03 | +0.83 | no |
| B 1s | F1-1 | B12 | 1 | SrB4O7 | +0.93 ± 0.03 | +1.06 | no |
| B 1s | SrB4O7 | B1 | 4 | SrB4O7 | +0.16 ± <0.01 | +0.18 | yes |
| B 1s | SrB4O7 | B2 | 4 | SrB4O7 | -0.16 ± <0.01 | -0.18 | yes |
| B 1s | SnB4O7 | B1 | 4 | SrB4O7 | +1.19 ± 0.04 | +1.42 | yes |
| B 1s | SnB4O7 | B2 | 4 | SrB4O7 | +1.38 ± 0.04 | +1.65 | yes |
| O 1s | F1-1 | O1 | 1 | SrB4O7 | +0.59 ± 0.02 | +0.63 | no |
| O 1s | F1-1 | O2 | 1 | SrB4O7 | +1.47 ± 0.05 | +1.65 | yes |
| O 1s | F1-1 | O3 | 1 | SrB4O7 | +0.48 ± 0.01 | +0.59 | yes |
| O 1s | F1-1 | O4 | 1 | SrB4O7 | +1.56 ± 0.06 | +1.74 | no |
| O 1s | F1-1 | O5 | 1 | SrB4O7 | +0.21 ± 0.03 | +0.21 | yes |
| O 1s | F1-1 | O6 | 1 | SrB4O7 | +0.63 ± 0.02 | +0.67 | yes |
| O 1s | F1-1 | O7 | 1 | SrB4O7 | +0.61 ± 0.02 | +0.65 | no |
| O 1s | F1-1 | O8 | 1 | SrB4O7 | +0.34 ± 0.02 | +0.45 | no |
| O 1s | F1-1 | O9 | 1 | SrB4O7 | +1.55 ± 0.05 | +1.72 | no |
| O 1s | F1-1 | O10 | 1 | SrB4O7 | +0.42 ± 0.01 | +0.53 | no |
| O 1s | F1-1 | O11 | 1 | SrB4O7 | +1.47 ± 0.05 | +1.64 | no |
| O 1s | F1-1 | O12 | 1 | SrB4O7 | +0.40 ± 0.01 | +0.57 | no |
| O 1s | F1-1 | O13 | 1 | SrB4O7 | +0.60 ± 0.02 | +0.64 | no |
| O 1s | F1-1 | O14 | 1 | SrB4O7 | +0.44 ± 0.01 | +0.61 | no |
| O 1s | F1-1 | O15 | 1 | SrB4O7 | +0.73 ± 0.01 | +1.11 | no |
| O 1s | F1-1 | O16 | 1 | SrB4O7 | +0.33 ± 0.01 | +0.44 | no |
| O 1s | F1-1 | O17 | 1 | SrB4O7 | +1.58 ± 0.05 | +1.75 | yes |
| O 1s | F1-1 | O18 | 1 | SrB4O7 | +1.57 ± 0.05 | +1.74 | no |
| O 1s | F1-1 | O19 | 1 | SrB4O7 | +0.33 ± 0.01 | +0.49 | yes |
| O 1s | F1-1 | O20 | 1 | SrB4O7 | +0.75 ± 0.01 | +1.13 | yes |
| O 1s | F1-1 | O21 | 1 | SrB4O7 | +0.44 ± 0.01 | +0.55 | no |
| O 1s | SrB4O7 | O1 | 4 | SrB4O7 | -0.19 ± 0.01 | -0.23 | yes |
| O 1s | SrB4O7 | O2 | 4 | SrB4O7 | -0.30 ± 0.01 | -0.34 | no |
| O 1s | SrB4O7 | O3 | 4 | SrB4O7 | +0.77 ± 0.02 | +0.87 | yes |
| O 1s | SrB4O7 | O4 | 2 | SrB4O7 | -0.55 ± 0.01 | -0.60 | yes |
| O 1s | SnB4O7 | O1 | 2 | SrB4O7 | +0.92 ± 0.02 | +1.39 | no |
| O 1s | SnB4O7 | O2 | 4 | SrB4O7 | +1.95 ± 0.06 | +2.30 | yes |
| O 1s | SnB4O7 | O3 | 4 | SrB4O7 | +0.99 ± 0.02 | +1.47 | yes |
| O 1s | SnB4O7 | O4 | 4 | SrB4O7 | +0.74 ± 0.01 | +1.04 | yes |
| Sr 3d | F1-1 | Sr1 | 1 | SrB4O7 | +0.89 ± 0.02 | +0.93 | yes |
| Sr 3d | F1-1 | Sr2 | 1 | SrB4O7 | +1.00 ± 0.02 | +1.05 | no |
| Sn 3d | F1-1 | Sn1 | 1 | SnB4O7 | -0.29 ± 0.01 | -0.36 | yes |

The spacing of two elements' lines needs no valence top, and no correction for images while both holes stay compact, so its change from a competing phase is the surer mark. Its error bar is how much the same change, taken from the depths alone, differs in LAK.

| Lines | Phase | Competing phase | Difference of the mean sums (eV) | The same in the competing phase (eV) | Change (eV) |
| --- | --- | --- | --- | --- | --- |
| O 1s − B 1s | F1-1 | SrB4O7 | -108.159 | -108.088 | -0.07 ± <0.01 |
| O 1s − B 1s | F1-1 | SnB4O7 | -108.159 | -108.191 | +0.03 ± 0.01 |
| Sr 3d − B 1s | F1-1 | SrB4O7 | -105.016 | -105.105 | +0.09 ± 0.01 |
| Sn 3d − B 1s | F1-1 | SnB4O7 | -229.786 | -229.930 | +0.14 ± <0.01 |
| Sr 3d − O 1s | F1-1 | SrB4O7 | 3.144 | 2.983 | +0.16 ± <0.01 |
| Sn 3d − O 1s | F1-1 | SnB4O7 | -121.627 | -121.739 | +0.11 ± <0.01 |

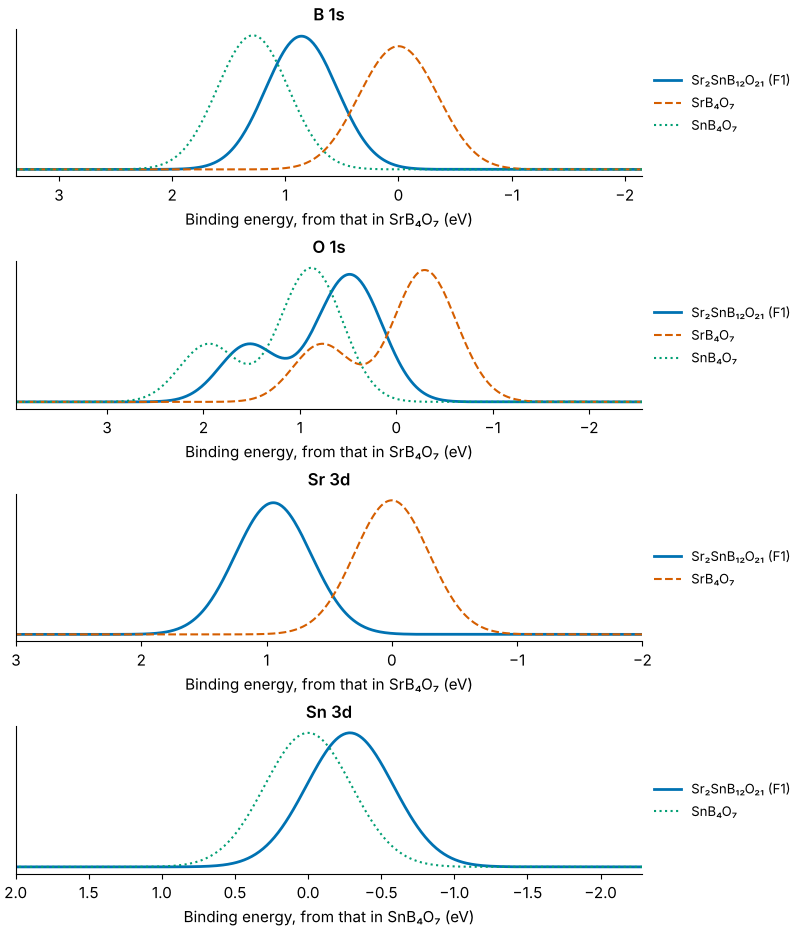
The core-level photoemission lines of Sr2SnB12O21 (F1) and of its competing phases, with a core hole, in r²SCAN. Each crystal's energies are counted from its own valence top, or Fermi level if it has no gap, so unless both are metals, an offset between two crystals' lines includes the difference between those zeros. Each panel's zero is the mean line of the phase that its axis names. Lines are drawn 0.7 eV wide, without spin–orbit partners or satellites.


Each is the whole time from the start to the converged result. Like runs can differ several times over from one machine to another.

```
```

## Valence photoemission of Sr2SnB12O21, polymorph F1

An X-ray ejects a valence electron from close to a nucleus, where its orbital is much as in the free atom. So the spectrum is the density of filled states, with each element's s, p, d and f parts weighted by that atomic shell's cross-section: I(E) = Σ (σ/s) × D(E), with s the share that is explained below. The weights fall at different rates as the photons harden, so two photon energies tell the orbitals apart.

The states are from r²SCAN, at a cutoff of 500 eV, on the structure that r²SCAN+rVV10 relaxed, and are repeated in LAK, a meta-GGA of another design, for an error bar. Their energies are Kohn–Sham levels, which put localised bands at too small a binding energy. Spin–orbit splitting, satellites, lifetimes and the angle of emission are left out. Spectra are broadened to 0.6 eV at half height.

A cross-section is for a whole electron, while D(E) counts only the part of each state that lies inside the atoms' spheres. So each cross-section is divided by the share of the free atom's orbital that lies inside the same sphere. That is rough where the share is small, as for a cation's empty outer shells.

Nothing bound by more than 34 eV is shown. That limit cuts through these bands, whose peaks may be missing or too low: Sr s in F1-1.

Ordering of polymorph F1: F1-1, P1, 36 atoms, standing for orderings with 100% of the polymorph's weight at 300 K.

For reference, SrB4O7 and SnB4O7 are relaxed in the same way and put through the same calculation. They made up the lowest mixture of competing phases at 0 K in the learned potential of the structure search. DFT may favour another mixture, so a sample that split could hold other phases, with other spectra.

The cross-sections are calculated for free atoms in their ground configurations, in the Hartree–Fock–Slater model, without relativity. For each electron of a shell l they are σ = (4π²αω/3)[l R(l − 1)² + (l + 1) R(l + 1)²]/(2l + 1), with R the radial dipole integral to the continuum. Each orbital is given the cross-section of the element's outermost shell of that kind. Where the filled s or p shell beneath is in the valence too, states within 6 eV of that deep band's peak are given the deep shell's cross-section instead. A d or f part with no such shell in the valence is mostly the neighbours' tails, and gets no weight.

| Shell | Level in the free atom (eV) | Barns per electron at 1.5 keV | Barns per electron at 6 keV | Radius set for the sphere (Å) | Share inside it |
| --- | --- | --- | --- | --- | --- |
| B 2s | -12.6 | 146 | 2.13 | 0.85 | 0.422 |
| B 2p | -6.7 | 2.68 | 0.00998 | 0.85 | 0.358 |
| O 2s | -29.2 | 934 | 18.3 | 0.85 | 0.85 |
| O 2p | -14.2 | 63.5 | 0.31 | 0.85 | 0.778 |
| Sr 5s | -5.0 | 171 | 10.7 | 1.45 | 0.14 |
| Sr 4s | -45.0 | 1970 | 124 | 1.45 | 0.99 |
| Sr 5p | -2.9 | 72.1 | 2.2 | 1.45 | 0.0359 |
| Sr 4p | -27.7 | 1700 | 52.2 | 1.45 | 0.968 |
| Sn 5s | -12.5 | 621 | 42.6 | 1.39 | 0.665 |
| Sn 4d | -34.4 | 3640 | 48 | 1.39 | 0.995 |
| Sr 4d | -4.0 | 280 | 2.1 | 1.45 | 0.616 |
| Sn 5p | -6.0 | 393 | 17.3 | 1.39 | 0.398 |

### Sr2SnB12O21, polymorph F1, ordering F1-1

In r²SCAN, on a 5×5×4 mesh, the highest filled level is at 5.0364 eV. The settings and the last cycles are below, and then, as a sample of VASP's projections, those of the highest filled band at the first k-point. The atoms are 12 B, 21 O, 2 Sr, 1 Sn, in that order.

```
ENCUT = 500
ISMEAR = 0
SIGMA = 0.03
METAGGA = R2SCAN
LORBIT = 1
RWIGS = 0.85 0.85 1.45 1.39

       N       E                     dE             d eps       ncg     rms          rms(c)
DAV:   6    -0.374158647100E+03    0.20575E-03   -0.87154E-04 24164   0.334E-01    0.103E-01
DAV:   7    -0.374158615425E+03    0.31675E-04   -0.13295E-04 13604   0.224E-01
   1 F= -.37415862E+03 E0= -.37415862E+03  d E =-.454255E-30

band    98 # energy    4.64615559 # occ.  2.00000000
ion      s     py     pz     px    dxy    dyz    dz2    dxz  x2-y2  fy3x2   fxyz   fyz2    fz3   fxz2   fzx2    fx3    tot
    1  0.000  0.000  0.000  0.000  0.000  0.000  0.000  0.000  0.000  0.000  0.000  0.000  0.000  0.000  0.000  0.000  0.001
    2  0.001  0.000  0.000  0.001  0.000  0.000  0.000  0.000  0.000  0.000  0.000  0.000  0.000  0.000  0.000  0.000  0.002
    3  0.000  0.000  0.001  0.000  0.000  0.000  0.000  0.000  0.000  0.000  0.000  0.000  0.000  0.000  0.000  0.000  0.002
    4  0.000  0.000  0.000  0.001  0.000  0.000  0.000  0.000  0.000  0.000  0.000  0.000  0.000  0.000  0.000  0.000  0.001
    5  0.000  0.000  0.000  0.000  0.000  0.000  0.000  0.000  0.000  0.000  0.000  0.000  0.000  0.000  0.000  0.000  0.001
    6  0.000  0.000  0.000  0.000  0.000  0.000  0.000  0.000  0.000  0.000  0.000  0.000  0.000  0.000  0.000  0.000  0.001
    7  0.000  0.000  0.000  0.000  0.000  0.000  0.000  0.000  0.001  0.000  0.000  0.000  0.000  0.000  0.000  0.000  0.002
    8  0.001  0.000  0.000  0.000  0.000  0.000  0.000  0.000  0.000  0.000  0.000  0.000  0.000  0.000  0.000  0.000  0.001
    9  0.001  0.000  0.000  0.000  0.000  0.000  0.001  0.000  0.000  0.000  0.000  0.000  0.000  0.000  0.000  0.000  0.003
   10  0.000  0.000  0.000  0.001  0.000  0.000  0.000  0.000  0.000  0.000  0.000  0.000  0.000  0.000  0.000  0.000  0.002
   11  0.000  0.000  0.001  0.000  0.000  0.000  0.000  0.000  0.000  0.000  0.000  0.000  0.000  0.000  0.000  0.000  0.001
   12  0.000  0.001  0.000  0.000  0.000  0.000  0.000  0.000  0.000  0.000  0.000  0.000  0.000  0.000  0.000  0.000  0.001
   13  0.000  0.002  0.002  0.002  0.000  0.000  0.000  0.000  0.000  0.000  0.000  0.000  0.000  0.000  0.000  0.000  0.006
   14  0.000  0.001  0.000  0.003  0.000  0.000  0.000  0.000  0.000  0.000  0.000  0.000  0.000  0.000  0.000  0.000  0.004
   15  0.002  0.038  0.007  0.010  0.000  0.000  0.000  0.000  0.000  0.000  0.000  0.000  0.000  0.000  0.000  0.000  0.057
   16  0.000  0.003  0.000  0.001  0.000  0.000  0.000  0.000  0.000  0.000  0.000  0.000  0.000  0.000  0.000  0.000  0.004
   17  0.000  0.000  0.006  0.000  0.000  0.000  0.000  0.000  0.000  0.000  0.000  0.000  0.000  0.000  0.000  0.000  0.006
   18  0.000  0.002  0.001  0.002  0.000  0.000  0.000  0.000  0.000  0.000  0.000  0.000  0.000  0.000  0.000  0.000  0.005
   19  0.000  0.000  0.004  0.001  0.000  0.000  0.000  0.000  0.000  0.000  0.000  0.000  0.000  0.000  0.000  0.000  0.005
   20  0.001  0.004  0.004  0.006  0.000  0.000  0.000  0.000  0.000  0.000  0.000  0.000  0.000  0.000  0.000  0.000  0.015
   21  0.001  0.015  0.000  0.009  0.000  0.000  0.000  0.000  0.000  0.000  0.000  0.000  0.000  0.000  0.000  0.000  0.025
   22  0.002  0.000  0.008  0.031  0.000  0.000  0.000  0.000  0.000  0.000  0.000  0.000  0.000  0.000  0.000  0.000  0.041
   23  0.003  0.015  0.000  0.000  0.000  0.000  0.000  0.000  0.000  0.000  0.000  0.000  0.000  0.000  0.000  0.000  0.019
   24  0.001  0.000  0.011  0.025  0.000  0.000  0.000  0.000  0.000  0.000  0.000  0.000  0.000  0.000  0.000  0.000  0.037
   25  0.001  0.014  0.003  0.001  0.000  0.000  0.000  0.000  0.000  0.000  0.000  0.000  0.000  0.000  0.000  0.000  0.018
   26  0.002  0.000  0.022  0.003  0.000  0.000  0.000  0.000  0.000  0.000  0.000  0.000  0.000  0.000  0.000  0.000  0.027
   27  0.003  0.002  0.056  0.007  0.000  0.000  0.000  0.000  0.000  0.000  0.000  0.000  0.000  0.000  0.000  0.000  0.067
   28  0.001  0.004  0.033  0.000  0.000  0.000  0.000  0.000  0.000  0.000  0.000  0.000  0.000  0.000  0.000  0.000  0.037
   29  0.001  0.000  0.003  0.000  0.000  0.000  0.000  0.000  0.000  0.000  0.000  0.000  0.000  0.000  0.000  0.000  0.003
   30  0.000  0.002  0.001  0.000  0.000  0.000  0.000  0.000  0.000  0.000  0.000  0.000  0.000  0.000  0.000  0.000  0.003
   31  0.001  0.002  0.019  0.003  0.000  0.000  0.000  0.000  0.000  0.000  0.000  0.000  0.000  0.000  0.000  0.000  0.025
   32  0.004  0.006  0.006  0.028  0.000  0.000  0.000  0.000  0.000  0.000  0.000  0.000  0.000  0.000  0.000  0.000  0.044
   33  0.003  0.007  0.003  0.004  0.000  0.000  0.000  0.000  0.000  0.000  0.000  0.000  0.000  0.000  0.000  0.000  0.017
   34  0.000  0.000  0.000  0.000  0.000  0.000  0.000  0.000  0.000  0.000  0.000  0.000  0.000  0.000  0.000  0.000  0.001
   35  0.000  0.000  0.000  0.000  0.000  0.000  0.000  0.000  0.000  0.000  0.000  0.000  0.000  0.000  0.000  0.000  0.001
   36  0.256  0.000  0.006  0.014  0.000  0.000  0.000  0.000  0.000  0.000  0.000  0.000  0.000  0.000  0.000  0.000  0.276
tot    0.287  0.119  0.197  0.150  0.002  0.001  0.002  0.002  0.002  0.000  0.000  0.000  0.001  0.000  0.000  0.000  0.765
```

In LAK, on a 5×5×4 mesh, the highest filled level is at 5.1727 eV. The settings and the last cycles are below, and then, as a sample of VASP's projections, those of the highest filled band at the first k-point. The atoms are 12 B, 21 O, 2 Sr, 1 Sn, in that order.

```
ENCUT = 500
ISMEAR = 0
SIGMA = 0.03
METAGGA = LAK
LORBIT = 1
RWIGS = 0.85 0.85 1.45 1.39

       N       E                     dE             d eps       ncg     rms          rms(c)
DAV:  27    -0.221018139665E+03    0.12085E-03   -0.47334E-04 22873   0.190E-01    0.279E-01
DAV:  28    -0.221018131643E+03    0.80219E-05   -0.18554E-05  8918   0.813E-02
   1 F= -.22101813E+03 E0= -.22101813E+03  d E =-.512171E-13

band    98 # energy    4.78210223 # occ.  2.00000000
ion      s     py     pz     px    dxy    dyz    dz2    dxz  x2-y2  fy3x2   fxyz   fyz2    fz3   fxz2   fzx2    fx3    tot
    1  0.000  0.000  0.000  0.000  0.000  0.000  0.000  0.000  0.000  0.000  0.000  0.000  0.000  0.000  0.000  0.000  0.001
    2  0.001  0.000  0.000  0.001  0.000  0.000  0.000  0.000  0.000  0.000  0.000  0.000  0.000  0.000  0.000  0.000  0.002
    3  0.000  0.000  0.001  0.000  0.000  0.000  0.000  0.000  0.000  0.000  0.000  0.000  0.000  0.000  0.000  0.000  0.002
    4  0.000  0.000  0.000  0.001  0.000  0.000  0.000  0.000  0.000  0.000  0.000  0.000  0.000  0.000  0.000  0.000  0.001
    5  0.000  0.000  0.000  0.000  0.000  0.000  0.000  0.000  0.000  0.000  0.000  0.000  0.000  0.000  0.000  0.000  0.001
    6  0.000  0.000  0.000  0.000  0.000  0.000  0.000  0.000  0.000  0.000  0.000  0.000  0.000  0.000  0.000  0.000  0.001
    7  0.000  0.000  0.000  0.000  0.000  0.000  0.000  0.000  0.001  0.000  0.000  0.000  0.000  0.000  0.000  0.000  0.002
    8  0.001  0.000  0.000  0.000  0.000  0.000  0.000  0.000  0.000  0.000  0.000  0.000  0.000  0.000  0.000  0.000  0.001
    9  0.001  0.000  0.000  0.000  0.000  0.000  0.001  0.000  0.000  0.000  0.000  0.000  0.000  0.000  0.000  0.000  0.003
   10  0.000  0.000  0.000  0.001  0.000  0.000  0.000  0.000  0.000  0.000  0.000  0.000  0.000  0.000  0.000  0.000  0.002
   11  0.000  0.000  0.001  0.000  0.000  0.000  0.000  0.000  0.000  0.000  0.000  0.000  0.000  0.000  0.000  0.000  0.001
   12  0.000  0.001  0.000  0.000  0.000  0.000  0.000  0.000  0.000  0.000  0.000  0.000  0.000  0.000  0.000  0.000  0.001
   13  0.000  0.002  0.002  0.002  0.000  0.000  0.000  0.000  0.000  0.000  0.000  0.000  0.000  0.000  0.000  0.000  0.006
   14  0.000  0.001  0.000  0.003  0.000  0.000  0.000  0.000  0.000  0.000  0.000  0.000  0.000  0.000  0.000  0.000  0.004
   15  0.002  0.037  0.007  0.010  0.000  0.000  0.000  0.000  0.000  0.000  0.000  0.000  0.000  0.000  0.000  0.000  0.056
   16  0.000  0.003  0.000  0.001  0.000  0.000  0.000  0.000  0.000  0.000  0.000  0.000  0.000  0.000  0.000  0.000  0.004
   17  0.000  0.000  0.005  0.000  0.000  0.000  0.000  0.000  0.000  0.000  0.000  0.000  0.000  0.000  0.000  0.000  0.005
   18  0.000  0.002  0.001  0.002  0.000  0.000  0.000  0.000  0.000  0.000  0.000  0.000  0.000  0.000  0.000  0.000  0.005
   19  0.000  0.000  0.004  0.001  0.000  0.000  0.000  0.000  0.000  0.000  0.000  0.000  0.000  0.000  0.000  0.000  0.005
   20  0.001  0.005  0.003  0.006  0.000  0.000  0.000  0.000  0.000  0.000  0.000  0.000  0.000  0.000  0.000  0.000  0.015
   21  0.001  0.014  0.000  0.009  0.000  0.000  0.000  0.000  0.000  0.000  0.000  0.000  0.000  0.000  0.000  0.000  0.024
   22  0.002  0.000  0.008  0.031  0.000  0.000  0.000  0.000  0.000  0.000  0.000  0.000  0.000  0.000  0.000  0.000  0.041
   23  0.003  0.014  0.000  0.000  0.000  0.000  0.000  0.000  0.000  0.000  0.000  0.000  0.000  0.000  0.000  0.000  0.018
   24  0.001  0.000  0.010  0.025  0.000  0.000  0.000  0.000  0.000  0.000  0.000  0.000  0.000  0.000  0.000  0.000  0.037
   25  0.001  0.014  0.002  0.001  0.000  0.000  0.000  0.000  0.000  0.000  0.000  0.000  0.000  0.000  0.000  0.000  0.017
   26  0.002  0.000  0.022  0.003  0.000  0.000  0.000  0.000  0.000  0.000  0.000  0.000  0.000  0.000  0.000  0.000  0.027
   27  0.002  0.002  0.055  0.007  0.000  0.000  0.000  0.000  0.000  0.000  0.000  0.000  0.000  0.000  0.000  0.000  0.066
   28  0.001  0.004  0.032  0.000  0.000  0.000  0.000  0.000  0.000  0.000  0.000  0.000  0.000  0.000  0.000  0.000  0.037
   29  0.001  0.000  0.003  0.000  0.000  0.000  0.000  0.000  0.000  0.000  0.000  0.000  0.000  0.000  0.000  0.000  0.003
   30  0.000  0.002  0.001  0.000  0.000  0.000  0.000  0.000  0.000  0.000  0.000  0.000  0.000  0.000  0.000  0.000  0.003
   31  0.001  0.002  0.020  0.003  0.000  0.000  0.000  0.000  0.000  0.000  0.000  0.000  0.000  0.000  0.000  0.000  0.025
   32  0.004  0.006  0.006  0.027  0.000  0.000  0.000  0.000  0.000  0.000  0.000  0.000  0.000  0.000  0.000  0.000  0.043
   33  0.003  0.007  0.003  0.004  0.000  0.000  0.000  0.000  0.000  0.000  0.000  0.000  0.000  0.000  0.000  0.000  0.017
   34  0.000  0.000  0.000  0.000  0.000  0.000  0.000  0.000  0.000  0.000  0.000  0.000  0.000  0.000  0.000  0.000  0.001
   35  0.000  0.000  0.000  0.000  0.000  0.000  0.000  0.000  0.000  0.000  0.000  0.000  0.000  0.000  0.000  0.000  0.001
   36  0.265  0.000  0.006  0.014  0.000  0.000  0.000  0.000  0.000  0.000  0.000  0.000  0.000  0.000  0.000  0.000  0.286
tot    0.295  0.115  0.194  0.148  0.002  0.001  0.002  0.002  0.002  0.000  0.000  0.000  0.001  0.000  0.000  0.000  0.765
```

The filled states of r²SCAN, per eV and atom, summed from VASP's projections with a Gaussian of standard deviation 0.15 eV, and the two spectra in barns per eV and atom, are below. Rows with next to no filled states are left out.

| Binding energy (eV) | B s | B p | B d | O s | O p | Sr s | Sr p | Sn s | Sn d | At 1.5 keV | At 6 keV |
| --- | --- | --- | --- | --- | --- | --- | --- | --- | --- | --- | --- |
| -0.4 | 0.000 | 0.000 | 0.000 | 0.000 | 0.001 | 0.000 | 0.000 | 0.000 | 0.000 | 4.48 | 0.258 |
| -0.2 | 0.000 | 0.000 | 0.000 | 0.000 | 0.012 | 0.000 | 0.000 | 0.007 | 0.000 | 14.2 | 0.817 |
| 0.0 | 0.000 | 0.001 | 0.001 | 0.001 | 0.051 | 0.000 | 0.000 | 0.030 | 0.000 | 25.2 | 1.44 |
| 0.2 | 0.000 | 0.001 | 0.001 | 0.001 | 0.050 | 0.000 | 0.000 | 0.029 | 0.000 | 25.2 | 1.44 |
| 0.4 | 0.000 | 0.000 | 0.000 | 0.000 | 0.013 | 0.000 | 0.000 | 0.008 | 0.000 | 14.7 | 0.828 |
| 0.6 | 0.000 | 0.000 | 0.000 | 0.000 | 0.002 | 0.000 | 0.000 | 0.001 | 0.000 | 6.78 | 0.294 |
| 0.8 | 0.000 | 0.000 | 0.000 | 0.000 | 0.027 | 0.000 | 0.000 | 0.000 | 0.000 | 8.81 | 0.136 |
| 1.0 | 0.000 | 0.002 | 0.002 | 0.001 | 0.169 | 0.000 | 0.000 | 0.001 | 0.000 | 19.9 | 0.218 |
| 1.2 | 0.001 | 0.005 | 0.004 | 0.002 | 0.363 | 0.000 | 0.001 | 0.001 | 0.000 | 33.6 | 0.367 |
| 1.4 | 0.001 | 0.006 | 0.006 | 0.002 | 0.428 | 0.000 | 0.001 | 0.002 | 0.000 | 42.9 | 0.482 |
| 1.6 | 0.002 | 0.008 | 0.008 | 0.003 | 0.421 | 0.000 | 0.001 | 0.002 | 0.000 | 47.3 | 0.548 |
| 1.8 | 0.002 | 0.010 | 0.009 | 0.004 | 0.428 | 0.000 | 0.002 | 0.002 | 0.000 | 50.8 | 0.606 |
| 2.0 | 0.002 | 0.014 | 0.010 | 0.005 | 0.464 | 0.000 | 0.002 | 0.002 | 0.001 | 55.1 | 0.675 |
| 2.2 | 0.003 | 0.017 | 0.010 | 0.007 | 0.490 | 0.000 | 0.002 | 0.002 | 0.001 | 59.1 | 0.743 |
| 2.4 | 0.004 | 0.018 | 0.010 | 0.008 | 0.494 | 0.000 | 0.002 | 0.002 | 0.001 | 60.3 | 0.788 |
| 2.6 | 0.004 | 0.018 | 0.009 | 0.009 | 0.449 | 0.000 | 0.002 | 0.003 | 0.001 | 57.1 | 0.786 |
| 2.8 | 0.003 | 0.017 | 0.007 | 0.008 | 0.352 | 0.000 | 0.002 | 0.003 | 0.000 | 50.5 | 0.732 |
| 3.0 | 0.002 | 0.015 | 0.006 | 0.007 | 0.283 | 0.000 | 0.002 | 0.002 | 0.000 | 44.3 | 0.669 |
| 3.2 | 0.002 | 0.015 | 0.005 | 0.007 | 0.258 | 0.000 | 0.002 | 0.002 | 0.000 | 40.7 | 0.638 |
| 3.4 | 0.002 | 0.015 | 0.005 | 0.007 | 0.244 | 0.000 | 0.002 | 0.002 | 0.000 | 39.2 | 0.634 |
| 3.6 | 0.002 | 0.015 | 0.005 | 0.007 | 0.228 | 0.000 | 0.002 | 0.002 | 0.000 | 38.7 | 0.643 |
| 3.8 | 0.003 | 0.016 | 0.005 | 0.007 | 0.234 | 0.001 | 0.002 | 0.002 | 0.000 | 38.6 | 0.654 |
| 4.0 | 0.004 | 0.017 | 0.005 | 0.008 | 0.234 | 0.001 | 0.002 | 0.002 | 0.000 | 37.1 | 0.636 |
| 4.2 | 0.004 | 0.014 | 0.004 | 0.007 | 0.184 | 0.001 | 0.001 | 0.001 | 0.000 | 33.1 | 0.576 |
| 4.4 | 0.003 | 0.012 | 0.003 | 0.007 | 0.149 | 0.001 | 0.001 | 0.001 | 0.000 | 28.8 | 0.51 |
| 4.6 | 0.003 | 0.013 | 0.003 | 0.007 | 0.132 | 0.001 | 0.001 | 0.001 | 0.000 | 26.2 | 0.475 |
| 4.8 | 0.002 | 0.014 | 0.003 | 0.007 | 0.131 | 0.000 | 0.001 | 0.002 | 0.000 | 24.4 | 0.455 |
| 5.0 | 0.002 | 0.013 | 0.002 | 0.006 | 0.110 | 0.000 | 0.001 | 0.001 | 0.000 | 22 | 0.423 |
| 5.2 | 0.002 | 0.014 | 0.002 | 0.004 | 0.084 | 0.000 | 0.001 | 0.002 | 0.000 | 20.9 | 0.422 |
| 5.4 | 0.003 | 0.028 | 0.003 | 0.004 | 0.133 | 0.000 | 0.000 | 0.004 | 0.000 | 24.4 | 0.494 |
| 5.6 | 0.005 | 0.050 | 0.005 | 0.005 | 0.215 | 0.000 | 0.001 | 0.005 | 0.000 | 29.8 | 0.575 |
| 5.8 | 0.005 | 0.060 | 0.005 | 0.005 | 0.244 | 0.000 | 0.001 | 0.004 | 0.000 | 31.9 | 0.586 |
| 6.0 | 0.004 | 0.051 | 0.004 | 0.004 | 0.200 | 0.000 | 0.001 | 0.003 | 0.000 | 29.9 | 0.549 |
| 6.2 | 0.004 | 0.044 | 0.003 | 0.004 | 0.167 | 0.000 | 0.001 | 0.004 | 0.000 | 27.7 | 0.546 |
| 6.4 | 0.004 | 0.046 | 0.003 | 0.004 | 0.170 | 0.000 | 0.001 | 0.005 | 0.000 | 27.8 | 0.609 |
| 6.6 | 0.005 | 0.048 | 0.003 | 0.004 | 0.177 | 0.000 | 0.001 | 0.007 | 0.000 | 28.8 | 0.675 |
| 6.8 | 0.004 | 0.046 | 0.003 | 0.004 | 0.171 | 0.000 | 0.001 | 0.007 | 0.000 | 28.4 | 0.669 |
| 7.0 | 0.004 | 0.041 | 0.002 | 0.004 | 0.146 | 0.000 | 0.001 | 0.005 | 0.000 | 26.9 | 0.596 |
| 7.2 | 0.005 | 0.047 | 0.002 | 0.004 | 0.161 | 0.000 | 0.001 | 0.004 | 0.000 | 26.3 | 0.518 |
| 7.4 | 0.006 | 0.051 | 0.002 | 0.004 | 0.174 | 0.000 | 0.001 | 0.003 | 0.000 | 26.6 | 0.466 |
| 7.6 | 0.008 | 0.048 | 0.002 | 0.005 | 0.166 | 0.000 | 0.001 | 0.002 | 0.000 | 27.2 | 0.436 |
| 7.8 | 0.010 | 0.048 | 0.002 | 0.006 | 0.171 | 0.000 | 0.001 | 0.001 | 0.000 | 28.5 | 0.437 |
| 8.0 | 0.013 | 0.049 | 0.002 | 0.007 | 0.180 | 0.000 | 0.001 | 0.002 | 0.000 | 30.3 | 0.465 |
| 8.2 | 0.016 | 0.047 | 0.002 | 0.007 | 0.179 | 0.000 | 0.001 | 0.002 | 0.000 | 30.9 | 0.485 |
| 8.4 | 0.016 | 0.039 | 0.002 | 0.007 | 0.153 | 0.000 | 0.001 | 0.002 | 0.000 | 29.6 | 0.469 |
| 8.6 | 0.017 | 0.030 | 0.001 | 0.007 | 0.125 | 0.000 | 0.000 | 0.001 | 0.000 | 27.7 | 0.435 |
| 8.8 | 0.021 | 0.024 | 0.001 | 0.007 | 0.114 | 0.000 | 0.000 | 0.001 | 0.000 | 26.4 | 0.405 |
| 9.0 | 0.022 | 0.019 | 0.001 | 0.007 | 0.101 | 0.000 | 0.000 | 0.001 | 0.000 | 25.8 | 0.384 |
| 9.2 | 0.024 | 0.016 | 0.001 | 0.007 | 0.096 | 0.000 | 0.001 | 0.000 | 0.000 | 25.8 | 0.373 |
| 9.4 | 0.028 | 0.015 | 0.001 | 0.006 | 0.098 | 0.000 | 0.000 | 0.000 | 0.000 | 26.3 | 0.37 |
| 9.6 | 0.031 | 0.015 | 0.001 | 0.006 | 0.101 | 0.000 | 0.000 | 0.000 | 0.000 | 26.5 | 0.365 |
| 9.8 | 0.033 | 0.013 | 0.001 | 0.005 | 0.099 | 0.000 | 0.000 | 0.000 | 0.000 | 26 | 0.352 |
| 10.0 | 0.032 | 0.011 | 0.001 | 0.004 | 0.089 | 0.000 | 0.000 | 0.000 | 0.000 | 25.5 | 0.34 |
| 10.2 | 0.037 | 0.010 | 0.001 | 0.004 | 0.095 | 0.000 | 0.000 | 0.000 | 0.000 | 25.7 | 0.339 |
| 10.4 | 0.042 | 0.009 | 0.000 | 0.004 | 0.102 | 0.000 | 0.000 | 0.000 | 0.000 | 24.6 | 0.322 |
| 10.6 | 0.036 | 0.006 | 0.000 | 0.002 | 0.083 | 0.000 | 0.000 | 0.000 | 0.000 | 19.2 | 0.25 |
| 10.8 | 0.013 | 0.002 | 0.000 | 0.001 | 0.030 | 0.000 | 0.000 | 0.000 | 0.000 | 10.6 | 0.138 |
| 11.0 | 0.001 | 0.000 | 0.000 | 0.000 | 0.003 | 0.000 | 0.000 | 0.000 | 0.000 | 3.77 | 0.0489 |
| 14.8 | 0.000 | 0.000 | 0.000 | 0.000 | 0.000 | 0.000 | 0.007 | 0.000 | 0.000 | 122 | 3.73 |
| 15.0 | 0.000 | 0.000 | 0.000 | 0.002 | 0.001 | 0.000 | 0.126 | 0.000 | 0.000 | 390 | 11.9 |
| 15.2 | 0.001 | 0.001 | 0.000 | 0.008 | 0.004 | 0.000 | 0.546 | 0.000 | 0.000 | 713 | 21.8 |
| 15.4 | 0.001 | 0.001 | 0.000 | 0.008 | 0.005 | 0.000 | 0.612 | 0.000 | 0.000 | 747 | 22.8 |
| 15.6 | 0.000 | 0.000 | 0.000 | 0.002 | 0.001 | 0.000 | 0.179 | 0.000 | 0.000 | 449 | 13.7 |
| 15.8 | 0.000 | 0.000 | 0.000 | 0.000 | 0.000 | 0.000 | 0.012 | 0.000 | 0.000 | 154 | 4.71 |
| 19.0 | 0.000 | 0.001 | 0.000 | 0.013 | 0.000 | 0.000 | 0.000 | 0.000 | 0.000 | 72.1 | 1.37 |
| 19.2 | 0.001 | 0.012 | 0.002 | 0.124 | 0.002 | 0.000 | 0.000 | 0.000 | 0.003 | 212 | 4.02 |
| 19.4 | 0.002 | 0.034 | 0.005 | 0.361 | 0.005 | 0.000 | 0.001 | 0.000 | 0.013 | 410 | 7.72 |
| 19.6 | 0.003 | 0.047 | 0.007 | 0.504 | 0.006 | 0.000 | 0.003 | 0.000 | 0.026 | 554 | 10.4 |
| 19.8 | 0.004 | 0.045 | 0.007 | 0.487 | 0.006 | 0.000 | 0.004 | 0.000 | 0.027 | 571 | 10.5 |
| 20.0 | 0.004 | 0.025 | 0.004 | 0.284 | 0.003 | 0.000 | 0.003 | 0.000 | 0.020 | 581 | 10 |
| 20.2 | 0.007 | 0.016 | 0.003 | 0.216 | 0.003 | 0.000 | 0.001 | 0.000 | 0.078 | 854 | 13.1 |
| 20.4 | 0.011 | 0.016 | 0.002 | 0.231 | 0.004 | 0.000 | 0.001 | 0.000 | 0.359 | 1350 | 19.4 |
| 20.6 | 0.013 | 0.013 | 0.002 | 0.216 | 0.004 | 0.000 | 0.001 | 0.000 | 0.523 | 1520 | 21.6 |
| 20.8 | 0.015 | 0.012 | 0.002 | 0.208 | 0.004 | 0.000 | 0.001 | 0.000 | 0.218 | 1130 | 16.3 |
| 21.0 | 0.014 | 0.009 | 0.001 | 0.173 | 0.003 | 0.000 | 0.001 | 0.000 | 0.052 | 607 | 9.25 |
| 21.2 | 0.013 | 0.007 | 0.001 | 0.142 | 0.003 | 0.000 | 0.001 | 0.000 | 0.020 | 320 | 5.33 |
| 21.4 | 0.014 | 0.006 | 0.001 | 0.142 | 0.003 | 0.000 | 0.001 | 0.000 | 0.010 | 224 | 4.01 |
| 21.6 | 0.018 | 0.006 | 0.001 | 0.158 | 0.003 | 0.000 | 0.001 | 0.000 | 0.006 | 192 | 3.57 |
| 21.8 | 0.016 | 0.004 | 0.001 | 0.135 | 0.003 | 0.000 | 0.001 | 0.000 | 0.004 | 162 | 3.05 |
| 22.0 | 0.012 | 0.003 | 0.000 | 0.093 | 0.002 | 0.000 | 0.000 | 0.000 | 0.002 | 126 | 2.4 |
| 22.2 | 0.010 | 0.002 | 0.000 | 0.073 | 0.002 | 0.000 | 0.000 | 0.000 | 0.001 | 103 | 1.97 |
| 22.4 | 0.011 | 0.002 | 0.000 | 0.080 | 0.002 | 0.000 | 0.000 | 0.000 | 0.000 | 99.9 | 1.93 |
| 22.6 | 0.014 | 0.002 | 0.000 | 0.096 | 0.002 | 0.000 | 0.000 | 0.000 | 0.000 | 106 | 2.05 |
| 22.8 | 0.015 | 0.001 | 0.000 | 0.097 | 0.002 | 0.000 | 0.000 | 0.000 | 0.000 | 104 | 2.01 |
| 23.0 | 0.013 | 0.001 | 0.000 | 0.082 | 0.001 | 0.000 | 0.000 | 0.000 | 0.000 | 85.6 | 1.66 |
| 23.2 | 0.008 | 0.000 | 0.000 | 0.045 | 0.001 | 0.000 | 0.000 | 0.000 | 0.000 | 54 | 1.05 |
| 23.4 | 0.002 | 0.000 | 0.000 | 0.010 | 0.000 | 0.000 | 0.000 | 0.000 | 0.000 | 23.7 | 0.46 |
| 23.6 | 0.000 | 0.000 | 0.000 | 0.001 | 0.000 | 0.000 | 0.000 | 0.000 | 0.000 | 6.67 | 0.13 |
| 33.4 | 0.000 | 0.000 | 0.000 | 0.000 | 0.000 | 0.001 | 0.000 | 0.000 | 0.000 | 34.8 | 2.19 |
| 33.6 | 0.000 | 0.000 | 0.000 | 0.000 | 0.000 | 0.024 | 0.000 | 0.000 | 0.000 | 133 | 8.32 |
| 33.8 | 0.000 | 0.000 | 0.000 | 0.000 | 0.000 | 0.169 | 0.000 | 0.000 | 0.000 | 294 | 18.4 |
| 34.0 | 0.000 | 0.000 | 0.000 | 0.000 | 0.000 | 0.246 | 0.000 | 0.000 | 0.000 | 404 | 25.3 |

The peaks at 1.5 keV are below. A peak's place in LAK is the energy that has the same share of the electrons above it.

| Phase | Binding energy (eV) | In LAK (eV) | Height (b/eV per atom) | Made of |
| --- | --- | --- | --- | --- |
| F1-1 | 0.1 ± <0.1 | 0.1 | 27 | Sn s 77%, O p 12% |
| F1-1 | 2.4 ± <0.1 | 2.4 | 60.3 | O p 64%, O s 14% |
| F1-1 | 5.8 ± <0.1 | 5.8 | 31.9 | O p 55%, O s 17%, Sn s 13% |
| F1-1 | 8.2 ± 0.1 | 8.1 | 30.9 | O p 45%, O s 25%, B s 16% |
| F1-1 | 15.3 ± 0.1 | 15.4 | 782 | Sr p 99% |
| F1-1 | 19.7 ± 0.4 | 20.1 | 577 | O s 83%, Sn d 16% |
| F1-1 | 20.6 ± 0.2 | 20.8 | 1520 | Sn d 84%, O s 16% |
| F1-1 | 22.7 ± 0.2 | 22.5 | 107 | O s 94% |

### SrB4O7, a competing phase

In r²SCAN, on a 7×6×3 mesh, the highest filled level is at 4.2482 eV. The settings and the last cycles are below, and then, as a sample of VASP's projections, those of the highest filled band at the first k-point. The atoms are 8 B, 14 O, 2 Sr, in that order.

```
ENCUT = 500
ISMEAR = 0
SIGMA = 0.03
METAGGA = R2SCAN
LORBIT = 1
RWIGS = 0.85 0.85 1.45

       N       E                     dE             d eps       ncg     rms          rms(c)
DAV:   6    -0.250052187441E+03   -0.41492E-04   -0.25181E-04  7680   0.953E-02    0.988E-02
DAV:   7    -0.250052195089E+03   -0.76475E-05   -0.16226E-05  4112   0.299E-02
   1 F= -.25005220E+03 E0= -.25005220E+03  d E =-.764252E-16

band    64 # energy    3.88644709 # occ.  2.00000000
ion      s     py     pz     px    dxy    dyz    dz2    dxz  x2-y2  fy3x2   fxyz   fyz2    fz3   fxz2   fzx2    fx3    tot
    1  0.000  0.000  0.001  0.001  0.000  0.000  0.001  0.000  0.000  0.000  0.000  0.000  0.000  0.000  0.000  0.000  0.003
    2  0.000  0.000  0.001  0.001  0.000  0.000  0.001  0.000  0.000  0.000  0.000  0.000  0.000  0.000  0.000  0.000  0.003
    3  0.000  0.000  0.000  0.000  0.000  0.000  0.002  0.001  0.000  0.000  0.000  0.000  0.000  0.000  0.000  0.000  0.005
    4  0.000  0.000  0.000  0.000  0.000  0.000  0.002  0.001  0.000  0.000  0.000  0.000  0.000  0.000  0.000  0.000  0.005
    5  0.000  0.000  0.000  0.000  0.000  0.000  0.002  0.001  0.000  0.000  0.000  0.000  0.000  0.000  0.000  0.000  0.005
    6  0.000  0.000  0.000  0.000  0.000  0.000  0.002  0.001  0.000  0.000  0.000  0.000  0.000  0.000  0.000  0.000  0.005
    7  0.000  0.000  0.001  0.001  0.000  0.000  0.001  0.000  0.000  0.000  0.000  0.000  0.000  0.000  0.000  0.000  0.003
    8  0.000  0.000  0.001  0.001  0.000  0.000  0.001  0.000  0.000  0.000  0.000  0.000  0.000  0.000  0.000  0.000  0.003
    9  0.000  0.005  0.000  0.000  0.000  0.000  0.000  0.000  0.000  0.000  0.000  0.000  0.000  0.000  0.000  0.000  0.005
   10  0.000  0.018  0.040  0.000  0.000  0.000  0.000  0.000  0.000  0.000  0.000  0.000  0.000  0.000  0.000  0.000  0.059
   11  0.000  0.018  0.040  0.000  0.000  0.000  0.000  0.000  0.000  0.000  0.000  0.000  0.000  0.000  0.000  0.000  0.059
   12  0.000  0.018  0.040  0.000  0.000  0.000  0.000  0.000  0.000  0.000  0.000  0.000  0.000  0.000  0.000  0.000  0.059
   13  0.000  0.002  0.014  0.000  0.000  0.000  0.000  0.000  0.000  0.000  0.000  0.000  0.000  0.000  0.000  0.000  0.017
   14  0.000  0.002  0.014  0.000  0.000  0.000  0.000  0.000  0.000  0.000  0.000  0.000  0.000  0.000  0.000  0.000  0.017
   15  0.000  0.002  0.014  0.000  0.000  0.000  0.000  0.000  0.000  0.000  0.000  0.000  0.000  0.000  0.000  0.000  0.017
   16  0.000  0.002  0.014  0.000  0.000  0.000  0.000  0.000  0.000  0.000  0.000  0.000  0.000  0.000  0.000  0.000  0.017
   17  0.000  0.005  0.000  0.000  0.000  0.000  0.000  0.000  0.000  0.000  0.000  0.000  0.000  0.000  0.000  0.000  0.005
   18  0.000  0.005  0.000  0.000  0.000  0.000  0.000  0.000  0.000  0.000  0.000  0.000  0.000  0.000  0.000  0.000  0.005
   19  0.000  0.063  0.138  0.000  0.000  0.000  0.000  0.000  0.000  0.000  0.000  0.000  0.000  0.000  0.000  0.000  0.201
   20  0.000  0.063  0.138  0.000  0.000  0.000  0.000  0.000  0.000  0.000  0.000  0.000  0.000  0.000  0.000  0.000  0.201
   21  0.000  0.018  0.040  0.000  0.000  0.000  0.000  0.000  0.000  0.000  0.000  0.000  0.000  0.000  0.000  0.000  0.059
   22  0.000  0.005  0.000  0.000  0.000  0.000  0.000  0.000  0.000  0.000  0.000  0.000  0.000  0.000  0.000  0.000  0.005
   23  0.000  0.000  0.001  0.000  0.000  0.000  0.000  0.000  0.000  0.000  0.000  0.000  0.000  0.000  0.000  0.000  0.002
   24  0.000  0.000  0.001  0.000  0.000  0.000  0.000  0.000  0.000  0.000  0.000  0.000  0.000  0.000  0.000  0.000  0.002
tot    0.003  0.227  0.500  0.008  0.004  0.001  0.010  0.004  0.001  0.001  0.000  0.001  0.000  0.001  0.001  0.000  0.762
```

In LAK, on a 7×6×3 mesh, the highest filled level is at 4.3502 eV. The settings and the last cycles are below, and then, as a sample of VASP's projections, those of the highest filled band at the first k-point. The atoms are 8 B, 14 O, 2 Sr, in that order.

```
ENCUT = 500
ISMEAR = 0
SIGMA = 0.03
METAGGA = LAK
LORBIT = 1
RWIGS = 0.85 0.85 1.45

       N       E                     dE             d eps       ncg     rms          rms(c)
DAV:  22    -0.159683532048E+03   -0.24717E-04   -0.18616E-04  6312   0.813E-02    0.286E-01
DAV:  23    -0.159683532209E+03   -0.16130E-06   -0.50519E-06  3504   0.182E-02
   1 F= -.15968353E+03 E0= -.15968353E+03  d E =-.596260E-36

band    64 # energy    3.99596586 # occ.  2.00000000
ion      s     py     pz     px    dxy    dyz    dz2    dxz  x2-y2  fy3x2   fxyz   fyz2    fz3   fxz2   fzx2    fx3    tot
    1  0.000  0.000  0.001  0.001  0.000  0.000  0.001  0.000  0.000  0.000  0.000  0.000  0.000  0.000  0.000  0.000  0.003
    2  0.000  0.000  0.001  0.001  0.000  0.000  0.001  0.000  0.000  0.000  0.000  0.000  0.000  0.000  0.000  0.000  0.003
    3  0.000  0.000  0.000  0.000  0.000  0.000  0.002  0.001  0.000  0.000  0.000  0.000  0.000  0.000  0.000  0.000  0.005
    4  0.000  0.000  0.000  0.000  0.000  0.000  0.002  0.001  0.000  0.000  0.000  0.000  0.000  0.000  0.000  0.000  0.005
    5  0.000  0.000  0.000  0.000  0.000  0.000  0.002  0.001  0.000  0.000  0.000  0.000  0.000  0.000  0.000  0.000  0.005
    6  0.000  0.000  0.000  0.000  0.000  0.000  0.002  0.001  0.000  0.000  0.000  0.000  0.000  0.000  0.000  0.000  0.005
    7  0.000  0.000  0.001  0.001  0.000  0.000  0.001  0.000  0.000  0.000  0.000  0.000  0.000  0.000  0.000  0.000  0.003
    8  0.000  0.000  0.001  0.001  0.000  0.000  0.001  0.000  0.000  0.000  0.000  0.000  0.000  0.000  0.000  0.000  0.003
    9  0.000  0.005  0.000  0.000  0.000  0.000  0.000  0.000  0.000  0.000  0.000  0.000  0.000  0.000  0.000  0.000  0.005
   10  0.000  0.019  0.039  0.000  0.000  0.000  0.000  0.000  0.000  0.000  0.000  0.000  0.000  0.000  0.000  0.000  0.058
   11  0.000  0.019  0.039  0.000  0.000  0.000  0.000  0.000  0.000  0.000  0.000  0.000  0.000  0.000  0.000  0.000  0.058
   12  0.000  0.019  0.039  0.000  0.000  0.000  0.000  0.000  0.000  0.000  0.000  0.000  0.000  0.000  0.000  0.000  0.058
   13  0.000  0.002  0.013  0.000  0.000  0.000  0.000  0.000  0.000  0.000  0.000  0.000  0.000  0.000  0.000  0.000  0.016
   14  0.000  0.002  0.013  0.000  0.000  0.000  0.000  0.000  0.000  0.000  0.000  0.000  0.000  0.000  0.000  0.000  0.016
   15  0.000  0.002  0.013  0.000  0.000  0.000  0.000  0.000  0.000  0.000  0.000  0.000  0.000  0.000  0.000  0.000  0.016
   16  0.000  0.002  0.013  0.000  0.000  0.000  0.000  0.000  0.000  0.000  0.000  0.000  0.000  0.000  0.000  0.000  0.016
   17  0.000  0.005  0.000  0.000  0.000  0.000  0.000  0.000  0.000  0.000  0.000  0.000  0.000  0.000  0.000  0.000  0.005
   18  0.000  0.005  0.000  0.000  0.000  0.000  0.000  0.000  0.000  0.000  0.000  0.000  0.000  0.000  0.000  0.000  0.005
   19  0.000  0.064  0.140  0.000  0.000  0.000  0.000  0.000  0.000  0.000  0.000  0.000  0.000  0.000  0.000  0.000  0.204
   20  0.000  0.064  0.140  0.000  0.000  0.000  0.000  0.000  0.000  0.000  0.000  0.000  0.000  0.000  0.000  0.000  0.204
   21  0.000  0.019  0.039  0.000  0.000  0.000  0.000  0.000  0.000  0.000  0.000  0.000  0.000  0.000  0.000  0.000  0.058
   22  0.000  0.005  0.000  0.000  0.000  0.000  0.000  0.000  0.000  0.000  0.000  0.000  0.000  0.000  0.000  0.000  0.005
   23  0.000  0.000  0.001  0.000  0.000  0.000  0.000  0.000  0.000  0.000  0.000  0.000  0.000  0.000  0.000  0.000  0.002
   24  0.000  0.000  0.001  0.000  0.000  0.000  0.000  0.000  0.000  0.000  0.000  0.000  0.000  0.000  0.000  0.000  0.002
tot    0.003  0.231  0.495  0.007  0.004  0.001  0.010  0.004  0.001  0.001  0.000  0.001  0.000  0.001  0.001  0.000  0.760
```

The filled states of r²SCAN, per eV and atom, summed from VASP's projections with a Gaussian of standard deviation 0.15 eV, and the two spectra in barns per eV and atom, are below. Rows with next to no filled states are left out.

| Binding energy (eV) | B s | B p | B d | O s | O p | Sr s | Sr p | Sr d | At 1.5 keV | At 6 keV |
| --- | --- | --- | --- | --- | --- | --- | --- | --- | --- | --- |
| -0.4 | 0.000 | 0.000 | 0.000 | 0.000 | 0.001 | 0.000 | 0.000 | 0.000 | 1.7 | 0.0141 |
| -0.2 | 0.000 | 0.000 | 0.000 | 0.000 | 0.025 | 0.000 | 0.000 | 0.000 | 6.67 | 0.0558 |
| 0.0 | 0.000 | 0.002 | 0.002 | 0.001 | 0.151 | 0.000 | 0.000 | 0.001 | 16.4 | 0.139 |
| 0.2 | 0.001 | 0.004 | 0.004 | 0.002 | 0.318 | 0.000 | 0.001 | 0.002 | 27.2 | 0.234 |
| 0.4 | 0.001 | 0.004 | 0.005 | 0.001 | 0.363 | 0.000 | 0.002 | 0.003 | 34.4 | 0.306 |
| 0.6 | 0.001 | 0.005 | 0.006 | 0.002 | 0.330 | 0.000 | 0.002 | 0.003 | 40 | 0.377 |
| 0.8 | 0.002 | 0.010 | 0.009 | 0.003 | 0.430 | 0.000 | 0.003 | 0.004 | 48 | 0.473 |
| 1.0 | 0.003 | 0.015 | 0.012 | 0.006 | 0.545 | 0.000 | 0.003 | 0.005 | 55.5 | 0.554 |
| 1.2 | 0.003 | 0.016 | 0.011 | 0.007 | 0.526 | 0.000 | 0.003 | 0.005 | 57.2 | 0.58 |
| 1.4 | 0.003 | 0.017 | 0.009 | 0.007 | 0.446 | 0.001 | 0.003 | 0.004 | 54.9 | 0.574 |
| 1.6 | 0.003 | 0.018 | 0.008 | 0.007 | 0.430 | 0.001 | 0.003 | 0.004 | 53 | 0.578 |
| 1.8 | 0.004 | 0.020 | 0.008 | 0.009 | 0.421 | 0.001 | 0.003 | 0.005 | 51.2 | 0.585 |
| 2.0 | 0.003 | 0.019 | 0.007 | 0.008 | 0.354 | 0.001 | 0.003 | 0.004 | 47.4 | 0.569 |
| 2.2 | 0.003 | 0.017 | 0.006 | 0.008 | 0.290 | 0.001 | 0.003 | 0.003 | 43.2 | 0.544 |
| 2.4 | 0.003 | 0.018 | 0.006 | 0.008 | 0.275 | 0.000 | 0.003 | 0.003 | 40.7 | 0.531 |
| 2.6 | 0.002 | 0.018 | 0.005 | 0.008 | 0.262 | 0.000 | 0.003 | 0.003 | 39.5 | 0.529 |
| 2.8 | 0.003 | 0.017 | 0.005 | 0.008 | 0.248 | 0.000 | 0.003 | 0.003 | 39 | 0.535 |
| 3.0 | 0.004 | 0.017 | 0.005 | 0.009 | 0.249 | 0.001 | 0.003 | 0.003 | 38.2 | 0.542 |
| 3.2 | 0.004 | 0.016 | 0.005 | 0.009 | 0.215 | 0.001 | 0.003 | 0.002 | 35.4 | 0.522 |
| 3.4 | 0.003 | 0.014 | 0.004 | 0.008 | 0.177 | 0.001 | 0.002 | 0.002 | 30.8 | 0.473 |
| 3.6 | 0.003 | 0.011 | 0.003 | 0.007 | 0.139 | 0.001 | 0.002 | 0.001 | 25.7 | 0.41 |
| 3.8 | 0.002 | 0.010 | 0.002 | 0.006 | 0.107 | 0.001 | 0.001 | 0.001 | 22.1 | 0.36 |
| 4.0 | 0.002 | 0.012 | 0.002 | 0.006 | 0.108 | 0.001 | 0.002 | 0.001 | 20.5 | 0.337 |
| 4.2 | 0.002 | 0.015 | 0.002 | 0.006 | 0.113 | 0.001 | 0.002 | 0.001 | 19.9 | 0.31 |
| 4.4 | 0.002 | 0.021 | 0.002 | 0.004 | 0.111 | 0.000 | 0.001 | 0.000 | 19.9 | 0.271 |
| 4.6 | 0.004 | 0.035 | 0.003 | 0.004 | 0.155 | 0.000 | 0.001 | 0.001 | 22 | 0.259 |
| 4.8 | 0.005 | 0.053 | 0.004 | 0.005 | 0.218 | 0.000 | 0.001 | 0.001 | 25.1 | 0.276 |
| 5.0 | 0.004 | 0.053 | 0.004 | 0.004 | 0.209 | 0.000 | 0.001 | 0.001 | 26.1 | 0.288 |
| 5.2 | 0.004 | 0.048 | 0.003 | 0.004 | 0.183 | 0.000 | 0.001 | 0.000 | 25.6 | 0.288 |
| 5.4 | 0.005 | 0.055 | 0.004 | 0.004 | 0.202 | 0.000 | 0.001 | 0.000 | 24.9 | 0.279 |
| 5.6 | 0.005 | 0.052 | 0.003 | 0.004 | 0.184 | 0.000 | 0.001 | 0.000 | 23 | 0.252 |
| 5.8 | 0.003 | 0.045 | 0.002 | 0.003 | 0.152 | 0.000 | 0.001 | 0.000 | 20.6 | 0.223 |
| 6.0 | 0.003 | 0.042 | 0.002 | 0.003 | 0.141 | 0.000 | 0.001 | 0.000 | 19.7 | 0.215 |
| 6.2 | 0.004 | 0.046 | 0.002 | 0.003 | 0.156 | 0.000 | 0.001 | 0.001 | 20.7 | 0.231 |
| 6.4 | 0.006 | 0.050 | 0.002 | 0.004 | 0.169 | 0.000 | 0.001 | 0.001 | 22.1 | 0.252 |
| 6.6 | 0.007 | 0.044 | 0.002 | 0.004 | 0.153 | 0.000 | 0.001 | 0.001 | 22.8 | 0.266 |
| 6.8 | 0.008 | 0.040 | 0.002 | 0.004 | 0.141 | 0.000 | 0.001 | 0.001 | 24.6 | 0.296 |
| 7.0 | 0.012 | 0.050 | 0.002 | 0.006 | 0.178 | 0.000 | 0.001 | 0.001 | 28.7 | 0.355 |
| 7.2 | 0.017 | 0.056 | 0.003 | 0.009 | 0.206 | 0.000 | 0.001 | 0.001 | 32.1 | 0.408 |
| 7.4 | 0.017 | 0.046 | 0.002 | 0.008 | 0.176 | 0.000 | 0.001 | 0.000 | 31.8 | 0.415 |
| 7.6 | 0.017 | 0.035 | 0.002 | 0.008 | 0.140 | 0.000 | 0.001 | 0.000 | 29.3 | 0.395 |
| 7.8 | 0.019 | 0.025 | 0.001 | 0.008 | 0.113 | 0.000 | 0.001 | 0.000 | 27.3 | 0.379 |
| 8.0 | 0.022 | 0.019 | 0.001 | 0.008 | 0.102 | 0.000 | 0.001 | 0.000 | 26.1 | 0.368 |
| 8.2 | 0.023 | 0.016 | 0.001 | 0.007 | 0.093 | 0.000 | 0.001 | 0.000 | 25.3 | 0.357 |
| 8.4 | 0.024 | 0.013 | 0.001 | 0.006 | 0.086 | 0.000 | 0.001 | 0.000 | 25.3 | 0.353 |
| 8.6 | 0.030 | 0.014 | 0.001 | 0.006 | 0.097 | 0.000 | 0.001 | 0.000 | 26.9 | 0.367 |
| 8.8 | 0.037 | 0.014 | 0.001 | 0.007 | 0.112 | 0.000 | 0.001 | 0.000 | 28.9 | 0.389 |
| 9.0 | 0.038 | 0.012 | 0.001 | 0.006 | 0.108 | 0.000 | 0.001 | 0.000 | 29.8 | 0.396 |
| 9.2 | 0.042 | 0.011 | 0.001 | 0.005 | 0.109 | 0.000 | 0.001 | 0.000 | 29.6 | 0.387 |
| 9.4 | 0.048 | 0.010 | 0.001 | 0.004 | 0.116 | 0.000 | 0.000 | 0.000 | 26.3 | 0.338 |
| 9.6 | 0.031 | 0.005 | 0.000 | 0.002 | 0.072 | 0.000 | 0.000 | 0.000 | 18.1 | 0.229 |
| 9.8 | 0.007 | 0.001 | 0.000 | 0.000 | 0.016 | 0.000 | 0.000 | 0.000 | 8.37 | 0.105 |
| 10.0 | 0.000 | 0.000 | 0.000 | 0.000 | 0.001 | 0.000 | 0.000 | 0.000 | 2.43 | 0.0301 |
| 13.8 | 0.000 | 0.000 | 0.000 | 0.000 | 0.000 | 0.000 | 0.004 | 0.000 | 138 | 4.2 |
| 14.0 | 0.000 | 0.000 | 0.000 | 0.002 | 0.001 | 0.000 | 0.114 | 0.000 | 502 | 15.3 |
| 14.2 | 0.001 | 0.002 | 0.000 | 0.011 | 0.006 | 0.000 | 0.724 | 0.000 | 1020 | 31.3 |
| 14.4 | 0.002 | 0.002 | 0.000 | 0.013 | 0.008 | 0.000 | 1.027 | 0.000 | 1170 | 35.8 |
| 14.6 | 0.000 | 0.000 | 0.000 | 0.004 | 0.003 | 0.000 | 0.330 | 0.000 | 755 | 23.1 |
| 14.8 | 0.000 | 0.000 | 0.000 | 0.000 | 0.000 | 0.000 | 0.024 | 0.000 | 273 | 8.33 |
| 18.0 | 0.000 | 0.000 | 0.000 | 0.001 | 0.000 | 0.000 | 0.000 | 0.000 | 26.7 | 0.523 |
| 18.2 | 0.000 | 0.003 | 0.001 | 0.034 | 0.001 | 0.000 | 0.000 | 0.000 | 106 | 2.07 |
| 18.4 | 0.001 | 0.021 | 0.003 | 0.215 | 0.003 | 0.000 | 0.001 | 0.000 | 261 | 5.12 |
| 18.6 | 0.003 | 0.042 | 0.006 | 0.448 | 0.006 | 0.000 | 0.003 | 0.000 | 429 | 8.43 |
| 18.8 | 0.004 | 0.050 | 0.008 | 0.534 | 0.007 | 0.000 | 0.005 | 0.000 | 501 | 9.86 |
| 19.0 | 0.004 | 0.039 | 0.006 | 0.430 | 0.005 | 0.000 | 0.005 | 0.000 | 441 | 8.69 |
| 19.2 | 0.004 | 0.019 | 0.003 | 0.227 | 0.003 | 0.000 | 0.003 | 0.000 | 329 | 6.49 |
| 19.4 | 0.007 | 0.015 | 0.003 | 0.212 | 0.003 | 0.000 | 0.002 | 0.000 | 264 | 5.19 |
| 19.6 | 0.012 | 0.014 | 0.002 | 0.223 | 0.004 | 0.000 | 0.001 | 0.000 | 250 | 4.89 |
| 19.8 | 0.017 | 0.013 | 0.002 | 0.226 | 0.005 | 0.000 | 0.001 | 0.000 | 241 | 4.7 |
| 20.0 | 0.016 | 0.010 | 0.002 | 0.196 | 0.004 | 0.000 | 0.001 | 0.000 | 214 | 4.18 |
| 20.2 | 0.013 | 0.007 | 0.001 | 0.142 | 0.003 | 0.000 | 0.001 | 0.000 | 181 | 3.54 |
| 20.4 | 0.013 | 0.006 | 0.001 | 0.132 | 0.003 | 0.000 | 0.001 | 0.000 | 165 | 3.22 |
| 20.6 | 0.016 | 0.006 | 0.001 | 0.150 | 0.003 | 0.000 | 0.001 | 0.000 | 164 | 3.2 |
| 20.8 | 0.018 | 0.005 | 0.001 | 0.150 | 0.003 | 0.000 | 0.001 | 0.000 | 155 | 3.02 |
| 21.0 | 0.013 | 0.004 | 0.001 | 0.109 | 0.002 | 0.000 | 0.001 | 0.000 | 128 | 2.49 |
| 21.2 | 0.009 | 0.002 | 0.000 | 0.073 | 0.002 | 0.000 | 0.001 | 0.000 | 101 | 1.96 |
| 21.4 | 0.009 | 0.002 | 0.000 | 0.069 | 0.001 | 0.000 | 0.000 | 0.000 | 92 | 1.79 |
| 21.6 | 0.012 | 0.002 | 0.000 | 0.087 | 0.002 | 0.000 | 0.001 | 0.000 | 99.1 | 1.93 |
| 21.8 | 0.015 | 0.002 | 0.000 | 0.098 | 0.002 | 0.000 | 0.001 | 0.000 | 106 | 2.07 |
| 22.0 | 0.015 | 0.001 | 0.000 | 0.097 | 0.002 | 0.000 | 0.001 | 0.000 | 99.8 | 1.94 |
| 22.2 | 0.012 | 0.001 | 0.000 | 0.071 | 0.001 | 0.000 | 0.000 | 0.000 | 75.3 | 1.47 |
| 22.4 | 0.005 | 0.000 | 0.000 | 0.029 | 0.000 | 0.000 | 0.000 | 0.000 | 41.8 | 0.814 |
| 22.6 | 0.001 | 0.000 | 0.000 | 0.004 | 0.000 | 0.000 | 0.000 | 0.000 | 15.6 | 0.304 |
| 32.6 | 0.000 | 0.000 | 0.000 | 0.000 | 0.000 | 0.019 | 0.000 | 0.000 | 168 | 10.5 |
| 32.8 | 0.000 | 0.000 | 0.000 | 0.000 | 0.000 | 0.214 | 0.000 | 0.000 | 388 | 24.3 |
| 33.0 | 0.000 | 0.000 | 0.000 | 0.000 | 0.000 | 0.408 | 0.000 | 0.000 | 485 | 30.4 |
| 33.2 | 0.000 | 0.000 | 0.000 | 0.000 | 0.000 | 0.132 | 0.000 | 0.000 | 328 | 20.6 |
| 33.4 | 0.000 | 0.000 | 0.000 | 0.000 | 0.000 | 0.007 | 0.000 | 0.000 | 120 | 7.5 |

The peaks at 1.5 keV are below. A peak's place in LAK is the energy that has the same share of the electrons above it.

| Phase | Binding energy (eV) | In LAK (eV) | Height (b/eV per atom) | Made of |
| --- | --- | --- | --- | --- |
| SrB4O7 | 1.2 ± <0.1 | 1.2 | 57.2 | O p 71%, O s 12%, Sr p 10% |
| SrB4O7 | 5.0 ± <0.1 | 5.0 | 26.1 | O p 63%, O s 19% |
| SrB4O7 | 7.3 ± <0.1 | 7.3 | 32.4 | O p 45%, O s 27%, B s 18% |
| SrB4O7 | 9.1 ± 0.1 | 9.2 | 29.9 | B s 47%, O p 30%, O s 20% |
| SrB4O7 | 14.3 ± 0.2 | 14.5 | 1180 | Sr p 99% |
| SrB4O7 | 18.8 ± 0.5 | 19.3 | 501 | O s 98% |
| SrB4O7 | 21.8 ± 0.4 | 22.2 | 106 | O s 94% |
| SrB4O7 | 33.0 ± 0.3 | 33.3 | 485 | Sr s 100% |

### SnB4O7, a competing phase

In r²SCAN, on a 7×6×3 mesh, the highest filled level is at 5.5728 eV. The settings and the last cycles are below, and then, as a sample of VASP's projections, those of the highest filled band at the first k-point. The atoms are 8 B, 14 O, 2 Sn, in that order.

```
ENCUT = 500
ISMEAR = 0
SIGMA = 0.03
METAGGA = R2SCAN
LORBIT = 1
RWIGS = 0.85 0.85 1.39

       N       E                     dE             d eps       ncg     rms          rms(c)
DAV:  10    -0.248996149077E+03    0.42071E-04   -0.21861E-05  4544   0.216E-01    0.125E-02
DAV:  11    -0.248996138914E+03    0.10163E-04   -0.27575E-05  4688   0.111E-01
   1 F= -.24899614E+03 E0= -.24899614E+03  d E =-.317732E-13

band    68 # energy    4.90638212 # occ.  2.00000000
ion      s     py     pz     px    dxy    dyz    dz2    dxz  x2-y2  fy3x2   fxyz   fyz2    fz3   fxz2   fzx2    fx3    tot
    1  0.000  0.001  0.000  0.000  0.000  0.000  0.000  0.000  0.001  0.000  0.000  0.000  0.000  0.000  0.000  0.000  0.002
    2  0.000  0.000  0.000  0.002  0.000  0.000  0.000  0.000  0.000  0.000  0.000  0.000  0.000  0.000  0.000  0.000  0.003
    3  0.000  0.000  0.000  0.002  0.000  0.000  0.000  0.000  0.000  0.000  0.000  0.000  0.000  0.000  0.000  0.000  0.003
    4  0.000  0.001  0.000  0.000  0.000  0.000  0.000  0.000  0.001  0.000  0.000  0.000  0.000  0.000  0.000  0.000  0.002
    5  0.000  0.001  0.000  0.000  0.000  0.000  0.000  0.000  0.001  0.000  0.000  0.000  0.000  0.000  0.000  0.000  0.002
    6  0.000  0.001  0.000  0.000  0.000  0.000  0.000  0.000  0.001  0.000  0.000  0.000  0.000  0.000  0.000  0.000  0.002
    7  0.000  0.000  0.000  0.002  0.000  0.000  0.000  0.000  0.000  0.000  0.000  0.000  0.000  0.000  0.000  0.000  0.003
    8  0.000  0.000  0.000  0.002  0.000  0.000  0.000  0.000  0.000  0.000  0.000  0.000  0.000  0.000  0.000  0.000  0.003
    9  0.000  0.011  0.021  0.000  0.000  0.000  0.000  0.000  0.000  0.000  0.000  0.000  0.000  0.000  0.000  0.000  0.032
   10  0.000  0.011  0.021  0.000  0.000  0.000  0.000  0.000  0.000  0.000  0.000  0.000  0.000  0.000  0.000  0.000  0.032
   11  0.000  0.000  0.000  0.006  0.000  0.000  0.000  0.000  0.000  0.000  0.000  0.000  0.000  0.000  0.000  0.000  0.007
   12  0.000  0.000  0.000  0.006  0.000  0.000  0.000  0.000  0.000  0.000  0.000  0.000  0.000  0.000  0.000  0.000  0.007
   13  0.000  0.000  0.000  0.006  0.000  0.000  0.000  0.000  0.000  0.000  0.000  0.000  0.000  0.000  0.000  0.000  0.007
   14  0.000  0.000  0.000  0.006  0.000  0.000  0.000  0.000  0.000  0.000  0.000  0.000  0.000  0.000  0.000  0.000  0.007
   15  0.003  0.004  0.000  0.038  0.000  0.000  0.000  0.000  0.000  0.000  0.000  0.000  0.000  0.000  0.000  0.000  0.046
   16  0.003  0.004  0.000  0.038  0.000  0.000  0.000  0.000  0.000  0.000  0.000  0.000  0.000  0.000  0.000  0.000  0.046
   17  0.003  0.004  0.000  0.038  0.000  0.000  0.000  0.000  0.000  0.000  0.000  0.000  0.000  0.000  0.000  0.000  0.046
   18  0.003  0.004  0.000  0.038  0.000  0.000  0.000  0.000  0.000  0.000  0.000  0.000  0.000  0.000  0.000  0.000  0.046
   19  0.003  0.001  0.001  0.032  0.000  0.000  0.000  0.000  0.000  0.000  0.000  0.000  0.000  0.000  0.000  0.000  0.036
   20  0.003  0.001  0.001  0.032  0.000  0.000  0.000  0.000  0.000  0.000  0.000  0.000  0.000  0.000  0.000  0.000  0.036
   21  0.003  0.001  0.001  0.032  0.000  0.000  0.000  0.000  0.000  0.000  0.000  0.000  0.000  0.000  0.000  0.000  0.036
   22  0.003  0.001  0.001  0.032  0.000  0.000  0.000  0.000  0.000  0.000  0.000  0.000  0.000  0.000  0.000  0.000  0.036
   23  0.145  0.005  0.015  0.000  0.000  0.000  0.000  0.000  0.000  0.000  0.000  0.000  0.000  0.000  0.000  0.000  0.165
   24  0.145  0.005  0.015  0.000  0.000  0.000  0.000  0.000  0.000  0.000  0.000  0.000  0.000  0.000  0.000  0.000  0.165
tot    0.314  0.055  0.078  0.314  0.002  0.001  0.001  0.002  0.004  0.000  0.000  0.000  0.000  0.000  0.000  0.001  0.772
```

In LAK, on a 7×6×3 mesh, the highest filled level is at 5.7540 eV. The settings and the last cycles are below, and then, as a sample of VASP's projections, those of the highest filled band at the first k-point. The atoms are 8 B, 14 O, 2 Sn, in that order.

```
ENCUT = 500
ISMEAR = 0
SIGMA = 0.03
METAGGA = LAK
LORBIT = 1
RWIGS = 0.85 0.85 1.39

       N       E                     dE             d eps       ncg     rms          rms(c)
DAV:  11    -0.123435796087E+03    0.54422E-04   -0.36804E-06  4448   0.931E-02    0.830E-03
DAV:  12    -0.123435779688E+03    0.16399E-04   -0.72889E-06  4344   0.452E-02
   1 F= -.12343578E+03 E0= -.12343578E+03  d E =-.157194E-24

band    68 # energy    5.09015529 # occ.  2.00000000
ion      s     py     pz     px    dxy    dyz    dz2    dxz  x2-y2  fy3x2   fxyz   fyz2    fz3   fxz2   fzx2    fx3    tot
    1  0.000  0.001  0.000  0.000  0.000  0.000  0.000  0.000  0.001  0.000  0.000  0.000  0.000  0.000  0.000  0.000  0.002
    2  0.000  0.000  0.000  0.002  0.000  0.000  0.000  0.000  0.000  0.000  0.000  0.000  0.000  0.000  0.000  0.000  0.003
    3  0.000  0.000  0.000  0.002  0.000  0.000  0.000  0.000  0.000  0.000  0.000  0.000  0.000  0.000  0.000  0.000  0.003
    4  0.000  0.001  0.000  0.000  0.000  0.000  0.000  0.000  0.001  0.000  0.000  0.000  0.000  0.000  0.000  0.000  0.002
    5  0.000  0.001  0.000  0.000  0.000  0.000  0.000  0.000  0.001  0.000  0.000  0.000  0.000  0.000  0.000  0.000  0.002
    6  0.000  0.001  0.000  0.000  0.000  0.000  0.000  0.000  0.001  0.000  0.000  0.000  0.000  0.000  0.000  0.000  0.002
    7  0.000  0.000  0.000  0.002  0.000  0.000  0.000  0.000  0.000  0.000  0.000  0.000  0.000  0.000  0.000  0.000  0.003
    8  0.000  0.000  0.000  0.002  0.000  0.000  0.000  0.000  0.000  0.000  0.000  0.000  0.000  0.000  0.000  0.000  0.003
    9  0.000  0.011  0.020  0.000  0.000  0.000  0.000  0.000  0.000  0.000  0.000  0.000  0.000  0.000  0.000  0.000  0.031
   10  0.000  0.011  0.020  0.000  0.000  0.000  0.000  0.000  0.000  0.000  0.000  0.000  0.000  0.000  0.000  0.000  0.031
   11  0.000  0.000  0.000  0.006  0.000  0.000  0.000  0.000  0.000  0.000  0.000  0.000  0.000  0.000  0.000  0.000  0.007
   12  0.000  0.000  0.000  0.006  0.000  0.000  0.000  0.000  0.000  0.000  0.000  0.000  0.000  0.000  0.000  0.000  0.007
   13  0.000  0.000  0.000  0.006  0.000  0.000  0.000  0.000  0.000  0.000  0.000  0.000  0.000  0.000  0.000  0.000  0.007
   14  0.000  0.000  0.000  0.006  0.000  0.000  0.000  0.000  0.000  0.000  0.000  0.000  0.000  0.000  0.000  0.000  0.007
   15  0.003  0.004  0.000  0.038  0.000  0.000  0.000  0.000  0.000  0.000  0.000  0.000  0.000  0.000  0.000  0.000  0.045
   16  0.003  0.004  0.000  0.038  0.000  0.000  0.000  0.000  0.000  0.000  0.000  0.000  0.000  0.000  0.000  0.000  0.045
   17  0.003  0.004  0.000  0.038  0.000  0.000  0.000  0.000  0.000  0.000  0.000  0.000  0.000  0.000  0.000  0.000  0.045
   18  0.003  0.004  0.000  0.038  0.000  0.000  0.000  0.000  0.000  0.000  0.000  0.000  0.000  0.000  0.000  0.000  0.045
   19  0.002  0.001  0.001  0.031  0.000  0.000  0.000  0.000  0.000  0.000  0.000  0.000  0.000  0.000  0.000  0.000  0.036
   20  0.002  0.001  0.001  0.031  0.000  0.000  0.000  0.000  0.000  0.000  0.000  0.000  0.000  0.000  0.000  0.000  0.036
   21  0.002  0.001  0.001  0.031  0.000  0.000  0.000  0.000  0.000  0.000  0.000  0.000  0.000  0.000  0.000  0.000  0.036
   22  0.002  0.001  0.001  0.031  0.000  0.000  0.000  0.000  0.000  0.000  0.000  0.000  0.000  0.000  0.000  0.000  0.036
   23  0.149  0.004  0.015  0.000  0.000  0.000  0.000  0.000  0.000  0.000  0.000  0.000  0.000  0.000  0.000  0.000  0.169
   24  0.149  0.004  0.015  0.000  0.000  0.000  0.000  0.000  0.000  0.000  0.000  0.000  0.000  0.000  0.000  0.000  0.169
tot    0.322  0.054  0.077  0.308  0.002  0.001  0.001  0.002  0.004  0.000  0.000  0.000  0.000  0.000  0.000  0.001  0.772
```

The filled states of r²SCAN, per eV and atom, summed from VASP's projections with a Gaussian of standard deviation 0.15 eV, and the two spectra in barns per eV and atom, are below. Rows with next to no filled states are left out.

| Binding energy (eV) | B s | B p | B d | O s | O p | Sn s | Sn p | Sn d | At 1.5 keV | At 6 keV |
| --- | --- | --- | --- | --- | --- | --- | --- | --- | --- | --- |
| -0.2 | 0.000 | 0.000 | 0.000 | 0.000 | 0.001 | 0.001 | 0.000 | 0.000 | 5.3 | 0.303 |
| 0.0 | 0.000 | 0.000 | 0.000 | 0.000 | 0.014 | 0.008 | 0.001 | 0.000 | 17 | 0.971 |
| 0.2 | 0.000 | 0.001 | 0.001 | 0.001 | 0.049 | 0.029 | 0.003 | 0.000 | 36.3 | 2.08 |
| 0.4 | 0.000 | 0.002 | 0.001 | 0.003 | 0.082 | 0.051 | 0.006 | 0.000 | 54.8 | 3.13 |
| 0.6 | 0.000 | 0.002 | 0.001 | 0.003 | 0.083 | 0.056 | 0.006 | 0.000 | 62.5 | 3.59 |
| 0.8 | 0.000 | 0.002 | 0.001 | 0.004 | 0.072 | 0.054 | 0.005 | 0.000 | 55.8 | 3.21 |
| 1.0 | 0.000 | 0.001 | 0.001 | 0.002 | 0.040 | 0.032 | 0.003 | 0.000 | 36.9 | 2.13 |
| 1.2 | 0.000 | 0.000 | 0.000 | 0.001 | 0.007 | 0.006 | 0.000 | 0.000 | 17 | 0.952 |
| 1.4 | 0.000 | 0.000 | 0.000 | 0.000 | 0.006 | 0.000 | 0.000 | 0.000 | 8.57 | 0.329 |
| 1.6 | 0.000 | 0.001 | 0.001 | 0.000 | 0.059 | 0.001 | 0.000 | 0.000 | 14.6 | 0.281 |
| 1.8 | 0.001 | 0.003 | 0.004 | 0.001 | 0.253 | 0.004 | 0.002 | 0.001 | 30.2 | 0.516 |
| 2.0 | 0.001 | 0.006 | 0.007 | 0.002 | 0.455 | 0.008 | 0.004 | 0.001 | 43.7 | 0.727 |
| 2.2 | 0.001 | 0.006 | 0.006 | 0.002 | 0.383 | 0.006 | 0.002 | 0.001 | 47.7 | 0.76 |
| 2.4 | 0.001 | 0.008 | 0.007 | 0.003 | 0.358 | 0.004 | 0.002 | 0.001 | 49.6 | 0.746 |
| 2.6 | 0.002 | 0.013 | 0.009 | 0.005 | 0.460 | 0.005 | 0.003 | 0.001 | 55.6 | 0.827 |
| 2.8 | 0.003 | 0.016 | 0.010 | 0.007 | 0.501 | 0.006 | 0.004 | 0.002 | 61.4 | 0.938 |
| 3.0 | 0.003 | 0.017 | 0.009 | 0.007 | 0.462 | 0.006 | 0.005 | 0.002 | 61.9 | 0.988 |
| 3.2 | 0.003 | 0.017 | 0.007 | 0.007 | 0.407 | 0.005 | 0.005 | 0.002 | 57.7 | 0.973 |
| 3.4 | 0.002 | 0.015 | 0.006 | 0.007 | 0.327 | 0.006 | 0.005 | 0.002 | 51 | 0.916 |
| 3.6 | 0.002 | 0.013 | 0.005 | 0.006 | 0.250 | 0.005 | 0.004 | 0.002 | 44.8 | 0.838 |
| 3.8 | 0.002 | 0.012 | 0.004 | 0.006 | 0.209 | 0.004 | 0.004 | 0.002 | 42.7 | 0.807 |
| 4.0 | 0.003 | 0.016 | 0.005 | 0.008 | 0.245 | 0.003 | 0.006 | 0.002 | 46.3 | 0.881 |
| 4.2 | 0.003 | 0.020 | 0.006 | 0.008 | 0.290 | 0.004 | 0.009 | 0.002 | 51.6 | 1.02 |
| 4.4 | 0.003 | 0.023 | 0.006 | 0.008 | 0.297 | 0.005 | 0.010 | 0.002 | 53.2 | 1.09 |
| 4.6 | 0.004 | 0.022 | 0.005 | 0.008 | 0.264 | 0.005 | 0.009 | 0.002 | 49.3 | 1.03 |
| 4.8 | 0.004 | 0.019 | 0.005 | 0.007 | 0.213 | 0.003 | 0.007 | 0.001 | 41.6 | 0.871 |
| 5.0 | 0.003 | 0.014 | 0.003 | 0.006 | 0.149 | 0.003 | 0.005 | 0.001 | 33.2 | 0.71 |
| 5.2 | 0.002 | 0.011 | 0.003 | 0.005 | 0.110 | 0.003 | 0.004 | 0.001 | 26.9 | 0.608 |
| 5.4 | 0.002 | 0.011 | 0.002 | 0.005 | 0.106 | 0.004 | 0.004 | 0.001 | 22.8 | 0.538 |
| 5.6 | 0.002 | 0.011 | 0.002 | 0.004 | 0.081 | 0.003 | 0.003 | 0.000 | 19.6 | 0.462 |
| 5.8 | 0.002 | 0.017 | 0.002 | 0.002 | 0.085 | 0.002 | 0.001 | 0.000 | 20.2 | 0.461 |
| 6.0 | 0.003 | 0.033 | 0.003 | 0.004 | 0.152 | 0.005 | 0.001 | 0.000 | 26.9 | 0.619 |
| 6.2 | 0.005 | 0.052 | 0.005 | 0.006 | 0.234 | 0.009 | 0.002 | 0.001 | 34.6 | 0.826 |
| 6.4 | 0.005 | 0.052 | 0.005 | 0.006 | 0.225 | 0.010 | 0.002 | 0.000 | 36.9 | 0.953 |
| 6.6 | 0.003 | 0.040 | 0.003 | 0.004 | 0.165 | 0.011 | 0.001 | 0.000 | 36.1 | 1.07 |
| 6.8 | 0.003 | 0.042 | 0.003 | 0.004 | 0.165 | 0.016 | 0.001 | 0.000 | 38.2 | 1.29 |
| 7.0 | 0.004 | 0.048 | 0.004 | 0.004 | 0.190 | 0.021 | 0.002 | 0.000 | 43.7 | 1.58 |
| 7.2 | 0.004 | 0.048 | 0.004 | 0.005 | 0.199 | 0.025 | 0.002 | 0.000 | 48.6 | 1.82 |
| 7.4 | 0.005 | 0.049 | 0.003 | 0.005 | 0.202 | 0.027 | 0.002 | 0.000 | 49.2 | 1.84 |
| 7.6 | 0.005 | 0.045 | 0.003 | 0.005 | 0.178 | 0.021 | 0.002 | 0.000 | 45.3 | 1.6 |
| 7.8 | 0.005 | 0.048 | 0.003 | 0.005 | 0.182 | 0.014 | 0.002 | 0.001 | 39.9 | 1.24 |
| 8.0 | 0.006 | 0.051 | 0.002 | 0.005 | 0.184 | 0.008 | 0.002 | 0.001 | 34.8 | 0.898 |
| 8.2 | 0.007 | 0.046 | 0.002 | 0.005 | 0.167 | 0.004 | 0.001 | 0.001 | 31 | 0.658 |
| 8.4 | 0.008 | 0.046 | 0.002 | 0.005 | 0.165 | 0.003 | 0.001 | 0.000 | 29.9 | 0.557 |
| 8.6 | 0.011 | 0.048 | 0.002 | 0.006 | 0.175 | 0.004 | 0.001 | 0.000 | 31.6 | 0.574 |
| 8.8 | 0.016 | 0.050 | 0.002 | 0.007 | 0.188 | 0.005 | 0.001 | 0.000 | 33.7 | 0.634 |
| 9.0 | 0.018 | 0.044 | 0.002 | 0.007 | 0.175 | 0.005 | 0.001 | 0.000 | 33.1 | 0.642 |
| 9.2 | 0.016 | 0.031 | 0.001 | 0.006 | 0.129 | 0.004 | 0.000 | 0.000 | 29.8 | 0.576 |
| 9.4 | 0.018 | 0.020 | 0.001 | 0.006 | 0.099 | 0.003 | 0.000 | 0.000 | 27 | 0.498 |
| 9.6 | 0.023 | 0.018 | 0.001 | 0.007 | 0.101 | 0.002 | 0.000 | 0.000 | 26.4 | 0.456 |
| 9.8 | 0.026 | 0.017 | 0.001 | 0.007 | 0.103 | 0.002 | 0.000 | 0.000 | 26.7 | 0.434 |
| 10.0 | 0.027 | 0.014 | 0.001 | 0.006 | 0.095 | 0.001 | 0.000 | 0.000 | 27.3 | 0.421 |
| 10.2 | 0.034 | 0.014 | 0.001 | 0.006 | 0.107 | 0.001 | 0.000 | 0.000 | 28.9 | 0.421 |
| 10.4 | 0.040 | 0.015 | 0.001 | 0.006 | 0.119 | 0.001 | 0.000 | 0.000 | 30.2 | 0.422 |
| 10.6 | 0.039 | 0.012 | 0.001 | 0.005 | 0.107 | 0.000 | 0.000 | 0.000 | 30.1 | 0.41 |
| 10.8 | 0.044 | 0.010 | 0.001 | 0.004 | 0.110 | 0.001 | 0.000 | 0.000 | 28.9 | 0.387 |
| 11.0 | 0.048 | 0.008 | 0.000 | 0.003 | 0.113 | 0.000 | 0.000 | 0.000 | 24.6 | 0.324 |
| 11.2 | 0.025 | 0.004 | 0.000 | 0.001 | 0.057 | 0.000 | 0.000 | 0.000 | 15.6 | 0.203 |
| 11.4 | 0.004 | 0.001 | 0.000 | 0.000 | 0.009 | 0.000 | 0.000 | 0.000 | 6.5 | 0.0832 |
| 11.6 | 0.000 | 0.000 | 0.000 | 0.000 | 0.000 | 0.000 | 0.000 | 0.000 | 1.66 | 0.0209 |
| 19.6 | 0.000 | 0.001 | 0.000 | 0.007 | 0.000 | 0.000 | 0.000 | 0.002 | 104 | 1.76 |
| 19.8 | 0.000 | 0.010 | 0.002 | 0.107 | 0.002 | 0.000 | 0.000 | 0.023 | 327 | 5.51 |
| 20.0 | 0.002 | 0.037 | 0.006 | 0.390 | 0.006 | 0.000 | 0.001 | 0.089 | 633 | 10.6 |
| 20.2 | 0.004 | 0.047 | 0.007 | 0.510 | 0.007 | 0.001 | 0.001 | 0.116 | 843 | 14.1 |
| 20.4 | 0.004 | 0.036 | 0.006 | 0.408 | 0.005 | 0.001 | 0.001 | 0.083 | 1070 | 16.9 |
| 20.6 | 0.007 | 0.024 | 0.004 | 0.294 | 0.005 | 0.001 | 0.000 | 0.195 | 1850 | 26.6 |
| 20.8 | 0.010 | 0.019 | 0.003 | 0.259 | 0.005 | 0.000 | 0.000 | 0.871 | 3230 | 44.5 |
| 21.0 | 0.009 | 0.017 | 0.002 | 0.230 | 0.004 | 0.000 | 0.000 | 1.501 | 3970 | 54 |
| 21.2 | 0.008 | 0.015 | 0.002 | 0.209 | 0.003 | 0.000 | 0.000 | 0.813 | 3130 | 42.7 |
| 21.4 | 0.012 | 0.012 | 0.002 | 0.197 | 0.003 | 0.000 | 0.000 | 0.223 | 1680 | 23.6 |
| 21.6 | 0.015 | 0.010 | 0.002 | 0.189 | 0.003 | 0.000 | 0.000 | 0.087 | 770 | 11.4 |
| 21.8 | 0.014 | 0.007 | 0.001 | 0.151 | 0.003 | 0.000 | 0.000 | 0.040 | 402 | 6.44 |
| 22.0 | 0.014 | 0.006 | 0.001 | 0.141 | 0.003 | 0.000 | 0.000 | 0.020 | 272 | 4.66 |
| 22.2 | 0.017 | 0.006 | 0.001 | 0.156 | 0.003 | 0.000 | 0.000 | 0.013 | 224 | 4.02 |
| 22.4 | 0.018 | 0.005 | 0.001 | 0.156 | 0.003 | 0.000 | 0.000 | 0.008 | 189 | 3.47 |
| 22.6 | 0.013 | 0.003 | 0.000 | 0.103 | 0.002 | 0.000 | 0.000 | 0.004 | 144 | 2.7 |
| 22.8 | 0.009 | 0.002 | 0.000 | 0.072 | 0.001 | 0.000 | 0.000 | 0.001 | 111 | 2.11 |
| 23.0 | 0.012 | 0.002 | 0.000 | 0.084 | 0.002 | 0.000 | 0.000 | 0.001 | 104 | 1.98 |
| 23.2 | 0.014 | 0.002 | 0.000 | 0.096 | 0.002 | 0.000 | 0.000 | 0.001 | 108 | 2.07 |
| 23.4 | 0.015 | 0.001 | 0.000 | 0.099 | 0.002 | 0.000 | 0.000 | 0.000 | 104 | 2.01 |
| 23.6 | 0.013 | 0.001 | 0.000 | 0.080 | 0.001 | 0.000 | 0.000 | 0.000 | 84.7 | 1.64 |
| 23.8 | 0.007 | 0.000 | 0.000 | 0.044 | 0.001 | 0.000 | 0.000 | 0.000 | 52.9 | 1.02 |
| 24.0 | 0.002 | 0.000 | 0.000 | 0.010 | 0.000 | 0.000 | 0.000 | 0.000 | 23.4 | 0.453 |
| 24.2 | 0.000 | 0.000 | 0.000 | 0.001 | 0.000 | 0.000 | 0.000 | 0.000 | 6.74 | 0.131 |

The peaks at 1.5 keV are below. A peak's place in LAK is the energy that has the same share of the electrons above it.

| Phase | Binding energy (eV) | In LAK (eV) | Height (b/eV per atom) | Made of |
| --- | --- | --- | --- | --- |
| SnB4O7 | 0.6 ± <0.1 | 0.6 | 62.5 | Sn s 76% |
| SnB4O7 | 2.9 ± 0.1 | 3.0 | 62.4 | O p 60%, O s 12%, Sn d 11% |
| SnB4O7 | 4.4 ± <0.1 | 4.4 | 53.2 | O p 43%, Sn p 17%, O s 16%, Sn d 13% |
| SnB4O7 | 7.3 ± 0.1 | 7.4 | 49.6 | Sn s 45%, O p 32%, O s 11% |
| SnB4O7 | 8.9 ± 0.1 | 9.0 | 33.8 | O p 41%, O s 22%, B s 16%, Sn s 13% |
| SnB4O7 | 10.5 ± 0.1 | 10.6 | 30.3 | B s 45%, O p 30%, O s 20% |
| SnB4O7 | 21.0 ± 0.3 | 21.3 | 3970 | Sn d 93% |
| SnB4O7 | 23.3 ± 0.5 | 23.8 | 108 | O s 93% |

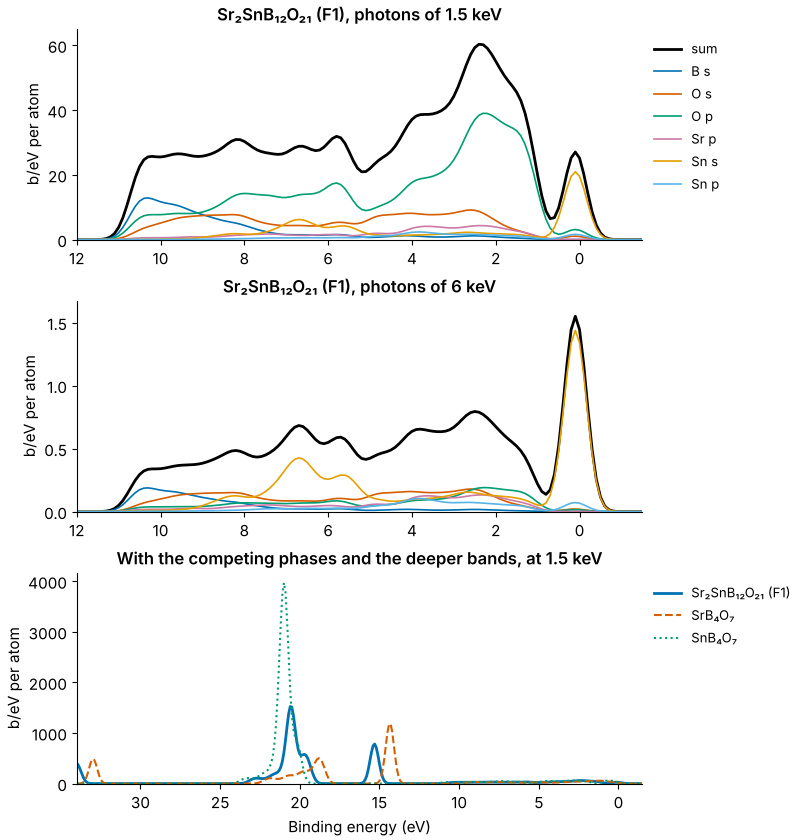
The valence photoemission of Sr2SnB12O21 (F1) in r²SCAN without spin–orbit coupling, by orbital at two photon energies, and beside its competing phases. Each crystal's energies are counted from its own valence top, or Fermi level if it has no gap, and lines are drawn 0.6 eV wide. The first two panels are scaled to the upper band, so a deeper peak may run off them.


Each is the whole time from the start to the converged result. Like runs can differ several times over from one machine to another.

```
```

## X-ray absorption at the K edges of Sr2SnB12O21, polymorph F1

At a K edge an X-ray lifts a 1s electron into the empty states that have p character at the same atom. The edge's place follows the atom's charge, and its shape the neighbours' arrangement, so it is a fingerprint of the site that needs no long-range order. An electron-loss spectrum at small angles has the same shape.

The hole pulls those states down, so it is put in. For each absorbing site a supercell is converged in r²SCAN at a cutoff of 450 eV, with the atoms held and one electron taken from that atom's 1s shell. With that density held, many more bands are found on a mesh at least as fine, and VASP sums the dipole transitions into the imaginary permittivity ε₂. It prints that multiplied by the factor CH_AMPLIFICATION, and the cross-section is σ = ωε₂V/c, with V the supercell's volume.

A transition's energy is the cost of making the hole, plus the empty level's own energy, which in a metal is counted from the Fermi level. That holds a constant of the absorber's PAW file, so only differences between crystals have meaning. The absorbing atom can have a fuller PAW file than the others, with its hole or without, so one supercell's energy and count of electrons can differ from one absorbing element to the next. The holes are made on sites that are picked to differ in the ground state's core levels and in neighbours, and each stands for the sites that are most like it in both. Quadrupole transitions, spin–orbit coupling, vibrations, multiplets and the hole's lifetime are left out.

Ordering of polymorph F1: F1-1, P1, 36 atoms, standing for orderings with 100% of the polymorph's weight at 300 K.

For reference, SrB4O7 and SnB4O7 are relaxed in the same way and put through the same calculation. They made up the lowest mixture of competing phases at 0 K in the learned potential of the structure search. DFT may favour another mixture, so a sample that split could hold other phases, with other spectra.

### Sr2SnB12O21, polymorph F1, ordering F1-1

Within 0.02 Å its space group is P1, and its cell of 36 atoms has these vectors in Å, which fix x, y and z: a₁ = (6.1284, -0.0013, 0.0000); a₂ = (0.0995, 6.1772, -0.0027); a₃ = (2.7503, 1.6856, 8.0043). Each atom's number in VASP's tables for this cell (a supercell has its own), its site and its fractional coordinates are:

(This output is printed above, under “Core-level photoemission of Sr2SnB12O21, polymorph F1”.)

(This table is printed above, under “NMR shieldings of Sr2SnB12O21, polymorph F1”.)

Its holes are made in a supercell of 72 atoms, in which a hole's images lie at least 8.6 Å away. The electron leaves the cell, whose charge a uniform background cancels.

With this electronic permittivity, from r²SCAN for independent particles, the images' energy is 0.739 eV.

```
  frequency dependent      REAL DIELECTRIC FUNCTION (independent particle, no local field effects) density-density
     E(ev)        X           Y           Z
  ------------------------------------------------
    0.000000    3.282408    3.290687    3.302571
```

Only the diagonal is shown and used.

A hole in B3's 1s shell, on a 2×2×2 mesh. The settings with the hole are below, and then the last cycles without it and with it.

(This output is printed above, under “Core-level photoemission of Sr2SnB12O21, polymorph F1”.)

The transitions use 528 bands on a 3×3×3 mesh, and are amplified 1000 times. These are VASP's rows round the strongest, with the energy in eV on its own scale and ε₂ along xx, yy and zz, cut of the off-diagonal columns, which aren't used:

```
    193.953177201994      1.881292719750      6.217461469002      0.293111931230
    193.974703794210      3.726259352704      6.236050350606      0.247805113137
    193.996230386426      6.828704119796      6.942135951437      0.244505476627
    194.017756978642     11.235691764195      8.227519140221      0.304013554355
    194.039283570858     16.137367364754      9.516916653146      0.392112756378
    194.060810163074     19.596969633574     10.338617555266      0.455519144382
    194.082336755290     19.782088499364     10.620236529369      0.456438872210
    194.103863347507     16.652046384426     10.347139446361      0.390922634146
    194.125389939723     12.002245450883      9.248522947251      0.287751423206
    194.146916531939      8.016530914158      7.430199589447      0.189092530971
    194.168443124155      5.858076977588      5.739869007806      0.123704983771
    194.189969716371      5.297391178584      4.902557332989      0.097849578325
    194.211496308587      5.443331530489      4.782030706174      0.106060269613
```

In the strongest row the mean of xx, yy and zz is 10.3, so before any further broadening σ = 194.1 eV × (10.3/1000) × 606 Å³/(ħc = 1973.3 eV Å) = 61.3 Mb, as 1 Å² is 100 Mb. The table's scale differs from the bands' by a constant, and on theirs that row is at 11.32 eV.

With the PAW file's arbitrary constant, the hole changes the energy by (-751.867) − (-729.475) = -22.392 eV, and the lowest empty level is at 9.065 eV. So on the scale with that constant, which isn't the photon's energy, the transitions begin at -13.327 eV. This site stands for B1, B3, B5.

A hole in B9's 1s shell, on a 2×2×2 mesh. The settings with the hole are below, and then the last cycles without it and with it.

(This output is printed above, under “Core-level photoemission of Sr2SnB12O21, polymorph F1”.)

The transitions use 528 bands on a 3×3×3 mesh, and are amplified 1000 times. These are VASP's rows round the strongest, with the energy in eV on its own scale and ε₂ along xx, yy and zz, cut of the off-diagonal columns, which aren't used:

```
    193.488655334260      0.050978570037      0.256525069226      0.219737546855
    193.510204652890      0.201945671266      1.004067589726      0.919686818115
    193.531753971520      0.611222066906      3.143565749033      2.869796725579
    193.553303290150      1.373634125133      7.393937893330      6.681705912794
    193.574852608780      2.324164948033     13.173771874247     11.755173390267
    193.596401927410      2.993627646462     17.866605416236     15.739227383907
    193.617951246040      2.947437982648     18.419021780251     16.045443334310
    193.639500564670      2.212226626372     14.355278606583     12.398387712524
    193.661049883300      1.256194214843      8.393968677123      7.207169424787
    193.682599201930      0.533978790103      3.648431897239      3.121824388840
    193.704148520560      0.168213842659      1.166158158453      0.997186825055
    193.725697839190      0.042242852342      0.272223647523      0.239073992429
    193.747247157820      0.028852441442      0.054141202708      0.081863592241
```

In the strongest row the mean of xx, yy and zz is 12.5, so before any further broadening σ = 193.6 eV × (12.5/1000) × 606 Å³/(ħc = 1973.3 eV Å) = 74.2 Mb, as 1 Å² is 100 Mb. The table's scale differs from the bands' by a constant, and on theirs that row is at 10.86 eV.

With the PAW file's arbitrary constant, the hole changes the energy by (-751.690) − (-729.473) = -22.216 eV, and the lowest empty level is at 8.902 eV. So on the scale with that constant, which isn't the photon's energy, the transitions begin at -13.314 eV. This site stands for B4, B7, B9, B11.

A hole in B10's 1s shell, on a 2×2×2 mesh. The settings with the hole are below, and then the last cycles without it and with it.

(This output is printed above, under “Core-level photoemission of Sr2SnB12O21, polymorph F1”.)

The transitions use 528 bands on a 3×3×3 mesh, and are amplified 1000 times. These are VASP's rows round the strongest, with the energy in eV on its own scale and ε₂ along xx, yy and zz, cut of the off-diagonal columns, which aren't used:

```
    192.194981134288      0.594727062860      0.344590512507      1.148629990622
    192.216496436055      0.217039443171      1.017074268926      3.244385564963
    192.238011737822      0.230532107583      2.241066834192      7.095427525209
    192.259527039589      0.378156224530      3.808967084256     11.977832995598
    192.281042341357      0.546943832417      5.216818808553     16.244019976540
    192.302557643124      0.699883142195      6.079017793873     18.629692295998
    192.324072944891      0.869928900684      6.426117513772     19.172063469369
    192.345588246658      1.071808556269      6.455216560233     18.559021290305
    192.367103548425      1.175662536745      5.994260049056     16.639702315318
    192.388618850192      1.013430349980      4.680439865467     12.692705238005
    192.410134151959      0.638630617409      2.805090892408      7.513149155666
    192.431649453726      0.284917887502      1.221393592911      3.252148054159
    192.453164755493      0.088831248586      0.376165810327      0.998954893088
```

In the strongest row the mean of xx, yy and zz is 8.82, so before any further broadening σ = 192.3 eV × (8.82/1000) × 606 Å³/(ħc = 1973.3 eV Å) = 52.1 Mb, as 1 Å² is 100 Mb. The table's scale differs from the bands' by a constant, and on theirs that row is at 9.56 eV.

With the PAW file's arbitrary constant, the hole changes the energy by (-751.525) − (-729.474) = -22.051 eV, and the lowest empty level is at 8.776 eV. So on the scale with that constant, which isn't the photon's energy, the transitions begin at -13.275 eV. This site stands for B2, B6, B8, B10, B12.

A hole in O2's 1s shell, on a 2×2×2 mesh. The settings with the hole are below, and then the last cycles without it and with it.

(This output is printed above, under “Core-level photoemission of Sr2SnB12O21, polymorph F1”.)

The transitions use 528 bands on a 3×3×3 mesh, and are amplified 10000 times. These are VASP's rows round the strongest, with the energy in eV on its own scale and ε₂ along xx, yy and zz, cut of the off-diagonal columns, which aren't used:

```
    527.422232764401      1.411273323497      1.366178805926      2.270318207046
    527.444451063825      1.701083527338      1.567031970531      2.363256037938
    527.466669363249      1.998753430599      1.814865444126      2.332835012348
    527.488887662673      2.302721848459      2.132640374924      2.115322889026
    527.511105962097      2.662558375148      2.584612354476      1.910232773840
    527.533324261521      3.011114002493      3.108991733498      1.924609210327
    527.555542560945      3.095096681655      3.459966853727      2.068333748170
    527.577760860369      2.789417965608      3.444281578116      2.073749511228
    527.599979159793      2.303842647038      3.098960143972      1.868875609660
    527.622197459217      1.916781794780      2.631340684834      1.606336616022
    527.644415758641      1.722879460865      2.326076905113      1.408989567017
    527.666634058065      1.677454467278      2.329621226109      1.264892975430
    527.688852357489      1.695310686644      2.442286817882      1.111948929073
```

In the strongest row the mean of xx, yy and zz is 2.87, so before any further broadening σ = 527.6 eV × (2.87/10000) × 606 Å³/(ħc = 1973.3 eV Å) = 4.66 Mb, as 1 Å² is 100 Mb. The table's scale differs from the bands' by a constant, and on theirs that row is at 12.85 eV.

With the PAW file's arbitrary constant, the hole changes the energy by (-859.089) − (-729.504) = -129.585 eV, and the lowest empty level is at 8.862 eV. So on the scale with that constant, which isn't the photon's energy, the transitions begin at -120.724 eV. This site stands for O2, O4.

A hole in O3's 1s shell, on a 2×2×2 mesh. The settings with the hole are below, and then the last cycles without it and with it.

(This output is printed above, under “Core-level photoemission of Sr2SnB12O21, polymorph F1”.)

The transitions use 528 bands on a 3×3×3 mesh, and are amplified 10000 times. These are VASP's rows round the strongest, with the energy in eV on its own scale and ε₂ along xx, yy and zz, cut of the off-diagonal columns, which aren't used:

```
    529.999014701211      0.875675641552      0.298398625374      1.694089513054
    530.021284697533      0.924434231102      0.277302943187      1.882658446200
    530.043554693855      0.947524082378      0.296684693519      2.062962654152
    530.065824690177      0.977287201326      0.385125181633      2.214685036906
    530.088094686499      1.037841154124      0.556883717400      2.374188927423
    530.110364682820      1.106146958498      0.755346015675      2.545472645304
    530.132634679142      1.104222082122      0.870764697465      2.598052415143
    530.154904675464      1.001259427649      0.851340637011      2.395115211846
    530.177174671786      0.903411375337      0.777105948225      2.026492367905
    530.199444668108      0.918820026329      0.761758494510      1.729201446980
    530.221714664430      0.998023668314      0.794765642986      1.615534830137
    530.243984660751      1.030080885873      0.780215173824      1.644502629871
    530.266254657073      1.015640076096      0.707276454110      1.738373079059
```

In the strongest row the mean of xx, yy and zz is 1.52, so before any further broadening σ = 530.1 eV × (1.52/10000) × 606 Å³/(ħc = 1973.3 eV Å) = 2.48 Mb, as 1 Å² is 100 Mb. The table's scale differs from the bands' by a constant, and on theirs that row is at 15.43 eV.

With the PAW file's arbitrary constant, the hole changes the energy by (-860.101) − (-729.516) = -130.585 eV, and the lowest empty level is at 8.594 eV. So on the scale with that constant, which isn't the photon's energy, the transitions begin at -121.991 eV. This site stands for O3, O8, O10, O16, O21.

A hole in O5's 1s shell, on a 2×2×2 mesh. The settings with the hole are below, and then the last cycles without it and with it.

(This output is printed above, under “Core-level photoemission of Sr2SnB12O21, polymorph F1”.)

The transitions use 528 bands on a 3×3×3 mesh, and are amplified 10000 times. These are VASP's rows round the strongest, with the energy in eV on its own scale and ε₂ along xx, yy and zz, cut of the off-diagonal columns, which aren't used:

```
    530.780201424473      0.639023664943      4.534734761475      1.028315562582
    530.802486688642      0.683564701560      5.162572060437      1.268636560449
    530.824771952811      0.662175210849      5.548552276012      1.377515264599
    530.847057216980      0.613293502593      6.005292189863      1.430924213964
    530.869342481149      0.611312611376      6.644240893408      1.479023829035
    530.891627745318      0.676001114750      7.068514837156      1.467530701695
    530.913913009487      0.799221882012      7.028420557775      1.390160692766
    530.936198273656      0.968068595410      6.655647521532      1.301914915208
    530.958483537825      1.115600398296      6.084355252805      1.213515807935
    530.980768801994      1.148489112759      5.372996276895      1.117331763213
    531.003054066163      1.055752294631      4.673376648972      1.047882434293
    531.025339330332      0.914943107036      4.238317884948      1.052670792635
    531.047624594500      0.792814618506      4.148624430962      1.124843465047
```

In the strongest row the mean of xx, yy and zz is 3.07, so before any further broadening σ = 530.9 eV × (3.07/10000) × 606 Å³/(ħc = 1973.3 eV Å) = 5.01 Mb, as 1 Å² is 100 Mb. The table's scale differs from the bands' by a constant, and on theirs that row is at 16.21 eV.

With the PAW file's arbitrary constant, the hole changes the energy by (-860.377) − (-729.508) = -130.869 eV, and the lowest empty level is at 9.119 eV. So on the scale with that constant, which isn't the photon's energy, the transitions begin at -121.749 eV. This site stands for O5.

A hole in O6's 1s shell, on a 2×2×2 mesh. The settings with the hole are below, and then the last cycles without it and with it.

(This output is printed above, under “Core-level photoemission of Sr2SnB12O21, polymorph F1”.)

The transitions use 528 bands on a 3×3×3 mesh, and are amplified 10000 times. These are VASP's rows round the strongest, with the energy in eV on its own scale and ε₂ along xx, yy and zz, cut of the off-diagonal columns, which aren't used:

```
    530.186877117495      2.400676128588      2.482080604059      0.358739597693
    530.209209776398      2.320460283729      2.545785858265      0.424059373282
    530.231542435300      1.999370559104      2.513182815921      0.458580366187
    530.253875094202      1.719520147845      2.541343688448      0.465490226342
    530.276207753104      1.740611680405      2.692862913778      0.456281653216
    530.298540412007      1.968361275802      2.830141054513      0.446246659488
    530.320873070909      2.121851242723      2.786124669237      0.461400024979
    530.343205729811      2.088520189566      2.548103818812      0.501279233372
    530.365538388714      1.973540519706      2.236006289082      0.524709205250
    530.387871047616      1.864344014582      1.991877400994      0.500067482504
    530.410203706518      1.723601169802      1.885980164927      0.439933867717
    530.432536365420      1.545974019730      1.884897960768      0.375980486204
    530.454869024323      1.416742364873      1.924534974819      0.323724373664
```

In the strongest row the mean of xx, yy and zz is 1.79, so before any further broadening σ = 530.3 eV × (1.79/10000) × 606 Å³/(ħc = 1973.3 eV Å) = 2.92 Mb, as 1 Å² is 100 Mb. The table's scale differs from the bands' by a constant, and on theirs that row is at 15.62 eV.

With the PAW file's arbitrary constant, the hole changes the energy by (-859.941) − (-729.510) = -130.431 eV, and the lowest empty level is at 9.165 eV. So on the scale with that constant, which isn't the photon's energy, the transitions begin at -121.267 eV. This site stands for O1, O6, O7, O13.

A hole in O17's 1s shell, on a 2×2×2 mesh. The settings with the hole are below, and then the last cycles without it and with it.

(This output is printed above, under “Core-level photoemission of Sr2SnB12O21, polymorph F1”.)

The transitions use 528 bands on a 3×3×3 mesh, and are amplified 10000 times. These are VASP's rows round the strongest, with the energy in eV on its own scale and ε₂ along xx, yy and zz, cut of the off-diagonal columns, which aren't used:

```
    527.823912566356      2.623066940251      1.958129507952      1.391093680387
    527.846123827304      2.343436767976      1.543654237920      1.445734872775
    527.868335088253      2.153261728209      1.163346924832      1.613273699585
    527.890546349201      2.271568700696      1.117235149475      1.949484807841
    527.912757610150      2.749876047478      1.462324987994      2.214017151600
    527.934968871098      3.398612216146      2.007019926871      2.213782338155
    527.957180132046      3.865911743819      2.436877424490      2.035950608718
    527.979391392995      3.817306432271      2.486462329512      1.774084410771
    528.001602653943      3.195538907635      2.103386505646      1.422154609008
    528.023813914892      2.371447459306      1.508484621503      1.104190336964
    528.046025175840      1.852814238089      1.066801283739      1.071637168677
    528.068236436789      1.801203355939      1.013069364836      1.432688199450
    528.090447697737      1.951955245211      1.267533743622      2.036165509443
```

In the strongest row the mean of xx, yy and zz is 2.78, so before any further broadening σ = 528.0 eV × (2.78/10000) × 606 Å³/(ħc = 1973.3 eV Å) = 4.51 Mb, as 1 Å² is 100 Mb. The table's scale differs from the bands' by a constant, and on theirs that row is at 13.25 eV.

With the PAW file's arbitrary constant, the hole changes the energy by (-858.986) − (-729.503) = -129.483 eV, and the lowest empty level is at 9.137 eV. So on the scale with that constant, which isn't the photon's energy, the transitions begin at -120.345 eV. This site stands for O9, O11, O17, O18.

A hole in O19's 1s shell, on a 2×2×2 mesh. The settings with the hole are below, and then the last cycles without it and with it.

(This output is printed above, under “Core-level photoemission of Sr2SnB12O21, polymorph F1”.)

The transitions use 528 bands on a 3×3×3 mesh, and are amplified 10000 times. These are VASP's rows round the strongest, with the energy in eV on its own scale and ε₂ along xx, yy and zz, cut of the off-diagonal columns, which aren't used:

```
    530.736709839711      0.538088054190      4.296411601515      1.467412944653
    530.758980754957      0.607413874909      4.362525845564      1.602343873706
    530.781251670203      0.671644365418      4.328603642846      1.661349028702
    530.803522585450      0.714405164629      4.445597637234      1.672787461871
    530.825793500696      0.724505417598      4.862625013341      1.663979229294
    530.848064415942      0.730906871496      5.432323187199      1.623773840516
    530.870335331188      0.763012216935      5.825200166943      1.549931765392
    530.892606246435      0.766084908509      5.716274770368      1.428045545417
    530.914877161681      0.663536510245      5.047636115711      1.228407699972
    530.937148076927      0.500887510504      4.168775227367      0.996827477412
    530.959418992173      0.405978459600      3.506707816029      0.846257831353
    530.981689907419      0.430579477071      3.213120936768      0.831806865821
    531.003960822666      0.509993458282      3.258101479613      0.894063741493
```

In the strongest row the mean of xx, yy and zz is 2.71, so before any further broadening σ = 530.9 eV × (2.71/10000) × 606 Å³/(ħc = 1973.3 eV Å) = 4.42 Mb, as 1 Å² is 100 Mb. The table's scale differs from the bands' by a constant, and on theirs that row is at 16.17 eV.

With the PAW file's arbitrary constant, the hole changes the energy by (-860.254) − (-729.509) = -130.745 eV, and the lowest empty level is at 8.752 eV. So on the scale with that constant, which isn't the photon's energy, the transitions begin at -121.993 eV. This site stands for O12, O14, O19.

A hole in O20's 1s shell, on a 2×2×2 mesh. The settings with the hole are below, and then the last cycles without it and with it.

(This output is printed above, under “Core-level photoemission of Sr2SnB12O21, polymorph F1”.)

The transitions use 528 bands on a 3×3×3 mesh, and are amplified 10000 times. These are VASP's rows round the strongest, with the energy in eV on its own scale and ε₂ along xx, yy and zz, cut of the off-diagonal columns, which aren't used:

```
    527.211481452530      0.536638231559      0.793486254528      1.273688374129
    527.233757885582      0.591947685356      0.865636437924      1.232726632218
    527.256034318633      0.742356858111      1.082838870636      1.359313382167
    527.278310751685      1.030270204733      1.536698565775      1.901024998656
    527.300587184736      1.440643985788      2.209900547137      2.906519038474
    527.322863617788      1.836332197713      2.905691912935      3.994071992631
    527.345140050839      2.026506954998      3.287582846542      4.574314930758
    527.367416483891      1.960139375336      3.159569285630      4.362725434983
    527.389692916943      1.801134428884      2.728575356733      3.635121806656
    527.411969349994      1.721311024318      2.355836778332      2.881783081492
    527.434245783046      1.694804174556      2.120584608684      2.327177397972
    527.456522216097      1.594824830267      1.857644111964      1.910738010902
    527.478798649149      1.404561177366      1.492140137979      1.550999269279
```

In the strongest row the mean of xx, yy and zz is 3.3, so before any further broadening σ = 527.3 eV × (3.3/10000) × 606 Å³/(ħc = 1973.3 eV Å) = 5.34 Mb, as 1 Å² is 100 Mb. The table's scale differs from the bands' by a constant, and on theirs that row is at 12.64 eV.

With the PAW file's arbitrary constant, the hole changes the energy by (-859.816) − (-729.506) = -130.310 eV, and the lowest empty level is at 8.358 eV. So on the scale with that constant, which isn't the photon's energy, the transitions begin at -121.952 eV. This site stands for O15, O20.

A hole in Sr1's 1s shell, on a 2×2×2 mesh. The settings with the hole are below, and then the last cycles without it and with it.

```
ENCUT = 450
LREAL = Auto
NBANDS = 197
ISMEAR = 0
SIGMA = 0.03
METAGGA = R2SCAN
ICORELEVEL = 2
CLNT = 3
CLN = 1
CLL = 0
CLZ = 1
NELECT = 372.0

       N       E                     dE             d eps       ncg     rms          rms(c)
DAV:   9    -0.734249233294E+03    0.77835E-05   -0.87916E-04  3112   0.837E-02    0.204E-02
DAV:  10    -0.734249255074E+03   -0.21780E-04   -0.82276E-05  1696   0.313E-02
   1 F= -.73424926E+03 E0= -.73424926E+03  d E =-.109505E-27
the core state eigenenergies are
  67-  1s -16008.4722  2s  -2175.3510  2p  -1936.5492  3s   -334.8025  3p   -256.4537
       3d   -126.7107

       N       E                     dE             d eps       ncg     rms          rms(c)
DAV:   4    -0.480927197391E+03   -0.47943E-04   -0.20160E-04  2019   0.651E-02    0.818E-02
DAV:   5    -0.480927228928E+03   -0.31538E-04   -0.11285E-04  1680   0.289E-02
   1 F= -.48092723E+03 E0= -.48092723E+03  d E =-.231653E-22
```

The transitions use 528 bands on a 3×3×3 mesh, and are amplified 1e+07 times. These are VASP's rows round the strongest, with the energy in eV on its own scale and ε₂ along xx, yy and zz, cut of the off-diagonal columns, which aren't used:

```
  15948.691680407796      0.598411662882      1.741182338091      0.298444066369
  15948.716516345054      0.644426554116      1.682318320513      0.223222299991
  15948.741352282310      0.667140786679      1.750046270772      0.249374381279
  15948.766188219568      0.702604029309      1.993323973114      0.362068173299
  15948.791024156826      0.826840143318      2.376939144707      0.536960930787
  15948.815860094084      0.980184665976      2.617044165287      0.717843521015
  15948.840696031340      1.046769516419      2.499276212731      0.846032346837
  15948.865531968599      0.965543552843      2.160286310048      0.877626247712
  15948.890367905857      0.745424810912      1.775425178017      0.783261832954
  15948.915203843115      0.530332077126      1.421401410584      0.634703803537
  15948.940039780371      0.494265908071      1.226370926236      0.573179612605
  15948.964875717629      0.624610852694      1.203624407222      0.625297037321
  15948.989711654887      0.742215873643      1.175496566744      0.699051242914
```

In the strongest row the mean of xx, yy and zz is 1.46, so before any further broadening σ = 15948.8 eV × (1.46/1e+07) × 606 Å³/(ħc = 1973.3 eV Å) = 0.0717 Mb, as 1 Å² is 100 Mb. The table's scale differs from the bands' by a constant, and on theirs that row is at 14.77 eV.

With the PAW file's arbitrary constant, the hole changes the energy by (-480.927) − (-734.249) = 253.322 eV, and the lowest empty level is at 7.778 eV. So on the scale with that constant, which isn't the photon's energy, the transitions begin at 261.100 eV. This site stands for Sr1, Sr2.

A hole in Sn1's 1s shell, on a 2×2×2 mesh. The settings with the hole are below, and then the last cycles without it and with it.

```
ENCUT = 450
LREAL = Auto
NBANDS = 202
ISMEAR = 0
SIGMA = 0.03
NELECT = 382.0
METAGGA = R2SCAN
ICORELEVEL = 2
CLNT = 4
CLN = 1
CLL = 0
CLZ = 1

       N       E                     dE             d eps       ncg     rms          rms(c)
DAV:   9    -0.729470135938E+03    0.75069E-03   -0.39002E-03  4792   0.363E-01    0.380E-02
DAV:  10    -0.729470153801E+03   -0.17863E-04   -0.59132E-04  3296   0.751E-02
   1 F= -.72947015E+03 E0= -.72947015E+03  d E =-.183788E-19
the core state eigenenergies are
  71-  1s -29115.8142  2s  -4412.5130  2p  -3966.3253  3s   -854.7046  3p   -707.6804
       3d   -481.4114  4s   -131.9544  4p    -87.0493

       N       E                     dE             d eps       ncg     rms          rms(c)
DAV:  11    -0.475594586716E+03    0.35035E-03   -0.19952E-03  4928   0.257E-01    0.470E-02
DAV:  12    -0.475594532171E+03    0.54545E-04   -0.41118E-04  3144   0.751E-02
   1 F= -.47559453E+03 E0= -.47559453E+03  d E =-.400494E-33
```

The transitions use 544 bands on a 3×3×3 mesh, and are amplified 3e+07 times. These are VASP's rows round the strongest, with the energy in eV on its own scale and ε₂ along xx, yy and zz, cut of the off-diagonal columns, which aren't used:

```
  29014.329238667331      0.003402929022      0.001585936964      0.014618659675
  29014.354015335484      0.042857011534      0.020019767987      0.185012525871
  29014.378792003634      0.335473600651      0.157113816360      1.454368867446
  29014.403568671787      1.638895508077      0.769804119555      7.129679747201
  29014.428345339940      5.023423258731      2.367779122502     21.913678804047
  29014.453122008093      9.725210560789      4.604190722340     42.528217189684
  29014.477898676243     11.988008416063      5.709154088772     52.581874209729
  29014.502675344396      9.494354411792      4.558780222916     41.851876447595
  29014.527452012549      4.875677299172      2.366962907000     21.670781856266
  29014.552228680703      1.658435502987      0.809480522182      7.372517226663
  29014.577005348856      0.613046115480      0.229869534044      1.796702334482
  29014.601782017005      1.659681676650      0.343200354305      1.212759910908
  29014.626558685159      6.416824398097      1.259964693985      3.869775100744
```

In the strongest row the mean of xx, yy and zz is 23.4, so before any further broadening σ = 29014.5 eV × (23.4/3e+07) × 606 Å³/(ħc = 1973.3 eV Å) = 0.696 Mb, as 1 Å² is 100 Mb. The table's scale differs from the bands' by a constant, and on theirs that row is at 7.07 eV.

With the PAW file's arbitrary constant, the hole changes the energy by (-475.595) − (-729.470) = 253.876 eV, and the lowest empty level is at 6.343 eV. So on the scale with that constant, which isn't the photon's energy, the transitions begin at 260.218 eV. This site stands for Sn1.

### SrB4O7, a competing phase

Within 0.02 Å its space group is Pmn21, and its cell of 24 atoms has these vectors in Å, which fix x, y and z: a₁ = (0.0000, 0.0000, -4.2271); a₂ = (0.0000, -4.4167, 0.0000); a₃ = (-10.6752, 0.0000, 0.0000). Each atom's number in VASP's tables for this cell (a supercell has its own), its site and its fractional coordinates are:

(This output is printed above, under “NMR shieldings of Sr2SnB12O21, polymorph F1”.)

(This table is printed above, under “NMR shieldings of Sr2SnB12O21, polymorph F1”.)

Its holes are made in a supercell of 96 atoms, in which a hole's images lie at least 8.8 Å away. The electron leaves the cell, whose charge a uniform background cancels.

With this electronic permittivity, from r²SCAN for independent particles, the images' energy is 0.720 eV.

```
  frequency dependent      REAL DIELECTRIC FUNCTION (independent particle, no local field effects) density-density
     E(ev)        X           Y           Z
  ------------------------------------------------
    0.000000    3.042863    3.031112    3.041214
```

Only the diagonal is shown and used.

A hole in B1's 1s shell, on a 2×2×2 mesh. The settings with the hole are below, and then the last cycles without it and with it.

(This output is printed above, under “Core-level photoemission of Sr2SnB12O21, polymorph F1”.)

The transitions use 704 bands on a 4×3×3 mesh, and are amplified 1000 times. These are VASP's rows round the strongest, with the energy in eV on its own scale and ε₂ along xx, yy and zz, cut of the off-diagonal columns, which aren't used:

```
    191.931008805804      0.715583331494      0.155055938919     42.612255078755
    191.952519570967      0.743685892160      0.387948552707     41.715303770291
    191.974030336129      0.649543947310      1.571610929827     30.092264727616
    191.995541101292      0.717021119474      5.826431762024     16.077463544147
    192.017051866454      1.265948013376     15.839815286811      6.527349270603
    192.038562631617      2.235093501796     30.400776476293      2.365890588385
    192.060073396780      2.966851763735     40.925591400818      1.172511566706
    192.081584161942      2.787655764128     38.568304860754      0.808469094238
    192.103094927105      1.834660160271     25.411649372492      0.495062627314
    192.124605692268      0.843594212340     11.692476678239      0.221869358077
    192.146116457430      0.270653817406      3.753129796194      0.070005637835
    192.167627222593      0.060527508444      0.839602145247      0.015440145018
    192.189137987756      0.009426579975      0.130786838858      0.002375618635
```

In the strongest row the mean of xx, yy and zz is 15, so before any further broadening σ = 192.1 eV × (15/1000) × 797 Å³/(ħc = 1973.3 eV Å) = 117 Mb, as 1 Å² is 100 Mb. The table's scale differs from the bands' by a constant, and on theirs that row is at 9.30 eV.

With the PAW file's arbitrary constant, the hole changes the energy by (-984.185) − (-962.251) = -21.934 eV, and the lowest empty level is at 9.159 eV. So on the scale with that constant, which isn't the photon's energy, the transitions begin at -12.775 eV. This site stands for B1.

A hole in B2's 1s shell, on a 2×2×2 mesh. The settings with the hole are below, and then the last cycles without it and with it.

(This output is printed above, under “Core-level photoemission of Sr2SnB12O21, polymorph F1”.)

The transitions use 704 bands on a 4×3×3 mesh, and are amplified 1000 times. These are VASP's rows round the strongest, with the energy in eV on its own scale and ε₂ along xx, yy and zz, cut of the off-diagonal columns, which aren't used:

```
    191.983853645348      0.040675982700      0.030174613691      0.028203744128
    192.005388947766      0.277020701340      0.205245597625      0.192044525090
    192.026924250183      1.314757629912      0.972780646211      0.911265628462
    192.048459552601      4.354933901442      3.217377425295      3.017706597393
    192.069994855018     10.083236514485      7.437239381296      6.985163548784
    192.091530157436     16.344769397619     12.034348615124     11.319335245106
    192.113065459853     18.575539669766     13.650969661263     12.859789749525
    192.134600762270     14.818238228229     10.868125143334     10.254771858825
    192.156136064688      8.303866613199      6.077835108848      5.744295858362
    192.177671367105      3.269737461105      2.388289165782      2.260948905226
    192.199206669523      0.904439136958      0.659288560221      0.625141118269
    192.220741971940      0.175606716257      0.127760413497      0.121329118279
    192.242277274358      0.023904169980      0.017359647369      0.016509403538
```

In the strongest row the mean of xx, yy and zz is 15, so before any further broadening σ = 192.1 eV × (15/1000) × 797 Å³/(ħc = 1973.3 eV Å) = 117 Mb, as 1 Å² is 100 Mb. The table's scale differs from the bands' by a constant, and on theirs that row is at 9.35 eV.

With the PAW file's arbitrary constant, the hole changes the energy by (-984.496) − (-962.250) = -22.246 eV, and the lowest empty level is at 9.340 eV. So on the scale with that constant, which isn't the photon's energy, the transitions begin at -12.906 eV. This site stands for B2.

A hole in O1's 1s shell, on a 2×2×2 mesh. The settings with the hole are below, and then the last cycles without it and with it.

(This output is printed above, under “Core-level photoemission of Sr2SnB12O21, polymorph F1”.)

The transitions use 704 bands on a 4×3×3 mesh, and are amplified 10000 times. These are VASP's rows round the strongest, with the energy in eV on its own scale and ε₂ along xx, yy and zz, cut of the off-diagonal columns, which aren't used:

```
    530.105345416270      0.878338746833      1.359141775233      0.382644263524
    530.127650879808      0.871530266685      1.633805288576      0.391703630885
    530.149956343347      0.920815283408      1.995215172110      0.390889991949
    530.172261806885      1.010069813177      2.324060010914      0.379312056475
    530.194567270423      1.097181682762      2.534338935251      0.361079030906
    530.216872733962      1.171358750009      2.636815044211      0.353058576685
    530.239178197500      1.229636198047      2.639325744212      0.365345694353
    530.261483661038      1.218665273523      2.478250194270      0.375428889667
    530.283789124577      1.099642225501      2.137695218361      0.358081787350
    530.306094588115      0.949644717033      1.753177709562      0.333372134960
    530.328400051653      0.884950419861      1.508643502254      0.337468188164
    530.350705515192      0.901551092376      1.443228166982      0.358043897130
    530.373010978730      0.898236188317      1.453811904049      0.351401105090
```

In the strongest row the mean of xx, yy and zz is 1.41, so before any further broadening σ = 530.2 eV × (1.41/10000) × 797 Å³/(ħc = 1973.3 eV Å) = 3.02 Mb, as 1 Å² is 100 Mb. The table's scale differs from the bands' by a constant, and on theirs that row is at 15.54 eV.

With the PAW file's arbitrary constant, the hole changes the energy by (-1092.580) − (-962.288) = -130.291 eV, and the lowest empty level is at 10.761 eV. So on the scale with that constant, which isn't the photon's energy, the transitions begin at -119.530 eV. This site stands for O1, O2.

A hole in O3's 1s shell, on a 2×2×2 mesh. The settings with the hole are below, and then the last cycles without it and with it.

(This output is printed above, under “Core-level photoemission of Sr2SnB12O21, polymorph F1”.)

The transitions use 704 bands on a 4×3×3 mesh, and are amplified 10000 times. These are VASP's rows round the strongest, with the energy in eV on its own scale and ε₂ along xx, yy and zz, cut of the off-diagonal columns, which aren't used:

```
    528.004033462829      1.228880344427      1.756938277783      1.096916398545
    528.026237942683      1.432915870695      2.091301518760      1.081621392732
    528.048442422537      1.589208501025      2.316166964687      0.993962281417
    528.070646902391      1.837523832662      2.570668233713      0.894492603943
    528.092851382245      2.179033081805      2.925047724649      0.847129045848
    528.115055862099      2.437421382657      3.286556118665      0.808645873604
    528.137260341954      2.476154848668      3.538666844980      0.731299139036
    528.159464821808      2.318669539094      3.624906376546      0.662239442592
    528.181669301662      2.059382384644      3.492784211818      0.674305424243
    528.203873781516      1.753112825831      3.102875786421      0.765607117569
    528.226078261370      1.467391922073      2.603283088221      0.910303887772
    528.248282741224      1.312911729151      2.262285230316      1.124131886758
    528.270487221078      1.316151958357      2.151227962272      1.390168171464
```

In the strongest row the mean of xx, yy and zz is 2.25, so before any further broadening σ = 528.1 eV × (2.25/10000) × 797 Å³/(ħc = 1973.3 eV Å) = 4.8 Mb, as 1 Å² is 100 Mb. The table's scale differs from the bands' by a constant, and on theirs that row is at 13.43 eV.

With the PAW file's arbitrary constant, the hole changes the energy by (-1091.594) − (-962.280) = -129.314 eV, and the lowest empty level is at 10.250 eV. So on the scale with that constant, which isn't the photon's energy, the transitions begin at -119.063 eV. This site stands for O3.

A hole in O4's 1s shell, on a 2×2×2 mesh. The settings with the hole are below, and then the last cycles without it and with it.

(This output is printed above, under “Core-level photoemission of Sr2SnB12O21, polymorph F1”.)

The transitions use 704 bands on a 4×3×3 mesh, and are amplified 10000 times. These are VASP's rows round the strongest, with the energy in eV on its own scale and ε₂ along xx, yy and zz, cut of the off-diagonal columns, which aren't used:

```
    529.765099205296      2.867293447064      0.340129864505      0.486770009060
    529.787395295603      3.368531228112      0.338187089181      0.506551932218
    529.809691385910      3.512986792061      0.319889676450      0.490477001123
    529.831987476218      3.487444701350      0.281460801139      0.418742095011
    529.854283566525      3.692455966776      0.250256988392      0.327619689014
    529.876579656832      4.140503780312      0.258480020287      0.261143758180
    529.898875747139      4.329312454955      0.309011952318      0.220502598028
    529.921171837447      3.934506639129      0.388948203752      0.194193503592
    529.943467927754      3.273422033986      0.485571010866      0.192439405226
    529.965764018061      2.808745354466      0.566985686396      0.219016246731
    529.988060108368      2.595432731287      0.590779112724      0.253623435346
    530.010356198676      2.483512976562      0.555923249699      0.279341689080
    530.032652288983      2.442676705941      0.507416244291      0.289514862558
```

In the strongest row the mean of xx, yy and zz is 1.62, so before any further broadening σ = 529.9 eV × (1.62/10000) × 797 Å³/(ħc = 1973.3 eV Å) = 3.47 Mb, as 1 Å² is 100 Mb. The table's scale differs from the bands' by a constant, and on theirs that row is at 15.19 eV.

With the PAW file's arbitrary constant, the hole changes the energy by (-1092.948) − (-962.289) = -130.659 eV, and the lowest empty level is at 10.690 eV. So on the scale with that constant, which isn't the photon's energy, the transitions begin at -119.969 eV. This site stands for O4.

A hole in Sr1's 1s shell, on a 2×2×2 mesh. The settings with the hole are below, and then the last cycles without it and with it.

```
ENCUT = 450
LREAL = Auto
NBANDS = 271
ISMEAR = 0
SIGMA = 0.03
METAGGA = R2SCAN
ICORELEVEL = 2
CLNT = 3
CLN = 1
CLL = 0
CLZ = 1
NELECT = 512.0

       N       E                     dE             d eps       ncg     rms          rms(c)
DAV:   7    -0.967025452732E+03    0.20311E-03   -0.21826E-03  4096   0.133E-01    0.512E-02
DAV:   8    -0.967025460409E+03   -0.76769E-05   -0.42414E-04  3520   0.449E-02
   1 F= -.96702546E+03 E0= -.96702546E+03  d E =-.635492E-37
the core state eigenenergies are
  89-  1s -16008.5060  2s  -2175.3864  2p  -1936.5844  3s   -334.8405  3p   -256.4917
       3d   -126.7487

       N       E                     dE             d eps       ncg     rms          rms(c)
DAV:   4    -0.713610887670E+03    0.27395E-04   -0.12328E-05  2528   0.984E-03    0.209E-02
DAV:   5    -0.713610894303E+03   -0.66331E-05   -0.36822E-06  2528   0.420E-03
   1 F= -.71361089E+03 E0= -.71361089E+03  d E =-.192371E-11
```

The transitions use 704 bands on a 4×3×3 mesh, and are amplified 1e+07 times. These are VASP's rows round the strongest, with the energy in eV on its own scale and ε₂ along xx, yy and zz, cut of the off-diagonal columns, which aren't used:

```
  15948.503032546938      1.455292713302      0.207457155482      0.200605383873
  15948.527869406580      1.640156298303      0.227827080041      0.194422623205
  15948.552706266222      1.579409132318      0.261299199360      0.238996439099
  15948.577543125866      1.501133020746      0.277498757220      0.298798623308
  15948.602379985508      1.716574912260      0.307420890693      0.333208292432
  15948.627216845151      2.153614066957      0.408899019657      0.323943489590
  15948.652053704793      2.408151186822      0.562537989753      0.305620552796
  15948.676890564437      2.294745945019      0.671719072339      0.309164446054
  15948.701727424079      2.124746277228      0.663822697833      0.318561366016
  15948.726564283721      2.201653812679      0.555692590349      0.305379015491
  15948.751401143363      2.322730419998      0.441188817446      0.267808128569
  15948.776238003007      2.141559133348      0.403231814437      0.229764486129
  15948.801074862649      1.688096002170      0.428055381075      0.211048907672
```

In the strongest row the mean of xx, yy and zz is 1.09, so before any further broadening σ = 15948.7 eV × (1.09/1e+07) × 797 Å³/(ħc = 1973.3 eV Å) = 0.0704 Mb, as 1 Å² is 100 Mb. The table's scale differs from the bands' by a constant, and on theirs that row is at 14.58 eV.

With the PAW file's arbitrary constant, the hole changes the energy by (-713.611) − (-967.025) = 253.415 eV, and the lowest empty level is at 7.669 eV. So on the scale with that constant, which isn't the photon's energy, the transitions begin at 261.084 eV. This site stands for Sr1.

### SnB4O7, a competing phase

Within 0.02 Å its space group is Pmn21, and its cell of 24 atoms has these vectors in Å, which fix x, y and z: a₁ = (0.0000, 0.0000, -4.2245); a₂ = (0.0000, -4.4375, 0.0000); a₃ = (-10.8301, 0.0000, 0.0000). Each atom's number in VASP's tables for this cell (a supercell has its own), its site and its fractional coordinates are:

(This output is printed above, under “NMR shieldings of Sr2SnB12O21, polymorph F1”.)

(This table is printed above, under “NMR shieldings of Sr2SnB12O21, polymorph F1”.)

Its holes are made in a supercell of 96 atoms, in which a hole's images lie at least 8.9 Å away. The electron leaves the cell, whose charge a uniform background cancels.

With this electronic permittivity, from r²SCAN for independent particles, the images' energy is 0.577 eV.

```
  frequency dependent      REAL DIELECTRIC FUNCTION (independent particle, no local field effects) density-density
     E(ev)        X           Y           Z
  ------------------------------------------------
    0.000000    3.825122    3.769145    3.710762
```

Only the diagonal is shown and used.

A hole in B1's 1s shell, on a 2×2×2 mesh. The settings with the hole are below, and then the last cycles without it and with it.

(This output is printed above, under “Core-level photoemission of Sr2SnB12O21, polymorph F1”.)

The transitions use 704 bands on a 4×3×3 mesh, and are amplified 1000 times. These are VASP's rows round the strongest, with the energy in eV on its own scale and ε₂ along xx, yy and zz, cut of the off-diagonal columns, which aren't used:

```
    194.316321449484      9.161409603340      7.606293097872     15.524470512322
    194.335643372406      9.579384363160      7.666922267174     14.537942500317
    194.354965295328      9.315458156294      7.441479018856     10.738979597811
    194.374287218249     10.297248091513      8.484280490983      6.612972810699
    194.393609141171     13.285365586603     11.106624060337      3.922337679443
    194.412931064093     16.530703004810     13.667715197938      2.704251100147
    194.432252987015     17.187126562302     13.952347570809      2.118046220355
    194.451574909936     14.158009084516     11.305432162143      1.555693043416
    194.470896832858      9.086609094336      7.164157869770      0.946970577708
    194.490218755780      4.512842074939      3.525270626592      0.456212935978
    194.509540678702      1.726460483564      1.339860620696      0.171032393010
    194.528862601623      0.506634325918      0.391420655890      0.049470692031
    194.548184524545      0.113575340842      0.087483049353      0.010972647552
```

In the strongest row the mean of xx, yy and zz is 11.1, so before any further broadening σ = 194.4 eV × (11.1/1000) × 812 Å³/(ħc = 1973.3 eV Å) = 88.7 Mb, as 1 Å² is 100 Mb. The table's scale differs from the bands' by a constant, and on theirs that row is at 11.67 eV.

With the PAW file's arbitrary constant, the hole changes the energy by (-1018.865) − (-996.392) = -22.473 eV, and the lowest empty level is at 8.672 eV. So on the scale with that constant, which isn't the photon's energy, the transitions begin at -13.802 eV. This site stands for B1.

A hole in B2's 1s shell, on a 2×2×2 mesh. The settings with the hole are below, and then the last cycles without it and with it.

(This output is printed above, under “Core-level photoemission of Sr2SnB12O21, polymorph F1”.)

The transitions use 704 bands on a 4×3×3 mesh, and are amplified 1000 times. These are VASP's rows round the strongest, with the energy in eV on its own scale and ε₂ along xx, yy and zz, cut of the off-diagonal columns, which aren't used:

```
    194.715171691159      0.104727797905      0.029867900664      0.000393180149
    194.734551113744      0.530745521111      0.151198882356      0.002010367613
    194.753930536329      2.028621822566      0.577402842111      0.007726635778
    194.773309958915      5.858630685016      1.666501846936      0.022370060582
    194.792689381500     12.807208135273      3.641953258718      0.048899595754
    194.812068804085     21.227973702492      6.036983014247      0.080895918656
    194.831448226670     26.717166558277      7.601803314544      0.101510545639
    194.850827649255     25.561377887124      7.279935603616      0.096810591983
    194.870207071840     18.603353885309      5.306001841372      0.070281078942
    194.889586494426     10.301838893199      2.944056014264      0.038877125325
    194.908965917011      4.339802290893      1.243303108315      0.016393183628
    194.928345339596      1.389997672737      0.399399394958      0.005268270896
    194.947724762181      0.338211958486      0.097512761613      0.001289814173
```

In the strongest row the mean of xx, yy and zz is 11.5, so before any further broadening σ = 194.8 eV × (11.5/1000) × 812 Å³/(ħc = 1973.3 eV Å) = 92 Mb, as 1 Å² is 100 Mb. The table's scale differs from the bands' by a constant, and on theirs that row is at 12.07 eV.

With the PAW file's arbitrary constant, the hole changes the energy by (-1018.674) − (-996.393) = -22.281 eV, and the lowest empty level is at 8.698 eV. So on the scale with that constant, which isn't the photon's energy, the transitions begin at -13.582 eV. This site stands for B2.

A hole in O2's 1s shell, on a 2×2×2 mesh. The settings with the hole are below, and then the last cycles without it and with it.

(This output is printed above, under “Core-level photoemission of Sr2SnB12O21, polymorph F1”.)

The transitions use 704 bands on a 4×3×3 mesh, and are amplified 10000 times. These are VASP's rows round the strongest, with the energy in eV on its own scale and ε₂ along xx, yy and zz, cut of the off-diagonal columns, which aren't used:

```
    527.427935851374      0.377696594789      0.036094249531      0.456740364515
    527.449326844417      0.981530551207      0.087520248684      1.195884277201
    527.470717837460      1.981605156947      0.161724166071      2.452118898521
    527.492108830504      3.296172310576      0.234770734732      4.179106441217
    527.513499823547      4.741331971023      0.283428574396      6.189725006491
    527.534890816590      5.948535836784      0.296837311146      7.974186293926
    527.556281809634      6.322297338174      0.270895372661      8.634432028147
    527.577672802677      5.470450258474      0.210012356630      7.548263612919
    527.599063795720      3.728417543097      0.134985329000      5.164537633629
    527.620454788763      1.959162001317      0.076717402602      2.713758931956
    527.641845781807      0.808435967474      0.062974614510      1.117038689006
    527.663236774850      0.351323140323      0.116212003130      0.472233982402
    527.684627767893      0.356087853767      0.258238142239      0.431744112013
```

In the strongest row the mean of xx, yy and zz is 5.08, so before any further broadening σ = 527.6 eV × (5.08/10000) × 812 Å³/(ħc = 1973.3 eV Å) = 11 Mb, as 1 Å² is 100 Mb. The table's scale differs from the bands' by a constant, and on theirs that row is at 12.85 eV.

With the PAW file's arbitrary constant, the hole changes the energy by (-1126.128) − (-996.422) = -129.706 eV, and the lowest empty level is at 8.659 eV. So on the scale with that constant, which isn't the photon's energy, the transitions begin at -121.048 eV. This site stands for O2.

A hole in O3's 1s shell, on a 2×2×2 mesh. The settings with the hole are below, and then the last cycles without it and with it.

(This output is printed above, under “Core-level photoemission of Sr2SnB12O21, polymorph F1”.)

The transitions use 704 bands on a 4×3×3 mesh, and are amplified 10000 times. These are VASP's rows round the strongest, with the energy in eV on its own scale and ε₂ along xx, yy and zz, cut of the off-diagonal columns, which aren't used:

```
    527.062391846758      0.111847151516      0.005623105181      0.047279247662
    527.083639791538      0.427841016384      0.021179134401      0.183743999851
    527.104887736318      1.188712556626      0.057683176315      0.520977384176
    527.126135681097      2.431210476401      0.115049400944      1.093619134809
    527.147383625877      3.754153170625      0.172459655859      1.746893661884
    527.168631570657      4.589189502268      0.204958687445      2.230857884194
    527.189879515437      4.776876586887      0.211218260693      2.443044046367
    527.211127460216      4.530829731511      0.205619580765      2.426738760583
    527.232375404996      3.945500157263      0.189105000285      2.178557183220
    527.253623349776      2.987910653526      0.151767145353      1.675103576671
    527.274871294556      1.841217399038      0.097948298770      1.038923722256
    527.296119239335      0.876969181298      0.048165789495      0.496135080612
    527.317367184115      0.311535389565      0.017462288486      0.176453739856
```

In the strongest row the mean of xx, yy and zz is 2.48, so before any further broadening σ = 527.2 eV × (2.48/10000) × 812 Å³/(ħc = 1973.3 eV Å) = 5.37 Mb, as 1 Å² is 100 Mb. The table's scale differs from the bands' by a constant, and on theirs that row is at 12.49 eV.

With the PAW file's arbitrary constant, the hole changes the energy by (-1127.092) − (-996.427) = -130.665 eV, and the lowest empty level is at 8.509 eV. So on the scale with that constant, which isn't the photon's energy, the transitions begin at -122.156 eV. This site stands for O1, O3.

A hole in O4's 1s shell, on a 2×2×2 mesh. The settings with the hole are below, and then the last cycles without it and with it.

(This output is printed above, under “Core-level photoemission of Sr2SnB12O21, polymorph F1”.)

The transitions use 704 bands on a 4×3×3 mesh, and are amplified 10000 times. These are VASP's rows round the strongest, with the energy in eV on its own scale and ε₂ along xx, yy and zz, cut of the off-diagonal columns, which aren't used:

```
    527.422430283985      1.064485557798      0.015671657238      0.606022793762
    527.443698960114      0.442749822706      0.049953319371      0.379921012264
    527.464967636242      0.290006299416      0.176337101609      0.653631100117
    527.486236312371      0.499280802715      0.470115397691      1.558266236261
    527.507504988499      0.922567518353      0.915192187611      2.933013459608
    527.528773664627      1.330143953370      1.303165096795      4.054135867743
    527.550042340756      1.508678430748      1.375039037933      4.097182919263
    527.571311016884      1.461212875516      1.116348116933      3.044121446353
    527.592579693013      1.362941867728      0.767796471508      1.694623165736
    527.613848369141      1.313810412799      0.533581782793      0.751186603107
    527.635117045270      1.260249911530      0.427946680733      0.319940997919
    527.656385721398      1.139672743109      0.377747939080      0.190694216724
    527.677654397526      0.989992784409      0.341717812732      0.187989713580
```

In the strongest row the mean of xx, yy and zz is 2.33, so before any further broadening σ = 527.6 eV × (2.33/10000) × 812 Å³/(ħc = 1973.3 eV Å) = 5.05 Mb, as 1 Å² is 100 Mb. The table's scale differs from the bands' by a constant, and on theirs that row is at 12.85 eV.

With the PAW file's arbitrary constant, the hole changes the energy by (-1127.354) − (-996.438) = -130.916 eV, and the lowest empty level is at 8.636 eV. So on the scale with that constant, which isn't the photon's energy, the transitions begin at -122.280 eV. This site stands for O4.

A hole in Sn1's 1s shell, on a 2×2×2 mesh. The settings with the hole are below, and then the last cycles without it and with it.

```
ENCUT = 450
LREAL = Auto
NBANDS = 252
ISMEAR = 0
SIGMA = 0.03
NELECT = 474.0
METAGGA = R2SCAN
ICORELEVEL = 2
CLNT = 3
CLN = 1
CLL = 0
CLZ = 1

       N       E                     dE             d eps       ncg     rms          rms(c)
DAV:  10    -0.996386871118E+03    0.14582E-03   -0.19607E-03  5444   0.202E-01    0.280E-02
DAV:  11    -0.996386896655E+03   -0.25536E-04   -0.25541E-04  3020   0.459E-02
   1 F= -.99638690E+03 E0= -.99638690E+03  d E =-.243630E-11
the core state eigenenergies are
  89-  1s -29115.4112  2s  -4412.1112  2p  -3965.9232  3s   -854.3059  3p   -707.2817
       3d   -481.0125  4s   -131.5602  4p    -86.6552

       N       E                     dE             d eps       ncg     rms          rms(c)
DAV:  12    -0.742833032936E+03    0.17173E-03   -0.61803E-04  4656   0.884E-02    0.328E-02
DAV:  13    -0.742832975323E+03    0.57613E-04   -0.93616E-05  2488   0.708E-02
   1 F= -.74283298E+03 E0= -.74283298E+03  d E =-.245000E-31
```

The transitions use 704 bands on a 4×3×3 mesh, and are amplified 3e+07 times. These are VASP's rows round the strongest, with the energy in eV on its own scale and ε₂ along xx, yy and zz, cut of the off-diagonal columns, which aren't used:

```
  29014.739486701772      0.001400092046     23.363525667218      8.526545271570
  29014.764254202848      0.000534687874      9.019755953091      3.339189520156
  29014.789021703928      0.000141170195      2.407790941304      1.318947833051
  29014.813789205004      0.000101780295      1.802483200238      3.265891019433
  29014.838556706083      0.000294902038      5.478044975414     11.617273698706
  29014.863324207159      0.000643170515     12.450170081015     26.562946097542
  29014.888091708239      0.000876087378     17.639991202317     37.700035639767
  29014.912859209315      0.000740630546     15.486630007490     33.149953376645
  29014.937626710394      0.000388119613      8.415031084560     18.040453886022
  29014.962394211470      0.000125933339      2.827271552623      6.070262601712
  29014.987161712550      0.000025271104      0.586804981911      1.261722428596
  29015.011929213626      0.000003132786      0.075174687554      0.161865307088
  29015.036696714706      0.000000239667      0.005939876513      0.012807207411
```

In the strongest row the mean of xx, yy and zz is 18.4, so before any further broadening σ = 29014.9 eV × (18.4/3e+07) × 812 Å³/(ħc = 1973.3 eV Å) = 0.734 Mb, as 1 Å² is 100 Mb. The table's scale differs from the bands' by a constant, and on theirs that row is at 7.48 eV.

With the PAW file's arbitrary constant, the hole changes the energy by (-742.833) − (-996.387) = 253.554 eV, and the lowest empty level is at 6.774 eV. So on the scale with that constant, which isn't the photon's energy, the transitions begin at 260.328 eV. This site stands for Sn1.

### The spectra

Each is the mean over directions and sites, broadened by a Gaussian of 0.7 eV and a Lorentzian of 0.4 eV. Energies are counted from where the reference's curve first reaches half its greatest height. Two crystals' maxima need not be the same features. So the reference's whole curve is moved, in steps of 0.01 eV up to 4 either way, and scaled, until it fits the other best by least squares, leaving out the last 4 eV. The misfit is the root mean square of what is left, as a share of the curve's own, and the shift is given only where that is under 15%. Transitions are kept up to 20 eV above the lowest empty level, or until bands run out, so an edge with weak low states ends soon after its main peak. A charged cell's images would raise a tightly bound final state by their energy and lower a free one by as much, so they aren't corrected for. The error bar is the largest of the difference between two crystals' image energies, the fit's own uncertainty, taken as half the range of shifts whose misfit is within a tenth of the best, and the spectra's step of 0.05 eV. In F1-1 these sites' edges stand in for their element's other sites: B3, B9 and B10 (of 12 sites); O2, O3, O5, O6, O17, O19 and O20 (of 21 sites); Sr1 (of 2 sites).

#### B

The curves' zero, the half height of SrB4O7's, lies at -13.25 eV on the scale with the file's constant. The cross-sections are in Mb per atom.

| Energy (eV) | Sr2SnB12O21 (F1) | SrB4O7 | SnB4O7 |
| --- | --- | --- | --- |
| -3.55 | 0.0763 | 0.087 | 0.0808 |
| -3.30 | 0.0912 | 0.101 | 0.0964 |
| -3.05 | 0.107 | 0.117 | 0.112 |
| -2.80 | 0.126 | 0.137 | 0.135 |
| -2.55 | 0.147 | 0.161 | 0.162 |
| -2.30 | 0.173 | 0.191 | 0.193 |
| -2.05 | 0.206 | 0.23 | 0.231 |
| -1.80 | 0.25 | 0.282 | 0.283 |
| -1.55 | 0.309 | 0.353 | 0.358 |
| -1.30 | 0.396 | 0.456 | 0.475 |
| -1.05 | 0.537 | 0.618 | 0.681 |
| -0.80 | 0.803 | 0.907 | 1.1 |
| -0.55 | 1.37 | 1.52 | 2.03 |
| -0.30 | 2.53 | 2.98 | 3.9 |
| -0.05 | 4.5 | 6.12 | 6.62 |
| +0.20 | 6.98 | 10.7 | 9.1 |
| +0.45 | 9.04 | 13.7 | 10.1 |
| +0.70 | 9.77 | 12.5 | 9.49 |
| +0.95 | 9.13 | 8.64 | 8.1 |
| +1.20 | 8.27 | 6.21 | 6.87 |
| +1.45 | 8.26 | 6.62 | 6.19 |
| +1.70 | 9.07 | 8.33 | 6.28 |
| +1.95 | 10.1 | 9 | 7.45 |
| +2.20 | 10.7 | 8.15 | 9.18 |
| +2.45 | 10.1 | 6.82 | 9.93 |
| +2.70 | 8.67 | 5.76 | 9.32 |
| +2.95 | 7.11 | 5.12 | 8.48 |
| +3.20 | 5.77 | 4.85 | 7.38 |
| +3.45 | 4.71 | 4.79 | 5.48 |
| +3.70 | 3.91 | 4.75 | 3.54 |
| +3.95 | 3.29 | 4.55 | 2.38 |
| +4.20 | 2.77 | 4.1 | 2.03 |
| +4.45 | 2.39 | 3.51 | 2.04 |
| +4.70 | 2.18 | 2.95 | 2.11 |
| +4.95 | 2.09 | 2.54 | 2.13 |
| +5.20 | 2.01 | 2.24 | 2.12 |
| +5.45 | 1.9 | 1.99 | 2.1 |
| +5.70 | 1.8 | 1.79 | 2.06 |
| +5.95 | 1.73 | 1.63 | 2 |
| +6.20 | 1.68 | 1.51 | 1.94 |
| +6.45 | 1.65 | 1.42 | 1.86 |
| +6.70 | 1.61 | 1.38 | 1.78 |
| +6.95 | 1.56 | 1.38 | 1.71 |
| +7.20 | 1.53 | 1.41 | 1.63 |
| +7.45 | 1.51 | 1.43 | 1.59 |
| +7.70 | 1.51 | 1.47 | 1.57 |
| +7.95 | 1.52 | 1.52 | 1.57 |
| +8.20 | 1.53 | 1.56 | 1.58 |
| +8.45 | 1.53 | 1.58 | 1.57 |
| +8.70 | 1.51 | 1.57 | 1.55 |
| +8.95 | 1.47 | 1.51 | 1.52 |
| +9.20 | 1.43 | 1.39 | 1.51 |
| +9.45 | 1.4 | 1.28 | 1.52 |
| +9.70 | 1.39 | 1.21 | 1.53 |
| +9.95 | 1.41 | 1.18 | 1.54 |
| +10.20 | 1.43 | 1.18 | 1.53 |
| +10.45 | 1.44 | 1.23 | 1.52 |
| +10.70 | 1.44 | 1.29 | 1.5 |
| +10.95 | 1.45 | 1.34 | 1.46 |
| +11.20 | 1.45 | 1.36 | 1.4 |
| +11.45 | 1.45 | 1.35 | 1.35 |
| +11.70 | 1.44 | 1.34 | 1.34 |
| +11.95 | 1.41 | 1.38 | 1.35 |
| +12.20 | 1.38 | 1.46 | 1.36 |
| +12.45 | 1.36 | 1.51 | 1.34 |
| +12.70 | 1.38 | 1.52 | 1.3 |
| +12.95 | 1.42 | 1.51 | 1.25 |
| +13.20 | 1.46 | 1.51 | 1.22 |
| +13.45 | 1.48 | 1.51 | 1.23 |
| +13.70 | 1.5 | 1.5 | 1.28 |
| +13.95 | 1.51 | 1.46 | 1.33 |
| +14.20 | 1.52 | 1.42 | 1.37 |
| +14.45 | 1.5 | 1.37 | 1.39 |
| +14.70 | 1.48 | 1.34 | 1.39 |
| +14.95 | 1.45 | 1.3 | 1.36 |
| +15.20 | 1.4 | 1.28 | 1.3 |
| +15.45 | 1.33 | 1.29 | 1.23 |
| +15.70 | 1.25 | 1.33 | 1.19 |
| +15.95 | 1.19 | 1.37 | 1.18 |
| +16.20 | 1.16 | 1.38 | 1.2 |
| +16.45 | 1.14 | 1.32 | 1.19 |
| +16.70 | 1.1 | 1.24 | 1.13 |
| +16.95 | 1.06 | 1.15 | 1.08 |
| +17.20 | 1.04 | 1.08 | 1.05 |
| +17.45 | 1.03 | 1.04 | 1.01 |
| +17.70 | 1.02 | 1.01 | 0.974 |
| +17.95 | 0.985 | 0.989 | 0.936 |
| +18.20 | 0.945 | 0.978 | 0.916 |
| +18.45 | 0.909 | 0.984 |  |
| +18.70 | 0.88 | 0.996 |  |
| +18.95 |  | 0.986 |  |
| +19.20 |  | 0.948 |  |

#### O

The curves' zero, the half height of SrB4O7's, lies at -118.34 eV on the scale with the file's constant. The cross-sections are in Mb per atom.

| Energy (eV) | Sr2SnB12O21 (F1) | SrB4O7 | SnB4O7 |
| --- | --- | --- | --- |
| -6.95 | 0 | 0 | 0.00281 |
| -6.70 | 0 | 0 | 0.00324 |
| -6.45 | 0.0023 | 0 | 0.00377 |
| -6.20 | 0.00289 | 0 | 0.00442 |
| -5.95 | 0.00362 | 0 | 0.00531 |
| -5.70 | 0.00468 | 0.00293 | 0.00719 |
| -5.45 | 0.00612 | 0.00394 | 0.00919 |
| -5.20 | 0.00816 | 0.00508 | 0.0118 |
| -4.95 | 0.011 | 0.00627 | 0.016 |
| -4.70 | 0.0156 | 0.0076 | 0.0232 |
| -4.45 | 0.0248 | 0.0092 | 0.0377 |
| -4.20 | 0.0449 | 0.011 | 0.0685 |
| -3.95 | 0.0804 | 0.0133 | 0.125 |
| -3.70 | 0.118 | 0.0161 | 0.197 |
| -3.45 | 0.131 | 0.0197 | 0.254 |
| -3.20 | 0.119 | 0.0241 | 0.288 |
| -2.95 | 0.11 | 0.0298 | 0.308 |
| -2.70 | 0.113 | 0.0371 | 0.306 |
| -2.45 | 0.124 | 0.0474 | 0.288 |
| -2.20 | 0.14 | 0.0641 | 0.271 |
| -1.95 | 0.167 | 0.0946 | 0.258 |
| -1.70 | 0.217 | 0.152 | 0.237 |
| -1.45 | 0.281 | 0.251 | 0.21 |
| -1.20 | 0.341 | 0.39 | 0.189 |
| -0.95 | 0.394 | 0.546 | 0.188 |
| -0.70 | 0.455 | 0.698 | 0.223 |
| -0.45 | 0.54 | 0.837 | 0.328 |
| -0.20 | 0.661 | 0.977 | 0.535 |
| +0.05 | 0.821 | 1.13 | 0.787 |
| +0.30 | 0.997 | 1.26 | 0.959 |
| +0.55 | 1.15 | 1.31 | 1.05 |
| +0.80 | 1.26 | 1.32 | 1.17 |
| +1.05 | 1.35 | 1.33 | 1.35 |
| +1.30 | 1.45 | 1.38 | 1.52 |
| +1.55 | 1.56 | 1.47 | 1.6 |
| +1.80 | 1.65 | 1.61 | 1.61 |
| +2.05 | 1.71 | 1.8 | 1.64 |
| +2.30 | 1.77 | 1.99 | 1.72 |
| +2.55 | 1.84 | 2.12 | 1.8 |
| +2.80 | 1.91 | 2.15 | 1.84 |
| +3.05 | 1.95 | 2.07 | 1.82 |
| +3.30 | 1.94 | 1.94 | 1.77 |
| +3.55 | 1.87 | 1.81 | 1.71 |
| +3.80 | 1.75 | 1.68 | 1.66 |
| +4.05 | 1.59 | 1.55 | 1.6 |
| +4.30 | 1.44 | 1.4 | 1.51 |
| +4.55 | 1.31 | 1.27 | 1.41 |
| +4.80 | 1.21 | 1.15 | 1.3 |
| +5.05 | 1.12 | 1.06 | 1.21 |
| +5.30 | 1.03 | 0.991 | 1.13 |
| +5.55 | 0.953 | 0.922 | 1.04 |
| +5.80 | 0.88 | 0.855 | 0.963 |
| +6.05 | 0.822 | 0.797 | 0.893 |
| +6.30 | 0.784 | 0.753 | 0.835 |
| +6.55 | 0.758 | 0.714 | 0.782 |
| +6.80 | 0.731 | 0.673 | 0.732 |
| +7.05 | 0.698 | 0.634 | 0.683 |
| +7.30 | 0.664 | 0.599 | 0.64 |
| +7.55 | 0.633 | 0.572 | 0.608 |
| +7.80 | 0.608 | 0.557 | 0.587 |
| +8.05 | 0.587 | 0.549 | 0.568 |
| +8.30 | 0.564 | 0.535 | 0.545 |
| +8.55 | 0.536 | 0.51 | 0.522 |
| +8.80 | 0.505 | 0.484 | 0.505 |
| +9.05 | 0.474 | 0.463 | 0.487 |
| +9.30 | 0.449 | 0.444 | 0.463 |
| +9.55 | 0.43 | 0.419 | 0.438 |
| +9.80 | 0.414 | 0.389 | 0.414 |
| +10.05 | 0.398 | 0.358 | 0.395 |
| +10.30 | 0.383 | 0.335 | 0.384 |
| +10.55 | 0.37 | 0.324 | 0.381 |
| +10.80 | 0.36 | 0.322 | 0.384 |
| +11.05 | 0.352 | 0.323 | 0.391 |
| +11.30 | 0.347 | 0.325 | 0.393 |
| +11.55 | 0.347 | 0.325 | 0.386 |
| +11.80 | 0.352 | 0.321 | 0.368 |
| +12.05 | 0.357 | 0.31 | 0.348 |
| +12.30 | 0.358 | 0.298 | 0.334 |
| +12.55 | 0.356 | 0.292 | 0.339 |
| +12.80 | 0.352 | 0.3 | 0.359 |
| +13.05 | 0.35 | 0.312 | 0.38 |
| +13.30 | 0.349 | 0.32 | 0.384 |
| +13.55 | 0.35 | 0.323 | 0.377 |
| +13.80 | 0.347 | 0.322 | 0.369 |
| +14.05 | 0.341 | 0.319 | 0.363 |
| +14.30 | 0.334 | 0.318 | 0.352 |
| +14.55 | 0.327 | 0.324 | 0.335 |
| +14.80 | 0.321 | 0.337 | 0.317 |
| +15.05 | 0.316 | 0.354 |  |
| +15.30 |  | 0.373 |  |
| +15.55 |  | 0.387 |  |
| +15.80 |  | 0.387 |  |
| +16.05 |  | 0.376 |  |
| +16.30 |  | 0.365 |  |
| +16.55 |  | 0.36 |  |
| +16.80 |  | 0.355 |  |
| +17.05 |  | 0.345 |  |

#### Sr

The curves' zero, the half height of SrB4O7's, lies at 267.19 eV on the scale with the file's constant. The cross-sections are in Mb per atom.

| Energy (eV) | Sr2SnB12O21 (F1) | SrB4O7 |
| --- | --- | --- |
| -9.10 | 0 | 0 |
| -8.85 | 0 | 0 |
| -8.60 | 0 | 0 |
| -8.35 | 0 | 0 |
| -8.10 | 0 | 0 |
| -7.85 | 0 | 0 |
| -7.60 | 0.0000421 | 0 |
| -7.35 | 0.0000554 | 0.0000474 |
| -7.10 | 0.0000746 | 0.0000681 |
| -6.85 | 0.000111 | 0.000104 |
| -6.60 | 0.00018 | 0.000174 |
| -6.35 | 0.000295 | 0.000289 |
| -6.10 | 0.000442 | 0.000453 |
| -5.85 | 0.000634 | 0.000687 |
| -5.60 | 0.000958 | 0.000991 |
| -5.35 | 0.0014 | 0.00119 |
| -5.10 | 0.00169 | 0.00109 |
| -4.85 | 0.00159 | 0.000788 |
| -4.60 | 0.00124 | 0.000542 |
| -4.35 | 0.00101 | 0.00045 |
| -4.10 | 0.001 | 0.000467 |
| -3.85 | 0.00114 | 0.000537 |
| -3.60 | 0.00131 | 0.000673 |
| -3.35 | 0.00154 | 0.000936 |
| -3.10 | 0.00204 | 0.00144 |
| -2.85 | 0.00297 | 0.00223 |
| -2.60 | 0.00409 | 0.00314 |
| -2.35 | 0.00483 | 0.00407 |
| -2.10 | 0.0052 | 0.0053 |
| -1.85 | 0.00573 | 0.00701 |
| -1.60 | 0.00666 | 0.00876 |
| -1.35 | 0.00799 | 0.00995 |
| -1.10 | 0.01 | 0.0106 |
| -0.85 | 0.0131 | 0.0113 |
| -0.60 | 0.0171 | 0.0126 |
| -0.35 | 0.0209 | 0.0149 |
| -0.10 | 0.024 | 0.0182 |
| +0.15 | 0.0272 | 0.0228 |
| +0.40 | 0.0314 | 0.0284 |
| +0.65 | 0.0362 | 0.0339 |
| +0.90 | 0.0392 | 0.0372 |
| +1.15 | 0.0394 | 0.0382 |
| +1.40 | 0.0374 | 0.0389 |
| +1.65 | 0.0342 | 0.0389 |
| +1.90 | 0.031 | 0.0374 |
| +2.15 | 0.0283 | 0.0353 |
| +2.40 | 0.0263 | 0.0341 |
| +2.65 | 0.0249 | 0.0336 |
| +2.90 | 0.0239 | 0.0332 |
| +3.15 | 0.024 | 0.0335 |
| +3.40 | 0.025 | 0.0341 |
| +3.65 | 0.0264 | 0.0341 |
| +3.90 | 0.0272 | 0.033 |
| +4.15 | 0.0268 | 0.0308 |
| +4.40 | 0.0256 | 0.028 |
| +4.65 | 0.0249 | 0.0253 |
| +4.90 | 0.025 | 0.023 |
| +5.15 | 0.0252 | 0.0212 |
| +5.40 | 0.0248 | 0.0201 |
| +5.65 | 0.0235 | 0.0197 |
| +5.90 | 0.0215 | 0.0192 |
| +6.15 | 0.0192 | 0.018 |
| +6.40 | 0.0167 | 0.0157 |
| +6.65 | 0.0145 | 0.0131 |
| +6.90 | 0.0126 | 0.0109 |
| +7.15 | 0.0113 | 0.00968 |
| +7.40 | 0.0104 | 0.00904 |
| +7.65 | 0.00974 | 0.00865 |
| +7.90 | 0.0092 | 0.0083 |
| +8.15 | 0.0088 | 0.00783 |
| +8.40 | 0.00863 | 0.00723 |
| +8.65 | 0.00855 | 0.00668 |
| +8.90 | 0.00838 | 0.00645 |
| +9.15 | 0.00809 | 0.00646 |
| +9.40 | 0.00781 | 0.00654 |
| +9.65 | 0.00768 | 0.00663 |
| +9.90 | 0.00773 | 0.0068 |
| +10.15 | 0.00789 | 0.00704 |
| +10.40 | 0.0082 | 0.00727 |
| +10.65 | 0.00874 | 0.0075 |
| +10.90 | 0.00943 | 0.00771 |
| +11.15 | 0.00998 | 0.00788 |
| +11.40 | 0.0102 | 0.00793 |
| +11.65 | 0.0102 | 0.00772 |
| +11.90 | 0.0101 | 0.00729 |
| +12.15 | 0.00984 | 0.00681 |
| +12.40 | 0.00922 | 0.00653 |
| +12.65 | 0.00849 | 0.00671 |

#### Sn

The curves' zero, the half height of SnB4O7's, lies at 260.15 eV on the scale with the file's constant. The cross-sections are in Mb per atom.

| Energy (eV) | Sr2SnB12O21 (F1) | SnB4O7 |
| --- | --- | --- |
| -2.95 | 0.00108 | 0.00107 |
| -2.70 | 0.00126 | 0.00125 |
| -2.45 | 0.00149 | 0.00147 |
| -2.20 | 0.0018 | 0.00177 |
| -1.95 | 0.00221 | 0.00217 |
| -1.70 | 0.00279 | 0.00272 |
| -1.45 | 0.00367 | 0.00353 |
| -1.20 | 0.00513 | 0.00481 |
| -0.95 | 0.00792 | 0.0071 |
| -0.70 | 0.0142 | 0.0119 |
| -0.45 | 0.0283 | 0.023 |
| -0.20 | 0.052 | 0.0455 |
| +0.05 | 0.0759 | 0.078 |
| +0.30 | 0.0916 | 0.11 |
| +0.55 | 0.107 | 0.131 |
| +0.80 | 0.121 | 0.131 |
| +1.05 | 0.111 | 0.101 |
| +1.30 | 0.0757 | 0.0587 |
| +1.55 | 0.04 | 0.0287 |
| +1.80 | 0.0193 | 0.0144 |
| +2.05 | 0.0103 | 0.00852 |
| +2.30 | 0.00648 | 0.00597 |
| +2.55 | 0.00462 | 0.00475 |
| +2.80 | 0.00362 | 0.00409 |
| +3.05 | 0.00304 | 0.00375 |
| +3.30 | 0.00261 | 0.00365 |
| +3.55 | 0.00225 | 0.00358 |
| +3.80 | 0.00198 | 0.00328 |
| +4.05 | 0.00176 | 0.0027 |
| +4.30 | 0.00155 | 0.00206 |
| +4.55 | 0.00137 | 0.00154 |
| +4.80 | 0.00132 | 0.00119 |
| +5.05 | 0.00141 | 0.000976 |
| +5.30 | 0.00158 | 0.000851 |
| +5.55 | 0.00176 | 0.000787 |
| +5.80 | 0.00191 | 0.000777 |
| +6.05 | 0.00203 | 0.000841 |
| +6.30 | 0.00213 | 0.000988 |
| +6.55 | 0.00233 | 0.0014 |
| +6.80 | 0.00249 | 0.00182 |
| +7.05 | 0.00259 | 0.00213 |
| +7.30 | 0.00276 | 0.00231 |
| +7.55 | 0.00295 | 0.00238 |
| +7.80 | 0.00316 | 0.00255 |
| +8.05 | 0.00342 | 0.00293 |
| +8.30 | 0.0037 | 0.00348 |
| +8.55 | 0.00397 | 0.00405 |
| +8.80 | 0.00428 | 0.00453 |
| +9.05 | 0.00452 | 0.00485 |
| +9.30 | 0.00457 | 0.00503 |
| +9.55 | 0.00447 | 0.00516 |
| +9.80 | 0.00439 | 0.00531 |
| +10.05 | 0.00445 | 0.00543 |
| +10.30 | 0.00468 | 0.00543 |
| +10.55 | 0.00496 | 0.00535 |
| +10.80 | 0.00513 | 0.00527 |
| +11.05 | 0.00516 | 0.00527 |
| +11.30 | 0.0052 | 0.00542 |
| +11.55 | 0.00539 | 0.00568 |
| +11.80 | 0.00564 | 0.00592 |
| +12.05 | 0.00585 | 0.00606 |
| +12.30 | 0.00614 | 0.00616 |
| +12.55 | 0.00661 | 0.00622 |
| +12.80 | 0.00709 | 0.00623 |
| +13.05 | 0.00727 | 0.00626 |
| +13.30 | 0.00706 | 0.00644 |
| +13.55 | 0.00663 | 0.00685 |
| +13.80 | 0.0062 | 0.00762 |
| +14.05 | 0.00592 | 0.00873 |
| +14.30 | 0.00584 | 0.00988 |
| +14.55 | 0.00593 | 0.0106 |
| +14.80 | 0.00608 | 0.0108 |
| +15.05 | 0.00644 | 0.0108 |
| +15.30 | 0.00716 | 0.0109 |
| +15.55 | 0.00807 | 0.0112 |
| +15.80 | 0.00865 | 0.0116 |
| +16.05 | 0.00857 | 0.0117 |
| +16.30 | 0.00805 | 0.0116 |
| +16.55 | 0.00762 | 0.0112 |
| +16.80 | 0.00759 | 0.0107 |
| +17.05 | 0.00804 | 0.0103 |
| +17.30 | 0.00905 | 0.0101 |
| +17.55 | 0.0107 | 0.01 |
| +17.80 | 0.0126 | 0.00991 |
| +18.05 | 0.0145 | 0.00967 |
| +18.30 | 0.0157 | 0.00947 |
| +18.55 | 0.0162 | 0.00963 |
| +18.80 | 0.016 | 0.0102 |
| +19.05 |  | 0.0109 |

| Element | Phase | Fitted shift (eV) | The fit's uncertainty (eV) | Difference of image energies (eV) |
| --- | --- | --- | --- | --- |
| O | Sr2SnB12O21 (F1) | +0.24 | 0.13 | 0.02 |
| O | SnB4O7 | +0.41 | 0.24 | 0.14 |
| Sn | Sr2SnB12O21 (F1) | +0.08 | 0.04 | 0.16 |

| Element | Phase | Reference | Up to five most prominent maxima, in eV (height in Mb) | Misfit to the reference (%) | Shift that aligns them (eV) |
| --- | --- | --- | --- | --- | --- |
| B | Sr2SnB12O21 (F1) | SrB4O7 | +0.7 (9.77), +2.2 (10.7) | 23.9 | shapes differ |
| B | SrB4O7 | SrB4O7 | +0.5 (13.8), +1.9 (9.01) | the reference |  |
| B | SnB4O7 | SrB4O7 | +0.4 (10.1), +2.4 (9.93) | 27.1 | shapes differ |
| O | Sr2SnB12O21 (F1) | SrB4O7 | +3.1 (1.95) | 8.7 | +0.24 ± 0.13 |
| O | SrB4O7 | SrB4O7 | +2.7 (2.15) | the reference |  |
| O | SnB4O7 | SrB4O7 | -2.8 (0.31), +2.8 (1.84) | 14.7 | +0.41 ± 0.24 |
| Sr | Sr2SnB12O21 (F1) | SrB4O7 | +1.1 (0.0397), +3.9 (0.0272), +11.5 (0.0102) | 16.5 | shapes differ |
| Sr | SrB4O7 | SrB4O7 | +1.6 (0.0391), +11.3 (0.00794) | the reference |  |
| Sn | Sr2SnB12O21 (F1) | SnB4O7 | +0.9 (0.122) | 12.1 | +0.08 ± 0.16 |
| Sn | SnB4O7 | SnB4O7 | +0.7 (0.135) | the reference |  |

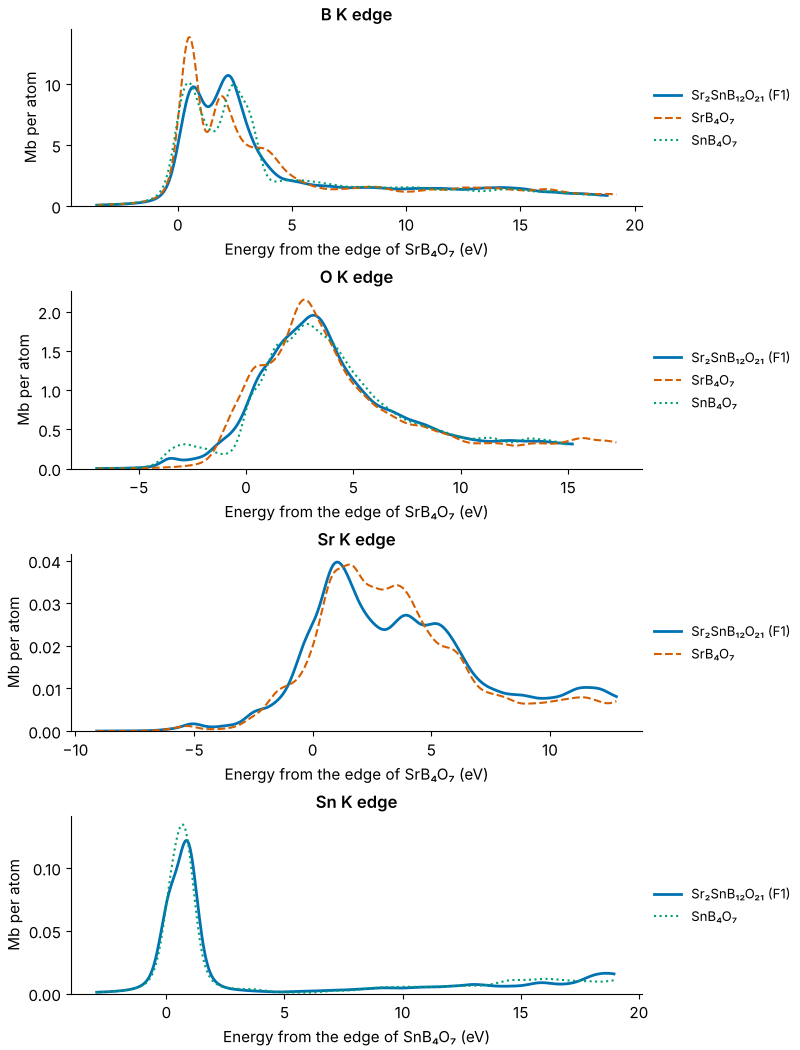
The K edges of a powder of Sr2SnB12O21 (F1) and of its competing phases, with a whole core hole, in r²SCAN. Lines are broadened by a Gaussian of 0.7 eV and a Lorentzian of 0.4 eV. The hole's lifetime isn't included, and would blur a heavy element's edge much more.

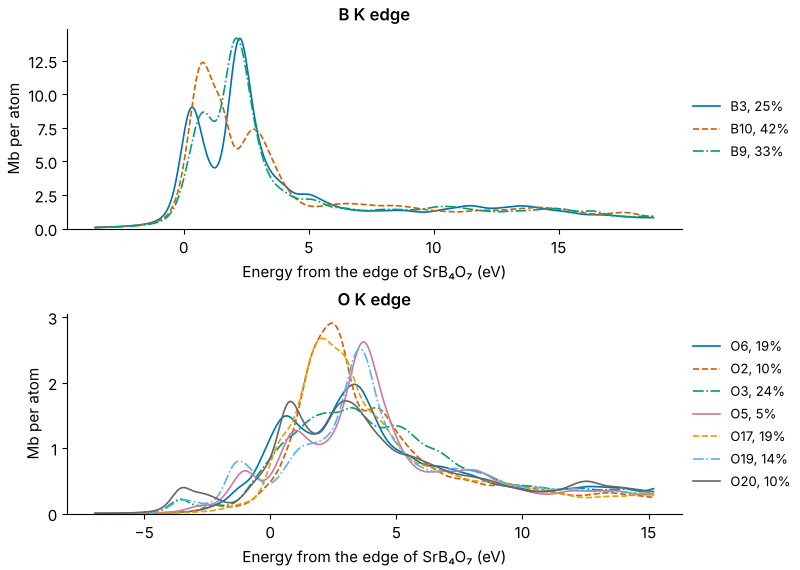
The K edges of single sites of Sr2SnB12O21 (F1-1), each with the share of the element's atoms that it stands for.


Each is the whole time from the start to the converged result. Like runs can differ several times over from one machine to another.

```
```
